# Simulated properties of NaTi3Al3Br4Cl18, polymorph F1 (part 3 of 6)

The nominal charges in NaTi3Al3Br4Cl18 are Na +1, Ti +4, Al +3, Br -1 and Cl -1. A structure search gave the polymorphs and their orderings their names. “The learned potential” is the interatomic potential of that search. Our DFT code, like VASP, is a plane-wave DFT code. These logs supplement a report on the compound, whose other calculations supply the inputs that aren't derived here.

F1-1070, an ordering of polymorph F1, as relaxed in r²SCAN+rVV10 with no U, in fractional coordinates:
P1; a 9.287, b 12.999, c 14.580, α 95.6, β 94.0, γ 92.3
Na 0.602 0.866 0.016
Na 0.594 0.367 0.006
Ti 0.123 0.464 0.504
Ti 0.627 0.242 0.632
Ti 0.532 0.771 0.298
Ti 0.114 0.973 0.502
Ti 0.636 0.742 0.636
Ti 0.518 0.256 0.283
Al 0.932 0.789 0.100
Al 0.008 0.420 0.882
Al 0.354 0.087 0.892
Al 0.923 0.306 0.103
Al 0.004 0.920 0.883
Al 0.359 0.589 0.901
Br 0.030 0.529 0.371
Br 0.695 0.144 0.502
Br 0.415 0.845 0.175
Br 0.729 0.171 0.760
Br 0.703 0.644 0.505
Br 0.659 0.390 0.363
Br 0.387 0.739 0.635
Br 0.052 0.565 0.632
Cl 0.786 0.445 0.885
Cl 0.416 0.493 0.787
Cl 0.041 0.305 0.505
Cl 0.395 0.249 0.889
Cl 0.099 0.860 0.011
Cl 0.428 0.540 0.031
Cl 0.662 0.891 0.383
Cl 0.784 0.698 0.004
Cl 0.669 0.652 0.244
Cl 0.393 0.235 0.634
Cl 0.357 0.470 0.508
Cl 0.060 0.710 0.189
Cl 0.706 0.401 0.631
Cl 0.362 0.706 0.372
Cl 0.055 0.063 0.627
Cl 0.077 0.331 0.770
Cl 0.825 0.920 0.156
Cl 0.107 0.080 0.895
Cl 0.782 0.945 0.891
Cl 0.020 0.037 0.381
Cl 0.406 0.992 0.776
Cl 0.037 0.813 0.500
Cl 0.400 0.751 0.897
Cl 0.098 0.359 0.011
Cl 0.421 0.311 0.155
Cl 0.431 0.038 0.021
Cl 0.781 0.202 0.015
Cl 0.652 0.128 0.244
Cl 0.348 0.978 0.499
Cl 0.040 0.242 0.209
Cl 0.725 0.675 0.757
Cl 0.717 0.901 0.636
Cl 0.346 0.207 0.364
Cl 0.068 0.829 0.769
Cl 0.813 0.442 0.140
Cl 0.110 0.581 0.898
Na has 6 Br/Cl at 2.74–3.02 Å; Ti has 4 Br/Cl at 2.16–2.35 Å; Al has 4 Cl at 2.07–2.30 Å.
By those neighbours, no two Na share an anion; no two Ti share an anion; the Al polyhedra share corners with one another and form isolated groups. All the bonds between cations and anions together form isolated groups and sheets.

F1-533, an ordering of polymorph F1, as relaxed in r²SCAN+rVV10 with no U, in fractional coordinates:
P1; a 9.303, b 13.025, c 14.519, α 96.1, β 94.7, γ 92.0
Na 0.600 0.868 0.010
Na 0.602 0.366 0.014
Ti 0.110 0.467 0.496
Ti 0.626 0.239 0.630
Ti 0.539 0.770 0.287
Ti 0.109 0.971 0.497
Ti 0.628 0.739 0.630
Ti 0.534 0.268 0.290
Al 0.932 0.800 0.102
Al 0.007 0.420 0.887
Al 0.357 0.089 0.900
Al 0.934 0.297 0.106
Al 0.006 0.922 0.883
Al 0.357 0.587 0.901
Br 0.018 0.299 0.489
Br 0.378 0.234 0.633
Br 0.730 0.169 0.759
Br 0.358 0.697 0.361
Br 0.020 0.801 0.489
Br 0.380 0.737 0.633
Br 0.730 0.671 0.759
Br 0.047 0.562 0.630
Cl 0.785 0.444 0.892
Cl 0.021 0.535 0.374
Cl 0.409 0.490 0.786
Cl 0.685 0.147 0.506
Cl 0.398 0.250 0.897
Cl 0.100 0.863 0.012
Cl 0.435 0.822 0.159
Cl 0.434 0.539 0.031
Cl 0.648 0.900 0.374
Cl 0.786 0.701 0.009
Cl 0.694 0.655 0.250
Cl 0.344 0.469 0.499
Cl 0.061 0.728 0.198
Cl 0.703 0.398 0.631
Cl 0.044 0.059 0.622
Cl 0.071 0.329 0.772
Cl 0.821 0.931 0.151
Cl 0.109 0.082 0.898
Cl 0.784 0.946 0.888
Cl 0.021 0.036 0.374
Cl 0.411 0.991 0.786
Cl 0.688 0.645 0.506
Cl 0.395 0.748 0.896
Cl 0.101 0.361 0.016
Cl 0.431 0.323 0.163
Cl 0.430 0.040 0.031
Cl 0.648 0.397 0.376
Cl 0.788 0.199 0.012
Cl 0.686 0.152 0.251
Cl 0.343 0.972 0.500
Cl 0.062 0.225 0.202
Cl 0.707 0.898 0.629
Cl 0.365 0.203 0.363
Cl 0.071 0.833 0.768
Cl 0.822 0.428 0.155
Cl 0.109 0.580 0.901
Na has 6 Cl at 2.74–2.88 Å; Ti has 4 Br/Cl at 2.16–2.32 Å; Al has 4 Cl at 2.07–2.31 Å.
By those neighbours, no two Na share an anion; no two Ti share an anion; the Al polyhedra share corners with one another and form isolated groups. All the bonds between cations and anions together form isolated groups and sheets.

F1-216, an ordering of polymorph F1, as relaxed in r²SCAN+rVV10 with no U, in fractional coordinates:
P1; a 9.297, b 13.010, c 14.526, α 95.8, β 94.5, γ 92.0
Na 0.598 0.868 0.009
Na 0.601 0.368 0.012
Ti 0.114 0.472 0.503
Ti 0.628 0.235 0.634
Ti 0.533 0.765 0.288
Ti 0.102 0.964 0.507
Ti 0.634 0.738 0.633
Ti 0.536 0.272 0.287
Al 0.930 0.801 0.102
Al 0.006 0.422 0.883
Al 0.357 0.089 0.900
Al 0.932 0.292 0.099
Al 0.007 0.922 0.882
Al 0.357 0.588 0.899
Br 0.021 0.543 0.373
Br 0.025 0.302 0.495
Br 0.380 0.232 0.637
Br 0.708 0.405 0.631
Br 0.009 0.029 0.373
Br 0.386 0.731 0.637
Br 0.351 0.967 0.507
Br 0.358 0.199 0.364
Cl 0.784 0.448 0.890
Cl 0.412 0.492 0.784
Cl 0.689 0.143 0.510
Cl 0.398 0.250 0.896
Cl 0.100 0.865 0.013
Cl 0.430 0.821 0.162
Cl 0.430 0.540 0.029
Cl 0.651 0.891 0.373
Cl 0.788 0.702 0.008
Cl 0.682 0.647 0.247
Cl 0.348 0.472 0.505
Cl 0.057 0.732 0.201
Cl 0.726 0.173 0.756
Cl 0.366 0.700 0.363
Cl 0.041 0.059 0.628
Cl 0.069 0.330 0.770
Cl 0.816 0.932 0.148
Cl 0.109 0.082 0.895
Cl 0.784 0.946 0.887
Cl 0.415 0.992 0.787
Cl 0.694 0.648 0.508
Cl 0.024 0.805 0.506
Cl 0.397 0.750 0.895
Cl 0.100 0.363 0.013
Cl 0.430 0.325 0.160
Cl 0.428 0.040 0.031
Cl 0.646 0.401 0.373
Cl 0.786 0.200 0.002
Cl 0.690 0.156 0.249
Cl 0.062 0.213 0.189
Cl 0.731 0.676 0.756
Cl 0.706 0.899 0.632
Cl 0.051 0.562 0.628
Cl 0.072 0.830 0.769
Cl 0.822 0.422 0.154
Cl 0.109 0.582 0.896
Na has 6 Cl at 2.73–2.91 Å; Ti has 4 Br/Cl at 2.16–2.32 Å; Al has 4 Cl at 2.07–2.30 Å.
By those neighbours, no two Na share an anion; no two Ti share an anion; the Al polyhedra share corners with one another and form isolated groups. All the bonds between cations and anions together form isolated groups and sheets.

A calculation below may use another cell or other axes, or relax the structure again.

## Vibrations at the zone centre, in DFT: polymorph F1 of NaTi3Al3Br4Cl18

Polymorph F1 of NaTi3Al3Br4Cl18 has several orderings, and each that is calculated stands for those nearest to it. At 300 K, ordering F1-1070 (P1) stands for 47%, ordering F1-533 (P1) stands for 15% and ordering F1-216 (P1) stands for 15% of the polymorph. Orderings that stand for the other 23% weren't taken further.

### Ordering F1-216 (P1)

#### The relaxed cell

Frequencies are curvatures of the energy at its minimum, and a low one moves a lot with a small error in the structure. So the cell and the atoms were relaxed again with the settings that give the forces: r²SCAN+rVV10 in our DFT code, with projector-augmented waves up to 500 eV and a mesh of 3×2×2 k-points through Γ. All the runs here are without spin polarisation or spin–orbit coupling. Our DFT code's steps follow, between which the energy can also shift slightly as the basis follows the cell. The aim was forces under 0.004 eV/Å and stresses under 0.01 GPa.

| Step | Energy above the lowest (meV/atom) | Largest force component (eV/Å) | Pressure (GPa) |
| --- | --- | --- | --- |
| 1 | 0.026 | 0.0378 | 0.072 |
| 2 | 0.014 | 0.0146 | 0.008 |
| 3 | 0.008 | 0.0095 | -0.007 |
| 4 | 0.005 | 0.0073 | 0.001 |
| 5 | 0.005 | 0.0061 | 0.000 |
| 6 | 0.003 | 0.0027 | 0.000 |
| 7 | 0.003 | 0.0024 | 0.000 |
| 8 | 0.000 | 0.0024 | 0.000 |

The volume went from 30.018 to 30.045 Å³ per atom. The total energy at rest is -1425.0534 eV per atom, which compares only with runs of the same build and settings. The space group is P1 and the point group 1. The gap on this mesh is 2.88 eV. The primitive cell that it returned, averaged over that symmetry, has these vectors, as rows in Å. They fix the Cartesian axes x, y and z of every tensor below:

```
 9.3060   0.0007   0.0015
-0.4453  12.9935   0.0029
-1.1273  -1.5144  14.4112
```

| Atom | Fractional coordinates in the primitive cell |
| --- | --- |
| Na1 | 0.59827 0.86832 0.00954 |
| Na2 | 0.60030 0.36754 0.01176 |
| Al1 | 0.93064 0.80117 0.10181 |
| Al2 | 0.00525 0.42194 0.88311 |
| Al3 | 0.35704 0.08912 0.89961 |
| Al4 | 0.93183 0.29188 0.09884 |
| Al5 | 0.00671 0.92170 0.88181 |
| Al6 | 0.35665 0.58863 0.89832 |
| Ti1 | 0.11400 0.47162 0.50334 |
| Ti2 | 0.62868 0.23536 0.63392 |
| Ti3 | 0.53318 0.76481 0.28798 |
| Ti4 | 0.10204 0.96391 0.50669 |
| Ti5 | 0.63461 0.73861 0.63352 |
| Ti6 | 0.53590 0.27216 0.28705 |
| Cl1 | 0.78381 0.44800 0.89002 |
| Cl2 | 0.41198 0.49205 0.78408 |
| Cl3 | 0.68911 0.14301 0.51000 |
| Cl4 | 0.39759 0.25030 0.89533 |
| Cl5 | 0.10043 0.86438 0.01271 |
| Cl6 | 0.42965 0.82192 0.16268 |
| Cl7 | 0.42974 0.54026 0.02918 |
| Cl8 | 0.65080 0.89144 0.37301 |
| Cl9 | 0.78828 0.70170 0.00843 |
| Cl10 | 0.68150 0.64692 0.24672 |
| Cl11 | 0.34759 0.47190 0.50423 |
| Cl12 | 0.05776 0.73247 0.20124 |
| Cl13 | 0.72577 0.17319 0.75628 |
| Cl14 | 0.36605 0.69968 0.36296 |
| Cl15 | 0.04147 0.05982 0.62831 |
| Cl16 | 0.06828 0.32981 0.76937 |
| Cl17 | 0.81605 0.93271 0.14808 |
| Cl18 | 0.10870 0.08208 0.89498 |
| Cl19 | 0.78433 0.94518 0.88610 |
| Cl20 | 0.41448 0.99176 0.78630 |
| Cl21 | 0.69510 0.64795 0.50889 |
| Cl22 | 0.02391 0.80449 0.50622 |
| Cl23 | 0.39750 0.74988 0.89430 |
| Cl24 | 0.09998 0.36310 0.01281 |
| Cl25 | 0.42908 0.32591 0.16099 |
| Cl26 | 0.42803 0.04075 0.03092 |
| Cl27 | 0.64606 0.40086 0.37358 |
| Cl28 | 0.78561 0.19950 0.00237 |
| Cl29 | 0.68886 0.15611 0.24885 |
| Cl30 | 0.06152 0.21335 0.18967 |
| Cl31 | 0.73082 0.67548 0.75578 |
| Cl32 | 0.70630 0.89924 0.63198 |
| Cl33 | 0.05171 0.56139 0.62789 |
| Cl34 | 0.07254 0.82946 0.76897 |
| Cl35 | 0.82126 0.42172 0.15382 |
| Cl36 | 0.10860 0.58197 0.89602 |
| Br1 | 0.02048 0.54308 0.37284 |
| Br2 | 0.02505 0.30188 0.49513 |
| Br3 | 0.38022 0.23257 0.63665 |
| Br4 | 0.70816 0.40559 0.63107 |
| Br5 | 0.00895 0.02925 0.37275 |
| Br6 | 0.38631 0.73079 0.63550 |
| Br7 | 0.35098 0.96739 0.50649 |
| Br8 | 0.35746 0.19956 0.36460 |

#### Displaced cells and force constants

Each atom that symmetry doesn't relate to an earlier one was moved by 0.015 Å, in as many directions as its site's symmetry needs, and in both senses unless symmetry turns one into the other. That takes 348 cells, where there would be 348 without symmetry. Our DFT code returned these energies in eV (at zero smearing) and forces along x, y and z in eV/Å, with the shifts in Å:

```
at rest; energy -82653.098264
Na1 -0.00034 -0.00066 -0.00066
Na2 -0.00026 0.00011 -0.00042
Al1 0.00074 0.00202 -0.00012
Al2 0.00147 0.00073 0.00139
Al3 -0.00044 -0.00012 0.00057
Al4 0.00176 0.00078 -0.00199
Al5 0.00028 0.00030 0.00238
Al6 -0.00039 0.00109 0.00025
Ti1 0.00027 0.00032 0.00050
Ti2 -0.00018 -0.00024 0.00028
Ti3 0.00158 -0.00001 -0.00069
Ti4 0.00024 0.00031 -0.00011
Ti5 -0.00004 0.00007 0.00000
Ti6 0.00204 -0.00049 0.00027
Cl1 -0.00040 0.00006 -0.00013
Cl2 0.00081 -0.00063 -0.00035
Cl3 -0.00029 0.00015 0.00008
Cl4 -0.00009 0.00074 -0.00003
Cl5 -0.00153 -0.00045 -0.00057
Cl6 -0.00124 -0.00011 -0.00017
Cl7 0.00026 0.00023 -0.00045
Cl8 0.00052 -0.00042 -0.00042
Cl9 -0.00036 -0.00207 -0.00060
Cl10 -0.00029 0.00051 0.00022
Cl11 -0.00025 0.00046 0.00040
Cl12 -0.00002 0.00034 -0.00009
Cl13 -0.00022 -0.00008 0.00003
Cl14 -0.00108 0.00020 -0.00063
Cl15 0.00032 -0.00021 -0.00018
Cl16 0.00042 -0.00026 0.00027
Cl17 0.00018 0.00168 0.00157
Cl18 0.00003 -0.00056 -0.00047
Cl19 0.00033 0.00043 0.00005
Cl20 0.00030 0.00020 -0.00006
Cl21 -0.00038 -0.00026 0.00029
Cl22 0.00066 -0.00020 0.00019
Cl23 0.00046 -0.00109 0.00109
Cl24 -0.00163 -0.00066 0.00032
Cl25 -0.00144 0.00036 -0.00078
Cl26 0.00013 -0.00016 -0.00027
Cl27 -0.00021 -0.00106 -0.00006
Cl28 0.00021 -0.00221 -0.00115
Cl29 -0.00062 -0.00084 -0.00002
Cl30 0.00040 0.00072 -0.00018
Cl31 -0.00032 -0.00049 -0.00024
Cl32 -0.00046 -0.00019 0.00030
Cl33 0.00018 0.00026 -0.00063
Cl34 -0.00007 0.00032 -0.00073
Cl35 0.00038 0.00217 0.00149
Cl36 -0.00077 -0.00152 -0.00014
Br1 -0.00022 -0.00003 -0.00039
Br2 -0.00005 -0.00011 -0.00018
Br3 -0.00003 0.00029 0.00067
Br4 -0.00042 0.00059 0.00067
Br5 0.00019 -0.00002 -0.00010
Br6 -0.00026 0.00008 0.00020
Br7 0.00016 -0.00005 -0.00014
Br8 -0.00011 -0.00036 -0.00033

Na1 moved by 0.01500 0.00000 0.00000; energy -82653.097983
Na1 -0.03718 0.00040 -0.00756
Na2 -0.00087 0.00005 -0.00051
Al1 0.01161 -0.00131 0.00389
Al2 0.00229 0.00108 0.00120
Al3 0.00258 -0.00298 0.00498
Al4 0.00231 0.00120 -0.00188
Al5 0.00772 0.00061 0.00150
Al6 0.00108 0.00653 -0.00006
Ti1 0.00048 0.00037 0.00059
Ti2 -0.00063 -0.00006 0.00000
Ti3 -0.00227 0.00221 -0.00478
Ti4 0.00071 0.00000 0.00026
Ti5 -0.00117 -0.00003 -0.00088
Ti6 0.00139 -0.00022 -0.00015
Cl1 -0.00078 0.00020 0.00003
Cl2 0.00093 -0.00170 -0.00092
Cl3 -0.00030 0.00016 0.00012
Cl4 -0.00026 0.00168 -0.00057
Cl5 -0.00347 -0.00089 -0.00005
Cl6 0.00384 -0.00070 0.00016
Cl7 0.00054 -0.00073 0.00007
Cl8 0.00123 0.00051 0.00022
Cl9 0.00276 -0.00589 -0.00110
Cl10 0.00099 -0.00044 -0.00032
Cl11 -0.00040 0.00044 0.00040
Cl12 -0.00157 0.00120 -0.00120
Cl13 -0.00003 -0.00023 0.00034
Cl14 -0.00164 -0.00024 -0.00007
Cl15 0.00032 -0.00022 -0.00022
Cl16 0.00027 -0.00029 0.00031
Cl17 0.00510 0.00416 0.00703
Cl18 -0.00232 -0.00141 -0.00085
Cl19 0.00147 0.00384 -0.00452
Cl20 0.00016 0.00065 -0.00131
Cl21 -0.00041 -0.00017 0.00053
Cl22 0.00069 -0.00010 0.00020
Cl23 0.00683 0.00149 0.00872
Cl24 -0.00182 -0.00081 0.00045
Cl25 -0.00125 0.00027 -0.00033
Cl26 0.00427 -0.00541 -0.00354
Cl27 -0.00019 -0.00106 -0.00006
Cl28 0.00014 -0.00251 -0.00128
Cl29 -0.00024 -0.00103 -0.00004
Cl30 0.00026 0.00058 -0.00021
Cl31 0.00002 -0.00078 0.00039
Cl32 -0.00034 0.00007 0.00042
Cl33 0.00018 0.00026 -0.00065
Cl34 -0.00138 0.00083 0.00000
Cl35 0.00039 0.00212 0.00141
Cl36 -0.00188 -0.00233 -0.00019
Br1 -0.00027 -0.00003 -0.00043
Br2 -0.00007 -0.00016 -0.00018
Br3 0.00024 0.00030 0.00065
Br4 -0.00042 0.00055 0.00067
Br5 0.00009 0.00024 -0.00040
Br6 0.00041 0.00011 0.00017
Br7 -0.00019 -0.00005 -0.00015
Br8 -0.00007 -0.00032 -0.00030

Na1 moved by -0.01500 0.00000 0.00000; energy -82653.097995
Na1 0.03615 -0.00165 0.00619
Na2 0.00033 0.00017 -0.00034
Al1 -0.01003 0.00526 -0.00404
Al2 0.00065 0.00039 0.00158
Al3 -0.00345 0.00275 -0.00383
Al4 0.00121 0.00037 -0.00211
Al5 -0.00716 0.00002 0.00322
Al6 -0.00187 -0.00434 0.00056
Ti1 0.00005 0.00027 0.00041
Ti2 0.00026 -0.00042 0.00056
Ti3 0.00543 -0.00222 0.00340
Ti4 -0.00023 0.00062 -0.00048
Ti5 0.00108 0.00017 0.00089
Ti6 0.00269 -0.00077 0.00069
Cl1 -0.00002 -0.00008 -0.00028
Cl2 0.00068 0.00045 0.00021
Cl3 -0.00028 0.00014 0.00005
Cl4 0.00008 -0.00021 0.00051
Cl5 0.00041 -0.00001 -0.00109
Cl6 -0.00640 0.00041 -0.00033
Cl7 -0.00002 0.00120 -0.00096
Cl8 -0.00019 -0.00136 -0.00106
Cl9 -0.00328 0.00152 -0.00007
Cl10 -0.00156 0.00146 0.00076
Cl11 -0.00011 0.00047 0.00040
Cl12 0.00154 -0.00053 0.00102
Cl13 -0.00041 0.00007 -0.00028
Cl14 -0.00052 0.00064 -0.00119
Cl15 0.00033 -0.00020 -0.00015
Cl16 0.00058 -0.00022 0.00023
Cl17 -0.00447 -0.00072 -0.00358
Cl18 0.00238 0.00028 -0.00008
Cl19 -0.00060 -0.00283 0.00438
Cl20 0.00043 -0.00024 0.00120
Cl21 -0.00035 -0.00035 0.00006
Cl22 0.00063 -0.00030 0.00018
Cl23 -0.00610 -0.00395 -0.00686
Cl24 -0.00145 -0.00050 0.00018
Cl25 -0.00163 0.00045 -0.00123
Cl26 -0.00417 0.00541 0.00302
Cl27 -0.00023 -0.00105 -0.00007
Cl28 0.00027 -0.00190 -0.00101
Cl29 -0.00099 -0.00065 0.00000
Cl30 0.00054 0.00085 -0.00014
Cl31 -0.00066 -0.00019 -0.00088
Cl32 -0.00058 -0.00045 0.00018
Cl33 0.00017 0.00027 -0.00060
Cl34 0.00124 -0.00018 -0.00147
Cl35 0.00037 0.00222 0.00158
Cl36 0.00033 -0.00072 -0.00010
Br1 -0.00017 -0.00003 -0.00036
Br2 -0.00003 -0.00007 -0.00017
Br3 -0.00029 0.00028 0.00070
Br4 -0.00042 0.00063 0.00067
Br5 0.00028 -0.00028 0.00020
Br6 -0.00092 0.00005 0.00023
Br7 0.00051 -0.00004 -0.00013
Br8 -0.00016 -0.00040 -0.00035

Na1 moved by -0.00051 0.01499 0.00000; energy -82653.098067
Na1 0.00206 -0.02552 -0.00387
Na2 -0.00032 0.00158 -0.00036
Al1 -0.00408 -0.00549 -0.00534
Al2 0.00119 0.00287 0.00142
Al3 -0.00331 0.00403 -0.00590
Al4 0.00250 0.00275 -0.00102
Al5 0.00344 -0.00287 0.00305
Al6 0.00124 0.00555 0.00185
Ti1 0.00025 0.00084 0.00056
Ti2 -0.00016 0.00053 -0.00034
Ti3 0.00102 0.00020 -0.00363
Ti4 0.00030 -0.00027 -0.00046
Ti5 -0.00005 -0.00130 0.00071
Ti6 0.00168 0.00067 0.00121
Cl1 -0.00026 -0.00052 -0.00013
Cl2 0.00096 -0.00156 -0.00114
Cl3 -0.00035 0.00019 0.00017
Cl4 -0.00017 -0.00122 0.00057
Cl5 -0.00111 0.00112 -0.00168
Cl6 0.00041 -0.00021 -0.00003
Cl7 0.00005 -0.00104 -0.00045
Cl8 0.00097 0.00026 0.00015
Cl9 -0.00257 0.00685 0.00168
Cl10 -0.00041 0.00057 0.00049
Cl11 -0.00023 0.00042 0.00039
Cl12 0.00041 0.00122 0.00076
Cl13 -0.00002 -0.00038 0.00054
Cl14 -0.00148 -0.00006 -0.00027
Cl15 0.00023 -0.00004 0.00012
Cl16 0.00057 -0.00077 0.00005
Cl17 0.00143 0.00596 0.00524
Cl18 0.00095 -0.00017 0.00005
Cl19 0.00144 0.00334 -0.00393
Cl20 0.00069 0.00014 0.00197
Cl21 -0.00034 -0.00028 0.00027
Cl22 0.00076 0.00011 0.00023
Cl23 0.00501 0.00111 0.00596
Cl24 -0.00188 -0.00132 0.00081
Cl25 -0.00146 0.00014 -0.00087
Cl26 -0.00562 0.00767 0.00431
Cl27 -0.00042 -0.00149 -0.00039
Cl28 -0.00043 -0.00317 -0.00185
Cl29 -0.00015 -0.00142 -0.00030
Cl30 0.00039 0.00036 -0.00031
Cl31 -0.00059 0.00000 -0.00100
Cl32 -0.00024 0.00061 0.00039
Cl33 0.00022 0.00016 -0.00078
Cl34 -0.00097 0.00139 -0.00017
Cl35 0.00059 0.00134 0.00120
Cl36 -0.00142 -0.00255 -0.00026
Br1 -0.00018 -0.00011 -0.00028
Br2 -0.00013 -0.00040 -0.00020
Br3 -0.00006 0.00027 0.00068
Br4 -0.00055 0.00017 0.00067
Br5 0.00019 0.00003 -0.00013
Br6 -0.00021 0.00009 0.00018
Br7 0.00010 -0.00003 -0.00012
Br8 0.00000 -0.00034 -0.00045

Na1 moved by 0.00051 -0.01499 0.00000; energy -82653.098087
Na1 -0.00251 0.02414 0.00273
Na2 -0.00021 -0.00135 -0.00048
Al1 0.00554 0.00959 0.00511
Al2 0.00176 -0.00139 0.00136
Al3 0.00240 -0.00425 0.00702
Al4 0.00103 -0.00117 -0.00295
Al5 -0.00291 0.00347 0.00171
Al6 -0.00205 -0.00335 -0.00138
Ti1 0.00028 -0.00020 0.00044
Ti2 -0.00021 -0.00102 0.00090
Ti3 0.00211 -0.00019 0.00223
Ti4 0.00017 0.00089 0.00024
Ti5 -0.00003 0.00145 -0.00070
Ti6 0.00240 -0.00166 -0.00066
Cl1 -0.00054 0.00064 -0.00012
Cl2 0.00065 0.00030 0.00044
Cl3 -0.00023 0.00010 0.00000
Cl4 0.00000 0.00270 -0.00063
Cl5 -0.00195 -0.00203 0.00054
Cl6 -0.00287 -0.00002 -0.00028
Cl7 0.00048 0.00152 -0.00043
Cl8 0.00008 -0.00110 -0.00099
Cl9 0.00224 -0.01140 -0.00289
Cl10 -0.00015 0.00044 -0.00005
Cl11 -0.00028 0.00050 0.00041
Cl12 -0.00044 -0.00055 -0.00094
Cl13 -0.00043 0.00023 -0.00048
Cl14 -0.00068 0.00046 -0.00098
Cl15 0.00041 -0.00038 -0.00049
Cl16 0.00027 0.00026 0.00049
Cl17 -0.00107 -0.00265 -0.00212
Cl18 -0.00089 -0.00095 -0.00098
Cl19 -0.00070 -0.00250 0.00395
Cl20 -0.00009 0.00027 -0.00207
Cl21 -0.00042 -0.00024 0.00032
Cl22 0.00056 -0.00052 0.00015
Cl23 -0.00425 -0.00337 -0.00393
Cl24 -0.00139 0.00001 -0.00017
Cl25 -0.00142 0.00058 -0.00069
Cl26 0.00541 -0.00748 -0.00478
Cl27 0.00000 -0.00062 0.00026
Cl28 0.00083 -0.00125 -0.00045
Cl29 -0.00108 -0.00026 0.00026
Cl30 0.00041 0.00107 -0.00005
Cl31 -0.00005 -0.00098 0.00052
Cl32 -0.00069 -0.00098 0.00021
Cl33 0.00013 0.00036 -0.00047
Cl34 0.00083 -0.00074 -0.00130
Cl35 0.00017 0.00300 0.00178
Cl36 -0.00012 -0.00050 -0.00002
Br1 -0.00025 0.00005 -0.00051
Br2 0.00003 0.00017 -0.00015
Br3 0.00001 0.00031 0.00067
Br4 -0.00030 0.00101 0.00067
Br5 0.00018 -0.00007 -0.00007
Br6 -0.00030 0.00007 0.00021
Br7 0.00022 -0.00006 -0.00016
Br8 -0.00022 -0.00037 -0.00021

Na1 moved by -0.00116 -0.00156 0.01487; energy -82653.098077
Na1 -0.00452 -0.00166 -0.02521
Na2 -0.00030 0.00001 -0.00088
Al1 0.00619 -0.00184 -0.00485
Al2 0.00167 0.00140 0.00104
Al3 0.00028 -0.00227 -0.00265
Al4 0.00171 0.00069 -0.00331
Al5 -0.00610 0.00182 0.00025
Al6 0.00007 0.00629 -0.00129
Ti1 0.00023 0.00027 0.00169
Ti2 -0.00020 -0.00039 0.00164
Ti3 0.00389 -0.00398 0.00713
Ti4 0.00018 0.00021 0.00166
Ti5 -0.00008 0.00033 0.00301
Ti6 0.00125 0.00027 0.00035
Cl1 -0.00058 0.00002 0.00000
Cl2 0.00088 -0.00149 -0.00056
Cl3 -0.00005 -0.00014 -0.00056
Cl4 0.00008 0.00115 0.00048
Cl5 -0.00182 -0.00158 0.00198
Cl6 -0.00691 0.00059 -0.00038
Cl7 0.00058 -0.00058 0.00091
Cl8 -0.00010 -0.00142 -0.00164
Cl9 -0.00034 -0.00094 0.00183
Cl10 -0.00115 0.00175 0.00029
Cl11 -0.00027 0.00048 0.00031
Cl12 -0.00038 0.00093 0.00048
Cl13 -0.00048 0.00027 -0.00062
Cl14 0.00020 0.00117 -0.00186
Cl15 0.00061 -0.00059 -0.00099
Cl16 0.00039 -0.00031 0.00028
Cl17 0.00409 0.00547 0.00976
Cl18 0.00141 0.00001 0.00006
Cl19 -0.00141 -0.00452 0.00631
Cl20 -0.00071 0.00161 0.00013
Cl21 -0.00001 -0.00073 -0.00093
Cl22 0.00070 -0.00008 0.00005
Cl23 0.00649 0.00078 0.00736
Cl24 -0.00170 -0.00087 0.00073
Cl25 -0.00133 0.00019 -0.00036
Cl26 -0.00079 0.00107 0.00225
Cl27 -0.00028 -0.00117 -0.00017
Cl28 0.00040 -0.00201 -0.00059
Cl29 -0.00007 -0.00139 -0.00019
Cl30 0.00048 0.00050 0.00019
Cl31 -0.00062 -0.00017 -0.00148
Cl32 -0.00046 -0.00023 -0.00003
Cl33 0.00039 -0.00002 -0.00121
Cl34 0.00075 -0.00011 -0.00103
Cl35 0.00024 0.00243 0.00185
Cl36 -0.00157 -0.00248 -0.00011
Br1 -0.00034 0.00024 -0.00088
Br2 -0.00004 -0.00008 -0.00021
Br3 -0.00003 0.00031 0.00063
Br4 -0.00041 0.00066 0.00064
Br5 -0.00006 0.00037 -0.00077
Br6 -0.00030 0.00006 0.00007
Br7 0.00016 -0.00004 -0.00020
Br8 -0.00001 -0.00029 -0.00040

Na1 moved by 0.00116 0.00156 -0.01487; energy -82653.098094
Na1 0.00362 0.00033 0.02366
Na2 -0.00023 0.00021 0.00003
Al1 -0.00473 0.00587 0.00455
Al2 0.00128 0.00007 0.00175
Al3 -0.00116 0.00203 0.00386
Al4 0.00181 0.00088 -0.00068
Al5 0.00667 -0.00122 0.00451
Al6 -0.00086 -0.00409 0.00179
Ti1 0.00030 0.00037 -0.00069
Ti2 -0.00017 -0.00009 -0.00107
Ti3 -0.00074 0.00395 -0.00845
Ti4 0.00029 0.00042 -0.00189
Ti5 -0.00001 -0.00019 -0.00301
Ti6 0.00283 -0.00125 0.00018
Cl1 -0.00022 0.00010 -0.00026
Cl2 0.00074 0.00023 -0.00015
Cl3 -0.00053 0.00043 0.00072
Cl4 -0.00026 0.00032 -0.00055
Cl5 -0.00124 0.00068 -0.00312
Cl6 0.00418 -0.00093 0.00031
Cl7 -0.00006 0.00104 -0.00181
Cl8 0.00115 0.00057 0.00080
Cl9 -0.00040 -0.00315 -0.00300
Cl10 0.00058 -0.00072 0.00015
Cl11 -0.00024 0.00044 0.00048
Cl12 0.00036 -0.00026 -0.00065
Cl13 0.00004 -0.00043 0.00068
Cl14 -0.00235 -0.00077 0.00060
Cl15 0.00004 0.00017 0.00062
Cl16 0.00046 -0.00021 0.00026
Cl17 -0.00341 -0.00199 -0.00637
Cl18 -0.00136 -0.00114 -0.00100
Cl19 0.00241 0.00560 -0.00645
Cl20 0.00132 -0.00122 -0.00026
Cl21 -0.00075 0.00021 0.00152
Cl22 0.00062 -0.00033 0.00033
Cl23 -0.00578 -0.00315 -0.00526
Cl24 -0.00156 -0.00044 -0.00010
Cl25 -0.00156 0.00053 -0.00119
Cl26 0.00109 -0.00143 -0.00286
Cl27 -0.00014 -0.00095 0.00004
Cl28 0.00001 -0.00241 -0.00170
Cl29 -0.00116 -0.00029 0.00015
Cl30 0.00033 0.00093 -0.00054
Cl31 -0.00003 -0.00080 0.00100
Cl32 -0.00047 -0.00015 0.00063
Cl33 -0.00004 0.00055 -0.00004
Cl34 -0.00089 0.00075 -0.00044
Cl35 0.00052 0.00191 0.00113
Cl36 0.00002 -0.00057 -0.00018
Br1 -0.00009 -0.00031 0.00009
Br2 -0.00005 -0.00015 -0.00015
Br3 -0.00002 0.00027 0.00072
Br4 -0.00044 0.00052 0.00070
Br5 0.00043 -0.00041 0.00058
Br6 -0.00021 0.00010 0.00033
Br7 0.00017 -0.00005 -0.00008
Br8 -0.00022 -0.00042 -0.00025

Na2 moved by 0.01500 0.00000 0.00000; energy -82653.097983
Na1 -0.00094 -0.00074 -0.00075
Na2 -0.03724 0.00211 -0.00435
Al1 0.00132 0.00235 0.00000
Al2 0.00886 0.00104 0.00036
Al3 0.00100 0.00530 0.00026
Al4 0.01251 -0.00300 0.00168
Al5 0.00109 0.00064 0.00219
Al6 0.00261 -0.00164 0.00464
Ti1 0.00073 -0.00002 0.00088
Ti2 -0.00129 -0.00030 -0.00051
Ti3 0.00098 0.00022 -0.00112
Ti4 0.00046 0.00036 -0.00004
Ti5 -0.00048 0.00025 -0.00030
Ti6 -0.00222 0.00171 -0.00403
Cl1 0.00107 0.00386 -0.00489
Cl2 0.00067 -0.00023 -0.00156
Cl3 -0.00032 0.00024 0.00031
Cl4 0.00599 0.00288 0.00725
Cl5 -0.00172 -0.00059 -0.00044
Cl6 -0.00105 -0.00021 0.00026
Cl7 0.00431 -0.00503 -0.00355
Cl8 0.00055 -0.00041 -0.00041
Cl9 -0.00043 -0.00237 -0.00073
Cl10 0.00004 0.00035 0.00020
Cl11 -0.00059 0.00047 0.00039
Cl12 -0.00015 0.00024 -0.00014
Cl13 0.00012 -0.00037 0.00064
Cl14 -0.00104 0.00024 -0.00060
Cl15 0.00032 -0.00020 -0.00019
Cl16 -0.00084 0.00023 0.00103
Cl17 0.00018 0.00166 0.00149
Cl18 -0.00108 -0.00137 -0.00052
Cl19 -0.00005 0.00058 0.00019
Cl20 0.00044 -0.00086 -0.00061
Cl21 -0.00039 -0.00025 0.00034
Cl22 0.00064 -0.00027 0.00018
Cl23 0.00029 -0.00016 0.00055
Cl24 -0.00352 -0.00113 0.00081
Cl25 0.00471 0.00007 -0.00126
Cl26 0.00040 -0.00112 0.00023
Cl27 0.00050 -0.00012 0.00054
Cl28 0.00360 -0.00640 -0.00186
Cl29 0.00076 -0.00173 -0.00060
Cl30 -0.00115 0.00169 -0.00118
Cl31 -0.00014 -0.00064 0.00008
Cl32 -0.00045 -0.00023 0.00030
Cl33 0.00018 0.00025 -0.00068
Cl34 -0.00023 0.00029 -0.00069
Cl35 0.00454 0.00412 0.00604
Cl36 -0.00312 -0.00238 -0.00050
Br1 -0.00034 0.00023 -0.00070
Br2 -0.00002 -0.00001 -0.00015
Br3 0.00064 0.00030 0.00063
Br4 -0.00033 0.00084 0.00074
Br5 0.00014 -0.00002 -0.00013
Br6 0.00000 0.00009 0.00018
Br7 0.00001 -0.00006 -0.00014
Br8 -0.00063 -0.00081 0.00020

Na2 moved by -0.01500 0.00000 0.00000; energy -82653.097993
Na1 0.00026 -0.00059 -0.00057
Na2 0.03640 -0.00178 0.00348
Al1 0.00015 0.00168 -0.00025
Al2 -0.00591 0.00046 0.00238
Al3 -0.00188 -0.00555 0.00087
Al4 -0.00888 0.00448 -0.00557
Al5 -0.00054 -0.00003 0.00257
Al6 -0.00340 0.00382 -0.00413
Ti1 -0.00020 0.00066 0.00012
Ti2 0.00092 -0.00018 0.00108
Ti3 0.00218 -0.00024 -0.00026
Ti4 0.00001 0.00027 -0.00018
Ti5 0.00039 -0.00011 0.00031
Ti6 0.00630 -0.00270 0.00455
Cl1 -0.00165 -0.00357 0.00438
Cl2 0.00094 -0.00102 0.00085
Cl3 -0.00026 0.00005 -0.00015
Cl4 -0.00636 -0.00167 -0.00763
Cl5 -0.00134 -0.00031 -0.00070
Cl6 -0.00142 -0.00002 -0.00060
Cl7 -0.00395 0.00582 0.00267
Cl8 0.00050 -0.00043 -0.00044
Cl9 -0.00029 -0.00178 -0.00047
Cl10 -0.00061 0.00067 0.00024
Cl11 0.00008 0.00045 0.00041
Cl12 0.00012 0.00043 -0.00004
Cl13 -0.00057 0.00022 -0.00058
Cl14 -0.00111 0.00016 -0.00066
Cl15 0.00033 -0.00022 -0.00018
Cl16 0.00169 -0.00075 -0.00048
Cl17 0.00018 0.00171 0.00165
Cl18 0.00113 0.00024 -0.00041
Cl19 0.00070 0.00028 -0.00010
Cl20 0.00016 0.00126 0.00049
Cl21 -0.00037 -0.00028 0.00025
Cl22 0.00069 -0.00014 0.00020
Cl23 0.00064 -0.00201 0.00163
Cl24 0.00026 -0.00018 -0.00018
Cl25 -0.00771 0.00057 -0.00009
Cl26 -0.00014 0.00080 -0.00078
Cl27 -0.00092 -0.00200 -0.00067
Cl28 -0.00299 0.00174 -0.00043
Cl29 -0.00200 0.00006 0.00056
Cl30 0.00196 -0.00026 0.00082
Cl31 -0.00050 -0.00033 -0.00056
Cl32 -0.00047 -0.00015 0.00030
Cl33 0.00018 0.00027 -0.00057
Cl34 0.00009 0.00035 -0.00078
Cl35 -0.00354 0.00027 -0.00277
Cl36 0.00158 -0.00067 0.00021
Br1 -0.00010 -0.00030 -0.00009
Br2 -0.00008 -0.00022 -0.00020
Br3 -0.00069 0.00027 0.00072
Br4 -0.00052 0.00035 0.00061
Br5 0.00023 -0.00002 -0.00007
Br6 -0.00052 0.00007 0.00022
Br7 0.00031 -0.00003 -0.00015
Br8 0.00040 0.00010 -0.00086

Na2 moved by -0.00051 0.01499 0.00000; energy -82653.098076
Na1 -0.00038 0.00080 -0.00061
Na2 0.00304 -0.02518 -0.00182
Al1 0.00144 0.00405 0.00082
Al2 0.00483 -0.00260 0.00205
Al3 0.00117 0.00422 0.00217
Al4 -0.00357 -0.00593 -0.00737
Al5 -0.00001 0.00241 0.00241
Al6 -0.00315 0.00509 -0.00630
Ti1 0.00033 -0.00028 0.00014
Ti2 -0.00017 -0.00160 0.00108
Ti3 0.00114 0.00120 0.00034
Ti4 0.00024 0.00079 -0.00004
Ti5 -0.00002 0.00083 -0.00055
Ti6 0.00159 -0.00046 -0.00256
Cl1 0.00095 0.00342 -0.00441
Cl2 0.00114 -0.00064 0.00163
Cl3 -0.00026 0.00014 0.00007
Cl4 0.00405 0.00266 0.00441
Cl5 -0.00177 -0.00109 -0.00009
Cl6 -0.00126 -0.00033 -0.00025
Cl7 -0.00545 0.00807 0.00396
Cl8 0.00030 -0.00086 -0.00077
Cl9 -0.00097 -0.00308 -0.00130
Cl10 0.00023 -0.00014 -0.00008
Cl11 -0.00031 0.00049 0.00044
Cl12 -0.00005 -0.00001 -0.00022
Cl13 -0.00052 0.00043 -0.00078
Cl14 -0.00092 0.00024 -0.00081
Cl15 0.00037 -0.00031 -0.00033
Cl16 -0.00047 0.00082 0.00085
Cl17 0.00041 0.00080 0.00130
Cl18 -0.00059 -0.00157 -0.00059
Cl19 0.00045 -0.00014 0.00005
Cl20 0.00046 -0.00071 -0.00083
Cl21 -0.00043 -0.00021 0.00038
Cl22 0.00057 -0.00048 0.00018
Cl23 0.00037 -0.00305 0.00170
Cl24 -0.00119 0.00098 -0.00083
Cl25 0.00043 0.00038 -0.00105
Cl26 -0.00009 -0.00142 -0.00029
Cl27 0.00020 -0.00040 0.00047
Cl28 -0.00241 0.00707 0.00147
Cl29 -0.00078 -0.00071 0.00030
Cl30 0.00093 0.00143 0.00072
Cl31 -0.00014 -0.00076 0.00023
Cl32 -0.00058 -0.00063 0.00028
Cl33 0.00009 0.00043 -0.00030
Cl34 0.00009 -0.00019 -0.00095
Cl35 0.00113 0.00595 0.00449
Cl36 0.00010 -0.00115 0.00038
Br1 -0.00023 0.00002 -0.00044
Br2 0.00004 0.00021 -0.00013
Br3 0.00003 0.00029 0.00065
Br4 -0.00019 0.00135 0.00071
Br5 0.00020 -0.00008 -0.00001
Br6 -0.00028 0.00006 0.00020
Br7 0.00018 -0.00007 -0.00014
Br8 -0.00045 -0.00059 -0.00005

Na2 moved by 0.00051 -0.01499 0.00000; energy -82653.098072
Na1 -0.00030 -0.00213 -0.00072
Na2 -0.00339 0.02532 0.00122
Al1 0.00005 -0.00001 -0.00106
Al2 -0.00191 0.00407 0.00074
Al3 -0.00207 -0.00444 -0.00108
Al4 0.00708 0.00756 0.00340
Al5 0.00057 -0.00180 0.00234
Al6 0.00233 -0.00290 0.00679
Ti1 0.00020 0.00092 0.00086
Ti2 -0.00019 0.00112 -0.00052
Ti3 0.00201 -0.00120 -0.00170
Ti4 0.00024 -0.00016 -0.00018
Ti5 -0.00007 -0.00068 0.00056
Ti6 0.00247 -0.00050 0.00307
Cl1 -0.00164 -0.00331 0.00407
Cl2 0.00047 -0.00061 -0.00232
Cl3 -0.00032 0.00015 0.00009
Cl4 -0.00438 -0.00127 -0.00461
Cl5 -0.00130 0.00018 -0.00105
Cl6 -0.00121 0.00011 -0.00010
Cl7 0.00549 -0.00709 -0.00479
Cl8 0.00075 0.00001 -0.00008
Cl9 0.00024 -0.00107 0.00010
Cl10 -0.00080 0.00115 0.00052
Cl11 -0.00020 0.00042 0.00035
Cl12 0.00001 0.00068 0.00004
Cl13 0.00008 -0.00059 0.00084
Cl14 -0.00124 0.00016 -0.00046
Cl15 0.00028 -0.00011 -0.00004
Cl16 0.00132 -0.00133 -0.00032
Cl17 -0.00005 0.00256 0.00183
Cl18 0.00064 0.00044 -0.00034
Cl19 0.00020 0.00100 0.00005
Cl20 0.00014 0.00111 0.00072
Cl21 -0.00032 -0.00031 0.00021
Cl22 0.00075 0.00007 0.00020
Cl23 0.00056 0.00087 0.00048
Cl24 -0.00208 -0.00230 0.00146
Cl25 -0.00330 0.00035 -0.00049
Cl26 0.00036 0.00111 -0.00024
Cl27 -0.00063 -0.00172 -0.00059
Cl28 0.00323 -0.01192 -0.00381
Cl29 -0.00044 -0.00098 -0.00035
Cl30 -0.00013 0.00000 -0.00107
Cl31 -0.00051 -0.00021 -0.00071
Cl32 -0.00034 0.00026 0.00032
Cl33 0.00026 0.00009 -0.00095
Cl34 -0.00023 0.00083 -0.00051
Cl35 -0.00038 -0.00166 -0.00154
Cl36 -0.00163 -0.00189 -0.00066
Br1 -0.00021 -0.00009 -0.00035
Br2 -0.00014 -0.00043 -0.00022
Br3 -0.00008 0.00028 0.00070
Br4 -0.00065 -0.00016 0.00063
Br5 0.00017 0.00004 -0.00019
Br6 -0.00023 0.00010 0.00020
Br7 0.00014 -0.00003 -0.00014
Br8 0.00022 -0.00013 -0.00059

Na2 moved by -0.00116 -0.00156 0.01487; energy -82653.098071
Na1 -0.00037 -0.00075 -0.00111
Na2 -0.00155 0.00096 -0.02557
Al1 0.00074 0.00181 -0.00138
Al2 -0.00495 0.00237 -0.00047
Al3 0.00001 0.00509 -0.00097
Al4 0.00681 -0.00319 -0.00737
Al5 0.00044 0.00099 0.00206
Al6 0.00023 -0.00098 -0.00254
Ti1 0.00020 0.00033 0.00224
Ti2 -0.00017 -0.00002 0.00314
Ti3 0.00073 0.00090 -0.00056
Ti4 0.00015 0.00028 0.00102
Ti5 -0.00007 -0.00007 0.00137
Ti6 0.00420 -0.00433 0.00824
Cl1 -0.00250 -0.00539 0.00623
Cl2 -0.00008 0.00063 -0.00023
Cl3 0.00006 -0.00034 -0.00109
Cl4 0.00565 0.00221 0.00604
Cl5 -0.00161 -0.00065 -0.00016
Cl6 -0.00110 -0.00032 0.00030
Cl7 -0.00052 0.00131 0.00181
Cl8 0.00044 -0.00058 -0.00056
Cl9 -0.00018 -0.00184 -0.00006
Cl10 0.00031 -0.00011 0.00001
Cl11 -0.00024 0.00044 0.00026
Cl12 0.00006 0.00018 0.00027
Cl13 -0.00052 0.00025 -0.00119
Cl14 -0.00096 0.00025 -0.00075
Cl15 0.00054 -0.00050 -0.00074
Cl16 0.00123 -0.00069 -0.00006
Cl17 0.00004 0.00197 0.00190
Cl18 -0.00076 -0.00153 -0.00044
Cl19 0.00017 0.00037 0.00017
Cl20 0.00039 -0.00066 -0.00027
Cl21 -0.00014 -0.00053 -0.00036
Cl22 0.00068 -0.00015 0.00014
Cl23 0.00064 -0.00067 0.00155
Cl24 -0.00185 -0.00185 0.00282
Cl25 -0.00829 0.00058 0.00021
Cl26 0.00043 -0.00096 0.00107
Cl27 -0.00079 -0.00202 -0.00123
Cl28 0.00013 -0.00075 0.00139
Cl29 -0.00140 0.00030 -0.00006
Cl30 0.00009 0.00133 0.00053
Cl31 -0.00058 -0.00015 -0.00089
Cl32 -0.00044 -0.00013 0.00024
Cl33 0.00046 -0.00011 -0.00147
Cl34 -0.00010 0.00026 -0.00074
Cl35 0.00348 0.00538 0.00923
Cl36 0.00063 -0.00096 0.00032
Br1 -0.00043 0.00036 -0.00103
Br2 -0.00003 -0.00012 -0.00027
Br3 -0.00008 0.00027 0.00053
Br4 -0.00043 0.00057 0.00047
Br5 0.00006 0.00023 -0.00058
Br6 -0.00026 0.00010 0.00016
Br7 0.00019 -0.00001 -0.00019
Br8 0.00111 0.00060 -0.00140

Na2 moved by 0.00116 0.00156 -0.01487; energy -82653.098085
Na1 -0.00031 -0.00057 -0.00021
Na2 0.00089 -0.00073 0.02444
Al1 0.00074 0.00222 0.00112
Al2 0.00790 -0.00090 0.00326
Al3 -0.00088 -0.00531 0.00210
Al4 -0.00331 0.00475 0.00333
Al5 0.00011 -0.00038 0.00271
Al6 -0.00102 0.00316 0.00312
Ti1 0.00033 0.00031 -0.00124
Ti2 -0.00019 -0.00047 -0.00259
Ti3 0.00242 -0.00091 -0.00083
Ti4 0.00033 0.00034 -0.00124
Ti5 -0.00001 0.00021 -0.00136
Ti6 -0.00013 0.00332 -0.00766
Cl1 0.00206 0.00574 -0.00673
Cl2 0.00171 -0.00191 -0.00049
Cl3 -0.00064 0.00063 0.00126
Cl4 -0.00604 -0.00093 -0.00618
Cl5 -0.00146 -0.00026 -0.00098
Cl6 -0.00137 0.00009 -0.00063
Cl7 0.00108 -0.00089 -0.00276
Cl8 0.00060 -0.00027 -0.00028
Cl9 -0.00054 -0.00230 -0.00113
Cl10 -0.00088 0.00113 0.00043
Cl11 -0.00027 0.00047 0.00054
Cl12 -0.00009 0.00049 -0.00045
Cl13 0.00008 -0.00040 0.00126
Cl14 -0.00119 0.00015 -0.00051
Cl15 0.00011 0.00008 0.00037
Cl16 -0.00039 0.00018 0.00060
Cl17 0.00032 0.00140 0.00123
Cl18 0.00082 0.00040 -0.00049
Cl19 0.00049 0.00048 -0.00008
Cl20 0.00021 0.00107 0.00015
Cl21 -0.00061 0.00001 0.00095
Cl22 0.00065 -0.00026 0.00024
Cl23 0.00029 -0.00150 0.00062
Cl24 -0.00142 0.00054 -0.00219
Cl25 0.00508 0.00001 -0.00144
Cl26 -0.00017 0.00064 -0.00162
Cl27 0.00036 -0.00009 0.00110
Cl28 0.00025 -0.00361 -0.00366
Cl29 0.00017 -0.00197 0.00002
Cl30 0.00072 0.00011 -0.00088
Cl31 -0.00006 -0.00082 0.00040
Cl32 -0.00048 -0.00025 0.00036
Cl33 -0.00011 0.00063 0.00022
Cl34 -0.00004 0.00038 -0.00073
Cl35 -0.00242 -0.00095 -0.00599
Cl36 -0.00218 -0.00208 -0.00062
Br1 0.00000 -0.00043 0.00024
Br2 -0.00006 -0.00011 -0.00008
Br3 0.00003 0.00030 0.00082
Br4 -0.00042 0.00062 0.00087
Br5 0.00031 -0.00026 0.00038
Br6 -0.00026 0.00006 0.00023
Br7 0.00013 -0.00008 -0.00009
Br8 -0.00133 -0.00131 0.00075

Al1 moved by 0.01500 0.00000 0.00000; energy -82653.096443
Na1 0.01042 -0.00507 0.00518
Na2 0.00032 0.00083 -0.00030
Al1 -0.24361 0.06340 -0.08470
Al2 -0.00216 0.00035 0.00188
Al3 0.00325 0.00160 0.00063
Al4 0.00055 0.00011 -0.00156
Al5 -0.01725 0.01117 -0.01882
Al6 0.00197 -0.00031 0.00068
Ti1 0.00120 -0.00061 0.00154
Ti2 0.00015 -0.00009 -0.00002
Ti3 0.00994 0.00001 -0.00252
Ti4 0.00052 0.00202 -0.00102
Ti5 0.00093 -0.00112 0.00115
Ti6 0.00420 -0.00197 -0.00041
Cl1 0.00126 -0.00096 -0.00067
Cl2 0.00050 -0.00050 -0.00047
Cl3 -0.00035 0.00023 0.00031
Cl4 -0.00073 -0.00020 -0.00022
Cl5 0.05196 0.01250 -0.01219
Cl6 -0.00365 0.00050 -0.00110
Cl7 -0.00090 0.00050 -0.00092
Cl8 -0.00041 -0.00109 -0.00024
Cl9 0.06101 0.04582 0.05522
Cl10 -0.00308 0.00135 0.00180
Cl11 -0.00096 0.00046 0.00043
Cl12 0.06948 -0.05575 0.07688
Cl13 -0.00021 -0.00017 0.00009
Cl14 -0.00294 -0.00083 0.00062
Cl15 0.00017 -0.00006 0.00028
Cl16 0.00096 -0.00038 0.00005
Cl17 0.06079 -0.06636 -0.02583
Cl18 -0.00158 -0.00535 0.00149
Cl19 0.00722 0.00050 -0.00048
Cl20 -0.00033 0.00013 0.00024
Cl21 -0.00036 -0.00031 0.00024
Cl22 0.00042 -0.00120 0.00015
Cl23 -0.00133 -0.00046 0.00087
Cl24 -0.00101 -0.00052 0.00018
Cl25 -0.00167 0.00059 -0.00130
Cl26 -0.00165 -0.00016 -0.00097
Cl27 -0.00006 -0.00068 0.00026
Cl28 0.00045 -0.00195 -0.00126
Cl29 -0.00198 0.00025 0.00030
Cl30 0.00084 0.00104 -0.00030
Cl31 -0.00089 0.00033 -0.00153
Cl32 -0.00026 0.00026 0.00035
Cl33 0.00024 0.00016 -0.00078
Cl34 0.00062 0.00066 0.00491
Cl35 0.00079 0.00208 0.00158
Cl36 -0.00026 -0.00054 -0.00014
Br1 -0.00082 0.00020 -0.00121
Br2 0.00010 0.00044 -0.00018
Br3 -0.00026 0.00027 0.00069
Br4 -0.00048 0.00047 0.00068
Br5 0.00042 -0.00079 0.00042
Br6 -0.00095 0.00001 0.00017
Br7 0.00003 -0.00012 -0.00018
Br8 -0.00068 -0.00071 0.00003

Al1 moved by -0.01500 0.00000 0.00000; energy -82653.096424
Na1 -0.01122 0.00382 -0.00660
Na2 -0.00085 -0.00061 -0.00054
Al1 0.24444 -0.05988 0.08506
Al2 0.00510 0.00111 0.00090
Al3 -0.00413 -0.00185 0.00051
Al4 0.00297 0.00146 -0.00242
Al5 0.01777 -0.01054 0.02352
Al6 -0.00274 0.00247 -0.00018
Ti1 -0.00068 0.00125 -0.00054
Ti2 -0.00052 -0.00039 0.00058
Ti3 -0.00682 -0.00002 0.00123
Ti4 -0.00005 -0.00140 0.00079
Ti5 -0.00102 0.00126 -0.00113
Ti6 -0.00010 0.00097 0.00094
Cl1 -0.00205 0.00108 0.00041
Cl2 0.00111 -0.00075 -0.00024
Cl3 -0.00023 0.00006 -0.00014
Cl4 0.00055 0.00167 0.00016
Cl5 -0.05289 -0.01194 0.00912
Cl6 0.00117 -0.00071 0.00072
Cl7 0.00141 -0.00003 0.00002
Cl8 0.00145 0.00023 -0.00062
Cl9 -0.06275 -0.05199 -0.05892
Cl10 0.00255 -0.00032 -0.00140
Cl11 0.00045 0.00046 0.00037
Cl12 -0.06883 0.05437 -0.07425
Cl13 -0.00023 0.00001 -0.00003
Cl14 0.00080 0.00124 -0.00190
Cl15 0.00047 -0.00036 -0.00065
Cl16 -0.00011 -0.00013 0.00049
Cl17 -0.06145 0.07274 0.03012
Cl18 0.00162 0.00421 -0.00241
Cl19 -0.00657 0.00036 0.00058
Cl20 0.00093 0.00028 -0.00036
Cl21 -0.00039 -0.00021 0.00035
Cl22 0.00090 0.00080 0.00023
Cl23 0.00226 -0.00171 0.00132
Cl24 -0.00225 -0.00079 0.00045
Cl25 -0.00121 0.00013 -0.00027
Cl26 0.00191 -0.00016 0.00043
Cl27 -0.00036 -0.00143 -0.00039
Cl28 -0.00004 -0.00247 -0.00103
Cl29 0.00074 -0.00192 -0.00034
Cl30 -0.00003 0.00040 -0.00006
Cl31 0.00024 -0.00130 0.00104
Cl32 -0.00067 -0.00063 0.00025
Cl33 0.00011 0.00036 -0.00046
Cl34 -0.00076 -0.00002 -0.00636
Cl35 -0.00003 0.00226 0.00140
Cl36 -0.00129 -0.00249 -0.00014
Br1 0.00039 -0.00026 0.00042
Br2 -0.00019 -0.00067 -0.00017
Br3 0.00021 0.00030 0.00066
Br4 -0.00037 0.00072 0.00066
Br5 -0.00005 0.00074 -0.00062
Br6 0.00043 0.00015 0.00022
Br7 0.00030 0.00003 -0.00010
Br8 0.00046 0.00000 -0.00068

Al1 moved by -0.00051 0.01499 0.00000; energy -82653.096317
Na1 -0.00400 -0.00818 -0.00581
Na2 0.00005 0.00213 -0.00039
Al1 0.07307 -0.25996 -0.01146
Al2 0.00022 0.00422 0.00234
Al3 0.00102 0.00235 -0.00184
Al4 0.00119 0.00676 -0.00203
Al5 -0.00132 0.00497 -0.01074
Al6 -0.00106 -0.00060 0.00234
Ti1 -0.00030 0.00202 -0.00094
Ti2 -0.00025 0.00104 0.00016
Ti3 0.00088 -0.00973 -0.00071
Ti4 0.00103 -0.00283 0.00089
Ti5 0.00053 -0.00239 0.00084
Ti6 0.00012 0.00330 0.00127
Cl1 0.00009 -0.00086 -0.00034
Cl2 0.00111 -0.00077 -0.00107
Cl3 -0.00022 -0.00003 -0.00022
Cl4 -0.00045 -0.00077 0.00015
Cl5 0.01767 0.01337 -0.00876
Cl6 -0.00022 0.00180 -0.00205
Cl7 -0.00007 -0.00006 -0.00115
Cl8 0.00239 0.00222 0.00057
Cl9 0.04337 0.06180 0.05416
Cl10 -0.00341 0.00419 0.00155
Cl11 0.00022 0.00040 0.00038
Cl12 -0.05585 0.06590 -0.07072
Cl13 -0.00002 -0.00041 0.00047
Cl14 0.00010 0.00111 -0.00123
Cl15 0.00033 -0.00021 -0.00018
Cl16 0.00079 -0.00112 -0.00029
Cl17 -0.07378 0.12198 0.04799
Cl18 -0.00102 -0.00174 0.00008
Cl19 0.00161 0.00074 0.00266
Cl20 0.00001 0.00018 0.00074
Cl21 -0.00040 -0.00011 0.00053
Cl22 0.00114 0.00147 0.00048
Cl23 -0.00086 0.00096 0.00079
Cl24 -0.00190 -0.00194 0.00115
Cl25 -0.00122 -0.00032 0.00009
Cl26 0.00026 -0.00112 0.00096
Cl27 -0.00080 -0.00225 -0.00088
Cl28 -0.00008 -0.00417 -0.00164
Cl29 0.00120 -0.00260 -0.00053
Cl30 0.00097 -0.00138 0.00037
Cl31 -0.00094 0.00048 -0.00158
Cl32 -0.00006 0.00110 0.00044
Cl33 0.00004 0.00037 -0.00039
Cl34 -0.00046 0.00125 0.00287
Cl35 0.00108 -0.00026 0.00100
Cl36 -0.00005 -0.00222 -0.00030
Br1 0.00038 -0.00037 0.00057
Br2 -0.00035 -0.00109 -0.00021
Br3 -0.00002 0.00029 0.00066
Br4 -0.00063 -0.00009 0.00065
Br5 -0.00033 0.00139 -0.00134
Br6 -0.00062 0.00005 0.00019
Br7 -0.00045 0.00001 -0.00008
Br8 0.00014 -0.00028 -0.00049

Al1 moved by 0.00051 -0.01499 0.00000; energy -82653.096280
Na1 0.00331 0.00683 0.00448
Na2 -0.00059 -0.00190 -0.00046
Al1 -0.06696 0.25962 0.00815
Al2 0.00272 -0.00276 0.00043
Al3 -0.00191 -0.00261 0.00298
Al4 0.00233 -0.00520 -0.00197
Al5 0.00198 -0.00443 0.01555
Al6 0.00030 0.00279 -0.00183
Ti1 0.00083 -0.00138 0.00195
Ti2 -0.00012 -0.00152 0.00040
Ti3 0.00225 0.00974 -0.00066
Ti4 -0.00055 0.00344 -0.00111
Ti5 -0.00061 0.00253 -0.00082
Ti6 0.00397 -0.00430 -0.00073
Cl1 -0.00088 0.00099 0.00009
Cl2 0.00050 -0.00048 0.00036
Cl3 -0.00036 0.00032 0.00038
Cl4 0.00027 0.00225 -0.00021
Cl5 -0.02034 -0.01422 0.00720
Cl6 -0.00225 -0.00202 0.00171
Cl7 0.00058 0.00053 0.00026
Cl8 -0.00134 -0.00306 -0.00142
Cl9 -0.04601 -0.06666 -0.05754
Cl10 0.00288 -0.00319 -0.00113
Cl11 -0.00072 0.00052 0.00041
Cl12 0.05783 -0.06573 0.07319
Cl13 -0.00043 0.00025 -0.00041
Cl14 -0.00225 -0.00070 -0.00004
Cl15 0.00031 -0.00021 -0.00019
Cl16 0.00006 0.00062 0.00084
Cl17 0.06892 -0.11303 -0.04185
Cl18 0.00107 0.00064 -0.00102
Cl19 -0.00098 0.00012 -0.00254
Cl20 0.00059 0.00023 -0.00086
Cl21 -0.00035 -0.00042 0.00006
Cl22 0.00018 -0.00187 -0.00010
Cl23 0.00177 -0.00314 0.00139
Cl24 -0.00137 0.00062 -0.00051
Cl25 -0.00167 0.00105 -0.00166
Cl26 0.00001 0.00080 -0.00151
Cl27 0.00038 0.00013 0.00075
Cl28 0.00049 -0.00025 -0.00065
Cl29 -0.00243 0.00093 0.00049
Cl30 -0.00016 0.00281 -0.00072
Cl31 0.00029 -0.00145 0.00110
Cl32 -0.00086 -0.00147 0.00016
Cl33 0.00031 0.00016 -0.00086
Cl34 0.00031 -0.00061 -0.00436
Cl35 -0.00032 0.00461 0.00199
Cl36 -0.00151 -0.00082 0.00002
Br1 -0.00082 0.00031 -0.00136
Br2 0.00025 0.00087 -0.00014
Br3 -0.00003 0.00029 0.00069
Br4 -0.00022 0.00128 0.00069
Br5 0.00069 -0.00142 0.00112
Br6 0.00011 0.00011 0.00020
Br7 0.00078 -0.00011 -0.00021
Br8 -0.00036 -0.00044 -0.00016

Al1 moved by -0.00116 -0.00156 0.01487; energy -82653.096504
Na1 0.00310 -0.00458 -0.00551
Na2 -0.00023 0.00078 -0.00158
Al1 -0.07326 0.01392 -0.24065
Al2 0.00081 0.00404 0.00104
Al3 -0.00370 -0.00205 0.00053
Al4 0.00233 0.00050 -0.00499
Al5 0.00238 -0.01217 0.02317
Al6 -0.00124 0.00458 -0.00008
Ti1 0.00099 -0.00053 0.00471
Ti2 -0.00003 -0.00015 0.00293
Ti3 -0.00074 0.00247 -0.00011
Ti4 0.00075 0.00063 0.00537
Ti5 0.00055 -0.00036 0.00519
Ti6 0.00099 0.00017 -0.00068
Cl1 0.00009 -0.00093 -0.00023
Cl2 0.00119 -0.00143 -0.00107
Cl3 0.00017 -0.00045 -0.00113
Cl4 0.00048 0.00162 0.00015
Cl5 -0.03167 -0.01231 0.01927
Cl6 -0.00083 -0.00092 0.00208
Cl7 -0.00011 -0.00091 0.00087
Cl8 0.00043 -0.00096 -0.00124
Cl9 0.04642 0.04610 0.06860
Cl10 0.00169 -0.00014 -0.00067
Cl11 -0.00092 0.00050 0.00025
Cl12 0.07660 -0.07274 0.11176
Cl13 -0.00070 0.00051 -0.00125
Cl14 -0.00156 -0.00015 -0.00054
Cl15 0.00113 -0.00123 -0.00245
Cl16 0.00065 -0.00085 -0.00034
Cl17 -0.02301 0.03646 0.03091
Cl18 0.00229 0.00307 -0.00173
Cl19 -0.00265 0.00316 -0.00208
Cl20 0.00066 0.00052 -0.00054
Cl21 0.00031 -0.00113 -0.00189
Cl22 0.00065 -0.00034 -0.00039
Cl23 0.00039 -0.00271 0.00075
Cl24 -0.00181 -0.00152 0.00166
Cl25 -0.00114 -0.00003 0.00035
Cl26 0.00171 0.00041 0.00080
Cl27 -0.00019 -0.00090 0.00006
Cl28 0.00040 -0.00199 -0.00004
Cl29 -0.00007 -0.00126 -0.00008
Cl30 0.00045 0.00041 0.00075
Cl31 -0.00135 0.00070 -0.00264
Cl32 -0.00045 0.00004 -0.00013
Cl33 0.00089 -0.00062 -0.00251
Cl34 0.00072 0.00020 -0.00523
Cl35 0.00022 0.00268 0.00246
Cl36 -0.00069 -0.00279 0.00008
Br1 -0.00117 0.00069 -0.00222
Br2 0.00006 0.00040 -0.00025
Br3 -0.00016 0.00028 0.00062
Br4 -0.00046 0.00054 0.00060
Br5 -0.00046 0.00106 -0.00223
Br6 -0.00060 0.00011 0.00010
Br7 -0.00034 -0.00010 -0.00034
Br8 -0.00012 -0.00030 -0.00027

Al1 moved by 0.00116 0.00156 -0.01487; energy -82653.096521
Na1 -0.00378 0.00324 0.00422
Na2 -0.00030 -0.00055 0.00073
Al1 0.07005 -0.00524 0.23960
Al2 0.00212 -0.00258 0.00175
Al3 0.00281 0.00180 0.00062
Al4 0.00119 0.00106 0.00101
Al5 -0.00165 0.01286 -0.01847
Al6 0.00047 -0.00241 0.00060
Ti1 -0.00045 0.00117 -0.00370
Ti2 -0.00034 -0.00033 -0.00237
Ti3 0.00383 -0.00244 -0.00126
Ti4 -0.00027 0.00000 -0.00558
Ti5 -0.00064 0.00049 -0.00518
Ti6 0.00310 -0.00117 0.00121
Cl1 -0.00088 0.00104 -0.00003
Cl2 0.00042 0.00017 0.00036
Cl3 -0.00075 0.00074 0.00130
Cl4 -0.00066 -0.00014 -0.00022
Cl5 0.03052 0.01255 -0.02166
Cl6 -0.00165 0.00068 -0.00240
Cl7 0.00062 0.00138 -0.00176
Cl8 0.00062 0.00011 0.00040
Cl9 -0.04917 -0.05227 -0.07085
Cl10 -0.00219 0.00116 0.00109
Cl11 0.00041 0.00042 0.00054
Cl12 -0.07209 0.06952 -0.10822
Cl13 0.00026 -0.00067 0.00131
Cl14 -0.00058 0.00055 -0.00073
Cl15 -0.00048 0.00081 0.00208
Cl16 0.00020 0.00034 0.00087
Cl17 0.02346 -0.03304 -0.02837
Cl18 -0.00225 -0.00418 0.00079
Cl19 0.00331 -0.00233 0.00220
Cl20 -0.00006 -0.00012 0.00041
Cl21 -0.00106 0.00060 0.00247
Cl22 0.00067 -0.00008 0.00077
Cl23 0.00053 0.00054 0.00143
Cl24 -0.00146 0.00021 -0.00103
Cl25 -0.00175 0.00075 -0.00191
Cl26 -0.00144 -0.00073 -0.00135
Cl27 -0.00023 -0.00121 -0.00018
Cl28 0.00001 -0.00243 -0.00225
Cl29 -0.00117 -0.00041 0.00005
Cl30 0.00035 0.00102 -0.00110
Cl31 0.00070 -0.00166 0.00216
Cl32 -0.00047 -0.00041 0.00073
Cl33 -0.00054 0.00115 0.00126
Cl34 -0.00088 0.00044 0.00375
Cl35 0.00054 0.00167 0.00052
Cl36 -0.00086 -0.00025 -0.00037
Br1 0.00074 -0.00074 0.00142
Br2 -0.00016 -0.00063 -0.00010
Br3 0.00011 0.00029 0.00073
Br4 -0.00039 0.00064 0.00075
Br5 0.00083 -0.00110 0.00201
Br6 0.00009 0.00006 0.00029
Br7 0.00066 0.00000 0.00006
Br8 -0.00011 -0.00041 -0.00038

Al2 moved by 0.01500 0.00000 0.00000; energy -82653.096213
Na1 0.00048 -0.00092 -0.00043
Na2 0.00709 0.00374 -0.00593
Al1 -0.00288 0.00065 -0.00121
Al2 -0.27247 0.04959 0.04447
Al3 0.00050 -0.00111 0.00056
Al4 -0.01566 -0.00225 -0.00154
Al5 -0.00179 0.00028 0.00265
Al6 0.01632 0.00705 0.00103
Ti1 0.00105 0.00069 -0.00088
Ti2 0.00191 0.00204 0.00317
Ti3 0.00224 -0.00025 -0.00040
Ti4 0.00081 -0.00004 -0.00076
Ti5 0.00163 -0.00109 0.00230
Ti6 0.00295 -0.00040 0.00071
Cl1 0.17904 -0.02972 -0.00538
Cl2 -0.00391 -0.00033 0.00110
Cl3 0.00011 -0.00040 -0.00087
Cl4 -0.00109 0.00074 -0.00026
Cl5 -0.00054 -0.00023 -0.00102
Cl6 -0.00141 0.00002 -0.00047
Cl7 -0.00400 0.00098 -0.00193
Cl8 0.00044 -0.00047 -0.00048
Cl9 0.00137 -0.00054 0.00064
Cl10 -0.00056 0.00069 0.00025
Cl11 -0.00083 0.00041 0.00045
Cl12 0.00066 0.00029 0.00014
Cl13 -0.00023 0.00011 -0.00153
Cl14 -0.00120 0.00015 -0.00060
Cl15 0.00007 0.00005 0.00042
Cl16 0.04016 -0.04008 -0.06395
Cl17 0.00043 0.00237 0.00207
Cl18 0.00008 -0.00024 -0.00040
Cl19 0.00116 0.00046 -0.00011
Cl20 0.00000 0.00038 0.00023
Cl21 -0.00018 -0.00046 -0.00019
Cl22 0.00069 -0.00008 0.00021
Cl23 -0.00099 -0.00218 0.00091
Cl24 0.03117 -0.01156 0.02637
Cl25 -0.00170 0.00049 -0.00096
Cl26 -0.00018 0.00006 -0.00053
Cl27 -0.00045 -0.00130 -0.00026
Cl28 0.00323 -0.00344 0.00169
Cl29 -0.00084 -0.00078 0.00006
Cl30 0.00184 0.00282 -0.00229
Cl31 -0.00136 0.00038 -0.00217
Cl32 -0.00036 0.00025 0.00026
Cl33 -0.00008 0.00042 0.00025
Cl34 0.00034 -0.00014 -0.00070
Cl35 0.00385 0.00040 0.00287
Cl36 0.01704 0.02477 0.00179
Br1 -0.00008 -0.00028 -0.00002
Br2 -0.00012 -0.00039 -0.00005
Br3 -0.00153 0.00011 0.00045
Br4 -0.00079 -0.00123 0.00051
Br5 0.00020 -0.00007 -0.00005
Br6 -0.00133 0.00006 0.00018
Br7 -0.00022 -0.00005 -0.00013
Br8 -0.00026 -0.00044 -0.00024

Al2 moved by -0.01500 0.00000 0.00000; energy -82653.096093
Na1 -0.00116 -0.00041 -0.00090
Na2 -0.00767 -0.00352 0.00512
Al1 0.00438 0.00339 0.00097
Al2 0.29059 -0.05087 -0.04212
Al3 -0.00140 0.00082 0.00058
Al4 0.01929 0.00384 -0.00245
Al5 0.00236 0.00032 0.00211
Al6 -0.01719 -0.00469 -0.00049
Ti1 -0.00053 -0.00005 0.00190
Ti2 -0.00229 -0.00255 -0.00264
Ti3 0.00091 0.00024 -0.00097
Ti4 -0.00034 0.00067 0.00054
Ti5 -0.00172 0.00124 -0.00230
Ti6 0.00113 -0.00059 -0.00018
Cl1 -0.19397 0.03248 0.00596
Cl2 0.00551 -0.00097 -0.00181
Cl3 -0.00070 0.00070 0.00104
Cl4 0.00093 0.00077 0.00019
Cl5 -0.00253 -0.00068 -0.00012
Cl6 -0.00106 -0.00025 0.00013
Cl7 0.00453 -0.00053 0.00103
Cl8 0.00060 -0.00038 -0.00036
Cl9 -0.00210 -0.00362 -0.00185
Cl10 -0.00001 0.00033 0.00019
Cl11 0.00033 0.00050 0.00035
Cl12 -0.00069 0.00039 -0.00031
Cl13 -0.00020 -0.00026 0.00161
Cl14 -0.00096 0.00025 -0.00066
Cl15 0.00057 -0.00047 -0.00079
Cl16 -0.04006 0.03899 0.06357
Cl17 -0.00007 0.00100 0.00106
Cl18 -0.00002 -0.00088 -0.00053
Cl19 -0.00051 0.00040 0.00020
Cl20 0.00060 0.00004 -0.00034
Cl21 -0.00058 -0.00007 0.00078
Cl22 0.00063 -0.00032 0.00017
Cl23 0.00196 0.00002 0.00127
Cl24 -0.03477 0.01006 -0.02533
Cl25 -0.00118 0.00023 -0.00060
Cl26 0.00044 -0.00037 -0.00002
Cl27 0.00003 -0.00081 0.00014
Cl28 -0.00284 -0.00096 -0.00401
Cl29 -0.00039 -0.00090 -0.00010
Cl30 -0.00105 -0.00141 0.00195
Cl31 0.00073 -0.00137 0.00170
Cl32 -0.00056 -0.00063 0.00034
Cl33 0.00043 0.00010 -0.00151
Cl34 -0.00049 0.00079 -0.00077
Cl35 -0.00310 0.00396 0.00010
Cl36 -0.01853 -0.02710 -0.00201
Br1 -0.00036 0.00022 -0.00077
Br2 0.00002 0.00017 -0.00030
Br3 0.00148 0.00047 0.00090
Br4 -0.00005 0.00243 0.00085
Br5 0.00017 0.00003 -0.00015
Br6 0.00082 0.00010 0.00021
Br7 0.00054 -0.00004 -0.00015
Br8 0.00003 -0.00027 -0.00042

Al2 moved by -0.00051 0.01499 0.00000; energy -82653.096790
Na1 -0.00002 0.00149 0.00026
Na2 -0.00022 -0.00332 0.00108
Al1 0.00048 0.00554 0.00359
Al2 0.05840 -0.19615 -0.05842
Al3 -0.00203 0.00380 0.00078
Al4 0.01289 0.00709 -0.01336
Al5 0.00031 0.00767 0.00260
Al6 0.03448 -0.00160 0.00020
Ti1 0.00051 -0.00368 -0.00126
Ti2 0.00048 -0.00286 0.00299
Ti3 0.00198 0.00019 0.00093
Ti4 -0.00021 0.00218 0.00077
Ti5 0.00004 0.00205 -0.00334
Ti6 0.00182 -0.00051 -0.00095
Cl1 -0.03561 0.01678 0.00000
Cl2 -0.00410 0.00295 0.00361
Cl3 -0.00005 -0.00022 -0.00060
Cl4 0.00083 -0.00033 0.00013
Cl5 -0.00131 -0.00203 0.00016
Cl6 -0.00151 0.00020 -0.00115
Cl7 -0.00464 0.00372 -0.00458
Cl8 0.00026 -0.00092 -0.00085
Cl9 -0.00011 -0.00373 -0.00208
Cl10 -0.00026 0.00045 0.00008
Cl11 -0.00028 0.00061 0.00042
Cl12 -0.00007 -0.00002 -0.00127
Cl13 -0.00147 0.00113 -0.00197
Cl14 -0.00089 0.00026 -0.00081
Cl15 0.00074 -0.00085 -0.00113
Cl16 -0.03935 0.06471 0.08578
Cl17 0.00069 0.00024 0.00075
Cl18 -0.00063 -0.00293 -0.00077
Cl19 0.00041 -0.00078 0.00015
Cl20 0.00077 -0.00116 -0.00064
Cl21 -0.00078 0.00028 0.00125
Cl22 0.00038 -0.00117 0.00024
Cl23 -0.00510 -0.00626 0.00049
Cl24 -0.02076 0.02096 -0.02859
Cl25 -0.00123 0.00010 -0.00015
Cl26 0.00049 -0.00153 0.00015
Cl27 -0.00002 -0.00064 0.00035
Cl28 -0.00276 -0.00304 -0.00005
Cl29 -0.00067 -0.00088 0.00008
Cl30 0.00030 -0.00136 0.00211
Cl31 0.00043 -0.00155 0.00195
Cl32 -0.00081 -0.00151 0.00039
Cl33 -0.00086 0.00216 0.00152
Cl34 0.00042 -0.00206 -0.00133
Cl35 -0.00312 0.00432 0.00305
Cl36 0.01141 0.08794 0.00689
Br1 -0.00023 0.00002 -0.00031
Br2 0.00050 0.00183 -0.00036
Br3 0.00010 0.00049 0.00095
Br4 -0.00031 0.00231 0.00054
Br5 0.00023 -0.00006 -0.00004
Br6 -0.00029 0.00008 0.00019
Br7 0.00045 -0.00009 -0.00014
Br8 -0.00022 -0.00036 -0.00028

Al2 moved by 0.00051 -0.01499 0.00000; energy -82653.096794
Na1 -0.00066 -0.00281 -0.00158
Na2 -0.00029 0.00357 -0.00194
Al1 0.00099 -0.00150 -0.00382
Al2 -0.06121 0.19246 0.06243
Al3 0.00118 -0.00403 0.00036
Al4 -0.00927 -0.00543 0.00941
Al5 0.00024 -0.00709 0.00217
Al6 -0.03505 0.00380 0.00031
Ti1 0.00002 0.00430 0.00225
Ti2 -0.00086 0.00241 -0.00245
Ti3 0.00117 -0.00021 -0.00230
Ti4 0.00069 -0.00155 -0.00099
Ti5 -0.00013 -0.00191 0.00333
Ti6 0.00226 -0.00047 0.00147
Cl1 0.03563 -0.01726 -0.00028
Cl2 0.00566 -0.00418 -0.00431
Cl3 -0.00053 0.00051 0.00076
Cl4 -0.00102 0.00180 -0.00019
Cl5 -0.00175 0.00113 -0.00131
Cl6 -0.00097 -0.00042 0.00081
Cl7 0.00511 -0.00323 0.00367
Cl8 0.00078 0.00007 0.00001
Cl9 -0.00060 -0.00042 0.00088
Cl10 -0.00031 0.00058 0.00036
Cl11 -0.00023 0.00031 0.00038
Cl12 0.00004 0.00069 0.00108
Cl13 0.00105 -0.00130 0.00207
Cl14 -0.00127 0.00014 -0.00045
Cl15 -0.00010 0.00043 0.00076
Cl16 0.04158 -0.06555 -0.08824
Cl17 -0.00033 0.00312 0.00238
Cl18 0.00068 0.00181 -0.00016
Cl19 0.00024 0.00164 -0.00005
Cl20 -0.00017 0.00157 0.00052
Cl21 0.00003 -0.00080 -0.00066
Cl22 0.00094 0.00076 0.00014
Cl23 0.00604 0.00410 0.00169
Cl24 0.01789 -0.02234 0.03031
Cl25 -0.00165 0.00062 -0.00140
Cl26 -0.00022 0.00120 -0.00070
Cl27 -0.00040 -0.00148 -0.00047
Cl28 0.00318 -0.00139 -0.00229
Cl29 -0.00056 -0.00080 -0.00013
Cl30 0.00050 0.00276 -0.00244
Cl31 -0.00107 0.00057 -0.00243
Cl32 -0.00011 0.00113 0.00021
Cl33 0.00120 -0.00163 -0.00274
Cl34 -0.00056 0.00270 -0.00013
Cl35 0.00387 0.00001 -0.00006
Cl36 -0.01005 -0.08496 -0.00651
Br1 -0.00020 -0.00009 -0.00047
Br2 -0.00060 -0.00205 0.00001
Br3 -0.00014 0.00008 0.00040
Br4 -0.00054 -0.00114 0.00080
Br5 0.00014 0.00002 -0.00015
Br6 -0.00022 0.00008 0.00020
Br7 -0.00013 -0.00001 -0.00014
Br8 -0.00001 -0.00036 -0.00037

Al2 moved by -0.00116 -0.00156 0.01487; energy -82653.096476
Na1 -0.00063 -0.00085 -0.00115
Na2 -0.00187 0.00080 -0.00203
Al1 0.00155 0.00273 -0.00066
Al2 0.05745 -0.03675 -0.24090
Al3 -0.00051 -0.00032 -0.00264
Al4 -0.01859 -0.01470 0.01608
Al5 0.00071 -0.00026 0.00088
Al6 -0.00301 0.00039 -0.00496
Ti1 -0.00112 -0.00041 0.00724
Ti2 0.00026 0.00222 0.00211
Ti3 0.00097 0.00080 0.00111
Ti4 -0.00038 0.00099 0.00318
Ti5 -0.00007 -0.00031 0.00055
Ti6 0.00212 -0.00166 0.00575
Cl1 -0.02186 0.00103 0.01268
Cl2 0.00201 0.00071 0.00190
Cl3 0.00021 -0.00075 -0.00174
Cl4 0.00010 0.00112 0.00178
Cl5 -0.00184 -0.00068 0.00013
Cl6 -0.00133 0.00000 -0.00054
Cl7 0.00035 -0.00145 0.00231
Cl8 0.00024 -0.00090 -0.00094
Cl9 -0.00041 -0.00250 -0.00044
Cl10 0.00036 -0.00014 -0.00015
Cl11 0.00053 0.00054 0.00008
Cl12 -0.00005 -0.00011 -0.00016
Cl13 -0.00088 -0.00040 0.00017
Cl14 -0.00070 0.00039 -0.00104
Cl15 0.00116 -0.00128 -0.00209
Cl16 -0.05933 0.07716 0.13894
Cl17 0.00006 0.00178 0.00159
Cl18 0.00011 -0.00034 -0.00052
Cl19 0.00002 0.00057 0.00054
Cl20 0.00009 0.00038 0.00097
Cl21 -0.00033 -0.00024 -0.00010
Cl22 0.00064 -0.00032 0.00012
Cl23 0.00079 -0.00070 0.00155
Cl24 0.03661 -0.03083 0.07185
Cl25 -0.00222 0.00179 -0.00359
Cl26 0.00036 -0.00009 0.00073
Cl27 -0.00071 -0.00204 -0.00137
Cl28 0.00545 0.00147 -0.00013
Cl29 -0.00026 -0.00080 -0.00051
Cl30 0.00079 0.00499 -0.00527
Cl31 -0.00041 -0.00021 -0.00043
Cl32 -0.00046 -0.00013 0.00031
Cl33 0.00145 -0.00095 -0.00414
Cl34 -0.00027 0.00064 0.00004
Cl35 0.00528 0.00144 -0.00158
Cl36 -0.00150 -0.00427 0.00817
Br1 -0.00100 0.00134 -0.00270
Br2 0.00007 0.00035 -0.00046
Br3 0.00007 0.00046 0.00103
Br4 -0.00097 -0.00061 0.00079
Br5 -0.00027 0.00052 -0.00134
Br6 -0.00022 0.00008 0.00016
Br7 0.00046 -0.00003 -0.00020
Br8 0.00082 0.00026 -0.00100

Al2 moved by 0.00116 0.00156 -0.01487; energy -82653.096435
Na1 -0.00005 -0.00049 -0.00018
Na2 0.00134 -0.00056 0.00115
Al1 -0.00007 0.00131 0.00038
Al2 -0.06166 0.04775 0.24517
Al3 -0.00037 0.00007 0.00378
Al4 0.02209 0.01613 -0.01992
Al5 -0.00015 0.00085 0.00388
Al6 0.00206 0.00179 0.00548
Ti1 0.00167 0.00102 -0.00628
Ti2 -0.00064 -0.00275 -0.00153
Ti3 0.00219 -0.00081 -0.00250
Ti4 0.00085 -0.00037 -0.00340
Ti5 -0.00002 0.00046 -0.00053
Ti6 0.00196 0.00066 -0.00522
Cl1 0.02231 -0.00112 -0.01322
Cl2 -0.00039 -0.00198 -0.00264
Cl3 -0.00079 0.00105 0.00190
Cl4 -0.00030 0.00036 -0.00185
Cl5 -0.00122 -0.00022 -0.00127
Cl6 -0.00114 -0.00023 0.00021
Cl7 0.00018 0.00190 -0.00318
Cl8 0.00081 0.00006 0.00009
Cl9 -0.00031 -0.00164 -0.00075
Cl10 -0.00093 0.00115 0.00059
Cl11 -0.00104 0.00038 0.00072
Cl12 0.00002 0.00077 -0.00001
Cl13 0.00045 0.00026 -0.00013
Cl14 -0.00146 0.00000 -0.00022
Cl15 -0.00051 0.00086 0.00172
Cl16 0.06395 -0.08327 -0.14459
Cl17 0.00030 0.00159 0.00155
Cl18 -0.00006 -0.00077 -0.00041
Cl19 0.00063 0.00029 -0.00045
Cl20 0.00051 0.00003 -0.00109
Cl21 -0.00042 -0.00028 0.00068
Cl22 0.00068 -0.00010 0.00026
Cl23 0.00017 -0.00143 0.00063
Cl24 -0.03746 0.02663 -0.06636
Cl25 -0.00067 -0.00107 0.00204
Cl26 -0.00010 -0.00023 -0.00127
Cl27 0.00029 -0.00007 0.00124
Cl28 -0.00501 -0.00586 -0.00215
Cl29 -0.00097 -0.00088 0.00046
Cl30 0.00000 -0.00358 0.00493
Cl31 -0.00024 -0.00076 -0.00006
Cl32 -0.00047 -0.00025 0.00029
Cl33 -0.00112 0.00148 0.00294
Cl34 0.00013 0.00001 -0.00151
Cl35 -0.00449 0.00292 0.00455
Cl36 -0.00023 0.00049 -0.00847
Br1 0.00057 -0.00141 0.00191
Br2 -0.00017 -0.00057 0.00012
Br3 -0.00012 0.00012 0.00032
Br4 0.00015 0.00183 0.00055
Br5 0.00064 -0.00055 0.00114
Br6 -0.00030 0.00008 0.00023
Br7 -0.00014 -0.00006 -0.00008
Br8 -0.00105 -0.00098 0.00035

Al3 moved by 0.01500 0.00000 0.00000; energy -82653.097222
Na1 0.00266 -0.00342 0.00002
Na2 0.00115 0.00179 0.00031
Al1 0.00441 0.00360 -0.00294
Al2 0.00242 -0.00082 0.00123
Al3 -0.13705 0.02649 0.01781
Al4 0.00450 0.00001 -0.00260
Al5 0.01658 0.03566 0.00497
Al6 -0.00182 0.00113 0.00039
Ti1 -0.00036 0.00058 0.00081
Ti2 0.00049 0.00096 -0.00125
Ti3 0.00219 -0.00042 0.00003
Ti4 -0.00220 0.00126 0.00158
Ti5 0.00159 -0.00034 0.00042
Ti6 0.00240 -0.00010 0.00128
Cl1 -0.00111 0.00014 -0.00008
Cl2 0.00097 -0.00095 -0.00034
Cl3 -0.00048 0.00031 0.00048
Cl4 0.01351 0.02215 -0.00087
Cl5 -0.00371 -0.00524 0.00376
Cl6 -0.00162 0.00034 -0.00101
Cl7 0.00040 -0.00004 -0.00059
Cl8 0.00043 -0.00056 -0.00050
Cl9 -0.00121 -0.00258 -0.00055
Cl10 -0.00054 0.00070 0.00032
Cl11 0.00017 0.00045 0.00042
Cl12 -0.00017 -0.00032 0.00099
Cl13 0.00002 -0.00055 0.00086
Cl14 -0.00094 0.00030 -0.00075
Cl15 0.00124 -0.00132 -0.00202
Cl16 0.00046 0.00074 0.00055
Cl17 -0.00084 0.00193 0.00210
Cl18 0.05907 -0.02010 -0.00041
Cl19 -0.00937 -0.00354 0.00081
Cl20 0.03344 -0.03480 -0.05245
Cl21 -0.00047 -0.00026 0.00033
Cl22 0.00066 -0.00023 0.00013
Cl23 0.00096 -0.00034 0.00122
Cl24 -0.00220 -0.00026 0.00021
Cl25 -0.00159 0.00029 -0.00140
Cl26 0.02074 -0.01444 0.03255
Cl27 -0.00034 -0.00129 -0.00023
Cl28 -0.00210 -0.00221 -0.00153
Cl29 -0.00073 -0.00095 -0.00011
Cl30 -0.00024 0.00113 0.00036
Cl31 -0.00073 -0.00023 -0.00086
Cl32 -0.00056 -0.00023 0.00026
Cl33 0.00033 0.00010 -0.00102
Cl34 0.00028 -0.00540 -0.00464
Cl35 -0.00001 0.00222 0.00150
Cl36 -0.00016 -0.00116 -0.00011
Br1 -0.00019 -0.00005 -0.00036
Br2 -0.00004 -0.00018 -0.00018
Br3 -0.00040 0.00012 0.00089
Br4 -0.00061 0.00004 0.00072
Br5 0.00019 0.00006 -0.00033
Br6 -0.00108 0.00015 0.00036
Br7 0.00158 -0.00002 -0.00007
Br8 -0.00002 -0.00032 -0.00048

Al3 moved by -0.01500 0.00000 0.00000; energy -82653.097192
Na1 -0.00337 0.00209 -0.00132
Na2 -0.00172 -0.00156 -0.00117
Al1 -0.00296 0.00042 0.00271
Al2 0.00052 0.00232 0.00155
Al3 0.14495 -0.02507 -0.01571
Al4 -0.00096 0.00160 -0.00133
Al5 -0.01618 -0.03529 -0.00022
Al6 0.00105 0.00104 0.00012
Ti1 0.00089 0.00006 0.00019
Ti2 -0.00091 -0.00142 0.00177
Ti3 0.00096 0.00041 -0.00142
Ti4 0.00270 -0.00065 -0.00182
Ti5 -0.00170 0.00049 -0.00041
Ti6 0.00167 -0.00089 -0.00077
Cl1 0.00032 -0.00003 -0.00018
Cl2 0.00063 -0.00029 -0.00037
Cl3 -0.00010 -0.00002 -0.00031
Cl4 -0.01417 -0.02163 0.00085
Cl5 0.00066 0.00439 -0.00494
Cl6 -0.00084 -0.00058 0.00068
Cl7 0.00011 0.00051 -0.00031
Cl8 0.00062 -0.00028 -0.00034
Cl9 0.00049 -0.00156 -0.00065
Cl10 -0.00002 0.00031 0.00012
Cl11 -0.00069 0.00046 0.00038
Cl12 0.00014 0.00099 -0.00117
Cl13 -0.00045 0.00037 -0.00074
Cl14 -0.00122 0.00009 -0.00051
Cl15 -0.00061 0.00091 0.00167
Cl16 0.00039 -0.00127 -0.00001
Cl17 0.00121 0.00144 0.00102
Cl18 -0.06556 0.01879 -0.00074
Cl19 0.00999 0.00440 -0.00072
Cl20 -0.03359 0.03480 0.05177
Cl21 -0.00028 -0.00027 0.00025
Cl22 0.00066 -0.00018 0.00025
Cl23 -0.00004 -0.00183 0.00095
Cl24 -0.00108 -0.00107 0.00042
Cl25 -0.00129 0.00043 -0.00015
Cl26 -0.02108 0.01417 -0.03332
Cl27 -0.00008 -0.00082 0.00011
Cl28 0.00250 -0.00224 -0.00079
Cl29 -0.00050 -0.00073 0.00007
Cl30 0.00104 0.00030 -0.00073
Cl31 0.00009 -0.00075 0.00038
Cl32 -0.00037 -0.00014 0.00034
Cl33 0.00002 0.00043 -0.00022
Cl34 -0.00042 0.00610 0.00320
Cl35 0.00078 0.00211 0.00148
Cl36 -0.00140 -0.00190 -0.00018
Br1 -0.00025 -0.00002 -0.00043
Br2 -0.00006 -0.00004 -0.00017
Br3 0.00038 0.00046 0.00046
Br4 -0.00024 0.00114 0.00062
Br5 0.00018 -0.00010 0.00014
Br6 0.00058 0.00001 0.00004
Br7 -0.00128 -0.00007 -0.00021
Br8 -0.00021 -0.00039 -0.00017

Al3 moved by -0.00051 0.01499 0.00000; energy -82653.095971
Na1 -0.00329 0.00348 -0.00264
Na2 0.00512 0.00459 0.00570
Al1 0.00234 0.00450 -0.00156
Al2 0.00047 0.00467 0.00153
Al3 0.02785 -0.30698 -0.02209
Al4 0.00041 -0.00121 0.00131
Al5 0.00566 -0.00336 0.00190
Al6 -0.00030 0.01048 0.00051
Ti1 0.00019 0.00122 0.00015
Ti2 0.00229 -0.00181 -0.00218
Ti3 0.00060 0.00171 -0.00181
Ti4 0.00152 -0.00050 0.00066
Ti5 -0.00112 0.00286 0.00083
Ti6 0.00407 -0.00402 0.00220
Cl1 -0.00111 -0.00054 0.00003
Cl2 0.00134 -0.00382 -0.00095
Cl3 -0.00084 0.00104 0.00136
Cl4 0.02184 0.18160 -0.00907
Cl5 -0.00247 -0.00066 0.00025
Cl6 -0.00078 -0.00082 0.00114
Cl7 0.00080 -0.00296 -0.00018
Cl8 0.00058 -0.00043 -0.00035
Cl9 -0.00076 -0.00309 -0.00078
Cl10 0.00030 -0.00021 -0.00005
Cl11 -0.00020 0.00032 0.00043
Cl12 0.00010 -0.00041 0.00044
Cl13 -0.00042 0.00065 0.00066
Cl14 -0.00132 -0.00002 -0.00047
Cl15 0.00005 0.00020 -0.00010
Cl16 0.00181 -0.00144 0.00035
Cl17 0.00025 0.00125 0.00192
Cl18 -0.00531 0.01461 0.00026
Cl19 0.00268 0.00145 -0.00013
Cl20 -0.03603 0.06886 0.08290
Cl21 -0.00002 -0.00086 -0.00052
Cl22 0.00066 -0.00011 0.00004
Cl23 -0.00052 -0.00608 0.00075
Cl24 -0.00025 -0.00001 -0.00026
Cl25 -0.00237 0.00222 -0.00412
Cl26 -0.01578 0.03700 -0.05432
Cl27 -0.00033 -0.00115 -0.00029
Cl28 -0.00105 -0.00147 -0.00197
Cl29 -0.00157 0.00061 0.00068
Cl30 0.00002 0.00170 -0.00138
Cl31 -0.00005 -0.00112 0.00025
Cl32 -0.00057 -0.00137 0.00000
Cl33 0.00020 0.00003 -0.00064
Cl34 -0.00128 0.00010 -0.00092
Cl35 0.00068 0.00210 0.00055
Cl36 -0.00167 -0.00362 -0.00032
Br1 -0.00012 -0.00020 -0.00016
Br2 -0.00013 -0.00051 -0.00012
Br3 -0.00165 0.00057 0.00082
Br4 -0.00050 0.00044 0.00083
Br5 -0.00004 0.00026 -0.00054
Br6 0.00023 0.00019 0.00021
Br7 -0.00058 0.00003 -0.00026
Br8 0.00027 -0.00004 -0.00054

Al3 moved by 0.00051 -0.01499 0.00000; energy -82653.096038
Na1 0.00264 -0.00479 0.00135
Na2 -0.00562 -0.00432 -0.00652
Al1 -0.00087 -0.00046 0.00132
Al2 0.00246 -0.00319 0.00125
Al3 -0.03335 0.29392 0.02571
Al4 0.00310 0.00275 -0.00528
Al5 -0.00517 0.00413 0.00286
Al6 -0.00050 -0.00834 0.00000
Ti1 0.00034 -0.00058 0.00085
Ti2 -0.00263 0.00131 0.00274
Ti3 0.00255 -0.00171 0.00043
Ti4 -0.00105 0.00113 -0.00088
Ti5 0.00103 -0.00270 -0.00082
Ti6 0.00003 0.00301 -0.00165
Cl1 0.00031 0.00066 -0.00029
Cl2 0.00026 0.00258 0.00024
Cl3 0.00026 -0.00075 -0.00119
Cl4 -0.01968 -0.16698 0.00859
Cl5 -0.00059 -0.00026 -0.00139
Cl6 -0.00169 0.00059 -0.00147
Cl7 -0.00028 0.00343 -0.00072
Cl8 0.00047 -0.00042 -0.00050
Cl9 0.00004 -0.00106 -0.00042
Cl10 -0.00087 0.00123 0.00049
Cl11 -0.00031 0.00059 0.00036
Cl12 -0.00013 0.00108 -0.00062
Cl13 -0.00004 -0.00080 -0.00060
Cl14 -0.00084 0.00041 -0.00079
Cl15 0.00060 -0.00063 -0.00028
Cl16 -0.00094 0.00092 0.00019
Cl17 0.00011 0.00210 0.00122
Cl18 0.00592 -0.01583 -0.00118
Cl19 -0.00206 -0.00062 0.00022
Cl20 0.03803 -0.06916 -0.08631
Cl21 -0.00073 0.00034 0.00111
Cl22 0.00066 -0.00030 0.00033
Cl23 0.00145 0.00394 0.00143
Cl24 -0.00300 -0.00130 0.00088
Cl25 -0.00052 -0.00149 0.00252
Cl26 0.01638 -0.03700 0.05492
Cl27 -0.00010 -0.00097 0.00016
Cl28 0.00144 -0.00294 -0.00033
Cl29 0.00033 -0.00228 -0.00072
Cl30 0.00078 -0.00026 0.00102
Cl31 -0.00059 0.00015 -0.00073
Cl32 -0.00035 0.00098 0.00060
Cl33 0.00015 0.00049 -0.00061
Cl34 0.00116 0.00052 -0.00056
Cl35 0.00009 0.00224 0.00243
Cl36 0.00013 0.00058 0.00004
Br1 -0.00031 0.00014 -0.00063
Br2 0.00004 0.00028 -0.00023
Br3 0.00157 0.00000 0.00055
Br4 -0.00035 0.00075 0.00051
Br5 0.00041 -0.00030 0.00034
Br6 -0.00075 -0.00003 0.00018
Br7 0.00090 -0.00012 -0.00002
Br8 -0.00050 -0.00068 -0.00012

Al3 moved by -0.00116 -0.00156 0.01487; energy -82653.096043
Na1 0.00411 -0.00714 -0.00409
Na2 -0.00125 0.00111 -0.00253
Al1 0.00033 -0.00077 -0.00004
Al2 0.00149 0.00066 -0.00179
Al3 0.02104 0.01154 -0.29724
Al4 0.00192 0.00320 -0.00268
Al5 -0.00088 -0.00157 -0.00304
Al6 -0.00014 0.00046 -0.00086
Ti1 0.00045 0.00009 0.00216
Ti2 -0.00307 -0.00242 0.00366
Ti3 0.00308 -0.00177 0.00476
Ti4 0.00132 0.00074 0.00450
Ti5 -0.00209 0.00311 0.00154
Ti6 0.00164 0.00170 0.00556
Cl1 -0.00030 -0.00003 0.00052
Cl2 0.00061 -0.00041 0.00032
Cl3 0.00031 -0.00045 -0.00163
Cl4 -0.00321 -0.02435 0.01391
Cl5 -0.00029 -0.00098 0.00069
Cl6 -0.00249 0.00195 -0.00402
Cl7 0.00035 0.00042 0.00055
Cl8 -0.00008 -0.00141 -0.00149
Cl9 0.00009 -0.00111 0.00009
Cl10 -0.00062 0.00096 0.00016
Cl11 -0.00042 0.00044 0.00021
Cl12 -0.00024 0.00104 -0.00051
Cl13 -0.00034 0.00091 -0.00117
Cl14 -0.00008 0.00086 -0.00156
Cl15 0.00082 -0.00116 -0.00226
Cl16 0.00015 0.00030 0.00155
Cl17 -0.00088 0.00292 0.00158
Cl18 -0.00282 -0.00019 0.00794
Cl19 0.00058 0.00043 0.00051
Cl20 -0.04993 0.07544 0.13064
Cl21 0.00015 -0.00091 -0.00116
Cl22 0.00052 -0.00057 -0.00003
Cl23 0.00061 -0.00043 0.00162
Cl24 -0.00218 -0.00165 0.00191
Cl25 -0.00208 0.00022 -0.00230
Cl26 0.03402 -0.05557 0.14856
Cl27 -0.00093 -0.00224 -0.00119
Cl28 -0.00043 -0.00311 -0.00122
Cl29 0.00027 -0.00227 -0.00107
Cl30 0.00103 -0.00017 -0.00001
Cl31 0.00005 -0.00101 0.00042
Cl32 -0.00051 -0.00144 -0.00010
Cl33 0.00042 -0.00006 -0.00124
Cl34 -0.00160 0.00081 0.00159
Cl35 0.00046 0.00155 0.00161
Cl36 -0.00084 -0.00143 0.00017
Br1 -0.00047 0.00036 -0.00117
Br2 0.00001 0.00003 -0.00025
Br3 0.00188 0.00041 0.00071
Br4 0.00002 0.00197 0.00054
Br5 -0.00046 0.00090 -0.00190
Br6 0.00061 0.00003 -0.00006
Br7 -0.00050 0.00000 -0.00027
Br8 0.00070 0.00000 -0.00112

Al3 moved by 0.00116 0.00156 -0.01487; energy -82653.096047
Na1 -0.00476 0.00579 0.00275
Na2 0.00071 -0.00089 0.00165
Al1 0.00115 0.00480 -0.00022
Al2 0.00146 0.00080 0.00458
Al3 -0.02875 -0.00075 0.29454
Al4 0.00159 -0.00162 -0.00134
Al5 0.00148 0.00233 0.00780
Al6 -0.00065 0.00170 0.00136
Ti1 0.00008 0.00056 -0.00115
Ti2 0.00277 0.00194 -0.00309
Ti3 0.00007 0.00175 -0.00614
Ti4 -0.00084 -0.00014 -0.00474
Ti5 0.00200 -0.00297 -0.00152
Ti6 0.00245 -0.00268 -0.00501
Cl1 -0.00050 0.00015 -0.00079
Cl2 0.00100 -0.00084 -0.00104
Cl3 -0.00089 0.00074 0.00180
Cl4 0.00289 0.02477 -0.01356
Cl5 -0.00276 0.00006 -0.00181
Cl6 0.00002 -0.00217 0.00367
Cl7 0.00017 0.00006 -0.00144
Cl8 0.00113 0.00057 0.00065
Cl9 -0.00081 -0.00303 -0.00128
Cl10 0.00005 0.00006 0.00028
Cl11 -0.00008 0.00047 0.00059
Cl12 0.00021 -0.00037 0.00034
Cl13 -0.00012 -0.00107 0.00121
Cl14 -0.00208 -0.00046 0.00030
Cl15 -0.00018 0.00075 0.00191
Cl16 0.00069 -0.00081 -0.00102
Cl17 0.00124 0.00045 0.00156
Cl18 0.00343 -0.00102 -0.00889
Cl19 0.00002 0.00040 -0.00041
Cl20 0.05370 -0.08041 -0.13634
Cl21 -0.00090 0.00039 0.00174
Cl22 0.00080 0.00017 0.00040
Cl23 0.00032 -0.00172 0.00056
Cl24 -0.00109 0.00034 -0.00127
Cl25 -0.00081 0.00049 0.00073
Cl26 -0.03051 0.05067 -0.14004
Cl27 0.00050 0.00012 0.00106
Cl28 0.00084 -0.00131 -0.00106
Cl29 -0.00151 0.00059 0.00103
Cl30 -0.00021 0.00159 -0.00033
Cl31 -0.00069 0.00004 -0.00091
Cl32 -0.00041 0.00107 0.00070
Cl33 -0.00006 0.00058 -0.00002
Cl34 0.00147 -0.00019 -0.00308
Cl35 0.00030 0.00279 0.00139
Cl36 -0.00070 -0.00162 -0.00046
Br1 0.00003 -0.00043 0.00038
Br2 -0.00011 -0.00026 -0.00010
Br3 -0.00198 0.00016 0.00065
Br4 -0.00087 -0.00079 0.00079
Br5 0.00084 -0.00094 0.00170
Br6 -0.00112 0.00013 0.00045
Br7 0.00083 -0.00010 0.00000
Br8 -0.00093 -0.00072 0.00047

Al4 moved by 0.01500 0.00000 0.00000; energy -82653.096439
Na1 0.00021 0.00009 -0.00059
Na2 0.01037 -0.00481 0.00495
Al1 -0.00047 0.00140 0.00030
Al2 -0.01602 0.01124 -0.01941
Al3 0.00230 -0.00138 0.00081
Al4 -0.24524 0.06903 -0.08480
Al5 -0.00346 -0.00019 0.00258
Al6 0.00325 0.00272 0.00012
Ti1 0.00045 0.00196 -0.00072
Ti2 0.00094 -0.00158 0.00166
Ti3 0.00353 -0.00148 -0.00123
Ti4 0.00110 -0.00046 0.00084
Ti5 0.00030 0.00022 -0.00033
Ti6 0.01124 -0.00072 -0.00156
Cl1 0.00637 0.00021 -0.00066
Cl2 0.00017 -0.00067 0.00002
Cl3 -0.00028 0.00009 -0.00003
Cl4 -0.00198 0.00129 -0.00025
Cl5 -0.00088 -0.00033 -0.00063
Cl6 -0.00149 0.00017 -0.00077
Cl7 -0.00143 0.00024 -0.00107
Cl8 0.00068 -0.00005 -0.00010
Cl9 -0.00011 -0.00188 -0.00067
Cl10 -0.00146 0.00149 0.00055
Cl11 -0.00037 0.00040 0.00038
Cl12 0.00032 0.00058 -0.00022
Cl13 -0.00091 0.00083 -0.00147
Cl14 -0.00161 -0.00012 -0.00029
Cl15 0.00037 -0.00030 -0.00030
Cl16 0.00116 0.00011 0.00583
Cl17 0.00071 0.00163 0.00168
Cl18 0.00048 0.00048 -0.00042
Cl19 0.00204 -0.00061 -0.00041
Cl20 -0.00007 0.00032 -0.00012
Cl21 -0.00045 -0.00016 0.00055
Cl22 0.00079 0.00026 0.00016
Cl23 -0.00017 -0.00199 0.00093
Cl24 0.05003 0.01367 -0.00964
Cl25 -0.00401 0.00107 -0.00191
Cl26 -0.00112 0.00007 -0.00065
Cl27 -0.00120 -0.00182 0.00005
Cl28 0.06490 0.04366 0.05902
Cl29 -0.00412 0.00025 0.00197
Cl30 0.07374 -0.06387 0.07284
Cl31 -0.00030 -0.00059 -0.00016
Cl32 -0.00050 -0.00033 0.00028
Cl33 0.00000 0.00042 -0.00009
Cl34 0.00045 0.00024 -0.00086
Cl35 0.05829 -0.06274 -0.02998
Cl36 -0.00235 -0.00623 0.00185
Br1 0.00015 -0.00090 0.00039
Br2 -0.00035 -0.00096 -0.00021
Br3 -0.00075 0.00024 0.00065
Br4 -0.00023 0.00109 0.00069
Br5 -0.00036 0.00017 -0.00085
Br6 -0.00049 0.00007 0.00020
Br7 -0.00045 -0.00007 -0.00011
Br8 -0.00183 -0.00152 0.00119

Al4 moved by -0.01500 0.00000 0.00000; energy -82653.096389
Na1 -0.00089 -0.00142 -0.00074
Na2 -0.01102 0.00511 -0.00588
Al1 0.00195 0.00263 -0.00054
Al2 0.01893 -0.00975 0.02214
Al3 -0.00316 0.00113 0.00031
Al4 0.24806 -0.06734 0.08145
Al5 0.00401 0.00078 0.00219
Al6 -0.00404 -0.00055 0.00039
Ti1 0.00008 -0.00131 0.00172
Ti2 -0.00130 0.00109 -0.00109
Ti3 -0.00036 0.00146 -0.00015
Ti4 -0.00063 0.00108 -0.00107
Ti5 -0.00038 -0.00008 0.00034
Ti6 -0.00719 -0.00025 0.00218
Cl1 -0.00717 -0.00010 0.00041
Cl2 0.00144 -0.00059 -0.00072
Cl3 -0.00030 0.00020 0.00019
Cl4 0.00179 0.00019 0.00019
Cl5 -0.00218 -0.00057 -0.00051
Cl6 -0.00099 -0.00040 0.00043
Cl7 0.00195 0.00023 0.00017
Cl8 0.00037 -0.00079 -0.00074
Cl9 -0.00061 -0.00226 -0.00052
Cl10 0.00088 -0.00046 -0.00011
Cl11 -0.00013 0.00052 0.00041
Cl12 -0.00035 0.00009 0.00004
Cl13 0.00046 -0.00098 0.00153
Cl14 -0.00055 0.00051 -0.00096
Cl15 0.00028 -0.00012 -0.00007
Cl16 -0.00032 -0.00062 -0.00528
Cl17 -0.00035 0.00174 0.00146
Cl18 -0.00043 -0.00159 -0.00051
Cl19 -0.00138 0.00147 0.00050
Cl20 0.00067 0.00008 0.00001
Cl21 -0.00030 -0.00037 0.00004
Cl22 0.00053 -0.00067 0.00021
Cl23 0.00109 -0.00019 0.00124
Cl24 -0.05131 -0.01344 0.00852
Cl25 0.00111 -0.00034 0.00031
Cl26 0.00138 -0.00039 0.00011
Cl27 0.00077 -0.00031 -0.00019
Cl28 -0.06573 -0.05011 -0.06414
Cl29 0.00294 -0.00192 -0.00207
Cl30 -0.07200 0.06280 -0.07038
Cl31 -0.00035 -0.00038 -0.00032
Cl32 -0.00042 -0.00005 0.00032
Cl33 0.00035 0.00010 -0.00116
Cl34 -0.00059 0.00040 -0.00061
Cl35 -0.05838 0.06983 0.03424
Cl36 0.00079 0.00318 -0.00213
Br1 -0.00058 0.00083 -0.00119
Br2 0.00025 0.00074 -0.00014
Br3 0.00070 0.00034 0.00070
Br4 -0.00062 0.00010 0.00066
Br5 0.00073 -0.00021 0.00065
Br6 -0.00003 0.00009 0.00020
Br7 0.00078 -0.00002 -0.00017
Br8 0.00162 0.00082 -0.00186

Al4 moved by -0.00051 0.01499 0.00000; energy -82653.096286
Na1 0.00005 0.00129 -0.00052
Na2 -0.00438 -0.00661 -0.00563
Al1 0.00011 0.00799 0.00014
Al2 -0.00092 0.00651 -0.01300
Al3 -0.00131 -0.00208 0.00272
Al4 0.07985 -0.26254 -0.01655
Al5 -0.00079 0.00370 0.00362
Al6 0.00130 0.00368 -0.00201
Ti1 0.00108 -0.00291 0.00192
Ti2 0.00043 -0.00275 0.00116
Ti3 -0.00016 0.00377 0.00026
Ti4 -0.00028 0.00183 -0.00154
Ti5 -0.00009 0.00137 -0.00004
Ti6 0.00066 -0.01126 0.00128
Cl1 0.00116 0.00012 0.00256
Cl2 0.00050 -0.00068 0.00043
Cl3 -0.00032 0.00034 0.00040
Cl4 -0.00140 0.00296 -0.00031
Cl5 -0.00176 -0.00159 0.00004
Cl6 -0.00101 -0.00085 0.00077
Cl7 0.00022 -0.00070 0.00062
Cl8 -0.00007 -0.00155 -0.00121
Cl9 -0.00070 -0.00411 -0.00125
Cl10 0.00136 -0.00115 -0.00035
Cl11 -0.00085 0.00054 0.00044
Cl12 0.00051 -0.00150 0.00041
Cl13 -0.00089 0.00091 -0.00143
Cl14 -0.00086 0.00023 -0.00084
Cl15 0.00019 -0.00007 0.00005
Cl16 0.00009 0.00067 0.00423
Cl17 0.00091 -0.00091 0.00104
Cl18 0.00082 -0.00125 -0.00064
Cl19 0.00068 -0.00039 -0.00019
Cl20 0.00063 0.00009 -0.00078
Cl21 -0.00031 -0.00042 0.00001
Cl22 0.00037 -0.00120 0.00020
Cl23 0.00006 -0.00266 0.00122
Cl24 0.01947 0.01446 -0.00775
Cl25 -0.00031 0.00233 -0.00278
Cl26 -0.00010 -0.00039 -0.00104
Cl27 0.00185 0.00180 0.00078
Cl28 0.04197 0.05409 0.05153
Cl29 -0.00379 0.00332 0.00115
Cl30 -0.06351 0.07803 -0.07166
Cl31 -0.00015 -0.00079 0.00014
Cl32 -0.00067 -0.00094 0.00025
Cl33 0.00020 0.00028 -0.00066
Cl34 0.00029 -0.00056 -0.00135
Cl35 -0.06977 0.11695 0.05464
Cl36 -0.00197 -0.00304 0.00049
Br1 -0.00086 0.00142 -0.00197
Br2 0.00049 0.00151 0.00003
Br3 -0.00037 0.00026 0.00068
Br4 -0.00002 0.00185 0.00075
Br5 0.00075 -0.00032 0.00086
Br6 -0.00023 0.00008 0.00019
Br7 0.00060 -0.00006 -0.00015
Br8 0.00114 0.00084 -0.00138

Al4 moved by 0.00051 -0.01499 0.00000; energy -82653.096283
Na1 -0.00074 -0.00261 -0.00081
Na2 0.00383 0.00680 0.00478
Al1 0.00138 -0.00397 -0.00040
Al2 0.00397 -0.00509 0.01582
Al3 0.00046 0.00185 -0.00158
Al4 -0.07344 0.26039 0.00826
Al5 0.00134 -0.00311 0.00112
Al6 -0.00210 -0.00153 0.00253
Ti1 -0.00054 0.00354 -0.00091
Ti2 -0.00080 0.00226 -0.00059
Ti3 0.00333 -0.00379 -0.00164
Ti4 0.00075 -0.00121 0.00132
Ti5 0.00000 -0.00123 0.00004
Ti6 0.00341 0.01030 -0.00074
Cl1 -0.00198 0.00000 -0.00280
Cl2 0.00112 -0.00057 -0.00113
Cl3 -0.00026 -0.00005 -0.00024
Cl4 0.00121 -0.00149 0.00025
Cl5 -0.00131 0.00068 -0.00117
Cl6 -0.00146 0.00062 -0.00111
Cl7 0.00031 0.00118 -0.00151
Cl8 0.00112 0.00070 0.00036
Cl9 -0.00002 -0.00003 0.00006
Cl10 -0.00194 0.00217 0.00079
Cl11 0.00034 0.00037 0.00035
Cl12 -0.00054 0.00216 -0.00059
Cl13 0.00044 -0.00106 0.00149
Cl14 -0.00130 0.00017 -0.00042
Cl15 0.00045 -0.00035 -0.00042
Cl16 0.00075 -0.00119 -0.00371
Cl17 -0.00055 0.00430 0.00210
Cl18 -0.00078 0.00013 -0.00028
Cl19 -0.00002 0.00124 0.00029
Cl20 -0.00004 0.00032 0.00066
Cl21 -0.00044 -0.00010 0.00058
Cl22 0.00096 0.00079 0.00018
Cl23 0.00087 0.00049 0.00096
Cl24 -0.02216 -0.01560 0.00784
Cl25 -0.00258 -0.00160 0.00122
Cl26 0.00036 0.00006 0.00050
Cl27 -0.00227 -0.00391 -0.00091
Cl28 -0.04308 -0.05878 -0.05556
Cl29 0.00260 -0.00502 -0.00122
Cl30 0.06709 -0.07785 0.07452
Cl31 -0.00050 -0.00018 -0.00063
Cl32 -0.00025 0.00056 0.00035
Cl33 0.00015 0.00024 -0.00059
Cl34 -0.00044 0.00121 -0.00011
Cl35 0.06571 -0.10751 -0.04828
Cl36 0.00043 0.00002 -0.00079
Br1 0.00042 -0.00149 0.00116
Br2 -0.00059 -0.00173 -0.00039
Br3 0.00032 0.00031 0.00067
Br4 -0.00082 -0.00066 0.00059
Br5 -0.00038 0.00028 -0.00106
Br6 -0.00028 0.00009 0.00020
Br7 -0.00027 -0.00003 -0.00013
Br8 -0.00136 -0.00155 0.00072

Al4 moved by -0.00116 -0.00156 0.01487; energy -82653.096527
Na1 -0.00031 0.00003 -0.00189
Na2 0.00289 -0.00401 -0.00592
Al1 0.00133 0.00143 -0.00315
Al2 0.00368 -0.01196 0.02141
Al3 -0.00119 0.00344 -0.00005
Al4 -0.07021 0.00939 -0.23580
Al5 -0.00049 0.00375 0.00179
Al6 -0.00357 -0.00077 0.00022
Ti1 0.00069 0.00099 0.00526
Ti2 0.00048 -0.00079 0.00545
Ti3 0.00034 0.00088 -0.00135
Ti4 0.00070 -0.00024 0.00376
Ti5 0.00010 0.00017 0.00268
Ti6 -0.00170 0.00282 0.00114
Cl1 -0.00338 0.00290 -0.00207
Cl2 0.00116 -0.00032 -0.00082
Cl3 0.00039 -0.00077 -0.00210
Cl4 -0.00028 -0.00082 -0.00035
Cl5 -0.00171 -0.00131 0.00091
Cl6 -0.00092 -0.00054 0.00095
Cl7 0.00176 0.00076 0.00063
Cl8 0.00051 -0.00037 -0.00039
Cl9 -0.00017 -0.00175 0.00052
Cl10 0.00042 -0.00011 0.00005
Cl11 -0.00069 0.00039 0.00009
Cl12 0.00007 0.00011 0.00084
Cl13 -0.00131 0.00120 -0.00243
Cl14 -0.00102 0.00027 -0.00066
Cl15 0.00099 -0.00107 -0.00191
Cl16 0.00117 -0.00029 -0.00413
Cl17 0.00010 0.00230 0.00254
Cl18 0.00015 -0.00185 -0.00013
Cl19 0.00086 -0.00063 0.00001
Cl20 0.00069 -0.00061 -0.00072
Cl21 0.00008 -0.00080 -0.00093
Cl22 0.00076 0.00021 0.00003
Cl23 0.00102 -0.00024 0.00129
Cl24 -0.02994 -0.01313 0.01885
Cl25 -0.00061 -0.00041 0.00160
Cl26 -0.00033 -0.00136 0.00123
Cl27 -0.00045 -0.00188 -0.00106
Cl28 0.05098 0.04463 0.07290
Cl29 0.00221 -0.00209 -0.00126
Cl30 0.07351 -0.07392 0.09584
Cl31 -0.00079 0.00007 -0.00150
Cl32 -0.00049 -0.00026 0.00012
Cl33 0.00097 -0.00071 -0.00285
Cl34 0.00017 -0.00029 -0.00130
Cl35 -0.02722 0.04398 0.03752
Cl36 0.00146 0.00203 -0.00140
Br1 -0.00069 0.00093 -0.00209
Br2 -0.00021 -0.00058 -0.00052
Br3 -0.00039 0.00031 0.00056
Br4 -0.00039 0.00086 0.00043
Br5 -0.00064 0.00062 -0.00181
Br6 -0.00039 0.00009 0.00015
Br7 -0.00027 0.00000 -0.00022
Br8 0.00000 -0.00070 0.00004

Al4 moved by 0.00116 0.00156 -0.01487; energy -82653.096591
Na1 -0.00037 -0.00135 0.00056
Na2 -0.00342 0.00422 0.00511
Al1 0.00015 0.00260 0.00291
Al2 -0.00057 0.01352 -0.01867
Al3 0.00033 -0.00368 0.00120
Al4 0.07055 -0.00397 0.23238
Al5 0.00103 -0.00316 0.00297
Al6 0.00278 0.00294 0.00030
Ti1 -0.00015 -0.00034 -0.00424
Ti2 -0.00085 0.00030 -0.00488
Ti3 0.00282 -0.00091 -0.00004
Ti4 -0.00022 0.00087 -0.00398
Ti5 -0.00018 -0.00002 -0.00267
Ti6 0.00572 -0.00375 -0.00061
Cl1 0.00258 -0.00281 0.00184
Cl2 0.00045 -0.00094 0.00011
Cl3 -0.00097 0.00106 0.00226
Cl4 0.00010 0.00230 0.00028
Cl5 -0.00135 0.00041 -0.00205
Cl6 -0.00155 0.00031 -0.00129
Cl7 -0.00124 -0.00029 -0.00153
Cl8 0.00054 -0.00047 -0.00045
Cl9 -0.00055 -0.00239 -0.00172
Cl10 -0.00100 0.00114 0.00040
Cl11 0.00018 0.00053 0.00070
Cl12 -0.00010 0.00056 -0.00102
Cl13 0.00087 -0.00135 0.00250
Cl14 -0.00114 0.00013 -0.00060
Cl15 -0.00034 0.00066 0.00154
Cl16 -0.00034 -0.00023 0.00465
Cl17 0.00026 0.00107 0.00060
Cl18 -0.00009 0.00074 -0.00080
Cl19 -0.00020 0.00149 0.00008
Cl20 -0.00010 0.00101 0.00060
Cl21 -0.00083 0.00028 0.00152
Cl22 0.00056 -0.00061 0.00035
Cl23 -0.00009 -0.00193 0.00089
Cl24 0.02842 0.01299 -0.01932
Cl25 -0.00228 0.00111 -0.00314
Cl26 0.00058 0.00104 -0.00177
Cl27 0.00003 -0.00024 0.00093
Cl28 -0.05295 -0.05117 -0.07659
Cl29 -0.00336 0.00040 0.00118
Cl30 -0.06881 0.07181 -0.09374
Cl31 0.00015 -0.00104 0.00101
Cl32 -0.00043 -0.00011 0.00048
Cl33 -0.00062 0.00124 0.00160
Cl34 -0.00031 0.00094 -0.00017
Cl35 0.02774 -0.03909 -0.03503
Cl36 -0.00301 -0.00506 0.00110
Br1 0.00025 -0.00100 0.00129
Br2 0.00011 0.00035 0.00017
Br3 0.00033 0.00026 0.00079
Br4 -0.00045 0.00034 0.00091
Br5 0.00101 -0.00065 0.00160
Br6 -0.00012 0.00007 0.00025
Br7 0.00059 -0.00009 -0.00006
Br8 -0.00022 -0.00001 -0.00070

Al5 moved by 0.01500 0.00000 0.00000; energy -82653.096169
Na1 0.00707 0.00277 -0.00615
Na2 0.00055 -0.00015 -0.00022
Al1 -0.01672 -0.00023 0.00030
Al2 -0.00060 0.00070 0.00165
Al3 0.01590 0.00595 0.00130
Al4 -0.00196 -0.00040 -0.00317
Al5 -0.27715 0.04782 0.04462
Al6 0.00052 0.00006 0.00024
Ti1 0.00088 -0.00005 -0.00015
Ti2 0.00156 -0.00143 0.00271
Ti3 0.00246 0.00003 -0.00027
Ti4 0.00098 0.00101 -0.00159
Ti5 0.00213 0.00259 0.00350
Ti6 0.00270 -0.00069 0.00056
Cl1 0.00042 0.00009 -0.00029
Cl2 0.00051 -0.00044 -0.00006
Cl3 -0.00007 -0.00009 -0.00043
Cl4 -0.00148 -0.00033 -0.00019
Cl5 0.03094 -0.01125 0.02465
Cl6 -0.00148 0.00001 -0.00035
Cl7 -0.00004 0.00046 -0.00071
Cl8 0.00029 -0.00062 -0.00057
Cl9 0.00268 -0.00316 0.00221
Cl10 -0.00049 0.00058 0.00028
Cl11 -0.00068 0.00044 0.00039
Cl12 0.00152 0.00217 -0.00233
Cl13 -0.00133 0.00085 -0.00199
Cl14 -0.00125 0.00014 -0.00058
Cl15 0.00014 -0.00013 0.00063
Cl16 0.00084 -0.00072 0.00030
Cl17 0.00352 -0.00010 0.00329
Cl18 0.01778 0.02552 0.00146
Cl19 0.18183 -0.02718 -0.00209
Cl20 -0.00448 0.00058 0.00144
Cl21 0.00003 -0.00077 -0.00070
Cl22 0.00058 -0.00071 0.00049
Cl23 -0.00055 -0.00109 0.00087
Cl24 -0.00066 -0.00044 -0.00009
Cl25 -0.00161 0.00049 -0.00107
Cl26 -0.00391 0.00050 -0.00171
Cl27 -0.00030 -0.00113 -0.00014
Cl28 0.00196 -0.00072 0.00015
Cl29 -0.00089 -0.00067 0.00001
Cl30 0.00113 0.00062 0.00000
Cl31 -0.00035 -0.00027 -0.00206
Cl32 -0.00083 -0.00215 -0.00041
Cl33 -0.00009 0.00050 0.00001
Cl34 0.04167 -0.04093 -0.06645
Cl35 0.00065 0.00280 0.00205
Cl36 -0.00071 -0.00119 -0.00008
Br1 -0.00020 -0.00008 -0.00035
Br2 -0.00002 0.00006 -0.00016
Br3 -0.00111 0.00029 0.00067
Br4 -0.00034 0.00104 0.00064
Br5 0.00032 -0.00026 0.00029
Br6 -0.00180 -0.00016 -0.00006
Br7 -0.00037 -0.00011 -0.00006
Br8 -0.00021 -0.00041 -0.00029

Al5 moved by -0.01500 0.00000 0.00000; energy -82653.096084
Na1 -0.00780 -0.00410 0.00485
Na2 -0.00108 0.00037 -0.00063
Al1 0.01831 0.00428 -0.00056
Al2 0.00356 0.00077 0.00113
Al3 -0.01687 -0.00601 -0.00013
Al4 0.00551 0.00198 -0.00080
Al5 0.29307 -0.04964 -0.03982
Al6 -0.00134 0.00207 0.00027
Ti1 -0.00036 0.00069 0.00116
Ti2 -0.00193 0.00095 -0.00217
Ti3 0.00069 -0.00004 -0.00111
Ti4 -0.00052 -0.00039 0.00138
Ti5 -0.00223 -0.00247 -0.00352
Ti6 0.00138 -0.00029 -0.00003
Cl1 -0.00123 0.00003 0.00003
Cl2 0.00110 -0.00080 -0.00065
Cl3 -0.00051 0.00038 0.00060
Cl4 0.00134 0.00182 0.00013
Cl5 -0.03433 0.01018 -0.02541
Cl6 -0.00098 -0.00024 0.00001
Cl7 0.00056 0.00002 -0.00019
Cl8 0.00076 -0.00022 -0.00027
Cl9 -0.00342 -0.00096 -0.00344
Cl10 -0.00008 0.00044 0.00016
Cl11 0.00017 0.00047 0.00041
Cl12 -0.00156 -0.00152 0.00217
Cl13 0.00090 -0.00102 0.00207
Cl14 -0.00091 0.00026 -0.00068
Cl15 0.00051 -0.00029 -0.00101
Cl16 0.00000 0.00021 0.00023
Cl17 -0.00318 0.00348 -0.00017
Cl18 -0.01769 -0.02595 -0.00232
Cl19 -0.19552 0.03047 0.00273
Cl20 0.00506 -0.00022 -0.00156
Cl21 -0.00079 0.00025 0.00129
Cl22 0.00074 0.00031 -0.00011
Cl23 0.00150 -0.00105 0.00130
Cl24 -0.00261 -0.00087 0.00073
Cl25 -0.00127 0.00023 -0.00049
Cl26 0.00418 -0.00085 0.00115
Cl27 -0.00012 -0.00099 0.00001
Cl28 -0.00156 -0.00372 -0.00246
Cl29 -0.00034 -0.00100 -0.00006
Cl30 -0.00033 0.00082 -0.00035
Cl31 -0.00028 -0.00069 0.00160
Cl32 -0.00009 0.00179 0.00103
Cl33 0.00045 0.00002 -0.00126
Cl34 -0.04251 0.04090 0.06392
Cl35 0.00011 0.00154 0.00094
Cl36 -0.00083 -0.00185 -0.00021
Br1 -0.00023 0.00002 -0.00044
Br2 -0.00008 -0.00028 -0.00019
Br3 0.00106 0.00029 0.00068
Br4 -0.00050 0.00015 0.00070
Br5 0.00005 0.00023 -0.00049
Br6 0.00129 0.00033 0.00046
Br7 0.00070 0.00002 -0.00022
Br8 -0.00001 -0.00031 -0.00037

Al5 moved by -0.00051 0.01499 0.00000; energy -82653.096790
Na1 -0.00029 -0.00393 0.00074
Na2 0.00004 0.00224 0.00051
Al1 0.01224 0.00721 -0.01135
Al2 0.00152 0.00811 0.00160
Al3 0.03456 -0.00285 0.00108
Al4 0.00140 0.00422 0.00186
Al5 0.05578 -0.19591 -0.05738
Al6 -0.00199 0.00507 0.00042
Ti1 -0.00023 0.00224 0.00146
Ti2 -0.00007 0.00173 -0.00304
Ti3 0.00128 0.00004 -0.00182
Ti4 0.00045 -0.00424 -0.00159
Ti5 0.00083 -0.00266 0.00276
Ti6 0.00245 -0.00022 0.00188
Cl1 -0.00031 -0.00116 -0.00002
Cl2 0.00126 -0.00198 -0.00093
Cl3 -0.00067 0.00065 0.00097
Cl4 -0.00567 -0.00444 -0.00069
Cl5 -0.02028 0.02066 -0.02846
Cl6 -0.00104 -0.00040 0.00046
Cl7 0.00064 -0.00114 -0.00001
Cl8 0.00072 -0.00004 -0.00006
Cl9 -0.00323 -0.00281 0.00048
Cl10 -0.00031 0.00043 0.00029
Cl11 0.00006 0.00034 0.00039
Cl12 -0.00027 -0.00153 0.00238
Cl13 0.00055 -0.00118 0.00224
Cl14 -0.00118 0.00018 -0.00056
Cl15 -0.00079 0.00193 0.00199
Cl16 0.00091 -0.00263 -0.00034
Cl17 -0.00328 0.00402 0.00290
Cl18 0.01199 0.08980 0.00643
Cl19 -0.03262 0.01621 -0.00048
Cl20 -0.00471 0.00386 0.00383
Cl21 -0.00012 -0.00069 -0.00048
Cl22 0.00126 0.00203 -0.00035
Cl23 0.00139 -0.00219 0.00127
Cl24 -0.00144 -0.00228 0.00107
Cl25 -0.00170 0.00064 -0.00176
Cl26 -0.00471 0.00337 -0.00448
Cl27 -0.00046 -0.00157 -0.00050
Cl28 0.00053 -0.00376 -0.00261
Cl29 -0.00057 -0.00091 -0.00018
Cl30 0.00040 0.00037 -0.00147
Cl31 -0.00155 0.00075 -0.00220
Cl32 -0.00044 0.00175 0.00028
Cl33 0.00059 -0.00034 -0.00163
Cl34 -0.04122 0.06550 0.08411
Cl35 0.00088 0.00083 0.00063
Cl36 -0.00145 -0.00390 -0.00045
Br1 -0.00014 -0.00011 -0.00028
Br2 -0.00032 -0.00107 -0.00021
Br3 -0.00014 0.00030 0.00068
Br4 -0.00078 -0.00061 0.00076
Br5 0.00020 -0.00001 0.00003
Br6 -0.00024 0.00035 0.00046
Br7 0.00015 0.00003 -0.00017
Br8 0.00004 -0.00033 -0.00046

Al5 moved by 0.00051 -0.01499 0.00000; energy -82653.096807
Na1 -0.00037 0.00263 -0.00208
Na2 -0.00057 -0.00201 -0.00135
Al1 -0.01065 -0.00309 0.01113
Al2 0.00141 -0.00665 0.00119
Al3 -0.03522 0.00262 0.00006
Al4 0.00212 -0.00264 -0.00583
Al5 -0.06108 0.19122 0.06342
Al6 0.00123 -0.00288 0.00009
Ti1 0.00076 -0.00159 -0.00045
Ti2 -0.00029 -0.00221 0.00359
Ti3 0.00187 -0.00004 0.00044
Ti4 0.00003 0.00484 0.00135
Ti5 -0.00092 0.00285 -0.00277
Ti6 0.00164 -0.00077 -0.00134
Cl1 -0.00049 0.00129 -0.00023
Cl2 0.00035 0.00072 0.00022
Cl3 0.00009 -0.00036 -0.00080
Cl4 0.00550 0.00592 0.00063
Cl5 0.01757 -0.02159 0.02834
Cl6 -0.00143 0.00017 -0.00080
Cl7 -0.00012 0.00160 -0.00089
Cl8 0.00032 -0.00081 -0.00079
Cl9 0.00251 -0.00135 -0.00172
Cl10 -0.00026 0.00058 0.00015
Cl11 -0.00057 0.00058 0.00040
Cl12 0.00023 0.00217 -0.00253
Cl13 -0.00099 0.00102 -0.00217
Cl14 -0.00098 0.00022 -0.00070
Cl15 0.00143 -0.00234 -0.00233
Cl16 -0.00006 0.00211 0.00088
Cl17 0.00363 -0.00066 0.00025
Cl18 -0.00904 -0.08481 -0.00668
Cl19 0.03419 -0.01592 0.00057
Cl20 0.00526 -0.00343 -0.00394
Cl21 -0.00064 0.00016 0.00106
Cl22 0.00006 -0.00243 0.00073
Cl23 -0.00048 0.00001 0.00090
Cl24 -0.00182 0.00097 -0.00044
Cl25 -0.00118 0.00008 0.00020
Cl26 0.00492 -0.00367 0.00391
Cl27 0.00004 -0.00055 0.00037
Cl28 -0.00011 -0.00067 0.00031
Cl29 -0.00066 -0.00076 0.00014
Cl30 0.00041 0.00106 0.00111
Cl31 0.00093 -0.00174 0.00175
Cl32 -0.00049 -0.00215 0.00032
Cl33 -0.00024 0.00086 0.00038
Cl34 0.04252 -0.06519 -0.08858
Cl35 -0.00012 0.00351 0.00236
Cl36 -0.00010 0.00086 0.00016
Br1 -0.00029 0.00005 -0.00050
Br2 0.00022 0.00085 -0.00014
Br3 0.00009 0.00027 0.00067
Br4 -0.00007 0.00180 0.00058
Br5 0.00017 -0.00003 -0.00023
Br6 -0.00027 -0.00019 -0.00006
Br7 0.00018 -0.00013 -0.00011
Br8 -0.00027 -0.00039 -0.00019

Al5 moved by -0.00116 -0.00156 0.01487; energy -82653.096514
Na1 -0.00180 0.00005 -0.00251
Na2 -0.00055 -0.00006 -0.00088
Al1 -0.02003 -0.01217 0.01883
Al2 0.00190 0.00018 -0.00010
Al3 -0.00291 -0.00071 -0.00480
Al4 0.00229 0.00178 -0.00276
Al5 0.05558 -0.03722 -0.23710
Al6 -0.00041 0.00106 -0.00296
Ti1 -0.00030 0.00097 0.00394
Ti2 -0.00016 -0.00062 0.00082
Ti3 0.00189 -0.00119 0.00487
Ti4 -0.00132 -0.00066 0.00728
Ti5 0.00069 0.00237 0.00218
Ti6 0.00136 0.00027 0.00194
Cl1 -0.00072 0.00020 0.00037
Cl2 0.00061 -0.00047 0.00066
Cl3 -0.00025 0.00016 -0.00028
Cl4 0.00024 0.00111 0.00044
Cl5 0.03599 -0.03008 0.07039
Cl6 -0.00199 0.00135 -0.00294
Cl7 0.00049 0.00027 0.00057
Cl8 -0.00004 -0.00142 -0.00175
Cl9 0.00495 0.00161 0.00029
Cl10 -0.00004 0.00057 -0.00020
Cl11 0.00001 0.00041 0.00029
Cl12 0.00045 0.00409 -0.00550
Cl13 -0.00031 0.00018 -0.00017
Cl14 -0.00013 0.00083 -0.00157
Cl15 0.00163 -0.00148 -0.00386
Cl16 0.00023 0.00007 0.00105
Cl17 0.00513 0.00071 -0.00129
Cl18 -0.00060 -0.00325 0.00780
Cl19 -0.01851 0.00071 0.01258
Cl20 0.00146 0.00153 0.00222
Cl21 0.00012 -0.00113 -0.00155
Cl22 0.00088 0.00063 -0.00048
Cl23 0.00070 -0.00077 0.00295
Cl24 -0.00193 -0.00091 0.00103
Cl25 -0.00154 0.00048 -0.00117
Cl26 0.00016 -0.00190 0.00256
Cl27 -0.00047 -0.00150 -0.00053
Cl28 0.00021 -0.00263 -0.00093
Cl29 0.00008 -0.00149 -0.00038
Cl30 0.00049 0.00006 -0.00012
Cl31 -0.00108 -0.00076 -0.00024
Cl32 -0.00132 -0.00123 0.00021
Cl33 0.00103 -0.00077 -0.00264
Cl34 -0.06116 0.07717 0.13568
Cl35 0.00033 0.00218 0.00153
Cl36 -0.00072 -0.00135 -0.00019
Br1 -0.00069 0.00057 -0.00164
Br2 -0.00007 -0.00031 -0.00022
Br3 -0.00001 0.00029 0.00062
Br4 -0.00041 0.00070 0.00068
Br5 -0.00066 0.00130 -0.00257
Br6 -0.00016 0.00034 0.00055
Br7 0.00103 0.00003 -0.00039
Br8 0.00024 -0.00017 -0.00060

Al5 moved by 0.00116 0.00156 -0.01487; energy -82653.096441
Na1 0.00112 -0.00135 0.00115
Na2 0.00002 0.00028 0.00003
Al1 0.02149 0.01607 -0.01892
Al2 0.00105 0.00127 0.00289
Al3 0.00187 0.00046 0.00594
Al4 0.00122 -0.00020 -0.00126
Al5 -0.06227 0.04722 0.24300
Al6 -0.00038 0.00111 0.00346
Ti1 0.00083 -0.00033 -0.00293
Ti2 -0.00020 0.00014 -0.00024
Ti3 0.00126 0.00117 -0.00625
Ti4 0.00182 0.00125 -0.00755
Ti5 -0.00080 -0.00227 -0.00215
Ti6 0.00272 -0.00125 -0.00141
Cl1 -0.00008 -0.00008 -0.00063
Cl2 0.00101 -0.00078 -0.00137
Cl3 -0.00032 0.00013 0.00044
Cl4 -0.00038 0.00040 -0.00050
Cl5 -0.03668 0.02634 -0.06660
Cl6 -0.00048 -0.00158 0.00260
Cl7 0.00002 0.00020 -0.00146
Cl8 0.00108 0.00058 0.00091
Cl9 -0.00564 -0.00573 -0.00148
Cl10 -0.00053 0.00046 0.00064
Cl11 -0.00051 0.00051 0.00050
Cl12 -0.00050 -0.00344 0.00535
Cl13 -0.00013 -0.00034 0.00022
Cl14 -0.00202 -0.00043 0.00031
Cl15 -0.00100 0.00107 0.00355
Cl16 0.00062 -0.00057 -0.00052
Cl17 -0.00474 0.00268 0.00441
Cl18 0.00048 0.00138 -0.00875
Cl19 0.02049 -0.00006 -0.01271
Cl20 -0.00085 -0.00114 -0.00236
Cl21 -0.00088 0.00060 0.00214
Cl22 0.00044 -0.00103 0.00087
Cl23 0.00021 -0.00140 -0.00077
Cl24 -0.00134 -0.00040 -0.00039
Cl25 -0.00134 0.00024 -0.00038
Cl26 0.00011 0.00157 -0.00308
Cl27 0.00004 -0.00061 0.00040
Cl28 0.00021 -0.00178 -0.00135
Cl29 -0.00131 -0.00019 0.00034
Cl30 0.00032 0.00136 -0.00023
Cl31 0.00044 -0.00020 -0.00026
Cl32 0.00041 0.00089 0.00039
Cl33 -0.00068 0.00129 0.00139
Cl34 0.06484 -0.08204 -0.14313
Cl35 0.00043 0.00217 0.00146
Cl36 -0.00082 -0.00168 -0.00010
Br1 0.00025 -0.00063 0.00085
Br2 -0.00003 0.00009 -0.00013
Br3 -0.00005 0.00028 0.00073
Br4 -0.00044 0.00049 0.00066
Br5 0.00103 -0.00135 0.00237
Br6 -0.00035 -0.00018 -0.00015
Br7 -0.00072 -0.00012 0.00010
Br8 -0.00047 -0.00054 -0.00005

Al6 moved by 0.01500 0.00000 0.00000; energy -82653.097222
Na1 0.00112 0.00104 0.00009
Na2 0.00272 -0.00253 0.00017
Al1 0.00310 0.00143 -0.00084
Al2 0.01815 0.03598 0.00386
Al3 -0.00186 -0.00008 0.00072
Al4 0.00539 0.00260 -0.00471
Al5 0.00121 -0.00127 0.00227
Al6 -0.13712 0.02729 0.01650
Ti1 -0.00212 0.00120 0.00196
Ti2 0.00137 -0.00066 0.00063
Ti3 0.00187 0.00046 0.00038
Ti4 -0.00039 0.00054 0.00023
Ti5 0.00080 0.00116 -0.00127
Ti6 0.00275 -0.00095 0.00105
Cl1 -0.01026 -0.00383 0.00078
Cl2 0.03293 -0.03468 -0.05227
Cl3 -0.00038 0.00017 0.00014
Cl4 0.00040 0.00146 0.00009
Cl5 -0.00210 -0.00006 -0.00065
Cl6 -0.00138 -0.00018 -0.00075
Cl7 0.02162 -0.01473 0.03387
Cl8 0.00038 -0.00069 -0.00062
Cl9 -0.00251 -0.00207 -0.00087
Cl10 -0.00036 0.00036 0.00012
Cl11 0.00114 0.00047 0.00058
Cl12 -0.00052 0.00063 0.00033
Cl13 -0.00063 0.00019 -0.00056
Cl14 -0.00094 0.00023 -0.00080
Cl15 0.00048 -0.00039 -0.00060
Cl16 0.00064 -0.00600 -0.00365
Cl17 -0.00018 0.00174 0.00160
Cl18 0.00064 -0.00020 -0.00043
Cl19 -0.00040 0.00051 0.00008
Cl20 0.00047 -0.00014 -0.00005
Cl21 -0.00057 -0.00011 0.00068
Cl22 0.00066 -0.00023 0.00017
Cl23 0.01409 0.02040 0.00023
Cl24 -0.00387 -0.00556 0.00452
Cl25 -0.00189 0.00088 -0.00173
Cl26 0.00028 -0.00043 -0.00041
Cl27 -0.00031 -0.00118 -0.00013
Cl28 -0.00062 -0.00272 -0.00111
Cl29 -0.00091 -0.00064 0.00009
Cl30 0.00027 -0.00005 0.00087
Cl31 -0.00015 -0.00086 0.00042
Cl32 -0.00067 -0.00076 0.00034
Cl33 0.00113 -0.00075 -0.00231
Cl34 0.00001 0.00129 -0.00045
Cl35 -0.00063 0.00238 0.00206
Cl36 0.05852 -0.02108 -0.00094
Br1 -0.00024 0.00008 -0.00064
Br2 -0.00007 -0.00020 -0.00020
Br3 -0.00088 0.00038 0.00085
Br4 -0.00032 0.00050 0.00061
Br5 0.00021 -0.00004 -0.00006
Br6 -0.00075 -0.00007 0.00037
Br7 0.00059 -0.00004 -0.00013
Br8 0.00001 -0.00024 -0.00047

Al6 moved by -0.01500 0.00000 0.00000; energy -82653.097189
Na1 -0.00184 -0.00236 -0.00143
Na2 -0.00329 0.00275 -0.00100
Al1 -0.00161 0.00264 0.00064
Al2 -0.01536 -0.03474 -0.00109
Al3 0.00101 -0.00017 0.00042
Al4 -0.00190 -0.00105 0.00075
Al5 -0.00065 0.00189 0.00249
Al6 0.14518 -0.02351 -0.01530
Ti1 0.00267 -0.00057 -0.00097
Ti2 -0.00176 0.00017 -0.00007
Ti3 0.00127 -0.00048 -0.00178
Ti4 0.00087 0.00008 -0.00046
Ti5 -0.00094 -0.00099 0.00123
Ti6 0.00132 -0.00004 -0.00053
Cl1 0.00942 0.00395 -0.00104
Cl2 -0.03209 0.03310 0.05109
Cl3 -0.00020 0.00012 0.00003
Cl4 -0.00058 0.00001 -0.00016
Cl5 -0.00097 -0.00086 -0.00049
Cl6 -0.00109 -0.00005 0.00043
Cl7 -0.02171 0.01522 -0.03491
Cl8 0.00067 -0.00016 -0.00022
Cl9 0.00178 -0.00211 -0.00035
Cl10 -0.00021 0.00066 0.00032
Cl11 -0.00166 0.00044 0.00021
Cl12 0.00048 0.00004 -0.00053
Cl13 0.00019 -0.00035 0.00062
Cl14 -0.00122 0.00017 -0.00046
Cl15 0.00017 -0.00003 0.00023
Cl16 0.00021 0.00554 0.00422
Cl17 0.00055 0.00161 0.00153
Cl18 -0.00059 -0.00093 -0.00050
Cl19 0.00105 0.00034 0.00001
Cl20 0.00013 0.00055 -0.00007
Cl21 -0.00019 -0.00041 -0.00008
Cl22 0.00066 -0.00018 0.00020
Cl23 -0.01365 -0.02352 0.00200
Cl24 0.00062 0.00430 -0.00393
Cl25 -0.00099 -0.00016 0.00019
Cl26 -0.00002 0.00012 -0.00014
Cl27 -0.00011 -0.00093 0.00000
Cl28 0.00104 -0.00169 -0.00118
Cl29 -0.00032 -0.00104 -0.00013
Cl30 0.00054 0.00149 -0.00123
Cl31 -0.00048 -0.00014 -0.00085
Cl32 -0.00025 0.00037 0.00026
Cl33 -0.00079 0.00128 0.00109
Cl34 -0.00015 -0.00067 -0.00101
Cl35 0.00140 0.00197 0.00092
Cl36 -0.06664 0.01784 0.00055
Br1 -0.00020 -0.00014 -0.00015
Br2 -0.00003 -0.00002 -0.00015
Br3 0.00084 0.00019 0.00050
Br4 -0.00053 0.00070 0.00073
Br5 0.00016 0.00000 -0.00014
Br6 0.00027 0.00023 0.00003
Br7 -0.00027 -0.00006 -0.00015
Br8 -0.00024 -0.00048 -0.00018

Al6 moved by -0.00051 0.01499 0.00000; energy -82653.096000
Na1 0.00506 0.00394 0.00547
Na2 -0.00308 0.00411 -0.00232
Al1 -0.00074 0.00028 0.00314
Al2 0.00674 -0.00289 0.00080
Al3 -0.00035 0.00926 0.00093
Al4 0.00327 0.00339 -0.00335
Al5 -0.00077 0.00430 0.00270
Al6 0.02754 -0.30435 -0.02349
Ti1 0.00151 -0.00057 0.00142
Ti2 -0.00124 0.00254 0.00095
Ti3 0.00361 -0.00371 0.00099
Ti4 0.00018 0.00119 -0.00052
Ti5 0.00229 -0.00128 -0.00262
Ti6 0.00106 0.00110 -0.00097
Cl1 0.00198 0.00103 -0.00036
Cl2 -0.03456 0.06755 0.08344
Cl3 0.00006 -0.00050 -0.00076
Cl4 -0.00107 -0.00424 -0.00035
Cl5 -0.00014 0.00015 -0.00123
Cl6 -0.00210 0.00182 -0.00338
Cl7 -0.01634 0.03736 -0.05464
Cl8 0.00041 -0.00048 -0.00061
Cl9 -0.00153 -0.00134 -0.00139
Cl10 -0.00129 0.00209 0.00103
Cl11 -0.00098 0.00065 0.00015
Cl12 -0.00033 0.00115 -0.00130
Cl13 0.00008 -0.00073 0.00061
Cl14 -0.00070 0.00055 -0.00080
Cl15 0.00036 -0.00046 -0.00018
Cl16 -0.00078 -0.00045 0.00012
Cl17 0.00046 0.00153 0.00065
Cl18 -0.00086 -0.00269 -0.00068
Cl19 -0.00038 -0.00017 0.00016
Cl20 0.00089 -0.00307 -0.00070
Cl21 -0.00097 0.00061 0.00161
Cl22 0.00056 -0.00060 0.00032
Cl23 0.02244 0.17905 -0.00767
Cl24 -0.00254 -0.00098 0.00112
Cl25 -0.00096 -0.00032 0.00055
Cl26 0.00066 -0.00334 -0.00003
Cl27 -0.00016 -0.00103 0.00003
Cl28 -0.00017 -0.00319 -0.00133
Cl29 -0.00006 -0.00150 -0.00025
Cl30 0.00055 -0.00011 0.00030
Cl31 -0.00051 0.00013 0.00045
Cl32 -0.00054 -0.00042 0.00055
Cl33 -0.00009 0.00063 -0.00063
Cl34 0.00138 -0.00094 -0.00069
Cl35 0.00041 0.00173 0.00183
Cl36 -0.00612 0.01364 0.00068
Br1 -0.00042 0.00026 -0.00083
Br2 -0.00005 0.00004 -0.00028
Br3 0.00049 0.00038 0.00070
Br4 -0.00067 -0.00059 0.00051
Br5 0.00028 -0.00018 0.00013
Br6 -0.00174 0.00027 0.00029
Br7 0.00019 -0.00010 -0.00013
Br8 -0.00035 -0.00053 -0.00015

Al6 moved by 0.00051 -0.01499 0.00000; energy -82653.096030
Na1 -0.00570 -0.00522 -0.00677
Na2 0.00258 -0.00387 0.00151
Al1 0.00220 0.00372 -0.00338
Al2 -0.00385 0.00453 0.00199
Al3 -0.00053 -0.00955 0.00021
Al4 0.00024 -0.00181 -0.00062
Al5 0.00131 -0.00369 0.00207
Al6 -0.03291 0.29369 0.02642
Ti1 -0.00098 0.00121 -0.00040
Ti2 0.00088 -0.00301 -0.00039
Ti3 -0.00044 0.00367 -0.00236
Ti4 0.00029 -0.00057 0.00029
Ti5 -0.00235 0.00141 0.00263
Ti6 0.00302 -0.00208 0.00150
Cl1 -0.00281 -0.00093 0.00010
Cl2 0.03751 -0.06944 -0.08741
Cl3 -0.00064 0.00079 0.00092
Cl4 0.00089 0.00575 0.00029
Cl5 -0.00290 -0.00105 0.00008
Cl6 -0.00038 -0.00204 0.00300
Cl7 0.01722 -0.03656 0.05489
Cl8 0.00064 -0.00037 -0.00024
Cl9 0.00079 -0.00279 0.00019
Cl10 0.00071 -0.00106 -0.00058
Cl11 0.00047 0.00027 0.00065
Cl12 0.00029 -0.00047 0.00112
Cl13 -0.00052 0.00057 -0.00054
Cl14 -0.00146 -0.00015 -0.00046
Cl15 0.00028 0.00004 -0.00018
Cl16 0.00165 -0.00008 0.00042
Cl17 -0.00010 0.00184 0.00248
Cl18 0.00092 0.00156 -0.00026
Cl19 0.00103 0.00102 -0.00007
Cl20 -0.00029 0.00348 0.00058
Cl21 0.00021 -0.00114 -0.00102
Cl22 0.00076 0.00019 0.00006
Cl23 -0.01916 -0.16813 0.00946
Cl24 -0.00072 -0.00034 -0.00048
Cl25 -0.00193 0.00104 -0.00211
Cl26 -0.00040 0.00302 -0.00052
Cl27 -0.00026 -0.00109 -0.00016
Cl28 0.00058 -0.00123 -0.00096
Cl29 -0.00117 -0.00018 0.00021
Cl30 0.00026 0.00154 -0.00066
Cl31 -0.00016 -0.00110 -0.00094
Cl32 -0.00038 0.00004 0.00005
Cl33 0.00045 -0.00011 -0.00063
Cl34 -0.00150 0.00158 -0.00078
Cl35 0.00036 0.00260 0.00115
Cl36 0.00512 -0.01678 -0.00097
Br1 -0.00002 -0.00032 0.00003
Br2 -0.00005 -0.00026 -0.00007
Br3 -0.00055 0.00020 0.00065
Br4 -0.00018 0.00177 0.00083
Br5 0.00010 0.00014 -0.00032
Br6 0.00120 -0.00011 0.00013
Br7 0.00013 0.00001 -0.00016
Br8 0.00012 -0.00019 -0.00050

Al6 moved by -0.00116 -0.00156 0.01487; energy -82653.096015
Na1 -0.00133 0.00031 -0.00278
Na2 0.00415 -0.00644 -0.00343
Al1 0.00113 0.00433 -0.00051
Al2 0.00034 -0.00170 -0.00391
Al3 -0.00020 -0.00086 -0.00055
Al4 0.00118 -0.00189 -0.00192
Al5 0.00030 0.00017 -0.00083
Al6 0.02023 0.01160 -0.30048
Ti1 0.00128 0.00080 0.00554
Ti2 -0.00217 0.00285 0.00163
Ti3 0.00119 0.00223 0.00503
Ti4 0.00039 -0.00005 0.00154
Ti5 -0.00315 -0.00201 0.00313
Ti6 0.00361 -0.00228 0.00578
Cl1 -0.00028 0.00012 0.00029
Cl2 -0.04903 0.07542 0.13346
Cl3 0.00023 -0.00060 -0.00140
Cl4 0.00009 0.00149 0.00047
Cl5 -0.00207 -0.00140 0.00101
Cl6 -0.00190 -0.00022 -0.00169
Cl7 0.03564 -0.05525 0.14785
Cl8 -0.00027 -0.00167 -0.00168
Cl9 -0.00099 -0.00304 -0.00077
Cl10 0.00061 -0.00098 -0.00087
Cl11 -0.00091 0.00049 -0.00005
Cl12 0.00040 -0.00039 -0.00006
Cl13 0.00020 -0.00065 0.00079
Cl14 -0.00015 0.00063 -0.00173
Cl15 0.00056 -0.00052 -0.00074
Cl16 -0.00112 0.00037 0.00271
Cl17 0.00023 0.00108 0.00166
Cl18 -0.00001 -0.00043 -0.00015
Cl19 0.00044 0.00036 0.00071
Cl20 0.00010 0.00044 0.00062
Cl21 0.00025 -0.00086 -0.00150
Cl22 0.00075 0.00011 0.00006
Cl23 -0.00265 -0.02570 0.01500
Cl24 -0.00040 -0.00102 0.00141
Cl25 -0.00279 0.00250 -0.00486
Cl26 0.00021 0.00003 0.00071
Cl27 -0.00079 -0.00202 -0.00108
Cl28 0.00066 -0.00130 -0.00046
Cl29 -0.00093 -0.00041 -0.00011
Cl30 0.00022 0.00141 -0.00052
Cl31 -0.00038 0.00034 -0.00122
Cl32 -0.00002 0.00123 0.00017
Cl33 0.00074 -0.00074 -0.00301
Cl34 -0.00035 0.00089 0.00056
Cl35 -0.00049 0.00328 0.00149
Cl36 -0.00453 -0.00087 0.00832
Br1 -0.00083 0.00094 -0.00217
Br2 -0.00020 -0.00056 -0.00038
Br3 0.00087 0.00020 0.00039
Br4 -0.00068 -0.00058 0.00044
Br5 -0.00010 0.00035 -0.00093
Br6 0.00176 0.00017 0.00037
Br7 0.00000 -0.00003 -0.00025
Br8 0.00085 0.00033 -0.00110

Al6 moved by 0.00116 0.00156 -0.01487; energy -82653.096031
Na1 0.00064 -0.00164 0.00142
Na2 -0.00465 0.00664 0.00258
Al1 0.00034 -0.00029 0.00023
Al2 0.00266 0.00332 0.00669
Al3 -0.00068 0.00059 0.00169
Al4 0.00235 0.00346 -0.00207
Al5 0.00026 0.00043 0.00560
Al6 -0.02796 0.00169 0.29752
Ti1 -0.00074 -0.00018 -0.00456
Ti2 0.00179 -0.00333 -0.00106
Ti3 0.00198 -0.00224 -0.00638
Ti4 0.00008 0.00068 -0.00176
Ti5 0.00312 0.00216 -0.00311
Ti6 0.00047 0.00129 -0.00525
Cl1 -0.00058 -0.00003 -0.00055
Cl2 0.05381 -0.08216 -0.14001
Cl3 -0.00081 0.00089 0.00155
Cl4 -0.00027 0.00001 -0.00054
Cl5 -0.00099 0.00049 -0.00215
Cl6 -0.00058 -0.00001 0.00134
Cl7 -0.03178 0.05117 -0.13977
Cl8 0.00131 0.00082 0.00083
Cl9 0.00027 -0.00110 -0.00041
Cl10 -0.00119 0.00200 0.00131
Cl11 0.00040 0.00042 0.00084
Cl12 -0.00042 0.00105 -0.00011
Cl13 -0.00064 0.00050 -0.00074
Cl14 -0.00200 -0.00023 0.00047
Cl15 0.00009 0.00010 0.00037
Cl16 0.00197 -0.00090 -0.00219
Cl17 0.00013 0.00228 0.00149
Cl18 0.00007 -0.00070 -0.00079
Cl19 0.00022 0.00050 -0.00062
Cl20 0.00050 -0.00002 -0.00075
Cl21 -0.00101 0.00034 0.00209
Cl22 0.00057 -0.00052 0.00032
Cl23 0.00344 0.02248 -0.01242
Cl24 -0.00286 -0.00031 -0.00076
Cl25 -0.00009 -0.00177 0.00330
Cl26 0.00005 -0.00035 -0.00125
Cl27 0.00037 -0.00009 0.00095
Cl28 -0.00025 -0.00312 -0.00183
Cl29 -0.00031 -0.00126 0.00007
Cl30 0.00059 0.00002 0.00018
Cl31 -0.00028 -0.00131 0.00072
Cl32 -0.00091 -0.00162 0.00043
Cl33 -0.00039 0.00128 0.00178
Cl34 0.00021 -0.00024 -0.00204
Cl35 0.00125 0.00106 0.00150
Cl36 0.00353 -0.00226 -0.00865
Br1 0.00039 -0.00101 0.00138
Br2 0.00011 0.00034 0.00003
Br3 -0.00092 0.00038 0.00096
Br4 -0.00016 0.00177 0.00090
Br5 0.00047 -0.00039 0.00073
Br6 -0.00231 -0.00002 0.00003
Br7 0.00033 -0.00006 -0.00004
Br8 -0.00108 -0.00105 0.00045

Ti1 moved by 0.01500 0.00000 0.00000; energy -82653.095674
Na1 -0.00012 -0.00067 -0.00068
Na2 0.00020 0.00020 -0.00044
Al1 0.00169 0.00148 0.00063
Al2 0.00228 0.00101 0.00007
Al3 -0.00107 -0.00022 0.00070
Al4 0.00195 0.00161 -0.00146
Al5 0.00090 -0.00018 0.00180
Al6 -0.00281 0.00226 0.00122
Ti1 -0.34877 0.00627 0.00850
Ti2 0.00411 -0.00038 0.00095
Ti3 0.00446 0.00109 -0.00231
Ti4 -0.00189 -0.00006 -0.00034
Ti5 0.00541 0.00125 0.00046
Ti6 0.00513 -0.00214 -0.00287
Cl1 -0.00087 0.00004 -0.00002
Cl2 0.00200 -0.00164 -0.00137
Cl3 -0.00076 0.00045 0.00039
Cl4 0.00004 0.00081 -0.00006
Cl5 -0.00161 -0.00030 -0.00069
Cl6 -0.00119 -0.00035 0.00034
Cl7 0.00049 0.00012 -0.00087
Cl8 0.00029 -0.00086 -0.00075
Cl9 -0.00063 -0.00206 -0.00075
Cl10 -0.00090 0.00109 0.00064
Cl11 0.23592 0.00068 0.00257
Cl12 -0.00055 0.00079 -0.00072
Cl13 -0.00063 0.00025 -0.00055
Cl14 -0.00287 -0.00048 0.00019
Cl15 0.00031 -0.00060 -0.00015
Cl16 0.00013 -0.00047 0.00087
Cl17 -0.00016 0.00190 0.00151
Cl18 0.00030 -0.00031 -0.00038
Cl19 0.00002 0.00050 0.00009
Cl20 0.00047 0.00023 -0.00026
Cl21 -0.00102 -0.00036 0.00103
Cl22 0.00105 0.00067 0.00026
Cl23 0.00071 -0.00128 0.00093
Cl24 -0.00173 -0.00077 0.00057
Cl25 -0.00153 0.00017 0.00006
Cl26 0.00020 -0.00014 -0.00024
Cl27 -0.00049 -0.00035 0.00059
Cl28 0.00003 -0.00244 -0.00128
Cl29 -0.00167 0.00003 0.00041
Cl30 0.00045 0.00047 -0.00030
Cl31 -0.00108 -0.00002 -0.00120
Cl32 -0.00093 -0.00112 0.00035
Cl33 0.04142 -0.03115 -0.05760
Cl34 -0.00040 0.00052 -0.00027
Cl35 0.00006 0.00183 0.00119
Cl36 0.00003 -0.00159 0.00010
Br1 0.03496 -0.02812 0.04534
Br2 0.03334 0.05314 0.00279
Br3 -0.00238 0.00036 0.00050
Br4 0.00010 -0.00003 0.00013
Br5 0.00022 -0.00045 0.00001
Br6 -0.00306 -0.00036 0.00013
Br7 0.00165 -0.00005 -0.00016
Br8 -0.00130 -0.00028 0.00037

Ti1 moved by -0.01500 0.00000 0.00000; energy -82653.095757
Na1 -0.00055 -0.00066 -0.00064
Na2 -0.00072 0.00003 -0.00040
Al1 -0.00019 0.00254 -0.00086
Al2 0.00069 0.00047 0.00269
Al3 0.00018 -0.00003 0.00044
Al4 0.00158 -0.00002 -0.00251
Al5 -0.00033 0.00077 0.00295
Al6 0.00198 -0.00006 -0.00069
Ti1 0.33101 -0.00590 -0.00793
Ti2 -0.00445 -0.00019 -0.00038
Ti3 -0.00128 -0.00108 0.00090
Ti4 0.00231 0.00068 0.00010
Ti5 -0.00545 -0.00107 -0.00039
Ti6 -0.00104 0.00108 0.00332
Cl1 0.00005 0.00008 -0.00024
Cl2 -0.00037 0.00038 0.00064
Cl3 0.00018 -0.00013 -0.00020
Cl4 -0.00022 0.00067 -0.00001
Cl5 -0.00146 -0.00060 -0.00046
Cl6 -0.00129 0.00012 -0.00068
Cl7 0.00004 0.00035 -0.00004
Cl8 0.00075 0.00001 -0.00009
Cl9 -0.00010 -0.00208 -0.00045
Cl10 0.00032 -0.00007 -0.00019
Cl11 -0.22025 0.00025 -0.00166
Cl12 0.00050 -0.00011 0.00052
Cl13 0.00017 -0.00039 0.00058
Cl14 0.00068 0.00085 -0.00143
Cl15 0.00034 0.00017 -0.00022
Cl16 0.00071 -0.00004 -0.00033
Cl17 0.00051 0.00147 0.00163
Cl18 -0.00024 -0.00081 -0.00055
Cl19 0.00063 0.00036 0.00001
Cl20 0.00013 0.00018 0.00014
Cl21 0.00027 -0.00020 -0.00048
Cl22 0.00028 -0.00106 0.00012
Cl23 0.00022 -0.00089 0.00124
Cl24 -0.00154 -0.00054 0.00007
Cl25 -0.00135 0.00055 -0.00159
Cl26 0.00006 -0.00018 -0.00031
Cl27 0.00007 -0.00171 -0.00066
Cl28 0.00038 -0.00198 -0.00101
Cl29 0.00041 -0.00168 -0.00044
Cl30 0.00036 0.00096 -0.00005
Cl31 0.00043 -0.00095 0.00069
Cl32 -0.00001 0.00072 0.00025
Cl33 -0.04031 0.03232 0.05754
Cl34 0.00025 0.00013 -0.00119
Cl35 0.00070 0.00251 0.00178
Cl36 -0.00156 -0.00146 -0.00038
Br1 -0.03468 0.02850 -0.04688
Br2 -0.03270 -0.05421 -0.00319
Br3 0.00230 0.00025 0.00084
Br4 -0.00093 0.00130 0.00119
Br5 0.00016 0.00039 -0.00020
Br6 0.00250 0.00047 0.00023
Br7 -0.00129 -0.00004 -0.00012
Br8 0.00105 -0.00041 -0.00101

Ti1 moved by -0.00051 0.01499 0.00000; energy -82653.095961
Na1 -0.00030 -0.00014 -0.00065
Na2 -0.00062 -0.00050 -0.00050
Al1 -0.00023 0.00370 -0.00091
Al2 0.00181 -0.00323 0.00034
Al3 -0.00016 0.00079 0.00045
Al4 0.00338 -0.00240 -0.00154
Al5 -0.00011 0.00221 0.00323
Al6 0.00057 0.00018 0.00068
Ti1 0.02192 -0.30518 -0.01328
Ti2 -0.00063 -0.00086 -0.00272
Ti3 0.00297 0.00317 -0.00144
Ti4 0.00034 0.01068 -0.00042
Ti5 0.00138 0.00224 0.00085
Ti6 0.00040 -0.00356 0.00325
Cl1 -0.00059 0.00063 0.00017
Cl2 0.00018 0.00012 -0.00029
Cl3 -0.00150 0.00017 0.00121
Cl4 -0.00018 0.00043 0.00012
Cl5 -0.00150 -0.00082 -0.00036
Cl6 -0.00096 -0.00061 0.00060
Cl7 0.00006 0.00059 -0.00054
Cl8 -0.00014 -0.00169 -0.00129
Cl9 -0.00024 -0.00236 -0.00051
Cl10 -0.00005 0.00016 0.00006
Cl11 -0.00770 0.01646 0.00039
Cl12 0.00056 -0.00031 0.00047
Cl13 0.00034 -0.00099 0.00160
Cl14 -0.00204 -0.00028 0.00012
Cl15 0.00102 -0.00246 -0.00195
Cl16 -0.00034 0.00231 0.00140
Cl17 0.00053 0.00094 0.00145
Cl18 -0.00030 -0.00131 -0.00062
Cl19 0.00056 0.00005 -0.00007
Cl20 0.00029 -0.00023 -0.00007
Cl21 -0.00018 -0.00050 -0.00018
Cl22 -0.00123 -0.00551 0.00029
Cl23 0.00039 -0.00093 0.00094
Cl24 -0.00173 -0.00027 0.00060
Cl25 -0.00188 0.00116 -0.00246
Cl26 0.00018 -0.00047 -0.00026
Cl27 0.00005 -0.00009 0.00043
Cl28 0.00009 -0.00163 -0.00109
Cl29 -0.00036 -0.00085 -0.00043
Cl30 -0.00022 0.00177 -0.00125
Cl31 -0.00023 -0.00029 -0.00062
Cl32 -0.00101 -0.00227 0.00033
Cl33 -0.03379 0.05846 0.07792
Cl34 0.00024 -0.00037 -0.00141
Cl35 0.00031 0.00373 0.00250
Cl36 -0.00081 -0.00033 -0.00022
Br1 -0.03104 0.05906 -0.07439
Br2 0.05115 0.16758 0.00762
Br3 0.00111 0.00097 -0.00017
Br4 -0.00082 0.00202 0.00096
Br5 0.00092 -0.00177 0.00215
Br6 -0.00132 0.00118 0.00073
Br7 0.00024 -0.00024 -0.00014
Br8 0.00107 0.00165 -0.00108

Ti1 moved by 0.00051 -0.01499 0.00000; energy -82653.095900
Na1 -0.00038 -0.00119 -0.00068
Na2 0.00009 0.00073 -0.00034
Al1 0.00170 0.00033 0.00065
Al2 0.00112 0.00474 0.00246
Al3 -0.00072 -0.00104 0.00070
Al4 0.00012 0.00400 -0.00245
Al5 0.00067 -0.00162 0.00153
Al6 -0.00136 0.00198 -0.00019
Ti1 -0.01349 0.31637 0.01513
Ti2 0.00028 0.00041 0.00330
Ti3 0.00019 -0.00321 0.00006
Ti4 0.00017 -0.01005 0.00020
Ti5 -0.00144 -0.00215 -0.00085
Ti6 0.00370 0.00264 -0.00272
Cl1 -0.00020 -0.00052 -0.00044
Cl2 0.00143 -0.00137 -0.00041
Cl3 0.00094 0.00012 -0.00106
Cl4 0.00000 0.00105 -0.00018
Cl5 -0.00157 -0.00008 -0.00078
Cl6 -0.00151 0.00039 -0.00094
Cl7 0.00046 -0.00012 -0.00035
Cl8 0.00119 0.00086 0.00046
Cl9 -0.00048 -0.00178 -0.00069
Cl10 -0.00053 0.00088 0.00038
Cl11 0.00605 -0.01577 0.00036
Cl12 -0.00059 0.00098 -0.00065
Cl13 -0.00078 0.00084 -0.00155
Cl14 -0.00012 0.00068 -0.00138
Cl15 -0.00038 0.00206 0.00158
Cl16 0.00119 -0.00285 -0.00089
Cl17 -0.00017 0.00243 0.00169
Cl18 0.00035 0.00019 -0.00031
Cl19 0.00009 0.00080 0.00016
Cl20 0.00031 0.00064 -0.00005
Cl21 -0.00058 -0.00001 0.00079
Cl22 0.00255 0.00507 0.00009
Cl23 0.00054 -0.00124 0.00124
Cl24 -0.00153 -0.00104 0.00003
Cl25 -0.00101 -0.00044 0.00091
Cl26 0.00009 0.00015 -0.00029
Cl27 -0.00046 -0.00205 -0.00058
Cl28 0.00033 -0.00279 -0.00121
Cl29 -0.00086 -0.00084 0.00039
Cl30 0.00103 -0.00035 0.00091
Cl31 -0.00042 -0.00067 0.00012
Cl32 0.00009 0.00191 0.00027
Cl33 0.03289 -0.05797 -0.07670
Cl34 -0.00038 0.00101 -0.00006
Cl35 0.00045 0.00060 0.00048
Cl36 -0.00074 -0.00273 -0.00006
Br1 0.02942 -0.05887 0.07106
Br2 -0.05559 -0.17840 -0.00868
Br3 -0.00120 -0.00040 0.00152
Br4 0.00001 -0.00085 0.00037
Br5 -0.00055 0.00176 -0.00234
Br6 0.00077 -0.00102 -0.00034
Br7 0.00007 0.00014 -0.00014
Br8 -0.00133 -0.00239 0.00044

Ti1 moved by -0.00116 -0.00156 0.01487; energy -82653.095840
Na1 -0.00027 -0.00065 0.00054
Na2 0.00011 -0.00018 0.00133
Al1 0.00179 0.00049 0.00403
Al2 -0.00002 -0.00066 0.00809
Al3 -0.00011 -0.00055 0.00221
Al4 0.00036 0.00240 0.00271
Al5 -0.00039 0.00107 0.00582
Al6 0.00116 0.00205 0.00541
Ti1 0.03839 0.01273 -0.32212
Ti2 0.00034 -0.00333 -0.00120
Ti3 0.00078 -0.00396 -0.00027
Ti4 0.00019 -0.00082 -0.00151
Ti5 0.00014 0.00111 -0.00414
Ti6 0.00171 0.00206 0.00128
Cl1 0.00052 0.00033 -0.00131
Cl2 0.00036 -0.00104 -0.00240
Cl3 -0.00098 0.00095 0.00186
Cl4 -0.00021 0.00097 -0.00049
Cl5 -0.00122 0.00041 -0.00248
Cl6 -0.00172 0.00070 -0.00168
Cl7 -0.00030 0.00075 -0.00252
Cl8 0.00134 0.00088 0.00067
Cl9 -0.00084 -0.00227 -0.00185
Cl10 -0.00118 0.00154 0.00081
Cl11 -0.01607 -0.00111 0.01780
Cl12 -0.00111 0.00147 -0.00200
Cl13 -0.00040 0.00020 -0.00038
Cl14 0.00011 0.00063 -0.00150
Cl15 0.00000 0.00023 0.00085
Cl16 0.00115 0.00004 -0.00210
Cl17 0.00003 0.00194 0.00092
Cl18 -0.00012 -0.00085 -0.00089
Cl19 0.00072 0.00033 -0.00058
Cl20 0.00033 0.00009 -0.00052
Cl21 -0.00041 0.00066 0.00315
Cl22 0.00084 0.00057 0.00025
Cl23 0.00007 -0.00187 0.00018
Cl24 -0.00110 0.00060 -0.00239
Cl25 -0.00144 0.00032 -0.00128
Cl26 -0.00009 0.00011 -0.00121
Cl27 -0.00055 -0.00225 -0.00088
Cl28 -0.00007 -0.00283 -0.00250
Cl29 -0.00006 -0.00149 -0.00012
Cl30 0.00034 0.00028 -0.00141
Cl31 0.00085 -0.00156 0.00106
Cl32 -0.00067 -0.00118 0.00046
Cl33 -0.05981 0.07487 0.15507
Cl34 0.00063 -0.00046 -0.00236
Cl35 0.00051 0.00087 -0.00052
Cl36 -0.00120 -0.00124 -0.00118
Br1 0.04475 -0.07120 0.13269
Br2 -0.00561 -0.01513 0.01414
Br3 0.00016 -0.00010 0.00097
Br4 -0.00097 0.00248 0.00085
Br5 0.00022 0.00004 0.00035
Br6 -0.00102 0.00114 0.00045
Br7 0.00026 -0.00004 -0.00001
Br8 -0.00035 -0.00058 -0.00012

Ti1 moved by 0.00116 0.00156 -0.01487; energy -82653.095827
Na1 -0.00041 -0.00067 -0.00186
Na2 -0.00064 0.00039 -0.00217
Al1 -0.00032 0.00356 -0.00429
Al2 0.00294 0.00213 -0.00527
Al3 -0.00076 0.00029 -0.00108
Al4 0.00316 -0.00086 -0.00670
Al5 0.00094 -0.00046 -0.00106
Al6 -0.00193 0.00014 -0.00488
Ti1 -0.02943 -0.02357 0.32257
Ti2 -0.00071 0.00283 0.00171
Ti3 0.00238 0.00397 -0.00108
Ti4 0.00029 0.00150 0.00128
Ti5 -0.00024 -0.00097 0.00413
Ti6 0.00238 -0.00305 -0.00068
Cl1 -0.00131 -0.00021 0.00104
Cl2 0.00124 -0.00022 0.00167
Cl3 0.00037 -0.00065 -0.00167
Cl4 0.00003 0.00051 0.00043
Cl5 -0.00184 -0.00131 0.00134
Cl6 -0.00075 -0.00093 0.00133
Cl7 0.00081 -0.00028 0.00162
Cl8 -0.00030 -0.00174 -0.00152
Cl9 0.00012 -0.00187 0.00066
Cl10 0.00062 -0.00053 -0.00037
Cl11 0.01452 0.00231 -0.01689
Cl12 0.00109 -0.00082 0.00184
Cl13 -0.00003 -0.00037 0.00047
Cl14 -0.00228 -0.00024 0.00025
Cl15 0.00065 -0.00066 -0.00122
Cl16 -0.00029 -0.00054 0.00261
Cl17 0.00034 0.00142 0.00222
Cl18 0.00017 -0.00027 -0.00004
Cl19 -0.00006 0.00052 0.00068
Cl20 0.00027 0.00032 0.00041
Cl21 -0.00032 -0.00118 -0.00256
Cl22 0.00047 -0.00105 0.00013
Cl23 0.00086 -0.00031 0.00200
Cl24 -0.00216 -0.00190 0.00302
Cl25 -0.00146 0.00041 -0.00031
Cl26 0.00035 -0.00043 0.00066
Cl27 0.00013 0.00013 0.00074
Cl28 0.00048 -0.00158 0.00021
Cl29 -0.00116 -0.00019 0.00007
Cl30 0.00047 0.00117 0.00106
Cl31 -0.00148 0.00058 -0.00153
Cl32 -0.00026 0.00081 0.00014
Cl33 0.05630 -0.06894 -0.14927
Cl34 -0.00076 0.00110 0.00089
Cl35 0.00027 0.00349 0.00352
Cl36 -0.00036 -0.00180 0.00088
Br1 -0.04875 0.07606 -0.14000
Br2 0.00554 0.01580 -0.01465
Br3 -0.00021 0.00067 0.00038
Br4 0.00013 -0.00127 0.00049
Br5 0.00016 -0.00009 -0.00053
Br6 0.00050 -0.00098 -0.00006
Br7 0.00007 -0.00006 -0.00027
Br8 0.00013 -0.00013 -0.00054

Ti2 moved by 0.01500 0.00000 0.00000; energy -82653.095962
Na1 -0.00078 -0.00066 -0.00071
Na2 -0.00136 0.00008 -0.00050
Al1 0.00107 0.00197 0.00005
Al2 0.00354 0.00149 0.00211
Al3 0.00026 0.00234 -0.00204
Al4 0.00286 0.00143 -0.00117
Al5 0.00200 0.00047 0.00256
Al6 0.00117 0.00009 -0.00171
Ti1 0.00453 0.00005 0.00133
Ti2 -0.30420 0.01392 -0.00346
Ti3 0.00042 -0.00077 -0.00131
Ti4 0.00520 0.00123 -0.00005
Ti5 -0.00186 -0.00008 0.00001
Ti6 -0.00228 -0.00126 -0.00068
Cl1 -0.00112 -0.00019 -0.00053
Cl2 0.00017 -0.00013 0.00088
Cl3 0.03843 -0.03245 -0.05581
Cl4 0.00059 -0.00024 0.00138
Cl5 -0.00176 -0.00045 -0.00064
Cl6 -0.00110 -0.00026 0.00014
Cl7 0.00022 0.00028 0.00013
Cl8 0.00111 0.00017 0.00009
Cl9 -0.00043 -0.00207 -0.00071
Cl10 -0.00033 0.00061 0.00031
Cl11 -0.00243 0.00097 -0.00011
Cl12 -0.00011 0.00037 -0.00017
Cl13 0.04389 -0.03643 0.06307
Cl14 -0.00059 0.00036 -0.00093
Cl15 -0.00050 -0.00026 0.00076
Cl16 -0.00003 -0.00027 0.00050
Cl17 0.00012 0.00170 0.00148
Cl18 -0.00094 -0.00117 -0.00042
Cl19 -0.00034 0.00066 -0.00019
Cl20 0.00112 -0.00041 0.00122
Cl21 -0.00041 -0.00066 0.00039
Cl22 0.00022 -0.00099 0.00023
Cl23 0.00039 -0.00049 0.00140
Cl24 -0.00196 -0.00073 0.00020
Cl25 -0.00129 0.00036 -0.00064
Cl26 0.00028 -0.00067 0.00045
Cl27 0.00051 -0.00022 0.00098
Cl28 -0.00027 -0.00266 -0.00186
Cl29 0.00024 -0.00164 0.00021
Cl30 0.00009 0.00079 -0.00045
Cl31 -0.00029 -0.00086 -0.00027
Cl32 -0.00011 0.00064 0.00027
Cl33 -0.00025 0.00053 -0.00033
Cl34 -0.00040 0.00033 -0.00065
Cl35 0.00036 0.00194 0.00126
Cl36 -0.00152 -0.00183 -0.00009
Br1 -0.00046 0.00020 -0.00074
Br2 0.00019 -0.00074 -0.00092
Br3 0.18818 0.00310 -0.00346
Br4 0.02887 0.05215 0.00040
Br5 -0.00034 0.00028 -0.00085
Br6 0.00100 0.00007 0.00019
Br7 -0.00240 -0.00054 -0.00028
Br8 0.00276 0.00052 -0.00037

Ti2 moved by -0.01500 0.00000 0.00000; energy -82653.095889
Na1 0.00011 -0.00067 -0.00061
Na2 0.00085 0.00014 -0.00034
Al1 0.00040 0.00207 -0.00031
Al2 -0.00066 0.00001 0.00073
Al3 -0.00114 -0.00263 0.00321
Al4 0.00063 0.00012 -0.00282
Al5 -0.00149 0.00013 0.00221
Al6 -0.00197 0.00210 0.00225
Ti1 -0.00403 0.00067 -0.00033
Ti2 0.31958 -0.01326 0.00342
Ti3 0.00276 0.00078 -0.00005
Ti4 -0.00476 -0.00065 -0.00023
Ti5 0.00181 0.00021 0.00000
Ti6 0.00645 0.00028 0.00124
Cl1 0.00035 0.00031 0.00027
Cl2 0.00145 -0.00114 -0.00161
Cl3 -0.03977 0.03211 0.05493
Cl4 -0.00077 0.00173 -0.00148
Cl5 -0.00130 -0.00045 -0.00050
Cl6 -0.00137 0.00004 -0.00048
Cl7 0.00030 0.00019 -0.00104
Cl8 -0.00008 -0.00103 -0.00094
Cl9 -0.00029 -0.00207 -0.00048
Cl10 -0.00024 0.00041 0.00013
Cl11 0.00193 -0.00008 0.00092
Cl12 0.00008 0.00030 -0.00001
Cl13 -0.04507 0.03548 -0.06167
Cl14 -0.00157 0.00003 -0.00032
Cl15 0.00115 -0.00012 -0.00109
Cl16 0.00090 -0.00028 -0.00002
Cl17 0.00025 0.00167 0.00166
Cl18 0.00101 0.00006 -0.00052
Cl19 0.00101 0.00019 0.00029
Cl20 -0.00052 0.00083 -0.00137
Cl21 -0.00035 0.00015 0.00020
Cl22 0.00111 0.00060 0.00015
Cl23 0.00054 -0.00169 0.00077
Cl24 -0.00129 -0.00057 0.00042
Cl25 -0.00160 0.00036 -0.00093
Cl26 -0.00002 0.00036 -0.00101
Cl27 -0.00095 -0.00190 -0.00112
Cl28 0.00070 -0.00175 -0.00041
Cl29 -0.00148 -0.00002 -0.00026
Cl30 0.00073 0.00064 0.00010
Cl31 -0.00036 -0.00010 -0.00022
Cl32 -0.00083 -0.00103 0.00033
Cl33 0.00060 -0.00003 -0.00094
Cl34 0.00027 0.00031 -0.00082
Cl35 0.00040 0.00241 0.00173
Cl36 -0.00002 -0.00123 -0.00021
Br1 0.00003 -0.00028 -0.00004
Br2 -0.00030 0.00045 0.00058
Br3 -0.20160 -0.00279 0.00507
Br4 -0.03055 -0.05043 0.00094
Br5 0.00072 -0.00033 0.00067
Br6 -0.00154 0.00009 0.00020
Br7 0.00276 0.00049 0.00002
Br8 -0.00303 -0.00126 -0.00024

Ti2 moved by -0.00051 0.01499 0.00000; energy -82653.095828
Na1 -0.00015 0.00012 -0.00071
Na2 -0.00029 -0.00126 -0.00034
Al1 0.00088 0.00331 0.00011
Al2 0.00371 -0.00187 0.00378
Al3 0.00072 -0.00171 -0.00160
Al4 0.00038 -0.00180 -0.00295
Al5 -0.00097 0.00224 0.00210
Al6 -0.00087 0.00389 0.00371
Ti1 0.00002 -0.00033 -0.00272
Ti2 0.02023 -0.32598 0.00569
Ti3 0.00243 0.00272 0.00011
Ti4 0.00112 0.00275 0.00122
Ti5 -0.00010 0.01081 -0.00018
Ti6 0.00158 -0.00736 -0.00063
Cl1 -0.00123 0.00157 -0.00143
Cl2 0.00135 -0.00176 -0.00239
Cl3 -0.03371 0.06191 0.07659
Cl4 -0.00069 0.00198 0.00037
Cl5 -0.00144 -0.00092 -0.00013
Cl6 -0.00126 -0.00017 -0.00030
Cl7 0.00017 0.00024 -0.00150
Cl8 -0.00030 -0.00171 -0.00130
Cl9 -0.00055 -0.00266 -0.00088
Cl10 0.00024 -0.00014 0.00002
Cl11 0.00119 0.00094 -0.00003
Cl12 0.00006 -0.00001 -0.00005
Cl13 -0.03690 0.06191 -0.07899
Cl14 -0.00163 -0.00029 -0.00017
Cl15 0.00086 -0.00067 -0.00110
Cl16 0.00009 0.00156 -0.00057
Cl17 0.00031 0.00121 0.00145
Cl18 -0.00001 -0.00069 -0.00037
Cl19 0.00085 -0.00014 0.00021
Cl20 -0.00062 0.00071 0.00092
Cl21 0.00037 -0.00244 -0.00143
Cl22 0.00010 -0.00217 0.00018
Cl23 0.00028 -0.00254 0.00056
Cl24 -0.00166 0.00025 -0.00064
Cl25 -0.00135 0.00051 -0.00056
Cl26 0.00016 -0.00021 0.00039
Cl27 0.00149 0.00282 0.00223
Cl28 0.00103 -0.00094 0.00010
Cl29 -0.00204 0.00072 -0.00031
Cl30 0.00063 0.00110 0.00003
Cl31 0.00063 -0.00268 0.00168
Cl32 -0.00222 -0.00556 0.00041
Cl33 -0.00129 0.00042 0.00074
Cl34 0.00014 -0.00040 -0.00103
Cl35 0.00026 0.00304 0.00176
Cl36 -0.00054 -0.00160 -0.00058
Br1 0.00016 -0.00089 0.00096
Br2 -0.00069 0.00127 0.00022
Br3 -0.00132 0.01456 0.00031
Br4 0.05059 0.18471 -0.00191
Br5 0.00022 0.00023 -0.00045
Br6 -0.00039 -0.00013 0.00021
Br7 -0.00033 0.00119 0.00036
Br8 0.00020 0.00030 -0.00122

Ti2 moved by 0.00051 -0.01499 0.00000; energy -82653.095890
Na1 -0.00053 -0.00144 -0.00061
Na2 -0.00024 0.00146 -0.00050
Al1 0.00060 0.00073 -0.00035
Al2 -0.00073 0.00329 -0.00100
Al3 -0.00160 0.00151 0.00275
Al4 0.00312 0.00335 -0.00105
Al5 0.00153 -0.00161 0.00267
Al6 0.00007 -0.00170 -0.00317
Ti1 0.00050 0.00093 0.00370
Ti2 -0.02827 0.31411 -0.00483
Ti3 0.00073 -0.00272 -0.00149
Ti4 -0.00068 -0.00207 -0.00143
Ti5 -0.00002 -0.01067 0.00019
Ti6 0.00248 0.00629 0.00116
Cl1 0.00041 -0.00144 0.00114
Cl2 0.00028 0.00050 0.00166
Cl3 0.03443 -0.06173 -0.07913
Cl4 0.00051 -0.00051 -0.00042
Cl5 -0.00162 0.00001 -0.00101
Cl6 -0.00121 -0.00006 -0.00003
Cl7 0.00035 0.00024 0.00059
Cl8 0.00135 0.00087 0.00046
Cl9 -0.00018 -0.00149 -0.00032
Cl10 -0.00081 0.00115 0.00043
Cl11 -0.00167 -0.00001 0.00082
Cl12 -0.00009 0.00068 -0.00013
Cl13 0.03784 -0.06210 0.08170
Cl14 -0.00053 0.00068 -0.00109
Cl15 -0.00020 0.00023 0.00071
Cl16 0.00073 -0.00205 0.00111
Cl17 0.00005 0.00215 0.00168
Cl18 0.00006 -0.00044 -0.00057
Cl19 -0.00020 0.00099 -0.00012
Cl20 0.00123 -0.00032 -0.00105
Cl21 -0.00112 0.00190 0.00202
Cl22 0.00121 0.00174 0.00020
Cl23 0.00064 0.00036 0.00162
Cl24 -0.00161 -0.00156 0.00126
Cl25 -0.00153 0.00022 -0.00101
Cl26 0.00011 -0.00012 -0.00094
Cl27 -0.00189 -0.00489 -0.00230
Cl28 -0.00061 -0.00347 -0.00238
Cl29 0.00080 -0.00238 0.00027
Cl30 0.00018 0.00033 -0.00038
Cl31 -0.00127 0.00168 -0.00216
Cl32 0.00130 0.00522 0.00019
Cl33 0.00162 0.00011 -0.00197
Cl34 -0.00028 0.00104 -0.00045
Cl35 0.00051 0.00131 0.00123
Cl36 -0.00100 -0.00144 0.00029
Br1 -0.00059 0.00083 -0.00175
Br2 0.00056 -0.00147 -0.00055
Br3 0.00220 -0.01369 0.00101
Br4 -0.04737 -0.17233 0.00299
Br5 0.00016 -0.00028 0.00026
Br6 -0.00011 0.00029 0.00018
Br7 0.00068 -0.00128 -0.00064
Br8 -0.00041 -0.00100 0.00055

Ti2 moved by -0.00116 -0.00156 0.01487; energy -82653.095678
Na1 -0.00061 -0.00138 0.00061
Na2 -0.00097 0.00103 0.00247
Al1 0.00040 0.00175 0.00245
Al2 0.00397 0.00375 0.00340
Al3 -0.00212 -0.00266 0.00400
Al4 0.00319 0.00193 0.00342
Al5 0.00270 -0.00313 0.00277
Al6 -0.00012 0.00154 0.00148
Ti1 0.00061 -0.00255 -0.00092
Ti2 0.01460 0.04308 -0.34276
Ti3 0.00304 0.00198 0.00235
Ti4 0.00017 0.00064 -0.00402
Ti5 0.00014 -0.00123 -0.00167
Ti6 0.00331 -0.00370 0.00932
Cl1 -0.00149 -0.00100 0.00009
Cl2 0.00081 -0.00100 -0.00055
Cl3 -0.05432 0.07011 0.14350
Cl4 0.00100 0.00158 -0.00056
Cl5 -0.00156 0.00040 -0.00182
Cl6 -0.00165 0.00055 -0.00175
Cl7 0.00017 0.00020 -0.00124
Cl8 -0.00071 -0.00207 -0.00178
Cl9 -0.00048 -0.00213 -0.00140
Cl10 0.00022 0.00000 -0.00010
Cl11 -0.00018 0.00022 0.00076
Cl12 -0.00021 0.00060 -0.00096
Cl13 0.06476 -0.08481 0.16249
Cl14 -0.00133 0.00002 -0.00048
Cl15 0.00031 0.00092 0.00248
Cl16 -0.00054 -0.00198 0.00013
Cl17 0.00040 0.00148 0.00072
Cl18 0.00018 0.00028 -0.00046
Cl19 -0.00065 0.00161 -0.00051
Cl20 0.00163 0.00098 -0.00067
Cl21 -0.00070 0.00018 0.00135
Cl22 0.00056 -0.00081 0.00032
Cl23 0.00037 -0.00115 0.00091
Cl24 -0.00174 -0.00039 -0.00093
Cl25 -0.00230 0.00181 -0.00410
Cl26 -0.00020 0.00080 -0.00216
Cl27 -0.00059 -0.00082 -0.00102
Cl28 -0.00114 -0.00343 -0.00387
Cl29 -0.00026 -0.00089 -0.00144
Cl30 -0.00039 0.00131 -0.00199
Cl31 -0.00021 -0.00035 0.00046
Cl32 -0.00032 0.00027 0.00018
Cl33 -0.00030 0.00097 0.00087
Cl34 -0.00046 0.00120 0.00005
Cl35 0.00081 0.00141 0.00002
Cl36 -0.00140 -0.00224 -0.00042
Br1 -0.00042 0.00029 -0.00087
Br2 -0.00043 0.00157 0.00032
Br3 -0.01817 -0.00204 0.01542
Br4 -0.00833 -0.02539 0.01587
Br5 0.00105 -0.00086 0.00122
Br6 -0.00031 0.00011 0.00029
Br7 -0.00023 0.00101 0.00011
Br8 0.00033 0.00041 -0.00135

Ti2 moved by 0.00116 0.00156 -0.01487; energy -82653.095676
Na1 -0.00008 0.00004 -0.00194
Na2 0.00043 -0.00079 -0.00330
Al1 0.00108 0.00227 -0.00270
Al2 -0.00099 -0.00226 -0.00067
Al3 0.00122 0.00239 -0.00287
Al4 0.00036 -0.00033 -0.00738
Al5 -0.00212 0.00371 0.00197
Al6 -0.00066 0.00062 -0.00101
Ti1 -0.00007 0.00320 0.00198
Ti2 -0.02418 -0.03178 0.34227
Ti3 0.00010 -0.00200 -0.00372
Ti4 0.00031 -0.00002 0.00383
Ti5 -0.00023 0.00130 0.00168
Ti6 0.00077 0.00276 -0.00883
Cl1 0.00066 0.00110 -0.00034
Cl2 0.00079 -0.00025 -0.00014
Cl3 0.05741 -0.07519 -0.15009
Cl4 -0.00115 -0.00008 0.00050
Cl5 -0.00151 -0.00130 0.00068
Cl6 -0.00082 -0.00078 0.00140
Cl7 0.00035 0.00026 0.00035
Cl8 0.00176 0.00124 0.00094
Cl9 -0.00024 -0.00201 0.00021
Cl10 -0.00079 0.00102 0.00054
Cl11 -0.00034 0.00070 0.00002
Cl12 0.00018 0.00008 0.00077
Cl13 -0.06041 0.07908 -0.15468
Cl14 -0.00082 0.00039 -0.00078
Cl15 0.00031 -0.00134 -0.00285
Cl16 0.00137 0.00146 0.00043
Cl17 -0.00004 0.00189 0.00242
Cl18 -0.00012 -0.00139 -0.00047
Cl19 0.00130 -0.00074 0.00061
Cl20 -0.00101 -0.00056 0.00056
Cl21 -0.00006 -0.00069 -0.00076
Cl22 0.00076 0.00040 0.00006
Cl23 0.00056 -0.00101 0.00127
Cl24 -0.00154 -0.00093 0.00158
Cl25 -0.00059 -0.00109 0.00254
Cl26 0.00046 -0.00111 0.00161
Cl27 0.00017 -0.00132 0.00089
Cl28 0.00153 -0.00101 0.00154
Cl29 -0.00096 -0.00080 0.00141
Cl30 0.00119 0.00012 0.00163
Cl31 -0.00044 -0.00060 -0.00095
Cl32 -0.00060 -0.00059 0.00042
Cl33 0.00068 -0.00045 -0.00214
Cl34 0.00032 -0.00055 -0.00150
Cl35 -0.00005 0.00292 0.00296
Cl36 -0.00015 -0.00080 0.00014
Br1 -0.00002 -0.00035 0.00006
Br2 0.00033 -0.00181 -0.00068
Br3 0.01882 0.00240 -0.01424
Br4 0.00754 0.02595 -0.01424
Br5 -0.00069 0.00083 -0.00144
Br6 -0.00021 0.00006 0.00011
Br7 0.00056 -0.00110 -0.00040
Br8 -0.00054 -0.00113 0.00073

Ti3 moved by 0.01500 0.00000 0.00000; energy -82653.095560
Na1 -0.00422 -0.00134 0.00131
Na2 -0.00086 -0.00034 -0.00136
Al1 0.00913 0.00163 -0.00186
Al2 0.00214 0.00116 0.00087
Al3 0.00018 -0.00108 0.00205
Al4 0.00370 -0.00090 -0.00327
Al5 0.00116 0.00004 0.00274
Al6 -0.00009 0.00313 0.00010
Ti1 0.00314 0.00180 0.00009
Ti2 -0.00135 0.00056 0.00175
Ti3 -0.36186 -0.00431 0.00843
Ti4 0.00405 -0.00107 -0.00003
Ti5 -0.00471 -0.00044 0.00169
Ti6 -0.00044 -0.00108 -0.00001
Cl1 -0.00074 0.00004 0.00009
Cl2 0.00082 -0.00091 -0.00033
Cl3 0.00027 -0.00051 -0.00122
Cl4 -0.00004 0.00136 -0.00018
Cl5 -0.00237 -0.00046 -0.00042
Cl6 0.04575 -0.02970 0.05584
Cl7 0.00089 -0.00083 0.00012
Cl8 0.06047 0.06691 0.05448
Cl9 -0.00148 -0.00269 0.00046
Cl10 0.12138 -0.10230 -0.04083
Cl11 -0.00227 -0.00014 0.00071
Cl12 -0.00340 0.00144 -0.00121
Cl13 -0.00030 0.00002 -0.00017
Cl14 0.13446 0.07057 -0.08060
Cl15 0.00007 -0.00008 0.00002
Cl16 0.00028 -0.00027 0.00042
Cl17 -0.00127 0.00133 0.00352
Cl18 -0.00028 -0.00047 -0.00061
Cl19 0.00004 0.00041 0.00019
Cl20 0.00028 0.00030 -0.00037
Cl21 0.00116 -0.00112 -0.00172
Cl22 0.00006 0.00002 0.00041
Cl23 0.00031 -0.00219 0.00032
Cl24 -0.00213 -0.00084 0.00089
Cl25 -0.00104 0.00027 -0.00046
Cl26 -0.00032 0.00084 -0.00159
Cl27 0.00034 -0.00021 0.00043
Cl28 0.00025 -0.00170 -0.00056
Cl29 -0.00001 -0.00124 -0.00015
Cl30 -0.00014 0.00111 -0.00029
Cl31 -0.00023 -0.00051 -0.00034
Cl32 -0.00015 0.00106 -0.00027
Cl33 -0.00005 0.00032 -0.00026
Cl34 -0.00022 0.00038 -0.00080
Cl35 -0.00065 0.00339 0.00206
Cl36 -0.00102 -0.00197 -0.00007
Br1 -0.00007 -0.00015 -0.00045
Br2 -0.00034 -0.00100 -0.00017
Br3 0.00069 0.00034 0.00069
Br4 -0.00048 0.00030 0.00065
Br5 -0.00037 0.00072 -0.00096
Br6 0.00255 0.00017 0.00056
Br7 -0.00137 0.00015 0.00030
Br8 0.00060 0.00005 -0.00069

Ti3 moved by -0.01500 0.00000 0.00000; energy -82653.095505
Na1 0.00349 0.00001 -0.00261
Na2 0.00033 0.00056 0.00052
Al1 -0.00763 0.00243 0.00152
Al2 0.00081 0.00031 0.00191
Al3 -0.00105 0.00082 -0.00088
Al4 -0.00018 0.00246 -0.00072
Al5 -0.00061 0.00057 0.00202
Al6 -0.00069 -0.00094 0.00041
Ti1 -0.00260 -0.00118 0.00094
Ti2 0.00099 -0.00106 -0.00121
Ti3 0.36646 0.01234 -0.01297
Ti4 -0.00361 0.00172 -0.00018
Ti5 0.00463 0.00062 -0.00167
Ti6 0.00453 0.00006 0.00053
Cl1 -0.00006 0.00008 -0.00035
Cl2 0.00079 -0.00035 -0.00038
Cl3 -0.00085 0.00080 0.00140
Cl4 -0.00014 0.00012 0.00011
Cl5 -0.00070 -0.00046 -0.00070
Cl6 -0.04810 0.03006 -0.05760
Cl7 -0.00036 0.00130 -0.00101
Cl8 -0.05926 -0.06596 -0.05363
Cl9 0.00077 -0.00145 -0.00163
Cl10 -0.11805 0.09759 0.03911
Cl11 0.00176 0.00106 0.00008
Cl12 0.00336 -0.00080 0.00109
Cl13 -0.00015 -0.00018 0.00023
Cl14 -0.14220 -0.07482 0.08443
Cl15 0.00058 -0.00035 -0.00040
Cl16 0.00056 -0.00024 0.00011
Cl17 0.00162 0.00200 -0.00033
Cl18 0.00033 -0.00065 -0.00032
Cl19 0.00062 0.00044 -0.00009
Cl20 0.00032 0.00010 0.00025
Cl21 -0.00191 0.00059 0.00225
Cl22 0.00126 -0.00044 -0.00004
Cl23 0.00062 0.00001 0.00184
Cl24 -0.00114 -0.00047 -0.00026
Cl25 -0.00185 0.00045 -0.00110
Cl26 0.00058 -0.00115 0.00103
Cl27 -0.00076 -0.00189 -0.00056
Cl28 0.00017 -0.00271 -0.00173
Cl29 -0.00123 -0.00043 0.00012
Cl30 0.00095 0.00032 -0.00007
Cl31 -0.00041 -0.00046 -0.00015
Cl32 -0.00078 -0.00146 0.00087
Cl33 0.00040 0.00020 -0.00099
Cl34 0.00008 0.00026 -0.00067
Cl35 0.00142 0.00096 0.00092
Cl36 -0.00053 -0.00108 -0.00022
Br1 -0.00037 0.00010 -0.00036
Br2 0.00024 0.00079 -0.00018
Br3 -0.00075 0.00023 0.00066
Br4 -0.00036 0.00090 0.00069
Br5 0.00074 -0.00076 0.00076
Br6 -0.00307 -0.00001 -0.00018
Br7 0.00172 -0.00026 -0.00061
Br8 -0.00083 -0.00077 0.00003

Ti3 moved by -0.00051 0.01499 0.00000; energy -82653.095581
Na1 0.00199 -0.00037 -0.00451
Na2 -0.00002 0.00133 0.00067
Al1 0.00048 -0.00772 0.00139
Al2 0.00121 0.00092 0.00222
Al3 -0.00087 0.00160 -0.00110
Al4 0.00023 0.00457 -0.00077
Al5 0.00028 0.00034 0.00119
Al6 0.00006 -0.00264 0.00216
Ti1 0.00126 0.00351 -0.00306
Ti2 -0.00092 0.00242 0.00247
Ti3 0.00214 -0.35778 -0.01642
Ti4 -0.00062 -0.00233 0.00224
Ti5 -0.00039 -0.00689 -0.00366
Ti6 0.00201 0.00761 0.00110
Cl1 -0.00016 -0.00001 -0.00040
Cl2 0.00081 -0.00035 -0.00086
Cl3 0.00059 -0.00102 -0.00184
Cl4 -0.00021 -0.00033 0.00003
Cl5 -0.00158 0.00014 -0.00033
Cl6 -0.03608 0.05128 -0.06706
Cl7 -0.00051 0.00195 -0.00228
Cl8 0.06731 0.12375 0.08754
Cl9 0.00003 0.00040 -0.00144
Cl10 -0.10173 0.12146 0.04074
Cl11 -0.00066 0.00023 0.00057
Cl12 0.00163 0.00334 -0.00177
Cl13 -0.00028 -0.00007 -0.00018
Cl14 0.06716 0.06024 -0.04531
Cl15 0.00073 -0.00088 -0.00126
Cl16 0.00053 -0.00050 -0.00003
Cl17 -0.00284 0.00472 0.00323
Cl18 0.00017 -0.00070 -0.00029
Cl19 0.00028 0.00049 0.00034
Cl20 0.00030 0.00005 0.00027
Cl21 -0.00164 0.00222 0.00451
Cl22 0.00068 0.00225 0.00006
Cl23 0.00066 0.00088 0.00200
Cl24 -0.00142 -0.00075 -0.00009
Cl25 -0.00097 -0.00082 0.00034
Cl26 0.00065 -0.00108 0.00096
Cl27 -0.00164 -0.00409 -0.00213
Cl28 -0.00002 -0.00333 -0.00186
Cl29 0.00148 -0.00336 -0.00078
Cl30 0.00095 -0.00046 0.00012
Cl31 -0.00020 -0.00051 0.00027
Cl32 0.00059 0.00381 -0.00048
Cl33 -0.00027 0.00078 0.00044
Cl34 -0.00014 0.00057 -0.00038
Cl35 0.00135 0.00034 0.00075
Cl36 -0.00090 -0.00125 -0.00039
Br1 0.00025 -0.00130 0.00186
Br2 -0.00064 -0.00199 -0.00020
Br3 0.00035 0.00026 0.00070
Br4 -0.00081 -0.00076 0.00066
Br5 -0.00069 0.00038 -0.00136
Br6 0.00009 0.00010 0.00055
Br7 0.00118 0.00061 0.00044
Br8 -0.00134 -0.00129 0.00043

Ti3 moved by 0.00051 -0.01499 0.00000; energy -82653.095580
Na1 -0.00271 -0.00097 0.00321
Na2 -0.00051 -0.00111 -0.00152
Al1 0.00102 0.01172 -0.00163
Al2 0.00174 0.00056 0.00056
Al3 0.00000 -0.00186 0.00225
Al4 0.00330 -0.00301 -0.00322
Al5 0.00028 0.00025 0.00358
Al6 -0.00086 0.00485 -0.00166
Ti1 -0.00072 -0.00284 0.00406
Ti2 0.00055 -0.00290 -0.00189
Ti3 -0.00626 0.35795 0.01346
Ti4 0.00106 0.00293 -0.00246
Ti5 0.00026 0.00704 0.00369
Ti6 0.00206 -0.00860 -0.00057
Cl1 -0.00064 0.00012 0.00014
Cl2 0.00081 -0.00091 0.00015
Cl3 -0.00116 0.00130 0.00199
Cl4 0.00003 0.00182 -0.00009
Cl5 -0.00149 -0.00104 -0.00081
Cl6 0.03286 -0.05135 0.06468
Cl7 0.00103 -0.00150 0.00141
Cl8 -0.06243 -0.12054 -0.08367
Cl9 -0.00075 -0.00455 0.00025
Cl10 0.10721 -0.12463 -0.04266
Cl11 0.00015 0.00068 0.00023
Cl12 -0.00168 -0.00266 0.00159
Cl13 -0.00016 -0.00008 0.00023
Cl14 -0.07111 -0.05996 0.04536
Cl15 -0.00008 0.00046 0.00088
Cl16 0.00031 -0.00001 0.00057
Cl17 0.00317 -0.00134 -0.00006
Cl18 -0.00011 -0.00042 -0.00065
Cl19 0.00037 0.00037 -0.00025
Cl20 0.00030 0.00036 -0.00039
Cl21 0.00089 -0.00275 -0.00400
Cl22 0.00064 -0.00264 0.00032
Cl23 0.00026 -0.00307 0.00016
Cl24 -0.00185 -0.00056 0.00073
Cl25 -0.00192 0.00154 -0.00190
Cl26 -0.00039 0.00077 -0.00152
Cl27 0.00122 0.00199 0.00200
Cl28 0.00043 -0.00109 -0.00043
Cl29 -0.00271 0.00168 0.00074
Cl30 -0.00015 0.00189 -0.00047
Cl31 -0.00044 -0.00046 -0.00076
Cl32 -0.00151 -0.00418 0.00107
Cl33 0.00062 -0.00026 -0.00169
Cl34 0.00000 0.00007 -0.00109
Cl35 -0.00059 0.00401 0.00224
Cl36 -0.00065 -0.00181 0.00010
Br1 -0.00069 0.00123 -0.00265
Br2 0.00054 0.00175 -0.00015
Br3 -0.00040 0.00031 0.00065
Br4 -0.00004 0.00195 0.00068
Br5 0.00105 -0.00042 0.00115
Br6 -0.00058 0.00006 -0.00015
Br7 -0.00081 -0.00071 -0.00074
Br8 0.00112 0.00057 -0.00108

Ti3 moved by -0.00116 -0.00156 0.01487; energy -82653.095695
Na1 -0.00431 -0.00367 0.00670
Na2 -0.00066 0.00102 -0.00024
Al1 -0.00176 0.00295 0.00029
Al2 0.00173 0.00229 0.00335
Al3 0.00027 -0.00131 0.00601
Al4 0.00121 0.00147 -0.00260
Al5 0.00062 -0.00079 0.00795
Al6 0.00059 0.00299 0.00603
Ti1 -0.00167 -0.00093 0.00108
Ti2 -0.00064 0.00017 0.00298
Ti3 0.04535 0.02140 -0.33805
Ti4 -0.00286 0.00333 0.00076
Ti5 -0.00060 0.00051 0.01050
Ti6 0.00221 -0.00053 -0.00314
Cl1 -0.00028 -0.00016 -0.00063
Cl2 0.00124 -0.00137 -0.00258
Cl3 0.00033 -0.00065 -0.00116
Cl4 -0.00009 0.00142 -0.00085
Cl5 -0.00139 0.00038 -0.00251
Cl6 0.05803 -0.06472 0.13933
Cl7 0.00014 -0.00050 -0.00283
Cl8 0.04434 0.07041 0.07463
Cl9 0.00090 -0.00246 -0.00120
Cl10 -0.03894 0.03528 0.03150
Cl11 0.00122 0.00088 0.00021
Cl12 0.00007 -0.00085 0.00136
Cl13 -0.00066 0.00040 -0.00120
Cl14 -0.10604 -0.06188 0.08494
Cl15 0.00099 -0.00120 -0.00187
Cl16 0.00057 -0.00076 -0.00077
Cl17 0.00297 0.00267 0.00171
Cl18 -0.00023 -0.00030 -0.00127
Cl19 0.00034 0.00080 -0.00119
Cl20 0.00061 -0.00012 -0.00207
Cl21 0.00048 -0.00113 -0.00577
Cl22 0.00035 -0.00112 -0.00016
Cl23 0.00003 -0.00239 -0.00133
Cl24 -0.00166 -0.00076 0.00009
Cl25 -0.00101 -0.00032 0.00098
Cl26 -0.00094 0.00181 -0.00364
Cl27 0.00007 -0.00062 0.00058
Cl28 0.00028 -0.00223 -0.00111
Cl29 -0.00089 -0.00062 0.00036
Cl30 0.00064 0.00058 0.00033
Cl31 -0.00162 0.00112 -0.00371
Cl32 -0.00071 -0.00056 -0.00050
Cl33 0.00032 0.00030 -0.00113
Cl34 0.00014 -0.00014 -0.00279
Cl35 0.00070 0.00172 0.00169
Cl36 -0.00163 -0.00241 -0.00068
Br1 -0.00017 0.00023 -0.00048
Br2 0.00012 0.00054 -0.00020
Br3 0.00023 0.00024 0.00064
Br4 -0.00039 0.00053 0.00065
Br5 0.00035 -0.00093 0.00095
Br6 0.00036 0.00022 -0.00027
Br7 0.00200 0.00034 0.00014
Br8 -0.00081 -0.00061 0.00022

Ti3 moved by 0.00116 0.00156 -0.01487; energy -82653.095693
Na1 0.00367 0.00238 -0.00809
Na2 0.00014 -0.00080 -0.00058
Al1 0.00325 0.00103 -0.00051
Al2 0.00121 -0.00083 -0.00056
Al3 -0.00116 0.00108 -0.00489
Al4 0.00228 0.00013 -0.00135
Al5 -0.00007 0.00140 -0.00320
Al6 -0.00140 -0.00085 -0.00553
Ti1 0.00219 0.00157 -0.00012
Ti2 0.00028 -0.00067 -0.00245
Ti3 -0.03404 -0.02597 0.34196
Ti4 0.00330 -0.00271 -0.00101
Ti5 0.00048 -0.00031 -0.01039
Ti6 0.00189 -0.00044 0.00369
Cl1 -0.00052 0.00028 0.00037
Cl2 0.00037 0.00013 0.00188
Cl3 -0.00092 0.00095 0.00135
Cl4 -0.00009 0.00004 0.00079
Cl5 -0.00167 -0.00128 0.00137
Cl6 -0.06508 0.06906 -0.14707
Cl7 0.00037 0.00099 0.00194
Cl8 -0.04203 -0.06874 -0.07497
Cl9 -0.00164 -0.00166 -0.00001
Cl10 0.03831 -0.03439 -0.03067
Cl11 -0.00171 0.00005 0.00058
Cl12 -0.00006 0.00154 -0.00155
Cl13 0.00022 -0.00056 0.00127
Cl14 0.09911 0.05982 -0.08479
Cl15 -0.00034 0.00078 0.00151
Cl16 0.00028 0.00025 0.00131
Cl17 -0.00268 0.00069 0.00144
Cl18 0.00029 -0.00082 0.00034
Cl19 0.00031 0.00005 0.00129
Cl20 -0.00001 0.00052 0.00196
Cl21 -0.00126 0.00063 0.00619
Cl22 0.00098 0.00071 0.00054
Cl23 0.00090 0.00024 0.00352
Cl24 -0.00160 -0.00055 0.00053
Cl25 -0.00188 0.00104 -0.00254
Cl26 0.00121 -0.00215 0.00311
Cl27 -0.00050 -0.00150 -0.00071
Cl28 0.00013 -0.00219 -0.00120
Cl29 -0.00034 -0.00106 -0.00040
Cl30 0.00017 0.00084 -0.00068
Cl31 0.00097 -0.00208 0.00320
Cl32 -0.00022 0.00015 0.00109
Cl33 0.00002 0.00023 -0.00010
Cl34 -0.00028 0.00078 0.00132
Cl35 0.00007 0.00260 0.00128
Cl36 0.00009 -0.00062 0.00039
Br1 -0.00027 -0.00031 -0.00029
Br2 -0.00022 -0.00076 -0.00015
Br3 -0.00029 0.00034 0.00071
Br4 -0.00045 0.00066 0.00069
Br5 0.00003 0.00088 -0.00114
Br6 -0.00085 -0.00006 0.00066
Br7 -0.00165 -0.00044 -0.00043
Br8 0.00058 -0.00011 -0.00087

Ti4 moved by 0.01500 0.00000 0.00000; energy -82653.095929
Na1 0.00013 -0.00058 -0.00067
Na2 -0.00004 0.00012 -0.00049
Al1 0.00103 0.00282 0.00051
Al2 0.00205 0.00030 0.00077
Al3 -0.00291 0.00108 0.00160
Al4 0.00263 0.00029 -0.00150
Al5 0.00104 0.00054 0.00087
Al6 -0.00103 0.00101 0.00036
Ti1 -0.00186 0.00034 0.00029
Ti2 0.00482 0.00085 0.00074
Ti3 0.00542 -0.00074 -0.00361
Ti4 -0.31429 -0.00532 0.00954
Ti5 0.00567 0.00094 0.00045
Ti6 0.00505 0.00027 -0.00113
Cl1 -0.00069 0.00013 -0.00008
Cl2 0.00098 -0.00060 -0.00055
Cl3 -0.00103 -0.00004 0.00081
Cl4 0.00016 0.00053 -0.00018
Cl5 -0.00163 -0.00056 -0.00031
Cl6 -0.00135 -0.00028 0.00062
Cl7 0.00033 0.00024 -0.00039
Cl8 -0.00010 -0.00031 -0.00023
Cl9 -0.00055 -0.00230 -0.00072
Cl10 -0.00117 0.00130 0.00064
Cl11 0.00128 0.00042 0.00041
Cl12 0.00003 0.00001 -0.00029
Cl13 -0.00095 0.00034 -0.00085
Cl14 -0.00288 0.00036 0.00069
Cl15 0.04094 -0.03385 -0.05617
Cl16 0.00010 -0.00006 0.00074
Cl17 -0.00015 0.00141 0.00129
Cl18 0.00089 -0.00058 -0.00020
Cl19 -0.00016 0.00039 0.00021
Cl20 0.00144 -0.00081 -0.00127
Cl21 -0.00103 0.00008 0.00082
Cl22 0.03737 0.06137 0.00021
Cl23 0.00060 -0.00103 0.00107
Cl24 -0.00171 -0.00053 0.00027
Cl25 -0.00141 0.00009 -0.00018
Cl26 0.00037 -0.00027 -0.00072
Cl27 -0.00047 -0.00155 -0.00045
Cl28 -0.00003 -0.00218 -0.00124
Cl29 -0.00141 -0.00006 0.00042
Cl30 -0.00006 0.00114 -0.00063
Cl31 -0.00081 -0.00020 -0.00082
Cl32 -0.00124 -0.00177 -0.00008
Cl33 0.00019 -0.00006 -0.00061
Cl34 -0.00032 0.00009 -0.00004
Cl35 0.00007 0.00233 0.00148
Cl36 -0.00050 -0.00129 -0.00005
Br1 -0.00015 -0.00036 -0.00031
Br2 0.00026 0.00015 -0.00007
Br3 -0.00239 -0.00033 0.00050
Br4 -0.00079 -0.00018 0.00069
Br5 0.03453 -0.02580 0.04692
Br6 -0.00322 0.00018 -0.00009
Br7 0.20087 0.00315 0.00098
Br8 -0.00204 -0.00064 0.00004

Ti4 moved by -0.01500 0.00000 0.00000; energy -82653.096001
Na1 -0.00081 -0.00074 -0.00065
Na2 -0.00049 0.00010 -0.00035
Al1 0.00046 0.00122 -0.00074
Al2 0.00091 0.00116 0.00200
Al3 0.00199 -0.00131 -0.00045
Al4 0.00091 0.00127 -0.00247
Al5 -0.00046 0.00007 0.00387
Al6 0.00023 0.00116 0.00015
Ti1 0.00234 0.00031 0.00071
Ti2 -0.00514 -0.00129 -0.00012
Ti3 -0.00225 0.00067 0.00216
Ti4 0.29891 0.00535 -0.01004
Ti5 -0.00571 -0.00090 -0.00044
Ti6 -0.00094 -0.00124 0.00164
Cl1 -0.00012 -0.00001 -0.00018
Cl2 0.00064 -0.00065 -0.00017
Cl3 0.00045 0.00029 -0.00068
Cl4 -0.00033 0.00094 0.00011
Cl5 -0.00143 -0.00034 -0.00083
Cl6 -0.00112 0.00005 -0.00094
Cl7 0.00019 0.00023 -0.00051
Cl8 0.00115 -0.00049 -0.00057
Cl9 -0.00018 -0.00185 -0.00048
Cl10 0.00058 -0.00026 -0.00018
Cl11 -0.00175 0.00050 0.00039
Cl12 -0.00007 0.00066 0.00011
Cl13 0.00050 -0.00049 0.00089
Cl14 0.00071 0.00006 -0.00194
Cl15 -0.03947 0.03407 0.05685
Cl16 0.00073 -0.00045 -0.00019
Cl17 0.00050 0.00195 0.00184
Cl18 -0.00082 -0.00055 -0.00072
Cl19 0.00080 0.00046 -0.00012
Cl20 -0.00082 0.00120 0.00112
Cl21 0.00027 -0.00058 -0.00021
Cl22 -0.03508 -0.06253 0.00017
Cl23 0.00033 -0.00115 0.00111
Cl24 -0.00156 -0.00078 0.00036
Cl25 -0.00148 0.00063 -0.00138
Cl26 -0.00010 -0.00006 0.00016
Cl27 0.00004 -0.00057 0.00033
Cl28 0.00044 -0.00223 -0.00105
Cl29 0.00018 -0.00162 -0.00045
Cl30 0.00085 0.00031 0.00027
Cl31 0.00016 -0.00076 0.00032
Cl32 0.00033 0.00147 0.00066
Cl33 0.00016 0.00058 -0.00064
Cl34 0.00017 0.00056 -0.00142
Cl35 0.00068 0.00201 0.00151
Cl36 -0.00104 -0.00175 -0.00023
Br1 -0.00029 0.00028 -0.00048
Br2 -0.00034 -0.00036 -0.00028
Br3 0.00230 0.00087 0.00083
Br4 -0.00006 0.00135 0.00065
Br5 -0.03339 0.02615 -0.04781
Br6 0.00268 0.00002 0.00047
Br7 -0.18722 -0.00293 -0.00128
Br8 0.00178 -0.00011 -0.00067

Ti4 moved by -0.00051 0.01499 0.00000; energy -82653.095698
Na1 -0.00066 -0.00125 -0.00085
Na2 -0.00023 0.00059 -0.00039
Al1 0.00243 -0.00107 -0.00001
Al2 0.00110 0.00260 0.00227
Al3 0.00060 -0.00096 0.00097
Al4 0.00096 0.00229 -0.00247
Al5 0.00094 -0.00420 0.00106
Al6 -0.00014 0.00198 0.00000
Ti1 0.00000 0.01067 0.00040
Ti2 0.00059 0.00214 0.00092
Ti3 0.00006 -0.00262 0.00207
Ti4 0.00962 -0.34025 -0.01549
Ti5 0.00089 -0.00083 -0.00366
Ti6 0.00281 0.00233 -0.00003
Cl1 -0.00016 -0.00030 -0.00025
Cl2 0.00079 -0.00103 -0.00032
Cl3 0.00014 -0.00017 -0.00053
Cl4 -0.00018 0.00084 -0.00018
Cl5 -0.00171 -0.00010 -0.00012
Cl6 -0.00154 0.00051 -0.00145
Cl7 0.00031 -0.00007 -0.00037
Cl8 0.00079 0.00032 0.00003
Cl9 -0.00048 -0.00151 -0.00052
Cl10 -0.00020 0.00054 -0.00010
Cl11 -0.00015 0.00008 0.00040
Cl12 -0.00075 0.00158 -0.00096
Cl13 0.00010 -0.00017 0.00000
Cl14 0.00042 0.00176 -0.00169
Cl15 -0.03544 0.06569 0.08260
Cl16 0.00073 -0.00094 -0.00042
Cl17 0.00010 0.00312 0.00267
Cl18 -0.00005 0.00072 -0.00054
Cl19 0.00005 0.00106 0.00037
Cl20 -0.00027 0.00092 0.00004
Cl21 -0.00188 -0.00020 0.00161
Cl22 0.05858 0.20185 0.00084
Cl23 0.00039 -0.00138 0.00128
Cl24 -0.00160 -0.00099 0.00047
Cl25 -0.00120 -0.00005 -0.00014
Cl26 -0.00006 0.00015 -0.00035
Cl27 -0.00081 -0.00229 -0.00089
Cl28 0.00030 -0.00247 -0.00111
Cl29 -0.00032 -0.00125 -0.00018
Cl30 0.00089 0.00014 0.00024
Cl31 0.00016 -0.00146 0.00138
Cl32 -0.00114 0.00176 0.00073
Cl33 0.00098 -0.00202 -0.00267
Cl34 -0.00112 0.00329 0.00071
Cl35 0.00064 0.00153 0.00133
Cl36 -0.00108 -0.00226 -0.00029
Br1 0.00075 -0.00226 0.00214
Br2 -0.00200 -0.00439 -0.00044
Br3 -0.00074 0.00154 0.00124
Br4 -0.00095 -0.00125 0.00069
Br5 -0.02768 0.05258 -0.06929
Br6 0.00018 0.00124 -0.00080
Br7 -0.00361 0.01418 0.00015
Br8 -0.00027 -0.00025 -0.00009

Ti4 moved by 0.00051 -0.01499 0.00000; energy -82653.095623
Na1 -0.00001 -0.00007 -0.00047
Na2 -0.00030 -0.00037 -0.00045
Al1 -0.00097 0.00514 -0.00023
Al2 0.00184 -0.00114 0.00052
Al3 -0.00148 0.00069 0.00016
Al4 0.00256 -0.00073 -0.00151
Al5 -0.00040 0.00485 0.00372
Al6 -0.00064 0.00019 0.00052
Ti1 0.00058 -0.01004 0.00061
Ti2 -0.00094 -0.00267 -0.00037
Ti3 0.00311 0.00268 -0.00344
Ti4 -0.00068 0.35419 0.01450
Ti5 -0.00099 0.00102 0.00370
Ti6 0.00127 -0.00335 0.00056
Cl1 -0.00063 0.00043 -0.00001
Cl2 0.00082 -0.00022 -0.00039
Cl3 -0.00073 0.00047 0.00071
Cl4 0.00000 0.00064 0.00012
Cl5 -0.00135 -0.00081 -0.00103
Cl6 -0.00093 -0.00074 0.00112
Cl7 0.00021 0.00054 -0.00053
Cl8 0.00027 -0.00120 -0.00089
Cl9 -0.00024 -0.00264 -0.00068
Cl10 -0.00036 0.00046 0.00054
Cl11 -0.00039 0.00083 0.00040
Cl12 0.00072 -0.00092 0.00079
Cl13 -0.00055 0.00003 0.00005
Cl14 -0.00261 -0.00138 0.00044
Cl15 0.03463 -0.06576 -0.07993
Cl16 0.00011 0.00043 0.00096
Cl17 0.00026 0.00023 0.00045
Cl18 0.00011 -0.00185 -0.00039
Cl19 0.00061 -0.00021 -0.00028
Cl20 0.00086 -0.00051 -0.00015
Cl21 0.00115 -0.00032 -0.00105
Cl22 -0.06240 -0.21561 -0.00052
Cl23 0.00053 -0.00080 0.00089
Cl24 -0.00166 -0.00031 0.00016
Cl25 -0.00169 0.00078 -0.00142
Cl26 0.00032 -0.00047 -0.00019
Cl27 0.00040 0.00019 0.00078
Cl28 0.00011 -0.00194 -0.00118
Cl29 -0.00092 -0.00042 0.00014
Cl30 -0.00008 0.00130 -0.00059
Cl31 -0.00081 0.00049 -0.00187
Cl32 0.00025 -0.00218 -0.00014
Cl33 -0.00064 0.00257 0.00143
Cl34 0.00100 -0.00268 -0.00223
Cl35 0.00012 0.00281 0.00166
Cl36 -0.00046 -0.00079 0.00000
Br1 -0.00120 0.00223 -0.00293
Br2 0.00190 0.00413 0.00008
Br3 0.00066 -0.00097 0.00012
Br4 0.00011 0.00246 0.00065
Br5 0.02705 -0.05258 0.06691
Br6 -0.00072 -0.00109 0.00120
Br7 0.00306 -0.01454 -0.00044
Br8 0.00005 -0.00046 -0.00057

Ti4 moved by -0.00116 -0.00156 0.01487; energy -82653.095849
Na1 0.00002 -0.00094 0.00112
Na2 -0.00022 0.00014 0.00072
Al1 -0.00036 0.00322 0.00531
Al2 0.00081 0.00143 0.00467
Al3 0.00135 0.00070 0.00529
Al4 0.00271 -0.00071 0.00182
Al5 -0.00134 -0.00075 0.00980
Al6 -0.00002 0.00060 0.00190
Ti1 0.00025 -0.00104 -0.00092
Ti2 -0.00058 0.00074 -0.00361
Ti3 0.00150 0.00266 0.00042
Ti4 0.03833 0.01677 -0.31956
Ti5 -0.00026 -0.00336 -0.00147
Ti6 0.00214 -0.00399 0.00040
Cl1 0.00000 -0.00003 -0.00073
Cl2 0.00082 -0.00072 -0.00081
Cl3 -0.00012 0.00098 0.00259
Cl4 -0.00049 0.00001 -0.00087
Cl5 -0.00091 0.00085 -0.00361
Cl6 -0.00130 -0.00003 -0.00080
Cl7 0.00003 0.00050 -0.00139
Cl8 -0.00009 -0.00171 -0.00133
Cl9 -0.00071 -0.00267 -0.00203
Cl10 0.00032 -0.00021 0.00010
Cl11 -0.00009 0.00049 0.00062
Cl12 -0.00025 -0.00009 -0.00192
Cl13 0.00102 -0.00122 0.00145
Cl14 -0.00128 -0.00019 -0.00033
Cl15 -0.05769 0.07829 0.14869
Cl16 0.00108 -0.00098 -0.00128
Cl17 0.00021 0.00061 -0.00044
Cl18 -0.00056 -0.00041 -0.00156
Cl19 0.00138 0.00069 -0.00127
Cl20 -0.00017 -0.00012 -0.00173
Cl21 -0.00087 0.00044 0.00194
Cl22 -0.00901 -0.02730 0.01707
Cl23 0.00032 -0.00084 0.00060
Cl24 -0.00136 0.00019 -0.00145
Cl25 -0.00193 0.00107 -0.00219
Cl26 -0.00043 0.00036 -0.00221
Cl27 0.00055 0.00022 0.00092
Cl28 -0.00027 -0.00239 -0.00235
Cl29 -0.00166 0.00028 0.00054
Cl30 -0.00060 0.00188 -0.00186
Cl31 -0.00041 -0.00021 -0.00059
Cl32 -0.00004 0.00216 0.00054
Cl33 -0.00024 0.00095 0.00064
Cl34 0.00081 0.00044 -0.00351
Cl35 0.00032 0.00236 0.00085
Cl36 -0.00092 -0.00177 -0.00055
Br1 -0.00025 0.00001 -0.00005
Br2 0.00027 0.00056 -0.00072
Br3 -0.00056 0.00142 0.00100
Br4 -0.00058 -0.00025 0.00078
Br5 0.04545 -0.06640 0.13683
Br6 0.00021 -0.00048 0.00054
Br7 -0.01452 -0.00154 0.01490
Br8 0.00007 -0.00073 -0.00088

Ti4 moved by 0.00116 0.00156 -0.01487; energy -82653.095846
Na1 -0.00071 -0.00039 -0.00245
Na2 -0.00031 0.00009 -0.00156
Al1 0.00183 0.00078 -0.00558
Al2 0.00212 0.00005 -0.00190
Al3 -0.00221 -0.00093 -0.00413
Al4 0.00079 0.00230 -0.00580
Al5 0.00187 0.00136 -0.00500
Al6 -0.00076 0.00156 -0.00140
Ti1 0.00028 0.00175 0.00192
Ti2 0.00020 -0.00122 0.00415
Ti3 0.00165 -0.00268 -0.00174
Ti4 -0.02983 -0.02751 0.32039
Ti5 0.00018 0.00349 0.00142
Ti6 0.00193 0.00302 0.00015
Cl1 -0.00079 0.00014 0.00047
Cl2 0.00078 -0.00053 0.00011
Cl3 -0.00043 -0.00069 -0.00243
Cl4 0.00031 0.00145 0.00081
Cl5 -0.00215 -0.00175 0.00246
Cl6 -0.00118 -0.00018 0.00044
Cl7 0.00049 -0.00003 0.00049
Cl8 0.00115 0.00086 0.00048
Cl9 -0.00001 -0.00146 0.00084
Cl10 -0.00089 0.00122 0.00033
Cl11 -0.00041 0.00042 0.00018
Cl12 0.00022 0.00078 0.00175
Cl13 -0.00145 0.00105 -0.00138
Cl14 -0.00087 0.00060 -0.00094
Cl15 0.05476 -0.07321 -0.14271
Cl16 -0.00023 0.00046 0.00182
Cl17 0.00017 0.00277 0.00359
Cl18 0.00061 -0.00071 0.00061
Cl19 -0.00071 0.00017 0.00136
Cl20 0.00076 0.00052 0.00160
Cl21 0.00009 -0.00096 -0.00133
Cl22 0.01032 0.02779 -0.01707
Cl23 0.00061 -0.00133 0.00158
Cl24 -0.00191 -0.00151 0.00209
Cl25 -0.00096 -0.00035 0.00062
Cl26 0.00069 -0.00068 0.00166
Cl27 -0.00097 -0.00234 -0.00106
Cl28 0.00068 -0.00203 0.00006
Cl29 0.00044 -0.00197 -0.00058
Cl30 0.00141 -0.00046 0.00152
Cl31 -0.00022 -0.00078 0.00013
Cl32 -0.00088 -0.00252 0.00007
Cl33 0.00059 -0.00043 -0.00190
Cl34 -0.00094 0.00022 0.00199
Cl35 0.00045 0.00197 0.00213
Cl36 -0.00063 -0.00127 0.00026
Br1 -0.00018 -0.00010 -0.00073
Br2 -0.00038 -0.00086 0.00037
Br3 0.00050 -0.00085 0.00035
Br4 -0.00026 0.00144 0.00056
Br5 -0.04870 0.07111 -0.14405
Br6 -0.00072 0.00064 -0.00015
Br7 0.01397 0.00167 -0.01511
Br8 -0.00030 0.00001 0.00024

Ti5 moved by 0.01500 0.00000 0.00000; energy -82653.095923
Na1 -0.00146 -0.00071 -0.00079
Na2 -0.00070 0.00012 -0.00048
Al1 0.00170 0.00261 0.00061
Al2 0.00313 0.00087 0.00151
Al3 0.00120 -0.00114 -0.00146
Al4 0.00210 0.00075 -0.00183
Al5 0.00241 0.00127 0.00343
Al6 0.00048 0.00342 -0.00257
Ti1 0.00568 0.00190 0.00125
Ti2 -0.00200 -0.00035 0.00032
Ti3 -0.00305 -0.00049 -0.00163
Ti4 0.00590 0.00149 0.00023
Ti5 -0.30951 0.00366 -0.00268
Ti6 0.00089 -0.00133 -0.00039
Cl1 -0.00104 0.00031 -0.00035
Cl2 0.00145 -0.00128 0.00111
Cl3 -0.00030 -0.00013 0.00016
Cl4 -0.00018 0.00131 0.00028
Cl5 -0.00184 -0.00050 -0.00075
Cl6 -0.00105 -0.00019 0.00009
Cl7 0.00042 -0.00027 0.00036
Cl8 0.00130 0.00020 0.00057
Cl9 -0.00076 -0.00248 -0.00122
Cl10 0.00046 -0.00023 0.00053
Cl11 -0.00301 -0.00068 -0.00014
Cl12 -0.00031 0.00039 -0.00036
Cl13 -0.00016 -0.00034 0.00003
Cl14 0.00193 0.00111 -0.00129
Cl15 -0.00027 0.00010 0.00037
Cl16 0.00010 -0.00025 0.00036
Cl17 0.00016 0.00148 0.00135
Cl18 -0.00082 -0.00093 -0.00042
Cl19 -0.00039 0.00012 -0.00045
Cl20 -0.00049 0.00076 0.00131
Cl21 0.03971 -0.03270 -0.05735
Cl22 -0.00014 -0.00199 -0.00018
Cl23 0.00106 -0.00200 0.00256
Cl24 -0.00185 -0.00066 0.00027
Cl25 -0.00132 0.00022 -0.00048
Cl26 0.00009 -0.00013 0.00035
Cl27 0.00036 -0.00036 0.00052
Cl28 0.00014 -0.00222 -0.00126
Cl29 -0.00064 -0.00077 0.00005
Cl30 0.00032 0.00074 -0.00024
Cl31 0.04373 -0.03660 0.06238
Cl32 0.03214 0.05714 0.00015
Cl33 -0.00082 0.00002 0.00014
Cl34 -0.00066 0.00022 -0.00076
Cl35 0.00031 0.00218 0.00142
Cl36 -0.00177 -0.00211 -0.00006
Br1 -0.00079 0.00028 -0.00123
Br2 -0.00042 -0.00092 -0.00023
Br3 0.00127 0.00028 0.00065
Br4 -0.00017 0.00095 0.00062
Br5 -0.00017 0.00017 -0.00050
Br6 0.19002 0.00779 -0.00289
Br7 -0.00280 0.00001 -0.00037
Br8 0.00035 -0.00017 -0.00059

Ti5 moved by -0.01500 0.00000 0.00000; energy -82653.095843
Na1 0.00079 -0.00061 -0.00053
Na2 0.00018 0.00010 -0.00036
Al1 -0.00025 0.00140 -0.00087
Al2 -0.00022 0.00059 0.00127
Al3 -0.00209 0.00091 0.00262
Al4 0.00142 0.00082 -0.00216
Al5 -0.00194 -0.00063 0.00139
Al6 -0.00127 -0.00128 0.00312
Ti1 -0.00518 -0.00130 -0.00031
Ti2 0.00167 -0.00015 0.00025
Ti3 0.00629 0.00048 0.00029
Ti4 -0.00547 -0.00077 -0.00045
Ti5 0.32558 -0.00186 0.00224
Ti6 0.00322 0.00036 0.00094
Cl1 0.00025 -0.00020 0.00009
Cl2 0.00016 0.00005 -0.00185
Cl3 -0.00028 0.00044 0.00001
Cl4 0.00000 0.00016 -0.00035
Cl5 -0.00121 -0.00040 -0.00041
Cl6 -0.00142 -0.00003 -0.00044
Cl7 0.00009 0.00075 -0.00127
Cl8 -0.00027 -0.00106 -0.00143
Cl9 0.00005 -0.00165 0.00005
Cl10 -0.00104 0.00126 -0.00010
Cl11 0.00253 0.00163 0.00096
Cl12 0.00028 0.00028 0.00018
Cl13 -0.00028 0.00020 0.00003
Cl14 -0.00414 -0.00072 0.00006
Cl15 0.00093 -0.00054 -0.00076
Cl16 0.00076 -0.00026 0.00018
Cl17 0.00020 0.00189 0.00179
Cl18 0.00088 -0.00020 -0.00052
Cl19 0.00108 0.00073 0.00054
Cl20 0.00109 -0.00038 -0.00146
Cl21 -0.04127 0.03154 0.05689
Cl22 0.00144 0.00150 0.00058
Cl23 -0.00013 -0.00015 -0.00042
Cl24 -0.00141 -0.00065 0.00036
Cl25 -0.00157 0.00050 -0.00108
Cl26 0.00018 -0.00019 -0.00090
Cl27 -0.00079 -0.00177 -0.00066
Cl28 0.00028 -0.00220 -0.00103
Cl29 -0.00059 -0.00091 -0.00009
Cl30 0.00049 0.00069 -0.00011
Cl31 -0.04515 0.03484 -0.06158
Cl32 -0.03406 -0.05703 0.00046
Cl33 0.00117 0.00054 -0.00135
Cl34 0.00054 0.00038 -0.00078
Cl35 0.00045 0.00216 0.00157
Cl36 0.00024 -0.00093 -0.00023
Br1 0.00036 -0.00035 0.00046
Br2 0.00033 0.00072 -0.00012
Br3 -0.00135 0.00030 0.00070
Br4 -0.00069 0.00023 0.00072
Br5 0.00055 -0.00022 0.00032
Br6 -0.20406 -0.00834 0.00348
Br7 0.00316 -0.00014 0.00011
Br8 -0.00059 -0.00055 -0.00005

Ti5 moved by -0.00051 0.01499 0.00000; energy -82653.095581
Na1 -0.00040 -0.00205 -0.00055
Na2 -0.00007 0.00088 -0.00047
Al1 -0.00049 -0.00052 -0.00094
Al2 0.00026 0.00268 0.00112
Al3 -0.00091 0.00269 0.00398
Al4 0.00190 0.00210 -0.00175
Al5 0.00276 -0.00243 0.00460
Al6 0.00065 -0.00028 -0.00181
Ti1 0.00123 0.00253 0.00185
Ti2 -0.00029 0.01050 0.00012
Ti3 0.00119 -0.00702 -0.00101
Ti4 0.00096 -0.00065 -0.00361
Ti5 0.00942 -0.36010 0.00502
Ti6 0.00292 0.00215 0.00114
Cl1 0.00010 -0.00051 0.00003
Cl2 0.00000 -0.00019 0.00048
Cl3 0.00065 -0.00234 -0.00202
Cl4 -0.00027 -0.00070 -0.00054
Cl5 -0.00161 0.00041 -0.00151
Cl6 -0.00119 0.00006 -0.00001
Cl7 0.00030 0.00016 0.00018
Cl8 0.00220 0.00353 0.00155
Cl9 0.00039 -0.00079 0.00054
Cl10 -0.00161 0.00203 -0.00010
Cl11 -0.00121 0.00119 0.00069
Cl12 0.00020 0.00074 0.00011
Cl13 0.00093 -0.00239 0.00224
Cl14 -0.00085 0.00111 -0.00167
Cl15 -0.00123 -0.00015 0.00112
Cl16 0.00064 -0.00095 -0.00001
Cl17 0.00006 0.00251 0.00175
Cl18 0.00023 -0.00063 -0.00089
Cl19 -0.00068 0.00209 -0.00106
Cl20 0.00078 -0.00100 -0.00209
Cl21 -0.03330 0.06017 0.07613
Cl22 0.00001 0.00179 0.00068
Cl23 -0.00011 0.00009 0.00151
Cl24 -0.00156 -0.00115 0.00076
Cl25 -0.00147 0.00029 -0.00089
Cl26 0.00005 -0.00016 -0.00133
Cl27 -0.00102 -0.00239 -0.00099
Cl28 0.00002 -0.00278 -0.00142
Cl29 -0.00011 -0.00142 -0.00019
Cl30 0.00049 0.00036 -0.00014
Cl31 -0.03642 0.06205 -0.07902
Cl32 0.05690 0.21722 -0.00101
Cl33 0.00084 -0.00016 -0.00165
Cl34 -0.00030 0.00219 -0.00139
Cl35 0.00051 0.00170 0.00136
Cl36 -0.00078 -0.00168 -0.00006
Br1 -0.00011 0.00007 -0.00055
Br2 -0.00054 -0.00173 -0.00029
Br3 -0.00042 0.00009 0.00071
Br4 -0.00236 -0.00378 0.00084
Br5 0.00060 -0.00095 0.00143
Br6 0.00201 0.01514 0.00019
Br7 0.00067 0.00108 -0.00121
Br8 -0.00066 -0.00071 0.00007

Ti5 moved by 0.00051 -0.01499 0.00000; energy -82653.095646
Na1 -0.00028 0.00070 -0.00078
Na2 -0.00046 -0.00064 -0.00037
Al1 0.00196 0.00452 0.00068
Al2 0.00269 -0.00118 0.00167
Al3 0.00003 -0.00292 -0.00281
Al4 0.00162 -0.00051 -0.00223
Al5 -0.00216 0.00297 0.00016
Al6 -0.00144 0.00250 0.00231
Ti1 -0.00071 -0.00183 -0.00084
Ti2 -0.00012 -0.01098 0.00044
Ti3 0.00193 0.00691 -0.00036
Ti4 -0.00049 0.00122 0.00336
Ti5 -0.01782 0.34630 -0.00494
Ti6 0.00117 -0.00312 -0.00061
Cl1 -0.00091 0.00062 -0.00029
Cl2 0.00162 -0.00108 -0.00120
Cl3 -0.00123 0.00260 0.00219
Cl4 0.00009 0.00217 0.00047
Cl5 -0.00146 -0.00131 0.00037
Cl6 -0.00128 -0.00028 -0.00033
Cl7 0.00022 0.00030 -0.00107
Cl8 -0.00113 -0.00433 -0.00233
Cl9 -0.00110 -0.00333 -0.00172
Cl10 0.00103 -0.00099 0.00053
Cl11 0.00072 -0.00029 0.00010
Cl12 -0.00023 -0.00006 -0.00028
Cl13 -0.00136 0.00221 -0.00218
Cl14 -0.00129 -0.00070 0.00039
Cl15 0.00185 -0.00027 -0.00146
Cl16 0.00020 0.00043 0.00054
Cl17 0.00030 0.00087 0.00139
Cl18 -0.00017 -0.00049 -0.00004
Cl19 0.00130 -0.00121 0.00112
Cl20 -0.00016 0.00139 0.00194
Cl21 0.03381 -0.06072 -0.07817
Cl22 0.00128 -0.00216 -0.00029
Cl23 0.00103 -0.00227 0.00068
Cl24 -0.00171 -0.00016 -0.00013
Cl25 -0.00142 0.00042 -0.00066
Cl26 0.00021 -0.00016 0.00077
Cl27 0.00060 0.00027 0.00086
Cl28 0.00039 -0.00164 -0.00088
Cl29 -0.00111 -0.00026 0.00016
Cl30 0.00031 0.00107 -0.00021
Cl31 0.03719 -0.06311 0.08130
Cl32 -0.05305 -0.20384 0.00143
Cl33 -0.00048 0.00067 0.00038
Cl34 0.00013 -0.00151 -0.00007
Cl35 0.00026 0.00263 0.00162
Cl36 -0.00076 -0.00138 -0.00023
Br1 -0.00032 -0.00015 -0.00023
Br2 0.00044 0.00148 -0.00006
Br3 0.00039 0.00048 0.00064
Br4 0.00152 0.00501 0.00050
Br5 -0.00023 0.00091 -0.00162
Br6 -0.00165 -0.01461 0.00019
Br7 -0.00031 -0.00117 0.00092
Br8 0.00043 -0.00001 -0.00072

Ti5 moved by -0.00116 -0.00156 0.01487; energy -82653.095629
Na1 -0.00112 0.00016 0.00235
Na2 -0.00055 -0.00054 0.00087
Al1 0.00193 0.00311 0.00527
Al2 0.00375 -0.00272 0.00178
Al3 -0.00011 0.00050 0.00201
Al4 0.00138 0.00060 0.00062
Al5 0.00335 0.00337 0.00478
Al6 -0.00183 -0.00162 0.00343
Ti1 0.00016 0.00082 -0.00370
Ti2 -0.00002 -0.00157 -0.00140
Ti3 0.00365 -0.00281 0.00960
Ti4 0.00014 -0.00331 -0.00154
Ti5 0.01722 0.04761 -0.34817
Ti6 0.00346 0.00168 0.00347
Cl1 -0.00130 0.00122 -0.00062
Cl2 0.00199 0.00014 -0.00076
Cl3 -0.00068 0.00086 0.00128
Cl4 -0.00022 0.00055 -0.00025
Cl5 -0.00162 -0.00010 -0.00201
Cl6 -0.00220 0.00146 -0.00365
Cl7 -0.00011 0.00121 -0.00232
Cl8 -0.00022 -0.00046 -0.00202
Cl9 -0.00154 -0.00324 -0.00324
Cl10 0.00016 0.00029 -0.00127
Cl11 -0.00096 0.00115 0.00082
Cl12 -0.00076 0.00088 -0.00198
Cl13 -0.00009 -0.00018 0.00077
Cl14 -0.00116 0.00107 -0.00210
Cl15 -0.00017 0.00060 0.00142
Cl16 0.00006 0.00060 0.00103
Cl17 0.00058 0.00097 0.00013
Cl18 -0.00069 -0.00137 -0.00079
Cl19 -0.00104 -0.00069 -0.00005
Cl20 0.00039 -0.00029 -0.00042
Cl21 -0.05563 0.06907 0.14758
Cl22 0.00117 0.00227 0.00048
Cl23 0.00153 -0.00015 0.00059
Cl24 -0.00165 0.00022 -0.00090
Cl25 -0.00187 0.00101 -0.00240
Cl26 0.00003 -0.00019 -0.00113
Cl27 -0.00141 -0.00287 -0.00153
Cl28 0.00006 -0.00231 -0.00200
Cl29 -0.00006 -0.00136 -0.00035
Cl30 0.00023 0.00098 -0.00099
Cl31 0.06351 -0.08513 0.16135
Cl32 -0.00912 -0.02897 0.01795
Cl33 0.00016 0.00130 0.00199
Cl34 -0.00131 -0.00140 -0.00101
Cl35 0.00067 0.00191 0.00059
Cl36 -0.00070 -0.00066 -0.00013
Br1 0.00072 -0.00104 0.00113
Br2 -0.00012 -0.00064 -0.00010
Br3 -0.00003 0.00032 0.00079
Br4 -0.00022 0.00106 -0.00017
Br5 0.00005 0.00030 -0.00055
Br6 -0.01807 -0.00252 0.01540
Br7 0.00048 -0.00060 0.00023
Br8 -0.00039 -0.00059 -0.00017

Ti5 moved by 0.00116 0.00156 -0.01487; energy -82653.095636
Na1 0.00044 -0.00147 -0.00366
Na2 0.00002 0.00075 -0.00171
Al1 -0.00042 0.00096 -0.00551
Al2 -0.00079 0.00417 0.00099
Al3 -0.00076 -0.00075 -0.00091
Al4 0.00214 0.00096 -0.00460
Al5 -0.00275 -0.00276 -0.00007
Al6 0.00102 0.00376 -0.00294
Ti1 0.00039 -0.00018 0.00473
Ti2 -0.00034 0.00101 0.00196
Ti3 -0.00052 0.00283 -0.01102
Ti4 0.00033 0.00394 0.00137
Ti5 -0.02664 -0.03542 0.34745
Ti6 0.00060 -0.00268 -0.00293
Cl1 0.00049 -0.00109 0.00036
Cl2 -0.00036 -0.00138 0.00006
Cl3 0.00010 -0.00055 -0.00110
Cl4 0.00004 0.00093 0.00019
Cl5 -0.00145 -0.00081 0.00088
Cl6 -0.00027 -0.00169 0.00332
Cl7 0.00063 -0.00073 0.00142
Cl8 0.00127 -0.00041 0.00119
Cl9 0.00080 -0.00092 0.00201
Cl10 -0.00072 0.00072 0.00173
Cl11 0.00045 -0.00024 -0.00003
Cl12 0.00072 -0.00021 0.00180
Cl13 -0.00036 0.00004 -0.00072
Cl14 -0.00098 -0.00067 0.00086
Cl15 0.00084 -0.00102 -0.00181
Cl16 0.00078 -0.00111 -0.00048
Cl17 -0.00022 0.00239 0.00300
Cl18 0.00073 0.00024 -0.00013
Cl19 0.00165 0.00152 0.00015
Cl20 0.00020 0.00070 0.00032
Cl21 0.05868 -0.07501 -0.15408
Cl22 0.00015 -0.00270 -0.00010
Cl23 -0.00058 -0.00200 0.00159
Cl24 -0.00162 -0.00152 0.00153
Cl25 -0.00102 -0.00029 0.00084
Cl26 0.00023 -0.00014 0.00060
Cl27 0.00100 0.00077 0.00141
Cl28 0.00035 -0.00211 -0.00029
Cl29 -0.00117 -0.00032 0.00030
Cl30 0.00057 0.00046 0.00063
Cl31 -0.05943 0.07852 -0.15413
Cl32 0.00826 0.02780 -0.01703
Cl33 0.00016 -0.00079 -0.00325
Cl34 0.00115 0.00203 -0.00043
Cl35 0.00009 0.00244 0.00239
Cl36 -0.00084 -0.00238 -0.00016
Br1 -0.00117 0.00099 -0.00194
Br2 0.00002 0.00042 -0.00025
Br3 -0.00002 0.00026 0.00056
Br4 -0.00062 0.00021 0.00151
Br5 0.00032 -0.00033 0.00033
Br6 0.01833 0.00246 -0.01519
Br7 -0.00016 0.00051 -0.00051
Br8 0.00017 -0.00012 -0.00049

Ti6 moved by 0.01500 0.00000 0.00000; energy -82653.095739
Na1 -0.00099 -0.00104 -0.00155
Na2 -0.00455 -0.00048 0.00138
Al1 0.00289 0.00016 -0.00122
Al2 0.00238 0.00055 0.00152
Al3 -0.00007 0.00192 0.00041
Al4 0.01099 -0.00028 -0.00517
Al5 0.00094 0.00073 0.00179
Al6 0.00032 0.00013 0.00180
Ti1 0.00334 -0.00120 0.00025
Ti2 -0.00455 -0.00082 0.00117
Ti3 -0.00090 -0.00013 -0.00074
Ti4 0.00323 0.00118 0.00033
Ti5 -0.00121 0.00090 0.00143
Ti6 -0.33861 0.00833 -0.00637
Cl1 -0.00070 0.00003 0.00007
Cl2 0.00078 -0.00053 -0.00069
Cl3 0.00125 -0.00065 -0.00116
Cl4 -0.00027 -0.00040 -0.00082
Cl5 -0.00207 -0.00062 0.00004
Cl6 -0.00084 -0.00025 0.00018
Cl7 -0.00024 0.00129 -0.00186
Cl8 0.00094 0.00004 -0.00010
Cl9 -0.00034 -0.00149 0.00000
Cl10 0.00043 -0.00005 0.00005
Cl11 -0.00139 0.00083 0.00089
Cl12 -0.00060 0.00073 -0.00028
Cl13 -0.00009 -0.00013 0.00007
Cl14 -0.00034 0.00058 -0.00100
Cl15 0.00014 -0.00017 0.00009
Cl16 0.00026 -0.00018 0.00027
Cl17 -0.00096 0.00302 0.00205
Cl18 -0.00026 -0.00101 -0.00039
Cl19 0.00000 0.00040 0.00029
Cl20 0.00031 -0.00008 -0.00003
Cl21 0.00016 -0.00086 -0.00099
Cl22 0.00032 -0.00102 0.00020
Cl23 0.00051 -0.00044 0.00093
Cl24 -0.00263 -0.00074 0.00077
Cl25 0.04594 -0.02822 0.05581
Cl26 0.00069 -0.00118 0.00024
Cl27 0.05329 0.06225 0.05252
Cl28 -0.00082 -0.00253 0.00023
Cl29 0.12501 -0.10467 -0.03807
Cl30 -0.00316 0.00206 -0.00089
Cl31 -0.00039 -0.00040 -0.00041
Cl32 -0.00052 -0.00053 0.00028
Cl33 -0.00002 0.00042 -0.00040
Cl34 -0.00022 0.00032 -0.00056
Cl35 -0.00178 0.00169 0.00426
Cl36 -0.00113 -0.00148 -0.00028
Br1 -0.00079 0.00070 -0.00109
Br2 -0.00031 0.00012 0.00024
Br3 0.00260 0.00023 0.00125
Br4 -0.00011 0.00191 0.00028
Br5 0.00027 0.00013 -0.00069
Br6 0.00048 0.00011 0.00022
Br7 -0.00207 -0.00052 0.00012
Br8 0.11530 0.06132 -0.06670

Ti6 moved by -0.01500 0.00000 0.00000; energy -82653.095676
Na1 0.00031 -0.00028 0.00023
Na2 0.00397 0.00070 -0.00221
Al1 -0.00141 0.00387 0.00096
Al2 0.00056 0.00093 0.00126
Al3 -0.00080 -0.00215 0.00073
Al4 -0.00744 0.00185 0.00109
Al5 -0.00038 -0.00013 0.00297
Al6 -0.00110 0.00204 -0.00128
Ti1 -0.00283 0.00188 0.00077
Ti2 0.00419 0.00037 -0.00059
Ti3 0.00406 0.00009 -0.00064
Ti4 -0.00275 -0.00057 -0.00053
Ti5 0.00113 -0.00077 -0.00145
Ti6 0.34307 -0.00135 0.00502
Cl1 -0.00010 0.00009 -0.00033
Cl2 0.00083 -0.00072 -0.00003
Cl3 -0.00183 0.00094 0.00127
Cl4 0.00009 0.00186 0.00074
Cl5 -0.00099 -0.00029 -0.00118
Cl6 -0.00164 0.00003 -0.00053
Cl7 0.00075 -0.00081 0.00095
Cl8 0.00011 -0.00087 -0.00075
Cl9 -0.00038 -0.00265 -0.00119
Cl10 -0.00101 0.00108 0.00039
Cl11 0.00089 0.00007 -0.00011
Cl12 0.00057 -0.00006 0.00011
Cl13 -0.00035 -0.00003 -0.00001
Cl14 -0.00181 -0.00018 -0.00026
Cl15 0.00050 -0.00025 -0.00046
Cl16 0.00059 -0.00033 0.00027
Cl17 0.00132 0.00036 0.00108
Cl18 0.00031 -0.00012 -0.00054
Cl19 0.00065 0.00046 -0.00020
Cl20 0.00029 0.00049 -0.00009
Cl21 -0.00092 0.00034 0.00159
Cl22 0.00100 0.00062 0.00017
Cl23 0.00042 -0.00173 0.00124
Cl24 -0.00065 -0.00058 -0.00011
Cl25 -0.04873 0.02950 -0.05885
Cl26 -0.00042 0.00085 -0.00078
Cl27 -0.05379 -0.06295 -0.05124
Cl28 0.00123 -0.00189 -0.00250
Cl29 -0.12196 0.09707 0.03595
Cl30 0.00395 -0.00065 0.00057
Cl31 -0.00026 -0.00057 -0.00007
Cl32 -0.00040 0.00016 0.00032
Cl33 0.00037 0.00010 -0.00085
Cl34 0.00008 0.00033 -0.00091
Cl35 0.00249 0.00261 -0.00120
Cl36 -0.00042 -0.00157 -0.00001
Br1 0.00036 -0.00077 0.00030
Br2 0.00022 -0.00036 -0.00060
Br3 -0.00266 0.00034 0.00009
Br4 -0.00075 -0.00074 0.00107
Br5 0.00010 -0.00016 0.00047
Br6 -0.00100 0.00005 0.00017
Br7 0.00240 0.00043 -0.00041
Br8 -0.12016 -0.06599 0.07009

Ti6 moved by -0.00051 0.01499 0.00000; energy -82653.095650
Na1 -0.00005 0.00052 0.00027
Na2 0.00207 0.00022 -0.00414
Al1 -0.00080 0.00583 0.00086
Al2 0.00154 0.00072 0.00023
Al3 -0.00006 -0.00367 0.00244
Al4 0.00123 -0.00999 0.00027
Al5 0.00006 0.00056 0.00318
Al6 -0.00087 0.00268 -0.00146
Ti1 -0.00146 -0.00279 0.00264
Ti2 -0.00083 -0.00707 -0.00377
Ti3 0.00109 0.00809 0.00007
Ti4 0.00089 0.00315 -0.00331
Ti5 -0.00085 0.00265 0.00237
Ti6 0.01500 -0.34768 -0.02498
Cl1 -0.00050 0.00012 0.00013
Cl2 0.00080 -0.00074 0.00002
Cl3 -0.00160 0.00239 0.00430
Cl4 0.00011 0.00264 0.00086
Cl5 -0.00129 -0.00057 -0.00097
Cl6 -0.00073 -0.00133 0.00109
Cl7 0.00078 -0.00061 0.00077
Cl8 -0.00083 -0.00311 -0.00227
Cl9 -0.00060 -0.00325 -0.00126
Cl10 0.00197 -0.00225 -0.00071
Cl11 0.00162 0.00104 0.00062
Cl12 0.00049 -0.00077 0.00025
Cl13 -0.00015 0.00001 0.00044
Cl14 -0.00209 -0.00084 0.00003
Cl15 -0.00006 0.00030 0.00075
Cl16 0.00033 0.00000 0.00065
Cl17 0.00119 -0.00016 0.00097
Cl18 -0.00008 -0.00033 -0.00071
Cl19 0.00053 0.00035 -0.00021
Cl20 0.00031 0.00046 -0.00055
Cl21 0.00050 -0.00129 -0.00167
Cl22 0.00007 -0.00214 0.00026
Cl23 0.00036 -0.00209 0.00117
Cl24 -0.00175 0.00001 0.00056
Cl25 -0.03596 0.04817 -0.06459
Cl26 -0.00054 0.00140 -0.00204
Cl27 0.06242 0.12706 0.09155
Cl28 0.00049 0.00013 -0.00209
Cl29 -0.10196 0.11511 0.03654
Cl30 0.00195 0.00389 -0.00225
Cl31 -0.00044 -0.00039 -0.00056
Cl32 -0.00084 -0.00162 0.00030
Cl33 0.00047 -0.00013 -0.00141
Cl34 0.00003 0.00007 -0.00102
Cl35 -0.00290 0.00621 0.00329
Cl36 -0.00061 -0.00162 0.00004
Br1 -0.00102 0.00066 -0.00176
Br2 0.00003 0.00239 -0.00013
Br3 0.00057 0.00025 0.00126
Br4 0.00065 0.00450 0.00014
Br5 0.00059 -0.00094 0.00194
Br6 0.00023 0.00007 0.00022
Br7 0.00006 0.00001 -0.00020
Br8 0.06032 0.05363 -0.03845

Ti6 moved by 0.00051 -0.01499 0.00000; energy -82653.095668
Na1 -0.00063 -0.00185 -0.00160
Na2 -0.00264 -0.00001 0.00332
Al1 0.00229 -0.00180 -0.00112
Al2 0.00141 0.00074 0.00256
Al3 -0.00082 0.00346 -0.00132
Al4 0.00233 0.01151 -0.00426
Al5 0.00050 0.00005 0.00158
Al6 0.00009 -0.00052 0.00199
Ti1 0.00197 0.00341 -0.00163
Ti2 0.00042 0.00659 0.00435
Ti3 0.00206 -0.00809 -0.00145
Ti4 -0.00041 -0.00251 0.00308
Ti5 0.00076 -0.00250 -0.00235
Ti6 -0.01808 0.34631 0.02320
Cl1 -0.00031 0.00000 -0.00039
Cl2 0.00081 -0.00051 -0.00073
Cl3 0.00103 -0.00211 -0.00420
Cl4 -0.00029 -0.00119 -0.00094
Cl5 -0.00178 -0.00034 -0.00017
Cl6 -0.00174 0.00110 -0.00142
Cl7 -0.00027 0.00110 -0.00168
Cl8 0.00187 0.00227 0.00142
Cl9 -0.00012 -0.00089 0.00007
Cl10 -0.00254 0.00325 0.00116
Cl11 -0.00209 -0.00012 0.00016
Cl12 -0.00053 0.00144 -0.00043
Cl13 -0.00030 -0.00017 -0.00038
Cl14 -0.00006 0.00123 -0.00129
Cl15 0.00071 -0.00072 -0.00111
Cl16 0.00051 -0.00052 -0.00012
Cl17 -0.00084 0.00354 0.00217
Cl18 0.00014 -0.00080 -0.00022
Cl19 0.00012 0.00050 0.00031
Cl20 0.00029 -0.00005 0.00043
Cl21 -0.00125 0.00075 0.00224
Cl22 0.00125 0.00172 0.00012
Cl23 0.00056 -0.00007 0.00101
Cl24 -0.00153 -0.00132 0.00007
Cl25 0.03238 -0.04740 0.06122
Cl26 0.00081 -0.00173 0.00151
Cl27 -0.05916 -0.12480 -0.08665
Cl28 -0.00008 -0.00455 -0.00020
Cl29 0.10663 -0.12063 -0.03864
Cl30 -0.00116 -0.00245 0.00190
Cl31 -0.00020 -0.00058 0.00007
Cl32 -0.00009 0.00124 0.00030
Cl33 -0.00011 0.00065 0.00016
Cl34 -0.00018 0.00058 -0.00045
Cl35 0.00362 -0.00184 -0.00026
Cl36 -0.00094 -0.00142 -0.00033
Br1 0.00058 -0.00072 0.00096
Br2 -0.00012 -0.00260 -0.00023
Br3 -0.00061 0.00032 0.00009
Br4 -0.00150 -0.00331 0.00119
Br5 -0.00023 0.00090 -0.00214
Br6 -0.00073 0.00009 0.00018
Br7 0.00026 -0.00011 -0.00008
Br8 -0.06220 -0.05457 0.03896

Ti6 moved by -0.00116 -0.00156 0.01487; energy -82653.095853
Na1 -0.00073 0.00016 -0.00053
Na2 -0.00440 -0.00278 0.00709
Al1 0.00005 0.00275 -0.00102
Al2 0.00184 -0.00043 0.00689
Al3 0.00050 0.00201 0.00595
Al4 -0.00078 0.00289 -0.00113
Al5 0.00054 0.00184 0.00421
Al6 0.00038 -0.00019 0.00575
Ti1 -0.00289 0.00362 0.00133
Ti2 -0.00073 -0.00038 0.00958
Ti3 0.00157 -0.00002 -0.00411
Ti4 -0.00145 -0.00039 0.00015
Ti5 -0.00052 0.00057 0.00286
Ti6 0.02601 0.00884 -0.32052
Cl1 -0.00036 0.00046 -0.00140
Cl2 0.00110 -0.00094 -0.00237
Cl3 0.00056 -0.00051 -0.00490
Cl4 -0.00054 -0.00069 -0.00239
Cl5 -0.00156 -0.00058 -0.00073
Cl6 -0.00080 -0.00076 0.00149
Cl7 -0.00087 0.00225 -0.00388
Cl8 0.00084 0.00012 0.00023
Cl9 -0.00026 -0.00208 -0.00047
Cl10 -0.00045 0.00057 0.00058
Cl11 0.00194 0.00041 0.00037
Cl12 0.00028 0.00016 0.00056
Cl13 -0.00142 0.00142 -0.00318
Cl14 -0.00178 -0.00010 0.00010
Cl15 0.00045 -0.00022 -0.00069
Cl16 0.00061 -0.00069 -0.00178
Cl17 0.00055 0.00121 0.00181
Cl18 -0.00082 -0.00146 -0.00097
Cl19 0.00042 0.00021 -0.00042
Cl20 0.00074 -0.00056 -0.00215
Cl21 0.00029 -0.00102 -0.00105
Cl22 0.00083 0.00027 0.00013
Cl23 0.00047 -0.00033 0.00027
Cl24 -0.00150 0.00012 -0.00163
Cl25 0.05975 -0.06079 0.13843
Cl26 0.00004 -0.00099 -0.00248
Cl27 0.04113 0.07213 0.07610
Cl28 0.00139 -0.00279 -0.00175
Cl29 -0.03727 0.03142 0.02890
Cl30 0.00094 -0.00102 0.00132
Cl31 -0.00077 -0.00003 -0.00148
Cl32 -0.00045 -0.00026 0.00018
Cl33 0.00076 -0.00063 -0.00225
Cl34 0.00007 -0.00016 -0.00171
Cl35 0.00368 0.00293 0.00129
Cl36 -0.00102 -0.00125 -0.00094
Br1 0.00003 -0.00095 0.00071
Br2 -0.00030 -0.00120 -0.00054
Br3 0.00062 0.00046 0.00023
Br4 -0.00053 0.00062 0.00024
Br5 0.00025 0.00015 0.00003
Br6 0.00000 0.00007 0.00016
Br7 0.00151 0.00012 -0.00025
Br8 -0.08803 -0.05364 0.06972

Ti6 moved by 0.00116 0.00156 -0.01487; energy -82653.095822
Na1 0.00006 -0.00148 -0.00078
Na2 0.00391 0.00304 -0.00801
Al1 0.00141 0.00131 0.00080
Al2 0.00111 0.00191 -0.00412
Al3 -0.00139 -0.00229 -0.00482
Al4 0.00431 -0.00140 -0.00282
Al5 0.00001 -0.00125 0.00055
Al6 -0.00118 0.00239 -0.00526
Ti1 0.00340 -0.00299 -0.00035
Ti2 0.00034 -0.00006 -0.00893
Ti3 0.00160 0.00002 0.00275
Ti4 0.00191 0.00102 -0.00042
Ti5 0.00044 -0.00045 -0.00288
Ti6 -0.01451 -0.01484 0.32649
Cl1 -0.00045 -0.00035 0.00114
Cl2 0.00051 -0.00032 0.00167
Cl3 -0.00115 0.00083 0.00492
Cl4 0.00037 0.00219 0.00234
Cl5 -0.00150 -0.00032 -0.00042
Cl6 -0.00167 0.00053 -0.00184
Cl7 0.00140 -0.00181 0.00301
Cl8 0.00020 -0.00097 -0.00108
Cl9 -0.00046 -0.00208 -0.00073
Cl10 -0.00012 0.00044 -0.00014
Cl11 -0.00243 0.00050 0.00042
Cl12 -0.00031 0.00050 -0.00074
Cl13 0.00098 -0.00157 0.00323
Cl14 -0.00038 0.00050 -0.00136
Cl15 0.00019 -0.00019 0.00034
Cl16 0.00023 0.00018 0.00232
Cl17 -0.00018 0.00213 0.00132
Cl18 0.00088 0.00035 0.00004
Cl19 0.00024 0.00066 0.00051
Cl20 -0.00014 0.00097 0.00204
Cl21 -0.00105 0.00051 0.00166
Cl22 0.00049 -0.00068 0.00025
Cl23 0.00045 -0.00186 0.00191
Cl24 -0.00176 -0.00143 0.00227
Cl25 -0.06732 0.06581 -0.14737
Cl26 0.00022 0.00069 0.00195
Cl27 -0.04033 -0.07160 -0.07566
Cl28 -0.00100 -0.00161 -0.00055
Cl29 0.03588 -0.03310 -0.02856
Cl30 -0.00010 0.00247 -0.00168
Cl31 0.00013 -0.00094 0.00100
Cl32 -0.00047 -0.00011 0.00043
Cl33 -0.00041 0.00116 0.00101
Cl34 -0.00021 0.00080 0.00025
Cl35 -0.00300 0.00141 0.00171
Cl36 -0.00053 -0.00180 0.00065
Br1 -0.00046 0.00088 -0.00150
Br2 0.00021 0.00098 0.00019
Br3 -0.00067 0.00011 0.00112
Br4 -0.00032 0.00056 0.00110
Br5 0.00012 -0.00020 -0.00021
Br6 -0.00052 0.00009 0.00024
Br7 -0.00117 -0.00020 -0.00004
Br8 0.08406 0.05094 -0.06936

Cl1 moved by 0.01500 0.00000 0.00000; energy -82653.096563
Na1 -0.00072 -0.00054 -0.00086
Na2 0.00097 0.00137 -0.00235
Al1 0.00241 0.00256 0.00055
Al2 0.19496 -0.02984 -0.00981
Al3 -0.00116 -0.00084 0.00053
Al4 0.00856 0.00258 -0.00426
Al5 0.00111 0.00042 0.00213
Al6 -0.01023 0.00314 -0.00014
Ti1 -0.00019 0.00011 0.00137
Ti2 -0.00093 -0.00109 -0.00095
Ti3 0.00124 0.00022 -0.00057
Ti4 -0.00005 0.00054 0.00029
Ti5 -0.00069 0.00056 -0.00090
Ti6 0.00174 -0.00060 0.00027
Cl1 -0.22878 0.03012 0.01254
Cl2 0.00485 -0.00202 -0.00013
Cl3 -0.00040 0.00031 0.00035
Cl4 0.00080 0.00175 0.00016
Cl5 -0.00199 -0.00066 -0.00035
Cl6 -0.00118 -0.00017 -0.00010
Cl7 0.00323 -0.00110 0.00027
Cl8 0.00052 -0.00047 -0.00046
Cl9 -0.00157 -0.00297 -0.00146
Cl10 -0.00011 0.00036 0.00017
Cl11 0.00006 0.00048 0.00037
Cl12 -0.00034 0.00040 -0.00023
Cl13 -0.00031 0.00020 0.00077
Cl14 -0.00098 0.00024 -0.00069
Cl15 0.00047 -0.00038 -0.00053
Cl16 0.00952 -0.00513 -0.00551
Cl17 0.00010 0.00130 0.00128
Cl18 0.00019 -0.00055 -0.00047
Cl19 0.00004 0.00039 0.00014
Cl20 0.00039 0.00033 -0.00004
Cl21 -0.00047 -0.00017 0.00049
Cl22 0.00064 -0.00028 0.00018
Cl23 0.00222 -0.00012 0.00130
Cl24 0.00409 -0.00657 0.00818
Cl25 -0.00125 0.00035 -0.00084
Cl26 0.00024 -0.00008 -0.00026
Cl27 -0.00012 -0.00097 -0.00001
Cl28 -0.00193 -0.00150 -0.00205
Cl29 -0.00054 -0.00086 -0.00005
Cl30 -0.00032 0.00016 0.00046
Cl31 0.00013 -0.00102 0.00066
Cl32 -0.00051 -0.00041 0.00032
Cl33 0.00034 0.00009 -0.00111
Cl34 -0.00025 0.00046 -0.00068
Cl35 -0.00158 0.00312 0.00064
Cl36 0.01706 0.00532 0.00061
Br1 -0.00031 0.00013 -0.00065
Br2 -0.00002 0.00004 -0.00024
Br3 0.00071 0.00035 0.00079
Br4 -0.00040 0.00116 0.00137
Br5 0.00017 0.00001 -0.00015
Br6 0.00015 0.00009 0.00019
Br7 0.00034 -0.00004 -0.00015
Br8 -0.00004 -0.00030 -0.00039

Cl1 moved by -0.01500 0.00000 0.00000; energy -82653.096646
Na1 0.00003 -0.00079 -0.00047
Na2 -0.00175 -0.00131 0.00176
Al1 -0.00091 0.00148 -0.00079
Al2 -0.17805 0.02874 0.01176
Al3 0.00028 0.00062 0.00060
Al4 -0.00498 -0.00103 0.00030
Al5 -0.00054 0.00018 0.00263
Al6 0.00944 -0.00098 0.00065
Ti1 0.00073 0.00053 -0.00036
Ti2 0.00054 0.00060 0.00151
Ti3 0.00191 -0.00023 -0.00081
Ti4 0.00052 0.00009 -0.00051
Ti5 0.00060 -0.00041 0.00090
Ti6 0.00233 -0.00039 0.00025
Cl1 0.21384 -0.02730 -0.01222
Cl2 -0.00334 0.00080 -0.00063
Cl3 -0.00019 -0.00002 -0.00018
Cl4 -0.00099 -0.00030 -0.00022
Cl5 -0.00108 -0.00024 -0.00079
Cl6 -0.00129 -0.00005 -0.00023
Cl7 -0.00276 0.00158 -0.00114
Cl8 0.00053 -0.00038 -0.00039
Cl9 0.00084 -0.00122 0.00024
Cl10 -0.00046 0.00066 0.00027
Cl11 -0.00057 0.00043 0.00042
Cl12 0.00031 0.00027 0.00005
Cl13 -0.00013 -0.00035 -0.00070
Cl14 -0.00117 0.00016 -0.00057
Cl15 0.00018 -0.00004 0.00016
Cl16 -0.00859 0.00455 0.00597
Cl17 0.00026 0.00206 0.00185
Cl18 -0.00014 -0.00058 -0.00046
Cl19 0.00061 0.00047 -0.00005
Cl20 0.00021 0.00007 -0.00009
Cl21 -0.00028 -0.00036 0.00010
Cl22 0.00068 -0.00013 0.00020
Cl23 -0.00128 -0.00203 0.00088
Cl24 -0.00726 0.00517 -0.00744
Cl25 -0.00163 0.00036 -0.00071
Cl26 0.00003 -0.00024 -0.00029
Cl27 -0.00029 -0.00114 -0.00012
Cl28 0.00234 -0.00287 -0.00027
Cl29 -0.00069 -0.00082 0.00001
Cl30 0.00112 0.00127 -0.00081
Cl31 -0.00076 0.00004 -0.00113
Cl32 -0.00041 0.00003 0.00028
Cl33 0.00001 0.00044 -0.00014
Cl34 0.00010 0.00019 -0.00078
Cl35 0.00234 0.00124 0.00231
Cl36 -0.01830 -0.00821 -0.00088
Br1 -0.00013 -0.00020 -0.00014
Br2 -0.00008 -0.00026 -0.00011
Br3 -0.00075 0.00023 0.00056
Br4 -0.00044 0.00005 -0.00001
Br5 0.00020 -0.00005 -0.00004
Br6 -0.00065 0.00007 0.00020
Br7 -0.00002 -0.00005 -0.00014
Br8 -0.00019 -0.00042 -0.00026

Cl1 moved by -0.00051 0.01499 0.00000; energy -82653.098013
Na1 -0.00018 -0.00124 -0.00075
Na2 0.00336 0.00359 -0.00526
Al1 -0.00035 0.00104 -0.00132
Al2 -0.03629 0.01803 0.00211
Al3 -0.00033 -0.00070 0.00042
Al4 0.00168 0.00077 0.00099
Al5 0.00028 -0.00093 0.00240
Al6 -0.00393 0.00185 0.00012
Ti1 0.00027 0.00090 0.00081
Ti2 -0.00041 0.00128 -0.00060
Ti3 0.00156 -0.00008 -0.00092
Ti4 0.00031 -0.00006 -0.00025
Ti5 0.00023 -0.00050 0.00117
Ti6 0.00202 -0.00043 0.00068
Cl1 0.03620 -0.03243 0.00262
Cl2 0.00077 -0.00091 -0.00095
Cl3 -0.00035 0.00018 0.00024
Cl4 -0.00016 0.00086 0.00002
Cl5 -0.00139 -0.00012 -0.00079
Cl6 -0.00122 -0.00015 -0.00003
Cl7 0.00060 -0.00018 0.00015
Cl8 0.00056 -0.00034 -0.00035
Cl9 0.00009 0.00253 0.00235
Cl10 -0.00031 0.00053 0.00024
Cl11 -0.00027 0.00043 0.00039
Cl12 0.00015 0.00036 0.00020
Cl13 0.00037 0.00042 0.00173
Cl14 -0.00111 0.00020 -0.00061
Cl15 0.00026 -0.00009 -0.00001
Cl16 -0.00492 -0.00115 0.00336
Cl17 0.00009 0.00244 0.00203
Cl18 0.00012 -0.00020 -0.00043
Cl19 0.00030 0.00073 0.00002
Cl20 0.00023 0.00043 0.00007
Cl21 -0.00021 -0.00047 -0.00005
Cl22 0.00072 -0.00001 0.00018
Cl23 0.00122 -0.00038 0.00119
Cl24 -0.00612 -0.00033 -0.00287
Cl25 -0.00150 0.00044 -0.00100
Cl26 0.00013 0.00007 -0.00029
Cl27 -0.00027 -0.00119 -0.00019
Cl28 0.00018 0.00135 -0.00386
Cl29 -0.00054 -0.00088 -0.00008
Cl30 0.00021 0.00096 -0.00071
Cl31 -0.00097 0.00140 -0.00208
Cl32 -0.00034 0.00026 0.00027
Cl33 0.00027 0.00000 -0.00089
Cl34 -0.00012 0.00064 -0.00064
Cl35 0.00079 0.00157 0.00055
Cl36 0.00949 0.00017 0.00018
Br1 -0.00022 -0.00003 -0.00043
Br2 -0.00012 -0.00040 -0.00016
Br3 -0.00006 0.00025 0.00062
Br4 -0.00061 -0.00019 0.00082
Br5 0.00017 0.00000 -0.00013
Br6 -0.00048 0.00006 0.00022
Br7 0.00011 -0.00004 -0.00014
Br8 -0.00006 -0.00034 -0.00036

Cl1 moved by 0.00051 -0.01499 0.00000; energy -82653.098016
Na1 -0.00049 -0.00009 -0.00058
Na2 -0.00398 -0.00331 0.00449
Al1 0.00180 0.00299 0.00107
Al2 0.03857 -0.01589 0.00070
Al3 -0.00054 0.00044 0.00072
Al4 0.00183 0.00077 -0.00495
Al5 0.00027 0.00152 0.00236
Al6 0.00317 0.00030 0.00038
Ti1 0.00027 -0.00026 0.00020
Ti2 0.00004 -0.00177 0.00115
Ti3 0.00159 0.00007 -0.00045
Ti4 0.00016 0.00068 0.00002
Ti5 -0.00032 0.00064 -0.00115
Ti6 0.00206 -0.00056 -0.00014
Cl1 -0.03626 0.03168 -0.00308
Cl2 0.00082 -0.00034 0.00024
Cl3 -0.00023 0.00011 -0.00007
Cl4 -0.00001 0.00062 -0.00008
Cl5 -0.00168 -0.00078 -0.00036
Cl6 -0.00125 -0.00007 -0.00031
Cl7 -0.00009 0.00066 -0.00104
Cl8 0.00048 -0.00051 -0.00049
Cl9 -0.00081 -0.00650 -0.00343
Cl10 -0.00026 0.00049 0.00020
Cl11 -0.00024 0.00049 0.00041
Cl12 -0.00018 0.00031 -0.00038
Cl13 -0.00082 -0.00062 -0.00170
Cl14 -0.00105 0.00020 -0.00065
Cl15 0.00039 -0.00033 -0.00035
Cl16 0.00576 0.00068 -0.00283
Cl17 0.00027 0.00094 0.00111
Cl18 -0.00007 -0.00092 -0.00050
Cl19 0.00036 0.00013 0.00007
Cl20 0.00037 -0.00002 -0.00019
Cl21 -0.00054 -0.00006 0.00063
Cl22 0.00060 -0.00040 0.00020
Cl23 -0.00030 -0.00180 0.00099
Cl24 0.00286 -0.00093 0.00350
Cl25 -0.00138 0.00028 -0.00057
Cl26 0.00013 -0.00039 -0.00026
Cl27 -0.00015 -0.00093 0.00007
Cl28 0.00023 -0.00588 0.00164
Cl29 -0.00070 -0.00080 0.00004
Cl30 0.00059 0.00048 0.00036
Cl31 0.00031 -0.00230 0.00153
Cl32 -0.00058 -0.00063 0.00033
Cl33 0.00008 0.00053 -0.00036
Cl34 -0.00002 0.00001 -0.00083
Cl35 -0.00002 0.00277 0.00243
Cl36 -0.01099 -0.00322 -0.00047
Br1 -0.00021 -0.00004 -0.00036
Br2 0.00003 0.00017 -0.00019
Br3 0.00001 0.00032 0.00073
Br4 -0.00023 0.00138 0.00054
Br5 0.00020 -0.00003 -0.00007
Br6 -0.00003 0.00010 0.00018
Br7 0.00021 -0.00005 -0.00014
Br8 -0.00017 -0.00038 -0.00030

Cl1 moved by -0.00116 -0.00156 0.01487; energy -82653.098023
Na1 -0.00017 -0.00061 -0.00049
Na2 -0.00552 -0.00483 0.00601
Al1 0.00018 0.00185 -0.00022
Al2 -0.01590 0.00137 0.01482
Al3 -0.00034 0.00016 0.00126
Al4 0.00067 0.00328 -0.00382
Al5 0.00005 0.00052 0.00289
Al6 0.00171 0.00064 0.00077
Ti1 0.00041 0.00058 -0.00074
Ti2 -0.00050 -0.00162 0.00051
Ti3 0.00183 -0.00028 -0.00118
Ti4 0.00030 0.00021 -0.00074
Ti5 -0.00024 0.00024 -0.00054
Ti6 0.00227 -0.00023 -0.00100
Cl1 0.02676 0.00444 -0.02985
Cl2 0.00072 -0.00065 -0.00033
Cl3 -0.00049 0.00048 0.00063
Cl4 -0.00031 0.00042 -0.00040
Cl5 -0.00139 -0.00036 -0.00077
Cl6 -0.00123 -0.00013 -0.00010
Cl7 -0.00042 0.00081 -0.00104
Cl8 0.00061 -0.00028 -0.00027
Cl9 -0.00028 0.00005 0.00026
Cl10 -0.00050 0.00070 0.00031
Cl11 -0.00031 0.00045 0.00045
Cl12 0.00006 0.00039 -0.00005
Cl13 -0.00021 0.00043 0.00024
Cl14 -0.00119 0.00013 -0.00052
Cl15 0.00018 -0.00002 0.00015
Cl16 -0.00782 0.00398 0.00197
Cl17 0.00023 0.00175 0.00167
Cl18 0.00000 -0.00065 -0.00050
Cl19 0.00045 0.00037 -0.00013
Cl20 0.00036 0.00011 -0.00033
Cl21 -0.00045 -0.00017 0.00051
Cl22 0.00066 -0.00019 0.00021
Cl23 0.00008 -0.00132 0.00097
Cl24 0.00452 -0.00314 0.00155
Cl25 -0.00136 0.00006 -0.00016
Cl26 0.00005 -0.00020 -0.00049
Cl27 -0.00013 -0.00086 0.00028
Cl28 0.00030 -0.00526 -0.00004
Cl29 -0.00079 -0.00082 0.00014
Cl30 0.00078 0.00021 0.00031
Cl31 0.00004 -0.00169 0.00078
Cl32 -0.00048 -0.00029 0.00031
Cl33 0.00002 0.00053 -0.00014
Cl34 0.00001 0.00018 -0.00094
Cl35 0.00068 0.00084 0.00512
Cl36 -0.00448 -0.00275 -0.00215
Br1 -0.00004 -0.00035 0.00011
Br2 -0.00008 -0.00025 -0.00014
Br3 0.00016 0.00025 0.00060
Br4 0.00048 0.00211 0.00419
Br5 0.00027 -0.00013 0.00015
Br6 -0.00010 0.00009 0.00019
Br7 0.00014 -0.00005 -0.00013
Br8 -0.00035 -0.00052 -0.00016

Cl1 moved by 0.00116 0.00156 -0.01487; energy -82653.098029
Na1 -0.00051 -0.00071 -0.00083
Na2 0.00466 0.00484 -0.00666
Al1 0.00130 0.00219 -0.00003
Al2 0.01776 0.00027 -0.01179
Al3 -0.00053 -0.00040 -0.00012
Al4 0.00281 -0.00171 -0.00013
Al5 0.00050 0.00008 0.00187
Al6 -0.00243 0.00152 -0.00026
Ti1 0.00012 0.00006 0.00174
Ti2 0.00013 0.00114 0.00002
Ti3 0.00133 0.00026 -0.00019
Ti4 0.00017 0.00041 0.00052
Ti5 0.00015 -0.00010 0.00055
Ti6 0.00182 -0.00076 0.00154
Cl1 -0.02611 -0.00411 0.02921
Cl2 0.00087 -0.00059 -0.00038
Cl3 -0.00008 -0.00020 -0.00047
Cl4 0.00013 0.00105 0.00033
Cl5 -0.00167 -0.00054 -0.00037
Cl6 -0.00124 -0.00009 -0.00024
Cl7 0.00092 -0.00034 0.00015
Cl8 0.00044 -0.00056 -0.00057
Cl9 -0.00044 -0.00416 -0.00145
Cl10 -0.00007 0.00032 0.00013
Cl11 -0.00020 0.00047 0.00035
Cl12 -0.00009 0.00028 -0.00012
Cl13 -0.00023 -0.00059 -0.00018
Cl14 -0.00097 0.00027 -0.00074
Cl15 0.00047 -0.00040 -0.00052
Cl16 0.00872 -0.00454 -0.00141
Cl17 0.00013 0.00161 0.00147
Cl18 0.00006 -0.00048 -0.00044
Cl19 0.00021 0.00048 0.00022
Cl20 0.00024 0.00030 0.00021
Cl21 -0.00030 -0.00035 0.00007
Cl22 0.00066 -0.00022 0.00017
Cl23 0.00083 -0.00086 0.00121
Cl24 -0.00774 0.00183 -0.00095
Cl25 -0.00152 0.00066 -0.00140
Cl26 0.00021 -0.00012 -0.00006
Cl27 -0.00029 -0.00126 -0.00041
Cl28 0.00012 0.00080 -0.00224
Cl29 -0.00044 -0.00085 -0.00018
Cl30 0.00003 0.00122 -0.00066
Cl31 -0.00070 0.00075 -0.00129
Cl32 -0.00044 -0.00009 0.00029
Cl33 0.00033 -0.00001 -0.00111
Cl34 -0.00015 0.00046 -0.00052
Cl35 0.00010 0.00346 -0.00201
Cl36 0.00282 -0.00033 0.00188
Br1 -0.00039 0.00028 -0.00090
Br2 -0.00002 0.00003 -0.00021
Br3 -0.00022 0.00032 0.00075
Br4 -0.00136 -0.00095 -0.00303
Br5 0.00010 0.00009 -0.00035
Br6 -0.00042 0.00007 0.00021
Br7 0.00018 -0.00004 -0.00016
Br8 0.00012 -0.00020 -0.00050

Cl2 moved by 0.01500 0.00000 0.00000; energy -82653.097943
Na1 -0.00021 -0.00050 -0.00056
Na2 -0.00040 0.00044 -0.00131
Al1 0.00043 0.00231 0.00027
Al2 -0.00325 -0.00430 0.00171
Al3 -0.00027 0.00042 0.00044
Al4 0.00113 0.00045 -0.00172
Al5 -0.00002 0.00075 0.00220
Al6 0.03247 -0.03362 -0.05237
Ti1 0.00145 -0.00026 0.00008
Ti2 -0.00083 0.00028 0.00030
Ti3 0.00159 0.00000 -0.00024
Ti4 0.00041 0.00031 -0.00008
Ti5 0.00061 -0.00073 0.00117
Ti6 0.00202 -0.00050 0.00057
Cl1 0.00375 0.00016 0.00014
Cl2 -0.04377 0.03780 0.06045
Cl3 -0.00017 -0.00002 -0.00019
Cl4 -0.00026 0.00038 -0.00007
Cl5 -0.00143 -0.00057 -0.00051
Cl6 -0.00129 -0.00003 -0.00039
Cl7 -0.00323 0.00016 -0.00005
Cl8 0.00046 -0.00051 -0.00053
Cl9 -0.00011 -0.00227 -0.00079
Cl10 -0.00024 0.00045 0.00015
Cl11 -0.00085 0.00047 0.00025
Cl12 0.00003 0.00029 -0.00023
Cl13 -0.00002 -0.00022 0.00034
Cl14 -0.00101 0.00025 -0.00071
Cl15 0.00031 -0.00021 -0.00014
Cl16 0.00319 0.00210 0.00077
Cl17 0.00024 0.00159 0.00150
Cl18 -0.00014 -0.00075 -0.00045
Cl19 0.00043 0.00037 0.00011
Cl20 0.00028 0.00009 0.00001
Cl21 -0.00029 -0.00036 0.00005
Cl22 0.00065 -0.00022 0.00018
Cl23 -0.00234 -0.00202 0.00019
Cl24 -0.00100 -0.00009 -0.00008
Cl25 -0.00147 0.00042 -0.00090
Cl26 0.00016 -0.00036 -0.00017
Cl27 -0.00025 -0.00111 -0.00013
Cl28 0.00038 -0.00215 -0.00107
Cl29 -0.00057 -0.00087 -0.00006
Cl30 0.00043 0.00084 -0.00032
Cl31 0.00051 0.00116 -0.00144
Cl32 -0.00041 0.00012 0.00027
Cl33 0.00022 0.00057 0.00036
Cl34 0.00002 0.00018 -0.00069
Cl35 0.00051 0.00219 0.00147
Cl36 0.01154 -0.00269 -0.00681
Br1 -0.00027 0.00000 -0.00042
Br2 -0.00003 -0.00002 -0.00021
Br3 0.00045 0.00022 0.00049
Br4 0.00079 -0.00014 -0.00041
Br5 0.00016 0.00001 -0.00016
Br6 -0.00061 0.00011 0.00022
Br7 0.00004 -0.00005 -0.00015
Br8 -0.00006 -0.00032 -0.00036

Cl2 moved by -0.01500 0.00000 0.00000; energy -82653.097921
Na1 -0.00046 -0.00082 -0.00076
Na2 -0.00012 -0.00022 0.00046
Al1 0.00105 0.00172 -0.00052
Al2 0.00616 0.00579 0.00109
Al3 -0.00061 -0.00067 0.00069
Al4 0.00239 0.00112 -0.00227
Al5 0.00057 -0.00015 0.00256
Al6 -0.03255 0.03619 0.05347
Ti1 -0.00091 0.00090 0.00091
Ti2 0.00045 -0.00075 0.00027
Ti3 0.00156 -0.00001 -0.00112
Ti4 0.00007 0.00032 -0.00014
Ti5 -0.00067 0.00086 -0.00114
Ti6 0.00207 -0.00049 -0.00002
Cl1 -0.00445 -0.00007 -0.00037
Cl2 0.04479 -0.03943 -0.06174
Cl3 -0.00041 0.00031 0.00035
Cl4 0.00008 0.00111 0.00000
Cl5 -0.00163 -0.00033 -0.00064
Cl6 -0.00118 -0.00020 0.00004
Cl7 0.00376 0.00030 -0.00095
Cl8 0.00058 -0.00034 -0.00032
Cl9 -0.00062 -0.00186 -0.00041
Cl10 -0.00033 0.00057 0.00029
Cl11 0.00033 0.00044 0.00055
Cl12 -0.00006 0.00038 0.00006
Cl13 -0.00042 0.00006 -0.00028
Cl14 -0.00115 0.00015 -0.00056
Cl15 0.00034 -0.00021 -0.00023
Cl16 -0.00241 -0.00267 -0.00025
Cl17 0.00012 0.00177 0.00163
Cl18 0.00019 -0.00037 -0.00048
Cl19 0.00023 0.00049 -0.00001
Cl20 0.00032 0.00032 -0.00013
Cl21 -0.00047 -0.00016 0.00054
Cl22 0.00067 -0.00019 0.00019
Cl23 0.00328 -0.00023 0.00194
Cl24 -0.00226 -0.00123 0.00072
Cl25 -0.00141 0.00030 -0.00067
Cl26 0.00010 0.00003 -0.00038
Cl27 -0.00018 -0.00100 0.00000
Cl28 0.00003 -0.00227 -0.00122
Cl29 -0.00066 -0.00080 0.00002
Cl30 0.00037 0.00059 -0.00003
Cl31 -0.00111 -0.00207 0.00093
Cl32 -0.00052 -0.00049 0.00033
Cl33 0.00011 -0.00004 -0.00162
Cl34 -0.00016 0.00047 -0.00078
Cl35 0.00025 0.00215 0.00152
Cl36 -0.01332 -0.00026 0.00669
Br1 -0.00017 -0.00007 -0.00037
Br2 -0.00006 -0.00020 -0.00014
Br3 -0.00050 0.00036 0.00086
Br4 -0.00159 0.00130 0.00171
Br5 0.00021 -0.00005 -0.00004
Br6 0.00008 0.00004 0.00018
Br7 0.00028 -0.00004 -0.00013
Br8 -0.00017 -0.00039 -0.00029

Cl2 moved by -0.00051 0.01499 0.00000; energy -82653.097613
Na1 -0.00142 -0.00163 -0.00172
Na2 0.00014 0.00009 0.00091
Al1 0.00088 0.00187 -0.00095
Al2 0.00195 0.00446 0.00313
Al3 -0.00077 -0.00334 0.00043
Al4 0.00174 0.00073 -0.00170
Al5 0.00047 -0.00105 0.00241
Al6 -0.03610 0.06996 0.08759
Ti1 -0.00078 0.00104 0.00010
Ti2 0.00033 -0.00137 -0.00017
Ti3 0.00129 0.00027 -0.00145
Ti4 0.00026 -0.00009 -0.00025
Ti5 -0.00072 0.00054 0.00071
Ti6 0.00214 -0.00061 -0.00006
Cl1 -0.00194 -0.00027 -0.00031
Cl2 0.04164 -0.08484 -0.09857
Cl3 -0.00053 0.00052 0.00066
Cl4 0.00050 0.00503 -0.00078
Cl5 -0.00175 -0.00039 -0.00057
Cl6 -0.00106 -0.00041 0.00047
Cl7 0.00029 -0.00336 -0.00061
Cl8 0.00062 -0.00026 -0.00026
Cl9 -0.00021 -0.00197 -0.00034
Cl10 -0.00021 0.00042 0.00021
Cl11 0.00034 0.00043 0.00064
Cl12 0.00005 0.00027 0.00019
Cl13 -0.00031 0.00014 -0.00022
Cl14 -0.00121 0.00012 -0.00052
Cl15 0.00026 -0.00006 -0.00004
Cl16 0.00262 0.00020 -0.00036
Cl17 0.00010 0.00186 0.00179
Cl18 0.00048 0.00018 -0.00039
Cl19 0.00045 0.00065 -0.00001
Cl20 0.00018 0.00114 0.00014
Cl21 -0.00021 -0.00060 -0.00011
Cl22 0.00072 -0.00002 0.00017
Cl23 -0.00078 0.01082 0.00988
Cl24 -0.00182 -0.00081 0.00016
Cl25 -0.00141 0.00030 -0.00069
Cl26 -0.00007 0.00105 -0.00068
Cl27 -0.00017 -0.00099 0.00001
Cl28 0.00012 -0.00217 -0.00126
Cl29 -0.00072 -0.00074 0.00005
Cl30 0.00037 0.00077 -0.00022
Cl31 0.00039 0.00031 -0.00094
Cl32 -0.00035 0.00014 0.00027
Cl33 0.00029 0.00000 -0.00097
Cl34 -0.00028 0.00068 -0.00071
Cl35 0.00044 0.00209 0.00139
Cl36 -0.00566 -0.00460 0.00185
Br1 -0.00008 -0.00023 -0.00010
Br2 -0.00009 -0.00025 -0.00014
Br3 -0.00050 0.00169 0.00176
Br4 -0.00076 0.00140 0.00123
Br5 0.00018 0.00000 -0.00009
Br6 0.00060 0.00125 -0.00053
Br7 0.00014 -0.00001 -0.00014
Br8 -0.00018 -0.00041 -0.00028

Cl2 moved by 0.00051 -0.01499 0.00000; energy -82653.097637
Na1 0.00073 0.00031 0.00039
Na2 -0.00067 0.00012 -0.00177
Al1 0.00060 0.00218 0.00070
Al2 0.00098 -0.00304 -0.00036
Al3 -0.00010 0.00312 0.00072
Al4 0.00178 0.00083 -0.00229
Al5 0.00009 0.00167 0.00235
Al6 0.03394 -0.06710 -0.08371
Ti1 0.00132 -0.00042 0.00090
Ti2 -0.00072 0.00090 0.00074
Ti3 0.00186 -0.00027 0.00008
Ti4 0.00022 0.00072 0.00003
Ti5 0.00065 -0.00036 -0.00073
Ti6 0.00195 -0.00039 0.00060
Cl1 0.00115 0.00040 0.00005
Cl2 -0.03867 0.08288 0.09448
Cl3 -0.00004 -0.00023 -0.00050
Cl4 -0.00069 -0.00370 0.00077
Cl5 -0.00132 -0.00052 -0.00057
Cl6 -0.00141 0.00018 -0.00081
Cl7 0.00024 0.00381 -0.00040
Cl8 0.00042 -0.00059 -0.00058
Cl9 -0.00051 -0.00218 -0.00086
Cl10 -0.00036 0.00059 0.00023
Cl11 -0.00085 0.00049 0.00016
Cl12 -0.00008 0.00040 -0.00037
Cl13 -0.00013 -0.00030 0.00028
Cl14 -0.00094 0.00027 -0.00074
Cl15 0.00039 -0.00037 -0.00033
Cl16 -0.00182 -0.00071 0.00091
Cl17 0.00027 0.00150 0.00135
Cl18 -0.00043 -0.00131 -0.00054
Cl19 0.00020 0.00020 0.00011
Cl20 0.00042 -0.00074 -0.00026
Cl21 -0.00055 0.00008 0.00070
Cl22 0.00060 -0.00040 0.00021
Cl23 0.00167 -0.01275 -0.00751
Cl24 -0.00144 -0.00050 0.00047
Cl25 -0.00148 0.00042 -0.00087
Cl26 0.00034 -0.00138 0.00014
Cl27 -0.00025 -0.00113 -0.00014
Cl28 0.00030 -0.00224 -0.00103
Cl29 -0.00052 -0.00094 -0.00009
Cl30 0.00044 0.00067 -0.00013
Cl31 -0.00102 -0.00128 0.00046
Cl32 -0.00058 -0.00053 0.00033
Cl33 0.00005 0.00053 -0.00026
Cl34 0.00014 -0.00004 -0.00077
Cl35 0.00033 0.00226 0.00159
Cl36 0.00417 0.00153 -0.00215
Br1 -0.00036 0.00017 -0.00069
Br2 -0.00001 0.00004 -0.00021
Br3 0.00046 -0.00118 -0.00046
Br4 -0.00008 -0.00022 0.00010
Br5 0.00019 -0.00004 -0.00010
Br6 -0.00111 -0.00104 0.00089
Br7 0.00018 -0.00008 -0.00015
Br8 -0.00005 -0.00031 -0.00037

Cl2 moved by -0.00116 -0.00156 0.01487; energy -82653.097104
Na1 -0.00079 -0.00137 -0.00088
Na2 -0.00149 0.00200 -0.00023
Al1 0.00064 0.00129 -0.00086
Al2 0.00325 0.00472 0.00399
Al3 -0.00040 -0.00044 0.00121
Al4 0.00218 0.00160 -0.00239
Al5 0.00057 -0.00016 0.00337
Al6 -0.05228 0.08253 0.14000
Ti1 -0.00070 0.00032 -0.00153
Ti2 0.00104 -0.00212 0.00000
Ti3 0.00163 -0.00054 -0.00292
Ti4 0.00004 0.00038 -0.00057
Ti5 0.00143 0.00097 -0.00037
Ti6 0.00171 -0.00012 -0.00172
Cl1 -0.00033 -0.00050 -0.00015
Cl2 0.06245 -0.09148 -0.16131
Cl3 -0.00059 0.00059 0.00086
Cl4 -0.00024 -0.00077 0.00028
Cl5 -0.00157 -0.00020 -0.00088
Cl6 -0.00097 -0.00026 0.00065
Cl7 -0.00068 0.00247 0.01614
Cl8 0.00081 0.00003 0.00005
Cl9 -0.00023 -0.00170 -0.00028
Cl10 -0.00051 0.00096 0.00061
Cl11 0.00037 0.00039 0.00101
Cl12 0.00000 0.00043 0.00018
Cl13 -0.00060 0.00040 -0.00068
Cl14 -0.00147 0.00000 -0.00020
Cl15 0.00027 -0.00010 -0.00009
Cl16 0.00083 -0.00113 -0.00146
Cl17 0.00012 0.00197 0.00175
Cl18 0.00004 -0.00047 -0.00057
Cl19 0.00032 0.00053 -0.00021
Cl20 0.00038 0.00033 -0.00048
Cl21 -0.00053 -0.00015 0.00077
Cl22 0.00064 -0.00027 0.00021
Cl23 -0.00006 0.00380 0.00108
Cl24 -0.00200 -0.00102 0.00031
Cl25 -0.00103 -0.00028 0.00046
Cl26 0.00006 0.00010 -0.00049
Cl27 0.00001 -0.00068 0.00032
Cl28 0.00005 -0.00245 -0.00127
Cl29 -0.00065 -0.00084 0.00009
Cl30 0.00045 0.00048 0.00007
Cl31 -0.00081 -0.00112 -0.00026
Cl32 -0.00069 -0.00082 0.00030
Cl33 0.00032 0.00040 0.00034
Cl34 -0.00020 0.00037 -0.00118
Cl35 0.00051 0.00191 0.00159
Cl36 -0.00821 -0.00095 0.00097
Br1 0.00006 -0.00048 0.00038
Br2 0.00000 0.00007 -0.00010
Br3 -0.00084 0.00124 0.00153
Br4 -0.00130 0.00191 0.00169
Br5 0.00029 -0.00014 0.00019
Br6 -0.00127 -0.00108 0.00085
Br7 0.00032 -0.00004 -0.00010
Br8 -0.00045 -0.00059 -0.00007

Cl2 moved by 0.00116 0.00156 -0.01487; energy -82653.097143
Na1 0.00012 0.00005 -0.00043
Na2 0.00096 -0.00178 -0.00058
Al1 0.00084 0.00274 0.00063
Al2 -0.00030 -0.00328 -0.00120
Al3 -0.00048 0.00016 -0.00008
Al4 0.00134 -0.00004 -0.00158
Al5 -0.00002 0.00075 0.00139
Al6 0.04830 -0.07485 -0.13362
Ti1 0.00126 0.00032 0.00254
Ti2 -0.00142 0.00166 0.00055
Ti3 0.00152 0.00052 0.00155
Ti4 0.00044 0.00024 0.00034
Ti5 -0.00154 -0.00084 0.00036
Ti6 0.00237 -0.00086 0.00227
Cl1 -0.00048 0.00062 -0.00011
Cl2 -0.05766 0.08468 0.15449
Cl3 0.00002 -0.00030 -0.00071
Cl4 0.00007 0.00225 -0.00034
Cl5 -0.00149 -0.00070 -0.00026
Cl6 -0.00151 0.00004 -0.00100
Cl7 0.00117 -0.00193 -0.01663
Cl8 0.00024 -0.00088 -0.00090
Cl9 -0.00050 -0.00245 -0.00092
Cl10 -0.00006 0.00007 -0.00017
Cl11 -0.00090 0.00052 -0.00025
Cl12 -0.00003 0.00024 -0.00036
Cl13 0.00016 -0.00057 0.00076
Cl14 -0.00068 0.00040 -0.00106
Cl15 0.00038 -0.00032 -0.00028
Cl16 0.00004 0.00064 0.00201
Cl17 0.00024 0.00140 0.00138
Cl18 0.00002 -0.00065 -0.00036
Cl19 0.00033 0.00033 0.00030
Cl20 0.00021 0.00008 0.00037
Cl21 -0.00023 -0.00037 -0.00018
Cl22 0.00068 -0.00014 0.00017
Cl23 0.00099 -0.00603 0.00103
Cl24 -0.00126 -0.00028 0.00031
Cl25 -0.00186 0.00100 -0.00202
Cl26 0.00020 -0.00041 -0.00006
Cl27 -0.00043 -0.00143 -0.00045
Cl28 0.00036 -0.00197 -0.00102
Cl29 -0.00058 -0.00084 -0.00014
Cl30 0.00036 0.00096 -0.00042
Cl31 0.00018 0.00014 -0.00020
Cl32 -0.00023 0.00044 0.00030
Cl33 0.00002 0.00013 -0.00160
Cl34 0.00006 0.00027 -0.00028
Cl35 0.00026 0.00242 0.00139
Cl36 0.00664 -0.00207 -0.00129
Br1 -0.00050 0.00041 -0.00117
Br2 -0.00010 -0.00030 -0.00025
Br3 0.00080 -0.00070 -0.00020
Br4 0.00049 -0.00076 -0.00038
Br5 0.00008 0.00010 -0.00039
Br6 0.00077 0.00128 -0.00048
Br7 0.00000 -0.00005 -0.00019
Br8 0.00023 -0.00012 -0.00059

Cl3 moved by 0.01500 0.00000 0.00000; energy -82653.097928
Na1 -0.00035 -0.00072 -0.00043
Na2 -0.00029 0.00014 -0.00006
Al1 0.00068 0.00208 0.00035
Al2 0.00188 0.00099 0.00196
Al3 -0.00063 -0.00069 0.00110
Al4 0.00177 0.00076 -0.00131
Al5 0.00050 -0.00007 0.00239
Al6 -0.00049 0.00144 0.00081
Ti1 -0.00020 -0.00092 -0.00035
Ti2 0.03921 -0.03278 -0.05608
Ti3 0.00214 0.00089 0.00009
Ti4 -0.00052 0.00073 0.00004
Ti5 -0.00005 0.00102 -0.00029
Ti6 0.00360 -0.00176 0.00110
Cl1 -0.00051 0.00000 -0.00035
Cl2 0.00093 -0.00087 -0.00068
Cl3 -0.04467 0.03400 0.05796
Cl4 -0.00003 0.00096 -0.00031
Cl5 -0.00152 -0.00035 -0.00074
Cl6 -0.00134 0.00004 -0.00054
Cl7 0.00024 0.00022 -0.00069
Cl8 0.00003 -0.00098 -0.00087
Cl9 -0.00040 -0.00213 -0.00076
Cl10 -0.00008 0.00028 0.00012
Cl11 0.00041 0.00050 0.00047
Cl12 -0.00004 0.00035 -0.00024
Cl13 -0.00431 0.00465 -0.00163
Cl14 -0.00127 0.00006 -0.00049
Cl15 0.00198 -0.00095 -0.00007
Cl16 0.00025 -0.00042 0.00001
Cl17 0.00024 0.00162 0.00142
Cl18 0.00010 -0.00042 -0.00047
Cl19 0.00022 0.00059 -0.00003
Cl20 0.00039 0.00037 -0.00018
Cl21 -0.00032 -0.00048 0.00028
Cl22 0.00064 -0.00040 0.00021
Cl23 0.00044 -0.00126 0.00099
Cl24 -0.00164 -0.00055 0.00006
Cl25 -0.00161 0.00051 -0.00109
Cl26 0.00007 0.00001 -0.00056
Cl27 -0.00013 -0.00076 -0.00009
Cl28 0.00010 -0.00228 -0.00146
Cl29 -0.00104 -0.00026 -0.00046
Cl30 0.00036 0.00080 -0.00038
Cl31 -0.00018 -0.00075 0.00008
Cl32 -0.00061 -0.00076 0.00032
Cl33 -0.00013 0.00052 0.00010
Cl34 -0.00011 0.00039 -0.00063
Cl35 0.00044 0.00212 0.00130
Cl36 -0.00081 -0.00164 -0.00022
Br1 -0.00026 -0.00001 -0.00049
Br2 0.00207 0.00261 -0.00012
Br3 0.00343 -0.00220 -0.00380
Br4 -0.00318 -0.00338 0.00339
Br5 0.00110 -0.00044 -0.00016
Br6 -0.00029 0.00005 0.00023
Br7 0.00193 0.00065 -0.00018
Br8 0.00174 -0.00116 0.00143

Cl3 moved by -0.01500 0.00000 0.00000; energy -82653.097939
Na1 -0.00033 -0.00061 -0.00089
Na2 -0.00024 0.00008 -0.00078
Al1 0.00079 0.00195 -0.00059
Al2 0.00107 0.00048 0.00083
Al3 -0.00025 0.00044 0.00004
Al4 0.00175 0.00081 -0.00267
Al5 0.00006 0.00067 0.00237
Al6 -0.00030 0.00074 -0.00030
Ti1 0.00073 0.00154 0.00134
Ti2 -0.03900 0.03265 0.05724
Ti3 0.00102 -0.00089 -0.00145
Ti4 0.00095 -0.00009 -0.00025
Ti5 -0.00004 -0.00087 0.00030
Ti6 0.00052 0.00078 -0.00060
Cl1 -0.00030 0.00012 0.00009
Cl2 0.00068 -0.00039 -0.00003
Cl3 0.04355 -0.03413 -0.05844
Cl4 -0.00015 0.00051 0.00024
Cl5 -0.00155 -0.00055 -0.00040
Cl6 -0.00113 -0.00026 0.00020
Cl7 0.00028 0.00025 -0.00021
Cl8 0.00101 0.00013 0.00002
Cl9 -0.00033 -0.00201 -0.00044
Cl10 -0.00048 0.00073 0.00032
Cl11 -0.00090 0.00042 0.00033
Cl12 0.00001 0.00032 0.00006
Cl13 0.00385 -0.00483 0.00166
Cl14 -0.00089 0.00034 -0.00077
Cl15 -0.00126 0.00049 -0.00029
Cl16 0.00059 -0.00009 0.00052
Cl17 0.00013 0.00174 0.00171
Cl18 -0.00005 -0.00071 -0.00046
Cl19 0.00043 0.00027 0.00012
Cl20 0.00021 0.00004 0.00006
Cl21 -0.00043 -0.00005 0.00031
Cl22 0.00069 -0.00001 0.00017
Cl23 0.00048 -0.00092 0.00118
Cl24 -0.00163 -0.00076 0.00057
Cl25 -0.00127 0.00021 -0.00047
Cl26 0.00019 -0.00033 0.00001
Cl27 -0.00029 -0.00136 -0.00004
Cl28 0.00031 -0.00214 -0.00084
Cl29 -0.00021 -0.00140 0.00042
Cl30 0.00045 0.00064 0.00002
Cl31 -0.00046 -0.00022 -0.00057
Cl32 -0.00032 0.00038 0.00028
Cl33 0.00048 0.00001 -0.00133
Cl34 -0.00003 0.00025 -0.00083
Cl35 0.00033 0.00222 0.00169
Cl36 -0.00074 -0.00141 -0.00006
Br1 -0.00018 -0.00005 -0.00031
Br2 -0.00208 -0.00274 -0.00023
Br3 -0.00357 0.00287 0.00532
Br4 0.00233 0.00453 -0.00208
Br5 -0.00069 0.00038 -0.00005
Br6 -0.00022 0.00011 0.00017
Br7 -0.00162 -0.00078 -0.00010
Br8 -0.00205 0.00046 -0.00213

Cl3 moved by -0.00051 0.01499 0.00000; energy -82653.097765
Na1 -0.00033 -0.00062 -0.00095
Na2 -0.00017 0.00011 -0.00092
Al1 0.00082 0.00184 -0.00075
Al2 0.00091 0.00035 0.00039
Al3 -0.00027 0.00079 0.00006
Al4 0.00171 0.00098 -0.00292
Al5 0.00003 0.00080 0.00243
Al6 -0.00037 0.00044 -0.00058
Ti1 0.00057 0.00042 0.00136
Ti2 -0.03430 0.06169 0.08046
Ti3 0.00091 -0.00120 -0.00169
Ti4 0.00010 -0.00002 0.00068
Ti5 -0.00032 -0.00242 0.00044
Ti6 0.00119 0.00177 -0.00030
Cl1 -0.00023 0.00010 0.00024
Cl2 0.00064 -0.00025 0.00013
Cl3 0.03576 -0.06553 -0.08481
Cl4 -0.00019 0.00039 0.00028
Cl5 -0.00156 -0.00057 -0.00037
Cl6 -0.00111 -0.00032 0.00031
Cl7 0.00030 0.00026 -0.00010
Cl8 0.00118 0.00190 0.00117
Cl9 -0.00031 -0.00196 -0.00038
Cl10 -0.00060 0.00087 0.00038
Cl11 -0.00068 0.00049 0.00032
Cl12 0.00001 0.00035 0.00010
Cl13 0.00486 -0.00702 0.00248
Cl14 -0.00080 0.00039 -0.00084
Cl15 -0.00046 -0.00024 -0.00106
Cl16 0.00058 -0.00005 0.00064
Cl17 0.00011 0.00180 0.00178
Cl18 -0.00004 -0.00077 -0.00049
Cl19 0.00044 0.00023 0.00014
Cl20 0.00019 -0.00014 0.00001
Cl21 -0.00053 0.00011 0.00055
Cl22 0.00085 0.00037 0.00016
Cl23 0.00052 -0.00079 0.00122
Cl24 -0.00163 -0.00085 0.00074
Cl25 -0.00128 0.00009 -0.00027
Cl26 0.00021 -0.00039 0.00004
Cl27 -0.00046 -0.00124 -0.00051
Cl28 0.00034 -0.00215 -0.00074
Cl29 0.00002 -0.00156 -0.00003
Cl30 0.00051 0.00053 0.00015
Cl31 -0.00064 0.00013 -0.00094
Cl32 -0.00001 0.00259 -0.00026
Cl33 0.00046 0.00026 -0.00093
Cl34 -0.00003 0.00023 -0.00089
Cl35 0.00031 0.00219 0.00173
Cl36 -0.00069 -0.00131 0.00001
Br1 -0.00031 0.00016 -0.00070
Br2 0.00115 0.00062 -0.00040
Br3 -0.00631 -0.00064 -0.00074
Br4 -0.00105 0.00664 0.00516
Br5 -0.00043 0.00028 -0.00015
Br6 0.00000 0.00009 0.00017
Br7 0.00137 0.00020 -0.00019
Br8 -0.00104 -0.00046 -0.00083

Cl3 moved by 0.00051 -0.01499 0.00000; energy -82653.097761
Na1 -0.00035 -0.00071 -0.00037
Na2 -0.00036 0.00011 0.00007
Al1 0.00065 0.00219 0.00051
Al2 0.00204 0.00113 0.00240
Al3 -0.00061 -0.00105 0.00108
Al4 0.00181 0.00059 -0.00107
Al5 0.00052 -0.00021 0.00233
Al6 -0.00042 0.00174 0.00109
Ti1 -0.00004 0.00027 -0.00036
Ti2 0.03297 -0.06199 -0.07756
Ti3 0.00226 0.00122 0.00033
Ti4 0.00037 0.00065 -0.00091
Ti5 0.00025 0.00261 -0.00043
Ti6 0.00289 -0.00277 0.00077
Cl1 -0.00057 0.00001 -0.00050
Cl2 0.00097 -0.00101 -0.00084
Cl3 -0.03542 0.06569 0.08254
Cl4 0.00002 0.00109 -0.00035
Cl5 -0.00151 -0.00033 -0.00077
Cl6 -0.00136 0.00009 -0.00066
Cl7 0.00022 0.00020 -0.00079
Cl8 -0.00015 -0.00284 -0.00208
Cl9 -0.00041 -0.00218 -0.00082
Cl10 0.00004 0.00014 0.00005
Cl11 0.00017 0.00042 0.00047
Cl12 -0.00004 0.00032 -0.00028
Cl13 -0.00524 0.00683 -0.00245
Cl14 -0.00136 0.00001 -0.00041
Cl15 0.00113 -0.00017 0.00071
Cl16 0.00027 -0.00047 -0.00011
Cl17 0.00025 0.00156 0.00136
Cl18 0.00009 -0.00035 -0.00044
Cl19 0.00021 0.00063 -0.00005
Cl20 0.00040 0.00055 -0.00012
Cl21 -0.00022 -0.00064 0.00003
Cl22 0.00047 -0.00078 0.00022
Cl23 0.00041 -0.00139 0.00096
Cl24 -0.00164 -0.00047 -0.00011
Cl25 -0.00160 0.00063 -0.00128
Cl26 0.00006 0.00008 -0.00059
Cl27 0.00005 -0.00085 0.00040
Cl28 0.00006 -0.00227 -0.00155
Cl29 -0.00127 -0.00010 0.00001
Cl30 0.00030 0.00090 -0.00050
Cl31 0.00000 -0.00111 0.00046
Cl32 -0.00093 -0.00308 0.00089
Cl33 -0.00010 0.00026 -0.00033
Cl34 -0.00011 0.00041 -0.00058
Cl35 0.00045 0.00215 0.00125
Cl36 -0.00086 -0.00173 -0.00029
Br1 -0.00012 -0.00024 -0.00008
Br2 -0.00123 -0.00087 0.00004
Br3 0.00628 0.00121 0.00206
Br4 0.00015 -0.00532 -0.00363
Br5 0.00081 -0.00032 -0.00006
Br6 -0.00052 0.00007 0.00022
Br7 -0.00108 -0.00030 -0.00009
Br8 0.00083 -0.00027 0.00019

Cl3 moved by -0.00116 -0.00156 0.01487; energy -82653.097120
Na1 -0.00031 -0.00058 -0.00128
Na2 -0.00005 0.00010 -0.00155
Al1 0.00096 0.00174 -0.00132
Al2 0.00055 0.00005 -0.00051
Al3 -0.00005 0.00111 -0.00096
Al4 0.00165 0.00108 -0.00410
Al5 -0.00022 0.00114 0.00207
Al6 -0.00034 0.00029 -0.00126
Ti1 0.00057 0.00155 0.00239
Ti2 -0.05652 0.07385 0.15039
Ti3 0.00031 -0.00190 -0.00221
Ti4 0.00105 -0.00028 0.00226
Ti5 0.00005 -0.00187 0.00096
Ti6 0.00083 0.00352 -0.00427
Cl1 -0.00014 0.00022 0.00043
Cl2 0.00055 -0.00008 0.00044
Cl3 0.05906 -0.07934 -0.15872
Cl4 -0.00031 0.00030 0.00059
Cl5 -0.00159 -0.00071 -0.00009
Cl6 -0.00103 -0.00044 0.00062
Cl7 0.00035 0.00019 0.00025
Cl8 0.00152 0.00178 0.00112
Cl9 -0.00027 -0.00189 -0.00016
Cl10 -0.00068 0.00095 0.00042
Cl11 -0.00100 0.00051 0.00021
Cl12 0.00002 0.00033 0.00025
Cl13 0.00176 -0.00211 0.01034
Cl14 -0.00061 0.00051 -0.00100
Cl15 0.00041 -0.00111 -0.00112
Cl16 0.00067 0.00016 0.00097
Cl17 0.00001 0.00191 0.00196
Cl18 -0.00009 -0.00086 -0.00044
Cl19 0.00054 0.00013 0.00026
Cl20 0.00007 -0.00017 0.00032
Cl21 -0.00039 0.00009 0.00010
Cl22 0.00077 0.00044 0.00012
Cl23 0.00053 -0.00072 0.00135
Cl24 -0.00167 -0.00104 0.00120
Cl25 -0.00108 -0.00040 0.00073
Cl26 0.00029 -0.00055 0.00053
Cl27 -0.00043 -0.00303 0.00015
Cl28 0.00054 -0.00201 -0.00016
Cl29 -0.00039 -0.00154 0.00287
Cl30 0.00069 0.00033 0.00057
Cl31 -0.00064 0.00015 -0.00096
Cl32 -0.00014 0.00027 0.00069
Cl33 0.00090 -0.00003 -0.00174
Cl34 -0.00001 0.00019 -0.00086
Cl35 0.00020 0.00224 0.00203
Cl36 -0.00063 -0.00122 0.00012
Br1 -0.00029 0.00018 -0.00071
Br2 -0.00052 -0.00157 -0.00055
Br3 -0.01069 -0.00087 -0.00120
Br4 0.00411 0.01020 -0.00295
Br5 -0.00102 0.00076 -0.00077
Br6 -0.00031 0.00012 0.00016
Br7 -0.00013 -0.00056 -0.00021
Br8 0.00247 -0.00154 0.00226

Cl3 moved by 0.00116 0.00156 -0.01487; energy -82653.097149
Na1 -0.00038 -0.00075 -0.00004
Na2 -0.00048 0.00012 0.00072
Al1 0.00052 0.00229 0.00108
Al2 0.00239 0.00142 0.00330
Al3 -0.00083 -0.00135 0.00212
Al4 0.00186 0.00048 0.00013
Al5 0.00078 -0.00054 0.00270
Al6 -0.00045 0.00188 0.00177
Ti1 -0.00003 -0.00090 -0.00139
Ti2 0.05275 -0.06932 -0.14317
Ti3 0.00285 0.00189 0.00083
Ti4 -0.00058 0.00089 -0.00256
Ti5 -0.00016 0.00194 -0.00095
Ti6 0.00331 -0.00457 0.00488
Cl1 -0.00065 -0.00010 -0.00070
Cl2 0.00107 -0.00117 -0.00116
Cl3 -0.05622 0.07459 0.15232
Cl4 0.00013 0.00117 -0.00066
Cl5 -0.00148 -0.00019 -0.00106
Cl6 -0.00145 0.00022 -0.00097
Cl7 0.00016 0.00029 -0.00116
Cl8 -0.00047 -0.00265 -0.00197
Cl9 -0.00045 -0.00226 -0.00103
Cl10 0.00011 0.00007 0.00002
Cl11 0.00049 0.00041 0.00059
Cl12 -0.00005 0.00034 -0.00043
Cl13 -0.00220 0.00198 -0.01002
Cl14 -0.00156 -0.00012 -0.00025
Cl15 0.00021 0.00072 0.00079
Cl16 0.00018 -0.00067 -0.00044
Cl17 0.00035 0.00145 0.00118
Cl18 0.00015 -0.00027 -0.00049
Cl19 0.00012 0.00073 -0.00017
Cl20 0.00053 0.00057 -0.00045
Cl21 -0.00037 -0.00061 0.00050
Cl22 0.00055 -0.00084 0.00026
Cl23 0.00040 -0.00145 0.00083
Cl24 -0.00160 -0.00027 -0.00057
Cl25 -0.00181 0.00113 -0.00231
Cl26 -0.00002 0.00023 -0.00108
Cl27 0.00001 0.00097 -0.00029
Cl28 -0.00013 -0.00241 -0.00213
Cl29 -0.00084 -0.00011 -0.00305
Cl30 0.00012 0.00110 -0.00092
Cl31 -0.00001 -0.00111 0.00047
Cl32 -0.00076 -0.00059 -0.00008
Cl33 -0.00054 0.00056 0.00050
Cl34 -0.00013 0.00046 -0.00061
Cl35 0.00057 0.00210 0.00095
Cl36 -0.00091 -0.00183 -0.00041
Br1 -0.00014 -0.00025 -0.00009
Br2 0.00041 0.00132 0.00020
Br3 0.01054 0.00139 0.00248
Br4 -0.00486 -0.00894 0.00417
Br5 0.00142 -0.00083 0.00060
Br6 -0.00021 0.00004 0.00024
Br7 0.00049 0.00047 -0.00008
Br8 -0.00278 0.00085 -0.00294

Cl4 moved by 0.01500 0.00000 0.00000; energy -82653.098021
Na1 -0.00051 -0.00076 -0.00052
Na2 0.00599 0.00466 0.00657
Al1 0.00010 0.00163 0.00036
Al2 0.00045 0.00163 0.00161
Al3 0.01361 0.02150 0.00079
Al4 -0.00013 -0.00059 -0.00248
Al5 -0.00113 -0.00533 0.00200
Al6 0.00010 0.00011 0.00037
Ti1 0.00040 0.00023 0.00038
Ti2 0.00051 -0.00082 0.00137
Ti3 0.00163 -0.00013 -0.00069
Ti4 0.00048 0.00023 -0.00051
Ti5 -0.00013 -0.00011 -0.00015
Ti6 0.00187 -0.00030 -0.00019
Cl1 0.00050 0.00002 -0.00029
Cl2 0.00063 -0.00003 -0.00046
Cl3 -0.00023 0.00004 -0.00014
Cl4 -0.03231 -0.03022 -0.00713
Cl5 -0.00127 0.00041 -0.00139
Cl6 -0.00123 -0.00007 -0.00022
Cl7 0.00005 0.00079 -0.00051
Cl8 0.00053 -0.00041 -0.00042
Cl9 -0.00022 -0.00191 -0.00060
Cl10 -0.00032 0.00057 0.00024
Cl11 -0.00034 0.00047 0.00040
Cl12 0.00001 0.00048 -0.00028
Cl13 0.00056 0.00006 -0.00175
Cl14 -0.00109 0.00020 -0.00062
Cl15 0.00018 -0.00009 0.00007
Cl16 0.00311 -0.00193 0.00137
Cl17 0.00030 0.00167 0.00145
Cl18 0.00917 0.01237 0.00008
Cl19 0.00204 0.00125 -0.00009
Cl20 -0.00246 -0.00117 -0.00096
Cl21 -0.00040 -0.00021 0.00037
Cl22 0.00066 -0.00020 0.00021
Cl23 0.00046 -0.00071 0.00109
Cl24 0.00172 -0.00149 -0.00117
Cl25 -0.00141 0.00021 -0.00016
Cl26 -0.00292 -0.00118 0.00039
Cl27 -0.00017 -0.00098 0.00000
Cl28 0.00301 -0.00189 0.00037
Cl29 -0.00058 -0.00090 -0.00002
Cl30 0.00082 0.00068 0.00004
Cl31 -0.00030 -0.00046 -0.00020
Cl32 -0.00044 -0.00010 0.00034
Cl33 0.00013 0.00032 -0.00051
Cl34 -0.00020 0.00126 -0.00011
Cl35 0.00083 0.00230 0.00158
Cl36 -0.00090 -0.00158 -0.00016
Br1 -0.00022 -0.00004 -0.00038
Br2 -0.00005 -0.00008 -0.00018
Br3 -0.00048 0.00023 0.00039
Br4 -0.00036 0.00078 0.00068
Br5 0.00022 -0.00007 0.00000
Br6 -0.00021 0.00008 0.00019
Br7 0.00002 -0.00006 -0.00014
Br8 -0.00018 -0.00042 -0.00026

Cl4 moved by -0.01500 0.00000 0.00000; energy -82653.098025
Na1 -0.00016 -0.00058 -0.00081
Na2 -0.00636 -0.00419 -0.00713
Al1 0.00138 0.00240 -0.00061
Al2 0.00247 -0.00015 0.00118
Al3 -0.01408 -0.02094 0.00031
Al4 0.00364 0.00215 -0.00152
Al5 0.00168 0.00595 0.00277
Al6 -0.00088 0.00204 0.00013
Ti1 0.00013 0.00041 0.00063
Ti2 -0.00086 0.00033 -0.00079
Ti3 0.00153 0.00011 -0.00068
Ti4 -0.00001 0.00039 0.00028
Ti5 0.00005 0.00025 0.00016
Ti6 0.00222 -0.00068 0.00073
Cl1 -0.00129 0.00010 0.00003
Cl2 0.00097 -0.00121 -0.00025
Cl3 -0.00035 0.00025 0.00030
Cl4 0.03186 0.03060 0.00683
Cl5 -0.00179 -0.00132 0.00025
Cl6 -0.00124 -0.00015 -0.00013
Cl7 0.00046 -0.00030 -0.00038
Cl8 0.00052 -0.00044 -0.00043
Cl9 -0.00050 -0.00223 -0.00059
Cl10 -0.00025 0.00045 0.00020
Cl11 -0.00017 0.00045 0.00040
Cl12 -0.00004 0.00020 0.00010
Cl13 -0.00096 -0.00022 0.00176
Cl14 -0.00107 0.00020 -0.00064
Cl15 0.00047 -0.00033 -0.00044
Cl16 -0.00235 0.00147 -0.00089
Cl17 0.00006 0.00169 0.00169
Cl18 -0.00928 -0.01372 -0.00101
Cl19 -0.00141 -0.00040 0.00018
Cl20 0.00304 0.00166 0.00088
Cl21 -0.00036 -0.00032 0.00022
Cl22 0.00066 -0.00020 0.00017
Cl23 0.00047 -0.00145 0.00109
Cl24 -0.00509 0.00023 0.00186
Cl25 -0.00148 0.00051 -0.00141
Cl26 0.00316 0.00096 -0.00099
Cl27 -0.00025 -0.00113 -0.00012
Cl28 -0.00253 -0.00254 -0.00262
Cl29 -0.00065 -0.00078 -0.00002
Cl30 -0.00001 0.00075 -0.00038
Cl31 -0.00035 -0.00051 -0.00029
Cl32 -0.00048 -0.00028 0.00026
Cl33 0.00022 0.00021 -0.00074
Cl34 0.00007 -0.00062 -0.00136
Cl35 -0.00007 0.00204 0.00142
Cl36 -0.00064 -0.00147 -0.00012
Br1 -0.00022 -0.00003 -0.00041
Br2 -0.00005 -0.00014 -0.00018
Br3 0.00042 0.00034 0.00098
Br4 -0.00049 0.00040 0.00066
Br5 0.00016 0.00003 -0.00019
Br6 -0.00031 0.00008 0.00021
Br7 0.00030 -0.00003 -0.00015
Br8 -0.00004 -0.00030 -0.00039

Cl4 moved by -0.00051 0.01499 0.00000; energy -82653.096747
Na1 0.00061 -0.00259 -0.00038
Na2 0.00188 0.00206 0.00140
Al1 -0.00017 0.00048 0.00051
Al2 0.00149 -0.00035 0.00166
Al3 0.01981 0.16771 -0.00391
Al4 0.00238 0.00309 -0.00326
Al5 -0.00075 -0.00472 0.00212
Al6 0.00032 -0.00386 0.00053
Ti1 0.00033 0.00002 0.00071
Ti2 -0.00119 0.00100 0.00112
Ti3 0.00220 -0.00106 -0.00006
Ti4 0.00002 0.00040 -0.00083
Ti5 0.00053 -0.00134 -0.00028
Ti6 0.00092 0.00137 -0.00105
Cl1 0.00060 0.00021 -0.00035
Cl2 0.00045 0.00378 -0.00148
Cl3 -0.00007 -0.00019 -0.00036
Cl4 -0.02823 -0.20199 0.00440
Cl5 -0.00114 0.00051 -0.00157
Cl6 -0.00154 0.00058 -0.00113
Cl7 -0.00027 0.00310 -0.00038
Cl8 0.00050 -0.00042 -0.00045
Cl9 -0.00009 -0.00141 -0.00044
Cl10 -0.00066 0.00098 0.00040
Cl11 -0.00029 0.00052 0.00039
Cl12 -0.00006 0.00078 -0.00037
Cl13 -0.00009 -0.00063 0.00032
Cl14 -0.00094 0.00033 -0.00073
Cl15 0.00026 -0.00016 0.00012
Cl16 -0.00139 0.00024 -0.00095
Cl17 0.00010 0.00202 0.00139
Cl18 0.00921 0.00849 -0.00008
Cl19 0.00122 0.00114 -0.00002
Cl20 -0.00061 0.01187 0.00593
Cl21 -0.00054 0.00001 0.00067
Cl22 0.00068 -0.00017 0.00026
Cl23 0.00084 0.00142 0.00124
Cl24 -0.00379 -0.00118 0.00169
Cl25 -0.00092 -0.00066 0.00144
Cl26 -0.00099 0.01144 -0.00827
Cl27 -0.00013 -0.00096 0.00009
Cl28 0.00054 -0.00327 -0.00124
Cl29 -0.00006 -0.00157 -0.00033
Cl30 0.00065 0.00004 0.00023
Cl31 -0.00048 -0.00013 -0.00056
Cl32 -0.00038 0.00038 0.00044
Cl33 0.00017 0.00034 -0.00066
Cl34 -0.00003 0.00130 -0.00020
Cl35 0.00038 0.00192 0.00202
Cl36 -0.00057 -0.00073 -0.00013
Br1 -0.00025 0.00003 -0.00049
Br2 -0.00003 0.00000 -0.00020
Br3 0.00035 0.00009 0.00029
Br4 -0.00050 0.00034 0.00060
Br5 0.00029 -0.00017 0.00015
Br6 -0.00054 0.00021 0.00030
Br7 0.00027 -0.00009 -0.00011
Br8 -0.00040 -0.00060 -0.00013

Cl4 moved by 0.00051 -0.01499 0.00000; energy -82653.096660
Na1 -0.00129 0.00126 -0.00095
Na2 -0.00225 -0.00172 -0.00209
Al1 0.00165 0.00354 -0.00076
Al2 0.00146 0.00184 0.00113
Al3 -0.02305 -0.18091 0.00546
Al4 0.00116 -0.00149 -0.00071
Al5 0.00130 0.00532 0.00264
Al6 -0.00109 0.00601 -0.00002
Ti1 0.00020 0.00063 0.00029
Ti2 0.00083 -0.00146 -0.00058
Ti3 0.00095 0.00104 -0.00132
Ti4 0.00045 0.00021 0.00061
Ti5 -0.00063 0.00148 0.00030
Ti6 0.00317 -0.00237 0.00160
Cl1 -0.00139 -0.00010 0.00009
Cl2 0.00117 -0.00489 0.00070
Cl3 -0.00051 0.00049 0.00054
Cl4 0.03041 0.21658 -0.00504
Cl5 -0.00193 -0.00142 0.00043
Cl6 -0.00093 -0.00081 0.00080
Cl7 0.00079 -0.00257 -0.00049
Cl8 0.00055 -0.00042 -0.00039
Cl9 -0.00063 -0.00272 -0.00075
Cl10 0.00009 0.00004 0.00004
Cl11 -0.00022 0.00040 0.00041
Cl12 0.00003 -0.00011 0.00020
Cl13 -0.00036 0.00047 -0.00023
Cl14 -0.00122 0.00007 -0.00053
Cl15 0.00039 -0.00026 -0.00048
Cl16 0.00222 -0.00077 0.00147
Cl17 0.00026 0.00134 0.00174
Cl18 -0.00928 -0.00968 -0.00085
Cl19 -0.00057 -0.00028 0.00012
Cl20 0.00123 -0.01167 -0.00617
Cl21 -0.00021 -0.00054 -0.00008
Cl22 0.00064 -0.00024 0.00012
Cl23 0.00009 -0.00358 0.00094
Cl24 0.00051 -0.00015 -0.00104
Cl25 -0.00196 0.00139 -0.00302
Cl26 0.00126 -0.01194 0.00787
Cl27 -0.00029 -0.00116 -0.00022
Cl28 -0.00016 -0.00116 -0.00107
Cl29 -0.00118 -0.00011 0.00029
Cl30 0.00015 0.00139 -0.00058
Cl31 -0.00017 -0.00085 0.00008
Cl32 -0.00054 -0.00076 0.00016
Cl33 0.00018 0.00019 -0.00060
Cl34 -0.00011 -0.00065 -0.00126
Cl35 0.00039 0.00241 0.00097
Cl36 -0.00099 -0.00233 -0.00016
Br1 -0.00018 -0.00010 -0.00030
Br2 -0.00007 -0.00022 -0.00015
Br3 -0.00041 0.00048 0.00109
Br4 -0.00035 0.00084 0.00074
Br5 0.00009 0.00013 -0.00035
Br6 0.00003 -0.00004 0.00010
Br7 0.00005 -0.00001 -0.00018
Br8 0.00018 -0.00012 -0.00053

Cl4 moved by -0.00116 -0.00156 0.01487; energy -82653.098017
Na1 -0.00096 0.00012 -0.00017
Na2 0.00649 0.00437 0.00604
Al1 0.00069 0.00237 -0.00004
Al2 0.00133 0.00093 0.00315
Al3 -0.00458 -0.02836 0.01355
Al4 0.00163 0.00038 -0.00218
Al5 0.00034 0.00060 0.00282
Al6 -0.00038 0.00135 0.00069
Ti1 0.00023 0.00051 0.00004
Ti2 0.00127 0.00012 -0.00028
Ti3 0.00137 0.00016 -0.00158
Ti4 0.00010 0.00016 -0.00087
Ti5 0.00021 -0.00026 -0.00020
Ti6 0.00139 0.00017 -0.00189
Cl1 -0.00038 0.00010 -0.00044
Cl2 0.00082 -0.00188 -0.00001
Cl3 -0.00059 0.00049 0.00078
Cl4 -0.00155 0.02895 -0.03004
Cl5 -0.00162 -0.00034 -0.00078
Cl6 -0.00103 -0.00049 0.00046
Cl7 0.00017 0.00032 -0.00072
Cl8 0.00064 -0.00024 -0.00023
Cl9 -0.00040 -0.00220 -0.00071
Cl10 -0.00027 0.00048 0.00024
Cl11 -0.00022 0.00045 0.00044
Cl12 0.00002 0.00026 -0.00005
Cl13 -0.00077 0.00000 0.00089
Cl14 -0.00124 0.00010 -0.00048
Cl15 0.00017 -0.00003 0.00013
Cl16 0.00211 -0.00130 0.00041
Cl17 0.00034 0.00150 0.00155
Cl18 -0.00061 -0.00149 -0.00207
Cl19 0.00030 0.00040 -0.00003
Cl20 -0.00031 0.00752 0.00015
Cl21 -0.00045 -0.00019 0.00051
Cl22 0.00069 -0.00012 0.00021
Cl23 0.00043 -0.00122 0.00096
Cl24 -0.00326 0.00036 0.00043
Cl25 -0.00086 -0.00006 0.00238
Cl26 0.00140 -0.01087 0.00234
Cl27 0.00005 -0.00070 0.00032
Cl28 0.00113 -0.00212 -0.00080
Cl29 -0.00050 -0.00089 0.00004
Cl30 0.00039 0.00081 -0.00013
Cl31 -0.00037 -0.00045 -0.00033
Cl32 -0.00044 -0.00003 0.00033
Cl33 0.00011 0.00031 -0.00049
Cl34 0.00008 0.00018 -0.00104
Cl35 0.00038 0.00231 0.00156
Cl36 -0.00081 -0.00159 -0.00029
Br1 -0.00014 -0.00016 -0.00017
Br2 -0.00008 -0.00021 -0.00016
Br3 -0.00167 0.00006 0.00468
Br4 -0.00055 0.00007 0.00068
Br5 0.00029 -0.00017 0.00021
Br6 -0.00037 0.00012 0.00025
Br7 0.00025 -0.00007 -0.00013
Br8 -0.00053 -0.00062 0.00000

Cl4 moved by 0.00116 0.00156 -0.01487; energy -82653.098017
Na1 0.00028 -0.00145 -0.00115
Na2 -0.00683 -0.00397 -0.00685
Al1 0.00078 0.00165 -0.00021
Al2 0.00162 0.00054 -0.00038
Al3 0.00383 0.02897 -0.01288
Al4 0.00189 0.00120 -0.00180
Al5 0.00021 -0.00004 0.00193
Al6 -0.00040 0.00079 -0.00020
Ti1 0.00031 0.00013 0.00096
Ti2 -0.00166 -0.00060 0.00082
Ti3 0.00179 -0.00018 0.00021
Ti4 0.00037 0.00047 0.00065
Ti5 -0.00030 0.00040 0.00021
Ti6 0.00268 -0.00115 0.00243
Cl1 -0.00041 0.00002 0.00018
Cl2 0.00079 0.00067 -0.00071
Cl3 0.00001 -0.00021 -0.00062
Cl4 0.00096 -0.02848 0.03055
Cl5 -0.00145 -0.00056 -0.00037
Cl6 -0.00144 0.00027 -0.00081
Cl7 0.00035 0.00015 -0.00017
Cl8 0.00041 -0.00061 -0.00061
Cl9 -0.00032 -0.00194 -0.00049
Cl10 -0.00030 0.00054 0.00020
Cl11 -0.00030 0.00046 0.00036
Cl12 -0.00005 0.00041 -0.00013
Cl13 0.00035 -0.00016 -0.00084
Cl14 -0.00092 0.00030 -0.00078
Cl15 0.00047 -0.00039 -0.00050
Cl16 -0.00130 0.00080 0.00013
Cl17 0.00002 0.00187 0.00159
Cl18 0.00073 0.00044 0.00114
Cl19 0.00036 0.00046 0.00012
Cl20 0.00092 -0.00713 -0.00024
Cl21 -0.00030 -0.00033 0.00008
Cl22 0.00063 -0.00029 0.00016
Cl23 0.00050 -0.00095 0.00122
Cl24 -0.00004 -0.00166 0.00021
Cl25 -0.00202 0.00079 -0.00386
Cl26 -0.00112 0.01042 -0.00287
Cl27 -0.00047 -0.00142 -0.00045
Cl28 -0.00071 -0.00230 -0.00149
Cl29 -0.00073 -0.00079 -0.00009
Cl30 0.00042 0.00062 -0.00023
Cl31 -0.00028 -0.00052 -0.00016
Cl32 -0.00048 -0.00034 0.00027
Cl33 0.00024 0.00021 -0.00076
Cl34 -0.00022 0.00047 -0.00043
Cl35 0.00038 0.00203 0.00142
Cl36 -0.00073 -0.00145 0.00000
Br1 -0.00030 0.00010 -0.00062
Br2 -0.00001 -0.00002 -0.00019
Br3 0.00165 0.00053 -0.00354
Br4 -0.00029 0.00112 0.00066
Br5 0.00009 0.00013 -0.00041
Br6 -0.00014 0.00004 0.00014
Br7 0.00007 -0.00003 -0.00015
Br8 0.00030 -0.00009 -0.00066

Cl5 moved by 0.01500 0.00000 0.00000; energy -82653.097454
Na1 -0.00229 -0.00031 -0.00107
Na2 -0.00046 -0.00013 -0.00054
Al1 0.05218 0.02204 -0.02413
Al2 0.00247 0.00100 0.00119
Al3 -0.00260 -0.00115 0.00156
Al4 0.00241 0.00058 -0.00214
Al5 0.03312 -0.01736 0.03936
Al6 -0.00095 0.00247 -0.00019
Ti1 0.00019 0.00035 0.00081
Ti2 -0.00041 -0.00016 0.00025
Ti3 0.00074 -0.00007 -0.00063
Ti4 0.00014 0.00013 0.00048
Ti5 -0.00036 -0.00002 -0.00012
Ti6 0.00150 -0.00027 0.00022
Cl1 -0.00086 0.00019 -0.00001
Cl2 0.00090 -0.00084 -0.00041
Cl3 -0.00027 0.00012 0.00003
Cl4 0.00017 0.00114 -0.00006
Cl5 -0.10623 -0.00757 -0.00510
Cl6 0.00007 -0.00050 0.00088
Cl7 0.00064 0.00013 -0.00008
Cl8 0.00070 -0.00025 -0.00049
Cl9 0.00806 0.00516 -0.00142
Cl10 -0.00001 0.00039 0.00006
Cl11 -0.00021 0.00046 0.00039
Cl12 -0.00210 0.00000 0.00012
Cl13 -0.00014 -0.00013 0.00015
Cl14 -0.00100 0.00026 -0.00072
Cl15 0.00042 -0.00032 -0.00046
Cl16 0.00026 -0.00021 0.00026
Cl17 0.00873 0.00015 -0.00573
Cl18 -0.00092 0.00380 -0.00238
Cl19 0.00573 -0.00360 0.00623
Cl20 0.00093 0.00002 -0.00041
Cl21 -0.00037 -0.00026 0.00024
Cl22 0.00069 -0.00007 0.00011
Cl23 0.00376 -0.00308 -0.00045
Cl24 -0.00182 -0.00070 0.00042
Cl25 -0.00136 0.00030 -0.00058
Cl26 0.00289 0.00151 -0.00026
Cl27 -0.00021 -0.00107 -0.00008
Cl28 0.00004 -0.00220 -0.00113
Cl29 -0.00030 -0.00111 -0.00010
Cl30 0.00022 0.00082 -0.00014
Cl31 -0.00029 -0.00057 -0.00011
Cl32 -0.00047 -0.00004 0.00035
Cl33 0.00025 0.00018 -0.00082
Cl34 -0.00274 -0.00031 -0.00479
Cl35 0.00022 0.00232 0.00152
Cl36 -0.00094 -0.00195 -0.00013
Br1 -0.00025 0.00003 -0.00050
Br2 -0.00005 -0.00012 -0.00018
Br3 0.00011 0.00029 0.00067
Br4 -0.00042 0.00058 0.00067
Br5 0.00014 0.00015 -0.00032
Br6 -0.00003 0.00012 0.00023
Br7 0.00020 -0.00004 -0.00016
Br8 -0.00001 -0.00028 -0.00039

Cl5 moved by -0.01500 0.00000 0.00000; energy -82653.097491
Na1 0.00159 -0.00102 -0.00025
Na2 -0.00008 0.00035 -0.00030
Al1 -0.05267 -0.01961 0.02600
Al2 0.00048 0.00048 0.00160
Al3 0.00177 0.00088 -0.00038
Al4 0.00111 0.00099 -0.00184
Al5 -0.03215 0.01829 -0.03525
Al6 0.00018 -0.00026 0.00070
Ti1 0.00034 0.00029 0.00019
Ti2 0.00004 -0.00032 0.00031
Ti3 0.00241 0.00007 -0.00077
Ti4 0.00034 0.00050 -0.00072
Ti5 0.00027 0.00016 0.00012
Ti6 0.00258 -0.00072 0.00031
Cl1 0.00006 -0.00007 -0.00025
Cl2 0.00071 -0.00042 -0.00030
Cl3 -0.00031 0.00017 0.00014
Cl4 -0.00036 0.00033 -0.00001
Cl5 0.10497 0.00804 0.00236
Cl6 -0.00249 0.00025 -0.00116
Cl7 -0.00012 0.00033 -0.00082
Cl8 0.00034 -0.00059 -0.00034
Cl9 -0.00893 -0.00946 0.00024
Cl10 -0.00056 0.00063 0.00038
Cl11 -0.00030 0.00045 0.00041
Cl12 0.00206 0.00072 -0.00037
Cl13 -0.00030 -0.00003 -0.00009
Cl14 -0.00116 0.00014 -0.00054
Cl15 0.00022 -0.00010 0.00010
Cl16 0.00058 -0.00030 0.00028
Cl17 -0.00852 0.00325 0.00903
Cl18 0.00089 -0.00501 0.00149
Cl19 -0.00517 0.00454 -0.00626
Cl20 -0.00034 0.00039 0.00028
Cl21 -0.00038 -0.00026 0.00035
Cl22 0.00063 -0.00034 0.00027
Cl23 -0.00272 0.00083 0.00255
Cl24 -0.00145 -0.00061 0.00021
Cl25 -0.00153 0.00042 -0.00098
Cl26 -0.00255 -0.00174 -0.00030
Cl27 -0.00022 -0.00104 -0.00005
Cl28 0.00037 -0.00222 -0.00116
Cl29 -0.00093 -0.00057 0.00006
Cl30 0.00059 0.00061 -0.00021
Cl31 -0.00036 -0.00040 -0.00038
Cl32 -0.00045 -0.00033 0.00025
Cl33 0.00010 0.00034 -0.00043
Cl34 0.00256 0.00094 0.00342
Cl35 0.00054 0.00202 0.00146
Cl36 -0.00061 -0.00110 -0.00016
Br1 -0.00018 -0.00009 -0.00029
Br2 -0.00005 -0.00010 -0.00017
Br3 -0.00016 0.00029 0.00068
Br4 -0.00042 0.00061 0.00067
Br5 0.00023 -0.00019 0.00012
Br6 -0.00049 0.00004 0.00017
Br7 0.00012 -0.00006 -0.00012
Br8 -0.00022 -0.00043 -0.00026

Cl5 moved by -0.00051 0.01499 0.00000; energy -82653.097848
Na1 -0.00072 0.00088 -0.00166
Na2 -0.00040 -0.00052 -0.00070
Al1 0.01096 0.01548 -0.00913
Al2 0.00167 -0.00084 0.00102
Al3 -0.00519 -0.00045 -0.00040
Al4 0.00186 -0.00034 -0.00297
Al5 -0.01167 0.02166 -0.02644
Al6 0.00002 0.00165 -0.00059
Ti1 0.00042 -0.00004 0.00133
Ti2 -0.00017 -0.00071 0.00109
Ti3 0.00160 0.00059 0.00021
Ti4 0.00013 0.00067 0.00121
Ti5 -0.00008 0.00093 0.00045
Ti6 0.00189 -0.00062 0.00011
Cl1 -0.00060 0.00038 -0.00003
Cl2 0.00068 -0.00056 -0.00010
Cl3 -0.00019 0.00003 -0.00018
Cl4 0.00077 0.00172 0.00026
Cl5 -0.00539 -0.05529 0.05771
Cl6 -0.00168 0.00005 -0.00068
Cl7 0.00047 0.00030 -0.00013
Cl8 0.00030 -0.00079 -0.00075
Cl9 0.00950 0.00214 -0.00050
Cl10 0.00001 0.00024 0.00003
Cl11 -0.00039 0.00047 0.00037
Cl12 0.00188 0.00564 -0.00973
Cl13 -0.00041 0.00021 -0.00048
Cl14 -0.00107 0.00020 -0.00070
Cl15 0.00058 -0.00057 -0.00088
Cl16 0.00025 0.00041 0.00056
Cl17 -0.00100 -0.00081 0.00309
Cl18 0.00407 0.01135 -0.00805
Cl19 -0.00535 0.00045 -0.00304
Cl20 0.00083 0.00007 -0.00034
Cl21 -0.00027 -0.00042 -0.00008
Cl22 0.00062 -0.00036 0.00005
Cl23 -0.00045 -0.00150 0.00199
Cl24 -0.00166 -0.00036 0.00026
Cl25 -0.00140 0.00035 -0.00064
Cl26 0.00204 0.00043 0.00062
Cl27 -0.00017 -0.00096 -0.00001
Cl28 0.00030 -0.00177 -0.00071
Cl29 -0.00057 -0.00086 -0.00003
Cl30 0.00040 0.00081 0.00004
Cl31 -0.00030 -0.00068 -0.00018
Cl32 -0.00061 -0.00063 0.00016
Cl33 0.00031 0.00012 -0.00095
Cl34 -0.00048 -0.00204 -0.00191
Cl35 0.00020 0.00268 0.00176
Cl36 -0.00079 -0.00014 0.00028
Br1 -0.00043 0.00020 -0.00088
Br2 0.00001 0.00011 -0.00018
Br3 -0.00002 0.00029 0.00067
Br4 -0.00035 0.00085 0.00065
Br5 0.00006 0.00017 -0.00054
Br6 -0.00022 0.00009 0.00018
Br7 0.00020 -0.00005 -0.00019
Br8 -0.00010 -0.00033 -0.00034

Cl5 moved by 0.00051 -0.01499 0.00000; energy -82653.097860
Na1 0.00003 -0.00221 0.00033
Na2 -0.00013 0.00074 -0.00015
Al1 -0.00984 -0.01153 0.00930
Al2 0.00129 0.00231 0.00176
Al3 0.00428 0.00021 0.00153
Al4 0.00166 0.00191 -0.00102
Al5 0.01198 -0.02107 0.03020
Al6 -0.00081 0.00051 0.00110
Ti1 0.00011 0.00068 -0.00033
Ti2 -0.00019 0.00023 -0.00053
Ti3 0.00155 -0.00060 -0.00159
Ti4 0.00035 -0.00004 -0.00143
Ti5 -0.00001 -0.00079 -0.00045
Ti6 0.00219 -0.00037 0.00042
Cl1 -0.00021 -0.00026 -0.00023
Cl2 0.00093 -0.00069 -0.00061
Cl3 -0.00039 0.00026 0.00035
Cl4 -0.00094 -0.00024 -0.00032
Cl5 0.00297 0.05437 -0.05818
Cl6 -0.00079 -0.00027 0.00035
Cl7 0.00005 0.00017 -0.00077
Cl8 0.00075 -0.00005 -0.00010
Cl9 -0.01036 -0.00630 -0.00070
Cl10 -0.00058 0.00078 0.00041
Cl11 -0.00011 0.00045 0.00042
Cl12 -0.00196 -0.00504 0.00973
Cl13 -0.00003 -0.00037 0.00054
Cl14 -0.00109 0.00020 -0.00056
Cl15 0.00006 0.00015 0.00050
Cl16 0.00060 -0.00092 -0.00002
Cl17 0.00144 0.00417 -0.00001
Cl18 -0.00395 -0.01216 0.00690
Cl19 0.00599 0.00037 0.00312
Cl20 -0.00022 0.00034 0.00022
Cl21 -0.00048 -0.00010 0.00067
Cl22 0.00070 -0.00005 0.00033
Cl23 0.00137 -0.00067 0.00019
Cl24 -0.00161 -0.00095 0.00037
Cl25 -0.00148 0.00037 -0.00091
Cl26 -0.00173 -0.00073 -0.00116
Cl27 -0.00025 -0.00115 -0.00012
Cl28 0.00011 -0.00265 -0.00158
Cl29 -0.00066 -0.00082 -0.00001
Cl30 0.00041 0.00062 -0.00039
Cl31 -0.00034 -0.00029 -0.00030
Cl32 -0.00032 0.00026 0.00044
Cl33 0.00004 0.00041 -0.00030
Cl34 0.00033 0.00266 0.00050
Cl35 0.00056 0.00166 0.00123
Cl36 -0.00075 -0.00297 -0.00059
Br1 0.00000 -0.00027 0.00009
Br2 -0.00011 -0.00033 -0.00017
Br3 -0.00003 0.00029 0.00068
Br4 -0.00049 0.00034 0.00069
Br5 0.00031 -0.00021 0.00034
Br6 -0.00029 0.00007 0.00021
Br7 0.00012 -0.00004 -0.00010
Br8 -0.00013 -0.00038 -0.00031

Cl5 moved by -0.00116 -0.00156 0.01487; energy -82653.097240
Na1 0.00037 -0.00193 0.00195
Na2 -0.00010 0.00068 0.00009
Al1 -0.01611 -0.00993 0.02228
Al2 0.00093 0.00158 0.00218
Al3 0.00452 0.00095 0.00227
Al4 0.00164 0.00152 -0.00034
Al5 0.02259 -0.02645 0.06752
Al6 -0.00047 0.00026 0.00188
Ti1 0.00014 0.00056 -0.00151
Ti2 -0.00023 0.00023 -0.00101
Ti3 0.00178 0.00018 -0.00268
Ti4 0.00051 0.00075 -0.00326
Ti5 -0.00018 -0.00095 -0.00159
Ti6 0.00271 -0.00088 0.00014
Cl1 -0.00013 -0.00019 -0.00035
Cl2 0.00087 -0.00061 -0.00068
Cl3 -0.00047 0.00035 0.00060
Cl4 -0.00101 -0.00041 -0.00043
Cl5 0.00588 0.06252 -0.12973
Cl6 -0.00043 -0.00081 0.00111
Cl7 0.00007 0.00025 -0.00115
Cl8 0.00071 -0.00004 0.00023
Cl9 -0.00485 -0.00430 -0.00401
Cl10 -0.00055 0.00059 0.00046
Cl11 -0.00009 0.00045 0.00046
Cl12 -0.00306 -0.01092 0.01401
Cl13 0.00006 -0.00049 0.00076
Cl14 -0.00129 0.00005 -0.00035
Cl15 -0.00013 0.00028 0.00117
Cl16 0.00063 -0.00075 0.00000
Cl17 -0.01206 0.00451 0.00624
Cl18 -0.00316 -0.01090 0.00336
Cl19 0.00836 -0.00208 0.00166
Cl20 -0.00020 0.00005 -0.00009
Cl21 -0.00065 0.00016 0.00128
Cl22 0.00057 -0.00053 0.00067
Cl23 -0.00116 0.00042 0.00124
Cl24 -0.00151 -0.00071 -0.00002
Cl25 -0.00153 0.00043 -0.00107
Cl26 -0.00112 -0.00002 -0.00185
Cl27 -0.00016 -0.00100 0.00001
Cl28 0.00005 -0.00263 -0.00182
Cl29 -0.00108 -0.00043 0.00012
Cl30 0.00037 0.00078 -0.00063
Cl31 -0.00013 -0.00045 0.00005
Cl32 -0.00021 0.00026 0.00053
Cl33 -0.00022 0.00073 0.00033
Cl34 -0.00012 0.00001 0.01630
Cl35 0.00056 0.00164 0.00108
Cl36 -0.00071 -0.00145 -0.00009
Br1 0.00020 -0.00050 0.00057
Br2 -0.00010 -0.00031 -0.00014
Br3 -0.00001 0.00028 0.00069
Br4 -0.00048 0.00035 0.00070
Br5 0.00057 -0.00067 0.00098
Br6 -0.00029 0.00001 0.00015
Br7 0.00006 -0.00006 -0.00003
Br8 -0.00025 -0.00047 -0.00025

Cl5 moved by 0.00116 0.00156 -0.01487; energy -82653.097235
Na1 -0.00106 0.00062 -0.00327
Na2 -0.00043 -0.00046 -0.00093
Al1 0.01569 0.01284 -0.02125
Al2 0.00202 -0.00014 0.00059
Al3 -0.00544 -0.00120 -0.00114
Al4 0.00188 0.00005 -0.00364
Al5 -0.02425 0.02984 -0.06746
Al6 -0.00031 0.00190 -0.00138
Ti1 0.00039 0.00008 0.00251
Ti2 -0.00014 -0.00072 0.00157
Ti3 0.00137 -0.00020 0.00132
Ti4 -0.00004 -0.00014 0.00305
Ti5 0.00010 0.00109 0.00160
Ti6 0.00137 -0.00011 0.00040
Cl1 -0.00068 0.00031 0.00009
Cl2 0.00073 -0.00063 -0.00003
Cl3 -0.00011 -0.00006 -0.00044
Cl4 0.00084 0.00189 0.00037
Cl5 -0.00471 -0.06504 0.13217
Cl6 -0.00201 0.00058 -0.00144
Cl7 0.00045 0.00022 0.00025
Cl8 0.00034 -0.00081 -0.00108
Cl9 0.00425 0.00023 0.00278
Cl10 -0.00001 0.00043 -0.00002
Cl11 -0.00042 0.00046 0.00034
Cl12 0.00295 0.01130 -0.01388
Cl13 -0.00051 0.00034 -0.00070
Cl14 -0.00087 0.00035 -0.00091
Cl15 0.00078 -0.00070 -0.00154
Cl16 0.00021 0.00024 0.00054
Cl17 0.01228 -0.00111 -0.00311
Cl18 0.00322 0.00995 -0.00433
Cl19 -0.00774 0.00294 -0.00153
Cl20 0.00080 0.00036 -0.00002
Cl21 -0.00010 -0.00068 -0.00069
Cl22 0.00075 0.00013 -0.00029
Cl23 0.00210 -0.00261 0.00094
Cl24 -0.00176 -0.00059 0.00065
Cl25 -0.00136 0.00029 -0.00049
Cl26 0.00137 -0.00032 0.00132
Cl27 -0.00026 -0.00111 -0.00014
Cl28 0.00036 -0.00178 -0.00047
Cl29 -0.00016 -0.00124 -0.00016
Cl30 0.00044 0.00065 0.00028
Cl31 -0.00052 -0.00053 -0.00053
Cl32 -0.00072 -0.00064 0.00007
Cl33 0.00057 -0.00020 -0.00158
Cl34 -0.00003 0.00063 -0.01822
Cl35 0.00020 0.00270 0.00190
Cl36 -0.00083 -0.00159 -0.00019
Br1 -0.00063 0.00043 -0.00136
Br2 0.00001 0.00009 -0.00021
Br3 -0.00005 0.00029 0.00065
Br4 -0.00036 0.00084 0.00064
Br5 -0.00019 0.00063 -0.00119
Br6 -0.00023 0.00016 0.00024
Br7 0.00027 -0.00003 -0.00025
Br8 0.00003 -0.00025 -0.00041

Cl6 moved by 0.01500 0.00000 0.00000; energy -82653.097841
Na1 0.00480 0.00119 -0.00577
Na2 -0.00008 0.00009 -0.00028
Al1 -0.00164 0.00294 0.00020
Al2 0.00130 0.00046 0.00125
Al3 -0.00083 0.00031 -0.00067
Al4 0.00151 0.00100 -0.00167
Al5 0.00003 0.00048 0.00163
Al6 -0.00054 0.00023 -0.00052
Ti1 0.00031 0.00060 0.00005
Ti2 -0.00005 -0.00026 -0.00012
Ti3 0.04830 -0.03318 0.06212
Ti4 0.00012 0.00000 -0.00021
Ti5 0.00014 0.00012 -0.00094
Ti6 0.00244 0.00002 0.00079
Cl1 -0.00035 0.00008 -0.00012
Cl2 0.00075 -0.00045 -0.00007
Cl3 -0.00039 0.00026 0.00030
Cl4 -0.00009 0.00044 0.00014
Cl5 -0.00027 -0.00085 0.00026
Cl6 -0.05513 0.03185 -0.06314
Cl7 0.00012 0.00066 -0.00021
Cl8 0.00240 0.00101 0.00318
Cl9 -0.00015 -0.00211 -0.00069
Cl10 0.00277 -0.00324 0.00336
Cl11 -0.00027 0.00042 0.00042
Cl12 0.00343 0.00109 -0.00035
Cl13 -0.00016 -0.00015 0.00019
Cl14 -0.00928 0.00010 -0.00274
Cl15 0.00027 -0.00012 -0.00001
Cl16 0.00043 -0.00020 0.00037
Cl17 0.00328 0.00242 0.00081
Cl18 0.00018 -0.00058 -0.00033
Cl19 0.00049 0.00038 0.00013
Cl20 0.00027 0.00023 0.00032
Cl21 -0.00056 -0.00011 0.00077
Cl22 0.00074 -0.00001 0.00022
Cl23 0.00051 -0.00061 0.00170
Cl24 -0.00155 -0.00061 0.00024
Cl25 -0.00153 0.00040 -0.00102
Cl26 0.00034 -0.00078 0.00068
Cl27 -0.00038 -0.00139 -0.00031
Cl28 0.00017 -0.00229 -0.00126
Cl29 -0.00062 -0.00099 -0.00010
Cl30 0.00046 0.00069 -0.00023
Cl31 -0.00021 -0.00063 0.00009
Cl32 -0.00047 -0.00024 0.00043
Cl33 0.00011 0.00033 -0.00045
Cl34 -0.00007 0.00038 -0.00048
Cl35 0.00050 0.00200 0.00136
Cl36 -0.00059 -0.00132 -0.00011
Br1 -0.00025 -0.00028 -0.00010
Br2 -0.00008 -0.00025 -0.00017
Br3 -0.00010 0.00029 0.00068
Br4 -0.00043 0.00058 0.00068
Br5 0.00021 0.00001 -0.00013
Br6 -0.00039 0.00006 0.00026
Br7 0.00017 -0.00004 -0.00013
Br8 -0.00021 -0.00043 -0.00028

Cl6 moved by -0.01500 0.00000 0.00000; energy -82653.097875
Na1 -0.00543 -0.00244 0.00424
Na2 -0.00045 0.00013 -0.00057
Al1 0.00317 0.00108 -0.00044
Al2 0.00165 0.00101 0.00153
Al3 -0.00005 -0.00057 0.00182
Al4 0.00201 0.00057 -0.00232
Al5 0.00053 0.00011 0.00315
Al6 -0.00025 0.00196 0.00103
Ti1 0.00021 0.00005 0.00096
Ti2 -0.00032 -0.00022 0.00069
Ti3 -0.04555 0.03262 -0.06242
Ti4 0.00035 0.00063 -0.00001
Ti5 -0.00023 0.00002 0.00096
Ti6 0.00164 -0.00101 -0.00026
Cl1 -0.00045 0.00004 -0.00014
Cl2 0.00086 -0.00080 -0.00064
Cl3 -0.00019 0.00002 -0.00014
Cl4 -0.00009 0.00104 -0.00020
Cl5 -0.00284 -0.00004 -0.00145
Cl6 0.05316 -0.03148 0.06180
Cl7 0.00040 -0.00019 -0.00068
Cl8 -0.00137 -0.00191 -0.00400
Cl9 -0.00059 -0.00203 -0.00050
Cl10 -0.00334 0.00421 -0.00280
Cl11 -0.00023 0.00050 0.00037
Cl12 -0.00362 -0.00046 0.00019
Cl13 -0.00028 0.00000 -0.00014
Cl14 0.00709 0.00028 0.00148
Cl15 0.00037 -0.00030 -0.00036
Cl16 0.00041 -0.00031 0.00017
Cl17 -0.00286 0.00099 0.00232
Cl18 -0.00013 -0.00054 -0.00060
Cl19 0.00015 0.00048 -0.00004
Cl20 0.00033 0.00017 -0.00045
Cl21 -0.00020 -0.00041 -0.00018
Cl22 0.00058 -0.00040 0.00016
Cl23 0.00042 -0.00157 0.00047
Cl24 -0.00172 -0.00070 0.00039
Cl25 -0.00136 0.00032 -0.00054
Cl26 -0.00007 0.00046 -0.00123
Cl27 -0.00004 -0.00072 0.00019
Cl28 0.00024 -0.00212 -0.00103
Cl29 -0.00060 -0.00069 0.00005
Cl30 0.00035 0.00074 -0.00013
Cl31 -0.00044 -0.00033 -0.00058
Cl32 -0.00046 -0.00014 0.00017
Cl33 0.00024 0.00020 -0.00080
Cl34 -0.00007 0.00027 -0.00100
Cl35 0.00026 0.00235 0.00163
Cl36 -0.00096 -0.00172 -0.00017
Br1 -0.00019 0.00021 -0.00069
Br2 -0.00001 0.00003 -0.00018
Br3 0.00005 0.00029 0.00067
Br4 -0.00041 0.00061 0.00066
Br5 0.00016 -0.00005 -0.00007
Br6 -0.00011 0.00010 0.00013
Br7 0.00016 -0.00005 -0.00015
Br8 -0.00001 -0.00028 -0.00037

Cl6 moved by -0.00051 0.01499 0.00000; energy -82653.097860
Na1 -0.00108 -0.00084 0.00023
Na2 -0.00036 -0.00012 -0.00067
Al1 0.00143 0.00394 -0.00070
Al2 0.00162 0.00105 0.00155
Al3 0.00004 -0.00084 0.00266
Al4 0.00205 0.00004 -0.00248
Al5 0.00041 0.00001 0.00387
Al6 -0.00046 0.00305 0.00035
Ti1 0.00002 -0.00020 0.00127
Ti2 -0.00034 -0.00031 0.00095
Ti3 -0.02953 0.05145 -0.06640
Ti4 0.00008 0.00095 0.00002
Ti5 -0.00013 0.00023 0.00164
Ti6 0.00189 -0.00174 -0.00054
Cl1 -0.00046 0.00002 -0.00016
Cl2 0.00089 -0.00092 -0.00053
Cl3 -0.00014 -0.00006 -0.00027
Cl4 -0.00005 0.00145 -0.00035
Cl5 -0.00196 -0.00029 -0.00131
Cl6 0.03184 -0.05274 0.07366
Cl7 0.00032 0.00042 0.00041
Cl8 -0.00060 -0.01036 0.00021
Cl9 -0.00028 -0.00256 -0.00057
Cl10 -0.00517 0.00509 -0.00204
Cl11 -0.00013 0.00054 0.00034
Cl12 -0.00004 -0.00022 0.00027
Cl13 -0.00034 0.00007 -0.00028
Cl14 0.00207 0.00287 -0.00497
Cl15 0.00042 -0.00036 -0.00047
Cl16 0.00041 -0.00031 0.00013
Cl17 0.00195 0.00131 0.00171
Cl18 -0.00016 -0.00048 -0.00071
Cl19 0.00031 0.00051 -0.00025
Cl20 0.00036 0.00016 -0.00069
Cl21 -0.00018 -0.00057 -0.00058
Cl22 0.00054 -0.00053 0.00014
Cl23 0.00030 -0.00217 0.00043
Cl24 -0.00170 -0.00067 0.00039
Cl25 -0.00140 0.00041 -0.00060
Cl26 -0.00053 0.00325 -0.00370
Cl27 0.00007 -0.00049 0.00036
Cl28 0.00029 -0.00194 -0.00092
Cl29 -0.00096 -0.00061 0.00013
Cl30 0.00032 0.00091 -0.00012
Cl31 -0.00053 -0.00023 -0.00083
Cl32 -0.00051 -0.00028 0.00014
Cl33 0.00029 0.00014 -0.00093
Cl34 -0.00001 0.00019 -0.00126
Cl35 0.00015 0.00257 0.00174
Cl36 -0.00091 -0.00185 -0.00018
Br1 -0.00024 0.00027 -0.00082
Br2 0.00004 0.00017 -0.00018
Br3 0.00006 0.00029 0.00066
Br4 -0.00040 0.00065 0.00066
Br5 0.00015 -0.00018 0.00004
Br6 -0.00017 0.00010 0.00008
Br7 0.00036 -0.00004 -0.00018
Br8 -0.00002 -0.00030 -0.00037

Cl6 moved by 0.00051 -0.01499 0.00000; energy -82653.097863
Na1 0.00038 -0.00048 -0.00154
Na2 -0.00016 0.00033 -0.00018
Al1 0.00006 0.00014 0.00044
Al2 0.00133 0.00041 0.00123
Al3 -0.00090 0.00058 -0.00150
Al4 0.00147 0.00151 -0.00150
Al5 0.00015 0.00059 0.00091
Al6 -0.00034 -0.00086 0.00012
Ti1 0.00051 0.00084 -0.00026
Ti2 -0.00003 -0.00018 -0.00038
Ti3 0.03337 -0.05139 0.06667
Ti4 0.00040 -0.00032 -0.00024
Ti5 0.00004 -0.00009 -0.00162
Ti6 0.00219 0.00073 0.00107
Cl1 -0.00034 0.00010 -0.00010
Cl2 0.00072 -0.00033 -0.00017
Cl3 -0.00044 0.00035 0.00043
Cl4 -0.00013 0.00004 0.00028
Cl5 -0.00111 -0.00061 0.00017
Cl6 -0.03512 0.05234 -0.07569
Cl7 0.00020 0.00002 -0.00131
Cl8 0.00167 0.00958 -0.00106
Cl9 -0.00045 -0.00159 -0.00062
Cl10 0.00468 -0.00412 0.00259
Cl11 -0.00038 0.00037 0.00045
Cl12 0.00002 0.00088 -0.00044
Cl13 -0.00011 -0.00022 0.00034
Cl14 -0.00419 -0.00247 0.00376
Cl15 0.00023 -0.00007 0.00009
Cl16 0.00043 -0.00020 0.00041
Cl17 -0.00158 0.00203 0.00143
Cl18 0.00021 -0.00065 -0.00022
Cl19 0.00035 0.00034 0.00034
Cl20 0.00024 0.00024 0.00056
Cl21 -0.00057 0.00005 0.00116
Cl22 0.00078 0.00012 0.00024
Cl23 0.00062 -0.00002 0.00175
Cl24 -0.00156 -0.00063 0.00024
Cl25 -0.00149 0.00031 -0.00097
Cl26 0.00078 -0.00345 0.00304
Cl27 -0.00049 -0.00162 -0.00049
Cl28 0.00013 -0.00247 -0.00137
Cl29 -0.00027 -0.00106 -0.00016
Cl30 0.00048 0.00052 -0.00024
Cl31 -0.00011 -0.00074 0.00034
Cl32 -0.00042 -0.00010 0.00045
Cl33 0.00006 0.00038 -0.00032
Cl34 -0.00013 0.00045 -0.00022
Cl35 0.00061 0.00177 0.00125
Cl36 -0.00064 -0.00120 -0.00010
Br1 -0.00020 -0.00034 0.00003
Br2 -0.00013 -0.00039 -0.00017
Br3 -0.00011 0.00029 0.00068
Br4 -0.00045 0.00054 0.00068
Br5 0.00023 0.00014 -0.00023
Br6 -0.00034 0.00006 0.00031
Br7 -0.00004 -0.00005 -0.00010
Br8 -0.00020 -0.00042 -0.00029

Cl6 moved by -0.00116 -0.00156 0.01487; energy -82653.097078
Na1 -0.00032 -0.00060 -0.00081
Na2 0.00016 0.00008 0.00008
Al1 -0.00005 -0.00015 0.00184
Al2 0.00118 -0.00026 0.00088
Al3 -0.00129 0.00118 -0.00331
Al4 0.00115 0.00176 -0.00081
Al5 0.00010 0.00093 -0.00043
Al6 -0.00096 -0.00221 -0.00160
Ti1 0.00079 0.00114 -0.00092
Ti2 0.00013 -0.00036 -0.00132
Ti3 0.05944 -0.06837 0.14569
Ti4 0.00103 -0.00098 -0.00080
Ti5 0.00021 0.00021 -0.00353
Ti6 0.00238 0.00086 0.00213
Cl1 -0.00033 0.00020 -0.00004
Cl2 0.00059 0.00001 0.00052
Cl3 -0.00066 0.00063 0.00092
Cl4 -0.00014 -0.00026 0.00052
Cl5 -0.00060 -0.00091 0.00074
Cl6 -0.06458 0.07696 -0.15749
Cl7 -0.00006 0.00189 0.00005
Cl8 0.00608 0.00741 0.00666
Cl9 -0.00111 -0.00134 -0.00101
Cl10 0.00792 -0.00707 -0.00823
Cl11 -0.00056 0.00028 0.00052
Cl12 0.00079 0.00122 -0.00113
Cl13 0.00003 -0.00038 0.00071
Cl14 -0.00810 -0.00581 0.00666
Cl15 0.00003 0.00022 0.00061
Cl16 0.00041 -0.00004 0.00066
Cl17 -0.00180 0.00182 0.00075
Cl18 0.00034 -0.00073 0.00000
Cl19 0.00028 0.00023 0.00063
Cl20 0.00018 0.00027 0.00114
Cl21 -0.00076 0.00024 0.00201
Cl22 0.00088 0.00031 0.00035
Cl23 0.00105 0.00105 0.00420
Cl24 -0.00144 -0.00051 0.00006
Cl25 -0.00167 0.00050 -0.00156
Cl26 0.00122 -0.00390 0.00377
Cl27 -0.00065 -0.00194 -0.00075
Cl28 0.00006 -0.00262 -0.00160
Cl29 -0.00029 -0.00131 -0.00027
Cl30 0.00053 0.00046 -0.00042
Cl31 0.00017 -0.00110 0.00109
Cl32 -0.00046 -0.00031 0.00068
Cl33 -0.00006 0.00050 0.00001
Cl34 -0.00017 0.00054 0.00028
Cl35 0.00082 0.00149 0.00095
Cl36 -0.00027 -0.00082 -0.00001
Br1 -0.00021 -0.00057 0.00031
Br2 -0.00017 -0.00055 -0.00016
Br3 -0.00020 0.00030 0.00070
Br4 -0.00044 0.00059 0.00070
Br5 0.00026 0.00026 -0.00038
Br6 -0.00047 0.00004 0.00040
Br7 -0.00048 -0.00006 -0.00018
Br8 -0.00004 -0.00044 -0.00045

Cl6 moved by 0.00116 0.00156 -0.01487; energy -82653.097114
Na1 -0.00012 -0.00060 -0.00081
Na2 -0.00069 0.00015 -0.00093
Al1 0.00151 0.00419 -0.00217
Al2 0.00177 0.00173 0.00190
Al3 0.00042 -0.00143 0.00447
Al4 0.00236 -0.00018 -0.00319
Al5 0.00045 -0.00033 0.00519
Al6 0.00018 0.00443 0.00210
Ti1 -0.00026 -0.00049 0.00193
Ti2 -0.00050 -0.00013 0.00189
Ti3 -0.05203 0.06399 -0.13995
Ti4 -0.00057 0.00160 0.00059
Ti5 -0.00030 -0.00008 0.00354
Ti6 0.00171 -0.00183 -0.00160
Cl1 -0.00047 -0.00008 -0.00022
Cl2 0.00102 -0.00127 -0.00123
Cl3 0.00008 -0.00034 -0.00075
Cl4 -0.00004 0.00175 -0.00059
Cl5 -0.00250 0.00001 -0.00189
Cl6 0.05755 -0.07293 0.15048
Cl7 0.00058 -0.00143 -0.00094
Cl8 -0.00496 -0.00815 -0.00741
Cl9 0.00041 -0.00280 -0.00017
Cl10 -0.00841 0.00803 0.00845
Cl11 0.00005 0.00063 0.00027
Cl12 -0.00076 -0.00056 0.00099
Cl13 -0.00047 0.00022 -0.00065
Cl14 0.00585 0.00609 -0.00777
Cl15 0.00062 -0.00064 -0.00099
Cl16 0.00043 -0.00047 -0.00012
Cl17 0.00214 0.00154 0.00241
Cl18 -0.00029 -0.00040 -0.00093
Cl19 0.00037 0.00063 -0.00053
Cl20 0.00042 0.00013 -0.00126
Cl21 0.00001 -0.00076 -0.00142
Cl22 0.00044 -0.00071 0.00003
Cl23 -0.00013 -0.00326 -0.00212
Cl24 -0.00183 -0.00080 0.00057
Cl25 -0.00121 0.00021 0.00001
Cl26 -0.00097 0.00366 -0.00436
Cl27 0.00022 -0.00018 0.00062
Cl28 0.00035 -0.00180 -0.00069
Cl29 -0.00094 -0.00037 0.00023
Cl30 0.00028 0.00097 0.00007
Cl31 -0.00082 0.00013 -0.00157
Cl32 -0.00046 -0.00006 -0.00008
Cl33 0.00041 0.00003 -0.00126
Cl34 0.00003 0.00010 -0.00175
Cl35 -0.00005 0.00285 0.00203
Cl36 -0.00128 -0.00223 -0.00027
Br1 -0.00023 0.00050 -0.00111
Br2 0.00007 0.00032 -0.00019
Br3 0.00015 0.00028 0.00064
Br4 -0.00041 0.00060 0.00064
Br5 0.00011 -0.00029 0.00017
Br6 -0.00004 0.00012 -0.00001
Br7 0.00081 -0.00003 -0.00011
Br8 -0.00018 -0.00028 -0.00020

Cl7 moved by 0.01500 0.00000 0.00000; energy -82653.098016
Na1 -0.00006 -0.00087 -0.00034
Na2 0.00393 -0.00536 -0.00147
Al1 -0.00042 0.00165 -0.00062
Al2 -0.00280 -0.00428 0.00062
Al3 -0.00030 0.00042 0.00073
Al4 0.00007 0.00069 -0.00062
Al5 -0.00002 0.00067 0.00264
Al6 0.02154 -0.01496 0.03424
Ti1 0.00049 0.00013 -0.00006
Ti2 -0.00022 -0.00034 0.00018
Ti3 0.00221 -0.00077 -0.00084
Ti4 0.00031 0.00037 -0.00033
Ti5 0.00013 0.00011 -0.00035
Ti6 0.00154 0.00002 -0.00087
Cl1 0.00261 0.00050 -0.00052
Cl2 -0.00269 -0.00072 -0.00151
Cl3 -0.00031 0.00018 0.00018
Cl4 -0.00029 0.00020 -0.00019
Cl5 -0.00115 -0.00022 -0.00071
Cl6 -0.00138 -0.00006 -0.00050
Cl7 -0.03341 0.02546 -0.04168
Cl8 0.00056 -0.00030 -0.00034
Cl9 0.00122 -0.00102 -0.00010
Cl10 -0.00035 0.00112 0.00089
Cl11 -0.00038 0.00046 0.00041
Cl12 0.00023 0.00028 -0.00003
Cl13 -0.00020 -0.00009 0.00004
Cl14 -0.00116 0.00018 -0.00051
Cl15 0.00028 -0.00017 -0.00007
Cl16 0.00074 0.00045 0.00069
Cl17 0.00027 0.00180 0.00164
Cl18 -0.00009 -0.00072 -0.00051
Cl19 0.00043 0.00042 -0.00003
Cl20 0.00033 -0.00001 -0.00015
Cl21 -0.00044 -0.00018 0.00048
Cl22 0.00065 -0.00025 0.00021
Cl23 -0.00259 -0.00245 0.00207
Cl24 0.00086 0.00121 -0.00051
Cl25 -0.00126 -0.00033 0.00037
Cl26 0.00012 -0.00026 -0.00036
Cl27 -0.00011 -0.00088 0.00010
Cl28 0.00074 -0.00220 -0.00121
Cl29 -0.00046 -0.00101 -0.00005
Cl30 0.00054 0.00078 -0.00044
Cl31 -0.00034 -0.00057 -0.00008
Cl32 -0.00048 -0.00025 0.00032
Cl33 0.00000 0.00048 -0.00023
Cl34 0.00000 0.00009 -0.00083
Cl35 0.00120 0.00170 0.00138
Cl36 0.01078 -0.00139 0.00798
Br1 -0.00018 -0.00012 -0.00022
Br2 -0.00003 -0.00004 -0.00016
Br3 -0.00001 0.00028 0.00067
Br4 -0.00043 0.00067 0.00069
Br5 0.00021 -0.00006 -0.00001
Br6 -0.00034 0.00008 0.00022
Br7 0.00012 -0.00005 -0.00013
Br8 -0.00030 -0.00050 -0.00015

Cl7 moved by -0.01500 0.00000 0.00000; energy -82653.098011
Na1 -0.00061 -0.00045 -0.00098
Na2 -0.00433 0.00529 0.00061
Al1 0.00189 0.00238 0.00037
Al2 0.00573 0.00577 0.00216
Al3 -0.00059 -0.00067 0.00042
Al4 0.00344 0.00089 -0.00336
Al5 0.00058 -0.00007 0.00213
Al6 -0.02179 0.01715 -0.03372
Ti1 0.00004 0.00051 0.00106
Ti2 -0.00014 -0.00015 0.00038
Ti3 0.00096 0.00073 -0.00054
Ti4 0.00016 0.00026 0.00010
Ti5 -0.00020 0.00003 0.00035
Ti6 0.00254 -0.00100 0.00139
Cl1 -0.00338 -0.00039 0.00026
Cl2 0.00430 -0.00053 0.00091
Cl3 -0.00027 0.00011 -0.00002
Cl4 0.00012 0.00128 0.00013
Cl5 -0.00191 -0.00067 -0.00044
Cl6 -0.00109 -0.00017 0.00015
Cl7 0.03342 -0.02468 0.04083
Cl8 0.00048 -0.00055 -0.00050
Cl9 -0.00190 -0.00308 -0.00109
Cl10 -0.00022 -0.00008 -0.00042
Cl11 -0.00012 0.00045 0.00038
Cl12 -0.00026 0.00039 -0.00015
Cl13 -0.00025 -0.00006 0.00002
Cl14 -0.00100 0.00022 -0.00074
Cl15 0.00036 -0.00025 -0.00029
Cl16 0.00012 -0.00097 -0.00016
Cl17 0.00009 0.00157 0.00150
Cl18 0.00015 -0.00040 -0.00043
Cl19 0.00022 0.00043 0.00012
Cl20 0.00026 0.00041 0.00003
Cl21 -0.00031 -0.00034 0.00011
Cl22 0.00068 -0.00016 0.00017
Cl23 0.00354 0.00019 0.00015
Cl24 -0.00418 -0.00258 0.00113
Cl25 -0.00163 0.00105 -0.00193
Cl26 0.00015 -0.00006 -0.00019
Cl27 -0.00031 -0.00123 -0.00022
Cl28 -0.00033 -0.00222 -0.00108
Cl29 -0.00077 -0.00067 0.00001
Cl30 0.00027 0.00065 0.00009
Cl31 -0.00031 -0.00041 -0.00041
Cl32 -0.00045 -0.00013 0.00028
Cl33 0.00036 0.00004 -0.00102
Cl34 -0.00014 0.00055 -0.00064
Cl35 -0.00043 0.00263 0.00160
Cl36 -0.01254 -0.00160 -0.00846
Br1 -0.00025 0.00005 -0.00057
Br2 -0.00007 -0.00018 -0.00019
Br3 -0.00005 0.00030 0.00068
Br4 -0.00042 0.00052 0.00065
Br5 0.00016 0.00002 -0.00018
Br6 -0.00018 0.00008 0.00017
Br7 0.00021 -0.00004 -0.00015
Br8 0.00007 -0.00021 -0.00050

Cl7 moved by -0.00051 0.01499 0.00000; energy -82653.097828
Na1 -0.00131 -0.00196 -0.00170
Na2 -0.00561 0.00744 0.00105
Al1 0.00105 0.00175 -0.00127
Al2 0.00236 0.00438 0.00016
Al3 -0.00072 -0.00334 0.00038
Al4 0.00182 -0.00015 -0.00161
Al5 0.00051 -0.00107 0.00228
Al6 -0.01629 0.03797 -0.05245
Ti1 0.00014 0.00067 0.00107
Ti2 -0.00014 -0.00024 0.00026
Ti3 0.00050 0.00171 -0.00133
Ti4 0.00024 0.00001 0.00013
Ti5 -0.00056 -0.00001 0.00094
Ti6 0.00310 -0.00133 0.00233
Cl1 -0.00184 -0.00042 0.00031
Cl2 0.00086 -0.00421 0.00158
Cl3 -0.00030 0.00018 0.00003
Cl4 0.00046 0.00359 0.00039
Cl5 -0.00165 -0.00040 -0.00055
Cl6 -0.00081 0.00012 0.00158
Cl7 0.02641 -0.05744 0.06338
Cl8 0.00059 -0.00043 -0.00035
Cl9 0.00048 -0.00151 -0.00012
Cl10 0.00026 -0.00016 -0.00004
Cl11 -0.00018 0.00042 0.00037
Cl12 0.00003 0.00023 0.00026
Cl13 -0.00023 -0.00006 0.00007
Cl14 -0.00116 0.00010 -0.00064
Cl15 0.00034 -0.00018 -0.00023
Cl16 0.00033 -0.00068 0.00041
Cl17 0.00005 0.00193 0.00183
Cl18 0.00042 0.00016 -0.00040
Cl19 0.00041 0.00066 0.00004
Cl20 0.00009 0.00145 0.00032
Cl21 -0.00019 -0.00049 -0.00014
Cl22 0.00071 -0.00004 0.00016
Cl23 -0.00061 0.01084 -0.00867
Cl24 -0.00030 -0.00014 0.00064
Cl25 -0.00210 0.00414 -0.00477
Cl26 0.00003 0.00064 -0.00032
Cl27 -0.00043 -0.00150 -0.00043
Cl28 0.00020 -0.00178 -0.00103
Cl29 -0.00097 -0.00045 0.00009
Cl30 0.00026 0.00099 -0.00032
Cl31 -0.00038 -0.00040 -0.00060
Cl32 -0.00040 0.00002 0.00024
Cl33 0.00033 0.00003 -0.00101
Cl34 -0.00039 0.00072 -0.00069
Cl35 -0.00004 0.00248 0.00130
Cl36 -0.00524 -0.00487 -0.00266
Br1 -0.00026 0.00004 -0.00053
Br2 -0.00009 -0.00027 -0.00020
Br3 -0.00005 0.00028 0.00064
Br4 -0.00043 0.00056 0.00066
Br5 0.00014 0.00006 -0.00025
Br6 0.00005 0.00007 0.00015
Br7 0.00016 -0.00003 -0.00016
Br8 0.00025 -0.00010 -0.00063

Cl7 moved by 0.00051 -0.01499 0.00000; energy -82653.097818
Na1 0.00063 0.00065 0.00037
Na2 0.00553 -0.00771 -0.00195
Al1 0.00043 0.00230 0.00102
Al2 0.00056 -0.00296 0.00263
Al3 -0.00016 0.00311 0.00075
Al4 0.00169 0.00172 -0.00237
Al5 0.00005 0.00168 0.00248
Al6 0.01511 -0.03602 0.05165
Ti1 0.00039 -0.00004 -0.00007
Ti2 -0.00023 -0.00025 0.00030
Ti3 0.00266 -0.00172 -0.00003
Ti4 0.00024 0.00062 -0.00036
Ti5 0.00047 0.00016 -0.00094
Ti6 0.00097 0.00035 -0.00183
Cl1 0.00105 0.00054 -0.00057
Cl2 0.00076 0.00296 -0.00218
Cl3 -0.00028 0.00012 0.00014
Cl4 -0.00064 -0.00216 -0.00047
Cl5 -0.00142 -0.00051 -0.00059
Cl6 -0.00166 -0.00031 -0.00190
Cl7 -0.02597 0.05858 -0.06293
Cl8 0.00045 -0.00042 -0.00049
Cl9 -0.00119 -0.00263 -0.00108
Cl10 -0.00083 0.00119 0.00048
Cl11 -0.00033 0.00049 0.00043
Cl12 -0.00006 0.00044 -0.00044
Cl13 -0.00022 -0.00010 -0.00002
Cl14 -0.00099 0.00030 -0.00063
Cl15 0.00031 -0.00024 -0.00013
Cl16 0.00052 0.00018 0.00013
Cl17 0.00031 0.00144 0.00130
Cl18 -0.00037 -0.00129 -0.00053
Cl19 0.00025 0.00020 0.00005
Cl20 0.00051 -0.00105 -0.00044
Cl21 -0.00056 -0.00003 0.00073
Cl22 0.00061 -0.00037 0.00022
Cl23 0.00151 -0.01279 0.01061
Cl24 -0.00300 -0.00118 -0.00002
Cl25 -0.00077 -0.00355 0.00334
Cl26 0.00023 -0.00096 -0.00022
Cl27 0.00002 -0.00060 0.00031
Cl28 0.00021 -0.00264 -0.00126
Cl29 -0.00026 -0.00124 -0.00013
Cl30 0.00054 0.00044 -0.00003
Cl31 -0.00026 -0.00057 0.00012
Cl32 -0.00052 -0.00040 0.00035
Cl33 0.00002 0.00049 -0.00024
Cl34 0.00024 -0.00008 -0.00078
Cl35 0.00081 0.00185 0.00168
Cl36 0.00376 0.00180 0.00241
Br1 -0.00018 -0.00011 -0.00025
Br2 -0.00001 0.00005 -0.00015
Br3 0.00000 0.00030 0.00071
Br4 -0.00041 0.00064 0.00068
Br5 0.00023 -0.00010 0.00005
Br6 -0.00057 0.00009 0.00025
Br7 0.00017 -0.00007 -0.00013
Br8 -0.00048 -0.00062 -0.00002

Cl7 moved by -0.00116 -0.00156 0.01487; energy -82653.096979
Na1 0.00025 -0.00050 0.00082
Na2 -0.00311 0.00399 0.00204
Al1 0.00034 0.00137 0.00126
Al2 0.00026 -0.00339 0.00378
Al3 -0.00056 0.00041 0.00159
Al4 0.00127 0.00192 -0.00099
Al5 0.00002 0.00084 0.00341
Al6 0.03192 -0.05243 0.13939
Ti1 -0.00015 0.00019 -0.00163
Ti2 0.00039 -0.00125 -0.00057
Ti3 0.00221 -0.00195 -0.00315
Ti4 0.00029 0.00042 -0.00105
Ti5 0.00080 0.00072 -0.00181
Ti6 0.00057 0.00072 -0.00330
Cl1 0.00020 0.00069 -0.00062
Cl2 0.00152 -0.00035 0.01577
Cl3 -0.00052 0.00048 0.00080
Cl4 -0.00019 0.00055 -0.00034
Cl5 -0.00119 -0.00014 -0.00120
Cl6 -0.00104 0.00073 0.00027
Cl7 -0.03896 0.06329 -0.16716
Cl8 0.00090 0.00025 0.00019
Cl9 -0.00028 -0.00202 -0.00104
Cl10 -0.00048 0.00193 0.00169
Cl11 0.00002 0.00044 0.00064
Cl12 -0.00019 0.00067 -0.00057
Cl13 -0.00028 0.00002 -0.00003
Cl14 -0.00149 0.00000 -0.00018
Cl15 0.00017 -0.00002 0.00022
Cl16 0.00073 0.00030 -0.00003
Cl17 0.00031 0.00173 0.00127
Cl18 0.00001 -0.00073 -0.00060
Cl19 0.00032 0.00039 -0.00017
Cl20 0.00043 -0.00033 -0.00034
Cl21 -0.00069 0.00007 0.00120
Cl22 0.00063 -0.00032 0.00026
Cl23 0.00155 -0.01023 0.00381
Cl24 -0.00198 0.00001 -0.00104
Cl25 -0.00036 -0.00384 0.00383
Cl26 0.00006 -0.00028 -0.00088
Cl27 0.00017 -0.00034 0.00054
Cl28 0.00009 -0.00261 -0.00164
Cl29 -0.00019 -0.00130 -0.00009
Cl30 0.00052 0.00048 -0.00030
Cl31 -0.00014 -0.00088 0.00046
Cl32 -0.00059 -0.00063 0.00040
Cl33 -0.00010 0.00068 0.00035
Cl34 0.00021 -0.00006 -0.00102
Cl35 0.00118 0.00142 0.00125
Cl36 0.00665 -0.00100 0.00208
Br1 0.00006 -0.00047 0.00037
Br2 0.00000 0.00004 -0.00008
Br3 -0.00033 0.00031 0.00076
Br4 -0.00033 0.00104 0.00075
Br5 0.00032 -0.00020 0.00030
Br6 -0.00075 0.00002 0.00025
Br7 0.00015 -0.00006 -0.00009
Br8 -0.00073 -0.00081 0.00019

Cl7 moved by 0.00116 0.00156 -0.01487; energy -82653.096948
Na1 -0.00093 -0.00082 -0.00214
Na2 0.00257 -0.00377 -0.00280
Al1 0.00115 0.00268 -0.00147
Al2 0.00270 0.00484 -0.00100
Al3 -0.00032 -0.00069 -0.00045
Al4 0.00224 -0.00036 -0.00297
Al5 0.00053 -0.00024 0.00135
Al6 -0.03609 0.05918 -0.14773
Ti1 0.00069 0.00045 0.00263
Ti2 -0.00076 0.00077 0.00112
Ti3 0.00096 0.00190 0.00176
Ti4 0.00019 0.00020 0.00082
Ti5 -0.00089 -0.00058 0.00181
Ti6 0.00349 -0.00170 0.00381
Cl1 -0.00102 -0.00057 0.00036
Cl2 0.00008 -0.00093 -0.01685
Cl3 -0.00006 -0.00018 -0.00063
Cl4 0.00002 0.00096 0.00027
Cl5 -0.00188 -0.00076 0.00006
Cl6 -0.00143 -0.00093 -0.00062
Cl7 0.04293 -0.06742 0.17530
Cl8 0.00014 -0.00109 -0.00102
Cl9 -0.00046 -0.00214 -0.00017
Cl10 -0.00007 -0.00087 -0.00120
Cl11 -0.00053 0.00047 0.00016
Cl12 0.00015 0.00000 0.00039
Cl13 -0.00016 -0.00018 0.00010
Cl14 -0.00066 0.00040 -0.00108
Cl15 0.00048 -0.00040 -0.00058
Cl16 0.00011 -0.00081 0.00058
Cl17 0.00005 0.00163 0.00186
Cl18 0.00005 -0.00039 -0.00033
Cl19 0.00034 0.00047 0.00026
Cl20 0.00016 0.00074 0.00023
Cl21 -0.00006 -0.00059 -0.00060
Cl22 0.00069 -0.00009 0.00012
Cl23 -0.00064 0.00813 -0.00164
Cl24 -0.00127 -0.00131 0.00166
Cl25 -0.00251 0.00446 -0.00533
Cl26 0.00020 -0.00003 0.00033
Cl27 -0.00059 -0.00177 -0.00066
Cl28 0.00031 -0.00180 -0.00066
Cl29 -0.00104 -0.00038 0.00005
Cl30 0.00028 0.00096 -0.00006
Cl31 -0.00050 -0.00009 -0.00093
Cl32 -0.00033 0.00026 0.00020
Cl33 0.00044 -0.00016 -0.00159
Cl34 -0.00035 0.00071 -0.00044
Cl35 -0.00041 0.00292 0.00173
Cl36 -0.00823 -0.00204 -0.00235
Br1 -0.00049 0.00040 -0.00116
Br2 -0.00010 -0.00026 -0.00027
Br3 0.00028 0.00027 0.00059
Br4 -0.00052 0.00015 0.00060
Br5 0.00005 0.00016 -0.00050
Br6 0.00024 0.00014 0.00014
Br7 0.00017 -0.00003 -0.00019
Br8 0.00050 0.00009 -0.00084

Cl8 moved by 0.01500 0.00000 0.00000; energy -82653.097800
Na1 0.00038 -0.00019 -0.00119
Na2 -0.00024 -0.00011 -0.00053
Al1 -0.00020 0.00385 -0.00010
Al2 0.00139 0.00047 0.00107
Al3 -0.00054 -0.00007 -0.00005
Al4 0.00192 0.00019 -0.00206
Al5 0.00005 0.00049 0.00182
Al6 -0.00054 0.00096 -0.00057
Ti1 0.00003 -0.00035 0.00124
Ti2 0.00042 -0.00105 -0.00101
Ti3 0.06149 0.06612 0.05395
Ti4 -0.00042 0.00055 -0.00077
Ti5 0.00075 0.00177 -0.00050
Ti6 0.00246 -0.00183 0.00048
Cl1 -0.00040 0.00010 -0.00004
Cl2 0.00074 -0.00053 -0.00006
Cl3 -0.00078 0.00079 0.00112
Cl4 -0.00008 0.00071 0.00008
Cl5 -0.00135 -0.00067 -0.00040
Cl6 0.00065 -0.00121 0.00543
Cl7 0.00030 0.00031 -0.00005
Cl8 -0.06243 -0.07229 -0.05595
Cl9 -0.00046 -0.00242 -0.00049
Cl10 -0.01065 0.00135 -0.00164
Cl11 -0.00015 0.00053 0.00034
Cl12 0.00017 -0.00017 0.00028
Cl13 -0.00010 -0.00019 0.00032
Cl14 0.00344 0.00455 -0.00031
Cl15 0.00031 -0.00011 0.00000
Cl16 0.00041 -0.00015 0.00042
Cl17 0.00118 0.00129 -0.00015
Cl18 0.00008 -0.00059 -0.00038
Cl19 0.00041 0.00037 0.00013
Cl20 0.00026 0.00024 0.00017
Cl21 -0.00040 -0.00055 0.00031
Cl22 0.00115 -0.00013 0.00020
Cl23 0.00050 -0.00100 0.00139
Cl24 -0.00163 -0.00062 0.00037
Cl25 -0.00160 0.00062 -0.00119
Cl26 0.00023 -0.00039 0.00011
Cl27 -0.00005 -0.00065 0.00016
Cl28 0.00024 -0.00205 -0.00107
Cl29 -0.00105 -0.00031 0.00008
Cl30 0.00034 0.00088 -0.00025
Cl31 -0.00017 -0.00070 0.00011
Cl32 -0.00078 -0.00142 0.00077
Cl33 0.00027 0.00015 -0.00083
Cl34 -0.00005 0.00033 -0.00054
Cl35 0.00023 0.00252 0.00160
Cl36 -0.00065 -0.00140 -0.00006
Br1 -0.00033 0.00032 -0.00089
Br2 0.00007 0.00028 -0.00017
Br3 -0.00037 0.00030 0.00067
Br4 -0.00033 0.00096 0.00069
Br5 0.00288 0.00103 0.00054
Br6 -0.00080 0.00001 0.00021
Br7 0.00371 -0.00078 -0.00238
Br8 -0.00001 -0.00017 -0.00045

Cl8 moved by -0.01500 0.00000 0.00000; energy -82653.097785
Na1 -0.00105 -0.00113 -0.00014
Na2 -0.00029 0.00034 -0.00032
Al1 0.00167 0.00019 -0.00014
Al2 0.00155 0.00100 0.00171
Al3 -0.00034 -0.00017 0.00118
Al4 0.00160 0.00137 -0.00193
Al5 0.00051 0.00011 0.00294
Al6 -0.00025 0.00121 0.00107
Ti1 0.00049 0.00099 -0.00024
Ti2 -0.00077 0.00056 0.00156
Ti3 -0.05824 -0.06776 -0.05663
Ti4 0.00083 0.00007 0.00053
Ti5 -0.00082 -0.00162 0.00052
Ti6 0.00163 0.00084 0.00005
Cl1 -0.00040 0.00002 -0.00022
Cl2 0.00087 -0.00072 -0.00065
Cl3 0.00020 -0.00050 -0.00095
Cl4 -0.00009 0.00076 -0.00015
Cl5 -0.00171 -0.00023 -0.00075
Cl6 -0.00312 0.00094 -0.00578
Cl7 0.00022 0.00016 -0.00084
Cl8 0.06329 0.07314 0.05643
Cl9 -0.00027 -0.00173 -0.00070
Cl10 0.01015 -0.00036 0.00210
Cl11 -0.00036 0.00039 0.00045
Cl12 -0.00020 0.00084 -0.00046
Cl13 -0.00034 0.00004 -0.00026
Cl14 -0.00563 -0.00425 -0.00104
Cl15 0.00034 -0.00032 -0.00037
Cl16 0.00043 -0.00036 0.00012
Cl17 -0.00082 0.00208 0.00326
Cl18 -0.00002 -0.00054 -0.00055
Cl19 0.00025 0.00049 -0.00003
Cl20 0.00034 0.00017 -0.00029
Cl21 -0.00036 0.00004 0.00027
Cl22 0.00021 -0.00026 0.00019
Cl23 0.00042 -0.00117 0.00079
Cl24 -0.00164 -0.00069 0.00026
Cl25 -0.00128 0.00010 -0.00036
Cl26 0.00003 0.00007 -0.00066
Cl27 -0.00037 -0.00146 -0.00029
Cl28 0.00017 -0.00237 -0.00122
Cl29 -0.00019 -0.00136 -0.00012
Cl30 0.00047 0.00055 -0.00010
Cl31 -0.00047 -0.00027 -0.00060
Cl32 -0.00015 0.00103 -0.00018
Cl33 0.00008 0.00037 -0.00042
Cl34 -0.00009 0.00032 -0.00093
Cl35 0.00054 0.00182 0.00138
Cl36 -0.00090 -0.00165 -0.00022
Br1 -0.00011 -0.00038 0.00010
Br2 -0.00016 -0.00050 -0.00018
Br3 0.00031 0.00027 0.00068
Br4 -0.00051 0.00023 0.00066
Br5 -0.00239 -0.00101 -0.00071
Br6 0.00028 0.00015 0.00018
Br7 -0.00344 0.00072 0.00218
Br8 -0.00022 -0.00054 -0.00021

Cl8 moved by -0.00051 0.01499 0.00000; energy -82653.097320
Na1 0.00057 0.00004 -0.00149
Na2 -0.00025 -0.00032 -0.00062
Al1 0.00011 0.00457 -0.00045
Al2 0.00143 0.00025 0.00086
Al3 -0.00057 -0.00013 -0.00041
Al4 0.00213 -0.00031 -0.00203
Al5 0.00009 0.00068 0.00142
Al6 -0.00065 0.00103 -0.00100
Ti1 -0.00016 -0.00095 0.00163
Ti2 0.00040 -0.00149 -0.00144
Ti3 0.06414 0.12020 0.08356
Ti4 0.00034 0.00109 -0.00131
Ti5 0.00055 0.00397 0.00050
Ti6 0.00249 -0.00314 0.00056
Cl1 -0.00045 0.00014 0.00001
Cl2 0.00072 -0.00047 0.00011
Cl3 -0.00083 0.00251 0.00252
Cl4 -0.00007 0.00074 0.00015
Cl5 -0.00137 -0.00081 -0.00021
Cl6 0.00017 -0.00992 0.00654
Cl7 0.00038 0.00024 0.00022
Cl8 -0.06821 -0.12721 -0.09039
Cl9 -0.00056 -0.00258 -0.00038
Cl10 -0.00425 0.00817 0.00456
Cl11 -0.00003 0.00058 0.00032
Cl12 0.00032 -0.00040 0.00024
Cl13 -0.00006 -0.00023 0.00043
Cl14 0.00634 0.00456 -0.00522
Cl15 0.00002 0.00027 0.00060
Cl16 0.00038 -0.00007 0.00054
Cl17 0.00078 0.00048 0.00051
Cl18 0.00007 -0.00063 -0.00032
Cl19 0.00038 0.00031 0.00021
Cl20 0.00025 0.00028 0.00033
Cl21 -0.00019 0.00009 -0.00214
Cl22 0.00080 -0.00107 0.00022
Cl23 0.00054 -0.00100 0.00147
Cl24 -0.00165 -0.00057 0.00039
Cl25 -0.00172 0.00084 -0.00153
Cl26 0.00030 -0.00058 0.00039
Cl27 0.00016 -0.00023 0.00045
Cl28 0.00024 -0.00194 -0.00104
Cl29 -0.00140 0.00037 0.00011
Cl30 0.00024 0.00105 -0.00037
Cl31 -0.00019 -0.00074 0.00004
Cl32 -0.00111 -0.00243 0.00082
Cl33 0.00030 0.00011 -0.00089
Cl34 -0.00008 0.00031 -0.00039
Cl35 0.00010 0.00279 0.00166
Cl36 -0.00056 -0.00132 -0.00001
Br1 -0.00033 0.00046 -0.00120
Br2 0.00019 0.00064 -0.00016
Br3 -0.00036 0.00028 0.00065
Br4 -0.00024 0.00126 0.00069
Br5 0.00204 0.00054 0.00040
Br6 -0.00073 0.00004 0.00015
Br7 -0.00146 -0.00009 0.00034
Br8 0.00042 -0.00028 -0.00062

Cl8 moved by 0.00051 -0.01499 0.00000; energy -82653.097315
Na1 -0.00125 -0.00136 0.00017
Na2 -0.00028 0.00054 -0.00023
Al1 0.00137 -0.00053 0.00019
Al2 0.00151 0.00122 0.00192
Al3 -0.00030 -0.00011 0.00156
Al4 0.00139 0.00187 -0.00195
Al5 0.00047 -0.00007 0.00335
Al6 -0.00013 0.00114 0.00151
Ti1 0.00069 0.00158 -0.00062
Ti2 -0.00075 0.00099 0.00198
Ti3 -0.06457 -0.12405 -0.08952
Ti4 0.00012 -0.00041 0.00107
Ti5 -0.00065 -0.00383 -0.00041
Ti6 0.00161 0.00212 -0.00003
Cl1 -0.00035 -0.00002 -0.00027
Cl2 0.00089 -0.00078 -0.00082
Cl3 0.00025 -0.00214 -0.00228
Cl4 -0.00011 0.00074 -0.00022
Cl5 -0.00169 -0.00010 -0.00093
Cl6 -0.00262 0.00985 -0.00692
Cl7 0.00014 0.00024 -0.00112
Cl8 0.07285 0.13017 0.09419
Cl9 -0.00016 -0.00156 -0.00082
Cl10 0.00369 -0.00729 -0.00423
Cl11 -0.00048 0.00033 0.00048
Cl12 -0.00035 0.00107 -0.00042
Cl13 -0.00037 0.00007 -0.00036
Cl14 -0.00856 -0.00420 0.00399
Cl15 0.00063 -0.00070 -0.00097
Cl16 0.00047 -0.00044 0.00000
Cl17 -0.00042 0.00287 0.00264
Cl18 -0.00002 -0.00050 -0.00061
Cl19 0.00027 0.00055 -0.00012
Cl20 0.00035 0.00013 -0.00045
Cl21 -0.00055 -0.00065 0.00272
Cl22 0.00050 0.00062 0.00015
Cl23 0.00039 -0.00117 0.00070
Cl24 -0.00162 -0.00074 0.00024
Cl25 -0.00117 -0.00011 -0.00003
Cl26 -0.00004 0.00026 -0.00095
Cl27 -0.00058 -0.00188 -0.00057
Cl28 0.00017 -0.00247 -0.00126
Cl29 0.00015 -0.00200 -0.00015
Cl30 0.00057 0.00038 0.00002
Cl31 -0.00046 -0.00023 -0.00054
Cl32 0.00018 0.00204 -0.00025
Cl33 0.00005 0.00041 -0.00036
Cl34 -0.00006 0.00033 -0.00109
Cl35 0.00066 0.00155 0.00133
Cl36 -0.00098 -0.00173 -0.00028
Br1 -0.00011 -0.00052 0.00040
Br2 -0.00028 -0.00085 -0.00019
Br3 0.00030 0.00029 0.00070
Br4 -0.00060 -0.00006 0.00065
Br5 -0.00163 -0.00059 -0.00058
Br6 0.00023 0.00012 0.00024
Br7 0.00179 -0.00001 -0.00063
Br8 -0.00063 -0.00044 -0.00004

Cl8 moved by -0.00116 -0.00156 0.01487; energy -82653.097754
Na1 0.00014 -0.00019 -0.00165
Na2 -0.00025 -0.00017 -0.00057
Al1 0.00108 0.00259 -0.00081
Al2 0.00142 0.00038 0.00090
Al3 -0.00050 -0.00005 -0.00035
Al4 0.00203 0.00018 -0.00201
Al5 0.00017 0.00060 0.00121
Al6 -0.00055 0.00091 -0.00085
Ti1 0.00000 -0.00037 0.00130
Ti2 0.00023 -0.00091 -0.00086
Ti3 0.04298 0.06754 0.07376
Ti4 0.00044 0.00067 -0.00078
Ti5 0.00082 0.00150 -0.00132
Ti6 0.00228 -0.00192 0.00071
Cl1 -0.00043 0.00012 0.00000
Cl2 0.00072 -0.00049 0.00006
Cl3 -0.00064 0.00147 0.00144
Cl4 -0.00009 0.00071 0.00013
Cl5 -0.00164 -0.00072 0.00000
Cl6 0.00197 0.00170 0.00602
Cl7 0.00032 0.00030 0.00007
Cl8 -0.04203 -0.07349 -0.07918
Cl9 -0.00046 -0.00217 -0.00026
Cl10 -0.00433 0.00518 0.00192
Cl11 -0.00014 0.00054 0.00033
Cl12 0.00009 0.00002 0.00003
Cl13 -0.00010 -0.00022 0.00035
Cl14 0.00362 -0.00010 -0.01009
Cl15 0.00004 0.00013 0.00039
Cl16 0.00039 -0.00012 0.00051
Cl17 -0.00128 0.00068 0.00351
Cl18 0.00004 -0.00064 -0.00032
Cl19 0.00035 0.00033 0.00034
Cl20 0.00024 0.00027 0.00030
Cl21 -0.00040 -0.00118 0.00143
Cl22 0.00092 -0.00077 0.00038
Cl23 0.00051 -0.00095 0.00147
Cl24 -0.00165 -0.00062 0.00040
Cl25 -0.00163 0.00068 -0.00130
Cl26 0.00027 -0.00046 0.00023
Cl27 -0.00005 -0.00064 0.00015
Cl28 0.00023 -0.00207 -0.00108
Cl29 -0.00106 -0.00045 0.00017
Cl30 0.00030 0.00090 -0.00032
Cl31 -0.00009 -0.00082 0.00037
Cl32 -0.00052 -0.00143 0.00279
Cl33 0.00028 0.00012 -0.00084
Cl34 -0.00010 0.00037 -0.00033
Cl35 0.00020 0.00255 0.00159
Cl36 -0.00062 -0.00135 -0.00003
Br1 -0.00029 0.00029 -0.00090
Br2 0.00009 0.00031 -0.00017
Br3 -0.00027 0.00027 0.00065
Br4 -0.00035 0.00092 0.00067
Br5 0.00034 -0.00010 0.00005
Br6 -0.00088 0.00007 0.00006
Br7 -0.00242 0.00027 0.00078
Br8 0.00013 -0.00019 -0.00050

Cl8 moved by 0.00116 0.00156 -0.01487; energy -82653.097767
Na1 -0.00083 -0.00114 0.00031
Na2 -0.00028 0.00039 -0.00028
Al1 0.00042 0.00143 0.00053
Al2 0.00152 0.00109 0.00187
Al3 -0.00038 -0.00019 0.00147
Al4 0.00150 0.00139 -0.00198
Al5 0.00039 0.00000 0.00353
Al6 -0.00024 0.00126 0.00134
Ti1 0.00053 0.00101 -0.00029
Ti2 -0.00058 0.00041 0.00140
Ti3 -0.04104 -0.06958 -0.07544
Ti4 0.00003 -0.00006 0.00056
Ti5 -0.00091 -0.00133 0.00133
Ti6 0.00179 0.00095 -0.00016
Cl1 -0.00037 0.00000 -0.00026
Cl2 0.00089 -0.00076 -0.00076
Cl3 0.00006 -0.00115 -0.00125
Cl4 -0.00009 0.00077 -0.00019
Cl5 -0.00143 -0.00018 -0.00113
Cl6 -0.00454 -0.00204 -0.00645
Cl7 0.00020 0.00017 -0.00096
Cl8 0.04446 0.07473 0.07857
Cl9 -0.00027 -0.00196 -0.00092
Cl10 0.00373 -0.00415 -0.00147
Cl11 -0.00038 0.00037 0.00046
Cl12 -0.00013 0.00066 -0.00020
Cl13 -0.00034 0.00006 -0.00029
Cl14 -0.00582 0.00052 0.00889
Cl15 0.00060 -0.00055 -0.00076
Cl16 0.00046 -0.00039 0.00003
Cl17 0.00167 0.00272 -0.00043
Cl18 0.00002 -0.00049 -0.00061
Cl19 0.00030 0.00052 -0.00024
Cl20 0.00035 0.00014 -0.00041
Cl21 -0.00035 0.00063 -0.00082
Cl22 0.00041 0.00036 0.00000
Cl23 0.00041 -0.00122 0.00071
Cl24 -0.00162 -0.00069 0.00023
Cl25 -0.00125 0.00004 -0.00026
Cl26 -0.00001 0.00014 -0.00077
Cl27 -0.00038 -0.00148 -0.00029
Cl28 0.00018 -0.00234 -0.00121
Cl29 -0.00017 -0.00123 -0.00021
Cl30 0.00051 0.00053 -0.00003
Cl31 -0.00055 -0.00016 -0.00085
Cl32 -0.00039 0.00102 -0.00206
Cl33 0.00007 0.00040 -0.00042
Cl34 -0.00004 0.00027 -0.00113
Cl35 0.00056 0.00179 0.00140
Cl36 -0.00092 -0.00169 -0.00025
Br1 -0.00014 -0.00036 0.00010
Br2 -0.00019 -0.00053 -0.00018
Br3 0.00021 0.00031 0.00069
Br4 -0.00050 0.00028 0.00067
Br5 0.00004 0.00007 -0.00026
Br6 0.00036 0.00009 0.00033
Br7 0.00268 -0.00035 -0.00105
Br8 -0.00035 -0.00052 -0.00016

Cl9 moved by 0.01500 0.00000 0.00000; energy -82653.097660
Na1 0.00258 -0.00283 -0.00065
Na2 -0.00034 -0.00050 -0.00031
Al1 0.06314 0.04995 0.05916
Al2 0.00321 0.00104 0.00150
Al3 -0.00129 -0.00056 0.00091
Al4 0.00201 0.00046 -0.00182
Al5 0.00335 -0.00246 0.00767
Al6 -0.00252 -0.00014 -0.00067
Ti1 0.00000 0.00044 0.00001
Ti2 -0.00025 -0.00043 0.00013
Ti3 0.00044 0.00035 0.00054
Ti4 0.00005 0.00018 -0.00049
Ti5 -0.00044 0.00080 -0.00112
Ti6 0.00206 -0.00073 0.00035
Cl1 -0.00160 0.00048 -0.00009
Cl2 0.00106 -0.00047 -0.00018
Cl3 -0.00033 0.00019 0.00018
Cl4 0.00005 0.00101 -0.00003
Cl5 0.00705 0.00988 -0.00342
Cl6 -0.00102 -0.00002 -0.00090
Cl7 0.00179 0.00111 -0.00014
Cl8 0.00043 -0.00062 -0.00054
Cl9 -0.08030 -0.05642 -0.06832
Cl10 0.00062 0.00022 -0.00090
Cl11 -0.00006 0.00047 0.00041
Cl12 0.00459 0.00187 0.00903
Cl13 -0.00021 -0.00007 0.00006
Cl14 -0.00038 0.00053 -0.00098
Cl15 0.00028 -0.00016 -0.00010
Cl16 0.00017 -0.00023 0.00035
Cl17 -0.00404 0.00054 0.00052
Cl18 0.00027 0.00029 -0.00093
Cl19 -0.00179 0.00032 -0.00005
Cl20 0.00048 0.00012 -0.00020
Cl21 -0.00047 -0.00015 0.00058
Cl22 0.00067 -0.00012 0.00024
Cl23 0.00289 -0.00062 0.00215
Cl24 -0.00180 -0.00055 0.00016
Cl25 -0.00148 0.00044 -0.00092
Cl26 0.00068 -0.00013 -0.00033
Cl27 -0.00017 -0.00100 -0.00003
Cl28 0.00015 -0.00207 -0.00121
Cl29 -0.00070 -0.00072 0.00003
Cl30 0.00029 0.00085 -0.00024
Cl31 0.00001 -0.00100 0.00088
Cl32 -0.00059 -0.00054 0.00032
Cl33 0.00012 0.00035 -0.00045
Cl34 -0.00011 0.00017 -0.00173
Cl35 0.00024 0.00229 0.00143
Cl36 0.00110 -0.00223 -0.00068
Br1 -0.00005 -0.00012 -0.00014
Br2 -0.00006 -0.00017 -0.00016
Br3 0.00003 0.00029 0.00068
Br4 -0.00038 0.00071 0.00067
Br5 0.00022 -0.00007 0.00006
Br6 0.00000 0.00011 0.00021
Br7 0.00032 -0.00003 -0.00012
Br8 -0.00006 -0.00032 -0.00037

Cl9 moved by -0.01500 0.00000 0.00000; energy -82653.097676
Na1 -0.00347 0.00178 -0.00069
Na2 -0.00019 0.00073 -0.00053
Al1 -0.06062 -0.04373 -0.05681
Al2 -0.00026 0.00042 0.00127
Al3 0.00041 0.00031 0.00023
Al4 0.00151 0.00112 -0.00217
Al5 -0.00275 0.00308 -0.00290
Al6 0.00176 0.00233 0.00119
Ti1 0.00053 0.00021 0.00100
Ti2 -0.00011 -0.00005 0.00043
Ti3 0.00270 -0.00036 -0.00193
Ti4 0.00042 0.00044 0.00027
Ti5 0.00036 -0.00066 0.00114
Ti6 0.00201 -0.00025 0.00019
Cl1 0.00081 -0.00033 -0.00015
Cl2 0.00055 -0.00079 -0.00053
Cl3 -0.00025 0.00010 -0.00001
Cl4 -0.00023 0.00046 -0.00003
Cl5 -0.00995 -0.01058 0.00227
Cl6 -0.00146 -0.00021 0.00058
Cl7 -0.00133 -0.00067 -0.00076
Cl8 0.00062 -0.00022 -0.00030
Cl9 0.07859 0.04976 0.06454
Cl10 -0.00118 0.00079 0.00134
Cl11 -0.00045 0.00045 0.00038
Cl12 -0.00462 -0.00118 -0.00910
Cl13 -0.00023 -0.00009 0.00000
Cl14 -0.00178 -0.00013 -0.00028
Cl15 0.00036 -0.00026 -0.00027
Cl16 0.00068 -0.00028 0.00019
Cl17 0.00440 0.00269 0.00252
Cl18 -0.00022 -0.00141 -0.00001
Cl19 0.00244 0.00051 0.00016
Cl20 0.00012 0.00028 0.00008
Cl21 -0.00028 -0.00038 0.00000
Cl22 0.00066 -0.00028 0.00014
Cl23 -0.00203 -0.00156 -0.00001
Cl24 -0.00147 -0.00076 0.00047
Cl25 -0.00140 0.00028 -0.00063
Cl26 -0.00042 -0.00018 -0.00022
Cl27 -0.00025 -0.00111 -0.00010
Cl28 0.00026 -0.00235 -0.00108
Cl29 -0.00052 -0.00096 -0.00007
Cl30 0.00052 0.00058 -0.00011
Cl31 -0.00066 0.00004 -0.00137
Cl32 -0.00033 0.00017 0.00028
Cl33 0.00023 0.00017 -0.00080
Cl34 -0.00004 0.00047 0.00026
Cl35 0.00052 0.00205 0.00156
Cl36 -0.00260 -0.00084 0.00036
Br1 -0.00039 0.00005 -0.00065
Br2 -0.00004 -0.00005 -0.00019
Br3 -0.00008 0.00028 0.00067
Br4 -0.00047 0.00048 0.00067
Br5 0.00016 0.00003 -0.00027
Br6 -0.00052 0.00005 0.00019
Br7 0.00000 -0.00006 -0.00016
Br8 -0.00017 -0.00039 -0.00029

Cl9 moved by -0.00051 0.01499 0.00000; energy -82653.097550
Na1 -0.00436 0.00861 0.00112
Na2 -0.00055 -0.00088 -0.00033
Al1 0.04850 0.06667 0.05938
Al2 0.00293 -0.00088 0.00091
Al3 -0.00092 -0.00113 0.00137
Al4 0.00194 -0.00123 -0.00187
Al5 -0.00092 -0.00035 0.00571
Al6 -0.00029 0.00184 -0.00060
Ti1 0.00028 0.00003 0.00029
Ti2 -0.00018 -0.00082 0.00017
Ti3 0.00100 0.00243 -0.00091
Ti4 0.00002 0.00088 -0.00067
Ti5 -0.00044 0.00130 -0.00103
Ti6 0.00262 -0.00164 0.00018
Cl1 -0.00122 0.00445 0.00234
Cl2 0.00059 -0.00053 0.00001
Cl3 -0.00035 0.00025 0.00027
Cl4 0.00007 0.00138 -0.00008
Cl5 0.00552 0.00367 -0.00171
Cl6 -0.00128 -0.00060 0.00053
Cl7 0.00122 0.00080 -0.00026
Cl8 0.00018 -0.00094 -0.00061
Cl9 -0.05152 -0.09520 -0.07214
Cl10 0.00088 -0.00058 -0.00067
Cl11 -0.00027 0.00046 0.00042
Cl12 -0.00097 -0.00289 -0.00193
Cl13 -0.00029 0.00007 -0.00009
Cl14 -0.00109 0.00010 -0.00058
Cl15 0.00027 -0.00014 -0.00006
Cl16 0.00011 0.00016 0.00065
Cl17 0.00135 0.01341 0.01330
Cl18 0.00052 -0.00004 -0.00068
Cl19 0.00104 0.00369 -0.00253
Cl20 0.00035 0.00024 -0.00029
Cl21 -0.00045 -0.00020 0.00049
Cl22 0.00056 -0.00052 0.00018
Cl23 0.00076 -0.00212 0.00109
Cl24 -0.00160 -0.00016 -0.00012
Cl25 -0.00153 0.00062 -0.00119
Cl26 0.00013 0.00029 -0.00067
Cl27 -0.00004 -0.00076 0.00013
Cl28 0.00034 -0.00155 -0.00101
Cl29 -0.00123 -0.00017 0.00019
Cl30 0.00020 0.00136 -0.00042
Cl31 0.00011 -0.00119 0.00073
Cl32 -0.00066 -0.00082 0.00028
Cl33 0.00012 0.00035 -0.00044
Cl34 0.00024 -0.00015 -0.00157
Cl35 0.00011 0.00302 0.00160
Cl36 -0.00189 -0.00116 0.00016
Br1 -0.00021 -0.00003 -0.00037
Br2 0.00001 0.00005 -0.00015
Br3 -0.00001 0.00029 0.00068
Br4 -0.00033 0.00090 0.00068
Br5 0.00033 -0.00036 0.00032
Br6 0.00001 0.00010 0.00020
Br7 0.00037 -0.00005 -0.00014
Br8 -0.00016 -0.00038 -0.00030

Cl9 moved by 0.00051 -0.01499 0.00000; energy -82653.097617
Na1 0.00326 -0.00954 -0.00242
Na2 0.00003 0.00111 -0.00052
Al1 -0.04500 -0.06192 -0.05733
Al2 -0.00003 0.00235 0.00188
Al3 0.00005 0.00090 -0.00024
Al4 0.00157 0.00282 -0.00211
Al5 0.00149 0.00099 -0.00098
Al6 -0.00048 0.00030 0.00113
Ti1 0.00025 0.00061 0.00072
Ti2 -0.00018 0.00034 0.00040
Ti3 0.00217 -0.00245 -0.00044
Ti4 0.00046 -0.00025 0.00045
Ti5 0.00036 -0.00116 0.00104
Ti6 0.00146 0.00066 0.00035
Cl1 0.00045 -0.00450 -0.00271
Cl2 0.00102 -0.00071 -0.00072
Cl3 -0.00023 0.00004 -0.00011
Cl4 -0.00025 0.00008 0.00002
Cl5 -0.00850 -0.00458 0.00058
Cl6 -0.00119 0.00038 -0.00089
Cl7 -0.00074 -0.00034 -0.00064
Cl8 0.00086 0.00009 -0.00024
Cl9 0.04913 0.08981 0.06858
Cl10 -0.00145 0.00161 0.00111
Cl11 -0.00024 0.00045 0.00038
Cl12 0.00087 0.00355 0.00166
Cl13 -0.00015 -0.00022 0.00015
Cl14 -0.00107 0.00029 -0.00068
Cl15 0.00038 -0.00028 -0.00031
Cl16 0.00074 -0.00068 -0.00011
Cl17 -0.00098 -0.00983 -0.00990
Cl18 -0.00047 -0.00110 -0.00025
Cl19 -0.00038 -0.00275 0.00257
Cl20 0.00024 0.00016 0.00018
Cl21 -0.00031 -0.00032 0.00009
Cl22 0.00076 0.00011 0.00020
Cl23 0.00018 -0.00003 0.00109
Cl24 -0.00167 -0.00115 0.00075
Cl25 -0.00135 0.00010 -0.00037
Cl26 0.00014 -0.00061 0.00012
Cl27 -0.00038 -0.00135 -0.00025
Cl28 0.00007 -0.00287 -0.00129
Cl29 0.00000 -0.00151 -0.00023
Cl30 0.00061 0.00006 0.00007
Cl31 -0.00075 0.00022 -0.00121
Cl32 -0.00026 0.00045 0.00032
Cl33 0.00023 0.00017 -0.00081
Cl34 -0.00038 0.00079 0.00011
Cl35 0.00066 0.00130 0.00139
Cl36 0.00036 -0.00188 -0.00045
Br1 -0.00022 -0.00004 -0.00042
Br2 -0.00011 -0.00027 -0.00020
Br3 -0.00004 0.00028 0.00067
Br4 -0.00052 0.00028 0.00066
Br5 0.00005 0.00032 -0.00051
Br6 -0.00052 0.00006 0.00019
Br7 -0.00005 -0.00004 -0.00015
Br8 -0.00007 -0.00034 -0.00035

Cl9 moved by -0.00116 -0.00156 0.01487; energy -82653.097697
Na1 -0.00069 0.00081 0.00175
Na2 -0.00036 -0.00043 0.00000
Al1 0.04849 0.04989 0.06979
Al2 0.00240 -0.00054 0.00153
Al3 -0.00027 -0.00015 0.00112
Al4 0.00165 0.00037 -0.00098
Al5 0.00294 0.00178 0.00281
Al6 -0.00048 0.00032 0.00013
Ti1 0.00013 0.00042 -0.00069
Ti2 -0.00029 -0.00044 -0.00053
Ti3 0.00277 -0.00110 -0.00134
Ti4 0.00015 0.00034 -0.00146
Ti5 -0.00059 0.00097 -0.00234
Ti6 0.00257 -0.00099 0.00038
Cl1 -0.00105 0.00238 0.00069
Cl2 0.00062 -0.00040 -0.00008
Cl3 -0.00044 0.00035 0.00050
Cl4 -0.00012 0.00080 -0.00012
Cl5 -0.00381 -0.00167 -0.00365
Cl6 -0.00134 -0.00005 -0.00062
Cl7 0.00053 0.00060 -0.00083
Cl8 0.00067 -0.00013 -0.00003
Cl9 -0.05561 -0.06120 -0.08678
Cl10 -0.00216 0.00052 0.00284
Cl11 -0.00012 0.00045 0.00045
Cl12 0.00836 0.00195 0.00648
Cl13 -0.00008 -0.00022 0.00039
Cl14 -0.00116 0.00012 -0.00044
Cl15 0.00011 0.00005 0.00036
Cl16 0.00022 0.00002 0.00052
Cl17 0.00100 0.01202 0.00441
Cl18 -0.00033 -0.00069 -0.00061
Cl19 -0.00051 -0.00259 0.00118
Cl20 0.00035 0.00009 -0.00015
Cl21 -0.00066 0.00009 0.00122
Cl22 0.00063 -0.00026 0.00031
Cl23 0.00156 -0.00099 0.00144
Cl24 -0.00160 -0.00025 -0.00023
Cl25 -0.00155 0.00054 -0.00118
Cl26 0.00001 -0.00011 -0.00071
Cl27 -0.00017 -0.00100 -0.00003
Cl28 0.00013 -0.00211 -0.00149
Cl29 -0.00102 -0.00045 0.00011
Cl30 0.00034 0.00101 -0.00048
Cl31 0.00062 -0.00137 0.00391
Cl32 -0.00061 -0.00064 0.00038
Cl33 -0.00002 0.00053 -0.00008
Cl34 -0.00032 0.00021 -0.00068
Cl35 0.00038 0.00219 0.00120
Cl36 -0.00159 -0.00096 0.00004
Br1 -0.00001 -0.00025 0.00010
Br2 -0.00006 -0.00018 -0.00015
Br3 0.00006 0.00029 0.00069
Br4 -0.00038 0.00070 0.00068
Br5 0.00035 -0.00032 0.00043
Br6 0.00013 0.00011 0.00021
Br7 0.00028 -0.00004 -0.00009
Br8 -0.00017 -0.00040 -0.00030

Cl9 moved by 0.00116 0.00156 -0.01487; energy -82653.097710
Na1 0.00003 -0.00218 -0.00311
Na2 -0.00017 0.00065 -0.00086
Al1 -0.04487 -0.04377 -0.06899
Al2 0.00052 0.00202 0.00125
Al3 -0.00060 -0.00009 0.00001
Al4 0.00188 0.00120 -0.00302
Al5 -0.00242 -0.00118 0.00191
Al6 -0.00030 0.00186 0.00037
Ti1 0.00040 0.00022 0.00170
Ti2 -0.00007 -0.00004 0.00110
Ti3 0.00038 0.00108 0.00000
Ti4 0.00032 0.00028 0.00124
Ti5 0.00052 -0.00085 0.00238
Ti6 0.00151 0.00001 0.00016
Cl1 0.00027 -0.00230 -0.00095
Cl2 0.00099 -0.00086 -0.00063
Cl3 -0.00014 -0.00006 -0.00034
Cl4 -0.00006 0.00067 0.00006
Cl5 0.00068 0.00070 0.00255
Cl6 -0.00113 -0.00017 0.00026
Cl7 -0.00001 -0.00013 -0.00005
Cl8 0.00037 -0.00072 -0.00081
Cl9 0.05270 0.05498 0.08460
Cl10 0.00155 0.00047 -0.00232
Cl11 -0.00039 0.00047 0.00034
Cl12 -0.00826 -0.00125 -0.00658
Cl13 -0.00036 0.00007 -0.00033
Cl14 -0.00099 0.00028 -0.00082
Cl15 0.00053 -0.00047 -0.00073
Cl16 0.00063 -0.00054 0.00002
Cl17 -0.00063 -0.00857 -0.00131
Cl18 0.00039 -0.00044 -0.00031
Cl19 0.00117 0.00351 -0.00110
Cl20 0.00024 0.00032 0.00004
Cl21 -0.00009 -0.00062 -0.00065
Cl22 0.00069 -0.00015 0.00007
Cl23 -0.00065 -0.00118 0.00074
Cl24 -0.00166 -0.00106 0.00087
Cl25 -0.00134 0.00018 -0.00038
Cl26 0.00025 -0.00021 0.00017
Cl27 -0.00026 -0.00111 -0.00010
Cl28 0.00028 -0.00230 -0.00080
Cl29 -0.00021 -0.00123 -0.00015
Cl30 0.00047 0.00042 0.00013
Cl31 -0.00129 0.00041 -0.00456
Cl32 -0.00031 0.00027 0.00022
Cl33 0.00038 -0.00001 -0.00118
Cl34 0.00018 0.00044 -0.00078
Cl35 0.00038 0.00216 0.00179
Cl36 0.00007 -0.00209 -0.00033
Br1 -0.00042 0.00018 -0.00089
Br2 -0.00004 -0.00004 -0.00020
Br3 -0.00011 0.00029 0.00066
Br4 -0.00047 0.00048 0.00066
Br5 0.00002 0.00028 -0.00063
Br6 -0.00065 0.00005 0.00018
Br7 0.00004 -0.00006 -0.00019
Br8 -0.00006 -0.00031 -0.00035

Cl10 moved by 0.01500 0.00000 0.00000; energy -82653.097325
Na1 0.00094 -0.00074 -0.00145
Na2 0.00006 0.00063 0.00026
Al1 -0.00208 -0.00124 0.00130
Al2 0.00120 0.00075 0.00202
Al3 -0.00070 0.00045 0.00027
Al4 0.00058 0.00240 -0.00119
Al5 0.00007 0.00026 0.00261
Al6 -0.00048 0.00010 0.00103
Ti1 -0.00035 0.00054 -0.00044
Ti2 -0.00023 0.00028 0.00084
Ti3 0.11945 -0.09772 -0.03975
Ti4 -0.00064 0.00036 0.00043
Ti5 0.00070 -0.00121 0.00038
Ti6 0.00276 0.00177 0.00040
Cl1 -0.00022 0.00004 -0.00034
Cl2 0.00085 -0.00055 -0.00056
Cl3 -0.00009 -0.00017 -0.00033
Cl4 -0.00012 0.00037 -0.00006
Cl5 -0.00125 -0.00014 -0.00079
Cl6 0.00181 -0.00492 0.00777
Cl7 0.00020 0.00077 -0.00059
Cl8 -0.00979 -0.00475 -0.00573
Cl9 0.00053 -0.00087 -0.00229
Cl10 -0.12434 0.10793 0.04346
Cl11 0.00035 0.00057 0.00039
Cl12 0.00426 0.00155 -0.00068
Cl13 -0.00028 -0.00004 -0.00013
Cl14 0.00708 0.00126 -0.00573
Cl15 0.00049 -0.00046 -0.00059
Cl16 0.00051 -0.00036 0.00003
Cl17 -0.00007 0.00287 0.00158
Cl18 0.00014 -0.00059 -0.00047
Cl19 0.00040 0.00050 -0.00007
Cl20 0.00034 0.00010 -0.00009
Cl21 -0.00075 0.00031 0.00043
Cl22 0.00066 0.00003 0.00000
Cl23 0.00050 -0.00052 0.00128
Cl24 -0.00136 -0.00059 -0.00009
Cl25 -0.00147 0.00001 -0.00053
Cl26 0.00028 -0.00052 0.00013
Cl27 -0.00071 -0.00204 -0.00076
Cl28 0.00011 -0.00275 -0.00162
Cl29 -0.00024 -0.00139 -0.00014
Cl30 0.00080 0.00021 -0.00001
Cl31 -0.00052 -0.00024 -0.00064
Cl32 -0.00032 0.00041 0.00010
Cl33 0.00007 0.00048 -0.00039
Cl34 -0.00002 0.00031 -0.00087
Cl35 0.00198 -0.00081 0.00015
Cl36 -0.00071 -0.00140 -0.00025
Br1 0.00071 -0.00069 0.00074
Br2 -0.00011 -0.00030 -0.00020
Br3 -0.00002 0.00027 0.00068
Br4 -0.00049 0.00032 0.00067
Br5 -0.00003 -0.00019 -0.00013
Br6 -0.00070 0.00008 0.00011
Br7 0.00077 -0.00008 -0.00016
Br8 -0.00064 -0.00068 -0.00001

Cl10 moved by -0.01500 0.00000 0.00000; energy -82653.097316
Na1 -0.00161 -0.00058 0.00012
Na2 -0.00058 -0.00042 -0.00111
Al1 0.00355 0.00524 -0.00150
Al2 0.00175 0.00071 0.00076
Al3 -0.00018 -0.00070 0.00087
Al4 0.00292 -0.00082 -0.00278
Al5 0.00048 0.00033 0.00215
Al6 -0.00033 0.00210 -0.00056
Ti1 0.00087 0.00011 0.00143
Ti2 -0.00014 -0.00077 -0.00028
Ti3 -0.11997 0.10307 0.04054
Ti4 0.00111 0.00026 -0.00066
Ti5 -0.00079 0.00137 -0.00035
Ti6 0.00132 -0.00279 0.00014
Cl1 -0.00058 0.00008 0.00008
Cl2 0.00076 -0.00070 -0.00013
Cl3 -0.00049 0.00046 0.00050
Cl4 -0.00005 0.00111 0.00000
Cl5 -0.00181 -0.00076 -0.00035
Cl6 -0.00430 0.00473 -0.00816
Cl7 0.00033 -0.00031 -0.00028
Cl8 0.01101 0.00390 0.00494
Cl9 -0.00127 -0.00326 0.00107
Cl10 0.12725 -0.11235 -0.04522
Cl11 -0.00084 0.00035 0.00040
Cl12 -0.00415 -0.00083 0.00046
Cl13 -0.00016 -0.00012 0.00019
Cl14 -0.00938 -0.00079 0.00456
Cl15 0.00016 0.00004 0.00022
Cl16 0.00033 -0.00015 0.00051
Cl17 0.00042 0.00050 0.00155
Cl18 -0.00008 -0.00053 -0.00046
Cl19 0.00025 0.00035 0.00016
Cl20 0.00026 0.00030 -0.00003
Cl21 0.00000 -0.00084 0.00012
Cl22 0.00067 -0.00044 0.00038
Cl23 0.00043 -0.00167 0.00090
Cl24 -0.00190 -0.00072 0.00071
Cl25 -0.00141 0.00072 -0.00104
Cl26 -0.00002 0.00020 -0.00068
Cl27 0.00029 -0.00006 0.00063
Cl28 0.00030 -0.00167 -0.00068
Cl29 -0.00100 -0.00027 0.00010
Cl30 0.00001 0.00122 -0.00034
Cl31 -0.00013 -0.00073 0.00015
Cl32 -0.00061 -0.00079 0.00050
Cl33 0.00028 0.00005 -0.00086
Cl34 -0.00012 0.00034 -0.00060
Cl35 -0.00121 0.00511 0.00282
Cl36 -0.00082 -0.00165 -0.00003
Br1 -0.00110 0.00060 -0.00149
Br2 0.00002 0.00007 -0.00015
Br3 -0.00003 0.00031 0.00067
Br4 -0.00035 0.00087 0.00067
Br5 0.00040 0.00015 -0.00006
Br6 0.00018 0.00008 0.00028
Br7 -0.00045 -0.00001 -0.00012
Br8 0.00042 -0.00002 -0.00065

Cl10 moved by -0.00051 0.01499 0.00000; energy -82653.097260
Na1 -0.00134 -0.00062 0.00053
Na2 -0.00043 -0.00055 -0.00114
Al1 0.00171 0.00587 -0.00041
Al2 0.00166 0.00067 0.00073
Al3 -0.00023 -0.00085 0.00097
Al4 0.00277 -0.00089 -0.00273
Al5 0.00036 0.00024 0.00242
Al6 -0.00054 0.00268 -0.00113
Ti1 0.00087 -0.00003 0.00158
Ti2 -0.00008 -0.00090 -0.00032
Ti3 -0.10529 0.12503 0.04175
Ti4 0.00105 0.00038 -0.00078
Ti5 -0.00082 0.00160 -0.00012
Ti6 0.00146 -0.00333 0.00000
Cl1 -0.00056 0.00007 0.00006
Cl2 0.00075 -0.00071 0.00009
Cl3 -0.00052 0.00051 0.00056
Cl4 -0.00003 0.00122 0.00000
Cl5 -0.00167 -0.00074 -0.00052
Cl6 -0.00509 0.00455 -0.00791
Cl7 0.00086 -0.00043 0.00094
Cl8 0.00171 0.00755 0.00539
Cl9 -0.00069 -0.00322 -0.00063
Cl10 0.11699 -0.13107 -0.04615
Cl11 -0.00088 0.00030 0.00045
Cl12 -0.00073 -0.00052 -0.00001
Cl13 -0.00018 -0.00010 0.00016
Cl14 -0.00646 -0.01089 0.00403
Cl15 0.00014 0.00006 0.00026
Cl16 0.00034 -0.00013 0.00052
Cl17 0.00114 0.00124 0.00088
Cl18 -0.00003 -0.00048 -0.00048
Cl19 0.00030 0.00039 0.00006
Cl20 0.00026 0.00032 -0.00005
Cl21 0.00013 -0.00095 -0.00028
Cl22 0.00057 -0.00058 0.00026
Cl23 0.00040 -0.00189 0.00093
Cl24 -0.00186 -0.00070 0.00069
Cl25 -0.00161 0.00057 -0.00124
Cl26 -0.00005 0.00027 -0.00074
Cl27 0.00048 0.00103 0.00042
Cl28 0.00033 -0.00160 -0.00065
Cl29 -0.00121 -0.00010 0.00018
Cl30 0.00001 0.00130 -0.00035
Cl31 -0.00017 -0.00069 0.00006
Cl32 -0.00064 -0.00091 0.00050
Cl33 0.00029 0.00004 -0.00090
Cl34 -0.00008 0.00031 -0.00069
Cl35 -0.00225 0.00640 0.00352
Cl36 -0.00067 -0.00166 0.00003
Br1 -0.00079 0.00046 -0.00137
Br2 0.00005 0.00014 -0.00015
Br3 -0.00006 0.00030 0.00067
Br4 -0.00033 0.00092 0.00068
Br5 0.00038 0.00005 -0.00002
Br6 0.00020 0.00008 0.00029
Br7 -0.00049 -0.00006 -0.00015
Br8 0.00049 0.00002 -0.00069

Cl10 moved by 0.00051 -0.01499 0.00000; energy -82653.097265
Na1 0.00065 -0.00069 -0.00187
Na2 -0.00010 0.00078 0.00031
Al1 -0.00015 -0.00179 0.00009
Al2 0.00129 0.00079 0.00206
Al3 -0.00064 0.00061 0.00017
Al4 0.00074 0.00247 -0.00124
Al5 0.00020 0.00038 0.00233
Al6 -0.00025 -0.00052 0.00163
Ti1 -0.00033 0.00067 -0.00060
Ti2 -0.00028 0.00042 0.00087
Ti3 0.10273 -0.12108 -0.04079
Ti4 -0.00056 0.00025 0.00056
Ti5 0.00072 -0.00145 0.00014
Ti6 0.00264 0.00237 0.00056
Cl1 -0.00024 0.00005 -0.00032
Cl2 0.00086 -0.00053 -0.00080
Cl3 -0.00006 -0.00022 -0.00039
Cl4 -0.00015 0.00025 -0.00006
Cl5 -0.00140 -0.00018 -0.00061
Cl6 0.00257 -0.00474 0.00750
Cl7 -0.00034 0.00091 -0.00184
Cl8 -0.00071 -0.00826 -0.00614
Cl9 -0.00005 -0.00093 -0.00053
Cl10 -0.11184 0.12829 0.04427
Cl11 0.00036 0.00062 0.00034
Cl12 0.00066 0.00119 -0.00016
Cl13 -0.00027 -0.00006 -0.00010
Cl14 0.00429 0.01110 -0.00525
Cl15 0.00051 -0.00049 -0.00063
Cl16 0.00051 -0.00038 0.00002
Cl17 -0.00078 0.00212 0.00226
Cl18 0.00008 -0.00065 -0.00045
Cl19 0.00036 0.00047 0.00004
Cl20 0.00034 0.00009 -0.00007
Cl21 -0.00087 0.00043 0.00084
Cl22 0.00075 0.00017 0.00012
Cl23 0.00053 -0.00028 0.00125
Cl24 -0.00140 -0.00061 -0.00007
Cl25 -0.00127 0.00015 -0.00031
Cl26 0.00031 -0.00059 0.00020
Cl27 -0.00092 -0.00322 -0.00055
Cl28 0.00008 -0.00282 -0.00165
Cl29 -0.00002 -0.00158 -0.00022
Cl30 0.00081 0.00012 0.00000
Cl31 -0.00048 -0.00028 -0.00054
Cl32 -0.00028 0.00053 0.00010
Cl33 0.00006 0.00049 -0.00034
Cl34 -0.00006 0.00033 -0.00078
Cl35 0.00312 -0.00221 -0.00062
Cl36 -0.00088 -0.00139 -0.00032
Br1 0.00036 -0.00054 0.00059
Br2 -0.00014 -0.00037 -0.00020
Br3 0.00001 0.00027 0.00068
Br4 -0.00051 0.00026 0.00066
Br5 -0.00001 -0.00008 -0.00018
Br6 -0.00071 0.00008 0.00010
Br7 0.00081 -0.00003 -0.00013
Br8 -0.00072 -0.00074 0.00004

Cl10 moved by -0.00116 -0.00156 0.01487; energy -82653.098029
Na1 -0.00087 -0.00041 -0.00067
Na2 -0.00029 -0.00016 -0.00064
Al1 0.00244 0.00325 -0.00082
Al2 0.00150 0.00060 0.00103
Al3 -0.00034 -0.00035 0.00047
Al4 0.00207 0.00029 -0.00218
Al5 0.00035 0.00038 0.00195
Al6 -0.00047 0.00179 -0.00067
Ti1 0.00066 0.00019 0.00107
Ti2 -0.00010 -0.00042 -0.00003
Ti3 -0.03679 0.03523 0.03010
Ti4 0.00063 0.00000 -0.00020
Ti5 0.00029 -0.00029 -0.00150
Ti6 0.00187 -0.00131 0.00053
Cl1 -0.00045 0.00007 -0.00004
Cl2 0.00074 -0.00064 0.00000
Cl3 -0.00038 0.00029 0.00027
Cl4 -0.00007 0.00090 0.00001
Cl5 -0.00170 -0.00064 -0.00035
Cl6 0.00195 -0.00238 -0.00834
Cl7 0.00084 0.00002 0.00087
Cl8 -0.00065 0.00340 0.00139
Cl9 -0.00149 -0.00295 0.00188
Cl10 0.04188 -0.03822 -0.03239
Cl11 -0.00056 0.00042 0.00039
Cl12 -0.00151 0.00001 -0.00004
Cl13 -0.00018 -0.00011 0.00014
Cl14 -0.00519 0.00233 0.00118
Cl15 0.00025 -0.00009 0.00000
Cl16 0.00039 -0.00018 0.00042
Cl17 0.00006 0.00095 0.00175
Cl18 -0.00001 -0.00056 -0.00043
Cl19 0.00030 0.00037 0.00018
Cl20 0.00026 0.00027 0.00005
Cl21 -0.00077 -0.00016 0.00359
Cl22 0.00061 -0.00020 0.00016
Cl23 0.00046 -0.00139 0.00112
Cl24 -0.00170 -0.00067 0.00045
Cl25 -0.00150 0.00053 -0.00100
Cl26 0.00010 -0.00005 -0.00033
Cl27 -0.00013 -0.00123 0.00035
Cl28 0.00025 -0.00202 -0.00098
Cl29 -0.00073 -0.00066 0.00000
Cl30 0.00027 0.00089 -0.00025
Cl31 -0.00011 -0.00074 0.00033
Cl32 -0.00040 -0.00008 0.00039
Cl33 0.00022 0.00015 -0.00077
Cl34 -0.00010 0.00036 -0.00056
Cl35 -0.00066 0.00399 0.00210
Cl36 -0.00067 -0.00154 -0.00004
Br1 0.00018 -0.00011 -0.00048
Br2 -0.00003 -0.00004 -0.00018
Br3 -0.00007 0.00030 0.00067
Br4 -0.00042 0.00067 0.00066
Br5 0.00017 0.00010 -0.00024
Br6 -0.00045 0.00006 0.00023
Br7 -0.00014 -0.00003 -0.00012
Br8 0.00010 -0.00022 -0.00046

Cl10 moved by 0.00116 0.00156 -0.01487; energy -82653.098019
Na1 0.00020 -0.00092 -0.00065
Na2 -0.00024 0.00039 -0.00019
Al1 -0.00099 0.00075 0.00058
Al2 0.00144 0.00087 0.00176
Al3 -0.00054 0.00011 0.00067
Al4 0.00144 0.00131 -0.00179
Al5 0.00021 0.00022 0.00282
Al6 -0.00032 0.00037 0.00120
Ti1 -0.00013 0.00045 -0.00007
Ti2 -0.00026 -0.00007 0.00060
Ti3 0.04020 -0.03537 -0.03218
Ti4 -0.00016 0.00063 -0.00002
Ti5 -0.00037 0.00042 0.00154
Ti6 0.00221 0.00033 -0.00001
Cl1 -0.00035 0.00004 -0.00022
Cl2 0.00088 -0.00062 -0.00071
Cl3 -0.00019 -0.00001 -0.00011
Cl4 -0.00011 0.00058 -0.00008
Cl5 -0.00136 -0.00026 -0.00079
Cl6 -0.00446 0.00219 0.00800
Cl7 -0.00035 0.00044 -0.00181
Cl8 0.00162 -0.00424 -0.00227
Cl9 0.00082 -0.00115 -0.00319
Cl10 -0.04259 0.03926 0.03363
Cl11 0.00006 0.00050 0.00041
Cl12 0.00150 0.00067 -0.00014
Cl13 -0.00026 -0.00004 -0.00009
Cl14 0.00300 -0.00183 -0.00247
Cl15 0.00039 -0.00034 -0.00037
Cl16 0.00046 -0.00033 0.00011
Cl17 0.00030 0.00243 0.00139
Cl18 0.00007 -0.00057 -0.00051
Cl19 0.00035 0.00049 -0.00009
Cl20 0.00034 0.00013 -0.00017
Cl21 0.00002 -0.00037 -0.00290
Cl22 0.00071 -0.00021 0.00021
Cl23 0.00047 -0.00078 0.00106
Cl24 -0.00156 -0.00064 0.00017
Cl25 -0.00138 0.00019 -0.00055
Cl26 0.00016 -0.00027 -0.00021
Cl27 -0.00029 -0.00090 -0.00047
Cl28 0.00016 -0.00240 -0.00132
Cl29 -0.00050 -0.00102 -0.00004
Cl30 0.00055 0.00053 -0.00010
Cl31 -0.00054 -0.00022 -0.00083
Cl32 -0.00052 -0.00030 0.00020
Cl33 0.00013 0.00037 -0.00048
Cl34 -0.00004 0.00028 -0.00092
Cl35 0.00144 0.00032 0.00089
Cl36 -0.00088 -0.00151 -0.00025
Br1 -0.00060 0.00003 -0.00030
Br2 -0.00006 -0.00018 -0.00017
Br3 0.00002 0.00028 0.00068
Br4 -0.00043 0.00052 0.00068
Br5 0.00020 -0.00014 0.00004
Br6 -0.00006 0.00011 0.00016
Br7 0.00047 -0.00006 -0.00016
Br8 -0.00033 -0.00049 -0.00019

Cl11 moved by 0.01500 0.00000 0.00000; energy -82653.096475
Na1 -0.00048 -0.00064 -0.00068
Na2 -0.00060 0.00004 -0.00044
Al1 0.00004 0.00246 -0.00080
Al2 0.00089 0.00069 0.00213
Al3 -0.00001 -0.00006 0.00044
Al4 0.00164 0.00019 -0.00250
Al5 -0.00015 0.00060 0.00264
Al6 0.00100 0.00042 -0.00036
Ti1 0.22043 0.00124 0.00295
Ti2 -0.00233 0.00113 0.00033
Ti3 -0.00042 -0.00048 0.00058
Ti4 0.00174 0.00048 0.00019
Ti5 -0.00277 -0.00100 -0.00105
Ti6 0.00094 0.00135 0.00257
Cl1 -0.00009 0.00005 -0.00016
Cl2 0.00022 -0.00006 0.00029
Cl3 0.00037 -0.00026 -0.00066
Cl4 -0.00017 0.00070 0.00000
Cl5 -0.00149 -0.00059 -0.00042
Cl6 -0.00126 0.00001 -0.00047
Cl7 0.00013 0.00031 -0.00018
Cl8 0.00062 -0.00020 -0.00027
Cl9 -0.00017 -0.00208 -0.00045
Cl10 0.00031 -0.00009 -0.00011
Cl11 -0.23576 0.00028 -0.00173
Cl12 0.00038 -0.00008 0.00047
Cl13 0.00010 -0.00039 0.00053
Cl14 0.00038 0.00121 -0.00148
Cl15 0.00031 0.00006 -0.00021
Cl16 0.00066 -0.00023 -0.00013
Cl17 0.00042 0.00152 0.00163
Cl18 -0.00015 -0.00072 -0.00051
Cl19 0.00052 0.00038 0.00005
Cl20 0.00018 0.00019 0.00009
Cl21 0.00049 0.00049 0.00046
Cl22 0.00040 -0.00084 0.00013
Cl23 0.00032 -0.00098 0.00119
Cl24 -0.00158 -0.00062 0.00021
Cl25 -0.00147 0.00059 -0.00148
Cl26 0.00009 -0.00018 -0.00028
Cl27 0.00251 -0.00302 -0.00264
Cl28 0.00035 -0.00201 -0.00099
Cl29 0.00019 -0.00159 -0.00038
Cl30 0.00042 0.00088 -0.00002
Cl31 0.00023 -0.00089 0.00050
Cl32 -0.00015 0.00053 0.00028
Cl33 0.00370 -0.00621 -0.01235
Cl34 0.00014 0.00020 -0.00100
Cl35 0.00061 0.00252 0.00180
Cl36 -0.00126 -0.00150 -0.00028
Br1 0.00310 -0.00640 0.01019
Br2 0.00324 0.01246 0.00046
Br3 0.00133 -0.00020 0.00124
Br4 0.00073 -0.00048 0.00147
Br5 0.00008 0.00041 -0.00027
Br6 0.00113 0.00124 0.00052
Br7 -0.00086 -0.00005 -0.00013
Br8 0.00073 -0.00082 -0.00092

Cl11 moved by -0.01500 0.00000 0.00000; energy -82653.096405
Na1 -0.00020 -0.00068 -0.00064
Na2 0.00007 0.00018 -0.00040
Al1 0.00144 0.00157 0.00055
Al2 0.00205 0.00078 0.00065
Al3 -0.00087 -0.00019 0.00070
Al4 0.00188 0.00138 -0.00148
Al5 0.00070 0.00000 0.00212
Al6 -0.00181 0.00177 0.00088
Ti1 -0.23574 -0.00064 -0.00207
Ti2 0.00203 -0.00158 0.00023
Ti3 0.00361 0.00048 -0.00196
Ti4 -0.00128 0.00014 -0.00041
Ti5 0.00277 0.00112 0.00102
Ti6 0.00322 -0.00229 -0.00204
Cl1 -0.00072 0.00007 -0.00010
Cl2 0.00140 -0.00120 -0.00102
Cl3 -0.00095 0.00055 0.00083
Cl4 0.00000 0.00078 -0.00006
Cl5 -0.00158 -0.00031 -0.00072
Cl6 -0.00122 -0.00024 0.00013
Cl7 0.00039 0.00016 -0.00073
Cl8 0.00042 -0.00065 -0.00057
Cl9 -0.00056 -0.00207 -0.00074
Cl10 -0.00088 0.00111 0.00055
Cl11 0.25083 0.00071 0.00273
Cl12 -0.00041 0.00076 -0.00065
Cl13 -0.00054 0.00023 -0.00047
Cl14 -0.00256 -0.00084 0.00024
Cl15 0.00034 -0.00049 -0.00017
Cl16 0.00019 -0.00029 0.00067
Cl17 -0.00006 0.00184 0.00150
Cl18 0.00021 -0.00040 -0.00042
Cl19 0.00013 0.00047 0.00004
Cl20 0.00042 0.00022 -0.00021
Cl21 -0.00121 -0.00096 0.00016
Cl22 0.00092 0.00043 0.00025
Cl23 0.00061 -0.00120 0.00098
Cl24 -0.00169 -0.00069 0.00042
Cl25 -0.00142 0.00013 -0.00009
Cl26 0.00017 -0.00014 -0.00027
Cl27 -0.00284 0.00083 0.00240
Cl28 0.00006 -0.00240 -0.00130
Cl29 -0.00143 -0.00009 0.00034
Cl30 0.00039 0.00055 -0.00033
Cl31 -0.00088 -0.00008 -0.00099
Cl32 -0.00078 -0.00091 0.00032
Cl33 -0.00334 0.00685 0.01132
Cl34 -0.00028 0.00044 -0.00047
Cl35 0.00016 0.00182 0.00119
Cl36 -0.00028 -0.00154 -0.00001
Br1 -0.00352 0.00645 -0.01118
Br2 -0.00332 -0.01291 -0.00082
Br3 -0.00144 0.00080 0.00010
Br4 -0.00152 0.00161 -0.00009
Br5 0.00030 -0.00046 0.00008
Br6 -0.00172 -0.00111 -0.00015
Br7 0.00119 -0.00004 -0.00015
Br8 -0.00098 0.00011 0.00029

Cl11 moved by -0.00051 0.01499 0.00000; energy -82653.098120
Na1 -0.00035 -0.00070 -0.00065
Na2 -0.00024 0.00015 -0.00043
Al1 0.00076 0.00195 -0.00007
Al2 0.00144 0.00088 0.00146
Al3 -0.00046 -0.00026 0.00054
Al4 0.00170 0.00089 -0.00204
Al5 0.00028 0.00017 0.00231
Al6 -0.00043 0.00130 0.00033
Ti1 -0.00656 0.01639 0.00041
Ti2 0.00041 0.00021 0.00014
Ti3 0.00104 -0.00023 -0.00038
Ti4 0.00015 -0.00007 -0.00013
Ti5 -0.00110 0.00081 0.00073
Ti6 0.00246 0.00004 0.00024
Cl1 -0.00038 0.00003 -0.00014
Cl2 0.00084 -0.00067 -0.00044
Cl3 -0.00027 0.00020 0.00017
Cl4 -0.00008 0.00080 -0.00003
Cl5 -0.00153 -0.00044 -0.00058
Cl6 -0.00128 -0.00003 -0.00033
Cl7 0.00027 0.00020 -0.00047
Cl8 0.00059 -0.00030 -0.00032
Cl9 -0.00036 -0.00206 -0.00061
Cl10 -0.00019 0.00037 0.00018
Cl11 0.00716 -0.01941 -0.00094
Cl12 -0.00002 0.00034 -0.00010
Cl13 -0.00032 0.00000 -0.00014
Cl14 -0.00067 0.00138 -0.00153
Cl15 0.00030 -0.00018 -0.00011
Cl16 0.00042 -0.00033 0.00024
Cl17 0.00017 0.00172 0.00156
Cl18 0.00005 -0.00051 -0.00045
Cl19 0.00032 0.00045 0.00006
Cl20 0.00028 0.00028 -0.00003
Cl21 -0.00014 -0.00029 -0.00007
Cl22 0.00077 -0.00003 0.00019
Cl23 0.00045 -0.00117 0.00108
Cl24 -0.00163 -0.00067 0.00031
Cl25 -0.00141 0.00030 -0.00066
Cl26 0.00013 -0.00013 -0.00027
Cl27 -0.00087 -0.00108 0.00023
Cl28 0.00021 -0.00222 -0.00114
Cl29 -0.00076 -0.00076 0.00003
Cl30 0.00042 0.00069 -0.00015
Cl31 -0.00026 -0.00063 -0.00010
Cl32 -0.00034 0.00003 0.00025
Cl33 -0.00250 -0.00048 -0.00178
Cl34 -0.00007 0.00035 -0.00069
Cl35 0.00040 0.00212 0.00148
Cl36 -0.00078 -0.00158 -0.00017
Br1 -0.00380 -0.00092 0.00048
Br2 0.00621 -0.00319 -0.00024
Br3 -0.00087 0.00202 -0.00017
Br4 -0.00069 0.00055 0.00047
Br5 0.00017 -0.00005 -0.00017
Br6 0.00124 0.00317 0.00222
Br7 0.00021 -0.00007 -0.00014
Br8 -0.00060 0.00064 0.00054

Cl11 moved by 0.00051 -0.01499 0.00000; energy -82653.098105
Na1 -0.00033 -0.00062 -0.00068
Na2 -0.00029 0.00007 -0.00041
Al1 0.00071 0.00209 -0.00018
Al2 0.00150 0.00059 0.00133
Al3 -0.00042 0.00001 0.00060
Al4 0.00182 0.00068 -0.00194
Al5 0.00028 0.00043 0.00246
Al6 -0.00036 0.00087 0.00017
Ti1 0.00863 -0.01580 0.00060
Ti2 -0.00078 -0.00069 0.00043
Ti3 0.00211 0.00022 -0.00099
Ti4 0.00033 0.00070 -0.00009
Ti5 0.00101 -0.00066 -0.00071
Ti6 0.00162 -0.00102 0.00031
Cl1 -0.00041 0.00009 -0.00012
Cl2 0.00077 -0.00057 -0.00026
Cl3 -0.00031 0.00009 -0.00001
Cl4 -0.00010 0.00068 -0.00003
Cl5 -0.00153 -0.00047 -0.00056
Cl6 -0.00119 -0.00019 -0.00001
Cl7 0.00025 0.00027 -0.00042
Cl8 0.00046 -0.00054 -0.00052
Cl9 -0.00036 -0.00208 -0.00058
Cl10 -0.00037 0.00065 0.00026
Cl11 -0.00907 0.02047 0.00166
Cl12 -0.00001 0.00033 -0.00007
Cl13 -0.00012 -0.00016 0.00020
Cl14 -0.00148 -0.00093 0.00023
Cl15 0.00035 -0.00024 -0.00026
Cl16 0.00043 -0.00019 0.00029
Cl17 0.00019 0.00165 0.00157
Cl18 0.00000 -0.00062 -0.00048
Cl19 0.00033 0.00040 0.00003
Cl20 0.00031 0.00013 -0.00009
Cl21 -0.00061 -0.00022 0.00066
Cl22 0.00055 -0.00039 0.00019
Cl23 0.00048 -0.00100 0.00109
Cl24 -0.00164 -0.00064 0.00032
Cl25 -0.00148 0.00042 -0.00090
Cl26 0.00014 -0.00019 -0.00028
Cl27 0.00044 -0.00105 -0.00037
Cl28 0.00020 -0.00219 -0.00115
Cl29 -0.00047 -0.00092 -0.00007
Cl30 0.00039 0.00075 -0.00020
Cl31 -0.00038 -0.00035 -0.00039
Cl32 -0.00058 -0.00041 0.00035
Cl33 0.00283 0.00095 0.00047
Cl34 -0.00007 0.00029 -0.00078
Cl35 0.00036 0.00223 0.00151
Cl36 -0.00077 -0.00147 -0.00012
Br1 0.00333 0.00080 -0.00124
Br2 -0.00644 0.00295 -0.00011
Br3 0.00083 -0.00153 0.00157
Br4 -0.00016 0.00063 0.00088
Br5 0.00020 0.00001 -0.00003
Br6 -0.00173 -0.00289 -0.00174
Br7 0.00010 -0.00002 -0.00014
Br8 0.00039 -0.00142 -0.00124

Cl11 moved by -0.00116 -0.00156 0.01487; energy -82653.098142
Na1 -0.00033 -0.00067 -0.00075
Na2 -0.00025 0.00016 -0.00056
Al1 0.00082 0.00198 -0.00022
Al2 0.00157 0.00075 0.00102
Al3 -0.00045 -0.00008 0.00040
Al4 0.00176 0.00087 -0.00225
Al5 0.00030 0.00028 0.00226
Al6 -0.00032 0.00088 -0.00016
Ti1 -0.01463 -0.00135 0.01776
Ti2 -0.00058 -0.00083 0.00058
Ti3 0.00210 0.00023 -0.00096
Ti4 0.00014 0.00034 0.00009
Ti5 -0.00025 0.00035 0.00041
Ti6 0.00259 -0.00044 0.00013
Cl1 -0.00045 0.00005 -0.00008
Cl2 0.00070 -0.00043 0.00026
Cl3 -0.00027 0.00010 -0.00006
Cl4 -0.00008 0.00072 0.00001
Cl5 -0.00155 -0.00047 -0.00053
Cl6 -0.00120 -0.00019 -0.00001
Cl7 0.00028 0.00020 -0.00023
Cl8 0.00045 -0.00054 -0.00052
Cl9 -0.00036 -0.00205 -0.00055
Cl10 -0.00035 0.00063 0.00024
Cl11 0.01576 0.00115 -0.01539
Cl12 -0.00005 0.00040 -0.00013
Cl13 -0.00020 -0.00008 0.00007
Cl14 -0.00144 -0.00069 0.00011
Cl15 0.00037 -0.00030 -0.00028
Cl16 0.00040 -0.00019 0.00038
Cl17 0.00014 0.00171 0.00160
Cl18 0.00003 -0.00056 -0.00045
Cl19 0.00031 0.00043 0.00007
Cl20 0.00029 0.00021 0.00000
Cl21 -0.00045 -0.00044 0.00013
Cl22 0.00067 -0.00017 0.00020
Cl23 0.00048 -0.00101 0.00114
Cl24 -0.00166 -0.00074 0.00048
Cl25 -0.00143 0.00030 -0.00067
Cl26 0.00015 -0.00018 -0.00018
Cl27 -0.00221 -0.00047 0.00086
Cl28 0.00022 -0.00221 -0.00107
Cl29 -0.00078 -0.00070 0.00005
Cl30 0.00043 0.00067 -0.00010
Cl31 -0.00040 -0.00048 -0.00031
Cl32 -0.00042 -0.00014 0.00027
Cl33 -0.00520 -0.00038 -0.00267
Cl34 -0.00009 0.00033 -0.00069
Cl35 0.00035 0.00215 0.00153
Cl36 -0.00078 -0.00152 -0.00009
Br1 0.00585 0.00155 -0.00373
Br2 -0.00073 -0.00088 -0.00051
Br3 0.00074 -0.00078 0.00120
Br4 0.00008 0.00059 0.00095
Br5 0.00016 0.00001 -0.00017
Br6 0.00003 0.00154 0.00102
Br7 0.00022 -0.00004 -0.00014
Br8 -0.00063 0.00038 0.00021

Cl11 moved by 0.00116 0.00156 -0.01487; energy -82653.098130
Na1 -0.00035 -0.00065 -0.00057
Na2 -0.00028 0.00006 -0.00029
Al1 0.00065 0.00206 -0.00003
Al2 0.00137 0.00072 0.00177
Al3 -0.00043 -0.00017 0.00074
Al4 0.00176 0.00070 -0.00174
Al5 0.00025 0.00032 0.00250
Al6 -0.00047 0.00130 0.00067
Ti1 0.01659 0.00199 -0.01689
Ti2 0.00021 0.00035 -0.00002
Ti3 0.00104 -0.00025 -0.00041
Ti4 0.00035 0.00028 -0.00031
Ti5 0.00017 -0.00022 -0.00042
Ti6 0.00149 -0.00053 0.00042
Cl1 -0.00035 0.00006 -0.00018
Cl2 0.00091 -0.00082 -0.00093
Cl3 -0.00030 0.00019 0.00022
Cl4 -0.00009 0.00075 -0.00007
Cl5 -0.00152 -0.00044 -0.00062
Cl6 -0.00127 -0.00004 -0.00034
Cl7 0.00023 0.00027 -0.00067
Cl8 0.00059 -0.00031 -0.00032
Cl9 -0.00036 -0.00209 -0.00064
Cl10 -0.00022 0.00039 0.00019
Cl11 -0.01758 -0.00032 0.01634
Cl12 0.00002 0.00027 -0.00005
Cl13 -0.00025 -0.00008 -0.00001
Cl14 -0.00071 0.00112 -0.00140
Cl15 0.00027 -0.00012 -0.00009
Cl16 0.00045 -0.00032 0.00015
Cl17 0.00022 0.00165 0.00154
Cl18 0.00002 -0.00057 -0.00048
Cl19 0.00034 0.00043 0.00002
Cl20 0.00031 0.00020 -0.00012
Cl21 -0.00030 -0.00008 0.00047
Cl22 0.00065 -0.00024 0.00018
Cl23 0.00045 -0.00117 0.00103
Cl24 -0.00161 -0.00057 0.00015
Cl25 -0.00146 0.00042 -0.00089
Cl26 0.00011 -0.00014 -0.00037
Cl27 0.00184 -0.00167 -0.00102
Cl28 0.00019 -0.00221 -0.00122
Cl29 -0.00044 -0.00098 -0.00009
Cl30 0.00037 0.00076 -0.00025
Cl31 -0.00024 -0.00050 -0.00017
Cl32 -0.00050 -0.00024 0.00033
Cl33 0.00543 0.00090 0.00137
Cl34 -0.00005 0.00031 -0.00078
Cl35 0.00041 0.00219 0.00145
Cl36 -0.00076 -0.00152 -0.00020
Br1 -0.00639 -0.00160 0.00297
Br2 0.00065 0.00074 0.00016
Br3 -0.00079 0.00132 0.00016
Br4 -0.00091 0.00059 0.00040
Br5 0.00022 -0.00005 -0.00003
Br6 -0.00055 -0.00135 -0.00062
Br7 0.00009 -0.00005 -0.00014
Br8 0.00041 -0.00112 -0.00087

Cl12 moved by 0.01500 0.00000 0.00000; energy -82653.097643
Na1 -0.00189 -0.00029 -0.00112
Na2 -0.00040 0.00008 -0.00036
Al1 0.06954 -0.05145 0.07306
Al2 0.00215 0.00070 0.00140
Al3 -0.00059 -0.00001 0.00034
Al4 0.00210 0.00132 -0.00182
Al5 0.00180 0.00011 0.00294
Al6 -0.00090 0.00076 0.00060
Ti1 -0.00026 0.00088 -0.00059
Ti2 -0.00028 -0.00017 0.00008
Ti3 -0.00181 0.00154 -0.00073
Ti4 0.00029 -0.00042 -0.00043
Ti5 -0.00034 0.00027 -0.00075
Ti6 0.00145 0.00000 0.00057
Cl1 -0.00072 0.00022 -0.00006
Cl2 0.00085 -0.00056 -0.00033
Cl3 -0.00032 0.00017 0.00012
Cl4 -0.00006 0.00070 0.00000
Cl5 -0.00361 0.00136 -0.00352
Cl6 0.00237 0.00000 0.00090
Cl7 0.00050 0.00029 -0.00060
Cl8 0.00071 -0.00007 -0.00025
Cl9 0.00424 -0.00283 0.00801
Cl10 0.00388 -0.00006 -0.00102
Cl11 0.00014 0.00046 0.00040
Cl12 -0.08262 0.05857 -0.08299
Cl13 -0.00016 -0.00014 0.00017
Cl14 0.00137 0.00040 -0.00026
Cl15 0.00027 -0.00013 -0.00004
Cl16 0.00033 -0.00023 0.00034
Cl17 0.00497 -0.00625 0.00504
Cl18 0.00006 -0.00027 -0.00057
Cl19 -0.00042 0.00025 0.00036
Cl20 0.00033 0.00018 0.00001
Cl21 -0.00044 -0.00016 0.00055
Cl22 0.00076 0.00017 0.00031
Cl23 0.00083 -0.00087 0.00114
Cl24 -0.00180 -0.00067 0.00029
Cl25 -0.00140 0.00031 -0.00071
Cl26 0.00029 -0.00030 -0.00013
Cl27 -0.00027 -0.00121 -0.00019
Cl28 0.00010 -0.00242 -0.00124
Cl29 -0.00019 -0.00123 -0.00017
Cl30 0.00032 0.00055 -0.00022
Cl31 -0.00011 -0.00076 0.00030
Cl32 -0.00049 -0.00025 0.00033
Cl33 0.00004 0.00043 -0.00028
Cl34 -0.00021 0.00031 -0.00090
Cl35 0.00030 0.00202 0.00137
Cl36 -0.00083 -0.00161 -0.00018
Br1 0.00024 -0.00005 0.00010
Br2 -0.00013 -0.00045 -0.00016
Br3 0.00004 0.00029 0.00068
Br4 -0.00042 0.00057 0.00067
Br5 0.00014 0.00019 -0.00012
Br6 -0.00007 0.00009 0.00020
Br7 0.00018 -0.00003 -0.00012
Br8 0.00005 -0.00028 -0.00044

Cl12 moved by -0.01500 0.00000 0.00000; energy -82653.097641
Na1 0.00121 -0.00104 -0.00020
Na2 -0.00013 0.00015 -0.00048
Al1 -0.06876 0.05761 -0.07624
Al2 0.00080 0.00077 0.00138
Al3 -0.00028 -0.00023 0.00080
Al4 0.00142 0.00025 -0.00216
Al5 -0.00128 0.00051 0.00178
Al6 0.00011 0.00141 -0.00008
Ti1 0.00079 -0.00024 0.00159
Ti2 -0.00009 -0.00031 0.00048
Ti3 0.00495 -0.00154 -0.00066
Ti4 0.00019 0.00104 0.00020
Ti5 0.00025 -0.00013 0.00075
Ti6 0.00263 -0.00098 -0.00003
Cl1 -0.00008 -0.00010 -0.00020
Cl2 0.00076 -0.00069 -0.00038
Cl3 -0.00026 0.00013 0.00004
Cl4 -0.00012 0.00078 -0.00006
Cl5 0.00055 -0.00233 0.00248
Cl6 -0.00469 -0.00019 -0.00123
Cl7 0.00002 0.00018 -0.00031
Cl8 0.00034 -0.00076 -0.00058
Cl9 -0.00497 -0.00131 -0.00932
Cl10 -0.00454 0.00103 0.00148
Cl11 -0.00065 0.00045 0.00040
Cl12 0.08319 -0.06008 0.08574
Cl13 -0.00028 -0.00001 -0.00011
Cl14 -0.00346 -0.00001 -0.00096
Cl15 0.00038 -0.00029 -0.00033
Cl16 0.00052 -0.00028 0.00020
Cl17 -0.00461 0.00972 -0.00194
Cl18 -0.00001 -0.00086 -0.00036
Cl19 0.00108 0.00061 -0.00026
Cl20 0.00027 0.00022 -0.00012
Cl21 -0.00031 -0.00036 0.00004
Cl22 0.00056 -0.00057 0.00007
Cl23 0.00009 -0.00130 0.00104
Cl24 -0.00147 -0.00064 0.00034
Cl25 -0.00149 0.00041 -0.00085
Cl26 -0.00003 -0.00002 -0.00042
Cl27 -0.00016 -0.00090 0.00006
Cl28 0.00031 -0.00199 -0.00105
Cl29 -0.00104 -0.00045 0.00013
Cl30 0.00048 0.00088 -0.00013
Cl31 -0.00054 -0.00021 -0.00078
Cl32 -0.00043 -0.00012 0.00027
Cl33 0.00031 0.00009 -0.00097
Cl34 0.00007 0.00033 -0.00056
Cl35 0.00046 0.00233 0.00162
Cl36 -0.00072 -0.00144 -0.00011
Br1 -0.00067 -0.00001 -0.00089
Br2 0.00004 0.00022 -0.00019
Br3 -0.00009 0.00028 0.00067
Br4 -0.00042 0.00062 0.00067
Br5 0.00023 -0.00023 -0.00008
Br6 -0.00045 0.00007 0.00019
Br7 0.00014 -0.00006 -0.00016
Br8 -0.00027 -0.00044 -0.00022

Cl12 moved by -0.00051 0.01499 0.00000; energy -82653.097683
Na1 0.00057 0.00024 0.00012
Na2 -0.00035 -0.00024 -0.00062
Al1 -0.05767 0.06807 -0.07330
Al2 0.00140 0.00037 0.00091
Al3 -0.00109 -0.00090 0.00115
Al4 0.00199 -0.00105 -0.00239
Al5 0.00207 -0.00148 0.00610
Al6 -0.00008 0.00191 -0.00038
Ti1 0.00073 -0.00032 0.00165
Ti2 -0.00014 -0.00058 0.00051
Ti3 0.00280 0.00296 -0.00146
Ti4 -0.00009 0.00157 -0.00042
Ti5 0.00002 0.00046 0.00062
Ti6 0.00246 -0.00160 0.00000
Cl1 -0.00033 0.00009 -0.00007
Cl2 0.00076 -0.00069 -0.00027
Cl3 -0.00027 0.00016 0.00008
Cl4 0.00005 0.00119 -0.00005
Cl5 -0.00182 0.00482 -0.01118
Cl6 -0.00059 -0.00063 0.00069
Cl7 0.00020 0.00013 -0.00012
Cl8 0.00002 -0.00118 -0.00087
Cl9 0.00104 -0.00522 0.00054
Cl10 0.00077 -0.00028 -0.00007
Cl11 -0.00068 0.00045 0.00042
Cl12 0.06316 -0.07580 0.08727
Cl13 -0.00031 0.00005 -0.00018
Cl14 -0.00251 -0.00027 -0.00060
Cl15 0.00036 -0.00025 -0.00026
Cl16 0.00039 -0.00012 0.00035
Cl17 -0.00914 0.00810 -0.00299
Cl18 0.00043 0.00031 -0.00080
Cl19 -0.00011 0.00058 -0.00045
Cl20 0.00041 0.00024 -0.00028
Cl21 -0.00029 -0.00043 -0.00007
Cl22 0.00048 -0.00081 0.00004
Cl23 0.00046 -0.00168 0.00111
Cl24 -0.00153 -0.00052 0.00032
Cl25 -0.00148 0.00052 -0.00096
Cl26 0.00014 0.00012 -0.00053
Cl27 -0.00005 -0.00070 0.00018
Cl28 0.00033 -0.00164 -0.00085
Cl29 -0.00112 -0.00028 0.00016
Cl30 0.00025 0.00124 -0.00026
Cl31 -0.00039 -0.00045 -0.00042
Cl32 -0.00053 -0.00041 0.00024
Cl33 0.00037 0.00002 -0.00106
Cl34 0.00002 0.00008 -0.00209
Cl35 0.00020 0.00290 0.00176
Cl36 -0.00089 -0.00149 -0.00007
Br1 -0.00047 0.00164 -0.00247
Br2 0.00011 0.00038 -0.00017
Br3 -0.00005 0.00029 0.00067
Br4 -0.00037 0.00077 0.00067
Br5 0.00034 -0.00034 0.00047
Br6 -0.00029 0.00009 0.00019
Br7 0.00035 -0.00007 -0.00020
Br8 -0.00015 -0.00036 -0.00031

Cl12 moved by 0.00051 -0.01499 0.00000; energy -82653.097676
Na1 -0.00126 -0.00156 -0.00144
Na2 -0.00018 0.00046 -0.00022
Al1 0.05707 -0.06352 0.07028
Al2 0.00155 0.00109 0.00188
Al3 0.00021 0.00065 -0.00002
Al4 0.00153 0.00263 -0.00158
Al5 -0.00151 0.00208 -0.00136
Al6 -0.00071 0.00025 0.00089
Ti1 -0.00021 0.00097 -0.00067
Ti2 -0.00022 0.00010 0.00005
Ti3 0.00033 -0.00301 0.00013
Ti4 0.00056 -0.00095 0.00022
Ti5 -0.00011 -0.00032 -0.00062
Ti6 0.00163 0.00062 0.00054
Cl1 -0.00048 0.00004 -0.00019
Cl2 0.00085 -0.00056 -0.00044
Cl3 -0.00031 0.00013 0.00009
Cl4 -0.00023 0.00029 -0.00001
Cl5 -0.00124 -0.00571 0.00993
Cl6 -0.00190 0.00041 -0.00105
Cl7 0.00032 0.00034 -0.00078
Cl8 0.00103 0.00034 0.00002
Cl9 -0.00169 0.00107 -0.00166
Cl10 -0.00132 0.00131 0.00051
Cl11 0.00018 0.00046 0.00037
Cl12 -0.06104 0.07590 -0.08464
Cl13 -0.00013 -0.00020 0.00024
Cl14 0.00038 0.00069 -0.00067
Cl15 0.00029 -0.00017 -0.00011
Cl16 0.00045 -0.00039 0.00018
Cl17 0.00935 -0.00465 0.00606
Cl18 -0.00037 -0.00144 -0.00013
Cl19 0.00076 0.00027 0.00055
Cl20 0.00019 0.00016 0.00017
Cl21 -0.00046 -0.00009 0.00066
Cl22 0.00084 0.00041 0.00034
Cl23 0.00047 -0.00049 0.00107
Cl24 -0.00174 -0.00079 0.00031
Cl25 -0.00141 0.00020 -0.00060
Cl26 0.00012 -0.00044 -0.00002
Cl27 -0.00037 -0.00141 -0.00031
Cl28 0.00008 -0.00278 -0.00144
Cl29 -0.00011 -0.00140 -0.00020
Cl30 0.00056 0.00019 -0.00010
Cl31 -0.00025 -0.00053 -0.00006
Cl32 -0.00039 0.00003 0.00036
Cl33 -0.00003 0.00051 -0.00018
Cl34 -0.00016 0.00056 0.00062
Cl35 0.00056 0.00143 0.00122
Cl36 -0.00066 -0.00156 -0.00022
Br1 0.00003 -0.00176 0.00175
Br2 -0.00021 -0.00062 -0.00018
Br3 0.00000 0.00029 0.00068
Br4 -0.00047 0.00041 0.00067
Br5 0.00003 0.00031 -0.00067
Br6 -0.00022 0.00007 0.00020
Br7 -0.00003 -0.00002 -0.00008
Br8 -0.00008 -0.00035 -0.00034

Cl12 moved by -0.00116 -0.00156 0.01487; energy -82653.097301
Na1 -0.00141 0.00001 -0.00015
Na2 -0.00029 0.00002 -0.00006
Al1 0.07375 -0.06731 0.10806
Al2 0.00165 -0.00039 0.00125
Al3 0.00071 0.00051 0.00024
Al4 0.00158 0.00142 -0.00100
Al5 -0.00225 0.00287 -0.00340
Al6 0.00005 -0.00015 0.00022
Ti1 -0.00036 0.00088 -0.00145
Ti2 -0.00026 -0.00018 -0.00060
Ti3 0.00057 -0.00217 0.00062
Ti4 0.00006 -0.00065 -0.00200
Ti5 -0.00029 0.00020 -0.00190
Ti6 0.00185 -0.00008 0.00094
Cl1 -0.00052 0.00033 -0.00009
Cl2 0.00066 -0.00035 -0.00008
Cl3 -0.00044 0.00032 0.00043
Cl4 -0.00029 0.00041 -0.00004
Cl5 -0.00108 -0.01068 0.01359
Cl6 -0.00187 0.00028 -0.00141
Cl7 0.00030 0.00059 -0.00091
Cl8 0.00092 -0.00003 -0.00021
Cl9 0.00805 -0.00315 0.00563
Cl10 -0.00130 0.00069 0.00036
Cl11 0.00032 0.00046 0.00040
Cl12 -0.08114 0.08386 -0.12624
Cl13 -0.00005 -0.00029 0.00049
Cl14 0.00132 0.00047 -0.00016
Cl15 0.00003 0.00016 0.00062
Cl16 0.00034 -0.00006 0.00054
Cl17 0.00227 0.00011 -0.00042
Cl18 -0.00069 -0.00208 0.00015
Cl19 0.00106 -0.00008 0.00061
Cl20 0.00013 0.00015 0.00022
Cl21 -0.00060 0.00007 0.00108
Cl22 0.00080 0.00025 0.00038
Cl23 0.00063 -0.00059 0.00122
Cl24 -0.00160 -0.00046 -0.00004
Cl25 -0.00150 0.00042 -0.00107
Cl26 -0.00013 -0.00037 -0.00037
Cl27 -0.00031 -0.00132 -0.00028
Cl28 0.00013 -0.00248 -0.00150
Cl29 -0.00036 -0.00110 -0.00014
Cl30 0.00039 0.00059 -0.00045
Cl31 0.00006 -0.00094 0.00072
Cl32 -0.00046 -0.00024 0.00043
Cl33 -0.00019 0.00070 0.00023
Cl34 -0.00020 0.00054 0.00102
Cl35 0.00049 0.00187 0.00114
Cl36 -0.00082 -0.00110 -0.00019
Br1 0.00021 -0.00196 0.00208
Br2 -0.00017 -0.00057 -0.00016
Br3 0.00004 0.00029 0.00069
Br4 -0.00042 0.00056 0.00069
Br5 0.00027 -0.00003 0.00053
Br6 -0.00011 0.00008 0.00022
Br7 0.00034 -0.00003 -0.00009
Br8 0.00002 -0.00031 -0.00044

Cl12 moved by 0.00116 0.00156 -0.01487; energy -82653.097285
Na1 0.00072 -0.00134 -0.00119
Na2 -0.00024 0.00020 -0.00078
Al1 -0.07686 0.07529 -0.11204
Al2 0.00130 0.00185 0.00151
Al3 -0.00160 -0.00076 0.00089
Al4 0.00194 0.00014 -0.00299
Al5 0.00283 -0.00227 0.00817
Al6 -0.00083 0.00233 0.00027
Ti1 0.00088 -0.00023 0.00244
Ti2 -0.00011 -0.00031 0.00116
Ti3 0.00256 0.00212 -0.00192
Ti4 0.00041 0.00125 0.00177
Ti5 0.00021 -0.00006 0.00190
Ti6 0.00223 -0.00090 -0.00040
Cl1 -0.00028 -0.00021 -0.00017
Cl2 0.00095 -0.00090 -0.00063
Cl3 -0.00014 -0.00003 -0.00027
Cl4 0.00011 0.00107 -0.00002
Cl5 -0.00197 0.01002 -0.01500
Cl6 -0.00062 -0.00049 0.00104
Cl7 0.00021 -0.00012 0.00002
Cl8 0.00012 -0.00082 -0.00063
Cl9 -0.00889 -0.00098 -0.00688
Cl10 0.00074 0.00033 0.00007
Cl11 -0.00081 0.00046 0.00040
Cl12 0.08568 -0.08726 0.12997
Cl13 -0.00039 0.00013 -0.00043
Cl14 -0.00339 -0.00006 -0.00110
Cl15 0.00062 -0.00058 -0.00098
Cl16 0.00050 -0.00045 0.00000
Cl17 -0.00185 0.00319 0.00361
Cl18 0.00075 0.00097 -0.00109
Cl19 -0.00042 0.00094 -0.00052
Cl20 0.00047 0.00026 -0.00033
Cl21 -0.00015 -0.00059 -0.00049
Cl22 0.00052 -0.00064 0.00000
Cl23 0.00029 -0.00159 0.00096
Cl24 -0.00167 -0.00085 0.00067
Cl25 -0.00138 0.00030 -0.00049
Cl26 0.00040 0.00005 -0.00017
Cl27 -0.00012 -0.00080 0.00015
Cl28 0.00028 -0.00193 -0.00079
Cl29 -0.00087 -0.00058 0.00010
Cl30 0.00042 0.00085 0.00010
Cl31 -0.00070 -0.00003 -0.00120
Cl32 -0.00046 -0.00013 0.00017
Cl33 0.00053 -0.00017 -0.00147
Cl34 0.00005 0.00010 -0.00249
Cl35 0.00028 0.00248 0.00184
Cl36 -0.00073 -0.00195 -0.00009
Br1 -0.00064 0.00182 -0.00280
Br2 0.00007 0.00034 -0.00019
Br3 -0.00009 0.00028 0.00066
Br4 -0.00042 0.00063 0.00065
Br5 0.00010 0.00000 -0.00073
Br6 -0.00040 0.00008 0.00018
Br7 -0.00001 -0.00006 -0.00019
Br8 -0.00024 -0.00040 -0.00022

Cl13 moved by 0.01500 0.00000 0.00000; energy -82653.097909
Na1 -0.00015 -0.00045 -0.00089
Na2 0.00008 -0.00018 -0.00073
Al1 0.00075 0.00222 -0.00059
Al2 0.00146 -0.00054 0.00057
Al3 -0.00023 -0.00031 0.00048
Al4 0.00107 0.00009 -0.00323
Al5 -0.00085 0.00104 0.00228
Al6 -0.00081 0.00137 0.00068
Ti1 -0.00014 0.00087 0.00034
Ti2 0.04457 -0.03588 0.06263
Ti3 0.00150 -0.00007 -0.00115
Ti4 -0.00049 0.00062 0.00112
Ti5 0.00002 0.00122 0.00027
Ti6 0.00217 -0.00041 -0.00093
Cl1 -0.00049 0.00065 -0.00006
Cl2 0.00101 -0.00071 -0.00073
Cl3 -0.00438 0.00505 0.00230
Cl4 0.00066 0.00091 -0.00051
Cl5 -0.00145 -0.00064 -0.00030
Cl6 -0.00118 -0.00023 0.00007
Cl7 0.00028 0.00023 -0.00050
Cl8 0.00064 -0.00026 -0.00027
Cl9 -0.00036 -0.00214 -0.00046
Cl10 -0.00034 0.00055 0.00026
Cl11 0.00006 0.00037 0.00044
Cl12 0.00004 0.00025 0.00008
Cl13 -0.04716 0.03551 -0.06589
Cl14 -0.00113 0.00017 -0.00058
Cl15 0.00137 -0.00099 -0.00174
Cl16 0.00305 0.00224 0.00088
Cl17 0.00016 0.00166 0.00172
Cl18 0.00030 -0.00052 -0.00052
Cl19 0.00081 -0.00029 0.00046
Cl20 0.00139 0.00122 -0.00053
Cl21 -0.00024 -0.00056 -0.00003
Cl22 0.00064 -0.00031 0.00018
Cl23 0.00049 -0.00126 0.00102
Cl24 -0.00158 -0.00061 0.00049
Cl25 -0.00133 0.00016 -0.00029
Cl26 0.00011 -0.00022 -0.00009
Cl27 -0.00006 -0.00089 0.00021
Cl28 0.00055 -0.00174 0.00014
Cl29 -0.00084 -0.00068 0.00020
Cl30 0.00064 0.00064 0.00022
Cl31 -0.00025 -0.00072 -0.00021
Cl32 -0.00061 -0.00080 0.00034
Cl33 0.00012 0.00012 -0.00078
Cl34 0.00012 0.00011 -0.00094
Cl35 0.00029 0.00248 0.00182
Cl36 -0.00052 -0.00125 -0.00009
Br1 -0.00012 -0.00021 -0.00013
Br2 -0.00013 -0.00036 -0.00004
Br3 0.00401 -0.00233 0.00555
Br4 -0.00369 -0.00386 -0.00202
Br5 0.00007 0.00019 -0.00037
Br6 -0.00035 0.00006 0.00018
Br7 0.00069 -0.00006 -0.00020
Br8 -0.00037 -0.00054 -0.00014

Cl13 moved by -0.01500 0.00000 0.00000; energy -82653.097918
Na1 -0.00053 -0.00087 -0.00044
Na2 -0.00060 0.00040 -0.00011
Al1 0.00073 0.00181 0.00033
Al2 0.00149 0.00198 0.00219
Al3 -0.00070 0.00005 0.00070
Al4 0.00244 0.00147 -0.00077
Al5 0.00138 -0.00043 0.00248
Al6 0.00001 0.00080 -0.00017
Ti1 0.00067 -0.00022 0.00066
Ti2 -0.04439 0.03589 -0.06296
Ti3 0.00165 0.00006 -0.00023
Ti4 0.00096 0.00002 -0.00133
Ti5 -0.00010 -0.00107 -0.00026
Ti6 0.00191 -0.00058 0.00146
Cl1 -0.00032 -0.00053 -0.00020
Cl2 0.00061 -0.00054 0.00002
Cl3 0.00378 -0.00478 -0.00209
Cl4 -0.00086 0.00058 0.00046
Cl5 -0.00161 -0.00026 -0.00084
Cl6 -0.00129 0.00000 -0.00041
Cl7 0.00024 0.00024 -0.00040
Cl8 0.00041 -0.00058 -0.00057
Cl9 -0.00037 -0.00200 -0.00073
Cl10 -0.00023 0.00047 0.00018
Cl11 -0.00057 0.00055 0.00036
Cl12 -0.00007 0.00042 -0.00025
Cl13 0.04624 -0.03626 0.06693
Cl14 -0.00103 0.00023 -0.00068
Cl15 -0.00067 0.00054 0.00133
Cl16 -0.00210 -0.00265 -0.00032
Cl17 0.00020 0.00171 0.00141
Cl18 -0.00021 -0.00061 -0.00041
Cl19 -0.00015 0.00113 -0.00036
Cl20 -0.00082 -0.00085 0.00041
Cl21 -0.00052 0.00004 0.00062
Cl22 0.00068 -0.00011 0.00020
Cl23 0.00044 -0.00091 0.00116
Cl24 -0.00169 -0.00070 0.00015
Cl25 -0.00155 0.00056 -0.00127
Cl26 0.00015 -0.00009 -0.00046
Cl27 -0.00036 -0.00122 -0.00033
Cl28 -0.00014 -0.00267 -0.00243
Cl29 -0.00039 -0.00099 -0.00024
Cl30 0.00017 0.00079 -0.00057
Cl31 -0.00040 -0.00025 -0.00028
Cl32 -0.00031 0.00042 0.00026
Cl33 0.00023 0.00040 -0.00048
Cl34 -0.00026 0.00053 -0.00053
Cl35 0.00047 0.00186 0.00117
Cl36 -0.00102 -0.00179 -0.00019
Br1 -0.00031 0.00014 -0.00066
Br2 0.00004 0.00014 -0.00031
Br3 -0.00416 0.00300 -0.00438
Br4 0.00284 0.00503 0.00339
Br5 0.00030 -0.00022 0.00017
Br6 -0.00016 0.00010 0.00022
Br7 -0.00036 -0.00003 -0.00008
Br8 0.00014 -0.00018 -0.00051

Cl13 moved by -0.00051 0.01499 0.00000; energy -82653.097764
Na1 -0.00050 -0.00098 -0.00035
Na2 -0.00057 0.00062 -0.00005
Al1 0.00065 0.00168 0.00044
Al2 0.00168 0.00201 0.00125
Al3 -0.00091 0.00057 0.00160
Al4 0.00268 0.00182 -0.00049
Al5 0.00124 -0.00078 0.00260
Al6 -0.00010 0.00044 -0.00038
Ti1 0.00060 -0.00060 0.00072
Ti2 -0.03813 0.06182 -0.08195
Ti3 0.00168 0.00001 -0.00017
Ti4 0.00068 0.00022 -0.00127
Ti5 -0.00031 -0.00226 -0.00038
Ti6 0.00199 -0.00041 0.00182
Cl1 -0.00013 0.00058 0.00046
Cl2 0.00066 -0.00041 0.00016
Cl3 0.00462 -0.00680 -0.00238
Cl4 0.00003 0.00020 0.00002
Cl5 -0.00158 -0.00016 -0.00097
Cl6 -0.00131 0.00003 -0.00047
Cl7 0.00025 0.00025 -0.00035
Cl8 0.00040 -0.00059 -0.00059
Cl9 -0.00035 -0.00193 -0.00073
Cl10 -0.00024 0.00049 0.00019
Cl11 -0.00057 0.00053 0.00038
Cl12 -0.00008 0.00046 -0.00030
Cl13 0.03772 -0.06539 0.08708
Cl14 -0.00101 0.00023 -0.00069
Cl15 -0.00025 0.00028 0.00093
Cl16 0.00133 0.00001 0.00072
Cl17 0.00020 0.00173 0.00139
Cl18 -0.00006 -0.00050 -0.00047
Cl19 -0.00029 0.00245 -0.00115
Cl20 0.00228 0.00127 -0.00070
Cl21 -0.00063 0.00032 0.00092
Cl22 0.00067 -0.00017 0.00021
Cl23 0.00049 -0.00070 0.00119
Cl24 -0.00173 -0.00087 0.00032
Cl25 -0.00159 0.00061 -0.00143
Cl26 0.00006 -0.00007 -0.00072
Cl27 -0.00044 -0.00138 -0.00050
Cl28 -0.00041 -0.00304 -0.00228
Cl29 -0.00033 -0.00106 -0.00029
Cl30 0.00010 0.00077 -0.00067
Cl31 -0.00048 -0.00017 -0.00047
Cl32 -0.00005 0.00217 0.00067
Cl33 0.00020 0.00045 -0.00039
Cl34 -0.00020 0.00063 -0.00051
Cl35 0.00048 0.00175 0.00109
Cl36 -0.00094 -0.00161 -0.00010
Br1 -0.00035 0.00022 -0.00077
Br2 0.00004 0.00029 -0.00019
Br3 -0.00624 -0.00078 0.00202
Br4 -0.00130 0.00616 -0.00374
Br5 0.00038 -0.00027 0.00019
Br6 0.00001 0.00009 0.00022
Br7 -0.00024 -0.00012 -0.00021
Br8 0.00013 -0.00015 -0.00053

Cl13 moved by 0.00051 -0.01499 0.00000; energy -82653.097766
Na1 -0.00018 -0.00034 -0.00098
Na2 0.00004 -0.00040 -0.00078
Al1 0.00083 0.00236 -0.00069
Al2 0.00131 -0.00052 0.00157
Al3 0.00003 -0.00086 -0.00048
Al4 0.00082 -0.00027 -0.00349
Al5 -0.00071 0.00140 0.00215
Al6 -0.00068 0.00175 0.00090
Ti1 -0.00007 0.00125 0.00028
Ti2 0.03675 -0.06219 0.08022
Ti3 0.00148 -0.00001 -0.00120
Ti4 -0.00021 0.00041 0.00105
Ti5 0.00023 0.00244 0.00038
Ti6 0.00210 -0.00058 -0.00129
Cl1 -0.00068 -0.00044 -0.00072
Cl2 0.00095 -0.00085 -0.00087
Cl3 -0.00514 0.00706 0.00257
Cl4 -0.00020 0.00130 -0.00009
Cl5 -0.00148 -0.00075 -0.00016
Cl6 -0.00116 -0.00026 0.00013
Cl7 0.00027 0.00021 -0.00055
Cl8 0.00064 -0.00026 -0.00025
Cl9 -0.00037 -0.00222 -0.00046
Cl10 -0.00033 0.00053 0.00025
Cl11 0.00006 0.00039 0.00041
Cl12 0.00005 0.00021 0.00012
Cl13 -0.03717 0.06518 -0.08464
Cl14 -0.00115 0.00017 -0.00057
Cl15 0.00091 -0.00071 -0.00131
Cl16 -0.00048 -0.00052 -0.00020
Cl17 0.00016 0.00163 0.00175
Cl18 0.00012 -0.00062 -0.00046
Cl19 0.00097 -0.00167 0.00131
Cl20 -0.00174 -0.00089 0.00060
Cl21 -0.00012 -0.00085 -0.00033
Cl22 0.00065 -0.00024 0.00017
Cl23 0.00044 -0.00148 0.00099
Cl24 -0.00154 -0.00043 0.00029
Cl25 -0.00129 0.00011 -0.00014
Cl26 0.00021 -0.00025 0.00017
Cl27 0.00002 -0.00073 0.00037
Cl28 0.00082 -0.00136 -0.00002
Cl29 -0.00091 -0.00062 0.00025
Cl30 0.00071 0.00066 0.00032
Cl31 -0.00016 -0.00081 -0.00001
Cl32 -0.00088 -0.00264 -0.00010
Cl33 0.00015 0.00007 -0.00086
Cl34 0.00006 0.00001 -0.00096
Cl35 0.00028 0.00260 0.00189
Cl36 -0.00062 -0.00144 -0.00020
Br1 -0.00008 -0.00029 -0.00002
Br2 -0.00014 -0.00053 -0.00016
Br3 0.00621 0.00135 -0.00065
Br4 0.00040 -0.00485 0.00490
Br5 -0.00001 0.00023 -0.00040
Br6 -0.00053 0.00007 0.00018
Br7 0.00057 0.00003 -0.00007
Br8 -0.00035 -0.00057 -0.00013

Cl13 moved by -0.00116 -0.00156 0.01487; energy -82653.097000
Na1 -0.00003 -0.00012 -0.00125
Na2 0.00034 -0.00071 -0.00170
Al1 0.00081 0.00248 -0.00138
Al2 -0.00012 -0.00135 0.00130
Al3 0.00039 0.00049 -0.00058
Al4 0.00022 -0.00078 -0.00479
Al5 -0.00176 0.00248 0.00225
Al6 -0.00098 0.00168 0.00107
Ti1 -0.00029 0.00192 0.00018
Ti2 0.05972 -0.07885 0.15510
Ti3 0.00138 -0.00021 -0.00198
Ti4 -0.00061 0.00023 0.00123
Ti5 -0.00003 0.00239 0.00101
Ti6 0.00208 -0.00011 -0.00295
Cl1 0.00031 0.00169 0.00025
Cl2 0.00111 -0.00088 -0.00110
Cl3 -0.00210 0.00285 0.01034
Cl4 -0.00192 0.00100 0.00076
Cl5 -0.00141 -0.00097 0.00013
Cl6 -0.00107 -0.00042 0.00051
Cl7 0.00027 0.00028 -0.00051
Cl8 0.00081 -0.00002 -0.00003
Cl9 -0.00033 -0.00220 -0.00024
Cl10 -0.00044 0.00063 0.00034
Cl11 0.00024 0.00031 0.00046
Cl12 0.00013 0.00012 0.00037
Cl13 -0.06393 0.08423 -0.16497
Cl14 -0.00123 0.00013 -0.00049
Cl15 0.00040 -0.00038 -0.00099
Cl16 0.00141 0.00078 -0.00048
Cl17 0.00014 0.00166 0.00198
Cl18 0.00023 -0.00086 -0.00050
Cl19 0.00133 -0.00161 0.00114
Cl20 -0.00138 -0.00086 -0.00006
Cl21 -0.00004 -0.00098 -0.00048
Cl22 0.00071 -0.00007 0.00013
Cl23 0.00049 -0.00149 0.00095
Cl24 -0.00148 -0.00051 0.00053
Cl25 -0.00112 -0.00020 0.00057
Cl26 0.00029 -0.00052 0.00047
Cl27 0.00013 -0.00069 0.00059
Cl28 0.00169 -0.00107 0.00475
Cl29 -0.00107 -0.00053 0.00056
Cl30 0.00101 0.00052 0.00083
Cl31 -0.00027 -0.00085 -0.00038
Cl32 -0.00082 -0.00109 0.00060
Cl33 0.00008 -0.00008 -0.00103
Cl34 0.00026 -0.00031 -0.00130
Cl35 0.00018 0.00286 0.00228
Cl36 -0.00024 -0.00119 -0.00018
Br1 0.00002 -0.00046 0.00024
Br2 -0.00020 -0.00084 -0.00017
Br3 0.01093 0.00217 -0.00242
Br4 -0.00430 -0.00913 -0.00084
Br5 -0.00002 0.00021 -0.00032
Br6 -0.00037 0.00004 0.00017
Br7 0.00081 -0.00004 -0.00015
Br8 -0.00050 -0.00079 0.00016

Cl13 moved by 0.00116 0.00156 -0.01487; energy -82653.096961
Na1 -0.00065 -0.00120 -0.00008
Na2 -0.00087 0.00092 0.00085
Al1 0.00067 0.00156 0.00112
Al2 0.00303 0.00282 0.00152
Al3 -0.00126 -0.00071 0.00173
Al4 0.00327 0.00232 0.00080
Al5 0.00229 -0.00186 0.00253
Al6 0.00019 0.00049 -0.00055
Ti1 0.00083 -0.00127 0.00082
Ti2 -0.06461 0.08360 -0.16215
Ti3 0.00178 0.00020 0.00059
Ti4 0.00109 0.00037 -0.00150
Ti5 -0.00007 -0.00231 -0.00098
Ti6 0.00201 -0.00089 0.00349
Cl1 -0.00110 -0.00155 -0.00051
Cl2 0.00050 -0.00037 0.00038
Cl3 0.00152 -0.00257 -0.01043
Cl4 0.00170 0.00048 -0.00081
Cl5 -0.00165 0.00006 -0.00127
Cl6 -0.00140 0.00019 -0.00085
Cl7 0.00025 0.00019 -0.00039
Cl8 0.00024 -0.00082 -0.00080
Cl9 -0.00039 -0.00195 -0.00095
Cl10 -0.00013 0.00038 0.00010
Cl11 -0.00075 0.00061 0.00034
Cl12 -0.00016 0.00055 -0.00054
Cl13 0.06806 -0.08958 0.17242
Cl14 -0.00094 0.00027 -0.00077
Cl15 0.00023 -0.00002 0.00066
Cl16 -0.00058 -0.00132 0.00098
Cl17 0.00022 0.00171 0.00116
Cl18 -0.00017 -0.00027 -0.00044
Cl19 -0.00066 0.00242 -0.00103
Cl20 0.00197 0.00125 -0.00008
Cl21 -0.00071 0.00045 0.00106
Cl22 0.00061 -0.00033 0.00025
Cl23 0.00044 -0.00068 0.00123
Cl24 -0.00178 -0.00079 0.00009
Cl25 -0.00176 0.00092 -0.00212
Cl26 -0.00003 0.00020 -0.00102
Cl27 -0.00055 -0.00142 -0.00072
Cl28 -0.00124 -0.00333 -0.00682
Cl29 -0.00016 -0.00114 -0.00060
Cl30 -0.00020 0.00091 -0.00117
Cl31 -0.00038 -0.00012 -0.00012
Cl32 -0.00008 0.00078 0.00000
Cl33 0.00028 0.00060 -0.00022
Cl34 -0.00040 0.00095 -0.00018
Cl35 0.00058 0.00149 0.00071
Cl36 -0.00130 -0.00186 -0.00011
Br1 -0.00046 0.00040 -0.00104
Br2 0.00010 0.00061 -0.00019
Br3 -0.01111 -0.00168 0.00389
Br4 0.00354 0.01042 0.00226
Br5 0.00040 -0.00026 0.00014
Br6 -0.00016 0.00012 0.00023
Br7 -0.00049 -0.00006 -0.00013
Br8 0.00028 0.00008 -0.00081

Cl14 moved by 0.01500 0.00000 0.00000; energy -82653.097119
Na1 -0.00090 -0.00108 0.00054
Na2 -0.00023 0.00027 -0.00029
Al1 -0.00113 0.00312 -0.00064
Al2 0.00135 0.00092 0.00178
Al3 -0.00030 -0.00036 0.00156
Al4 0.00123 0.00099 -0.00195
Al5 0.00011 0.00019 0.00332
Al6 -0.00026 0.00147 0.00124
Ti1 -0.00152 -0.00069 0.00145
Ti2 0.00031 -0.00078 0.00001
Ti3 0.14259 0.07617 -0.08804
Ti4 -0.00157 0.00175 -0.00031
Ti5 0.00299 0.00041 0.00023
Ti6 0.00278 -0.00150 -0.00049
Cl1 -0.00030 0.00003 -0.00024
Cl2 0.00088 -0.00076 -0.00076
Cl3 -0.00048 0.00042 0.00057
Cl4 -0.00010 0.00088 -0.00018
Cl5 -0.00145 -0.00044 -0.00078
Cl6 -0.00952 0.00273 -0.00757
Cl7 0.00018 0.00014 -0.00088
Cl8 0.00509 0.00722 0.00552
Cl9 0.00033 -0.00206 -0.00063
Cl10 0.00802 -0.00460 -0.00384
Cl11 0.00123 0.00091 0.00019
Cl12 0.00236 -0.00102 0.00229
Cl13 -0.00027 -0.00001 -0.00011
Cl14 -0.15250 -0.08064 0.08872
Cl15 0.00051 -0.00035 -0.00047
Cl16 0.00048 -0.00032 0.00006
Cl17 0.00104 0.00136 0.00135
Cl18 -0.00001 -0.00054 -0.00060
Cl19 0.00041 0.00049 -0.00018
Cl20 0.00036 0.00014 -0.00042
Cl21 0.00100 -0.00076 0.00294
Cl22 0.00089 -0.00083 -0.00002
Cl23 0.00038 -0.00138 0.00061
Cl24 -0.00153 -0.00063 0.00018
Cl25 -0.00153 0.00040 -0.00064
Cl26 -0.00006 0.00022 -0.00090
Cl27 -0.00016 -0.00060 0.00020
Cl28 0.00025 -0.00225 -0.00121
Cl29 -0.00112 -0.00032 0.00020
Cl30 0.00055 0.00069 -0.00006
Cl31 -0.00057 -0.00026 -0.00061
Cl32 -0.00070 -0.00100 0.00042
Cl33 0.00044 0.00002 -0.00119
Cl34 0.00001 0.00021 -0.00110
Cl35 0.00069 0.00188 0.00143
Cl36 -0.00089 -0.00163 -0.00025
Br1 0.00132 0.00143 -0.00098
Br2 0.00020 0.00069 -0.00017
Br3 -0.00033 0.00026 0.00065
Br4 -0.00036 0.00084 0.00066
Br5 0.00066 -0.00041 0.00065
Br6 -0.00188 -0.00002 -0.00027
Br7 0.00122 -0.00067 -0.00077
Br8 -0.00027 -0.00037 -0.00023

Cl14 moved by -0.01500 0.00000 0.00000; energy -82653.097178
Na1 0.00022 -0.00025 -0.00186
Na2 -0.00030 -0.00005 -0.00056
Al1 0.00261 0.00090 0.00041
Al2 0.00159 0.00055 0.00100
Al3 -0.00058 0.00011 -0.00042
Al4 0.00229 0.00058 -0.00203
Al5 0.00045 0.00040 0.00146
Al6 -0.00054 0.00070 -0.00073
Ti1 0.00203 0.00135 -0.00047
Ti2 -0.00067 0.00029 0.00056
Ti3 -0.13406 -0.07176 0.08171
Ti4 0.00202 -0.00115 0.00008
Ti5 -0.00309 -0.00023 -0.00013
Ti6 0.00130 0.00048 0.00102
Cl1 -0.00050 0.00009 -0.00002
Cl2 0.00073 -0.00049 0.00005
Cl3 -0.00010 -0.00013 -0.00041
Cl4 -0.00008 0.00060 0.00011
Cl5 -0.00161 -0.00046 -0.00037
Cl6 0.00685 -0.00297 0.00718
Cl7 0.00034 0.00032 -0.00001
Cl8 -0.00399 -0.00799 -0.00630
Cl9 -0.00106 -0.00208 -0.00057
Cl10 -0.00844 0.00559 0.00419
Cl11 -0.00171 0.00000 0.00060
Cl12 -0.00246 0.00172 -0.00255
Cl13 -0.00017 -0.00014 0.00017
Cl14 0.14508 0.07664 -0.08493
Cl15 0.00014 -0.00007 0.00010
Cl16 0.00037 -0.00019 0.00048
Cl17 -0.00069 0.00201 0.00178
Cl18 0.00006 -0.00058 -0.00033
Cl19 0.00025 0.00037 0.00027
Cl20 0.00024 0.00026 0.00030
Cl21 -0.00171 0.00019 -0.00237
Cl22 0.00042 0.00044 0.00041
Cl23 0.00054 -0.00079 0.00157
Cl24 -0.00174 -0.00068 0.00045
Cl25 -0.00135 0.00032 -0.00091
Cl26 0.00032 -0.00053 0.00035
Cl27 -0.00026 -0.00150 -0.00032
Cl28 0.00016 -0.00217 -0.00108
Cl29 -0.00012 -0.00134 -0.00023
Cl30 0.00026 0.00074 -0.00029
Cl31 -0.00008 -0.00071 0.00011
Cl32 -0.00023 0.00061 0.00018
Cl33 -0.00010 0.00051 -0.00006
Cl34 -0.00015 0.00044 -0.00038
Cl35 0.00007 0.00246 0.00156
Cl36 -0.00065 -0.00142 -0.00004
Br1 -0.00182 -0.00156 0.00021
Br2 -0.00029 -0.00091 -0.00018
Br3 0.00029 0.00031 0.00070
Br4 -0.00048 0.00035 0.00068
Br5 -0.00029 0.00036 -0.00084
Br6 0.00139 0.00018 0.00065
Br7 -0.00088 0.00057 0.00049
Br8 0.00005 -0.00033 -0.00043

Cl14 moved by -0.00051 0.01499 0.00000; energy -82653.097843
Na1 -0.00076 -0.00092 0.00021
Na2 -0.00022 0.00015 -0.00037
Al1 -0.00023 0.00285 -0.00045
Al2 0.00143 0.00078 0.00158
Al3 -0.00034 -0.00033 0.00118
Al4 0.00146 0.00080 -0.00194
Al5 0.00022 0.00028 0.00298
Al6 -0.00037 0.00142 0.00069
Ti1 -0.00033 -0.00014 0.00080
Ti2 -0.00004 -0.00070 0.00007
Ti3 0.07021 0.05996 -0.04732
Ti4 0.00043 0.00184 -0.00032
Ti5 0.00077 0.00098 0.00105
Ti6 0.00240 -0.00147 -0.00009
Cl1 -0.00036 0.00006 -0.00019
Cl2 0.00085 -0.00069 -0.00054
Cl3 -0.00042 0.00032 0.00039
Cl4 -0.00009 0.00086 -0.00011
Cl5 -0.00147 -0.00045 -0.00071
Cl6 -0.00101 0.00246 -0.00565
Cl7 0.00024 0.00014 -0.00065
Cl8 0.00481 0.00386 -0.00015
Cl9 -0.00006 -0.00215 -0.00066
Cl10 0.00047 -0.01030 0.00139
Cl11 0.00070 0.00160 -0.00028
Cl12 0.00011 -0.00010 0.00007
Cl13 -0.00024 -0.00005 -0.00003
Cl14 -0.07536 -0.05898 0.05059
Cl15 0.00029 -0.00021 -0.00016
Cl16 0.00044 -0.00027 0.00018
Cl17 0.00075 0.00144 0.00140
Cl18 -0.00001 -0.00056 -0.00055
Cl19 0.00037 0.00045 -0.00010
Cl20 0.00033 0.00017 -0.00027
Cl21 -0.00099 -0.00046 -0.00096
Cl22 0.00063 -0.00107 0.00010
Cl23 0.00040 -0.00133 0.00079
Cl24 -0.00157 -0.00063 0.00022
Cl25 -0.00152 0.00042 -0.00080
Cl26 0.00000 0.00009 -0.00067
Cl27 -0.00001 -0.00094 0.00019
Cl28 0.00023 -0.00221 -0.00118
Cl29 -0.00095 -0.00050 0.00012
Cl30 0.00047 0.00074 -0.00014
Cl31 -0.00051 -0.00027 -0.00069
Cl32 -0.00068 -0.00090 0.00035
Cl33 0.00027 0.00019 -0.00086
Cl34 -0.00003 0.00023 -0.00097
Cl35 0.00057 0.00199 0.00143
Cl36 -0.00082 -0.00157 -0.00019
Br1 0.00055 0.00084 -0.00084
Br2 0.00010 0.00038 -0.00017
Br3 -0.00011 0.00030 0.00068
Br4 -0.00034 0.00082 0.00068
Br5 0.00049 -0.00025 0.00028
Br6 -0.00089 0.00010 0.00010
Br7 -0.00029 0.00122 0.00085
Br8 -0.00009 -0.00032 -0.00034

Cl14 moved by 0.00051 -0.01499 0.00000; energy -82653.097834
Na1 0.00008 -0.00040 -0.00154
Na2 -0.00031 0.00008 -0.00047
Al1 0.00171 0.00118 0.00019
Al2 0.00152 0.00068 0.00121
Al3 -0.00054 0.00008 -0.00005
Al4 0.00206 0.00077 -0.00204
Al5 0.00033 0.00032 0.00178
Al6 -0.00042 0.00074 -0.00019
Ti1 0.00088 0.00079 0.00019
Ti2 -0.00033 0.00022 0.00050
Ti3 -0.06551 -0.06015 0.04495
Ti4 0.00000 -0.00121 0.00011
Ti5 -0.00086 -0.00086 -0.00104
Ti6 0.00169 0.00051 0.00063
Cl1 -0.00044 0.00006 -0.00007
Cl2 0.00076 -0.00056 -0.00016
Cl3 -0.00016 -0.00003 -0.00022
Cl4 -0.00009 0.00061 0.00005
Cl5 -0.00159 -0.00046 -0.00043
Cl6 -0.00140 -0.00268 0.00529
Cl7 0.00028 0.00034 -0.00025
Cl8 -0.00368 -0.00468 -0.00076
Cl9 -0.00066 -0.00199 -0.00053
Cl10 -0.00102 0.01126 -0.00094
Cl11 -0.00124 -0.00075 0.00112
Cl12 -0.00013 0.00076 -0.00024
Cl13 -0.00020 -0.00011 0.00009
Cl14 0.07154 0.05962 -0.05086
Cl15 0.00037 -0.00022 -0.00022
Cl16 0.00040 -0.00024 0.00036
Cl17 -0.00039 0.00192 0.00174
Cl18 0.00006 -0.00056 -0.00038
Cl19 0.00029 0.00041 0.00020
Cl20 0.00027 0.00023 0.00015
Cl21 0.00023 -0.00005 0.00156
Cl22 0.00070 0.00068 0.00027
Cl23 0.00052 -0.00084 0.00139
Cl24 -0.00170 -0.00068 0.00041
Cl25 -0.00136 0.00030 -0.00075
Cl26 0.00026 -0.00041 0.00013
Cl27 -0.00042 -0.00118 -0.00032
Cl28 0.00018 -0.00221 -0.00111
Cl29 -0.00028 -0.00118 -0.00016
Cl30 0.00034 0.00069 -0.00022
Cl31 -0.00014 -0.00070 0.00020
Cl32 -0.00025 0.00053 0.00025
Cl33 0.00008 0.00034 -0.00039
Cl34 -0.00011 0.00042 -0.00050
Cl35 0.00019 0.00235 0.00155
Cl36 -0.00072 -0.00147 -0.00010
Br1 -0.00101 -0.00093 0.00007
Br2 -0.00020 -0.00061 -0.00018
Br3 0.00006 0.00027 0.00067
Br4 -0.00050 0.00036 0.00066
Br5 -0.00011 0.00021 -0.00047
Br6 0.00038 0.00006 0.00029
Br7 0.00063 -0.00127 -0.00110
Br8 -0.00014 -0.00039 -0.00031

Cl14 moved by -0.00116 -0.00156 0.01487; energy -82653.097487
Na1 0.00030 -0.00023 -0.00200
Na2 -0.00024 -0.00008 -0.00057
Al1 0.00223 0.00131 0.00006
Al2 0.00151 0.00054 0.00091
Al3 -0.00058 0.00007 -0.00051
Al4 0.00217 0.00057 -0.00203
Al5 0.00035 0.00038 0.00131
Al6 -0.00058 0.00085 -0.00102
Ti1 0.00129 0.00123 -0.00034
Ti2 -0.00054 0.00029 0.00050
Ti3 -0.09640 -0.05887 0.08378
Ti4 0.00167 -0.00099 0.00023
Ti5 -0.00106 -0.00110 -0.00177
Ti6 0.00158 0.00033 0.00114
Cl1 -0.00047 0.00008 0.00000
Cl2 0.00072 -0.00050 0.00014
Cl3 -0.00012 -0.00010 -0.00038
Cl4 -0.00008 0.00062 0.00013
Cl5 -0.00163 -0.00053 -0.00027
Cl6 -0.00263 -0.00495 0.00751
Cl7 0.00038 0.00025 0.00007
Cl8 0.00005 -0.00602 -0.01081
Cl9 -0.00079 -0.00203 -0.00041
Cl10 -0.00612 0.00646 0.00231
Cl11 -0.00134 -0.00063 0.00109
Cl12 0.00013 0.00053 0.00021
Cl13 -0.00017 -0.00014 0.00019
Cl14 0.10256 0.06481 -0.08882
Cl15 0.00017 -0.00008 0.00007
Cl16 0.00037 -0.00018 0.00050
Cl17 -0.00055 0.00181 0.00171
Cl18 0.00008 -0.00057 -0.00031
Cl19 0.00027 0.00038 0.00030
Cl20 0.00023 0.00028 0.00033
Cl21 0.00099 -0.00038 0.00264
Cl22 0.00063 0.00044 0.00035
Cl23 0.00054 -0.00085 0.00161
Cl24 -0.00170 -0.00069 0.00045
Cl25 -0.00142 0.00038 -0.00102
Cl26 0.00034 -0.00055 0.00039
Cl27 -0.00036 -0.00139 -0.00035
Cl28 0.00018 -0.00217 -0.00108
Cl29 -0.00021 -0.00125 -0.00021
Cl30 0.00029 0.00074 -0.00028
Cl31 -0.00001 -0.00085 0.00052
Cl32 -0.00020 0.00080 0.00014
Cl33 0.00004 0.00041 -0.00024
Cl34 -0.00014 0.00046 -0.00032
Cl35 0.00011 0.00244 0.00155
Cl36 -0.00062 -0.00141 -0.00003
Br1 -0.00036 -0.00068 0.00018
Br2 -0.00026 -0.00082 -0.00017
Br3 0.00019 0.00031 0.00069
Br4 -0.00051 0.00033 0.00066
Br5 -0.00024 0.00036 -0.00077
Br6 0.00055 -0.00002 0.00190
Br7 -0.00073 0.00088 0.00050
Br8 0.00003 -0.00033 -0.00041

Cl14 moved by 0.00116 0.00156 -0.01487; energy -82653.097495
Na1 -0.00098 -0.00109 0.00068
Na2 -0.00029 0.00030 -0.00028
Al1 -0.00078 0.00276 -0.00036
Al2 0.00143 0.00093 0.00186
Al3 -0.00030 -0.00032 0.00163
Al4 0.00135 0.00099 -0.00196
Al5 0.00020 0.00022 0.00343
Al6 -0.00021 0.00133 0.00150
Ti1 -0.00074 -0.00058 0.00134
Ti2 0.00017 -0.00078 0.00006
Ti3 0.10380 0.06125 -0.08650
Ti4 -0.00118 0.00159 -0.00044
Ti5 0.00095 0.00124 0.00177
Ti6 0.00251 -0.00132 -0.00059
Cl1 -0.00033 0.00004 -0.00025
Cl2 0.00089 -0.00075 -0.00084
Cl3 -0.00046 0.00040 0.00054
Cl4 -0.00010 0.00086 -0.00019
Cl5 -0.00143 -0.00038 -0.00086
Cl6 0.00027 0.00486 -0.00800
Cl7 0.00014 0.00022 -0.00096
Cl8 0.00095 0.00522 0.01009
Cl9 0.00008 -0.00211 -0.00077
Cl10 0.00557 -0.00547 -0.00188
Cl11 0.00081 0.00150 -0.00027
Cl12 -0.00016 0.00012 -0.00037
Cl13 -0.00027 -0.00001 -0.00013
Cl14 -0.10905 -0.06692 0.08877
Cl15 0.00047 -0.00034 -0.00044
Cl16 0.00047 -0.00033 0.00004
Cl17 0.00092 0.00154 0.00143
Cl18 -0.00003 -0.00056 -0.00062
Cl19 0.00039 0.00048 -0.00020
Cl20 0.00036 0.00013 -0.00044
Cl21 -0.00170 -0.00016 -0.00203
Cl22 0.00069 -0.00083 0.00003
Cl23 0.00039 -0.00133 0.00058
Cl24 -0.00156 -0.00062 0.00018
Cl25 -0.00147 0.00034 -0.00054
Cl26 -0.00008 0.00023 -0.00093
Cl27 -0.00006 -0.00073 0.00022
Cl28 0.00023 -0.00225 -0.00121
Cl29 -0.00102 -0.00042 0.00017
Cl30 0.00052 0.00069 -0.00007
Cl31 -0.00063 -0.00013 -0.00099
Cl32 -0.00073 -0.00116 0.00046
Cl33 0.00031 0.00011 -0.00101
Cl34 -0.00001 0.00019 -0.00114
Cl35 0.00066 0.00191 0.00144
Cl36 -0.00092 -0.00164 -0.00026
Br1 -0.00008 0.00061 -0.00097
Br2 0.00016 0.00059 -0.00018
Br3 -0.00024 0.00026 0.00066
Br4 -0.00034 0.00086 0.00068
Br5 0.00060 -0.00040 0.00057
Br6 -0.00105 0.00017 -0.00142
Br7 0.00103 -0.00096 -0.00078
Br8 -0.00024 -0.00038 -0.00025

Cl15 moved by 0.01500 0.00000 0.00000; energy -82653.097952
Na1 -0.00034 -0.00075 -0.00038
Na2 -0.00027 0.00015 -0.00021
Al1 0.00059 0.00202 0.00067
Al2 0.00122 0.00114 0.00225
Al3 0.00048 -0.00036 0.00113
Al4 0.00180 0.00066 -0.00134
Al5 0.00009 -0.00080 0.00357
Al6 -0.00024 0.00113 0.00050
Ti1 0.00025 0.00102 0.00025
Ti2 -0.00099 0.00025 0.00026
Ti3 0.00132 0.00039 0.00000
Ti4 0.04015 -0.03351 -0.05745
Ti5 -0.00064 -0.00147 -0.00072
Ti6 0.00186 -0.00088 0.00035
Cl1 -0.00026 0.00000 -0.00027
Cl2 0.00079 -0.00069 -0.00042
Cl3 0.00129 -0.00057 0.00023
Cl4 -0.00024 0.00067 -0.00020
Cl5 -0.00143 -0.00019 -0.00099
Cl6 -0.00129 -0.00002 -0.00046
Cl7 0.00022 0.00025 -0.00060
Cl8 0.00051 -0.00073 -0.00074
Cl9 -0.00040 -0.00213 -0.00082
Cl10 -0.00012 0.00033 0.00014
Cl11 -0.00027 0.00043 0.00045
Cl12 -0.00007 0.00037 -0.00038
Cl13 0.00077 -0.00061 0.00014
Cl14 -0.00089 0.00017 -0.00077
Cl15 -0.04188 0.03560 0.06046
Cl16 0.00070 -0.00052 -0.00023
Cl17 0.00021 0.00158 0.00128
Cl18 -0.00026 -0.00033 -0.00065
Cl19 0.00049 0.00054 -0.00009
Cl20 0.00022 0.00037 -0.00003
Cl21 -0.00063 -0.00006 0.00090
Cl22 -0.00276 -0.00475 0.00325
Cl23 0.00042 -0.00110 0.00102
Cl24 -0.00157 -0.00053 -0.00003
Cl25 -0.00151 0.00047 -0.00101
Cl26 -0.00004 -0.00001 -0.00054
Cl27 -0.00011 -0.00092 0.00006
Cl28 0.00015 -0.00226 -0.00135
Cl29 -0.00071 -0.00074 0.00002
Cl30 0.00029 0.00090 -0.00047
Cl31 -0.00033 -0.00049 -0.00026
Cl32 0.00138 0.00242 0.00035
Cl33 0.00020 0.00014 -0.00061
Cl34 -0.00028 0.00087 -0.00085
Cl35 0.00041 0.00214 0.00136
Cl36 -0.00087 -0.00170 -0.00026
Br1 -0.00011 -0.00028 -0.00010
Br2 -0.00015 -0.00038 -0.00028
Br3 0.00190 0.00112 0.00063
Br4 -0.00047 0.00037 0.00069
Br5 -0.00323 0.00430 -0.00181
Br6 0.00036 0.00018 0.00021
Br7 0.00409 -0.00286 -0.00549
Br8 0.00010 -0.00034 -0.00039

Cl15 moved by -0.01500 0.00000 0.00000; energy -82653.097939
Na1 -0.00033 -0.00057 -0.00094
Na2 -0.00026 0.00007 -0.00064
Al1 0.00089 0.00201 -0.00093
Al2 0.00173 0.00032 0.00052
Al3 -0.00137 0.00012 0.00003
Al4 0.00172 0.00091 -0.00265
Al5 0.00046 0.00143 0.00118
Al6 -0.00055 0.00104 0.00000
Ti1 0.00028 -0.00038 0.00076
Ti2 0.00067 -0.00075 0.00029
Ti3 0.00184 -0.00040 -0.00138
Ti4 -0.04027 0.03376 0.05661
Ti5 0.00056 0.00164 0.00073
Ti6 0.00222 -0.00010 0.00019
Cl1 -0.00055 0.00012 0.00001
Cl2 0.00082 -0.00056 -0.00029
Cl3 -0.00194 0.00090 -0.00008
Cl4 0.00006 0.00081 0.00014
Cl5 -0.00163 -0.00072 -0.00014
Cl6 -0.00119 -0.00021 0.00012
Cl7 0.00030 0.00022 -0.00029
Cl8 0.00054 -0.00011 -0.00010
Cl9 -0.00032 -0.00201 -0.00038
Cl10 -0.00045 0.00069 0.00030
Cl11 -0.00024 0.00049 0.00035
Cl12 0.00004 0.00030 0.00021
Cl13 -0.00126 0.00048 -0.00008
Cl14 -0.00127 0.00023 -0.00049
Cl15 0.04311 -0.03561 -0.06008
Cl16 0.00014 0.00002 0.00077
Cl17 0.00015 0.00179 0.00186
Cl18 0.00032 -0.00080 -0.00029
Cl19 0.00016 0.00032 0.00019
Cl20 0.00039 0.00003 -0.00010
Cl21 -0.00012 -0.00046 -0.00033
Cl22 0.00410 0.00437 -0.00284
Cl23 0.00051 -0.00107 0.00116
Cl24 -0.00170 -0.00079 0.00067
Cl25 -0.00138 0.00025 -0.00055
Cl26 0.00031 -0.00031 -0.00001
Cl27 -0.00031 -0.00120 -0.00019
Cl28 0.00026 -0.00215 -0.00094
Cl29 -0.00052 -0.00094 -0.00006
Cl30 0.00052 0.00053 0.00012
Cl31 -0.00031 -0.00048 -0.00022
Cl32 -0.00238 -0.00289 0.00025
Cl33 0.00015 0.00038 -0.00065
Cl34 0.00015 -0.00023 -0.00063
Cl35 0.00035 0.00220 0.00163
Cl36 -0.00067 -0.00134 -0.00003
Br1 -0.00032 0.00021 -0.00070
Br2 0.00005 0.00015 -0.00006
Br3 -0.00193 -0.00051 0.00072
Br4 -0.00037 0.00082 0.00065
Br5 0.00362 -0.00432 0.00165
Br6 -0.00088 -0.00002 0.00019
Br7 -0.00367 0.00266 0.00502
Br8 -0.00032 -0.00038 -0.00026

Cl15 moved by -0.00051 0.01499 0.00000; energy -82653.097735
Na1 -0.00035 -0.00049 -0.00104
Na2 -0.00026 0.00001 -0.00073
Al1 0.00089 0.00202 -0.00117
Al2 0.00174 0.00008 0.00022
Al3 -0.00159 0.00027 -0.00046
Al4 0.00167 0.00093 -0.00288
Al5 0.00036 0.00249 0.00132
Al6 -0.00058 0.00082 -0.00011
Ti1 -0.00013 -0.00200 0.00068
Ti2 -0.00022 -0.00072 0.00137
Ti3 0.00172 -0.00069 -0.00177
Ti4 -0.03457 0.06583 0.08099
Ti5 0.00030 0.00017 0.00088
Ti6 0.00209 0.00003 0.00031
Cl1 -0.00058 0.00017 0.00007
Cl2 0.00080 -0.00047 -0.00023
Cl3 -0.00107 0.00011 -0.00092
Cl4 0.00004 0.00079 0.00017
Cl5 -0.00164 -0.00082 -0.00012
Cl6 -0.00114 -0.00026 0.00027
Cl7 0.00030 0.00026 -0.00024
Cl8 0.00063 0.00008 0.00000
Cl9 -0.00031 -0.00200 -0.00032
Cl10 -0.00054 0.00078 0.00036
Cl11 0.00003 0.00050 0.00033
Cl12 0.00006 0.00030 0.00030
Cl13 -0.00103 0.00041 -0.00016
Cl14 -0.00123 0.00021 -0.00051
Cl15 0.03687 -0.06904 -0.08465
Cl16 0.00013 0.00062 0.00122
Cl17 0.00016 0.00180 0.00193
Cl18 0.00031 -0.00107 -0.00012
Cl19 0.00014 0.00012 0.00031
Cl20 0.00067 -0.00010 0.00006
Cl21 -0.00016 -0.00022 0.00003
Cl22 0.00010 0.00526 0.00385
Cl23 0.00052 -0.00099 0.00115
Cl24 -0.00171 -0.00081 0.00076
Cl25 -0.00137 0.00024 -0.00052
Cl26 0.00037 -0.00040 0.00015
Cl27 -0.00034 -0.00125 -0.00024
Cl28 0.00030 -0.00212 -0.00084
Cl29 -0.00039 -0.00106 -0.00012
Cl30 0.00057 0.00047 0.00022
Cl31 -0.00049 -0.00026 -0.00064
Cl32 0.00042 0.00022 0.00012
Cl33 0.00001 0.00059 -0.00032
Cl34 0.00021 0.00094 -0.00191
Cl35 0.00034 0.00222 0.00167
Cl36 -0.00061 -0.00119 0.00004
Br1 -0.00046 0.00060 -0.00109
Br2 0.00047 0.00266 -0.00064
Br3 0.00152 0.00062 0.00057
Br4 -0.00021 0.00121 0.00063
Br5 0.00467 -0.00659 0.00271
Br6 -0.00063 0.00002 0.00020
Br7 -0.00654 -0.00097 -0.00101
Br8 -0.00036 -0.00038 -0.00015

Cl15 moved by 0.00051 -0.01499 0.00000; energy -82653.097739
Na1 -0.00033 -0.00084 -0.00029
Na2 -0.00027 0.00021 -0.00011
Al1 0.00058 0.00201 0.00092
Al2 0.00121 0.00137 0.00254
Al3 0.00071 -0.00050 0.00160
Al4 0.00186 0.00065 -0.00110
Al5 0.00019 -0.00186 0.00350
Al6 -0.00021 0.00134 0.00061
Ti1 0.00064 0.00260 0.00031
Ti2 -0.00014 0.00023 -0.00080
Ti3 0.00143 0.00067 0.00039
Ti4 0.03614 -0.06560 -0.08386
Ti5 -0.00039 -0.00008 -0.00088
Ti6 0.00199 -0.00102 0.00023
Cl1 -0.00023 -0.00005 -0.00032
Cl2 0.00081 -0.00078 -0.00048
Cl3 0.00047 0.00018 0.00106
Cl4 -0.00022 0.00068 -0.00024
Cl5 -0.00142 -0.00008 -0.00104
Cl6 -0.00133 0.00003 -0.00061
Cl7 0.00022 0.00021 -0.00065
Cl8 0.00042 -0.00092 -0.00083
Cl9 -0.00041 -0.00214 -0.00088
Cl10 -0.00003 0.00024 0.00009
Cl11 -0.00052 0.00042 0.00046
Cl12 -0.00009 0.00037 -0.00048
Cl13 0.00057 -0.00056 0.00023
Cl14 -0.00093 0.00020 -0.00075
Cl15 -0.03729 0.06897 0.08702
Cl16 0.00071 -0.00109 -0.00064
Cl17 0.00021 0.00157 0.00121
Cl18 -0.00026 -0.00007 -0.00083
Cl19 0.00052 0.00074 -0.00023
Cl20 -0.00007 0.00049 -0.00019
Cl21 -0.00060 -0.00029 0.00057
Cl22 0.00128 -0.00577 -0.00364
Cl23 0.00041 -0.00117 0.00102
Cl24 -0.00156 -0.00050 -0.00013
Cl25 -0.00152 0.00048 -0.00105
Cl26 -0.00011 0.00008 -0.00070
Cl27 -0.00008 -0.00087 0.00011
Cl28 0.00011 -0.00230 -0.00145
Cl29 -0.00084 -0.00062 0.00008
Cl30 0.00024 0.00096 -0.00057
Cl31 -0.00016 -0.00071 0.00014
Cl32 -0.00135 -0.00057 0.00048
Cl33 0.00033 -0.00006 -0.00092
Cl34 -0.00034 -0.00034 0.00044
Cl35 0.00042 0.00212 0.00131
Cl36 -0.00093 -0.00185 -0.00033
Br1 0.00002 -0.00066 0.00029
Br2 -0.00055 -0.00278 0.00025
Br3 -0.00153 -0.00003 0.00078
Br4 -0.00063 -0.00001 0.00071
Br5 -0.00435 0.00659 -0.00289
Br6 0.00012 0.00014 0.00020
Br7 0.00684 0.00089 0.00076
Br8 0.00013 -0.00033 -0.00050

Cl15 moved by -0.00116 -0.00156 0.01487; energy -82653.097171
Na1 -0.00038 -0.00037 -0.00143
Na2 -0.00027 -0.00003 -0.00098
Al1 0.00120 0.00204 -0.00231
Al2 0.00207 -0.00015 -0.00051
Al3 -0.00224 -0.00012 -0.00160
Al4 0.00165 0.00101 -0.00367
Al5 0.00111 0.00235 -0.00104
Al6 -0.00080 0.00110 -0.00032
Ti1 0.00035 -0.00122 0.00137
Ti2 0.00081 -0.00110 0.00286
Ti3 0.00179 -0.00102 -0.00242
Ti4 -0.05378 0.07236 0.14239
Ti5 0.00053 0.00148 0.00177
Ti6 0.00232 0.00041 -0.00015
Cl1 -0.00074 0.00021 0.00019
Cl2 0.00085 -0.00049 -0.00025
Cl3 -0.00021 -0.00068 -0.00088
Cl4 0.00017 0.00105 0.00033
Cl5 -0.00181 -0.00113 0.00068
Cl6 -0.00107 -0.00038 0.00059
Cl7 0.00037 0.00018 -0.00006
Cl8 0.00069 0.00034 0.00024
Cl9 -0.00028 -0.00195 -0.00004
Cl10 -0.00067 0.00092 0.00041
Cl11 -0.00031 0.00053 0.00031
Cl12 0.00012 0.00027 0.00070
Cl13 -0.00176 0.00099 -0.00080
Cl14 -0.00136 0.00022 -0.00040
Cl15 0.05808 -0.07643 -0.14932
Cl16 -0.00011 0.00056 0.00154
Cl17 0.00015 0.00195 0.00234
Cl18 0.00066 -0.00106 0.00166
Cl19 -0.00018 0.00017 0.00049
Cl20 0.00108 -0.00009 0.00061
Cl21 0.00020 -0.00047 -0.00067
Cl22 0.00584 0.00973 -0.00351
Cl23 0.00058 -0.00113 0.00123
Cl24 -0.00180 -0.00097 0.00112
Cl25 -0.00127 0.00009 -0.00016
Cl26 0.00052 -0.00051 0.00058
Cl27 -0.00041 -0.00134 -0.00029
Cl28 0.00036 -0.00204 -0.00061
Cl29 -0.00043 -0.00104 -0.00012
Cl30 0.00069 0.00033 0.00052
Cl31 -0.00052 -0.00024 -0.00070
Cl32 -0.00102 -0.00179 -0.00001
Cl33 0.00022 0.00045 -0.00081
Cl34 -0.00008 -0.00237 0.00121
Cl35 0.00030 0.00227 0.00185
Cl36 -0.00056 -0.00114 0.00011
Br1 -0.00046 0.00055 -0.00108
Br2 0.00019 -0.00004 0.00052
Br3 -0.00008 -0.00025 0.00054
Br4 -0.00028 0.00132 0.00061
Br5 0.00140 -0.00189 0.00913
Br6 -0.00101 0.00011 0.00018
Br7 -0.01005 -0.00114 -0.00187
Br8 -0.00053 -0.00044 -0.00007

Cl15 moved by 0.00116 0.00156 -0.01487; energy -82653.097147
Na1 -0.00030 -0.00095 0.00010
Na2 -0.00026 0.00025 0.00013
Al1 0.00028 0.00200 0.00206
Al2 0.00088 0.00162 0.00329
Al3 0.00133 -0.00013 0.00273
Al4 0.00187 0.00055 -0.00033
Al5 -0.00054 -0.00172 0.00576
Al6 0.00001 0.00108 0.00083
Ti1 0.00020 0.00192 -0.00035
Ti2 -0.00116 0.00062 -0.00221
Ti3 0.00136 0.00101 0.00104
Ti4 0.05757 -0.07682 -0.14886
Ti5 -0.00061 -0.00135 -0.00176
Ti6 0.00176 -0.00140 0.00067
Cl1 -0.00007 -0.00009 -0.00045
Cl2 0.00076 -0.00076 -0.00046
Cl3 -0.00033 0.00094 0.00102
Cl4 -0.00034 0.00044 -0.00039
Cl5 -0.00126 0.00022 -0.00182
Cl6 -0.00140 0.00015 -0.00093
Cl7 0.00015 0.00028 -0.00084
Cl8 0.00035 -0.00118 -0.00107
Cl9 -0.00044 -0.00219 -0.00115
Cl10 0.00010 0.00010 0.00003
Cl11 -0.00021 0.00038 0.00048
Cl12 -0.00015 0.00040 -0.00088
Cl13 0.00128 -0.00112 0.00083
Cl14 -0.00080 0.00017 -0.00086
Cl15 -0.06074 0.08118 0.15512
Cl16 0.00095 -0.00106 -0.00099
Cl17 0.00021 0.00142 0.00080
Cl18 -0.00058 -0.00007 -0.00249
Cl19 0.00082 0.00069 -0.00039
Cl20 -0.00046 0.00049 -0.00072
Cl21 -0.00095 -0.00005 0.00126
Cl22 -0.00464 -0.01023 0.00400
Cl23 0.00034 -0.00105 0.00095
Cl24 -0.00147 -0.00035 -0.00049
Cl25 -0.00161 0.00063 -0.00139
Cl26 -0.00025 0.00018 -0.00112
Cl27 -0.00001 -0.00078 0.00017
Cl28 0.00005 -0.00237 -0.00168
Cl29 -0.00081 -0.00063 0.00009
Cl30 0.00011 0.00110 -0.00086
Cl31 -0.00013 -0.00073 0.00021
Cl32 0.00011 0.00143 0.00061
Cl33 0.00014 0.00007 -0.00046
Cl34 -0.00006 0.00294 -0.00265
Cl35 0.00046 0.00207 0.00114
Cl36 -0.00099 -0.00191 -0.00040
Br1 0.00003 -0.00062 0.00030
Br2 -0.00031 -0.00021 -0.00089
Br3 0.00000 0.00082 0.00081
Br4 -0.00057 -0.00014 0.00073
Br5 -0.00101 0.00183 -0.00956
Br6 0.00049 0.00006 0.00022
Br7 0.01045 0.00110 0.00166
Br8 0.00030 -0.00028 -0.00058

Cl16 moved by 0.01500 0.00000 0.00000; energy -82653.097863
Na1 -0.00050 -0.00052 -0.00069
Na2 -0.00153 -0.00083 0.00019
Al1 0.00127 0.00240 0.00018
Al2 0.04192 -0.03802 -0.06117
Al3 -0.00040 0.00127 0.00044
Al4 0.00248 0.00047 -0.00120
Al5 0.00070 0.00080 0.00227
Al6 -0.00015 -0.00012 -0.00143
Ti1 -0.00002 -0.00047 0.00113
Ti2 -0.00067 -0.00058 -0.00077
Ti3 0.00143 0.00010 -0.00054
Ti4 -0.00008 0.00061 0.00056
Ti5 -0.00037 0.00028 -0.00036
Ti6 0.00188 -0.00059 0.00044
Cl1 0.00858 -0.00492 -0.00822
Cl2 0.00365 0.00173 0.00052
Cl3 -0.00046 0.00030 0.00033
Cl4 0.00268 -0.00101 0.00175
Cl5 -0.00169 -0.00063 -0.00039
Cl6 -0.00123 -0.00012 -0.00018
Cl7 0.00057 0.00015 -0.00012
Cl8 0.00051 -0.00047 -0.00046
Cl9 -0.00062 -0.00240 -0.00086
Cl10 -0.00019 0.00043 0.00018
Cl11 -0.00002 0.00046 0.00039
Cl12 -0.00011 0.00030 -0.00018
Cl13 0.00231 0.00089 0.00134
Cl14 -0.00102 0.00022 -0.00067
Cl15 0.00060 -0.00049 -0.00073
Cl16 -0.05407 0.04228 0.06770
Cl17 0.00017 0.00153 0.00146
Cl18 -0.00013 -0.00096 -0.00050
Cl19 0.00015 0.00037 0.00010
Cl20 0.00040 0.00001 -0.00021
Cl21 -0.00041 -0.00024 0.00034
Cl22 0.00063 -0.00032 0.00018
Cl23 0.00034 -0.00105 0.00124
Cl24 -0.00433 -0.00120 0.00018
Cl25 -0.00144 0.00042 -0.00088
Cl26 0.00020 -0.00046 -0.00002
Cl27 -0.00019 -0.00105 -0.00008
Cl28 0.00017 -0.00190 -0.00137
Cl29 -0.00057 -0.00084 -0.00005
Cl30 0.00027 0.00079 -0.00029
Cl31 -0.00015 -0.00061 0.00008
Cl32 -0.00047 -0.00026 0.00030
Cl33 0.00005 0.00051 -0.00075
Cl34 -0.00012 0.00025 -0.00071
Cl35 0.00014 0.00237 0.00118
Cl36 -0.00331 -0.00012 0.00052
Br1 -0.00030 0.00014 -0.00064
Br2 0.00009 0.00028 -0.00036
Br3 0.00197 -0.00006 0.00005
Br4 0.00086 0.00103 0.00132
Br5 0.00012 0.00006 -0.00026
Br6 -0.00005 0.00008 0.00020
Br7 0.00036 -0.00003 -0.00014
Br8 -0.00004 -0.00031 -0.00037

Cl16 moved by -0.01500 0.00000 0.00000; energy -82653.097853
Na1 -0.00018 -0.00081 -0.00063
Na2 0.00100 0.00105 -0.00104
Al1 0.00020 0.00164 -0.00043
Al2 -0.03830 0.04012 0.06496
Al3 -0.00047 -0.00149 0.00069
Al4 0.00100 0.00107 -0.00277
Al5 -0.00014 -0.00020 0.00249
Al6 -0.00058 0.00229 0.00191
Ti1 0.00055 0.00108 -0.00012
Ti2 0.00026 0.00008 0.00130
Ti3 0.00172 -0.00011 -0.00083
Ti4 0.00055 0.00002 -0.00077
Ti5 0.00029 -0.00014 0.00037
Ti6 0.00221 -0.00040 0.00010
Cl1 -0.00953 0.00515 0.00811
Cl2 -0.00196 -0.00290 -0.00120
Cl3 -0.00012 0.00000 -0.00017
Cl4 -0.00277 0.00242 -0.00175
Cl5 -0.00137 -0.00027 -0.00075
Cl6 -0.00125 -0.00010 -0.00016
Cl7 -0.00006 0.00032 -0.00077
Cl8 0.00053 -0.00038 -0.00038
Cl9 -0.00010 -0.00174 -0.00034
Cl10 -0.00037 0.00059 0.00026
Cl11 -0.00049 0.00045 0.00040
Cl12 0.00008 0.00037 0.00000
Cl13 -0.00283 -0.00110 -0.00128
Cl14 -0.00113 0.00018 -0.00059
Cl15 0.00005 0.00006 0.00035
Cl16 0.05428 -0.04342 -0.06817
Cl17 0.00020 0.00184 0.00168
Cl18 0.00018 -0.00016 -0.00043
Cl19 0.00051 0.00048 -0.00001
Cl20 0.00020 0.00040 0.00009
Cl21 -0.00035 -0.00028 0.00024
Cl22 0.00069 -0.00009 0.00020
Cl23 0.00057 -0.00113 0.00094
Cl24 0.00109 -0.00011 0.00035
Cl25 -0.00144 0.00031 -0.00069
Cl26 0.00006 0.00013 -0.00052
Cl27 -0.00024 -0.00107 -0.00005
Cl28 0.00025 -0.00251 -0.00092
Cl29 -0.00067 -0.00083 0.00001
Cl30 0.00054 0.00065 -0.00007
Cl31 -0.00050 -0.00037 -0.00057
Cl32 -0.00045 -0.00012 0.00030
Cl33 0.00030 0.00001 -0.00049
Cl34 -0.00002 0.00040 -0.00075
Cl35 0.00063 0.00197 0.00181
Cl36 0.00173 -0.00299 -0.00085
Br1 -0.00014 -0.00020 -0.00015
Br2 -0.00018 -0.00049 0.00000
Br3 -0.00196 0.00061 0.00126
Br4 -0.00175 0.00018 0.00000
Br5 0.00025 -0.00010 0.00006
Br6 -0.00047 0.00008 0.00020
Br7 -0.00003 -0.00006 -0.00014
Br8 -0.00019 -0.00041 -0.00028

Cl16 moved by -0.00051 0.01499 0.00000; energy -82653.097665
Na1 -0.00037 -0.00118 -0.00077
Na2 0.00026 0.00123 -0.00073
Al1 0.00060 0.00113 -0.00084
Al2 -0.04014 0.06603 0.08956
Al3 0.00055 -0.00132 0.00108
Al4 0.00208 0.00172 -0.00191
Al5 -0.00019 -0.00209 0.00242
Al6 -0.00619 0.00076 0.00047
Ti1 0.00006 0.00291 0.00101
Ti2 -0.00016 0.00155 -0.00122
Ti3 0.00157 -0.00025 -0.00122
Ti4 0.00044 -0.00037 -0.00091
Ti5 -0.00003 -0.00062 0.00081
Ti6 0.00212 -0.00023 -0.00014
Cl1 -0.00554 -0.00087 0.00395
Cl2 0.00311 -0.00017 -0.00104
Cl3 -0.00045 0.00035 0.00050
Cl4 -0.00187 0.00125 -0.00123
Cl5 -0.00148 0.00022 -0.00100
Cl6 -0.00118 -0.00017 0.00005
Cl7 0.00096 -0.00017 0.00011
Cl8 0.00062 -0.00023 -0.00025
Cl9 -0.00033 -0.00164 -0.00026
Cl10 -0.00039 0.00063 0.00030
Cl11 -0.00023 0.00039 0.00046
Cl12 0.00001 0.00047 0.00013
Cl13 0.00211 0.00024 0.00126
Cl14 -0.00115 0.00018 -0.00056
Cl15 0.00005 0.00062 0.00070
Cl16 0.04581 -0.07818 -0.09614
Cl17 0.00009 0.00199 0.00173
Cl18 0.00011 0.00141 -0.00073
Cl19 0.00047 0.00074 -0.00005
Cl20 0.00015 0.00056 0.00002
Cl21 -0.00030 -0.00037 0.00013
Cl22 0.00077 0.00017 0.00019
Cl23 0.00141 -0.00009 0.00110
Cl24 -0.00219 -0.00307 -0.00046
Cl25 -0.00139 0.00022 -0.00055
Cl26 -0.00009 0.00023 -0.00064
Cl27 -0.00021 -0.00108 -0.00003
Cl28 0.00007 -0.00268 -0.00134
Cl29 -0.00064 -0.00085 0.00002
Cl30 0.00039 0.00047 -0.00001
Cl31 -0.00052 -0.00021 -0.00084
Cl32 -0.00034 0.00026 0.00027
Cl33 0.00077 0.00087 -0.00300
Cl34 -0.00015 0.00094 -0.00059
Cl35 0.00050 0.00184 0.00164
Cl36 0.00295 0.00862 0.00750
Br1 -0.00015 -0.00021 -0.00028
Br2 -0.00039 -0.00116 0.00012
Br3 -0.00082 0.00026 0.00083
Br4 -0.00102 -0.00051 0.00045
Br5 0.00025 -0.00011 0.00008
Br6 -0.00026 0.00007 0.00020
Br7 0.00003 -0.00005 -0.00015
Br8 -0.00023 -0.00046 -0.00024

Cl16 moved by 0.00051 -0.01499 0.00000; energy -82653.097675
Na1 -0.00031 -0.00014 -0.00056
Na2 -0.00080 -0.00102 -0.00011
Al1 0.00088 0.00291 0.00058
Al2 0.04171 -0.06420 -0.08367
Al3 -0.00145 0.00107 0.00004
Al4 0.00140 -0.00019 -0.00205
Al5 0.00076 0.00272 0.00234
Al6 0.00536 0.00144 0.00006
Ti1 0.00047 -0.00229 -0.00004
Ti2 -0.00021 -0.00208 0.00179
Ti3 0.00158 0.00024 -0.00015
Ti4 0.00003 0.00100 0.00070
Ti5 -0.00006 0.00077 -0.00080
Ti6 0.00196 -0.00076 0.00068
Cl1 0.00476 0.00094 -0.00421
Cl2 -0.00147 -0.00108 0.00032
Cl3 -0.00013 -0.00006 -0.00034
Cl4 0.00172 0.00024 0.00118
Cl5 -0.00159 -0.00113 -0.00013
Cl6 -0.00129 -0.00006 -0.00039
Cl7 -0.00044 0.00063 -0.00101
Cl8 0.00042 -0.00062 -0.00059
Cl9 -0.00040 -0.00251 -0.00094
Cl10 -0.00018 0.00039 0.00014
Cl11 -0.00028 0.00053 0.00034
Cl12 -0.00004 0.00020 -0.00031
Cl13 -0.00260 -0.00040 -0.00122
Cl14 -0.00101 0.00022 -0.00070
Cl15 0.00061 -0.00108 -0.00111
Cl16 -0.04363 0.07719 0.09351
Cl17 0.00027 0.00137 0.00140
Cl18 -0.00004 -0.00260 -0.00018
Cl19 0.00018 0.00011 0.00014
Cl20 0.00045 -0.00015 -0.00013
Cl21 -0.00045 -0.00015 0.00045
Cl22 0.00055 -0.00058 0.00019
Cl23 -0.00048 -0.00209 0.00108
Cl24 -0.00105 0.00177 0.00097
Cl25 -0.00150 0.00050 -0.00101
Cl26 0.00036 -0.00055 0.00009
Cl27 -0.00021 -0.00104 -0.00010
Cl28 0.00035 -0.00173 -0.00095
Cl29 -0.00059 -0.00082 -0.00006
Cl30 0.00042 0.00098 -0.00035
Cl31 -0.00012 -0.00076 0.00036
Cl32 -0.00058 -0.00064 0.00033
Cl33 -0.00042 -0.00029 0.00172
Cl34 0.00001 -0.00030 -0.00089
Cl35 0.00027 0.00250 0.00135
Cl36 -0.00445 -0.01146 -0.00761
Br1 -0.00028 0.00015 -0.00050
Br2 0.00030 0.00095 -0.00046
Br3 0.00078 0.00032 0.00051
Br4 0.00018 0.00173 0.00089
Br5 0.00012 0.00008 -0.00028
Br6 -0.00025 0.00009 0.00020
Br7 0.00030 -0.00004 -0.00013
Br8 0.00001 -0.00026 -0.00042

Cl16 moved by -0.00116 -0.00156 0.01487; energy -82653.097064
Na1 -0.00028 -0.00084 -0.00066
Na2 0.00053 0.00068 -0.00064
Al1 0.00049 0.00151 -0.00075
Al2 -0.06269 0.08410 0.14625
Al3 -0.00026 -0.00004 0.00184
Al4 0.00720 0.00486 -0.00559
Al5 0.00032 -0.00011 0.00311
Al6 -0.00370 0.00094 0.00249
Ti1 0.00090 0.00126 -0.00179
Ti2 0.00010 -0.00122 0.00029
Ti3 0.00174 -0.00028 -0.00169
Ti4 0.00070 -0.00030 -0.00166
Ti5 0.00007 -0.00015 0.00068
Ti6 0.00205 -0.00013 -0.00170
Cl1 -0.00629 0.00345 0.00163
Cl2 0.00083 -0.00148 -0.00211
Cl3 -0.00051 0.00047 0.00074
Cl4 0.00100 -0.00033 0.00005
Cl5 -0.00153 -0.00022 -0.00078
Cl6 -0.00114 -0.00024 0.00019
Cl7 0.00058 0.00044 -0.00079
Cl8 0.00066 -0.00017 -0.00016
Cl9 -0.00027 -0.00171 -0.00032
Cl10 -0.00052 0.00074 0.00037
Cl11 -0.00067 0.00043 0.00047
Cl12 0.00006 0.00041 0.00018
Cl13 -0.00006 0.00028 -0.00082
Cl14 -0.00128 0.00010 -0.00043
Cl15 -0.00016 0.00062 0.00108
Cl16 0.06947 -0.09025 -0.16670
Cl17 0.00015 0.00184 0.00174
Cl18 0.00009 -0.00099 -0.00020
Cl19 0.00037 0.00050 -0.00015
Cl20 0.00036 0.00022 -0.00050
Cl21 -0.00029 -0.00040 0.00018
Cl22 0.00072 0.00002 0.00020
Cl23 0.00100 -0.00065 0.00086
Cl24 -0.00515 -0.00199 0.01768
Cl25 -0.00118 -0.00014 0.00023
Cl26 0.00005 -0.00013 -0.00056
Cl27 -0.00004 -0.00072 0.00036
Cl28 -0.00077 -0.00306 -0.00126
Cl29 -0.00078 -0.00080 0.00017
Cl30 0.00029 -0.00072 0.00125
Cl31 -0.00051 -0.00031 -0.00074
Cl32 -0.00041 0.00001 0.00027
Cl33 -0.00009 -0.00075 0.00131
Cl34 -0.00004 0.00042 -0.00106
Cl35 -0.00087 0.00234 0.00238
Cl36 0.00099 0.00370 0.00083
Br1 0.00011 -0.00061 0.00054
Br2 -0.00020 -0.00082 0.00124
Br3 -0.00137 0.00046 0.00088
Br4 0.00064 0.00057 0.00118
Br5 0.00037 -0.00026 0.00040
Br6 -0.00034 0.00009 0.00020
Br7 -0.00010 -0.00006 -0.00013
Br8 -0.00046 -0.00061 -0.00008

Cl16 moved by 0.00116 0.00156 -0.01487; energy -82653.097087
Na1 -0.00040 -0.00049 -0.00066
Na2 -0.00106 -0.00045 -0.00019
Al1 0.00098 0.00252 0.00051
Al2 0.06187 -0.07701 -0.13725
Al3 -0.00060 -0.00025 -0.00070
Al4 -0.00363 -0.00325 0.00161
Al5 0.00022 0.00068 0.00165
Al6 0.00294 0.00124 -0.00197
Ti1 -0.00038 -0.00064 0.00280
Ti2 -0.00048 0.00075 0.00023
Ti3 0.00141 0.00027 0.00033
Ti4 -0.00023 0.00094 0.00145
Ti5 -0.00016 0.00029 -0.00068
Ti6 0.00204 -0.00085 0.00225
Cl1 0.00549 -0.00330 -0.00194
Cl2 0.00075 0.00021 0.00141
Cl3 -0.00007 -0.00018 -0.00058
Cl4 -0.00118 0.00182 -0.00012
Cl5 -0.00153 -0.00068 -0.00036
Cl6 -0.00133 0.00001 -0.00054
Cl7 -0.00006 0.00003 -0.00011
Cl8 0.00038 -0.00068 -0.00069
Cl9 -0.00046 -0.00243 -0.00088
Cl10 -0.00005 0.00027 0.00007
Cl11 0.00017 0.00049 0.00032
Cl12 -0.00009 0.00026 -0.00036
Cl13 -0.00035 -0.00045 0.00092
Cl14 -0.00087 0.00030 -0.00083
Cl15 0.00081 -0.00106 -0.00147
Cl16 -0.06486 0.08406 0.16081
Cl17 0.00021 0.00152 0.00140
Cl18 -0.00003 -0.00013 -0.00072
Cl19 0.00028 0.00036 0.00024
Cl20 0.00024 0.00020 0.00039
Cl21 -0.00047 -0.00012 0.00041
Cl22 0.00060 -0.00043 0.00018
Cl23 -0.00008 -0.00153 0.00132
Cl24 0.00184 0.00069 -0.01660
Cl25 -0.00171 0.00087 -0.00180
Cl26 0.00021 -0.00018 0.00000
Cl27 -0.00039 -0.00140 -0.00049
Cl28 0.00118 -0.00136 -0.00105
Cl29 -0.00045 -0.00088 -0.00021
Cl30 0.00052 0.00214 -0.00160
Cl31 -0.00013 -0.00066 0.00026
Cl32 -0.00052 -0.00038 0.00033
Cl33 0.00043 0.00132 -0.00259
Cl34 -0.00010 0.00023 -0.00040
Cl35 0.00162 0.00200 0.00060
Cl36 -0.00255 -0.00675 -0.00117
Br1 -0.00055 0.00055 -0.00134
Br2 0.00011 0.00061 -0.00166
Br3 0.00136 0.00010 0.00046
Br4 -0.00151 0.00063 0.00015
Br5 0.00000 0.00022 -0.00060
Br6 -0.00017 0.00007 0.00019
Br7 0.00043 -0.00003 -0.00015
Br8 0.00024 -0.00011 -0.00058

Cl17 moved by 0.01500 0.00000 0.00000; energy -82653.097649
Na1 0.00431 0.00071 0.00347
Na2 -0.00027 0.00034 -0.00054
Al1 0.06237 -0.06880 -0.02668
Al2 0.00173 0.00125 0.00135
Al3 -0.00146 -0.00009 -0.00057
Al4 0.00228 0.00154 -0.00196
Al5 0.00364 -0.00305 0.00727
Al6 -0.00076 0.00136 0.00030
Ti1 -0.00007 0.00066 0.00035
Ti2 -0.00025 -0.00012 0.00051
Ti3 0.00013 -0.00304 0.00171
Ti4 -0.00009 0.00022 -0.00012
Ti5 -0.00006 -0.00005 0.00039
Ti6 0.00092 0.00047 0.00065
Cl1 -0.00048 -0.00003 -0.00009
Cl2 0.00087 -0.00071 -0.00042
Cl3 -0.00024 0.00008 -0.00009
Cl4 0.00003 0.00067 0.00013
Cl5 0.00718 -0.00140 -0.01238
Cl6 0.00178 0.00173 -0.00170
Cl7 0.00035 0.00011 -0.00033
Cl8 0.00152 0.00021 -0.00175
Cl9 -0.00459 -0.00098 0.00005
Cl10 -0.00052 0.00146 0.00018
Cl11 -0.00001 0.00046 0.00038
Cl12 0.00478 -0.00881 0.00142
Cl13 -0.00024 -0.00006 -0.00001
Cl14 -0.00022 0.00080 -0.00123
Cl15 0.00035 -0.00023 -0.00022
Cl16 0.00041 -0.00034 0.00023
Cl17 -0.08231 0.08289 0.03010
Cl18 0.00057 0.00028 -0.00060
Cl19 -0.00172 0.00077 0.00017
Cl20 0.00042 0.00027 0.00014
Cl21 -0.00033 -0.00031 0.00011
Cl22 0.00066 -0.00006 0.00018
Cl23 0.00092 -0.00106 0.00113
Cl24 -0.00179 -0.00085 0.00048
Cl25 -0.00133 0.00016 -0.00040
Cl26 0.00113 -0.00067 0.00071
Cl27 -0.00036 -0.00136 -0.00029
Cl28 0.00005 -0.00255 -0.00118
Cl29 0.00104 -0.00367 -0.00135
Cl30 0.00032 0.00071 -0.00011
Cl31 -0.00040 -0.00040 -0.00041
Cl32 -0.00046 -0.00010 0.00025
Cl33 0.00019 0.00024 -0.00067
Cl34 -0.00030 0.00044 -0.00194
Cl35 0.00031 0.00194 0.00145
Cl36 -0.00078 -0.00173 -0.00014
Br1 -0.00006 -0.00010 -0.00019
Br2 -0.00009 -0.00029 -0.00019
Br3 0.00002 0.00029 0.00066
Br4 -0.00044 0.00053 0.00066
Br5 0.00087 0.00035 0.00163
Br6 -0.00021 0.00009 0.00019
Br7 0.00038 0.00000 -0.00014
Br8 0.00019 -0.00015 -0.00055

Cl17 moved by -0.01500 0.00000 0.00000; energy -82653.097648
Na1 -0.00526 -0.00213 -0.00515
Na2 -0.00027 -0.00012 -0.00030
Al1 -0.05986 0.06968 0.02518
Al2 0.00122 0.00021 0.00143
Al3 0.00059 -0.00016 0.00173
Al4 0.00123 0.00004 -0.00203
Al5 -0.00305 0.00363 -0.00250
Al6 -0.00003 0.00082 0.00020
Ti1 0.00060 -0.00002 0.00065
Ti2 -0.00012 -0.00037 0.00005
Ti3 0.00302 0.00307 -0.00312
Ti4 0.00057 0.00040 -0.00009
Ti5 -0.00003 0.00019 -0.00039
Ti6 0.00319 -0.00148 -0.00012
Cl1 -0.00032 0.00016 -0.00017
Cl2 0.00074 -0.00054 -0.00029
Cl3 -0.00035 0.00022 0.00026
Cl4 -0.00021 0.00081 -0.00020
Cl5 -0.01007 0.00044 0.01102
Cl6 -0.00436 -0.00202 0.00140
Cl7 0.00017 0.00036 -0.00057
Cl8 -0.00048 -0.00106 0.00094
Cl9 0.00386 -0.00303 -0.00116
Cl10 -0.00003 -0.00045 0.00026
Cl11 -0.00050 0.00046 0.00042
Cl12 -0.00481 0.00937 -0.00158
Cl13 -0.00020 -0.00010 0.00007
Cl14 -0.00195 -0.00040 -0.00002
Cl15 0.00030 -0.00019 -0.00015
Cl16 0.00044 -0.00017 0.00031
Cl17 0.08186 -0.07622 -0.02533
Cl18 -0.00052 -0.00141 -0.00034
Cl19 0.00236 0.00008 -0.00005
Cl20 0.00018 0.00013 -0.00026
Cl21 -0.00043 -0.00021 0.00048
Cl22 0.00066 -0.00034 0.00020
Cl23 0.00001 -0.00112 0.00105
Cl24 -0.00147 -0.00046 0.00015
Cl25 -0.00155 0.00057 -0.00117
Cl26 -0.00088 0.00037 -0.00128
Cl27 -0.00006 -0.00075 0.00017
Cl28 0.00037 -0.00187 -0.00111
Cl29 -0.00230 0.00205 0.00134
Cl30 0.00049 0.00072 -0.00024
Cl31 -0.00024 -0.00057 -0.00007
Cl32 -0.00046 -0.00028 0.00035
Cl33 0.00016 0.00029 -0.00057
Cl34 0.00016 0.00020 0.00047
Cl35 0.00045 0.00241 0.00154
Cl36 -0.00077 -0.00132 -0.00015
Br1 -0.00038 0.00004 -0.00060
Br2 -0.00001 0.00007 -0.00016
Br3 -0.00007 0.00028 0.00068
Br4 -0.00040 0.00065 0.00068
Br5 -0.00050 -0.00037 -0.00182
Br6 -0.00030 0.00007 0.00020
Br7 -0.00007 -0.00009 -0.00015
Br8 -0.00042 -0.00057 -0.00010

Cl17 moved by -0.00051 0.01499 0.00000; energy -82653.097210
Na1 0.00193 0.00371 0.00359
Na2 -0.00029 -0.00078 -0.00022
Al1 -0.06829 0.11675 0.04097
Al2 0.00215 -0.00071 0.00140
Al3 -0.00015 -0.00054 0.00183
Al4 0.00168 -0.00186 -0.00165
Al5 -0.00163 0.00271 0.00130
Al6 -0.00032 0.00092 -0.00036
Ti1 0.00049 -0.00043 0.00071
Ti2 -0.00016 -0.00071 0.00002
Ti3 0.00128 0.00309 0.00055
Ti4 -0.00002 0.00175 -0.00107
Ti5 -0.00025 0.00088 -0.00066
Ti6 0.00343 -0.00234 -0.00030
Cl1 -0.00078 0.00080 -0.00001
Cl2 0.00071 -0.00044 -0.00005
Cl3 -0.00035 0.00027 0.00033
Cl4 -0.00011 0.00108 -0.00019
Cl5 -0.00341 -0.00295 0.00231
Cl6 -0.00062 -0.00050 0.00003
Cl7 0.00037 0.00049 -0.00037
Cl8 0.00010 -0.00165 -0.00157
Cl9 -0.00128 0.00938 0.01077
Cl10 0.00090 0.00008 -0.00047
Cl11 -0.00042 0.00049 0.00042
Cl12 -0.00809 0.00672 -0.00166
Cl13 -0.00025 -0.00003 0.00001
Cl14 -0.00142 -0.00007 -0.00053
Cl15 0.00022 -0.00010 0.00009
Cl16 0.00027 0.00005 0.00045
Cl17 0.07995 -0.13855 -0.05681
Cl18 -0.00017 -0.00105 -0.00045
Cl19 0.00132 -0.00028 -0.00117
Cl20 0.00032 0.00010 -0.00036
Cl21 -0.00043 -0.00024 0.00039
Cl22 0.00041 -0.00101 0.00014
Cl23 0.00058 -0.00127 0.00123
Cl24 -0.00147 -0.00005 -0.00025
Cl25 -0.00161 0.00073 -0.00142
Cl26 -0.00050 0.00021 -0.00120
Cl27 0.00013 -0.00038 0.00043
Cl28 0.00030 -0.00115 -0.00113
Cl29 -0.00390 0.00401 0.00247
Cl30 0.00037 0.00192 -0.00040
Cl31 -0.00004 -0.00087 0.00035
Cl32 -0.00059 -0.00064 0.00029
Cl33 0.00015 0.00032 -0.00052
Cl34 0.00014 -0.00001 -0.00048
Cl35 0.00014 0.00304 0.00161
Cl36 -0.00088 -0.00118 -0.00013
Br1 -0.00039 0.00010 -0.00071
Br2 0.00008 0.00030 -0.00016
Br3 -0.00003 0.00028 0.00069
Br4 -0.00034 0.00085 0.00069
Br5 0.00075 -0.00071 0.00132
Br6 -0.00014 0.00008 0.00020
Br7 0.00049 -0.00007 -0.00015
Br8 -0.00042 -0.00057 -0.00012

Cl17 moved by 0.00051 -0.01499 0.00000; energy -82653.097132
Na1 -0.00262 -0.00497 -0.00494
Na2 -0.00024 0.00099 -0.00062
Al1 0.07503 -0.11823 -0.04425
Al2 0.00080 0.00217 0.00139
Al3 -0.00072 0.00030 -0.00069
Al4 0.00184 0.00340 -0.00233
Al5 0.00218 -0.00208 0.00343
Al6 -0.00047 0.00124 0.00087
Ti1 0.00004 0.00106 0.00029
Ti2 -0.00020 0.00023 0.00054
Ti3 0.00185 -0.00316 -0.00187
Ti4 0.00050 -0.00112 0.00084
Ti5 0.00016 -0.00075 0.00067
Ti6 0.00069 0.00133 0.00082
Cl1 -0.00002 -0.00068 -0.00025
Cl2 0.00090 -0.00081 -0.00066
Cl3 -0.00023 0.00003 -0.00017
Cl4 -0.00008 0.00039 0.00013
Cl5 0.00028 0.00207 -0.00338
Cl6 -0.00183 0.00029 -0.00040
Cl7 0.00015 -0.00002 -0.00053
Cl8 0.00096 0.00081 0.00070
Cl9 0.00058 -0.01372 -0.01221
Cl10 -0.00148 0.00094 0.00091
Cl11 -0.00009 0.00043 0.00037
Cl12 0.00819 -0.00611 0.00151
Cl13 -0.00019 -0.00013 0.00005
Cl14 -0.00072 0.00048 -0.00074
Cl15 0.00043 -0.00032 -0.00046
Cl16 0.00058 -0.00056 0.00009
Cl17 -0.08482 0.14745 0.06308
Cl18 0.00022 -0.00008 -0.00048
Cl19 -0.00068 0.00112 0.00129
Cl20 0.00028 0.00031 0.00024
Cl21 -0.00032 -0.00029 0.00020
Cl22 0.00091 0.00060 0.00024
Cl23 0.00035 -0.00090 0.00095
Cl24 -0.00180 -0.00126 0.00088
Cl25 -0.00127 -0.00001 -0.00015
Cl26 0.00075 -0.00053 0.00065
Cl27 -0.00055 -0.00172 -0.00055
Cl28 0.00010 -0.00324 -0.00117
Cl29 0.00255 -0.00552 -0.00240
Cl30 0.00045 -0.00045 0.00005
Cl31 -0.00060 -0.00010 -0.00084
Cl32 -0.00034 0.00026 0.00031
Cl33 0.00020 0.00021 -0.00073
Cl34 -0.00029 0.00066 -0.00097
Cl35 0.00063 0.00131 0.00138
Cl36 -0.00066 -0.00186 -0.00016
Br1 -0.00004 -0.00017 -0.00008
Br2 -0.00017 -0.00052 -0.00019
Br3 -0.00003 0.00029 0.00066
Br4 -0.00050 0.00034 0.00065
Br5 -0.00038 0.00066 -0.00153
Br6 -0.00038 0.00008 0.00020
Br7 -0.00017 -0.00002 -0.00013
Br8 0.00019 -0.00015 -0.00052

Cl17 moved by -0.00116 -0.00156 0.01487; energy -82653.097929
Na1 0.00412 0.00254 0.00730
Na2 -0.00034 -0.00008 -0.00013
Al1 -0.02447 0.03886 0.02990
Al2 0.00189 0.00005 0.00137
Al3 0.00015 0.00028 0.00062
Al4 0.00183 0.00048 -0.00110
Al5 0.00192 0.00170 -0.00049
Al6 -0.00034 0.00017 0.00031
Ti1 0.00021 0.00025 -0.00018
Ti2 -0.00027 -0.00032 -0.00058
Ti3 0.00365 0.00163 -0.00054
Ti4 0.00002 0.00128 -0.00194
Ti5 -0.00023 0.00017 -0.00139
Ti6 0.00248 -0.00097 0.00052
Cl1 -0.00064 0.00044 -0.00002
Cl2 0.00074 -0.00042 -0.00017
Cl3 -0.00043 0.00034 0.00047
Cl4 -0.00022 0.00053 -0.00008
Cl5 -0.00930 0.00115 0.00432
Cl6 -0.00230 -0.00011 -0.00096
Cl7 0.00031 0.00048 -0.00073
Cl8 -0.00124 -0.00149 0.00157
Cl9 -0.00092 0.00808 0.00216
Cl10 -0.00037 -0.00022 0.00040
Cl11 -0.00019 0.00045 0.00043
Cl12 0.00389 -0.00394 -0.00226
Cl13 -0.00006 -0.00026 0.00044
Cl14 -0.00133 0.00000 -0.00049
Cl15 0.00004 0.00013 0.00058
Cl16 0.00033 -0.00012 0.00043
Cl17 0.02584 -0.04818 -0.04952
Cl18 -0.00059 -0.00114 -0.00041
Cl19 -0.00064 -0.00041 0.00415
Cl20 0.00028 0.00010 0.00004
Cl21 -0.00056 -0.00006 0.00084
Cl22 0.00046 -0.00072 0.00023
Cl23 0.00049 -0.00054 0.00120
Cl24 -0.00161 -0.00043 0.00000
Cl25 -0.00155 0.00054 -0.00123
Cl26 0.00006 -0.00038 -0.00049
Cl27 -0.00014 -0.00096 0.00000
Cl28 0.00014 -0.00224 -0.00141
Cl29 -0.00182 0.00122 0.00071
Cl30 0.00031 0.00093 -0.00047
Cl31 -0.00006 -0.00078 0.00040
Cl32 -0.00045 -0.00023 0.00048
Cl33 0.00004 0.00043 -0.00026
Cl34 -0.00043 0.00050 0.00016
Cl35 0.00038 0.00220 0.00127
Cl36 -0.00079 -0.00128 -0.00016
Br1 -0.00013 -0.00014 -0.00016
Br2 -0.00002 -0.00007 -0.00016
Br3 0.00004 0.00029 0.00069
Br4 -0.00040 0.00064 0.00069
Br5 0.00192 -0.00001 0.00384
Br6 -0.00014 0.00008 0.00022
Br7 0.00047 -0.00005 -0.00013
Br8 -0.00016 -0.00042 -0.00031

Cl17 moved by 0.00116 0.00156 -0.01487; energy -82653.097891
Na1 -0.00514 -0.00398 -0.00886
Na2 -0.00019 0.00030 -0.00071
Al1 0.02599 -0.03503 -0.02952
Al2 0.00106 0.00141 0.00141
Al3 -0.00103 -0.00053 0.00051
Al4 0.00169 0.00109 -0.00287
Al5 -0.00137 -0.00109 0.00522
Al6 -0.00045 0.00199 0.00020
Ti1 0.00032 0.00038 0.00118
Ti2 -0.00010 -0.00017 0.00114
Ti3 -0.00046 -0.00161 -0.00081
Ti4 0.00046 -0.00063 0.00170
Ti5 0.00015 -0.00002 0.00139
Ti6 0.00162 -0.00004 0.00002
Cl1 -0.00017 -0.00032 -0.00024
Cl2 0.00087 -0.00083 -0.00053
Cl3 -0.00015 -0.00005 -0.00030
Cl4 0.00004 0.00094 0.00002
Cl5 0.00635 -0.00210 -0.00546
Cl6 -0.00017 -0.00011 0.00060
Cl7 0.00021 -0.00001 -0.00017
Cl8 0.00222 0.00060 -0.00233
Cl9 0.00019 -0.01230 -0.00332
Cl10 -0.00020 0.00122 0.00004
Cl11 -0.00032 0.00046 0.00036
Cl12 -0.00395 0.00465 0.00205
Cl13 -0.00038 0.00010 -0.00038
Cl14 -0.00083 0.00039 -0.00077
Cl15 0.00060 -0.00054 -0.00094
Cl16 0.00051 -0.00039 0.00011
Cl17 -0.02528 0.05189 0.05221
Cl18 0.00064 0.00001 -0.00052
Cl19 0.00130 0.00129 -0.00419
Cl20 0.00032 0.00031 -0.00015
Cl21 -0.00020 -0.00047 -0.00025
Cl22 0.00086 0.00029 0.00015
Cl23 0.00044 -0.00164 0.00097
Cl24 -0.00166 -0.00088 0.00063
Cl25 -0.00134 0.00018 -0.00035
Cl26 0.00020 0.00006 -0.00005
Cl27 -0.00027 -0.00115 -0.00012
Cl28 0.00027 -0.00218 -0.00089
Cl29 0.00056 -0.00286 -0.00075
Cl30 0.00049 0.00050 0.00011
Cl31 -0.00058 -0.00019 -0.00088
Cl32 -0.00048 -0.00015 0.00012
Cl33 0.00031 0.00010 -0.00099
Cl34 0.00029 0.00014 -0.00162
Cl35 0.00038 0.00214 0.00171
Cl36 -0.00076 -0.00176 -0.00012
Br1 -0.00030 0.00007 -0.00063
Br2 -0.00008 -0.00015 -0.00019
Br3 -0.00009 0.00029 0.00066
Br4 -0.00044 0.00055 0.00065
Br5 -0.00148 0.00000 -0.00391
Br6 -0.00037 0.00008 0.00017
Br7 -0.00014 -0.00005 -0.00016
Br8 -0.00007 -0.00030 -0.00034

Cl18 moved by 0.01500 0.00000 0.00000; energy -82653.097311
Na1 -0.00269 0.00019 0.00063
Na2 -0.00138 -0.00055 -0.00138
Al1 -0.00089 0.00091 0.00194
Al2 0.00153 0.00008 0.00141
Al3 0.06500 -0.00346 0.00203
Al4 0.00221 0.00160 -0.00175
Al5 0.01791 0.01097 0.00436
Al6 0.00023 0.00021 0.00017
Ti1 0.00054 0.00000 0.00034
Ti2 -0.00116 -0.00031 0.00036
Ti3 0.00127 0.00012 -0.00096
Ti4 0.00110 0.00026 -0.00064
Ti5 -0.00090 0.00025 -0.00076
Ti6 0.00175 -0.00062 -0.00063
Cl1 -0.00023 0.00016 -0.00014
Cl2 0.00064 -0.00018 -0.00031
Cl3 -0.00021 0.00008 -0.00004
Cl4 0.00923 0.01041 0.00102
Cl5 -0.00240 0.00359 -0.00348
Cl6 -0.00108 -0.00029 0.00014
Cl7 0.00014 0.00063 -0.00044
Cl8 0.00057 -0.00038 -0.00040
Cl9 -0.00011 -0.00157 -0.00089
Cl10 -0.00017 0.00046 0.00018
Cl11 -0.00044 0.00048 0.00039
Cl12 0.00002 0.00074 -0.00078
Cl13 0.00003 -0.00016 0.00023
Cl14 -0.00111 0.00016 -0.00058
Cl15 0.00003 0.00007 0.00045
Cl16 0.00027 -0.00019 0.00033
Cl17 0.00073 0.00150 0.00097
Cl18 -0.12821 -0.02610 -0.00462
Cl19 0.01734 0.01111 -0.00086
Cl20 0.01312 -0.00452 -0.00704
Cl21 -0.00041 -0.00017 0.00047
Cl22 0.00063 -0.00034 0.00024
Cl23 0.00033 -0.00089 0.00105
Cl24 -0.00180 -0.00070 0.00034
Cl25 -0.00125 0.00024 -0.00024
Cl26 0.01151 -0.00421 0.00778
Cl27 -0.00009 -0.00085 0.00011
Cl28 0.00225 -0.00333 -0.00200
Cl29 -0.00054 -0.00075 0.00009
Cl30 0.00036 0.00055 -0.00028
Cl31 -0.00007 -0.00062 0.00033
Cl32 -0.00028 -0.00025 0.00029
Cl33 0.00008 0.00040 -0.00040
Cl34 -0.00263 0.00381 0.00114
Cl35 0.00038 0.00205 0.00145
Cl36 -0.00083 -0.00121 -0.00012
Br1 -0.00024 -0.00001 -0.00043
Br2 -0.00002 0.00003 -0.00018
Br3 0.00053 0.00030 0.00066
Br4 -0.00036 0.00074 0.00064
Br5 0.00019 -0.00006 0.00000
Br6 0.00013 0.00006 0.00012
Br7 -0.00037 -0.00007 -0.00014
Br8 -0.00021 -0.00041 -0.00021

Cl18 moved by -0.01500 0.00000 0.00000; energy -82653.097341
Na1 0.00201 -0.00149 -0.00197
Na2 0.00084 0.00076 0.00053
Al1 0.00230 0.00311 -0.00216
Al2 0.00142 0.00138 0.00137
Al3 -0.05965 0.00351 -0.00068
Al4 0.00130 -0.00003 -0.00224
Al5 -0.01756 -0.01123 0.00034
Al6 -0.00101 0.00195 0.00034
Ti1 -0.00001 0.00063 0.00066
Ti2 0.00079 -0.00018 0.00022
Ti3 0.00188 -0.00013 -0.00041
Ti4 -0.00062 0.00036 0.00041
Ti5 0.00081 -0.00010 0.00077
Ti6 0.00233 -0.00037 0.00116
Cl1 -0.00057 -0.00004 -0.00012
Cl2 0.00097 -0.00107 -0.00039
Cl3 -0.00036 0.00021 0.00020
Cl4 -0.00922 -0.00873 -0.00108
Cl5 -0.00060 -0.00437 0.00225
Cl6 -0.00139 0.00006 -0.00048
Cl7 0.00038 -0.00016 -0.00046
Cl8 0.00047 -0.00047 -0.00044
Cl9 -0.00060 -0.00257 -0.00030
Cl10 -0.00039 0.00056 0.00026
Cl11 -0.00007 0.00044 0.00041
Cl12 -0.00004 -0.00006 0.00059
Cl13 -0.00048 0.00001 -0.00018
Cl14 -0.00104 0.00024 -0.00068
Cl15 0.00061 -0.00049 -0.00081
Cl16 0.00057 -0.00033 0.00021
Cl17 -0.00036 0.00186 0.00216
Cl18 0.12204 0.02552 0.00350
Cl19 -0.01702 -0.01051 0.00095
Cl20 -0.01229 0.00482 0.00677
Cl21 -0.00034 -0.00036 0.00012
Cl22 0.00069 -0.00007 0.00014
Cl23 0.00059 -0.00128 0.00113
Cl24 -0.00147 -0.00061 0.00028
Cl25 -0.00163 0.00048 -0.00132
Cl26 -0.01105 0.00381 -0.00816
Cl27 -0.00033 -0.00126 -0.00024
Cl28 -0.00190 -0.00105 -0.00025
Cl29 -0.00069 -0.00093 -0.00012
Cl30 0.00045 0.00088 -0.00007
Cl31 -0.00057 -0.00035 -0.00081
Cl32 -0.00064 -0.00013 0.00031
Cl33 0.00027 0.00012 -0.00085
Cl34 0.00252 -0.00305 -0.00255
Cl35 0.00038 0.00229 0.00153
Cl36 -0.00072 -0.00183 -0.00017
Br1 -0.00019 -0.00006 -0.00036
Br2 -0.00008 -0.00025 -0.00017
Br3 -0.00058 0.00027 0.00069
Br4 -0.00048 0.00045 0.00070
Br5 0.00018 0.00002 -0.00019
Br6 -0.00064 0.00011 0.00027
Br7 0.00069 -0.00002 -0.00014
Br8 -0.00002 -0.00031 -0.00045

Cl18 moved by -0.00051 0.01499 0.00000; energy -82653.097298
Na1 -0.00110 -0.00034 -0.00016
Na2 -0.00103 -0.00090 -0.00153
Al1 -0.00396 0.00070 0.00293
Al2 0.00179 -0.00160 0.00139
Al3 -0.02208 0.01471 0.00095
Al4 0.00278 0.00010 -0.00330
Al5 0.02391 0.08521 0.01093
Al6 -0.00006 -0.00100 0.00020
Ti1 0.00051 -0.00041 0.00016
Ti2 -0.00076 -0.00039 0.00106
Ti3 0.00168 -0.00015 -0.00042
Ti4 0.00019 0.00159 0.00019
Ti5 -0.00037 -0.00002 -0.00081
Ti6 0.00161 -0.00026 -0.00062
Cl1 -0.00040 0.00042 -0.00018
Cl2 0.00062 0.00010 -0.00020
Cl3 -0.00015 -0.00005 -0.00022
Cl4 0.01274 0.00999 0.00098
Cl5 0.00287 0.01118 -0.00928
Cl6 -0.00126 -0.00002 -0.00034
Cl7 0.00010 0.00094 -0.00056
Cl8 0.00049 -0.00049 -0.00051
Cl9 0.00047 -0.00153 -0.00058
Cl10 -0.00032 0.00060 0.00023
Cl11 -0.00040 0.00051 0.00040
Cl12 0.00027 0.00120 -0.00148
Cl13 -0.00019 -0.00001 -0.00026
Cl14 -0.00106 0.00020 -0.00064
Cl15 0.00057 -0.00072 -0.00073
Cl16 0.00002 0.00177 -0.00001
Cl17 0.00100 0.00124 0.00103
Cl18 -0.01986 -0.12817 -0.00853
Cl19 0.00639 0.00203 -0.00034
Cl20 -0.00143 -0.00271 0.00034
Cl21 -0.00049 -0.00005 0.00063
Cl22 0.00046 -0.00088 0.00031
Cl23 0.00041 -0.00028 0.00109
Cl24 -0.00205 0.00084 0.00051
Cl25 -0.00125 0.00007 -0.00009
Cl26 -0.00019 -0.00332 -0.00038
Cl27 -0.00009 -0.00085 0.00014
Cl28 -0.00064 -0.00184 -0.00055
Cl29 -0.00050 -0.00096 -0.00003
Cl30 0.00028 0.00075 0.00033
Cl31 -0.00005 -0.00055 0.00011
Cl32 -0.00038 -0.00024 0.00039
Cl33 0.00000 0.00057 -0.00020
Cl34 0.00128 0.01023 0.00554
Cl35 0.00017 0.00248 0.00177
Cl36 -0.00045 -0.00057 -0.00005
Br1 -0.00025 0.00000 -0.00045
Br2 0.00005 0.00025 -0.00016
Br3 0.00030 0.00024 0.00071
Br4 -0.00033 0.00085 0.00064
Br5 0.00021 -0.00005 -0.00008
Br6 -0.00017 0.00002 0.00012
Br7 0.00017 -0.00007 -0.00014
Br8 -0.00020 -0.00040 -0.00025

Cl18 moved by 0.00051 -0.01499 0.00000; energy -82653.097287
Na1 0.00044 -0.00100 -0.00117
Na2 0.00050 0.00112 0.00069
Al1 0.00548 0.00333 -0.00320
Al2 0.00116 0.00307 0.00140
Al3 0.02105 -0.01463 0.00018
Al4 0.00075 0.00147 -0.00070
Al5 -0.02637 -0.09040 -0.00683
Al6 -0.00074 0.00316 0.00031
Ti1 0.00002 0.00105 0.00085
Ti2 0.00040 -0.00010 -0.00049
Ti3 0.00148 0.00014 -0.00095
Ti4 0.00028 -0.00098 -0.00042
Ti5 0.00030 0.00015 0.00083
Ti6 0.00247 -0.00072 0.00116
Cl1 -0.00041 -0.00030 -0.00008
Cl2 0.00099 -0.00135 -0.00051
Cl3 -0.00043 0.00034 0.00038
Cl4 -0.01271 -0.00842 -0.00104
Cl5 -0.00601 -0.01236 0.00835
Cl6 -0.00121 -0.00020 0.00000
Cl7 0.00042 -0.00047 -0.00034
Cl8 0.00055 -0.00035 -0.00034
Cl9 -0.00120 -0.00261 -0.00061
Cl10 -0.00026 0.00043 0.00021
Cl11 -0.00010 0.00041 0.00040
Cl12 -0.00031 -0.00054 0.00131
Cl13 -0.00026 -0.00014 0.00032
Cl14 -0.00110 0.00020 -0.00062
Cl15 0.00008 0.00030 0.00037
Cl16 0.00082 -0.00221 0.00052
Cl17 -0.00065 0.00213 0.00211
Cl18 0.02321 0.13267 0.00822
Cl19 -0.00579 -0.00119 0.00043
Cl20 0.00193 0.00317 -0.00042
Cl21 -0.00027 -0.00047 -0.00004
Cl22 0.00086 0.00047 0.00007
Cl23 0.00052 -0.00188 0.00109
Cl24 -0.00123 -0.00209 0.00015
Cl25 -0.00164 0.00065 -0.00147
Cl26 0.00033 0.00305 -0.00024
Cl27 -0.00033 -0.00127 -0.00026
Cl28 0.00104 -0.00258 -0.00173
Cl29 -0.00073 -0.00072 -0.00001
Cl30 0.00053 0.00068 -0.00067
Cl31 -0.00060 -0.00042 -0.00060
Cl32 -0.00055 -0.00013 0.00021
Cl33 0.00036 -0.00004 -0.00106
Cl34 -0.00145 -0.00978 -0.00715
Cl35 0.00059 0.00186 0.00122
Cl36 -0.00109 -0.00247 -0.00023
Br1 -0.00019 -0.00007 -0.00034
Br2 -0.00015 -0.00047 -0.00019
Br3 -0.00036 0.00033 0.00064
Br4 -0.00052 0.00034 0.00070
Br5 0.00017 0.00001 -0.00011
Br6 -0.00035 0.00014 0.00028
Br7 0.00015 -0.00002 -0.00015
Br8 -0.00002 -0.00032 -0.00041

Cl18 moved by -0.00116 -0.00156 0.01487; energy -82653.098076
Na1 -0.00045 -0.00027 -0.00026
Na2 -0.00015 0.00015 -0.00022
Al1 0.00330 0.00285 -0.00166
Al2 0.00150 0.00072 0.00131
Al3 -0.00334 -0.00059 0.00894
Al4 0.00166 0.00061 -0.00157
Al5 -0.00183 -0.00282 0.01041
Al6 -0.00045 0.00116 0.00057
Ti1 0.00031 0.00027 0.00011
Ti2 0.00001 -0.00012 0.00021
Ti3 0.00145 0.00017 -0.00149
Ti4 0.00043 0.00011 -0.00118
Ti5 0.00011 -0.00035 -0.00022
Ti6 0.00218 -0.00074 -0.00009
Cl1 -0.00042 0.00005 -0.00015
Cl2 0.00085 -0.00066 -0.00047
Cl3 -0.00031 0.00014 0.00015
Cl4 -0.00162 -0.00061 -0.00174
Cl5 -0.00384 -0.00956 0.00350
Cl6 -0.00111 -0.00035 0.00027
Cl7 0.00024 0.00019 -0.00057
Cl8 0.00061 -0.00027 -0.00024
Cl9 -0.00092 -0.00239 -0.00078
Cl10 -0.00029 0.00049 0.00026
Cl11 -0.00027 0.00047 0.00041
Cl12 -0.00015 -0.00012 0.00069
Cl13 -0.00030 -0.00008 0.00001
Cl14 -0.00121 0.00012 -0.00050
Cl15 0.00014 0.00016 0.00188
Cl16 0.00044 -0.00073 0.00052
Cl17 -0.00008 0.00176 0.00172
Cl18 0.00852 0.00638 -0.02348
Cl19 -0.00073 -0.00012 -0.00174
Cl20 -0.00709 0.00262 0.00108
Cl21 -0.00044 -0.00015 0.00052
Cl22 0.00069 -0.00015 0.00023
Cl23 0.00046 -0.00116 0.00094
Cl24 -0.00157 -0.00036 0.00040
Cl25 -0.00144 0.00037 -0.00076
Cl26 0.00740 -0.00176 0.00185
Cl27 -0.00016 -0.00096 0.00002
Cl28 -0.00041 -0.00186 -0.00098
Cl29 -0.00075 -0.00067 0.00008
Cl30 0.00033 0.00088 -0.00019
Cl31 -0.00031 -0.00042 -0.00033
Cl32 -0.00046 -0.00001 0.00035
Cl33 0.00008 0.00039 -0.00040
Cl34 0.00058 0.00650 0.00030
Cl35 0.00039 0.00218 0.00144
Cl36 -0.00077 -0.00155 -0.00013
Br1 -0.00016 -0.00011 -0.00024
Br2 -0.00005 -0.00009 -0.00018
Br3 -0.00009 0.00032 0.00063
Br4 -0.00045 0.00053 0.00067
Br5 0.00031 -0.00020 0.00027
Br6 -0.00034 0.00006 0.00019
Br7 0.00006 -0.00007 -0.00012
Br8 -0.00018 -0.00039 -0.00027

Cl18 moved by 0.00116 0.00156 -0.01487; energy -82653.098089
Na1 -0.00023 -0.00106 -0.00106
Na2 -0.00038 0.00007 -0.00063
Al1 -0.00182 0.00118 0.00141
Al2 0.00145 0.00072 0.00148
Al3 0.00193 0.00047 -0.00777
Al4 0.00186 0.00096 -0.00243
Al5 0.00254 0.00415 -0.00564
Al6 -0.00034 0.00100 -0.00006
Ti1 0.00023 0.00037 0.00089
Ti2 -0.00037 -0.00037 0.00036
Ti3 0.00170 -0.00019 0.00011
Ti4 0.00004 0.00051 0.00095
Ti5 -0.00019 0.00049 0.00023
Ti6 0.00190 -0.00024 0.00062
Cl1 -0.00038 0.00007 -0.00011
Cl2 0.00076 -0.00059 -0.00024
Cl3 -0.00027 0.00015 0.00002
Cl4 0.00145 0.00207 0.00168
Cl5 0.00078 0.00851 -0.00461
Cl6 -0.00136 0.00012 -0.00061
Cl7 0.00027 0.00028 -0.00033
Cl8 0.00044 -0.00058 -0.00060
Cl9 0.00020 -0.00174 -0.00041
Cl10 -0.00028 0.00053 0.00018
Cl11 -0.00024 0.00045 0.00038
Cl12 0.00012 0.00080 -0.00086
Cl13 -0.00015 -0.00007 0.00005
Cl14 -0.00095 0.00028 -0.00076
Cl15 0.00050 -0.00059 -0.00233
Cl16 0.00040 0.00024 0.00001
Cl17 0.00044 0.00161 0.00141
Cl18 -0.00822 -0.00812 0.02253
Cl19 0.00140 0.00097 0.00183
Cl20 0.00774 -0.00225 -0.00119
Cl21 -0.00031 -0.00037 0.00007
Cl22 0.00063 -0.00026 0.00015
Cl23 0.00047 -0.00101 0.00124
Cl24 -0.00170 -0.00095 0.00023
Cl25 -0.00144 0.00035 -0.00080
Cl26 -0.00706 0.00141 -0.00238
Cl27 -0.00026 -0.00115 -0.00015
Cl28 0.00081 -0.00254 -0.00130
Cl29 -0.00049 -0.00100 -0.00012
Cl30 0.00048 0.00055 -0.00015
Cl31 -0.00034 -0.00055 -0.00016
Cl32 -0.00046 -0.00036 0.00025
Cl33 0.00027 0.00013 -0.00085
Cl34 -0.00071 -0.00590 -0.00176
Cl35 0.00037 0.00217 0.00155
Cl36 -0.00077 -0.00150 -0.00016
Br1 -0.00028 0.00004 -0.00055
Br2 -0.00005 -0.00013 -0.00017
Br3 0.00004 0.00025 0.00072
Br4 -0.00040 0.00065 0.00067
Br5 0.00006 0.00016 -0.00047
Br6 -0.00018 0.00010 0.00020
Br7 0.00027 -0.00002 -0.00016
Br8 -0.00004 -0.00033 -0.00038

Cl19 moved by 0.01500 0.00000 0.00000; energy -82653.096560
Na1 0.00058 0.00037 -0.00227
Na2 -0.00065 0.00023 -0.00060
Al1 0.00766 0.00354 -0.00242
Al2 0.00231 0.00085 0.00116
Al3 -0.01012 0.00191 0.00031
Al4 0.00348 0.00120 -0.00128
Al5 0.19604 -0.02789 -0.00565
Al6 -0.00112 0.00037 0.00023
Ti1 -0.00004 0.00055 0.00090
Ti2 -0.00087 0.00026 -0.00071
Ti3 0.00128 -0.00006 -0.00070
Ti4 -0.00024 0.00001 0.00087
Ti5 -0.00079 -0.00095 -0.00152
Ti6 0.00171 -0.00030 0.00035
Cl1 -0.00069 0.00002 -0.00003
Cl2 0.00091 -0.00050 -0.00034
Cl3 -0.00040 0.00026 0.00030
Cl4 0.00164 0.00170 0.00017
Cl5 0.00397 -0.00598 0.00745
Cl6 -0.00106 -0.00013 -0.00020
Cl7 0.00036 0.00032 -0.00044
Cl8 0.00061 -0.00036 -0.00039
Cl9 -0.00247 -0.00141 -0.00155
Cl10 -0.00021 0.00048 0.00020
Cl11 -0.00006 0.00046 0.00040
Cl12 -0.00077 -0.00012 0.00055
Cl13 0.00026 -0.00070 0.00101
Cl14 -0.00100 0.00024 -0.00068
Cl15 0.00049 -0.00039 -0.00069
Cl16 0.00024 -0.00012 0.00032
Cl17 -0.00186 0.00262 0.00051
Cl18 0.01735 0.00620 0.00051
Cl19 -0.22999 0.02851 0.00898
Cl20 0.00469 -0.00136 0.00019
Cl21 -0.00049 -0.00011 0.00059
Cl22 0.00069 0.00003 0.00005
Cl23 0.00139 -0.00007 0.00129
Cl24 -0.00208 -0.00086 0.00051
Cl25 -0.00139 0.00030 -0.00071
Cl26 0.00284 -0.00139 0.00041
Cl27 -0.00020 -0.00108 -0.00008
Cl28 -0.00104 -0.00313 -0.00206
Cl29 -0.00045 -0.00097 -0.00007
Cl30 0.00006 0.00082 -0.00029
Cl31 -0.00045 -0.00010 0.00064
Cl32 -0.00048 0.00049 0.00117
Cl33 0.00033 0.00011 -0.00098
Cl34 0.00957 -0.00466 -0.00655
Cl35 0.00029 0.00182 0.00118
Cl36 -0.00061 -0.00151 -0.00015
Br1 -0.00023 0.00000 -0.00044
Br2 -0.00006 -0.00021 -0.00018
Br3 0.00039 0.00029 0.00066
Br4 -0.00047 0.00038 0.00069
Br5 0.00010 0.00014 -0.00037
Br6 0.00049 0.00019 0.00032
Br7 0.00048 -0.00002 -0.00019
Br8 -0.00003 -0.00032 -0.00038

Cl19 moved by -0.01500 0.00000 0.00000; energy -82653.096622
Na1 -0.00150 -0.00185 0.00119
Na2 0.00011 -0.00001 -0.00024
Al1 -0.00613 0.00047 0.00219
Al2 0.00064 0.00062 0.00162
Al3 0.00924 -0.00217 0.00082
Al4 0.00006 0.00038 -0.00270
Al5 -0.18130 0.02612 0.00988
Al6 0.00033 0.00183 0.00028
Ti1 0.00057 0.00009 0.00011
Ti2 0.00049 -0.00074 0.00126
Ti3 0.00186 0.00005 -0.00068
Ti4 0.00072 0.00061 -0.00109
Ti5 0.00068 0.00108 0.00153
Ti6 0.00237 -0.00068 0.00018
Cl1 -0.00012 0.00010 -0.00022
Cl2 0.00071 -0.00075 -0.00037
Cl3 -0.00018 0.00003 -0.00013
Cl4 -0.00181 -0.00020 -0.00023
Cl5 -0.00694 0.00500 -0.00848
Cl6 -0.00141 -0.00010 -0.00013
Cl7 0.00016 0.00015 -0.00045
Cl8 0.00044 -0.00048 -0.00046
Cl9 0.00175 -0.00269 0.00033
Cl10 -0.00036 0.00054 0.00024
Cl11 -0.00045 0.00046 0.00040
Cl12 0.00073 0.00079 -0.00073
Cl13 -0.00070 0.00053 -0.00094
Cl14 -0.00116 0.00016 -0.00058
Cl15 0.00016 -0.00003 0.00032
Cl16 0.00060 -0.00039 0.00022
Cl17 0.00222 0.00076 0.00258
Cl18 -0.01701 -0.00716 -0.00143
Cl19 0.21630 -0.02517 -0.00858
Cl20 -0.00421 0.00180 -0.00036
Cl21 -0.00027 -0.00041 0.00000
Cl22 0.00063 -0.00044 0.00033
Cl23 -0.00047 -0.00213 0.00088
Cl24 -0.00119 -0.00045 0.00013
Cl25 -0.00149 0.00041 -0.00085
Cl26 -0.00261 0.00108 -0.00094
Cl27 -0.00022 -0.00103 -0.00004
Cl28 0.00145 -0.00133 -0.00025
Cl29 -0.00078 -0.00071 0.00003
Cl30 0.00074 0.00062 -0.00007
Cl31 -0.00019 -0.00087 -0.00111
Cl32 -0.00043 -0.00085 -0.00055
Cl33 0.00003 0.00042 -0.00027
Cl34 -0.00961 0.00522 0.00500
Cl35 0.00047 0.00251 0.00180
Cl36 -0.00094 -0.00154 -0.00013
Br1 -0.00020 -0.00007 -0.00035
Br2 -0.00003 -0.00002 -0.00017
Br3 -0.00044 0.00029 0.00069
Br4 -0.00038 0.00081 0.00065
Br5 0.00027 -0.00018 0.00017
Br6 -0.00100 -0.00003 0.00007
Br7 -0.00016 -0.00007 -0.00010
Br8 -0.00019 -0.00040 -0.00028

Cl19 moved by -0.00051 0.01499 0.00000; energy -82653.098027
Na1 0.00292 0.00236 -0.00509
Na2 -0.00010 -0.00046 -0.00052
Al1 0.00056 0.00227 0.00277
Al2 0.00147 -0.00049 0.00142
Al3 -0.00406 0.00070 0.00038
Al4 0.00065 -0.00008 -0.00326
Al5 -0.03533 0.01662 0.00237
Al6 -0.00029 0.00051 0.00013
Ti1 0.00034 -0.00006 0.00036
Ti2 0.00008 -0.00082 0.00146
Ti3 0.00157 0.00005 -0.00030
Ti4 0.00022 0.00095 0.00018
Ti5 -0.00033 0.00174 -0.00092
Ti6 0.00203 -0.00058 0.00003
Cl1 -0.00043 0.00036 -0.00016
Cl2 0.00074 -0.00041 -0.00023
Cl3 -0.00013 -0.00005 -0.00024
Cl4 0.00068 0.00145 0.00007
Cl5 -0.00578 -0.00034 -0.00371
Cl6 -0.00129 -0.00003 -0.00037
Cl7 0.00025 0.00046 -0.00047
Cl8 0.00046 -0.00055 -0.00054
Cl9 -0.00039 0.00107 -0.00327
Cl10 -0.00021 0.00047 0.00017
Cl11 -0.00031 0.00048 0.00040
Cl12 -0.00017 0.00050 -0.00062
Cl13 -0.00096 0.00202 -0.00191
Cl14 -0.00102 0.00022 -0.00067
Cl15 0.00043 -0.00051 -0.00045
Cl16 0.00037 0.00005 0.00036
Cl17 0.00060 0.00097 0.00070
Cl18 0.01027 0.00119 0.00000
Cl19 0.03517 -0.03101 0.00272
Cl20 0.00023 -0.00008 -0.00067
Cl21 -0.00045 -0.00020 0.00050
Cl22 0.00058 -0.00053 0.00024
Cl23 0.00039 -0.00096 0.00113
Cl24 -0.00148 -0.00032 0.00011
Cl25 -0.00143 0.00033 -0.00064
Cl26 0.00053 -0.00061 0.00031
Cl27 -0.00017 -0.00097 0.00001
Cl28 0.00058 0.00250 0.00185
Cl29 -0.00065 -0.00082 0.00001
Cl30 0.00057 0.00071 0.00012
Cl31 0.00032 0.00045 0.00185
Cl32 -0.00065 -0.00102 0.00038
Cl33 0.00012 0.00037 -0.00045
Cl34 -0.00547 -0.00063 0.00230
Cl35 0.00031 0.00285 0.00200
Cl36 -0.00067 -0.00117 -0.00011
Br1 -0.00024 -0.00001 -0.00043
Br2 0.00000 0.00008 -0.00017
Br3 -0.00023 0.00027 0.00070
Br4 -0.00030 0.00101 0.00064
Br5 0.00018 0.00000 -0.00015
Br6 -0.00024 0.00003 0.00014
Br7 0.00015 -0.00006 -0.00014
Br8 -0.00014 -0.00036 -0.00031

Cl19 moved by 0.00051 -0.01499 0.00000; energy -82653.098019
Na1 -0.00367 -0.00363 0.00382
Na2 -0.00043 0.00068 -0.00032
Al1 0.00090 0.00174 -0.00300
Al2 0.00147 0.00195 0.00137
Al3 0.00321 -0.00096 0.00075
Al4 0.00284 0.00165 -0.00073
Al5 0.03512 -0.01538 0.00240
Al6 -0.00050 0.00165 0.00038
Ti1 0.00019 0.00070 0.00064
Ti2 -0.00044 0.00033 -0.00089
Ti3 0.00159 -0.00007 -0.00107
Ti4 0.00026 -0.00033 -0.00040
Ti5 0.00024 -0.00160 0.00091
Ti6 0.00206 -0.00041 0.00051
Cl1 -0.00037 -0.00024 -0.00010
Cl2 0.00087 -0.00084 -0.00047
Cl3 -0.00045 0.00034 0.00040
Cl4 -0.00086 0.00003 -0.00013
Cl5 0.00272 -0.00052 0.00256
Cl6 -0.00118 -0.00020 0.00003
Cl7 0.00027 0.00001 -0.00043
Cl8 0.00059 -0.00030 -0.00031
Cl9 -0.00033 -0.00532 0.00215
Cl10 -0.00036 0.00055 0.00028
Cl11 -0.00020 0.00043 0.00040
Cl12 0.00014 0.00018 0.00044
Cl13 0.00049 -0.00209 0.00190
Cl14 -0.00114 0.00018 -0.00059
Cl15 0.00022 0.00009 0.00008
Cl16 0.00047 -0.00056 0.00018
Cl17 -0.00023 0.00240 0.00242
Cl18 -0.01016 -0.00231 -0.00093
Cl19 -0.03369 0.03101 -0.00277
Cl20 0.00035 0.00050 0.00055
Cl21 -0.00031 -0.00033 0.00009
Cl22 0.00074 0.00012 0.00014
Cl23 0.00054 -0.00121 0.00105
Cl24 -0.00178 -0.00099 0.00052
Cl25 -0.00146 0.00040 -0.00092
Cl26 -0.00028 0.00030 -0.00086
Cl27 -0.00025 -0.00115 -0.00014
Cl28 -0.00017 -0.00674 -0.00403
Cl29 -0.00059 -0.00086 -0.00005
Cl30 0.00024 0.00072 -0.00047
Cl31 -0.00097 -0.00148 -0.00238
Cl32 -0.00027 0.00064 0.00023
Cl33 0.00023 0.00015 -0.00080
Cl34 0.00532 0.00131 -0.00378
Cl35 0.00045 0.00150 0.00100
Cl36 -0.00087 -0.00187 -0.00018
Br1 -0.00020 -0.00006 -0.00036
Br2 -0.00010 -0.00030 -0.00018
Br3 0.00017 0.00030 0.00065
Br4 -0.00055 0.00018 0.00070
Br5 0.00020 -0.00004 -0.00005
Br6 -0.00028 0.00013 0.00025
Br7 0.00017 -0.00003 -0.00015
Br8 -0.00009 -0.00036 -0.00034

Cl19 moved by -0.00116 -0.00156 0.01487; energy -82653.098028
Na1 -0.00534 -0.00523 0.00565
Na2 -0.00010 0.00017 -0.00026
Al1 -0.00035 0.00443 -0.00214
Al2 0.00125 0.00095 0.00190
Al3 0.00152 -0.00053 0.00111
Al4 0.00128 0.00059 -0.00202
Al5 -0.01430 0.00030 0.01550
Al6 -0.00031 0.00132 0.00095
Ti1 0.00032 0.00023 -0.00016
Ti2 -0.00039 -0.00007 -0.00032
Ti3 0.00174 0.00029 -0.00192
Ti4 0.00044 0.00060 -0.00149
Ti5 -0.00045 -0.00112 -0.00004
Ti6 0.00232 -0.00075 -0.00018
Cl1 -0.00028 0.00001 -0.00031
Cl2 0.00086 -0.00072 -0.00062
Cl3 -0.00038 0.00025 0.00031
Cl4 -0.00045 0.00051 -0.00016
Cl5 0.00468 -0.00286 0.00088
Cl6 -0.00116 -0.00041 0.00041
Cl7 0.00018 0.00020 -0.00067
Cl8 0.00060 -0.00025 -0.00010
Cl9 -0.00029 -0.00501 0.00063
Cl10 -0.00041 0.00052 0.00035
Cl11 -0.00026 0.00047 0.00042
Cl12 0.00037 -0.00013 0.00045
Cl13 0.00022 -0.00143 0.00113
Cl14 -0.00132 0.00004 -0.00040
Cl15 0.00016 0.00010 0.00034
Cl16 0.00050 -0.00039 0.00006
Cl17 0.00041 0.00044 0.00587
Cl18 -0.00338 -0.00171 -0.00249
Cl19 0.02428 0.00462 -0.02941
Cl20 0.00032 0.00015 -0.00002
Cl21 -0.00056 0.00003 0.00083
Cl22 0.00060 -0.00041 0.00029
Cl23 0.00024 -0.00138 0.00072
Cl24 -0.00151 -0.00057 0.00012
Cl25 -0.00144 0.00034 -0.00071
Cl26 -0.00043 0.00038 -0.00089
Cl27 -0.00014 -0.00093 0.00007
Cl28 0.00023 -0.00008 -0.00033
Cl29 -0.00085 -0.00064 0.00007
Cl30 0.00045 0.00080 -0.00018
Cl31 -0.00022 0.00025 0.00024
Cl32 0.00039 0.00120 0.00329
Cl33 0.00003 0.00045 -0.00027
Cl34 -0.00850 0.00458 0.00082
Cl35 0.00042 0.00223 0.00159
Cl36 -0.00080 -0.00160 -0.00017
Br1 -0.00013 -0.00016 -0.00015
Br2 -0.00004 -0.00008 -0.00017
Br3 0.00014 0.00030 0.00067
Br4 -0.00045 0.00048 0.00068
Br5 0.00037 -0.00033 0.00045
Br6 -0.00008 0.00004 0.00012
Br7 0.00007 -0.00005 -0.00011
Br8 -0.00022 -0.00042 -0.00025

Cl19 moved by 0.00116 0.00156 -0.01487; energy -82653.098031
Na1 0.00434 0.00370 -0.00678
Na2 -0.00042 0.00006 -0.00058
Al1 0.00178 -0.00040 0.00191
Al2 0.00169 0.00052 0.00088
Al3 -0.00232 0.00027 0.00002
Al4 0.00224 0.00098 -0.00196
Al5 0.01370 0.00047 -0.01055
Al6 -0.00048 0.00086 -0.00044
Ti1 0.00021 0.00041 0.00116
Ti2 0.00003 -0.00042 0.00089
Ti3 0.00142 -0.00030 0.00055
Ti4 0.00004 0.00003 0.00127
Ti5 0.00035 0.00127 0.00003
Ti6 0.00177 -0.00024 0.00072
Cl1 -0.00052 0.00011 0.00005
Cl2 0.00075 -0.00054 -0.00009
Cl3 -0.00020 0.00004 -0.00015
Cl4 0.00026 0.00096 0.00009
Cl5 -0.00770 0.00195 -0.00205
Cl6 -0.00132 0.00018 -0.00075
Cl7 0.00034 0.00027 -0.00023
Cl8 0.00044 -0.00060 -0.00074
Cl9 -0.00043 0.00083 -0.00182
Cl10 -0.00016 0.00050 0.00009
Cl11 -0.00025 0.00045 0.00037
Cl12 -0.00040 0.00080 -0.00063
Cl13 -0.00067 0.00131 -0.00109
Cl14 -0.00084 0.00036 -0.00086
Cl15 0.00048 -0.00052 -0.00071
Cl16 0.00035 -0.00012 0.00048
Cl17 -0.00004 0.00288 -0.00258
Cl18 0.00333 0.00055 0.00157
Cl19 -0.02212 -0.00356 0.02912
Cl20 0.00025 0.00026 -0.00010
Cl21 -0.00019 -0.00055 -0.00024
Cl22 0.00072 0.00000 0.00009
Cl23 0.00069 -0.00080 0.00146
Cl24 -0.00176 -0.00075 0.00051
Cl25 -0.00145 0.00038 -0.00085
Cl26 0.00067 -0.00070 0.00034
Cl27 -0.00029 -0.00119 -0.00020
Cl28 0.00018 -0.00431 -0.00197
Cl29 -0.00038 -0.00103 -0.00011
Cl30 0.00035 0.00063 -0.00017
Cl31 -0.00042 -0.00123 -0.00072
Cl32 -0.00135 -0.00161 -0.00284
Cl33 0.00032 0.00008 -0.00098
Cl34 0.00842 -0.00399 -0.00227
Cl35 0.00034 0.00211 0.00140
Cl36 -0.00075 -0.00145 -0.00011
Br1 -0.00030 0.00009 -0.00064
Br2 -0.00005 -0.00014 -0.00018
Br3 -0.00019 0.00028 0.00068
Br4 -0.00040 0.00071 0.00066
Br5 0.00000 0.00029 -0.00064
Br6 -0.00043 0.00013 0.00027
Br7 0.00025 -0.00004 -0.00017
Br8 -0.00001 -0.00029 -0.00041

Cl20 moved by 0.01500 0.00000 0.00000; energy -82653.097925
Na1 -0.00047 -0.00028 -0.00166
Na2 -0.00012 0.00028 -0.00030
Al1 0.00011 0.00171 0.00016
Al2 0.00117 0.00119 0.00120
Al3 0.03341 -0.03576 -0.05244
Al4 0.00139 0.00110 -0.00159
Al5 -0.00451 -0.00484 0.00264
Al6 -0.00023 0.00168 0.00012
Ti1 0.00044 0.00032 0.00055
Ti2 0.00065 -0.00114 0.00159
Ti3 0.00156 -0.00001 -0.00037
Ti4 0.00137 -0.00022 -0.00055
Ti5 -0.00084 0.00052 0.00009
Ti6 0.00205 -0.00048 0.00072
Cl1 -0.00031 0.00000 -0.00007
Cl2 0.00078 -0.00075 -0.00028
Cl3 -0.00020 0.00004 -0.00016
Cl4 -0.00283 -0.00031 -0.00099
Cl5 -0.00089 0.00009 -0.00096
Cl6 -0.00127 -0.00005 -0.00029
Cl7 0.00029 0.00002 -0.00033
Cl8 0.00048 -0.00048 -0.00049
Cl9 -0.00018 -0.00201 -0.00052
Cl10 -0.00024 0.00047 0.00018
Cl11 -0.00038 0.00044 0.00037
Cl12 0.00002 0.00045 -0.00024
Cl13 0.00091 0.00201 -0.00137
Cl14 -0.00102 0.00023 -0.00069
Cl15 0.00023 0.00016 0.00062
Cl16 0.00052 -0.00041 0.00032
Cl17 0.00030 0.00170 0.00156
Cl18 0.01261 -0.00176 -0.00700
Cl19 0.00483 0.00050 0.00046
Cl20 -0.04555 0.03909 0.06097
Cl21 -0.00025 -0.00039 0.00004
Cl22 0.00066 -0.00016 0.00017
Cl23 0.00027 -0.00147 0.00105
Cl24 -0.00153 -0.00078 0.00039
Cl25 -0.00150 0.00044 -0.00101
Cl26 -0.00339 -0.00024 -0.00013
Cl27 -0.00027 -0.00115 -0.00017
Cl28 0.00048 -0.00242 -0.00134
Cl29 -0.00057 -0.00090 -0.00010
Cl30 0.00047 0.00066 -0.00034
Cl31 -0.00013 -0.00061 0.00005
Cl32 0.00030 -0.00065 -0.00037
Cl33 0.00016 0.00025 -0.00059
Cl34 0.00283 0.00278 -0.00020
Cl35 0.00045 0.00209 0.00143
Cl36 -0.00095 -0.00172 -0.00013
Br1 -0.00024 -0.00001 -0.00045
Br2 -0.00006 -0.00012 -0.00018
Br3 -0.00048 0.00031 0.00072
Br4 -0.00037 0.00091 0.00063
Br5 0.00012 0.00003 -0.00015
Br6 0.00025 -0.00001 0.00001
Br7 -0.00043 -0.00005 -0.00018
Br8 -0.00004 -0.00032 -0.00038

Cl20 moved by -0.01500 0.00000 0.00000; energy -82653.097919
Na1 -0.00020 -0.00105 0.00033
Na2 -0.00040 -0.00005 -0.00053
Al1 0.00137 0.00233 -0.00041
Al2 0.00177 0.00028 0.00158
Al3 -0.03362 0.03597 0.05425
Al4 0.00213 0.00046 -0.00239
Al5 0.00503 0.00546 0.00214
Al6 -0.00057 0.00050 0.00038
Ti1 0.00010 0.00032 0.00046
Ti2 -0.00099 0.00064 -0.00101
Ti3 0.00160 -0.00001 -0.00099
Ti4 -0.00089 0.00084 0.00032
Ti5 0.00074 -0.00036 -0.00007
Ti6 0.00203 -0.00050 -0.00017
Cl1 -0.00049 0.00012 -0.00019
Cl2 0.00083 -0.00050 -0.00042
Cl3 -0.00038 0.00025 0.00032
Cl4 0.00267 0.00171 0.00088
Cl5 -0.00217 -0.00100 -0.00017
Cl6 -0.00121 -0.00017 -0.00006
Cl7 0.00022 0.00044 -0.00056
Cl8 0.00056 -0.00037 -0.00036
Cl9 -0.00054 -0.00213 -0.00067
Cl10 -0.00033 0.00055 0.00026
Cl11 -0.00013 0.00048 0.00042
Cl12 -0.00005 0.00022 0.00007
Cl13 -0.00131 -0.00209 0.00140
Cl14 -0.00113 0.00017 -0.00058
Cl15 0.00041 -0.00057 -0.00100
Cl16 0.00032 -0.00010 0.00022
Cl17 0.00006 0.00166 0.00158
Cl18 -0.01280 0.00073 0.00623
Cl19 -0.00406 0.00033 -0.00033
Cl20 0.04558 -0.03913 -0.06177
Cl21 -0.00050 -0.00014 0.00054
Cl22 0.00066 -0.00025 0.00021
Cl23 0.00066 -0.00069 0.00113
Cl24 -0.00173 -0.00053 0.00024
Cl25 -0.00138 0.00028 -0.00055
Cl26 0.00367 -0.00009 -0.00052
Cl27 -0.00015 -0.00097 0.00004
Cl28 -0.00007 -0.00199 -0.00095
Cl29 -0.00067 -0.00078 0.00005
Cl30 0.00034 0.00078 -0.00002
Cl31 -0.00052 -0.00036 -0.00053
Cl32 -0.00119 0.00026 0.00094
Cl33 0.00019 0.00027 -0.00066
Cl34 -0.00304 -0.00220 -0.00128
Cl35 0.00031 0.00226 0.00156
Cl36 -0.00060 -0.00132 -0.00016
Br1 -0.00020 -0.00006 -0.00034
Br2 -0.00004 -0.00011 -0.00017
Br3 0.00041 0.00026 0.00064
Br4 -0.00047 0.00028 0.00071
Br5 0.00025 -0.00007 -0.00005
Br6 -0.00076 0.00017 0.00038
Br7 0.00075 -0.00004 -0.00010
Br8 -0.00019 -0.00040 -0.00027

Cl20 moved by -0.00051 0.01499 0.00000; energy -82653.097621
Na1 0.00011 -0.00073 0.00082
Na2 -0.00133 -0.00084 -0.00148
Al1 0.00069 0.00200 0.00018
Al2 0.00165 -0.00063 0.00145
Al3 -0.03712 0.06930 0.08704
Al4 0.00190 0.00067 -0.00282
Al5 0.00083 0.00412 0.00413
Al6 -0.00074 -0.00221 0.00013
Ti1 0.00028 -0.00011 0.00034
Ti2 -0.00082 0.00030 0.00100
Ti3 0.00168 -0.00016 -0.00103
Ti4 -0.00080 0.00101 -0.00043
Ti5 0.00055 -0.00111 -0.00057
Ti6 0.00176 -0.00024 -0.00051
Cl1 -0.00027 0.00029 -0.00020
Cl2 0.00069 0.00031 -0.00014
Cl3 -0.00013 -0.00019 -0.00030
Cl4 -0.00143 0.01262 0.00860
Cl5 -0.00173 -0.00061 -0.00074
Cl6 -0.00121 -0.00016 -0.00010
Cl7 0.00005 0.00148 -0.00087
Cl8 0.00056 -0.00034 -0.00034
Cl9 -0.00045 -0.00203 -0.00072
Cl10 -0.00039 0.00062 0.00030
Cl11 -0.00027 0.00053 0.00041
Cl12 -0.00004 0.00037 -0.00014
Cl13 0.00079 0.00097 -0.00078
Cl14 -0.00114 0.00017 -0.00056
Cl15 0.00049 -0.00051 -0.00052
Cl16 0.00022 0.00010 0.00030
Cl17 0.00025 0.00158 0.00146
Cl18 -0.00505 -0.00363 0.00152
Cl19 -0.00140 0.00009 -0.00018
Cl20 0.04170 -0.08469 -0.09709
Cl21 -0.00062 0.00008 0.00085
Cl22 0.00063 -0.00033 0.00025
Cl23 0.00111 0.00352 0.00027
Cl24 -0.00185 -0.00059 0.00030
Cl25 -0.00125 0.00008 -0.00011
Cl26 0.00017 -0.00380 -0.00033
Cl27 -0.00012 -0.00090 0.00009
Cl28 0.00035 -0.00212 -0.00089
Cl29 -0.00055 -0.00091 -0.00002
Cl30 0.00047 0.00063 0.00010
Cl31 -0.00039 -0.00027 -0.00045
Cl32 -0.00070 0.00058 0.00076
Cl33 0.00012 0.00041 -0.00047
Cl34 0.00223 0.00084 -0.00133
Cl35 0.00029 0.00234 0.00172
Cl36 -0.00030 -0.00077 -0.00008
Br1 -0.00023 -0.00001 -0.00040
Br2 0.00000 0.00008 -0.00018
Br3 0.00081 0.00131 0.00002
Br4 -0.00031 0.00088 0.00065
Br5 0.00035 -0.00021 0.00021
Br6 -0.00069 0.00126 0.00112
Br7 0.00075 -0.00003 0.00000
Br8 -0.00024 -0.00041 -0.00023

Cl20 moved by 0.00051 -0.01499 0.00000; energy -82653.097619
Na1 -0.00079 -0.00061 -0.00216
Na2 0.00080 0.00107 0.00063
Al1 0.00079 0.00203 -0.00043
Al2 0.00129 0.00212 0.00134
Al3 0.03481 -0.06879 -0.08250
Al4 0.00163 0.00091 -0.00116
Al5 -0.00030 -0.00356 0.00062
Al6 -0.00004 0.00441 0.00039
Ti1 0.00025 0.00076 0.00066
Ti2 0.00047 -0.00075 -0.00047
Ti3 0.00148 0.00014 -0.00034
Ti4 0.00129 -0.00040 0.00020
Ti5 -0.00065 0.00127 0.00059
Ti6 0.00232 -0.00073 0.00105
Cl1 -0.00053 -0.00017 -0.00006
Cl2 0.00092 -0.00157 -0.00057
Cl3 -0.00045 0.00049 0.00048
Cl4 0.00122 -0.01090 -0.00847
Cl5 -0.00133 -0.00029 -0.00040
Cl6 -0.00127 -0.00007 -0.00024
Cl7 0.00048 -0.00102 -0.00001
Cl8 0.00048 -0.00050 -0.00051
Cl9 -0.00027 -0.00210 -0.00047
Cl10 -0.00018 0.00040 0.00014
Cl11 -0.00024 0.00038 0.00039
Cl12 0.00001 0.00030 -0.00004
Cl13 -0.00120 -0.00111 0.00085
Cl14 -0.00102 0.00023 -0.00070
Cl15 0.00015 0.00009 0.00016
Cl16 0.00062 -0.00061 0.00024
Cl17 0.00011 0.00179 0.00168
Cl18 0.00515 0.00248 -0.00246
Cl19 0.00206 0.00078 0.00027
Cl20 -0.03967 0.08433 0.09356
Cl21 -0.00013 -0.00061 -0.00028
Cl22 0.00070 -0.00007 0.00013
Cl23 -0.00020 -0.00585 0.00196
Cl24 -0.00142 -0.00072 0.00034
Cl25 -0.00163 0.00063 -0.00144
Cl26 0.00010 0.00347 -0.00033
Cl27 -0.00030 -0.00122 -0.00022
Cl28 0.00006 -0.00230 -0.00141
Cl29 -0.00068 -0.00077 -0.00002
Cl30 0.00034 0.00080 -0.00045
Cl31 -0.00025 -0.00071 -0.00003
Cl32 -0.00021 -0.00096 -0.00018
Cl33 0.00023 0.00011 -0.00078
Cl34 -0.00242 -0.00020 -0.00013
Cl35 0.00047 0.00200 0.00127
Cl36 -0.00125 -0.00229 -0.00021
Br1 -0.00021 -0.00006 -0.00039
Br2 -0.00010 -0.00031 -0.00017
Br3 -0.00086 -0.00070 0.00131
Br4 -0.00054 0.00030 0.00069
Br5 0.00002 0.00018 -0.00041
Br6 0.00019 -0.00115 -0.00077
Br7 -0.00043 -0.00006 -0.00028
Br8 0.00001 -0.00030 -0.00042

Cl20 moved by -0.00116 -0.00156 0.01487; energy -82653.097134
Na1 -0.00162 0.00127 -0.00042
Na2 -0.00070 -0.00059 -0.00065
Al1 0.00109 0.00285 -0.00054
Al2 0.00176 0.00027 0.00239
Al3 -0.05274 0.08047 0.13695
Al4 0.00171 0.00006 -0.00267
Al5 0.00209 0.00421 0.00500
Al6 -0.00036 0.00073 0.00089
Ti1 0.00006 0.00035 0.00003
Ti2 0.00109 0.00079 -0.00032
Ti3 0.00126 0.00033 -0.00268
Ti4 -0.00092 0.00034 -0.00180
Ti5 0.00132 -0.00178 -0.00042
Ti6 0.00210 -0.00101 -0.00182
Cl1 -0.00040 0.00017 -0.00038
Cl2 0.00089 -0.00051 -0.00078
Cl3 -0.00043 0.00025 0.00052
Cl4 -0.00064 0.00554 -0.00013
Cl5 -0.00191 -0.00076 -0.00062
Cl6 -0.00085 -0.00072 0.00099
Cl7 0.00019 0.00050 -0.00067
Cl8 0.00075 -0.00004 -0.00001
Cl9 -0.00051 -0.00232 -0.00072
Cl10 -0.00031 0.00051 0.00033
Cl11 -0.00010 0.00049 0.00047
Cl12 0.00005 0.00010 0.00018
Cl13 -0.00088 -0.00101 0.00015
Cl14 -0.00143 -0.00002 -0.00030
Cl15 0.00034 -0.00008 0.00047
Cl16 0.00029 -0.00021 -0.00018
Cl17 0.00036 0.00140 0.00166
Cl18 -0.00733 0.00002 0.00046
Cl19 0.00041 -0.00013 0.00004
Cl20 0.06227 -0.08937 -0.15733
Cl21 -0.00068 0.00011 0.00103
Cl22 0.00072 -0.00001 0.00027
Cl23 0.00031 -0.00268 0.00141
Cl24 -0.00167 -0.00039 0.00000
Cl25 -0.00117 0.00022 0.00006
Cl26 -0.00104 0.00218 0.01646
Cl27 0.00004 -0.00063 0.00036
Cl28 0.00032 -0.00186 -0.00085
Cl29 -0.00085 -0.00041 0.00035
Cl30 0.00038 0.00084 0.00004
Cl31 -0.00067 -0.00004 -0.00088
Cl32 -0.00104 0.00092 0.00110
Cl33 0.00012 0.00037 -0.00051
Cl34 0.00041 -0.00050 -0.00247
Cl35 0.00031 0.00245 0.00168
Cl36 -0.00075 -0.00142 -0.00024
Br1 -0.00013 -0.00016 -0.00013
Br2 -0.00007 -0.00013 -0.00016
Br3 -0.00088 -0.00078 0.00132
Br4 -0.00063 -0.00002 0.00069
Br5 0.00051 -0.00045 0.00069
Br6 -0.00103 0.00089 0.00096
Br7 0.00095 -0.00009 0.00073
Br8 -0.00047 -0.00052 -0.00002

Cl20 moved by 0.00116 0.00156 -0.01487; energy -82653.097164
Na1 0.00094 -0.00260 -0.00087
Na2 0.00018 0.00081 -0.00018
Al1 0.00039 0.00118 0.00031
Al2 0.00118 0.00120 0.00039
Al3 0.04867 -0.07530 -0.13019
Al4 0.00181 0.00151 -0.00130
Al5 -0.00154 -0.00363 -0.00023
Al6 -0.00043 0.00141 -0.00039
Ti1 0.00048 0.00029 0.00097
Ti2 -0.00148 -0.00129 0.00086
Ti3 0.00189 -0.00033 0.00132
Ti4 0.00142 0.00028 0.00158
Ti5 -0.00143 0.00195 0.00042
Ti6 0.00198 0.00001 0.00237
Cl1 -0.00040 -0.00005 0.00013
Cl2 0.00072 -0.00073 0.00008
Cl3 -0.00015 0.00004 -0.00036
Cl4 0.00046 -0.00412 0.00000
Cl5 -0.00116 -0.00013 -0.00054
Cl6 -0.00162 0.00050 -0.00134
Cl7 0.00033 -0.00003 -0.00023
Cl8 0.00029 -0.00081 -0.00084
Cl9 -0.00021 -0.00182 -0.00048
Cl10 -0.00026 0.00051 0.00011
Cl11 -0.00041 0.00043 0.00032
Cl12 -0.00008 0.00057 -0.00037
Cl13 0.00044 0.00086 -0.00006
Cl14 -0.00072 0.00042 -0.00096
Cl15 0.00030 -0.00034 -0.00084
Cl16 0.00056 -0.00030 0.00072
Cl17 0.00000 0.00197 0.00147
Cl18 0.00736 -0.00111 -0.00143
Cl19 0.00023 0.00100 0.00006
Cl20 -0.05847 0.08433 0.15134
Cl21 -0.00007 -0.00064 -0.00045
Cl22 0.00060 -0.00041 0.00011
Cl23 0.00063 0.00051 0.00077
Cl24 -0.00160 -0.00092 0.00063
Cl25 -0.00171 0.00050 -0.00164
Cl26 0.00128 -0.00242 -0.01659
Cl27 -0.00047 -0.00149 -0.00049
Cl28 0.00009 -0.00255 -0.00144
Cl29 -0.00038 -0.00126 -0.00039
Cl30 0.00043 0.00060 -0.00040
Cl31 0.00003 -0.00094 0.00041
Cl32 0.00014 -0.00133 -0.00052
Cl33 0.00023 0.00015 -0.00074
Cl34 -0.00052 0.00117 0.00102
Cl35 0.00046 0.00189 0.00130
Cl36 -0.00079 -0.00162 -0.00004
Br1 -0.00030 0.00010 -0.00066
Br2 -0.00003 -0.00010 -0.00019
Br3 0.00083 0.00139 0.00001
Br4 -0.00021 0.00121 0.00065
Br5 -0.00014 0.00042 -0.00089
Br6 0.00053 -0.00076 -0.00059
Br7 -0.00065 0.00000 -0.00108
Br8 0.00025 -0.00019 -0.00064

Cl21 moved by 0.01500 0.00000 0.00000; energy -82653.097926
Na1 -0.00037 -0.00062 -0.00028
Na2 -0.00028 0.00005 -0.00019
Al1 0.00076 0.00200 0.00056
Al2 0.00167 0.00033 0.00141
Al3 -0.00053 0.00023 0.00113
Al4 0.00169 0.00085 -0.00153
Al5 0.00069 0.00058 0.00295
Al6 -0.00058 0.00049 0.00081
Ti1 -0.00040 0.00050 0.00043
Ti2 -0.00022 0.00050 0.00003
Ti3 0.00313 -0.00122 0.00016
Ti4 -0.00042 -0.00124 -0.00081
Ti5 0.04074 -0.03191 -0.05747
Ti6 0.00258 0.00041 0.00108
Cl1 -0.00050 0.00022 -0.00020
Cl2 0.00090 -0.00045 -0.00048
Cl3 -0.00023 -0.00001 0.00006
Cl4 -0.00011 0.00057 -0.00013
Cl5 -0.00153 -0.00035 -0.00084
Cl6 -0.00142 0.00008 -0.00055
Cl7 0.00019 0.00042 -0.00075
Cl8 0.00050 -0.00025 -0.00043
Cl9 -0.00046 -0.00215 -0.00091
Cl10 -0.00067 0.00100 -0.00015
Cl11 0.00060 0.00071 0.00042
Cl12 -0.00008 0.00042 -0.00031
Cl13 -0.00008 -0.00033 0.00035
Cl14 0.00024 -0.00036 0.00076
Cl15 0.00006 0.00000 0.00040
Cl16 0.00039 -0.00018 0.00036
Cl17 0.00023 0.00163 0.00138
Cl18 -0.00001 -0.00068 -0.00055
Cl19 0.00021 0.00035 -0.00016
Cl20 0.00042 -0.00004 -0.00038
Cl21 -0.04482 0.03363 0.06048
Cl22 0.00322 0.00294 0.00023
Cl23 0.00053 -0.00085 0.00079
Cl24 -0.00162 -0.00055 0.00014
Cl25 -0.00155 0.00051 -0.00115
Cl26 0.00011 -0.00017 -0.00052
Cl27 -0.00071 -0.00156 -0.00048
Cl28 0.00017 -0.00227 -0.00131
Cl29 -0.00041 -0.00105 -0.00012
Cl30 0.00038 0.00074 -0.00031
Cl31 -0.00455 0.00443 -0.00200
Cl32 -0.00358 -0.00468 0.00325
Cl33 0.00151 -0.00024 -0.00049
Cl34 -0.00023 0.00014 -0.00098
Cl35 0.00045 0.00210 0.00134
Cl36 -0.00070 -0.00137 -0.00015
Br1 0.00074 -0.00045 -0.00049
Br2 -0.00009 -0.00026 -0.00017
Br3 -0.00008 0.00027 0.00071
Br4 -0.00057 0.00029 0.00055
Br5 0.00018 -0.00002 -0.00015
Br6 0.00388 -0.00275 -0.00507
Br7 0.00080 0.00004 -0.00013
Br8 -0.00031 -0.00049 -0.00020

Cl21 moved by -0.01500 0.00000 0.00000; energy -82653.097940
Na1 -0.00031 -0.00070 -0.00104
Na2 -0.00025 0.00017 -0.00065
Al1 0.00072 0.00204 -0.00081
Al2 0.00127 0.00113 0.00137
Al3 -0.00034 -0.00047 0.00001
Al4 0.00183 0.00072 -0.00245
Al5 -0.00013 0.00003 0.00182
Al6 -0.00021 0.00168 -0.00030
Ti1 0.00089 0.00014 0.00058
Ti2 -0.00015 -0.00098 0.00052
Ti3 0.00006 0.00121 -0.00157
Ti4 0.00088 0.00184 0.00058
Ti5 -0.04024 0.03240 0.05810
Ti6 0.00151 -0.00138 -0.00054
Cl1 -0.00031 -0.00010 -0.00006
Cl2 0.00072 -0.00080 -0.00023
Cl3 -0.00035 0.00030 0.00011
Cl4 -0.00007 0.00091 0.00006
Cl5 -0.00154 -0.00056 -0.00030
Cl6 -0.00106 -0.00030 0.00021
Cl7 0.00032 0.00005 -0.00015
Cl8 0.00054 -0.00060 -0.00041
Cl9 -0.00027 -0.00200 -0.00029
Cl10 0.00008 0.00003 0.00060
Cl11 -0.00110 0.00019 0.00038
Cl12 0.00005 0.00025 0.00013
Cl13 -0.00036 0.00017 -0.00029
Cl14 -0.00247 0.00077 -0.00205
Cl15 0.00058 -0.00042 -0.00076
Cl16 0.00045 -0.00033 0.00018
Cl17 0.00013 0.00174 0.00175
Cl18 0.00006 -0.00045 -0.00038
Cl19 0.00044 0.00050 0.00025
Cl20 0.00017 0.00044 0.00026
Cl21 0.04349 -0.03461 -0.06058
Cl22 -0.00180 -0.00324 0.00014
Cl23 0.00040 -0.00132 0.00139
Cl24 -0.00165 -0.00076 0.00049
Cl25 -0.00134 0.00022 -0.00041
Cl26 0.00015 -0.00015 -0.00003
Cl27 0.00028 -0.00055 0.00036
Cl28 0.00024 -0.00215 -0.00098
Cl29 -0.00082 -0.00063 0.00008
Cl30 0.00042 0.00070 -0.00004
Cl31 0.00388 -0.00542 0.00147
Cl32 0.00264 0.00426 -0.00268
Cl33 -0.00109 0.00073 -0.00075
Cl34 0.00009 0.00050 -0.00049
Cl35 0.00032 0.00224 0.00165
Cl36 -0.00085 -0.00167 -0.00014
Br1 -0.00113 0.00036 -0.00032
Br2 0.00000 0.00004 -0.00018
Br3 0.00003 0.00030 0.00064
Br4 -0.00027 0.00091 0.00079
Br5 0.00019 -0.00002 -0.00006
Br6 -0.00449 0.00301 0.00565
Br7 -0.00046 -0.00014 -0.00015
Br8 0.00008 -0.00023 -0.00045

Cl21 moved by -0.00051 0.01499 0.00000; energy -82653.097761
Na1 -0.00025 -0.00068 -0.00114
Na2 -0.00025 0.00017 -0.00069
Al1 0.00069 0.00217 -0.00101
Al2 0.00127 0.00128 0.00145
Al3 -0.00043 -0.00073 -0.00017
Al4 0.00187 0.00063 -0.00256
Al5 -0.00025 -0.00015 0.00140
Al6 -0.00024 0.00198 -0.00027
Ti1 0.00021 0.00006 0.00140
Ti2 -0.00058 -0.00243 0.00047
Ti3 0.00067 0.00248 -0.00145
Ti4 0.00060 0.00046 0.00065
Ti5 -0.03402 0.06057 0.07941
Ti6 0.00143 -0.00156 -0.00068
Cl1 -0.00030 -0.00015 -0.00005
Cl2 0.00070 -0.00097 -0.00028
Cl3 -0.00050 0.00051 0.00045
Cl4 -0.00003 0.00102 0.00008
Cl5 -0.00154 -0.00062 -0.00015
Cl6 -0.00108 -0.00042 0.00033
Cl7 0.00034 0.00000 -0.00012
Cl8 0.00023 -0.00005 -0.00132
Cl9 -0.00024 -0.00201 -0.00021
Cl10 0.00030 -0.00017 0.00032
Cl11 0.00043 0.00044 0.00027
Cl12 0.00009 0.00017 0.00024
Cl13 -0.00052 0.00050 -0.00066
Cl14 -0.00159 -0.00001 -0.00084
Cl15 0.00053 -0.00018 -0.00040
Cl16 0.00044 -0.00037 0.00011
Cl17 0.00013 0.00171 0.00178
Cl18 0.00012 -0.00035 -0.00032
Cl19 0.00048 0.00050 0.00036
Cl20 0.00017 0.00055 0.00036
Cl21 0.03570 -0.06563 -0.08416
Cl22 0.00193 0.00041 0.00001
Cl23 0.00036 -0.00143 0.00141
Cl24 -0.00166 -0.00077 0.00050
Cl25 -0.00132 0.00017 -0.00033
Cl26 0.00016 -0.00013 0.00004
Cl27 0.00045 0.00163 0.00178
Cl28 0.00025 -0.00211 -0.00095
Cl29 -0.00092 -0.00054 0.00013
Cl30 0.00041 0.00073 -0.00002
Cl31 0.00489 -0.00738 0.00235
Cl32 -0.00144 0.00581 0.00515
Cl33 -0.00051 0.00021 -0.00136
Cl34 0.00007 0.00057 -0.00037
Cl35 0.00030 0.00228 0.00169
Cl36 -0.00083 -0.00174 -0.00017
Br1 -0.00086 0.00034 -0.00059
Br2 0.00010 0.00024 -0.00018
Br3 0.00038 0.00027 0.00063
Br4 0.00005 0.00390 -0.00005
Br5 0.00006 0.00017 -0.00043
Br6 -0.00652 -0.00111 -0.00118
Br7 -0.00019 -0.00009 -0.00015
Br8 0.00015 -0.00021 -0.00052

Cl21 moved by 0.00051 -0.01499 0.00000; energy -82653.097769
Na1 -0.00043 -0.00064 -0.00018
Na2 -0.00028 0.00006 -0.00015
Al1 0.00079 0.00186 0.00076
Al2 0.00167 0.00018 0.00133
Al3 -0.00045 0.00049 0.00131
Al4 0.00165 0.00094 -0.00142
Al5 0.00080 0.00076 0.00336
Al6 -0.00055 0.00018 0.00078
Ti1 0.00032 0.00058 -0.00040
Ti2 0.00023 0.00199 0.00010
Ti3 0.00248 -0.00252 0.00001
Ti4 -0.00011 0.00021 -0.00088
Ti5 0.03302 -0.06033 -0.07719
Ti6 0.00267 0.00059 0.00123
Cl1 -0.00050 0.00027 -0.00021
Cl2 0.00091 -0.00028 -0.00043
Cl3 -0.00007 -0.00023 -0.00030
Cl4 -0.00014 0.00046 -0.00014
Cl5 -0.00153 -0.00028 -0.00099
Cl6 -0.00139 0.00019 -0.00066
Cl7 0.00018 0.00047 -0.00077
Cl8 0.00082 -0.00075 0.00047
Cl9 -0.00048 -0.00213 -0.00098
Cl10 -0.00088 0.00121 0.00013
Cl11 -0.00096 0.00047 0.00052
Cl12 -0.00012 0.00050 -0.00042
Cl13 0.00009 -0.00066 0.00073
Cl14 -0.00055 0.00040 -0.00040
Cl15 0.00011 -0.00025 0.00002
Cl16 0.00040 -0.00014 0.00043
Cl17 0.00023 0.00166 0.00136
Cl18 -0.00007 -0.00078 -0.00061
Cl19 0.00017 0.00035 -0.00027
Cl20 0.00043 -0.00015 -0.00048
Cl21 -0.03559 0.06509 0.08244
Cl22 -0.00060 -0.00085 0.00037
Cl23 0.00057 -0.00074 0.00076
Cl24 -0.00161 -0.00054 0.00013
Cl25 -0.00156 0.00056 -0.00125
Cl26 0.00010 -0.00020 -0.00059
Cl27 -0.00089 -0.00384 -0.00198
Cl28 0.00016 -0.00230 -0.00134
Cl29 -0.00031 -0.00115 -0.00017
Cl30 0.00040 0.00070 -0.00033
Cl31 -0.00548 0.00637 -0.00287
Cl32 0.00045 -0.00607 -0.00436
Cl33 0.00087 0.00032 0.00013
Cl34 -0.00021 0.00007 -0.00110
Cl35 0.00046 0.00206 0.00129
Cl36 -0.00071 -0.00131 -0.00012
Br1 0.00043 -0.00041 -0.00020
Br2 -0.00020 -0.00047 -0.00017
Br3 -0.00044 0.00030 0.00072
Br4 -0.00091 -0.00284 0.00144
Br5 0.00032 -0.00022 0.00025
Br6 0.00603 0.00127 0.00155
Br7 0.00051 -0.00001 -0.00013
Br8 -0.00039 -0.00051 -0.00013

Cl21 moved by -0.00116 -0.00156 0.01487; energy -82653.097092
Na1 -0.00011 -0.00068 -0.00184
Na2 -0.00022 0.00020 -0.00105
Al1 0.00068 0.00223 -0.00224
Al2 0.00100 0.00165 0.00106
Al3 -0.00039 -0.00090 -0.00093
Al4 0.00201 0.00052 -0.00320
Al5 -0.00069 -0.00047 0.00044
Al6 -0.00002 0.00236 -0.00135
Ti1 0.00107 -0.00013 0.00324
Ti2 -0.00005 -0.00181 0.00116
Ti3 -0.00039 0.00395 -0.00633
Ti4 0.00077 0.00177 0.00167
Ti5 -0.05830 0.07351 0.15424
Ti6 0.00079 -0.00243 -0.00136
Cl1 -0.00021 -0.00026 0.00007
Cl2 0.00057 -0.00102 0.00005
Cl3 -0.00029 0.00038 -0.00012
Cl4 -0.00002 0.00110 0.00022
Cl5 -0.00158 -0.00082 0.00034
Cl6 -0.00077 -0.00094 0.00146
Cl7 0.00044 -0.00018 0.00041
Cl8 0.00058 -0.00285 0.00054
Cl9 -0.00008 -0.00186 0.00037
Cl10 -0.00016 -0.00001 0.00336
Cl11 -0.00023 0.00008 0.00021
Cl12 0.00023 -0.00001 0.00067
Cl13 -0.00053 0.00050 -0.00067
Cl14 0.00145 -0.00089 0.00169
Cl15 0.00093 -0.00048 -0.00115
Cl16 0.00047 -0.00041 0.00015
Cl17 0.00000 0.00177 0.00210
Cl18 0.00019 -0.00024 -0.00020
Cl19 0.00061 0.00064 0.00061
Cl20 0.00006 0.00074 0.00070
Cl21 0.06135 -0.07934 -0.16264
Cl22 -0.00008 -0.00193 -0.00021
Cl23 0.00024 -0.00154 0.00175
Cl24 -0.00169 -0.00094 0.00080
Cl25 -0.00123 0.00004 0.00002
Cl26 0.00023 -0.00021 0.00043
Cl27 0.00079 0.00149 0.00169
Cl28 0.00030 -0.00204 -0.00071
Cl29 -0.00102 -0.00042 0.00017
Cl30 0.00043 0.00070 0.00015
Cl31 0.00181 -0.00308 0.01013
Cl32 0.00454 0.01071 -0.00370
Cl33 0.00018 -0.00067 -0.00171
Cl34 0.00017 0.00079 -0.00003
Cl35 0.00018 0.00241 0.00191
Cl36 -0.00088 -0.00184 -0.00011
Br1 -0.00149 0.00086 -0.00121
Br2 0.00004 0.00036 -0.00020
Br3 -0.00003 0.00033 0.00062
Br4 -0.00017 0.00024 0.00155
Br5 0.00003 0.00022 -0.00052
Br6 -0.01144 -0.00114 -0.00165
Br7 -0.00056 0.00000 -0.00019
Br8 0.00037 -0.00005 -0.00067

Cl21 moved by 0.00116 0.00156 -0.01487; energy -82653.097114
Na1 -0.00057 -0.00065 0.00053
Na2 -0.00031 0.00003 0.00021
Al1 0.00079 0.00180 0.00200
Al2 0.00194 -0.00017 0.00174
Al3 -0.00048 0.00064 0.00207
Al4 0.00151 0.00105 -0.00078
Al5 0.00124 0.00107 0.00433
Al6 -0.00077 -0.00018 0.00188
Ti1 -0.00054 0.00076 -0.00232
Ti2 -0.00034 0.00126 -0.00061
Ti3 0.00361 -0.00404 0.00505
Ti4 -0.00029 -0.00113 -0.00190
Ti5 0.05469 -0.06832 -0.14728
Ti6 0.00331 0.00145 0.00189
Cl1 -0.00059 0.00038 -0.00033
Cl2 0.00104 -0.00024 -0.00077
Cl3 -0.00030 -0.00008 0.00030
Cl4 -0.00016 0.00038 -0.00029
Cl5 -0.00148 -0.00008 -0.00149
Cl6 -0.00171 0.00072 -0.00182
Cl7 0.00008 0.00065 -0.00131
Cl8 0.00047 0.00207 -0.00140
Cl9 -0.00065 -0.00228 -0.00156
Cl10 -0.00041 0.00104 -0.00307
Cl11 -0.00025 0.00083 0.00058
Cl12 -0.00026 0.00068 -0.00085
Cl13 0.00008 -0.00064 0.00071
Cl14 -0.00370 0.00130 -0.00298
Cl15 -0.00029 0.00006 0.00078
Cl16 0.00037 -0.00011 0.00038
Cl17 0.00036 0.00160 0.00103
Cl18 -0.00014 -0.00089 -0.00073
Cl19 0.00004 0.00022 -0.00052
Cl20 0.00054 -0.00033 -0.00082
Cl21 -0.05856 0.07375 0.15639
Cl22 0.00138 0.00150 0.00059
Cl23 0.00069 -0.00064 0.00043
Cl24 -0.00158 -0.00037 -0.00017
Cl25 -0.00166 0.00069 -0.00159
Cl26 0.00004 -0.00011 -0.00098
Cl27 -0.00122 -0.00363 -0.00183
Cl28 0.00011 -0.00238 -0.00159
Cl29 -0.00021 -0.00125 -0.00021
Cl30 0.00038 0.00073 -0.00050
Cl31 -0.00246 0.00212 -0.01037
Cl32 -0.00535 -0.01100 0.00417
Cl33 0.00013 0.00122 0.00050
Cl34 -0.00031 -0.00015 -0.00144
Cl35 0.00058 0.00192 0.00108
Cl36 -0.00066 -0.00121 -0.00018
Br1 0.00108 -0.00096 0.00044
Br2 -0.00013 -0.00058 -0.00015
Br3 -0.00001 0.00025 0.00073
Br4 -0.00065 0.00098 -0.00020
Br5 0.00034 -0.00026 0.00032
Br6 0.01083 0.00125 0.00197
Br7 0.00088 -0.00010 -0.00009
Br8 -0.00060 -0.00067 0.00002

Cl22 moved by 0.01500 0.00000 0.00000; energy -82653.097988
Na1 -0.00031 -0.00056 -0.00061
Na2 -0.00029 0.00003 -0.00042
Al1 0.00050 0.00249 -0.00011
Al2 0.00151 0.00046 0.00135
Al3 -0.00044 -0.00013 0.00043
Al4 0.00189 0.00050 -0.00191
Al5 0.00019 0.00090 0.00266
Al6 -0.00040 0.00098 0.00033
Ti1 0.00065 -0.00154 0.00052
Ti2 -0.00062 -0.00081 0.00009
Ti3 0.00099 0.00000 -0.00105
Ti4 0.03611 0.06217 -0.00054
Ti5 -0.00081 -0.00059 0.00038
Ti6 0.00170 -0.00109 0.00035
Cl1 -0.00042 0.00012 -0.00012
Cl2 0.00080 -0.00057 -0.00037
Cl3 -0.00031 0.00033 0.00021
Cl4 -0.00009 0.00076 0.00000
Cl5 -0.00150 -0.00049 -0.00066
Cl6 -0.00115 -0.00023 0.00005
Cl7 0.00024 0.00028 -0.00048
Cl8 0.00098 -0.00026 -0.00012
Cl9 -0.00036 -0.00217 -0.00064
Cl10 -0.00029 0.00042 0.00016
Cl11 -0.00051 0.00056 0.00040
Cl12 0.00009 0.00016 0.00004
Cl13 -0.00025 -0.00007 0.00008
Cl14 -0.00085 0.00017 -0.00064
Cl15 -0.00310 -0.00094 0.00475
Cl16 0.00039 -0.00015 0.00034
Cl17 0.00018 0.00143 0.00134
Cl18 -0.00001 -0.00076 -0.00045
Cl19 0.00035 0.00035 -0.00002
Cl20 0.00030 0.00017 0.00000
Cl21 0.00207 0.00106 -0.00010
Cl22 -0.03738 -0.06780 0.00094
Cl23 0.00046 -0.00106 0.00104
Cl24 -0.00164 -0.00059 0.00026
Cl25 -0.00148 0.00045 -0.00092
Cl26 0.00015 -0.00020 -0.00023
Cl27 -0.00007 -0.00078 0.00014
Cl28 0.00020 -0.00215 -0.00115
Cl29 -0.00066 -0.00077 -0.00001
Cl30 0.00033 0.00085 -0.00027
Cl31 -0.00043 -0.00032 -0.00051
Cl32 0.00169 0.00011 -0.00065
Cl33 0.00005 0.00069 -0.00023
Cl34 0.00005 -0.00006 -0.00095
Cl35 0.00035 0.00229 0.00153
Cl36 -0.00074 -0.00142 -0.00014
Br1 -0.00048 0.00024 -0.00096
Br2 0.00023 0.00067 -0.00015
Br3 0.00028 0.00037 0.00073
Br4 -0.00030 0.00099 0.00066
Br5 -0.00289 -0.00115 -0.00427
Br6 0.00106 0.00008 0.00048
Br7 0.00371 0.00680 -0.00011
Br8 0.00015 -0.00023 -0.00049

Cl22 moved by -0.01500 0.00000 0.00000; energy -82653.097964
Na1 -0.00037 -0.00076 -0.00071
Na2 -0.00024 0.00020 -0.00043
Al1 0.00098 0.00154 -0.00014
Al2 0.00144 0.00101 0.00143
Al3 -0.00044 -0.00012 0.00071
Al4 0.00163 0.00108 -0.00208
Al5 0.00036 -0.00030 0.00210
Al6 -0.00039 0.00119 0.00018
Ti1 -0.00013 0.00221 0.00048
Ti2 0.00026 0.00033 0.00048
Ti3 0.00219 0.00000 -0.00032
Ti4 -0.03634 -0.06126 0.00031
Ti5 0.00076 0.00074 -0.00038
Ti6 0.00239 0.00011 0.00019
Cl1 -0.00038 0.00000 -0.00014
Cl2 0.00081 -0.00068 -0.00034
Cl3 -0.00026 -0.00005 -0.00005
Cl4 -0.00009 0.00072 -0.00006
Cl5 -0.00157 -0.00041 -0.00048
Cl6 -0.00132 0.00000 -0.00039
Cl7 0.00027 0.00019 -0.00042
Cl8 0.00004 -0.00059 -0.00074
Cl9 -0.00037 -0.00197 -0.00055
Cl10 -0.00028 0.00060 0.00028
Cl11 0.00001 0.00036 0.00039
Cl12 -0.00012 0.00051 -0.00022
Cl13 -0.00020 -0.00009 -0.00002
Cl14 -0.00131 0.00022 -0.00062
Cl15 0.00377 0.00048 -0.00513
Cl16 0.00045 -0.00037 0.00020
Cl17 0.00018 0.00194 0.00180
Cl18 0.00006 -0.00036 -0.00048
Cl19 0.00030 0.00051 0.00011
Cl20 0.00030 0.00024 -0.00012
Cl21 -0.00294 -0.00165 0.00070
Cl22 0.03942 0.06701 -0.00063
Cl23 0.00046 -0.00111 0.00114
Cl24 -0.00163 -0.00072 0.00037
Cl25 -0.00140 0.00027 -0.00064
Cl26 0.00012 -0.00012 -0.00032
Cl27 -0.00035 -0.00134 -0.00027
Cl28 0.00021 -0.00226 -0.00114
Cl29 -0.00057 -0.00090 -0.00003
Cl30 0.00048 0.00058 -0.00008
Cl31 -0.00022 -0.00065 0.00003
Cl32 -0.00271 -0.00048 0.00130
Cl33 0.00031 -0.00017 -0.00103
Cl34 -0.00019 0.00071 -0.00053
Cl35 0.00041 0.00205 0.00146
Cl36 -0.00080 -0.00162 -0.00015
Br1 0.00005 -0.00030 0.00018
Br2 -0.00033 -0.00091 -0.00020
Br3 -0.00034 0.00021 0.00062
Br4 -0.00055 0.00020 0.00068
Br5 0.00329 0.00107 0.00410
Br6 -0.00157 0.00007 -0.00006
Br7 -0.00329 -0.00667 -0.00017
Br8 -0.00038 -0.00049 -0.00016

Cl22 moved by -0.00051 0.01499 0.00000; energy -82653.096583
Na1 -0.00024 -0.00034 -0.00049
Na2 -0.00033 -0.00017 -0.00040
Al1 -0.00026 0.00364 -0.00017
Al2 0.00159 -0.00022 0.00119
Al3 -0.00047 -0.00002 0.00021
Al4 0.00222 -0.00019 -0.00164
Al5 -0.00023 0.00251 0.00341
Al6 -0.00042 0.00069 0.00052
Ti1 0.00112 -0.00488 0.00083
Ti2 -0.00097 -0.00220 -0.00059
Ti3 0.00182 0.00243 -0.00133
Ti4 0.06346 0.21559 -0.00086
Ti5 -0.00176 0.00196 0.00255
Ti6 0.00123 -0.00244 0.00048
Cl1 -0.00048 0.00025 -0.00010
Cl2 0.00079 -0.00044 -0.00040
Cl3 -0.00049 0.00071 0.00077
Cl4 -0.00009 0.00077 0.00005
Cl5 -0.00140 -0.00060 -0.00091
Cl6 -0.00104 -0.00043 0.00032
Cl7 0.00021 0.00040 -0.00055
Cl8 0.00059 -0.00126 -0.00107
Cl9 -0.00028 -0.00238 -0.00068
Cl10 -0.00005 0.00015 0.00021
Cl11 -0.00087 0.00061 0.00040
Cl12 0.00035 -0.00026 0.00032
Cl13 -0.00032 -0.00004 0.00016
Cl14 -0.00172 -0.00070 -0.00014
Cl15 -0.00416 0.00520 0.01000
Cl16 0.00030 0.00011 0.00053
Cl17 0.00032 0.00089 0.00099
Cl18 -0.00011 -0.00124 -0.00049
Cl19 0.00056 0.00012 -0.00017
Cl20 0.00034 0.00008 0.00013
Cl21 0.00259 0.00043 -0.00109
Cl22 -0.06793 -0.22855 0.00015
Cl23 0.00047 -0.00099 0.00095
Cl24 -0.00164 -0.00042 0.00013
Cl25 -0.00158 0.00064 -0.00123
Cl26 0.00017 -0.00028 -0.00018
Cl27 0.00023 -0.00017 0.00056
Cl28 0.00016 -0.00204 -0.00119
Cl29 -0.00083 -0.00057 0.00006
Cl30 0.00010 0.00119 -0.00053
Cl31 -0.00052 -0.00002 -0.00104
Cl32 -0.00027 -0.00199 0.00054
Cl33 -0.00031 0.00293 0.00015
Cl34 0.00046 -0.00096 -0.00182
Cl35 0.00026 0.00256 0.00160
Cl36 -0.00065 -0.00116 -0.00010
Br1 -0.00095 0.00378 -0.00084
Br2 0.00084 0.00252 -0.00012
Br3 0.00061 0.00032 0.00070
Br4 -0.00004 0.00184 0.00066
Br5 -0.00328 0.00577 -0.00965
Br6 -0.00057 -0.00019 0.00043
Br7 0.01277 -0.00293 -0.00039
Br8 0.00056 0.00000 -0.00082

Cl22 moved by 0.00051 -0.01499 0.00000; energy -82653.096653
Na1 -0.00044 -0.00098 -0.00083
Na2 -0.00020 0.00039 -0.00044
Al1 0.00172 0.00041 -0.00009
Al2 0.00135 0.00168 0.00159
Al3 -0.00041 -0.00022 0.00093
Al4 0.00130 0.00176 -0.00233
Al5 0.00078 -0.00187 0.00137
Al6 -0.00037 0.00148 -0.00002
Ti1 -0.00059 0.00552 0.00017
Ti2 0.00060 0.00172 0.00116
Ti3 0.00132 -0.00248 -0.00006
Ti4 -0.05799 -0.20189 0.00067
Ti5 0.00167 -0.00191 -0.00256
Ti6 0.00285 0.00145 0.00007
Cl1 -0.00033 -0.00013 -0.00016
Cl2 0.00082 -0.00081 -0.00030
Cl3 -0.00009 -0.00042 -0.00061
Cl4 -0.00009 0.00070 -0.00012
Cl5 -0.00166 -0.00031 -0.00024
Cl6 -0.00143 0.00020 -0.00065
Cl7 0.00031 0.00008 -0.00034
Cl8 0.00048 0.00044 0.00025
Cl9 -0.00044 -0.00176 -0.00051
Cl10 -0.00052 0.00087 0.00023
Cl11 0.00038 0.00030 0.00039
Cl12 -0.00038 0.00093 -0.00049
Cl13 -0.00012 -0.00011 -0.00009
Cl14 -0.00044 0.00110 -0.00113
Cl15 0.00472 -0.00556 -0.01020
Cl16 0.00054 -0.00062 0.00002
Cl17 0.00004 0.00247 0.00214
Cl18 0.00016 0.00011 -0.00044
Cl19 0.00009 0.00074 0.00026
Cl20 0.00025 0.00033 -0.00025
Cl21 -0.00341 -0.00096 0.00170
Cl22 0.06426 0.21538 0.00025
Cl23 0.00045 -0.00118 0.00123
Cl24 -0.00163 -0.00089 0.00050
Cl25 -0.00130 0.00008 -0.00034
Cl26 0.00009 -0.00004 -0.00037
Cl27 -0.00065 -0.00194 -0.00068
Cl28 0.00025 -0.00237 -0.00110
Cl29 -0.00040 -0.00111 -0.00010
Cl30 0.00070 0.00024 0.00018
Cl31 -0.00012 -0.00094 0.00055
Cl32 -0.00060 0.00167 0.00005
Cl33 0.00066 -0.00250 -0.00137
Cl34 -0.00059 0.00159 0.00031
Cl35 0.00050 0.00179 0.00139
Cl36 -0.00089 -0.00188 -0.00019
Br1 0.00051 -0.00397 -0.00001
Br2 -0.00094 -0.00276 -0.00023
Br3 -0.00066 0.00025 0.00064
Br4 -0.00080 -0.00065 0.00068
Br5 0.00359 -0.00574 0.00929
Br6 0.00006 0.00035 -0.00003
Br7 -0.01228 0.00267 0.00010
Br8 -0.00078 -0.00071 0.00016

Cl22 moved by -0.00116 -0.00156 0.01487; energy -82653.098127
Na1 -0.00034 -0.00067 -0.00082
Na2 -0.00026 0.00014 -0.00048
Al1 0.00082 0.00209 -0.00068
Al2 0.00148 0.00091 0.00135
Al3 -0.00050 -0.00028 0.00038
Al4 0.00168 0.00092 -0.00219
Al5 0.00064 -0.00051 0.00154
Al6 -0.00041 0.00127 0.00010
Ti1 0.00021 0.00113 0.00054
Ti2 -0.00002 0.00001 0.00052
Ti3 0.00183 -0.00039 -0.00094
Ti4 -0.00920 -0.02638 0.01730
Ti5 -0.00017 0.00039 0.00001
Ti6 0.00217 -0.00017 0.00019
Cl1 -0.00040 0.00003 -0.00012
Cl2 0.00080 -0.00067 -0.00033
Cl3 -0.00025 0.00004 -0.00007
Cl4 -0.00007 0.00080 -0.00001
Cl5 -0.00163 -0.00057 -0.00006
Cl6 -0.00124 -0.00012 -0.00008
Cl7 0.00028 0.00018 -0.00037
Cl8 0.00049 -0.00031 -0.00018
Cl9 -0.00032 -0.00204 -0.00046
Cl10 -0.00050 0.00062 0.00019
Cl11 -0.00023 0.00043 0.00040
Cl12 0.00006 0.00027 0.00004
Cl13 -0.00022 -0.00006 -0.00005
Cl14 -0.00124 0.00020 -0.00055
Cl15 0.00409 0.00313 -0.00477
Cl16 0.00043 -0.00030 0.00025
Cl17 0.00016 0.00173 0.00168
Cl18 0.00009 -0.00035 -0.00040
Cl19 0.00016 0.00051 0.00017
Cl20 0.00027 0.00028 0.00000
Cl21 -0.00085 -0.00062 0.00006
Cl22 0.01165 0.02889 -0.01474
Cl23 0.00047 -0.00116 0.00114
Cl24 -0.00164 -0.00072 0.00040
Cl25 -0.00141 0.00031 -0.00068
Cl26 0.00015 -0.00016 -0.00018
Cl27 -0.00029 -0.00120 -0.00016
Cl28 0.00023 -0.00221 -0.00109
Cl29 -0.00059 -0.00087 -0.00004
Cl30 0.00047 0.00063 -0.00007
Cl31 -0.00018 -0.00059 -0.00008
Cl32 -0.00164 0.00012 0.00095
Cl33 0.00029 -0.00071 -0.00045
Cl34 -0.00046 0.00099 0.00160
Cl35 0.00039 0.00213 0.00151
Cl36 -0.00080 -0.00159 -0.00015
Br1 -0.00022 0.00091 0.00033
Br2 -0.00019 -0.00052 -0.00020
Br3 -0.00013 0.00023 0.00065
Br4 -0.00048 0.00043 0.00067
Br5 -0.00204 -0.00584 -0.00122
Br6 0.00028 0.00006 0.00036
Br7 -0.00159 -0.00040 -0.00046
Br8 -0.00021 -0.00040 -0.00024

Cl22 moved by 0.00116 0.00156 -0.01487; energy -82653.098125
Na1 -0.00034 -0.00066 -0.00051
Na2 -0.00027 0.00009 -0.00037
Al1 0.00066 0.00194 0.00042
Al2 0.00147 0.00057 0.00143
Al3 -0.00038 0.00003 0.00076
Al4 0.00184 0.00066 -0.00179
Al5 -0.00007 0.00109 0.00321
Al6 -0.00038 0.00091 0.00041
Ti1 0.00031 -0.00046 0.00047
Ti2 -0.00034 -0.00048 0.00005
Ti3 0.00133 0.00036 -0.00044
Ti4 0.00930 0.02578 -0.01722
Ti5 0.00010 -0.00026 -0.00002
Ti6 0.00192 -0.00081 0.00034
Cl1 -0.00040 0.00009 -0.00014
Cl2 0.00081 -0.00058 -0.00038
Cl3 -0.00033 0.00025 0.00023
Cl4 -0.00011 0.00067 -0.00005
Cl5 -0.00144 -0.00033 -0.00107
Cl6 -0.00124 -0.00011 -0.00026
Cl7 0.00024 0.00029 -0.00053
Cl8 0.00056 -0.00053 -0.00066
Cl9 -0.00040 -0.00210 -0.00073
Cl10 -0.00008 0.00040 0.00025
Cl11 -0.00028 0.00049 0.00040
Cl12 -0.00009 0.00040 -0.00022
Cl13 -0.00023 -0.00009 0.00010
Cl14 -0.00091 0.00020 -0.00072
Cl15 -0.00343 -0.00350 0.00437
Cl16 0.00042 -0.00021 0.00029
Cl17 0.00020 0.00163 0.00146
Cl18 -0.00004 -0.00077 -0.00053
Cl19 0.00049 0.00035 -0.00008
Cl20 0.00033 0.00013 -0.00012
Cl21 0.00009 0.00010 0.00054
Cl22 -0.00990 -0.02826 0.01473
Cl23 0.00046 -0.00102 0.00103
Cl24 -0.00162 -0.00059 0.00023
Cl25 -0.00148 0.00041 -0.00088
Cl26 0.00011 -0.00016 -0.00037
Cl27 -0.00014 -0.00092 0.00003
Cl28 0.00018 -0.00221 -0.00120
Cl29 -0.00064 -0.00081 0.00000
Cl30 0.00034 0.00080 -0.00028
Cl31 -0.00046 -0.00038 -0.00040
Cl32 0.00068 -0.00047 -0.00034
Cl33 0.00006 0.00119 -0.00080
Cl34 0.00031 -0.00033 -0.00292
Cl35 0.00037 0.00221 0.00147
Cl36 -0.00075 -0.00146 -0.00014
Br1 -0.00021 -0.00100 -0.00112
Br2 0.00009 0.00028 -0.00015
Br3 0.00008 0.00034 0.00070
Br4 -0.00037 0.00075 0.00067
Br5 0.00244 0.00594 0.00105
Br6 -0.00079 0.00010 0.00003
Br7 0.00182 0.00032 0.00018
Br8 -0.00002 -0.00032 -0.00041

Cl23 moved by 0.01500 0.00000 0.00000; energy -82653.098030
Na1 0.00620 0.00433 0.00669
Na2 -0.00044 0.00001 -0.00027
Al1 -0.00106 0.00064 -0.00049
Al2 0.00000 -0.00488 0.00100
Al3 0.00007 -0.00111 0.00065
Al4 0.00113 0.00035 -0.00153
Al5 -0.00076 0.00121 0.00264
Al6 0.01368 0.02275 0.00048
Ti1 0.00051 0.00026 0.00011
Ti2 -0.00025 -0.00043 0.00016
Ti3 0.00142 0.00019 -0.00112
Ti4 0.00038 0.00024 -0.00026
Ti5 0.00056 -0.00048 0.00106
Ti6 0.00209 -0.00060 0.00027
Cl1 0.00134 0.00088 -0.00029
Cl2 -0.00201 -0.00190 -0.00122
Cl3 -0.00031 0.00020 0.00015
Cl4 -0.00009 0.00112 -0.00003
Cl5 0.00166 -0.00123 -0.00202
Cl6 -0.00120 -0.00027 0.00041
Cl7 -0.00282 -0.00089 0.00027
Cl8 0.00056 -0.00035 -0.00036
Cl9 0.00213 -0.00170 0.00077
Cl10 -0.00025 0.00044 0.00021
Cl11 -0.00040 0.00044 0.00040
Cl12 0.00036 0.00035 0.00011
Cl13 -0.00020 -0.00005 0.00006
Cl14 -0.00116 0.00014 -0.00056
Cl15 0.00028 -0.00015 -0.00006
Cl16 0.00031 0.00068 0.00090
Cl17 0.00063 0.00182 0.00165
Cl18 -0.00010 -0.00062 -0.00049
Cl19 0.00126 0.00039 -0.00011
Cl20 0.00010 0.00086 -0.00017
Cl21 -0.00031 -0.00037 0.00006
Cl22 0.00066 -0.00019 0.00020
Cl23 -0.03176 -0.03254 -0.00659
Cl24 -0.00136 0.00023 -0.00048
Cl25 -0.00144 0.00040 -0.00082
Cl26 -0.00008 0.00039 -0.00033
Cl27 -0.00021 -0.00105 -0.00007
Cl28 0.00034 -0.00204 -0.00114
Cl29 -0.00065 -0.00079 0.00000
Cl30 0.00042 0.00088 -0.00036
Cl31 0.00036 -0.00032 -0.00189
Cl32 -0.00038 0.00002 0.00029
Cl33 0.00002 0.00037 -0.00037
Cl34 0.00295 -0.00156 0.00057
Cl35 0.00051 0.00217 0.00137
Cl36 0.00835 0.01136 0.00030
Br1 -0.00019 -0.00009 -0.00030
Br2 -0.00004 -0.00010 -0.00016
Br3 0.00002 0.00029 0.00066
Br4 -0.00042 0.00070 0.00070
Br5 0.00019 -0.00002 -0.00008
Br6 -0.00066 0.00002 -0.00015
Br7 0.00007 -0.00005 -0.00014
Br8 -0.00012 -0.00036 -0.00032

Cl23 moved by -0.01500 0.00000 0.00000; energy -82653.098017
Na1 -0.00672 -0.00539 -0.00772
Na2 -0.00008 0.00020 -0.00057
Al1 0.00253 0.00339 0.00022
Al2 0.00294 0.00637 0.00179
Al3 -0.00094 0.00083 0.00048
Al4 0.00239 0.00121 -0.00246
Al5 0.00129 -0.00060 0.00212
Al6 -0.01406 -0.01977 -0.00001
Ti1 0.00002 0.00038 0.00089
Ti2 -0.00011 -0.00006 0.00040
Ti3 0.00174 -0.00020 -0.00025
Ti4 0.00010 0.00038 0.00003
Ti5 -0.00063 0.00062 -0.00104
Ti6 0.00200 -0.00040 0.00027
Cl1 -0.00216 -0.00076 0.00003
Cl2 0.00361 0.00073 0.00055
Cl3 -0.00027 0.00009 0.00001
Cl4 -0.00008 0.00037 -0.00003
Cl5 -0.00481 0.00037 0.00093
Cl6 -0.00128 0.00004 -0.00076
Cl7 0.00331 0.00145 -0.00121
Cl8 0.00048 -0.00050 -0.00048
Cl9 -0.00279 -0.00244 -0.00193
Cl10 -0.00032 0.00057 0.00023
Cl11 -0.00011 0.00048 0.00039
Cl12 -0.00038 0.00032 -0.00028
Cl13 -0.00024 -0.00010 0.00000
Cl14 -0.00100 0.00026 -0.00070
Cl15 0.00037 -0.00027 -0.00031
Cl16 0.00054 -0.00120 -0.00036
Cl17 -0.00027 0.00155 0.00149
Cl18 0.00016 -0.00050 -0.00045
Cl19 -0.00060 0.00047 0.00021
Cl20 0.00049 -0.00044 0.00005
Cl21 -0.00044 -0.00016 0.00053
Cl22 0.00066 -0.00021 0.00018
Cl23 0.03244 0.02926 0.00853
Cl24 -0.00191 -0.00154 0.00112
Cl25 -0.00145 0.00033 -0.00075
Cl26 0.00034 -0.00069 -0.00022
Cl27 -0.00022 -0.00107 -0.00006
Cl28 0.00007 -0.00237 -0.00115
Cl29 -0.00059 -0.00089 -0.00004
Cl30 0.00038 0.00055 0.00000
Cl31 -0.00097 -0.00066 0.00136
Cl32 -0.00054 -0.00040 0.00031
Cl33 0.00033 0.00015 -0.00088
Cl34 -0.00318 0.00226 -0.00210
Cl35 0.00026 0.00217 0.00161
Cl36 -0.01006 -0.01464 -0.00059
Br1 -0.00025 0.00002 -0.00049
Br2 -0.00005 -0.00012 -0.00019
Br3 -0.00007 0.00029 0.00069
Br4 -0.00042 0.00049 0.00064
Br5 0.00019 -0.00002 -0.00011
Br6 0.00014 0.00014 0.00056
Br7 0.00025 -0.00005 -0.00014
Br8 -0.00011 -0.00035 -0.00034

Cl23 moved by -0.00051 0.01499 0.00000; energy -82653.096719
Na1 0.00224 0.00156 0.00161
Na2 0.00067 -0.00181 -0.00014
Al1 0.00143 0.00415 -0.00148
Al2 0.00042 -0.00430 0.00114
Al3 0.00030 -0.00508 0.00075
Al4 0.00088 -0.00081 -0.00140
Al5 0.00030 -0.00082 0.00258
Al6 0.01991 0.16824 -0.00383
Ti1 0.00006 0.00047 -0.00027
Ti2 0.00042 -0.00167 0.00011
Ti3 0.00049 0.00192 -0.00188
Ti4 0.00029 0.00003 0.00012
Ti5 -0.00098 0.00125 0.00094
Ti6 0.00268 -0.00148 0.00098
Cl1 0.00049 0.00078 -0.00021
Cl2 0.00001 0.01107 0.00574
Cl3 -0.00046 0.00044 0.00047
Cl4 0.00028 0.00324 0.00012
Cl5 -0.00360 -0.00092 0.00081
Cl6 -0.00076 -0.00116 0.00189
Cl7 -0.00095 0.01195 -0.00852
Cl8 0.00061 -0.00034 -0.00028
Cl9 0.00001 -0.00312 -0.00063
Cl10 0.00029 -0.00027 -0.00012
Cl11 -0.00014 0.00038 0.00048
Cl12 0.00019 -0.00026 0.00036
Cl13 -0.00040 0.00031 -0.00036
Cl14 -0.00137 -0.00005 -0.00044
Cl15 0.00031 -0.00012 -0.00022
Cl16 0.00047 0.00071 0.00080
Cl17 0.00020 0.00149 0.00210
Cl18 0.00022 0.00025 -0.00044
Cl19 0.00133 0.00059 -0.00014
Cl20 -0.00008 0.00493 -0.00124
Cl21 -0.00015 -0.00059 -0.00016
Cl22 0.00068 -0.00011 0.00013
Cl23 -0.02817 -0.20392 0.00512
Cl24 -0.00124 0.00036 -0.00067
Cl25 -0.00177 0.00108 -0.00180
Cl26 -0.00039 0.00263 -0.00022
Cl27 -0.00023 -0.00108 -0.00011
Cl28 0.00047 -0.00156 -0.00098
Cl29 -0.00098 -0.00040 0.00014
Cl30 0.00034 0.00121 -0.00044
Cl31 -0.00020 -0.00099 -0.00003
Cl32 -0.00053 -0.00043 0.00016
Cl33 0.00010 0.00032 -0.00029
Cl34 -0.00209 0.00089 -0.00207
Cl35 0.00033 0.00251 0.00133
Cl36 0.00836 0.00747 0.00015
Br1 -0.00012 -0.00019 -0.00014
Br2 -0.00003 -0.00010 -0.00012
Br3 -0.00035 0.00044 0.00077
Br4 -0.00031 0.00117 0.00074
Br5 0.00015 0.00004 -0.00019
Br6 0.00008 -0.00006 -0.00018
Br7 0.00014 -0.00002 -0.00014
Br8 0.00003 -0.00025 -0.00043

Cl23 moved by 0.00051 -0.01499 0.00000; energy -82653.096687
Na1 -0.00275 -0.00276 -0.00277
Na2 -0.00120 0.00203 -0.00071
Al1 0.00006 -0.00009 0.00124
Al2 0.00252 0.00576 0.00164
Al3 -0.00116 0.00481 0.00039
Al4 0.00264 0.00237 -0.00259
Al5 0.00026 0.00144 0.00219
Al6 -0.02308 -0.17898 0.00472
Ti1 0.00047 0.00017 0.00127
Ti2 -0.00079 0.00118 0.00046
Ti3 0.00268 -0.00194 0.00052
Ti4 0.00018 0.00060 -0.00034
Ti5 0.00090 -0.00109 -0.00095
Ti6 0.00140 0.00049 -0.00046
Cl1 -0.00130 -0.00066 -0.00005
Cl2 0.00161 -0.01253 -0.00656
Cl3 -0.00012 -0.00015 -0.00030
Cl4 -0.00046 -0.00175 -0.00019
Cl5 0.00052 -0.00001 -0.00193
Cl6 -0.00171 0.00094 -0.00226
Cl7 0.00148 -0.01166 0.00778
Cl8 0.00044 -0.00051 -0.00057
Cl9 -0.00077 -0.00104 -0.00058
Cl10 -0.00086 0.00129 0.00056
Cl11 -0.00037 0.00054 0.00032
Cl12 -0.00022 0.00092 -0.00054
Cl13 -0.00004 -0.00046 0.00041
Cl14 -0.00078 0.00045 -0.00082
Cl15 0.00033 -0.00030 -0.00015
Cl16 0.00038 -0.00122 -0.00026
Cl17 0.00017 0.00187 0.00103
Cl18 -0.00018 -0.00138 -0.00050
Cl19 -0.00066 0.00027 0.00023
Cl20 0.00068 -0.00436 0.00105
Cl21 -0.00061 0.00007 0.00076
Cl22 0.00064 -0.00030 0.00025
Cl23 0.03145 0.21480 -0.00350
Cl24 -0.00202 -0.00167 0.00130
Cl25 -0.00111 -0.00036 0.00025
Cl26 0.00065 -0.00289 -0.00031
Cl27 -0.00019 -0.00103 -0.00001
Cl28 -0.00005 -0.00285 -0.00131
Cl29 -0.00025 -0.00127 -0.00018
Cl30 0.00047 0.00022 0.00009
Cl31 -0.00045 0.00002 -0.00043
Cl32 -0.00040 0.00004 0.00044
Cl33 0.00025 0.00021 -0.00095
Cl34 0.00193 -0.00027 0.00058
Cl35 0.00043 0.00183 0.00166
Cl36 -0.01003 -0.01058 -0.00044
Br1 -0.00031 0.00012 -0.00065
Br2 -0.00007 -0.00012 -0.00023
Br3 0.00030 0.00013 0.00058
Br4 -0.00054 0.00003 0.00060
Br5 0.00022 -0.00008 -0.00001
Br6 -0.00061 0.00022 0.00060
Br7 0.00018 -0.00007 -0.00014
Br8 -0.00025 -0.00047 -0.00022

Cl23 moved by -0.00116 -0.00156 0.01487; energy -82653.098038
Na1 0.00669 0.00398 0.00600
Na2 -0.00089 0.00091 0.00003
Al1 0.00059 0.00161 -0.00034
Al2 0.00152 0.00109 0.00183
Al3 -0.00042 0.00012 0.00104
Al4 0.00175 0.00111 -0.00189
Al5 0.00015 0.00052 0.00419
Al6 -0.00458 -0.02681 0.01320
Ti1 0.00011 0.00015 -0.00033
Ti2 0.00007 -0.00060 0.00010
Ti3 0.00095 0.00067 -0.00292
Ti4 0.00020 0.00054 -0.00059
Ti5 0.00147 0.00046 -0.00053
Ti6 0.00182 -0.00031 -0.00063
Cl1 -0.00042 0.00003 -0.00020
Cl2 0.00025 0.00684 -0.00005
Cl3 -0.00037 0.00024 0.00031
Cl4 -0.00013 0.00060 -0.00016
Cl5 -0.00308 0.00051 -0.00047
Cl6 -0.00068 -0.00062 0.00274
Cl7 0.00160 -0.01050 0.00215
Cl8 0.00081 -0.00005 0.00000
Cl9 0.00047 -0.00196 -0.00026
Cl10 -0.00016 0.00044 0.00028
Cl11 -0.00015 0.00047 0.00045
Cl12 -0.00002 0.00042 -0.00002
Cl13 -0.00027 -0.00002 -0.00007
Cl14 -0.00152 -0.00008 -0.00021
Cl15 0.00026 -0.00016 -0.00005
Cl16 0.00058 -0.00041 -0.00005
Cl17 0.00018 0.00183 0.00164
Cl18 -0.00002 -0.00064 -0.00062
Cl19 0.00035 0.00046 -0.00027
Cl20 0.00031 -0.00115 0.00029
Cl21 -0.00070 0.00009 0.00103
Cl22 0.00061 -0.00035 0.00023
Cl23 -0.00152 0.02674 -0.02882
Cl24 -0.00172 -0.00055 0.00013
Cl25 -0.00122 -0.00004 -0.00009
Cl26 0.00004 -0.00006 -0.00056
Cl27 -0.00010 -0.00088 0.00012
Cl28 0.00016 -0.00233 -0.00126
Cl29 -0.00061 -0.00086 0.00001
Cl30 0.00043 0.00065 -0.00016
Cl31 -0.00079 -0.00042 0.00049
Cl32 -0.00060 -0.00075 0.00032
Cl33 0.00002 0.00045 -0.00027
Cl34 0.00184 -0.00086 -0.00053
Cl35 0.00052 0.00200 0.00147
Cl36 -0.00151 -0.00258 -0.00174
Br1 -0.00012 -0.00019 -0.00009
Br2 -0.00002 -0.00002 -0.00015
Br3 -0.00014 0.00033 0.00074
Br4 -0.00038 0.00073 0.00069
Br5 0.00028 -0.00014 0.00015
Br6 -0.00196 -0.00017 0.00406
Br7 0.00021 -0.00004 -0.00013
Br8 -0.00026 -0.00046 -0.00020

Cl23 moved by 0.00116 0.00156 -0.01487; energy -82653.097999
Na1 -0.00718 -0.00512 -0.00730
Na2 0.00036 -0.00069 -0.00087
Al1 0.00089 0.00243 0.00010
Al2 0.00142 0.00034 0.00095
Al3 -0.00045 -0.00040 0.00008
Al4 0.00177 0.00045 -0.00209
Al5 0.00041 0.00008 0.00056
Al6 0.00391 0.02985 -0.01315
Ti1 0.00042 0.00049 0.00133
Ti2 -0.00043 0.00010 0.00046
Ti3 0.00220 -0.00067 0.00155
Ti4 0.00028 0.00008 0.00037
Ti5 -0.00158 -0.00031 0.00051
Ti6 0.00227 -0.00068 0.00117
Cl1 -0.00037 0.00010 -0.00006
Cl2 0.00137 -0.00810 -0.00063
Cl3 -0.00021 0.00006 -0.00014
Cl4 -0.00005 0.00088 0.00010
Cl5 -0.00001 -0.00140 -0.00066
Cl6 -0.00179 0.00040 -0.00301
Cl7 -0.00106 0.01084 -0.00303
Cl8 0.00024 -0.00080 -0.00084
Cl9 -0.00119 -0.00219 -0.00093
Cl10 -0.00041 0.00057 0.00016
Cl11 -0.00036 0.00045 0.00034
Cl12 -0.00001 0.00025 -0.00016
Cl13 -0.00017 -0.00013 0.00013
Cl14 -0.00064 0.00048 -0.00105
Cl15 0.00039 -0.00026 -0.00032
Cl16 0.00027 -0.00009 0.00059
Cl17 0.00018 0.00153 0.00150
Cl18 0.00008 -0.00048 -0.00031
Cl19 0.00031 0.00039 0.00037
Cl20 0.00028 0.00160 -0.00042
Cl21 -0.00004 -0.00062 -0.00045
Cl22 0.00071 -0.00005 0.00015
Cl23 0.00204 -0.02993 0.03158
Cl24 -0.00155 -0.00075 0.00050
Cl25 -0.00166 0.00077 -0.00147
Cl26 0.00022 -0.00025 0.00002
Cl27 -0.00032 -0.00124 -0.00024
Cl28 0.00025 -0.00209 -0.00103
Cl29 -0.00063 -0.00081 -0.00005
Cl30 0.00038 0.00079 -0.00020
Cl31 0.00016 -0.00056 -0.00098
Cl32 -0.00033 0.00038 0.00028
Cl33 0.00034 0.00008 -0.00098
Cl34 -0.00202 0.00152 -0.00094
Cl35 0.00024 0.00234 0.00152
Cl36 0.00002 -0.00039 0.00145
Br1 -0.00031 0.00013 -0.00070
Br2 -0.00008 -0.00021 -0.00020
Br3 0.00009 0.00024 0.00061
Br4 -0.00047 0.00046 0.00065
Br5 0.00009 0.00010 -0.00035
Br6 0.00149 0.00034 -0.00387
Br7 0.00011 -0.00005 -0.00015
Br8 0.00004 -0.00025 -0.00045

Cl24 moved by 0.01500 0.00000 0.00000; energy -82653.097462
Na1 -0.00053 -0.00091 -0.00077
Na2 -0.00217 0.00049 -0.00075
Al1 0.00136 0.00178 -0.00028
Al2 0.03465 -0.01731 0.03905
Al3 -0.00099 0.00125 0.00012
Al4 0.05151 0.02251 -0.02411
Al5 0.00125 0.00053 0.00219
Al6 -0.00261 0.00009 0.00124
Ti1 0.00017 0.00022 0.00101
Ti2 -0.00052 -0.00028 0.00015
Ti3 0.00108 0.00019 -0.00074
Ti4 0.00016 0.00034 0.00016
Ti5 -0.00027 0.00014 -0.00002
Ti6 0.00105 -0.00063 0.00029
Cl1 0.00522 -0.00420 0.00598
Cl2 0.00143 -0.00079 -0.00070
Cl3 -0.00029 0.00015 0.00005
Cl4 0.00338 -0.00134 -0.00164
Cl5 -0.00172 -0.00049 -0.00046
Cl6 -0.00115 -0.00018 0.00003
Cl7 0.00282 0.00171 -0.00046
Cl8 0.00053 -0.00044 -0.00044
Cl9 -0.00053 -0.00204 -0.00058
Cl10 -0.00001 0.00029 0.00015
Cl11 -0.00020 0.00046 0.00038
Cl12 -0.00018 0.00044 -0.00006
Cl13 -0.00016 -0.00017 0.00017
Cl14 -0.00097 0.00027 -0.00069
Cl15 0.00039 -0.00029 -0.00035
Cl16 -0.00230 -0.00093 -0.00348
Cl17 0.00002 0.00184 0.00160
Cl18 -0.00014 -0.00098 -0.00045
Cl19 -0.00012 0.00056 0.00015
Cl20 0.00040 -0.00001 -0.00011
Cl21 -0.00036 -0.00029 0.00024
Cl22 0.00066 -0.00021 0.00018
Cl23 0.00073 -0.00069 0.00107
Cl24 -0.10503 -0.00859 -0.00691
Cl25 0.00012 -0.00009 0.00046
Cl26 0.00050 -0.00025 0.00007
Cl27 0.00001 -0.00086 -0.00016
Cl28 0.00839 0.00480 -0.00171
Cl29 -0.00031 -0.00093 -0.00020
Cl30 -0.00167 0.00018 0.00017
Cl31 -0.00025 -0.00053 -0.00013
Cl32 -0.00046 -0.00020 0.00030
Cl33 0.00028 0.00016 -0.00090
Cl34 -0.00023 0.00037 -0.00075
Cl35 0.00888 0.00105 -0.00629
Cl36 -0.00164 0.00289 -0.00212
Br1 -0.00026 0.00013 -0.00059
Br2 -0.00003 -0.00005 -0.00021
Br3 0.00020 0.00031 0.00070
Br4 -0.00042 0.00071 0.00068
Br5 0.00016 0.00003 -0.00019
Br6 -0.00012 0.00008 0.00020
Br7 0.00021 -0.00004 -0.00015
Br8 -0.00005 -0.00030 -0.00040

Cl24 moved by -0.01500 0.00000 0.00000; energy -82653.097503
Na1 -0.00015 -0.00041 -0.00055
Na2 0.00161 -0.00027 -0.00009
Al1 0.00012 0.00226 0.00003
Al2 -0.03129 0.01913 -0.03695
Al3 0.00013 -0.00146 0.00102
Al4 -0.04982 -0.02264 0.02208
Al5 -0.00070 0.00008 0.00257
Al6 0.00187 0.00206 -0.00069
Ti1 0.00037 0.00042 -0.00002
Ti2 0.00015 -0.00020 0.00041
Ti3 0.00207 -0.00021 -0.00064
Ti4 0.00031 0.00028 -0.00039
Ti5 0.00018 0.00000 0.00003
Ti6 0.00303 -0.00034 0.00021
Cl1 -0.00612 0.00441 -0.00636
Cl2 0.00018 -0.00045 -0.00001
Cl3 -0.00029 0.00014 0.00012
Cl4 -0.00344 0.00273 0.00150
Cl5 -0.00135 -0.00042 -0.00068
Cl6 -0.00132 -0.00005 -0.00037
Cl7 -0.00222 -0.00116 -0.00045
Cl8 0.00052 -0.00041 -0.00041
Cl9 -0.00019 -0.00210 -0.00062
Cl10 -0.00056 0.00073 0.00029
Cl11 -0.00031 0.00045 0.00042
Cl12 0.00014 0.00023 -0.00012
Cl13 -0.00028 0.00002 -0.00011
Cl14 -0.00119 0.00013 -0.00057
Cl15 0.00025 -0.00013 -0.00002
Cl16 0.00311 0.00040 0.00412
Cl17 0.00034 0.00152 0.00154
Cl18 0.00019 -0.00015 -0.00048
Cl19 0.00077 0.00030 -0.00006
Cl20 0.00020 0.00041 -0.00001
Cl21 -0.00039 -0.00024 0.00035
Cl22 0.00066 -0.00020 0.00020
Cl23 0.00019 -0.00149 0.00111
Cl24 0.10341 0.00872 0.00614
Cl25 -0.00294 0.00078 -0.00196
Cl26 -0.00024 -0.00007 -0.00062
Cl27 -0.00043 -0.00125 0.00004
Cl28 -0.00812 -0.00937 -0.00058
Cl29 -0.00092 -0.00075 0.00016
Cl30 0.00247 0.00131 -0.00059
Cl31 -0.00040 -0.00044 -0.00036
Cl32 -0.00046 -0.00018 0.00030
Cl33 0.00007 0.00037 -0.00035
Cl34 0.00009 0.00027 -0.00072
Cl35 -0.00826 0.00332 0.00945
Cl36 0.00001 -0.00602 0.00188
Br1 -0.00017 -0.00019 -0.00020
Br2 -0.00007 -0.00017 -0.00014
Br3 -0.00025 0.00026 0.00065
Br4 -0.00042 0.00048 0.00066
Br5 0.00021 -0.00007 -0.00001
Br6 -0.00039 0.00008 0.00020
Br7 0.00011 -0.00005 -0.00014
Br8 -0.00019 -0.00042 -0.00025

Cl24 moved by -0.00051 0.01499 0.00000; energy -82653.097822
Na1 -0.00049 -0.00133 -0.00095
Na2 -0.00068 0.00172 -0.00148
Al1 0.00086 0.00075 -0.00112
Al2 -0.01059 0.02266 -0.02796
Al3 -0.00001 0.00049 -0.00032
Al4 0.01330 0.01541 -0.01140
Al5 0.00046 -0.00133 0.00197
Al6 -0.00526 0.00063 -0.00057
Ti1 0.00015 0.00071 0.00178
Ti2 -0.00025 0.00066 0.00065
Ti3 0.00141 -0.00011 -0.00082
Ti4 0.00036 -0.00003 0.00071
Ti5 -0.00004 -0.00043 0.00083
Ti6 0.00199 0.00017 0.00111
Cl1 -0.00647 0.00029 -0.00330
Cl2 0.00135 -0.00076 -0.00069
Cl3 -0.00018 -0.00004 -0.00031
Cl4 -0.00106 0.00027 0.00091
Cl5 -0.00157 -0.00016 -0.00061
Cl6 -0.00119 -0.00013 -0.00003
Cl7 0.00209 0.00078 0.00043
Cl8 0.00056 -0.00034 -0.00038
Cl9 -0.00025 -0.00157 -0.00013
Cl10 -0.00023 0.00047 0.00021
Cl11 -0.00022 0.00044 0.00032
Cl12 -0.00003 0.00047 0.00012
Cl13 -0.00017 -0.00029 0.00015
Cl14 -0.00106 0.00023 -0.00066
Cl15 0.00045 -0.00036 -0.00050
Cl16 -0.00003 -0.00269 -0.00121
Cl17 -0.00001 0.00228 0.00184
Cl18 -0.00001 0.00088 -0.00003
Cl19 0.00014 0.00075 0.00015
Cl20 0.00017 0.00027 0.00021
Cl21 -0.00027 -0.00038 0.00001
Cl22 0.00073 0.00003 0.00016
Cl23 0.00134 -0.00005 0.00137
Cl24 -0.00629 -0.05856 0.06026
Cl25 -0.00190 0.00051 -0.00129
Cl26 0.00034 -0.00009 0.00006
Cl27 -0.00044 -0.00145 -0.00040
Cl28 0.00981 0.00191 -0.00078
Cl29 -0.00029 -0.00113 -0.00022
Cl30 0.00220 0.00756 -0.01019
Cl31 -0.00051 -0.00020 -0.00075
Cl32 -0.00039 0.00010 0.00028
Cl33 0.00044 -0.00009 -0.00135
Cl34 -0.00025 0.00101 -0.00043
Cl35 -0.00009 -0.00049 0.00263
Cl36 0.00327 0.01037 -0.00762
Br1 -0.00032 0.00017 -0.00079
Br2 -0.00011 -0.00031 -0.00026
Br3 0.00001 0.00030 0.00066
Br4 -0.00057 0.00015 0.00059
Br5 -0.00002 0.00019 -0.00058
Br6 -0.00026 0.00008 0.00020
Br7 0.00005 -0.00004 -0.00015
Br8 -0.00010 -0.00039 -0.00030

Cl24 moved by 0.00051 -0.01499 0.00000; energy -82653.097840
Na1 -0.00019 0.00000 -0.00037
Na2 0.00014 -0.00150 0.00063
Al1 0.00062 0.00329 0.00086
Al2 0.01325 -0.02115 0.02968
Al3 -0.00087 -0.00074 0.00145
Al4 -0.01031 -0.01403 0.00795
Al5 0.00010 0.00193 0.00278
Al6 0.00443 0.00154 0.00108
Ti1 0.00038 -0.00007 -0.00077
Ti2 -0.00012 -0.00115 -0.00009
Ti3 0.00175 0.00010 -0.00056
Ti4 0.00011 0.00065 -0.00094
Ti5 -0.00005 0.00057 -0.00082
Ti6 0.00208 -0.00117 -0.00058
Cl1 0.00565 -0.00021 0.00303
Cl2 0.00026 -0.00050 -0.00003
Cl3 -0.00040 0.00033 0.00048
Cl4 0.00088 0.00122 -0.00098
Cl5 -0.00150 -0.00075 -0.00053
Cl6 -0.00128 -0.00010 -0.00031
Cl7 -0.00153 -0.00029 -0.00132
Cl8 0.00049 -0.00051 -0.00047
Cl9 -0.00047 -0.00257 -0.00106
Cl10 -0.00034 0.00054 0.00023
Cl11 -0.00029 0.00047 0.00048
Cl12 0.00000 0.00020 -0.00029
Cl13 -0.00027 0.00014 -0.00009
Cl14 -0.00110 0.00017 -0.00061
Cl15 0.00019 -0.00006 0.00013
Cl16 0.00087 0.00215 0.00181
Cl17 0.00037 0.00109 0.00130
Cl18 0.00007 -0.00207 -0.00093
Cl19 0.00051 0.00011 -0.00006
Cl20 0.00043 0.00013 -0.00032
Cl21 -0.00049 -0.00015 0.00058
Cl22 0.00059 -0.00044 0.00022
Cl23 -0.00041 -0.00212 0.00081
Cl24 0.00387 0.05732 -0.05903
Cl25 -0.00098 0.00021 -0.00026
Cl26 -0.00008 -0.00022 -0.00061
Cl27 0.00002 -0.00066 0.00028
Cl28 -0.00953 -0.00634 -0.00152
Cl29 -0.00094 -0.00054 0.00018
Cl30 -0.00143 -0.00624 0.01005
Cl31 -0.00013 -0.00077 0.00027
Cl32 -0.00054 -0.00047 0.00032
Cl33 -0.00009 0.00061 0.00009
Cl34 0.00011 -0.00036 -0.00104
Cl35 0.00094 0.00482 0.00030
Cl36 -0.00475 -0.01310 0.00712
Br1 -0.00012 -0.00023 0.00000
Br2 0.00002 0.00009 -0.00008
Br3 -0.00007 0.00028 0.00069
Br4 -0.00028 0.00104 0.00075
Br5 0.00040 -0.00023 0.00038
Br6 -0.00025 0.00008 0.00020
Br7 0.00028 -0.00006 -0.00013
Br8 -0.00013 -0.00033 -0.00035

Cl24 moved by -0.00116 -0.00156 0.01487; energy -82653.097263
Na1 -0.00018 -0.00009 -0.00015
Na2 0.00042 -0.00120 0.00215
Al1 0.00055 0.00298 0.00141
Al2 0.02457 -0.02703 0.06713
Al3 -0.00054 -0.00088 0.00221
Al4 -0.01345 -0.01120 0.01900
Al5 -0.00023 0.00117 0.00319
Al6 0.00446 0.00215 0.00176
Ti1 0.00053 0.00057 -0.00232
Ti2 -0.00025 -0.00128 -0.00111
Ti3 0.00220 -0.00040 -0.00088
Ti4 0.00018 0.00050 -0.00198
Ti5 -0.00007 0.00056 -0.00126
Ti6 0.00256 -0.00029 -0.00171
Cl1 0.00750 -0.00251 0.00127
Cl2 0.00030 -0.00076 -0.00034
Cl3 -0.00056 0.00058 0.00103
Cl4 -0.00176 0.00225 0.00013
Cl5 -0.00141 -0.00053 -0.00091
Cl6 -0.00133 -0.00003 -0.00045
Cl7 -0.00095 0.00036 -0.00191
Cl8 0.00058 -0.00035 -0.00033
Cl9 -0.00051 -0.00256 -0.00126
Cl10 -0.00071 0.00089 0.00037
Cl11 -0.00037 0.00045 0.00056
Cl12 -0.00003 0.00032 -0.00047
Cl13 -0.00006 -0.00003 0.00025
Cl14 -0.00122 0.00010 -0.00051
Cl15 -0.00004 0.00024 0.00069
Cl16 0.00060 -0.00067 0.01756
Cl17 0.00038 0.00105 0.00117
Cl18 0.00008 -0.00050 -0.00041
Cl19 0.00057 0.00019 -0.00017
Cl20 0.00037 0.00020 -0.00039
Cl21 -0.00056 -0.00007 0.00082
Cl22 0.00060 -0.00042 0.00025
Cl23 -0.00044 -0.00223 0.00071
Cl24 0.00292 0.06429 -0.12757
Cl25 -0.00058 -0.00035 0.00055
Cl26 -0.00002 -0.00015 -0.00097
Cl27 -0.00007 -0.00066 0.00064
Cl28 -0.00374 -0.00408 -0.00460
Cl29 -0.00095 -0.00076 0.00026
Cl30 -0.00223 -0.01159 0.01267
Cl31 -0.00005 -0.00089 0.00045
Cl32 -0.00052 -0.00044 0.00034
Cl33 -0.00028 0.00074 0.00071
Cl34 0.00013 -0.00017 -0.00100
Cl35 -0.01257 0.00459 0.00707
Cl36 -0.00390 -0.01158 0.00354
Br1 0.00012 -0.00069 0.00056
Br2 -0.00008 -0.00024 0.00010
Br3 -0.00006 0.00023 0.00064
Br4 -0.00021 0.00106 0.00078
Br5 0.00056 -0.00041 0.00081
Br6 -0.00024 0.00008 0.00021
Br7 0.00026 -0.00006 -0.00011
Br8 -0.00039 -0.00048 -0.00021

Cl24 moved by 0.00116 0.00156 -0.01487; energy -82653.097230
Na1 -0.00050 -0.00124 -0.00118
Na2 -0.00095 0.00144 -0.00299
Al1 0.00093 0.00105 -0.00166
Al2 -0.02388 0.03134 -0.06898
Al3 -0.00033 0.00061 -0.00109
Al4 0.01524 0.01163 -0.02184
Al5 0.00078 -0.00060 0.00156
Al6 -0.00529 0.00002 -0.00127
Ti1 0.00000 0.00006 0.00334
Ti2 -0.00011 0.00080 0.00167
Ti3 0.00095 0.00038 -0.00049
Ti4 0.00029 0.00013 0.00176
Ti5 -0.00002 -0.00042 0.00126
Ti6 0.00152 -0.00070 0.00225
Cl1 -0.00833 0.00263 -0.00149
Cl2 0.00132 -0.00049 -0.00036
Cl3 -0.00002 -0.00029 -0.00087
Cl4 0.00160 -0.00079 -0.00019
Cl5 -0.00166 -0.00037 -0.00023
Cl6 -0.00115 -0.00019 0.00011
Cl7 0.00146 0.00010 0.00103
Cl8 0.00047 -0.00049 -0.00052
Cl9 -0.00021 -0.00158 0.00006
Cl10 0.00014 0.00013 0.00007
Cl11 -0.00014 0.00046 0.00023
Cl12 -0.00001 0.00036 0.00029
Cl13 -0.00038 -0.00013 -0.00018
Cl14 -0.00093 0.00030 -0.00075
Cl15 0.00069 -0.00066 -0.00106
Cl16 0.00023 0.00015 -0.01748
Cl17 -0.00002 0.00231 0.00196
Cl18 -0.00002 -0.00062 -0.00053
Cl19 0.00008 0.00067 0.00027
Cl20 0.00022 0.00021 0.00028
Cl21 -0.00019 -0.00045 -0.00023
Cl22 0.00072 0.00001 0.00012
Cl23 0.00137 0.00006 0.00147
Cl24 -0.00207 -0.06723 0.13186
Cl25 -0.00227 0.00106 -0.00209
Cl26 0.00029 -0.00016 0.00042
Cl27 -0.00035 -0.00146 -0.00077
Cl28 0.00427 -0.00026 0.00228
Cl29 -0.00027 -0.00092 -0.00030
Cl30 0.00298 0.01272 -0.01277
Cl31 -0.00059 -0.00009 -0.00094
Cl32 -0.00040 0.00007 0.00026
Cl33 0.00063 -0.00022 -0.00196
Cl34 -0.00027 0.00082 -0.00046
Cl35 0.01316 -0.00022 -0.00407
Cl36 0.00236 0.00870 -0.00386
Br1 -0.00055 0.00062 -0.00135
Br2 -0.00002 0.00002 -0.00045
Br3 0.00001 0.00034 0.00071
Br4 -0.00063 0.00013 0.00056
Br5 -0.00019 0.00037 -0.00101
Br6 -0.00028 0.00009 0.00019
Br7 0.00007 -0.00003 -0.00017
Br8 0.00016 -0.00023 -0.00045

Cl25 moved by 0.01500 0.00000 0.00000; energy -82653.097820
Na1 -0.00015 -0.00068 -0.00053
Na2 0.00599 0.00224 -0.00659
Al1 0.00051 0.00223 0.00019
Al2 0.00121 0.00093 0.00062
Al3 -0.00059 -0.00104 -0.00018
Al4 -0.00077 0.00183 -0.00124
Al5 0.00011 0.00003 0.00224
Al6 -0.00085 0.00155 -0.00109
Ti1 0.00017 -0.00012 0.00046
Ti2 -0.00003 -0.00015 -0.00056
Ti3 0.00198 0.00048 -0.00016
Ti4 0.00027 0.00056 -0.00057
Ti5 0.00008 0.00005 -0.00041
Ti6 0.04920 -0.03337 0.06521
Cl1 -0.00021 0.00001 -0.00004
Cl2 0.00078 -0.00059 0.00006
Cl3 -0.00046 0.00030 0.00045
Cl4 -0.00005 0.00126 0.00061
Cl5 -0.00145 -0.00041 -0.00065
Cl6 -0.00132 -0.00007 -0.00041
Cl7 0.00044 -0.00043 0.00058
Cl8 0.00036 -0.00071 -0.00065
Cl9 -0.00040 -0.00216 -0.00072
Cl10 -0.00031 0.00033 0.00014
Cl11 -0.00028 0.00049 0.00041
Cl12 0.00003 0.00031 -0.00015
Cl13 -0.00011 -0.00022 0.00035
Cl14 -0.00117 0.00011 -0.00062
Cl15 0.00026 -0.00014 -0.00001
Cl16 0.00042 -0.00020 0.00054
Cl17 0.00029 0.00152 0.00145
Cl18 0.00022 -0.00036 -0.00043
Cl19 0.00038 0.00045 0.00006
Cl20 0.00024 0.00039 0.00023
Cl21 -0.00048 -0.00015 0.00051
Cl22 0.00062 -0.00035 0.00020
Cl23 0.00047 -0.00141 0.00127
Cl24 -0.00014 -0.00105 0.00122
Cl25 -0.05772 0.03067 -0.06411
Cl26 0.00000 0.00026 -0.00007
Cl27 0.00144 0.00068 0.00311
Cl28 0.00035 -0.00228 -0.00131
Cl29 0.00229 -0.00410 0.00303
Cl30 0.00331 0.00157 -0.00054
Cl31 -0.00027 -0.00055 -0.00008
Cl32 -0.00047 -0.00021 0.00032
Cl33 0.00012 0.00036 -0.00044
Cl34 -0.00006 0.00038 -0.00063
Cl35 0.00422 0.00279 0.00057
Cl36 -0.00060 -0.00153 -0.00001
Br1 -0.00022 0.00001 -0.00048
Br2 0.00000 0.00018 -0.00013
Br3 -0.00015 0.00027 0.00075
Br4 -0.00043 0.00051 0.00078
Br5 0.00016 -0.00025 0.00020
Br6 -0.00032 0.00008 0.00020
Br7 0.00015 -0.00007 -0.00013
Br8 -0.00716 -0.00023 -0.00286

Cl25 moved by -0.01500 0.00000 0.00000; energy -82653.097861
Na1 -0.00053 -0.00065 -0.00079
Na2 -0.00644 -0.00192 0.00549
Al1 0.00097 0.00180 -0.00044
Al2 0.00174 0.00052 0.00219
Al3 -0.00029 0.00081 0.00132
Al4 0.00435 -0.00026 -0.00274
Al5 0.00045 0.00057 0.00252
Al6 0.00006 0.00061 0.00161
Ti1 0.00036 0.00076 0.00054
Ti2 -0.00034 -0.00034 0.00113
Ti3 0.00117 -0.00049 -0.00121
Ti4 0.00020 0.00007 0.00035
Ti5 -0.00017 0.00009 0.00043
Ti6 -0.04547 0.03180 -0.06344
Cl1 -0.00060 0.00011 -0.00022
Cl2 0.00084 -0.00066 -0.00078
Cl3 -0.00012 -0.00001 -0.00029
Cl4 -0.00012 0.00021 -0.00068
Cl5 -0.00162 -0.00049 -0.00049
Cl6 -0.00115 -0.00016 0.00007
Cl7 0.00007 0.00089 -0.00148
Cl8 0.00068 -0.00014 -0.00019
Cl9 -0.00032 -0.00198 -0.00048
Cl10 -0.00025 0.00068 0.00030
Cl11 -0.00023 0.00042 0.00038
Cl12 -0.00006 0.00037 -0.00003
Cl13 -0.00033 0.00007 -0.00029
Cl14 -0.00099 0.00029 -0.00064
Cl15 0.00039 -0.00029 -0.00036
Cl16 0.00042 -0.00031 -0.00001
Cl17 0.00007 0.00185 0.00169
Cl18 -0.00016 -0.00077 -0.00050
Cl19 0.00027 0.00041 0.00004
Cl20 0.00036 0.00002 -0.00035
Cl21 -0.00027 -0.00038 0.00007
Cl22 0.00070 -0.00006 0.00017
Cl23 0.00046 -0.00075 0.00090
Cl24 -0.00319 -0.00024 -0.00064
Cl25 0.05522 -0.02933 0.06147
Cl26 0.00027 -0.00058 -0.00047
Cl27 -0.00187 -0.00284 -0.00322
Cl28 0.00004 -0.00214 -0.00098
Cl29 -0.00351 0.00238 -0.00296
Cl30 -0.00264 -0.00018 0.00020
Cl31 -0.00038 -0.00042 -0.00041
Cl32 -0.00045 -0.00017 0.00028
Cl33 0.00023 0.00016 -0.00082
Cl34 -0.00008 0.00027 -0.00084
Cl35 -0.00338 0.00160 0.00241
Cl36 -0.00094 -0.00151 -0.00028
Br1 -0.00022 -0.00008 -0.00031
Br2 -0.00010 -0.00040 -0.00022
Br3 0.00010 0.00030 0.00060
Br4 -0.00041 0.00068 0.00056
Br5 0.00021 0.00021 -0.00040
Br6 -0.00019 0.00008 0.00019
Br7 0.00017 -0.00002 -0.00016
Br8 0.00689 -0.00051 0.00221

Cl25 moved by -0.00051 0.01499 0.00000; energy -82653.097893
Na1 -0.00044 -0.00089 -0.00087
Na2 -0.00074 0.00005 0.00006
Al1 0.00098 0.00133 -0.00059
Al2 0.00161 0.00047 0.00285
Al3 -0.00050 0.00177 0.00063
Al4 0.00256 0.00276 -0.00253
Al5 0.00041 0.00059 0.00255
Al6 0.00015 0.00041 0.00244
Ti1 0.00008 0.00113 0.00053
Ti2 -0.00019 -0.00010 0.00179
Ti3 0.00147 -0.00122 -0.00153
Ti4 -0.00003 -0.00012 0.00056
Ti5 -0.00019 0.00000 0.00066
Ti6 -0.02810 0.04751 -0.06231
Cl1 -0.00041 0.00015 -0.00043
Cl2 0.00087 -0.00069 -0.00102
Cl3 -0.00014 -0.00013 -0.00072
Cl4 -0.00024 -0.00032 -0.00060
Cl5 -0.00160 -0.00046 -0.00050
Cl6 -0.00119 -0.00006 -0.00001
Cl7 -0.00044 0.00415 -0.00439
Cl8 0.00079 0.00007 -0.00002
Cl9 -0.00028 -0.00180 -0.00038
Cl10 -0.00064 0.00072 0.00039
Cl11 -0.00002 0.00041 0.00035
Cl12 -0.00007 0.00050 -0.00001
Cl13 -0.00043 0.00017 -0.00054
Cl14 -0.00104 0.00026 -0.00060
Cl15 0.00043 -0.00033 -0.00047
Cl16 0.00048 -0.00040 -0.00026
Cl17 -0.00003 0.00206 0.00178
Cl18 -0.00010 -0.00087 -0.00050
Cl19 0.00027 0.00039 0.00002
Cl20 0.00038 -0.00008 -0.00023
Cl21 -0.00023 -0.00045 -0.00005
Cl22 0.00075 0.00009 0.00017
Cl23 0.00050 -0.00034 0.00075
Cl24 -0.00212 -0.00051 -0.00045
Cl25 0.03011 -0.04890 0.07074
Cl26 0.00021 0.00005 0.00055
Cl27 -0.00099 -0.01074 0.00068
Cl28 0.00027 -0.00266 -0.00113
Cl29 -0.00507 0.00302 -0.00223
Cl30 0.00047 0.00021 0.00013
Cl31 -0.00044 -0.00035 -0.00054
Cl32 -0.00044 -0.00012 0.00027
Cl33 0.00027 0.00012 -0.00091
Cl34 -0.00008 0.00028 -0.00087
Cl35 0.00205 0.00162 0.00165
Cl36 -0.00098 -0.00146 -0.00040
Br1 -0.00018 -0.00023 -0.00016
Br2 -0.00016 -0.00054 -0.00023
Br3 0.00001 0.00031 0.00052
Br4 -0.00046 0.00052 0.00056
Br5 0.00018 0.00022 -0.00047
Br6 -0.00018 0.00009 0.00019
Br7 0.00031 0.00002 -0.00018
Br8 0.00245 0.00232 -0.00470

Cl25 moved by 0.00051 -0.01499 0.00000; energy -82653.097882
Na1 -0.00024 -0.00044 -0.00046
Na2 0.00018 0.00018 -0.00089
Al1 0.00050 0.00270 0.00034
Al2 0.00133 0.00100 -0.00006
Al3 -0.00038 -0.00200 0.00047
Al4 0.00098 -0.00115 -0.00147
Al5 0.00015 0.00001 0.00221
Al6 -0.00092 0.00176 -0.00190
Ti1 0.00045 -0.00049 0.00047
Ti2 -0.00018 -0.00038 -0.00122
Ti3 0.00168 0.00118 0.00015
Ti4 0.00050 0.00074 -0.00078
Ti5 0.00010 0.00014 -0.00065
Ti6 0.03278 -0.04831 0.06423
Cl1 -0.00039 -0.00003 0.00016
Cl2 0.00074 -0.00057 0.00030
Cl3 -0.00044 0.00042 0.00089
Cl4 0.00006 0.00178 0.00055
Cl5 -0.00147 -0.00044 -0.00064
Cl6 -0.00128 -0.00016 -0.00034
Cl7 0.00095 -0.00354 0.00336
Cl8 0.00026 -0.00091 -0.00082
Cl9 -0.00044 -0.00234 -0.00081
Cl10 0.00007 0.00031 0.00005
Cl11 -0.00049 0.00051 0.00045
Cl12 0.00004 0.00017 -0.00017
Cl13 -0.00002 -0.00033 0.00059
Cl14 -0.00112 0.00014 -0.00066
Cl15 0.00022 -0.00009 0.00010
Cl16 0.00037 -0.00012 0.00080
Cl17 0.00039 0.00132 0.00136
Cl18 0.00016 -0.00026 -0.00043
Cl19 0.00038 0.00047 0.00008
Cl20 0.00021 0.00048 0.00012
Cl21 -0.00053 -0.00007 0.00064
Cl22 0.00057 -0.00049 0.00021
Cl23 0.00043 -0.00181 0.00142
Cl24 -0.00115 -0.00080 0.00108
Cl25 -0.03368 0.04933 -0.07375
Cl26 0.00006 -0.00040 -0.00110
Cl27 0.00059 0.00869 -0.00081
Cl28 0.00014 -0.00176 -0.00116
Cl29 0.00390 -0.00473 0.00229
Cl30 0.00034 0.00121 -0.00047
Cl31 -0.00021 -0.00062 0.00005
Cl32 -0.00049 -0.00026 0.00033
Cl33 0.00009 0.00041 -0.00035
Cl34 -0.00006 0.00037 -0.00060
Cl35 -0.00128 0.00270 0.00134
Cl36 -0.00057 -0.00159 0.00010
Br1 -0.00025 0.00016 -0.00062
Br2 0.00007 0.00031 -0.00012
Br3 -0.00006 0.00026 0.00083
Br4 -0.00038 0.00066 0.00078
Br5 0.00019 -0.00026 0.00027
Br6 -0.00033 0.00008 0.00021
Br7 0.00001 -0.00011 -0.00010
Br8 -0.00266 -0.00305 0.00412

Cl25 moved by -0.00116 -0.00156 0.01487; energy -82653.097062
Na1 0.00010 -0.00071 -0.00021
Na2 -0.00115 -0.00028 0.00058
Al1 0.00022 0.00293 0.00107
Al2 0.00129 0.00136 -0.00146
Al3 -0.00103 -0.00354 -0.00129
Al4 0.00077 -0.00153 0.00004
Al5 -0.00001 -0.00069 0.00185
Al6 -0.00136 0.00241 -0.00387
Ti1 0.00111 -0.00138 -0.00008
Ti2 -0.00005 -0.00004 -0.00310
Ti3 0.00188 0.00121 0.00126
Ti4 0.00086 0.00100 -0.00143
Ti5 0.00026 -0.00002 -0.00163
Ti6 0.06040 -0.06543 0.14618
Cl1 -0.00048 -0.00016 0.00049
Cl2 0.00068 -0.00053 0.00092
Cl3 -0.00060 0.00066 0.00169
Cl4 0.00053 0.00302 0.00332
Cl5 -0.00133 -0.00031 -0.00083
Cl6 -0.00147 0.00005 -0.00095
Cl7 0.00145 -0.00405 0.00409
Cl8 0.00009 -0.00122 -0.00108
Cl9 -0.00051 -0.00250 -0.00106
Cl10 0.00001 0.00005 -0.00004
Cl11 -0.00096 0.00056 0.00047
Cl12 0.00006 0.00014 -0.00039
Cl13 0.00028 -0.00071 0.00138
Cl14 -0.00094 0.00018 -0.00087
Cl15 0.00009 0.00005 0.00045
Cl16 0.00032 -0.00002 0.00134
Cl17 0.00057 0.00104 0.00108
Cl18 0.00056 0.00016 -0.00033
Cl19 0.00039 0.00057 0.00013
Cl20 0.00007 0.00087 0.00084
Cl21 -0.00075 0.00019 0.00114
Cl22 0.00051 -0.00067 0.00024
Cl23 0.00042 -0.00215 0.00169
Cl24 -0.00053 -0.00111 0.00168
Cl25 -0.06480 0.07465 -0.15935
Cl26 -0.00014 0.00143 0.00021
Cl27 0.00477 0.00668 0.00651
Cl28 -0.00052 -0.00152 -0.00158
Cl29 0.00760 -0.00796 -0.00821
Cl30 0.00136 0.00179 -0.00115
Cl31 -0.00007 -0.00077 0.00045
Cl32 -0.00049 -0.00022 0.00038
Cl33 -0.00011 0.00069 0.00020
Cl34 -0.00009 0.00053 -0.00033
Cl35 -0.00147 0.00249 0.00051
Cl36 -0.00043 -0.00167 0.00034
Br1 -0.00027 0.00030 -0.00082
Br2 0.00016 0.00068 0.00001
Br3 -0.00018 0.00023 0.00095
Br4 -0.00043 0.00043 0.00094
Br5 0.00018 -0.00047 0.00054
Br6 -0.00041 0.00007 0.00023
Br7 -0.00022 -0.00020 -0.00004
Br8 -0.00631 -0.00655 0.00692

Cl25 moved by 0.00116 0.00156 -0.01487; energy -82653.097116
Na1 -0.00078 -0.00061 -0.00112
Na2 0.00093 0.00064 -0.00179
Al1 0.00126 0.00111 -0.00133
Al2 0.00164 0.00011 0.00424
Al3 0.00016 0.00334 0.00242
Al4 0.00272 0.00310 -0.00409
Al5 0.00057 0.00130 0.00291
Al6 0.00058 -0.00023 0.00440
Ti1 -0.00058 0.00201 0.00111
Ti2 -0.00032 -0.00045 0.00365
Ti3 0.00128 -0.00120 -0.00263
Ti4 -0.00038 -0.00037 0.00121
Ti5 -0.00034 0.00016 0.00165
Ti6 -0.05200 0.06033 -0.13856
Cl1 -0.00032 0.00028 -0.00075
Cl2 0.00093 -0.00072 -0.00163
Cl3 0.00002 -0.00036 -0.00152
Cl4 -0.00072 -0.00158 -0.00349
Cl5 -0.00173 -0.00059 -0.00031
Cl6 -0.00100 -0.00028 0.00061
Cl7 -0.00094 0.00462 -0.00505
Cl8 0.00095 0.00036 0.00024
Cl9 -0.00021 -0.00164 -0.00013
Cl10 -0.00057 0.00096 0.00048
Cl11 0.00046 0.00036 0.00032
Cl12 -0.00009 0.00053 0.00022
Cl13 -0.00072 0.00056 -0.00133
Cl14 -0.00122 0.00022 -0.00039
Cl15 0.00056 -0.00047 -0.00083
Cl16 0.00052 -0.00049 -0.00080
Cl17 -0.00021 0.00232 0.00206
Cl18 -0.00051 -0.00129 -0.00061
Cl19 0.00026 0.00028 -0.00004
Cl20 0.00053 -0.00047 -0.00095
Cl21 -0.00001 -0.00072 -0.00055
Cl22 0.00081 0.00026 0.00014
Cl23 0.00050 -0.00001 0.00049
Cl24 -0.00278 -0.00020 -0.00106
Cl25 0.05724 -0.06996 0.15120
Cl26 0.00041 -0.00176 -0.00075
Cl27 -0.00513 -0.00868 -0.00654
Cl28 0.00095 -0.00289 -0.00069
Cl29 -0.00874 0.00622 0.00795
Cl30 -0.00050 -0.00036 0.00083
Cl31 -0.00058 -0.00019 -0.00094
Cl32 -0.00044 -0.00016 0.00021
Cl33 0.00046 -0.00017 -0.00145
Cl34 -0.00006 0.00011 -0.00113
Cl35 0.00220 0.00185 0.00250
Cl36 -0.00111 -0.00138 -0.00063
Br1 -0.00017 -0.00036 0.00002
Br2 -0.00025 -0.00090 -0.00036
Br3 0.00013 0.00034 0.00039
Br4 -0.00041 0.00076 0.00040
Br5 0.00019 0.00043 -0.00074
Br6 -0.00010 0.00009 0.00017
Br7 0.00054 0.00011 -0.00025
Br8 0.00600 0.00570 -0.00741

Cl26 moved by 0.01500 0.00000 0.00000; energy -82653.098020
Na1 0.00395 -0.00618 -0.00185
Na2 0.00001 -0.00011 -0.00012
Al1 -0.00105 0.00208 0.00133
Al2 0.00116 0.00108 0.00164
Al3 0.02074 -0.01552 0.03315
Al4 0.00050 0.00051 -0.00258
Al5 -0.00378 -0.00465 0.00156
Al6 -0.00024 0.00162 0.00040
Ti1 0.00033 0.00037 0.00029
Ti2 -0.00003 -0.00021 -0.00004
Ti3 0.00112 0.00050 -0.00176
Ti4 0.00047 0.00013 -0.00068
Ti5 -0.00009 -0.00002 -0.00011
Ti6 0.00260 -0.00116 0.00014
Cl1 -0.00029 0.00006 -0.00020
Cl2 0.00084 -0.00083 -0.00044
Cl3 -0.00035 0.00022 0.00024
Cl4 -0.00312 -0.00054 0.00090
Cl5 0.00116 0.00150 -0.00141
Cl6 -0.00103 -0.00076 0.00089
Cl7 0.00024 0.00013 -0.00053
Cl8 0.00062 -0.00025 -0.00025
Cl9 0.00019 -0.00206 -0.00067
Cl10 -0.00013 0.00033 0.00018
Cl11 -0.00030 0.00045 0.00041
Cl12 0.00014 0.00035 -0.00034
Cl13 -0.00024 -0.00015 0.00018
Cl14 -0.00127 0.00006 -0.00045
Cl15 0.00015 0.00002 0.00022
Cl16 0.00050 -0.00048 0.00017
Cl17 0.00119 0.00109 0.00152
Cl18 0.01120 -0.00041 0.00763
Cl19 0.00306 0.00092 -0.00025
Cl20 -0.00323 0.00011 -0.00146
Cl21 -0.00040 -0.00023 0.00039
Cl22 0.00068 -0.00016 0.00021
Cl23 0.00026 -0.00162 0.00092
Cl24 -0.00126 -0.00043 0.00021
Cl25 -0.00158 0.00043 -0.00106
Cl26 -0.03281 0.02412 -0.03957
Cl27 -0.00018 -0.00096 0.00000
Cl28 0.00190 -0.00114 -0.00064
Cl29 -0.00070 -0.00034 0.00047
Cl30 0.00071 0.00061 -0.00012
Cl31 -0.00030 -0.00050 -0.00023
Cl32 -0.00045 -0.00012 0.00032
Cl33 0.00013 0.00030 -0.00051
Cl34 0.00020 0.00103 -0.00030
Cl35 0.00049 0.00227 0.00158
Cl36 -0.00089 -0.00168 -0.00018
Br1 -0.00020 -0.00008 -0.00031
Br2 -0.00006 -0.00014 -0.00017
Br3 -0.00011 0.00029 0.00070
Br4 -0.00044 0.00054 0.00068
Br5 0.00023 -0.00011 0.00008
Br6 -0.00024 0.00007 0.00019
Br7 0.00003 -0.00005 -0.00014
Br8 -0.00017 -0.00037 -0.00023

Cl26 moved by -0.01500 0.00000 0.00000; energy -82653.098018
Na1 -0.00449 0.00456 0.00051
Na2 -0.00053 0.00033 -0.00072
Al1 0.00251 0.00196 -0.00158
Al2 0.00178 0.00039 0.00115
Al3 -0.02109 0.01525 -0.03192
Al4 0.00301 0.00105 -0.00141
Al5 0.00431 0.00527 0.00319
Al6 -0.00055 0.00055 0.00011
Ti1 0.00020 0.00027 0.00071
Ti2 -0.00033 -0.00027 0.00060
Ti3 0.00203 -0.00050 0.00037
Ti4 0.00000 0.00049 0.00045
Ti5 0.00000 0.00015 0.00011
Ti6 0.00149 0.00015 0.00039
Cl1 -0.00051 0.00006 -0.00006
Cl2 0.00078 -0.00043 -0.00027
Cl3 -0.00023 0.00007 -0.00008
Cl4 0.00296 0.00193 -0.00091
Cl5 -0.00429 -0.00246 0.00026
Cl6 -0.00144 0.00054 -0.00122
Cl7 0.00027 0.00034 -0.00037
Cl8 0.00042 -0.00060 -0.00059
Cl9 -0.00091 -0.00209 -0.00052
Cl10 -0.00044 0.00069 0.00026
Cl11 -0.00021 0.00046 0.00038
Cl12 -0.00017 0.00032 0.00017
Cl13 -0.00020 0.00000 -0.00012
Cl14 -0.00089 0.00034 -0.00081
Cl15 0.00050 -0.00044 -0.00058
Cl16 0.00035 -0.00003 0.00037
Cl17 -0.00082 0.00227 0.00162
Cl18 -0.01135 -0.00066 -0.00875
Cl19 -0.00238 -0.00007 0.00033
Cl20 0.00383 0.00029 0.00144
Cl21 -0.00036 -0.00029 0.00020
Cl22 0.00065 -0.00024 0.00017
Cl23 0.00067 -0.00055 0.00125
Cl24 -0.00200 -0.00088 0.00042
Cl25 -0.00131 0.00029 -0.00051
Cl26 0.03258 -0.02408 0.03900
Cl27 -0.00024 -0.00116 -0.00012
Cl28 -0.00145 -0.00324 -0.00165
Cl29 -0.00053 -0.00132 -0.00050
Cl30 0.00010 0.00082 -0.00023
Cl31 -0.00035 -0.00047 -0.00026
Cl32 -0.00047 -0.00026 0.00028
Cl33 0.00022 0.00022 -0.00073
Cl34 -0.00033 -0.00039 -0.00117
Cl35 0.00027 0.00207 0.00141
Cl36 -0.00065 -0.00137 -0.00011
Br1 -0.00024 0.00001 -0.00047
Br2 -0.00004 -0.00008 -0.00018
Br3 0.00005 0.00029 0.00065
Br4 -0.00041 0.00065 0.00066
Br5 0.00015 0.00007 -0.00028
Br6 -0.00028 0.00009 0.00020
Br7 0.00030 -0.00004 -0.00014
Br8 -0.00006 -0.00034 -0.00042

Cl26 moved by -0.00051 0.01499 0.00000; energy -82653.097827
Na1 -0.00566 0.00667 0.00096
Na2 -0.00123 -0.00117 -0.00145
Al1 0.00080 0.00106 0.00030
Al2 0.00170 -0.00063 0.00133
Al3 -0.01563 0.03681 -0.05194
Al4 0.00203 0.00058 -0.00318
Al5 0.00109 0.00399 0.00109
Al6 -0.00067 -0.00211 0.00008
Ti1 0.00028 0.00001 0.00075
Ti2 -0.00070 -0.00030 0.00121
Ti3 0.00258 -0.00091 0.00131
Ti4 0.00012 0.00063 0.00045
Ti5 -0.00001 0.00007 -0.00001
Ti6 0.00101 0.00106 -0.00048
Cl1 -0.00032 0.00029 -0.00014
Cl2 0.00061 0.00059 0.00002
Cl3 -0.00012 -0.00009 -0.00033
Cl4 -0.00106 0.01254 -0.00977
Cl5 -0.00002 0.00011 -0.00021
Cl6 -0.00186 0.00318 -0.00366
Cl7 0.00016 0.00103 -0.00050
Cl8 0.00029 -0.00085 -0.00079
Cl9 -0.00035 -0.00162 -0.00049
Cl10 -0.00065 0.00093 0.00034
Cl11 -0.00027 0.00049 0.00038
Cl12 -0.00016 0.00061 -0.00027
Cl13 -0.00028 0.00001 -0.00033
Cl14 -0.00070 0.00047 -0.00097
Cl15 0.00047 -0.00045 -0.00056
Cl16 0.00013 0.00013 0.00031
Cl17 -0.00037 0.00205 0.00134
Cl18 -0.00433 -0.00390 -0.00299
Cl19 -0.00100 -0.00008 0.00045
Cl20 0.00034 -0.00343 0.00198
Cl21 -0.00039 -0.00023 0.00024
Cl22 0.00062 -0.00033 0.00017
Cl23 0.00101 0.00168 0.00152
Cl24 -0.00174 -0.00060 0.00032
Cl25 -0.00102 0.00062 0.00090
Cl26 0.02527 -0.05720 0.06285
Cl27 -0.00014 -0.00104 0.00003
Cl28 0.00110 -0.00166 -0.00067
Cl29 -0.00013 -0.00143 -0.00025
Cl30 0.00044 0.00059 0.00019
Cl31 -0.00033 -0.00046 -0.00020
Cl32 -0.00047 -0.00024 0.00029
Cl33 0.00019 0.00028 -0.00068
Cl34 -0.00015 -0.00011 -0.00059
Cl35 0.00025 0.00239 0.00178
Cl36 -0.00038 -0.00081 -0.00009
Br1 -0.00027 0.00006 -0.00055
Br2 -0.00001 0.00004 -0.00018
Br3 0.00030 0.00026 0.00061
Br4 -0.00036 0.00078 0.00063
Br5 0.00013 0.00006 -0.00026
Br6 -0.00027 0.00007 0.00017
Br7 0.00023 -0.00006 -0.00015
Br8 -0.00020 -0.00045 -0.00032

Cl26 moved by 0.00051 -0.01499 0.00000; energy -82653.097828
Na1 0.00544 -0.00848 -0.00235
Na2 0.00070 0.00140 0.00061
Al1 0.00067 0.00298 -0.00055
Al2 0.00125 0.00211 0.00145
Al3 0.01438 -0.03728 0.05177
Al4 0.00149 0.00100 -0.00079
Al5 -0.00055 -0.00344 0.00368
Al6 -0.00011 0.00430 0.00042
Ti1 0.00025 0.00064 0.00025
Ti2 0.00033 -0.00018 -0.00065
Ti3 0.00056 0.00091 -0.00272
Ti4 0.00035 -0.00001 -0.00069
Ti5 -0.00007 0.00006 0.00002
Ti6 0.00308 -0.00204 0.00104
Cl1 -0.00048 -0.00018 -0.00012
Cl2 0.00100 -0.00184 -0.00073
Cl3 -0.00046 0.00038 0.00050
Cl4 0.00086 -0.01085 0.00947
Cl5 -0.00308 -0.00103 -0.00095
Cl6 -0.00060 -0.00352 0.00343
Cl7 0.00036 -0.00057 -0.00040
Cl8 0.00076 0.00001 -0.00005
Cl9 -0.00037 -0.00252 -0.00070
Cl10 0.00008 0.00008 0.00009
Cl11 -0.00024 0.00042 0.00042
Cl12 0.00013 0.00006 0.00009
Cl13 -0.00016 -0.00017 0.00040
Cl14 -0.00146 -0.00007 -0.00029
Cl15 0.00017 0.00003 0.00019
Cl16 0.00072 -0.00064 0.00022
Cl17 0.00074 0.00131 0.00179
Cl18 0.00446 0.00275 0.00209
Cl19 0.00166 0.00094 -0.00036
Cl20 0.00026 0.00384 -0.00198
Cl21 -0.00037 -0.00030 0.00035
Cl22 0.00070 -0.00008 0.00020
Cl23 -0.00009 -0.00391 0.00064
Cl24 -0.00153 -0.00071 0.00031
Cl25 -0.00186 0.00014 -0.00245
Cl26 -0.02511 0.05754 -0.06203
Cl27 -0.00028 -0.00108 -0.00015
Cl28 -0.00068 -0.00276 -0.00163
Cl29 -0.00111 -0.00024 0.00021
Cl30 0.00036 0.00085 -0.00054
Cl31 -0.00032 -0.00051 -0.00029
Cl32 -0.00045 -0.00013 0.00031
Cl33 0.00016 0.00024 -0.00057
Cl34 0.00001 0.00076 -0.00088
Cl35 0.00051 0.00195 0.00121
Cl36 -0.00117 -0.00224 -0.00020
Br1 -0.00017 -0.00013 -0.00024
Br2 -0.00009 -0.00027 -0.00017
Br3 -0.00035 0.00031 0.00074
Br4 -0.00048 0.00041 0.00071
Br5 0.00024 -0.00010 0.00007
Br6 -0.00024 0.00010 0.00022
Br7 0.00009 -0.00004 -0.00013
Br8 -0.00002 -0.00026 -0.00033

Cl26 moved by -0.00116 -0.00156 0.01487; energy -82653.096980
Na1 -0.00336 0.00338 0.00207
Na2 0.00031 0.00026 0.00105
Al1 0.00017 0.00331 0.00088
Al2 0.00122 0.00126 0.00240
Al3 0.03047 -0.05359 0.14014
Al4 0.00146 0.00005 -0.00041
Al5 -0.00089 -0.00390 0.00484
Al6 -0.00052 0.00160 0.00126
Ti1 0.00030 0.00037 -0.00044
Ti2 0.00058 0.00044 -0.00155
Ti3 0.00020 0.00124 -0.00418
Ti4 -0.00020 0.00020 -0.00211
Ti5 0.00058 -0.00094 -0.00092
Ti6 0.00262 -0.00236 -0.00201
Cl1 -0.00040 0.00002 -0.00034
Cl2 0.00093 -0.00114 -0.00063
Cl3 -0.00059 0.00047 0.00093
Cl4 0.00093 -0.00833 0.00272
Cl5 -0.00189 0.00022 -0.00205
Cl6 -0.00023 -0.00377 0.00393
Cl7 0.00018 0.00011 -0.00106
Cl8 0.00092 0.00029 0.00021
Cl9 -0.00046 -0.00251 -0.00109
Cl10 0.00015 0.00002 0.00013
Cl11 -0.00026 0.00046 0.00049
Cl12 0.00013 0.00006 -0.00017
Cl13 -0.00003 -0.00052 0.00077
Cl14 -0.00173 -0.00024 -0.00004
Cl15 0.00006 0.00021 0.00070
Cl16 0.00069 -0.00063 -0.00002
Cl17 0.00115 0.00081 0.00135
Cl18 0.00745 -0.00002 0.00190
Cl19 0.00091 0.00105 -0.00047
Cl20 0.00077 0.00058 0.01620
Cl21 -0.00062 0.00003 0.00101
Cl22 0.00071 -0.00010 0.00029
Cl23 0.00037 -0.00128 0.00077
Cl24 -0.00131 -0.00034 -0.00031
Cl25 -0.00127 0.00117 -0.00035
Cl26 -0.03715 0.06226 -0.16725
Cl27 0.00013 -0.00044 0.00047
Cl28 0.00022 -0.00220 -0.00168
Cl29 -0.00088 0.00041 0.00116
Cl30 0.00016 0.00114 -0.00074
Cl31 -0.00036 -0.00040 -0.00028
Cl32 -0.00042 0.00028 0.00045
Cl33 0.00002 0.00046 -0.00020
Cl34 0.00023 0.00090 -0.00103
Cl35 0.00050 0.00224 0.00116
Cl36 -0.00079 -0.00168 -0.00028
Br1 -0.00010 -0.00023 -0.00002
Br2 -0.00007 -0.00015 -0.00014
Br3 -0.00048 0.00022 0.00077
Br4 -0.00055 0.00017 0.00074
Br5 0.00049 -0.00044 0.00070
Br6 -0.00056 0.00010 0.00028
Br7 0.00045 -0.00006 0.00000
Br8 -0.00046 -0.00054 -0.00004

Cl26 moved by 0.00116 0.00156 -0.01487; energy -82653.096941
Na1 0.00267 -0.00471 -0.00330
Na2 -0.00084 -0.00003 -0.00188
Al1 0.00129 0.00072 -0.00109
Al2 0.00172 0.00021 0.00038
Al3 -0.03463 0.05795 -0.14795
Al4 0.00207 0.00152 -0.00354
Al5 0.00146 0.00449 -0.00009
Al6 -0.00028 0.00054 -0.00074
Ti1 0.00024 0.00027 0.00143
Ti2 -0.00095 -0.00093 0.00210
Ti3 0.00293 -0.00124 0.00277
Ti4 0.00068 0.00042 0.00188
Ti5 -0.00066 0.00108 0.00091
Ti6 0.00147 0.00134 0.00253
Cl1 -0.00040 0.00010 0.00008
Cl2 0.00068 -0.00011 -0.00007
Cl3 0.00000 -0.00018 -0.00076
Cl4 -0.00113 0.00988 -0.00278
Cl5 -0.00116 -0.00110 0.00089
Cl6 -0.00222 0.00346 -0.00422
Cl7 0.00033 0.00037 0.00015
Cl8 0.00013 -0.00113 -0.00105
Cl9 -0.00026 -0.00163 -0.00011
Cl10 -0.00071 0.00099 0.00030
Cl11 -0.00025 0.00045 0.00031
Cl12 -0.00016 0.00062 -0.00002
Cl13 -0.00041 0.00036 -0.00071
Cl14 -0.00044 0.00063 -0.00122
Cl15 0.00059 -0.00062 -0.00106
Cl16 0.00015 0.00012 0.00056
Cl17 -0.00078 0.00255 0.00177
Cl18 -0.00743 -0.00109 -0.00281
Cl19 -0.00027 -0.00019 0.00056
Cl20 -0.00018 -0.00019 -0.01670
Cl21 -0.00014 -0.00055 -0.00042
Cl22 0.00061 -0.00031 0.00009
Cl23 0.00056 -0.00086 0.00141
Cl24 -0.00196 -0.00098 0.00093
Cl25 -0.00161 -0.00043 -0.00122
Cl26 0.04075 -0.06720 0.17587
Cl27 -0.00055 -0.00167 -0.00059
Cl28 0.00017 -0.00223 -0.00063
Cl29 -0.00033 -0.00206 -0.00117
Cl30 0.00064 0.00029 0.00038
Cl31 -0.00028 -0.00058 -0.00020
Cl32 -0.00050 -0.00066 0.00015
Cl33 0.00033 0.00007 -0.00104
Cl34 -0.00038 -0.00025 -0.00042
Cl35 0.00026 0.00210 0.00181
Cl36 -0.00076 -0.00136 -0.00001
Br1 -0.00033 0.00016 -0.00077
Br2 -0.00003 -0.00007 -0.00021
Br3 0.00043 0.00035 0.00058
Br4 -0.00029 0.00102 0.00060
Br5 -0.00012 0.00040 -0.00090
Br6 0.00005 0.00007 0.00012
Br7 -0.00013 -0.00003 -0.00028
Br8 0.00023 -0.00018 -0.00061

Cl27 moved by 0.01500 0.00000 0.00000; energy -82653.097848
Na1 -0.00032 -0.00087 -0.00075
Na2 0.00045 0.00055 -0.00090
Al1 0.00089 0.00143 -0.00015
Al2 0.00123 0.00092 0.00088
Al3 -0.00057 -0.00024 -0.00018
Al4 0.00077 0.00282 -0.00209
Al5 0.00019 0.00005 0.00209
Al6 -0.00049 0.00114 -0.00033
Ti1 -0.00004 0.00057 0.00016
Ti2 0.00055 0.00148 0.00014
Ti3 0.00213 -0.00142 -0.00050
Ti4 -0.00002 -0.00030 0.00057
Ti5 0.00054 -0.00072 -0.00126
Ti6 0.05574 0.06153 0.05162
Cl1 -0.00031 0.00000 -0.00005
Cl2 0.00077 -0.00059 -0.00013
Cl3 -0.00021 -0.00010 -0.00017
Cl4 -0.00005 0.00082 0.00024
Cl5 -0.00153 -0.00041 -0.00052
Cl6 -0.00141 0.00016 -0.00060
Cl7 0.00036 0.00001 -0.00008
Cl8 0.00068 -0.00004 -0.00020
Cl9 -0.00032 -0.00190 -0.00053
Cl10 -0.00079 0.00119 0.00033
Cl11 0.00241 -0.00010 -0.00146
Cl12 -0.00007 0.00050 -0.00017
Cl13 -0.00008 -0.00031 0.00036
Cl14 -0.00103 0.00040 -0.00075
Cl15 0.00042 -0.00034 -0.00039
Cl16 0.00045 -0.00026 0.00045
Cl17 0.00003 0.00202 0.00166
Cl18 0.00014 -0.00044 -0.00039
Cl19 0.00033 0.00047 0.00013
Cl20 0.00024 0.00030 0.00020
Cl21 -0.00088 0.00039 0.00135
Cl22 0.00080 0.00024 0.00017
Cl23 0.00047 -0.00111 0.00120
Cl24 -0.00141 -0.00088 0.00045
Cl25 0.00021 -0.00040 0.00427
Cl26 0.00016 -0.00009 0.00008
Cl27 -0.05536 -0.06837 -0.05194
Cl28 0.00015 -0.00255 -0.00104
Cl29 -0.01053 -0.00038 -0.00220
Cl30 0.00063 0.00017 0.00024
Cl31 -0.00021 -0.00060 0.00004
Cl32 -0.00037 0.00021 0.00032
Cl33 0.00014 0.00032 -0.00048
Cl34 -0.00008 0.00042 -0.00060
Cl35 0.00170 0.00158 -0.00072
Cl36 -0.00073 -0.00155 -0.00006
Br1 0.00122 0.00034 0.00001
Br2 0.00061 -0.00014 -0.00009
Br3 -0.00056 0.00023 0.00066
Br4 -0.00082 -0.00065 0.00112
Br5 0.00010 0.00025 -0.00056
Br6 -0.00061 0.00009 0.00019
Br7 0.00029 0.00000 -0.00017
Br8 0.00389 0.00414 0.00051

Cl27 moved by -0.01500 0.00000 0.00000; energy -82653.097856
Na1 -0.00036 -0.00045 -0.00057
Na2 -0.00097 -0.00033 0.00005
Al1 0.00059 0.00260 -0.00010
Al2 0.00171 0.00055 0.00189
Al3 -0.00031 -0.00001 0.00131
Al4 0.00274 -0.00124 -0.00189
Al5 0.00036 0.00055 0.00267
Al6 -0.00030 0.00104 0.00083
Ti1 0.00052 0.00007 0.00083
Ti2 -0.00091 -0.00195 0.00043
Ti3 0.00104 0.00140 -0.00087
Ti4 0.00049 0.00092 -0.00080
Ti5 -0.00061 0.00085 0.00125
Ti6 -0.05134 -0.06375 -0.05209
Cl1 -0.00048 0.00012 -0.00021
Cl2 0.00084 -0.00066 -0.00058
Cl3 -0.00037 0.00040 0.00032
Cl4 -0.00013 0.00066 -0.00031
Cl5 -0.00154 -0.00049 -0.00062
Cl6 -0.00106 -0.00038 0.00025
Cl7 0.00016 0.00045 -0.00081
Cl8 0.00036 -0.00080 -0.00064
Cl9 -0.00040 -0.00224 -0.00066
Cl10 0.00021 -0.00017 0.00011
Cl11 -0.00295 0.00103 0.00232
Cl12 0.00004 0.00018 -0.00001
Cl13 -0.00037 0.00015 -0.00030
Cl14 -0.00113 -0.00001 -0.00050
Cl15 0.00023 -0.00009 0.00002
Cl16 0.00040 -0.00025 0.00009
Cl17 0.00033 0.00135 0.00148
Cl18 -0.00009 -0.00068 -0.00054
Cl19 0.00032 0.00039 -0.00003
Cl20 0.00036 0.00011 -0.00032
Cl21 0.00011 -0.00092 -0.00075
Cl22 0.00052 -0.00064 0.00021
Cl23 0.00046 -0.00106 0.00098
Cl24 -0.00186 -0.00044 0.00018
Cl25 -0.00309 0.00107 -0.00583
Cl26 0.00010 -0.00023 -0.00062
Cl27 0.05455 0.06762 0.05286
Cl28 0.00026 -0.00187 -0.00125
Cl29 0.00936 -0.00133 0.00217
Cl30 0.00018 0.00126 -0.00059
Cl31 -0.00044 -0.00037 -0.00053
Cl32 -0.00055 -0.00058 0.00028
Cl33 0.00022 0.00020 -0.00077
Cl34 -0.00006 0.00023 -0.00087
Cl35 -0.00093 0.00276 0.00366
Cl36 -0.00082 -0.00150 -0.00023
Br1 -0.00158 -0.00038 -0.00078
Br2 -0.00067 -0.00007 -0.00024
Br3 0.00051 0.00035 0.00068
Br4 -0.00003 0.00182 0.00020
Br5 0.00028 -0.00029 0.00036
Br6 0.00009 0.00007 0.00020
Br7 0.00003 -0.00009 -0.00011
Br8 -0.00415 -0.00496 -0.00125

Cl27 moved by -0.00051 0.01499 0.00000; energy -82653.097284
Na1 -0.00035 -0.00109 -0.00082
Na2 0.00065 0.00079 -0.00123
Al1 0.00111 0.00086 -0.00006
Al2 0.00123 0.00114 0.00044
Al3 -0.00067 -0.00022 -0.00062
Al4 0.00104 0.00355 -0.00258
Al5 0.00021 -0.00021 0.00188
Al6 -0.00052 0.00111 -0.00070
Ti1 0.00096 0.00134 -0.00054
Ti2 0.00063 0.00358 0.00104
Ti3 0.00241 -0.00299 -0.00051
Ti4 -0.00024 -0.00093 0.00099
Ti5 0.00065 -0.00121 -0.00188
Ti6 0.06106 0.12335 0.08689
Cl1 -0.00032 -0.00007 0.00006
Cl2 0.00075 -0.00056 0.00002
Cl3 0.00001 -0.00004 -0.00192
Cl4 -0.00002 0.00084 0.00034
Cl5 -0.00155 -0.00036 -0.00051
Cl6 -0.00157 0.00043 -0.00102
Cl7 0.00043 -0.00020 0.00022
Cl8 0.00093 0.00041 0.00012
Cl9 -0.00031 -0.00178 -0.00051
Cl10 -0.00126 0.00261 0.00018
Cl11 -0.00227 0.00039 0.00091
Cl12 -0.00017 0.00068 -0.00032
Cl13 -0.00007 -0.00039 0.00036
Cl14 -0.00063 0.00032 -0.00091
Cl15 0.00046 -0.00039 -0.00047
Cl16 0.00043 -0.00028 0.00060
Cl17 -0.00012 0.00233 0.00171
Cl18 0.00023 -0.00035 -0.00034
Cl19 0.00030 0.00052 0.00018
Cl20 0.00021 0.00036 0.00037
Cl21 -0.00087 0.00248 0.00313
Cl22 0.00094 0.00068 0.00017
Cl23 0.00047 -0.00111 0.00127
Cl24 -0.00145 -0.00104 0.00069
Cl25 0.00026 -0.00918 0.00589
Cl26 0.00023 -0.00014 0.00034
Cl27 -0.06456 -0.13130 -0.09304
Cl28 0.00009 -0.00270 -0.00088
Cl29 -0.00501 0.00632 0.00394
Cl30 0.00076 -0.00011 0.00036
Cl31 -0.00013 -0.00068 0.00021
Cl32 -0.00028 0.00056 0.00033
Cl33 -0.00007 0.00061 0.00004
Cl34 -0.00011 0.00051 -0.00048
Cl35 0.00096 0.00069 0.00053
Cl36 -0.00074 -0.00161 0.00000
Br1 0.00094 0.00012 0.00009
Br2 -0.00004 -0.00098 -0.00026
Br3 -0.00069 0.00027 0.00054
Br4 -0.00111 -0.00173 0.00082
Br5 0.00008 0.00039 -0.00087
Br6 -0.00069 0.00007 0.00016
Br7 0.00040 0.00006 -0.00020
Br8 0.00687 0.00421 -0.00415

Cl27 moved by 0.00051 -0.01499 0.00000; energy -82653.097295
Na1 -0.00033 -0.00024 -0.00050
Na2 -0.00119 -0.00057 0.00039
Al1 0.00037 0.00317 -0.00018
Al2 0.00171 0.00033 0.00235
Al3 -0.00021 -0.00003 0.00176
Al4 0.00249 -0.00198 -0.00142
Al5 0.00034 0.00080 0.00288
Al6 -0.00027 0.00107 0.00122
Ti1 -0.00043 -0.00064 0.00153
Ti2 -0.00101 -0.00407 -0.00042
Ti3 0.00077 0.00294 -0.00088
Ti4 0.00072 0.00154 -0.00121
Ti5 -0.00072 0.00134 0.00186
Ti6 -0.06043 -0.12850 -0.09122
Cl1 -0.00048 0.00019 -0.00032
Cl2 0.00086 -0.00069 -0.00073
Cl3 -0.00058 0.00031 0.00208
Cl4 -0.00016 0.00064 -0.00040
Cl5 -0.00151 -0.00054 -0.00064
Cl6 -0.00091 -0.00065 0.00067
Cl7 0.00008 0.00067 -0.00113
Cl8 0.00012 -0.00124 -0.00096
Cl9 -0.00041 -0.00236 -0.00069
Cl10 0.00067 -0.00152 0.00024
Cl11 0.00177 0.00052 -0.00011
Cl12 0.00014 -0.00001 0.00014
Cl13 -0.00038 0.00024 -0.00031
Cl14 -0.00152 0.00007 -0.00035
Cl15 0.00018 -0.00003 0.00010
Cl16 0.00041 -0.00024 -0.00007
Cl17 0.00048 0.00103 0.00143
Cl18 -0.00018 -0.00077 -0.00060
Cl19 0.00035 0.00034 -0.00009
Cl20 0.00039 0.00005 -0.00049
Cl21 0.00011 -0.00291 -0.00245
Cl22 0.00038 -0.00108 0.00021
Cl23 0.00045 -0.00107 0.00091
Cl24 -0.00182 -0.00027 -0.00006
Cl25 -0.00314 0.01007 -0.00750
Cl26 0.00003 -0.00018 -0.00089
Cl27 0.06762 0.13325 0.09784
Cl28 0.00032 -0.00171 -0.00141
Cl29 0.00379 -0.00813 -0.00408
Cl30 0.00005 0.00154 -0.00071
Cl31 -0.00051 -0.00030 -0.00069
Cl32 -0.00064 -0.00093 0.00027
Cl33 0.00043 -0.00009 -0.00129
Cl34 -0.00003 0.00013 -0.00099
Cl35 -0.00021 0.00364 0.00248
Cl36 -0.00081 -0.00144 -0.00029
Br1 -0.00135 -0.00020 -0.00086
Br2 -0.00007 0.00071 -0.00010
Br3 0.00065 0.00031 0.00081
Br4 0.00025 0.00291 0.00049
Br5 0.00029 -0.00043 0.00067
Br6 0.00017 0.00009 0.00023
Br7 -0.00008 -0.00015 -0.00008
Br8 -0.00716 -0.00497 0.00353

Cl27 moved by -0.00116 -0.00156 0.01487; energy -82653.097736
Na1 -0.00034 -0.00092 -0.00078
Na2 0.00018 0.00055 -0.00136
Al1 0.00101 0.00139 -0.00007
Al2 0.00132 0.00108 0.00024
Al3 -0.00057 -0.00033 -0.00042
Al4 0.00205 0.00116 -0.00283
Al5 0.00022 -0.00006 0.00194
Al6 -0.00044 0.00117 -0.00062
Ti1 0.00084 0.00071 -0.00007
Ti2 0.00072 0.00152 -0.00041
Ti3 0.00193 -0.00161 -0.00024
Ti4 -0.00008 -0.00035 0.00059
Ti5 0.00043 -0.00064 -0.00123
Ti6 0.04217 0.07030 0.07595
Cl1 -0.00036 -0.00005 0.00018
Cl2 0.00075 -0.00056 -0.00002
Cl3 -0.00035 -0.00028 0.00048
Cl4 -0.00004 0.00088 0.00032
Cl5 -0.00155 -0.00041 -0.00050
Cl6 -0.00144 0.00022 -0.00071
Cl7 0.00039 -0.00006 0.00003
Cl8 0.00069 -0.00003 -0.00021
Cl9 -0.00034 -0.00193 -0.00055
Cl10 -0.00082 0.00069 0.00061
Cl11 -0.00280 0.00073 0.00127
Cl12 -0.00012 0.00053 -0.00026
Cl13 0.00002 -0.00045 0.00060
Cl14 -0.00087 0.00043 -0.00083
Cl15 0.00043 -0.00035 -0.00038
Cl16 0.00041 -0.00022 0.00065
Cl17 -0.00001 0.00207 0.00164
Cl18 0.00017 -0.00039 -0.00036
Cl19 0.00031 0.00049 0.00017
Cl20 0.00021 0.00033 0.00031
Cl21 -0.00071 0.00127 0.00186
Cl22 0.00082 0.00029 0.00018
Cl23 0.00046 -0.00113 0.00124
Cl24 -0.00178 -0.00094 0.00093
Cl25 0.00134 0.00221 0.00492
Cl26 0.00018 -0.00008 0.00018
Cl27 -0.04013 -0.07705 -0.08237
Cl28 0.00018 -0.00226 -0.00078
Cl29 -0.00483 0.00333 0.00134
Cl30 0.00045 0.00044 0.00004
Cl31 -0.00019 -0.00064 0.00009
Cl32 -0.00037 0.00019 0.00032
Cl33 -0.00005 0.00051 -0.00014
Cl34 -0.00010 0.00046 -0.00052
Cl35 -0.00165 0.00136 0.00411
Cl36 -0.00078 -0.00161 0.00000
Br1 -0.00001 -0.00016 -0.00017
Br2 0.00024 -0.00068 -0.00004
Br3 -0.00070 0.00030 0.00045
Br4 -0.00043 -0.00098 0.00427
Br5 0.00012 0.00023 -0.00055
Br6 -0.00056 0.00006 0.00018
Br7 0.00032 0.00005 -0.00019
Br8 0.00394 -0.00082 -0.00852

Cl27 moved by 0.00116 0.00156 -0.01487; energy -82653.097734
Na1 -0.00034 -0.00040 -0.00055
Na2 -0.00071 -0.00033 0.00051
Al1 0.00047 0.00265 -0.00018
Al2 0.00163 0.00039 0.00252
Al3 -0.00031 0.00008 0.00155
Al4 0.00149 0.00039 -0.00118
Al5 0.00034 0.00066 0.00282
Al6 -0.00035 0.00100 0.00111
Ti1 -0.00030 -0.00008 0.00108
Ti2 -0.00108 -0.00197 0.00098
Ti3 0.00121 0.00161 -0.00111
Ti4 0.00055 0.00097 -0.00081
Ti5 -0.00050 0.00077 0.00121
Ti6 -0.03933 -0.07350 -0.07582
Cl1 -0.00044 0.00017 -0.00044
Cl2 0.00086 -0.00069 -0.00068
Cl3 -0.00023 0.00055 -0.00031
Cl4 -0.00014 0.00060 -0.00038
Cl5 -0.00152 -0.00050 -0.00064
Cl6 -0.00103 -0.00045 0.00037
Cl7 0.00013 0.00053 -0.00092
Cl8 0.00035 -0.00083 -0.00064
Cl9 -0.00039 -0.00222 -0.00064
Cl10 0.00027 0.00032 -0.00018
Cl11 0.00222 0.00020 -0.00046
Cl12 0.00009 0.00015 0.00008
Cl13 -0.00046 0.00029 -0.00053
Cl14 -0.00128 -0.00003 -0.00044
Cl15 0.00022 -0.00007 0.00001
Cl16 0.00044 -0.00029 -0.00011
Cl17 0.00037 0.00130 0.00150
Cl18 -0.00011 -0.00073 -0.00057
Cl19 0.00034 0.00037 -0.00007
Cl20 0.00039 0.00007 -0.00042
Cl21 -0.00005 -0.00176 -0.00124
Cl22 0.00050 -0.00070 0.00020
Cl23 0.00047 -0.00104 0.00094
Cl24 -0.00150 -0.00037 -0.00029
Cl25 -0.00431 -0.00160 -0.00658
Cl26 0.00009 -0.00024 -0.00072
Cl27 0.04105 0.07719 0.08256
Cl28 0.00023 -0.00215 -0.00150
Cl29 0.00359 -0.00500 -0.00139
Cl30 0.00035 0.00100 -0.00039
Cl31 -0.00046 -0.00033 -0.00058
Cl32 -0.00055 -0.00056 0.00028
Cl33 0.00040 0.00002 -0.00111
Cl34 -0.00004 0.00019 -0.00095
Cl35 0.00246 0.00301 -0.00119
Cl36 -0.00077 -0.00144 -0.00028
Br1 -0.00042 0.00010 -0.00064
Br2 -0.00032 0.00045 -0.00031
Br3 0.00064 0.00027 0.00089
Br4 -0.00040 0.00212 -0.00274
Br5 0.00025 -0.00026 0.00034
Br6 0.00004 0.00010 0.00022
Br7 0.00001 -0.00014 -0.00009
Br8 -0.00421 0.00013 0.00792

Cl28 moved by 0.01500 0.00000 0.00000; energy -82653.097635
Na1 -0.00041 -0.00129 -0.00054
Na2 0.00292 -0.00245 -0.00051
Al1 0.00099 0.00174 0.00006
Al2 0.00453 -0.00213 0.00661
Al3 -0.00273 -0.00144 -0.00039
Al4 0.06771 0.04667 0.06171
Al5 0.00204 0.00067 0.00256
Al6 -0.00123 0.00068 0.00061
Ti1 0.00009 0.00019 0.00020
Ti2 -0.00067 0.00056 -0.00102
Ti3 0.00161 -0.00023 -0.00063
Ti4 0.00000 0.00040 -0.00060
Ti5 -0.00011 -0.00011 -0.00017
Ti6 0.00101 -0.00024 0.00141
Cl1 -0.00254 -0.00005 -0.00021
Cl2 0.00098 -0.00071 -0.00050
Cl3 -0.00039 0.00028 0.00043
Cl4 0.00264 0.00118 0.00114
Cl5 -0.00170 -0.00036 -0.00073
Cl6 -0.00127 -0.00003 -0.00031
Cl7 0.00079 0.00025 -0.00052
Cl8 0.00056 -0.00038 -0.00039
Cl9 -0.00042 -0.00194 -0.00067
Cl10 -0.00038 0.00063 0.00027
Cl11 -0.00011 0.00046 0.00043
Cl12 -0.00012 0.00046 -0.00016
Cl13 0.00013 -0.00068 0.00147
Cl14 -0.00103 0.00023 -0.00065
Cl15 0.00027 -0.00012 -0.00002
Cl16 0.00038 -0.00040 -0.00073
Cl17 0.00002 0.00178 0.00150
Cl18 0.00213 -0.00135 -0.00102
Cl19 -0.00091 0.00078 0.00002
Cl20 0.00057 0.00036 0.00009
Cl21 -0.00041 -0.00022 0.00039
Cl22 0.00065 -0.00025 0.00021
Cl23 0.00060 -0.00082 0.00108
Cl24 0.00670 0.00941 -0.00203
Cl25 -0.00129 0.00043 -0.00150
Cl26 0.00178 0.00077 -0.00002
Cl27 -0.00026 -0.00117 -0.00010
Cl28 -0.08431 -0.05315 -0.07446
Cl29 0.00020 -0.00118 -0.00102
Cl30 0.00566 0.00149 0.00923
Cl31 -0.00031 -0.00048 -0.00019
Cl32 -0.00042 -0.00006 0.00032
Cl33 0.00014 0.00031 -0.00054
Cl34 -0.00033 0.00033 -0.00067
Cl35 -0.00381 0.00148 0.00065
Cl36 -0.00053 -0.00070 -0.00060
Br1 -0.00020 -0.00008 -0.00029
Br2 -0.00001 -0.00002 -0.00015
Br3 0.00026 0.00031 0.00069
Br4 -0.00055 0.00022 0.00069
Br5 0.00035 -0.00010 0.00016
Br6 -0.00020 0.00008 0.00021
Br7 0.00032 -0.00004 -0.00014
Br8 0.00052 0.00000 -0.00069

Cl28 moved by -0.01500 0.00000 0.00000; energy -82653.097635
Na1 -0.00028 -0.00002 -0.00079
Na2 -0.00366 0.00296 -0.00034
Al1 0.00050 0.00230 -0.00031
Al2 -0.00154 0.00361 -0.00382
Al3 0.00188 0.00121 0.00154
Al4 -0.06292 -0.04292 -0.06278
Al5 -0.00148 -0.00008 0.00220
Al6 0.00044 0.00149 -0.00010
Ti1 0.00044 0.00044 0.00081
Ti2 0.00030 -0.00105 0.00159
Ti3 0.00153 0.00022 -0.00074
Ti4 0.00047 0.00022 0.00038
Ti5 0.00003 0.00026 0.00018
Ti6 0.00305 -0.00075 -0.00089
Cl1 0.00174 0.00014 -0.00003
Cl2 0.00063 -0.00054 -0.00020
Cl3 -0.00019 0.00001 -0.00027
Cl4 -0.00290 0.00029 -0.00124
Cl5 -0.00137 -0.00054 -0.00041
Cl6 -0.00120 -0.00019 -0.00003
Cl7 -0.00027 0.00022 -0.00038
Cl8 0.00049 -0.00046 -0.00045
Cl9 -0.00031 -0.00220 -0.00053
Cl10 -0.00018 0.00038 0.00017
Cl11 -0.00040 0.00045 0.00037
Cl12 0.00009 0.00021 -0.00002
Cl13 -0.00057 0.00053 -0.00141
Cl14 -0.00112 0.00017 -0.00061
Cl15 0.00038 -0.00030 -0.00035
Cl16 0.00046 -0.00011 0.00127
Cl17 0.00034 0.00159 0.00164
Cl18 -0.00202 0.00019 0.00005
Cl19 0.00157 0.00011 0.00009
Cl20 0.00002 0.00005 -0.00022
Cl21 -0.00034 -0.00030 0.00019
Cl22 0.00067 -0.00016 0.00017
Cl23 0.00033 -0.00135 0.00109
Cl24 -0.00980 -0.01052 0.00266
Cl25 -0.00160 0.00029 -0.00004
Cl26 -0.00157 -0.00113 -0.00053
Cl27 -0.00015 -0.00094 -0.00002
Cl28 0.08351 0.04623 0.06924
Cl29 -0.00142 -0.00050 0.00098
Cl30 -0.00483 -0.00005 -0.00946
Cl31 -0.00033 -0.00049 -0.00029
Cl32 -0.00050 -0.00031 0.00028
Cl33 0.00022 0.00021 -0.00071
Cl34 0.00019 0.00031 -0.00079
Cl35 0.00456 0.00273 0.00223
Cl36 -0.00101 -0.00234 0.00031
Br1 -0.00024 0.00002 -0.00051
Br2 -0.00008 -0.00020 -0.00020
Br3 -0.00031 0.00026 0.00066
Br4 -0.00029 0.00097 0.00065
Br5 0.00003 0.00006 -0.00036
Br6 -0.00031 0.00008 0.00019
Br7 0.00000 -0.00005 -0.00014
Br8 -0.00075 -0.00072 0.00003

Cl28 moved by -0.00051 0.01499 0.00000; energy -82653.097610
Na1 -0.00064 -0.00160 -0.00059
Na2 -0.00466 0.00977 0.00172
Al1 0.00099 0.00009 -0.00010
Al2 0.00014 -0.00001 0.00470
Al3 -0.00034 0.00064 -0.00022
Al4 0.04719 0.05742 0.05486
Al5 0.00170 -0.00120 0.00191
Al6 -0.00088 0.00011 0.00101
Ti1 0.00005 0.00090 -0.00007
Ti2 -0.00062 0.00098 -0.00080
Ti3 0.00208 -0.00110 -0.00079
Ti4 0.00027 0.00004 -0.00030
Ti5 -0.00005 -0.00049 -0.00015
Ti6 0.00176 0.00183 -0.00014
Cl1 0.00036 0.00375 -0.00277
Cl2 0.00086 -0.00059 -0.00058
Cl3 -0.00036 0.00020 0.00027
Cl4 0.00015 -0.00031 -0.00006
Cl5 -0.00151 -0.00002 -0.00095
Cl6 -0.00132 0.00015 -0.00056
Cl7 0.00026 0.00066 -0.00081
Cl8 0.00068 -0.00015 -0.00025
Cl9 -0.00022 -0.00141 -0.00042
Cl10 -0.00082 0.00110 0.00043
Cl11 -0.00006 0.00045 0.00041
Cl12 -0.00022 0.00089 -0.00032
Cl13 0.00023 -0.00087 0.00107
Cl14 -0.00112 0.00020 -0.00059
Cl15 0.00027 -0.00013 -0.00002
Cl16 0.00072 -0.00072 -0.00057
Cl17 -0.00015 0.00270 0.00162
Cl18 -0.00117 -0.00020 -0.00016
Cl19 -0.00051 0.00492 0.00253
Cl20 0.00007 0.00028 0.00027
Cl21 -0.00043 -0.00017 0.00047
Cl22 0.00072 -0.00003 0.00021
Cl23 0.00062 -0.00045 0.00105
Cl24 0.00520 0.00337 -0.00051
Cl25 -0.00152 -0.00009 -0.00012
Cl26 0.00111 0.00039 -0.00013
Cl27 -0.00055 -0.00156 -0.00020
Cl28 -0.04721 -0.08671 -0.07031
Cl29 0.00035 -0.00185 -0.00069
Cl30 -0.00132 -0.00245 -0.00278
Cl31 -0.00038 -0.00035 -0.00033
Cl32 -0.00037 0.00013 0.00034
Cl33 0.00012 0.00032 -0.00049
Cl34 -0.00038 0.00072 -0.00037
Cl35 0.00181 0.01241 0.01360
Cl36 -0.00025 -0.00099 -0.00035
Br1 -0.00005 -0.00039 0.00007
Br2 -0.00014 -0.00039 -0.00020
Br3 0.00023 0.00030 0.00068
Br4 -0.00061 -0.00001 0.00068
Br5 0.00019 -0.00002 -0.00007
Br6 -0.00025 0.00008 0.00020
Br7 0.00013 -0.00005 -0.00013
Br8 -0.00023 -0.00049 -0.00023

Cl28 moved by 0.00051 -0.01499 0.00000; energy -82653.097681
Na1 -0.00003 0.00029 -0.00073
Na2 0.00370 -0.00913 -0.00251
Al1 0.00048 0.00396 -0.00015
Al2 0.00282 0.00152 -0.00195
Al3 -0.00052 -0.00092 0.00137
Al4 -0.04203 -0.05559 -0.05698
Al5 -0.00118 0.00181 0.00286
Al6 0.00009 0.00208 -0.00051
Ti1 0.00049 -0.00025 0.00108
Ti2 0.00026 -0.00147 0.00137
Ti3 0.00107 0.00109 -0.00059
Ti4 0.00021 0.00058 0.00008
Ti5 -0.00003 0.00064 0.00016
Ti6 0.00233 -0.00282 0.00069
Cl1 -0.00115 -0.00353 0.00246
Cl2 0.00075 -0.00067 -0.00012
Cl3 -0.00022 0.00009 -0.00011
Cl4 -0.00032 0.00181 0.00001
Cl5 -0.00155 -0.00089 -0.00019
Cl6 -0.00115 -0.00037 0.00022
Cl7 0.00026 -0.00020 -0.00009
Cl8 0.00036 -0.00069 -0.00060
Cl9 -0.00050 -0.00273 -0.00078
Cl10 0.00025 -0.00008 0.00001
Cl11 -0.00044 0.00047 0.00038
Cl12 0.00020 -0.00022 0.00014
Cl13 -0.00068 0.00072 -0.00100
Cl14 -0.00104 0.00020 -0.00067
Cl15 0.00037 -0.00029 -0.00035
Cl16 0.00012 0.00020 0.00112
Cl17 0.00052 0.00064 0.00152
Cl18 0.00125 -0.00092 -0.00077
Cl19 0.00119 -0.00424 -0.00255
Cl20 0.00052 0.00012 -0.00040
Cl21 -0.00032 -0.00035 0.00012
Cl22 0.00061 -0.00037 0.00017
Cl23 0.00030 -0.00173 0.00113
Cl24 -0.00839 -0.00469 0.00116
Cl25 -0.00136 0.00082 -0.00145
Cl26 -0.00088 -0.00072 -0.00042
Cl27 0.00013 -0.00056 0.00007
Cl28 0.04635 0.08149 0.06606
Cl29 -0.00158 0.00018 0.00065
Cl30 0.00206 0.00388 0.00235
Cl31 -0.00027 -0.00062 -0.00016
Cl32 -0.00055 -0.00051 0.00026
Cl33 0.00024 0.00020 -0.00076
Cl34 0.00025 -0.00008 -0.00110
Cl35 -0.00103 -0.00790 -0.01035
Cl36 -0.00130 -0.00206 0.00007
Br1 -0.00039 0.00032 -0.00086
Br2 0.00004 0.00016 -0.00015
Br3 -0.00029 0.00028 0.00067
Br4 -0.00023 0.00120 0.00066
Br5 0.00018 -0.00002 -0.00013
Br6 -0.00027 0.00008 0.00019
Br7 0.00019 -0.00004 -0.00015
Br8 0.00000 -0.00022 -0.00043

Cl28 moved by -0.00116 -0.00156 0.01487; energy -82653.097637
Na1 -0.00043 -0.00121 -0.00021
Na2 -0.00079 0.00192 0.00209
Al1 0.00058 0.00174 0.00090
Al2 0.00418 0.00225 0.00195
Al3 -0.00062 -0.00092 0.00052
Al4 0.05409 0.04755 0.07314
Al5 0.00127 -0.00097 0.00257
Al6 -0.00024 0.00104 0.00081
Ti1 0.00017 0.00032 -0.00077
Ti2 -0.00081 0.00076 -0.00212
Ti3 0.00210 -0.00056 -0.00066
Ti4 0.00016 0.00036 -0.00126
Ti5 -0.00015 -0.00013 -0.00085
Ti6 0.00350 -0.00165 -0.00035
Cl1 -0.00119 -0.00305 0.00089
Cl2 0.00086 -0.00074 -0.00045
Cl3 -0.00058 0.00052 0.00103
Cl4 0.00113 0.00078 0.00033
Cl5 -0.00150 -0.00007 -0.00114
Cl6 -0.00134 0.00007 -0.00056
Cl7 0.00015 0.00030 -0.00089
Cl8 0.00058 -0.00034 -0.00036
Cl9 -0.00043 -0.00201 -0.00094
Cl10 -0.00069 0.00091 0.00037
Cl11 -0.00013 0.00047 0.00048
Cl12 -0.00008 0.00056 -0.00039
Cl13 0.00096 -0.00102 0.00546
Cl14 -0.00114 0.00016 -0.00058
Cl15 0.00013 0.00006 0.00034
Cl16 0.00017 -0.00039 0.00030
Cl17 0.00019 0.00159 0.00131
Cl18 -0.00087 0.00001 -0.00030
Cl19 -0.00037 0.00279 0.00084
Cl20 0.00011 0.00043 0.00020
Cl21 -0.00053 -0.00008 0.00071
Cl22 0.00065 -0.00026 0.00024
Cl23 0.00044 -0.00102 0.00100
Cl24 -0.00360 -0.00157 -0.00284
Cl25 -0.00161 0.00041 -0.00125
Cl26 0.00039 0.00020 -0.00074
Cl27 -0.00007 -0.00073 0.00034
Cl28 -0.06060 -0.06058 -0.09469
Cl29 -0.00246 -0.00058 0.00243
Cl30 0.00896 0.00153 0.00599
Cl31 -0.00018 -0.00063 0.00013
Cl32 -0.00042 -0.00006 0.00036
Cl33 -0.00004 0.00052 -0.00006
Cl34 -0.00028 0.00060 -0.00049
Cl35 0.00146 0.01293 0.00579
Cl36 -0.00112 -0.00162 -0.00030
Br1 -0.00006 -0.00037 0.00011
Br2 -0.00005 -0.00010 -0.00012
Br3 0.00039 0.00031 0.00070
Br4 -0.00059 0.00011 0.00070
Br5 0.00038 -0.00022 0.00039
Br6 -0.00017 0.00008 0.00021
Br7 0.00024 -0.00006 -0.00012
Br8 -0.00021 -0.00040 -0.00022

Cl28 moved by 0.00116 0.00156 -0.01487; energy -82653.097668
Na1 -0.00024 -0.00011 -0.00112
Na2 0.00029 -0.00174 -0.00297
Al1 0.00090 0.00229 -0.00116
Al2 -0.00126 -0.00079 0.00078
Al3 -0.00024 0.00068 0.00060
Al4 -0.04809 -0.04380 -0.07575
Al5 -0.00073 0.00158 0.00218
Al6 -0.00054 0.00113 -0.00031
Ti1 0.00036 0.00031 0.00178
Ti2 0.00045 -0.00127 0.00271
Ti3 0.00105 0.00055 -0.00071
Ti4 0.00032 0.00026 0.00104
Ti5 0.00007 0.00027 0.00087
Ti6 0.00058 0.00065 0.00092
Cl1 0.00039 0.00322 -0.00115
Cl2 0.00075 -0.00051 -0.00026
Cl3 0.00000 -0.00023 -0.00088
Cl4 -0.00133 0.00070 -0.00039
Cl5 -0.00156 -0.00084 0.00001
Cl6 -0.00113 -0.00030 0.00022
Cl7 0.00036 0.00017 0.00000
Cl8 0.00046 -0.00051 -0.00049
Cl9 -0.00029 -0.00213 -0.00025
Cl10 0.00012 0.00010 0.00007
Cl11 -0.00038 0.00044 0.00031
Cl12 0.00005 0.00011 0.00022
Cl13 -0.00144 0.00087 -0.00564
Cl14 -0.00102 0.00024 -0.00068
Cl15 0.00052 -0.00049 -0.00071
Cl16 0.00067 -0.00011 0.00025
Cl17 0.00016 0.00178 0.00184
Cl18 0.00095 -0.00114 -0.00063
Cl19 0.00104 -0.00197 -0.00074
Cl20 0.00049 -0.00003 -0.00032
Cl21 -0.00022 -0.00044 -0.00013
Cl22 0.00067 -0.00015 0.00014
Cl23 0.00049 -0.00116 0.00118
Cl24 0.00027 0.00019 0.00351
Cl25 -0.00127 0.00031 -0.00032
Cl26 -0.00012 -0.00052 0.00021
Cl27 -0.00035 -0.00139 -0.00047
Cl28 0.05847 0.05397 0.09112
Cl29 0.00120 -0.00111 -0.00239
Cl30 -0.00801 -0.00008 -0.00628
Cl31 -0.00047 -0.00034 -0.00062
Cl32 -0.00050 -0.00032 0.00024
Cl33 0.00039 0.00001 -0.00119
Cl34 0.00015 0.00004 -0.00098
Cl35 -0.00069 -0.00848 -0.00282
Cl36 -0.00042 -0.00143 0.00001
Br1 -0.00038 0.00030 -0.00091
Br2 -0.00005 -0.00012 -0.00023
Br3 -0.00045 0.00026 0.00065
Br4 -0.00025 0.00109 0.00064
Br5 -0.00001 0.00018 -0.00059
Br6 -0.00034 0.00008 0.00018
Br7 0.00008 -0.00003 -0.00017
Br8 -0.00001 -0.00031 -0.00044

Cl29 moved by 0.01500 0.00000 0.00000; energy -82653.097287
Na1 0.00004 -0.00019 -0.00003
Na2 0.00112 0.00000 -0.00112
Al1 -0.00063 0.00379 0.00051
Al2 0.00125 0.00067 0.00172
Al3 -0.00056 -0.00106 0.00134
Al4 -0.00178 -0.00255 0.00022
Al5 0.00000 0.00033 0.00306
Al6 -0.00069 0.00163 -0.00002
Ti1 -0.00077 0.00053 0.00099
Ti2 0.00067 -0.00163 0.00056
Ti3 0.00219 0.00210 -0.00069
Ti4 -0.00056 0.00059 -0.00122
Ti5 -0.00007 0.00057 0.00062
Ti6 0.12349 -0.09782 -0.03644
Cl1 -0.00032 0.00014 -0.00029
Cl2 0.00085 -0.00072 -0.00040
Cl3 -0.00070 0.00078 0.00033
Cl4 -0.00005 0.00129 0.00015
Cl5 -0.00121 -0.00040 -0.00101
Cl6 -0.00125 -0.00045 0.00012
Cl7 0.00041 -0.00011 -0.00004
Cl8 0.00010 -0.00121 -0.00098
Cl9 -0.00045 -0.00270 -0.00108
Cl10 0.00010 -0.00007 0.00008
Cl11 0.00056 0.00034 0.00028
Cl12 0.00041 -0.00016 0.00015
Cl13 -0.00045 0.00021 -0.00042
Cl14 -0.00158 -0.00015 -0.00030
Cl15 0.00023 0.00001 0.00003
Cl16 0.00047 -0.00028 0.00011
Cl17 0.00185 -0.00151 0.00016
Cl18 0.00011 -0.00045 -0.00058
Cl19 0.00050 0.00041 -0.00018
Cl20 0.00035 0.00027 -0.00028
Cl21 -0.00018 -0.00056 -0.00013
Cl22 0.00062 -0.00042 0.00018
Cl23 0.00043 -0.00145 0.00106
Cl24 -0.00133 -0.00032 0.00003
Cl25 0.00145 -0.00401 0.00719
Cl26 0.00005 0.00032 -0.00050
Cl27 -0.01006 -0.00579 -0.00555
Cl28 0.00101 -0.00121 -0.00283
Cl29 -0.12903 0.10621 0.04124
Cl30 0.00562 0.00164 -0.00118
Cl31 -0.00040 -0.00043 -0.00044
Cl32 -0.00053 -0.00046 0.00029
Cl33 0.00031 0.00005 -0.00100
Cl34 0.00003 0.00021 -0.00099
Cl35 0.00034 0.00404 0.00116
Cl36 -0.00064 -0.00153 -0.00015
Br1 -0.00031 -0.00018 -0.00038
Br2 -0.00006 -0.00003 -0.00048
Br3 -0.00049 0.00032 0.00055
Br4 -0.00026 0.00120 0.00051
Br5 0.00107 -0.00073 0.00115
Br6 -0.00026 0.00007 0.00020
Br7 0.00093 0.00009 -0.00019
Br8 0.00796 0.00074 -0.00510

Cl29 moved by -0.01500 0.00000 0.00000; energy -82653.097286
Na1 -0.00071 -0.00114 -0.00130
Na2 -0.00164 0.00023 0.00027
Al1 0.00209 0.00025 -0.00075
Al2 0.00169 0.00080 0.00106
Al3 -0.00033 0.00084 -0.00024
Al4 0.00528 0.00408 -0.00415
Al5 0.00055 0.00026 0.00170
Al6 -0.00010 0.00053 0.00053
Ti1 0.00130 0.00010 0.00000
Ti2 -0.00105 0.00116 0.00002
Ti3 0.00096 -0.00214 -0.00068
Ti4 0.00103 0.00004 0.00097
Ti5 -0.00002 -0.00043 -0.00061
Ti6 -0.12348 0.10238 0.03907
Cl1 -0.00048 -0.00002 0.00003
Cl2 0.00076 -0.00053 -0.00031
Cl3 0.00013 -0.00049 -0.00019
Cl4 -0.00012 0.00017 -0.00021
Cl5 -0.00185 -0.00051 -0.00014
Cl6 -0.00123 0.00024 -0.00047
Cl7 0.00011 0.00058 -0.00085
Cl8 0.00095 0.00038 0.00014
Cl9 -0.00027 -0.00145 -0.00012
Cl10 -0.00067 0.00110 0.00037
Cl11 -0.00106 0.00057 0.00052
Cl12 -0.00044 0.00083 -0.00033
Cl13 0.00000 -0.00036 0.00047
Cl14 -0.00058 0.00055 -0.00097
Cl15 0.00042 -0.00043 -0.00039
Cl16 0.00037 -0.00024 0.00043
Cl17 -0.00148 0.00483 0.00296
Cl18 -0.00004 -0.00068 -0.00035
Cl19 0.00016 0.00045 0.00027
Cl20 0.00025 0.00014 0.00017
Cl21 -0.00058 0.00004 0.00072
Cl22 0.00070 0.00001 0.00019
Cl23 0.00049 -0.00072 0.00112
Cl24 -0.00194 -0.00099 0.00060
Cl25 -0.00435 0.00476 -0.00881
Cl26 0.00022 -0.00065 -0.00003
Cl27 0.00983 0.00369 0.00549
Cl28 -0.00061 -0.00320 0.00052
Cl29 0.13167 -0.11348 -0.04341
Cl30 -0.00462 -0.00017 0.00078
Cl31 -0.00025 -0.00054 -0.00005
Cl32 -0.00039 0.00008 0.00031
Cl33 0.00003 0.00047 -0.00025
Cl34 -0.00017 0.00044 -0.00048
Cl35 0.00041 0.00032 0.00182
Cl36 -0.00090 -0.00151 -0.00013
Br1 -0.00013 0.00012 -0.00041
Br2 -0.00004 -0.00019 0.00013
Br3 0.00045 0.00026 0.00079
Br4 -0.00059 -0.00002 0.00083
Br5 -0.00067 0.00066 -0.00131
Br6 -0.00025 0.00009 0.00020
Br7 -0.00059 -0.00019 -0.00009
Br8 -0.00835 -0.00139 0.00454

Cl29 moved by -0.00051 0.01499 0.00000; energy -82653.097274
Na1 -0.00054 -0.00127 -0.00131
Na2 -0.00121 0.00022 0.00068
Al1 0.00186 0.00024 -0.00067
Al2 0.00154 0.00070 0.00141
Al3 -0.00055 0.00134 -0.00076
Al4 0.00301 0.00512 -0.00283
Al5 0.00045 0.00022 0.00171
Al6 -0.00018 0.00042 0.00064
Ti1 0.00116 0.00035 -0.00010
Ti2 -0.00103 0.00133 0.00032
Ti3 0.00115 -0.00259 -0.00075
Ti4 0.00105 -0.00008 0.00107
Ti5 0.00002 -0.00052 -0.00060
Ti6 -0.10583 0.11917 0.03928
Cl1 -0.00042 0.00001 -0.00011
Cl2 0.00077 -0.00052 -0.00035
Cl3 0.00029 -0.00058 -0.00068
Cl4 -0.00015 -0.00001 -0.00017
Cl5 -0.00181 -0.00048 -0.00018
Cl6 -0.00139 0.00012 -0.00064
Cl7 0.00009 0.00063 -0.00090
Cl8 0.00106 0.00078 0.00015
Cl9 -0.00024 -0.00138 -0.00011
Cl10 -0.00085 0.00125 0.00044
Cl11 -0.00104 0.00052 0.00049
Cl12 -0.00042 0.00089 -0.00033
Cl13 -0.00006 -0.00030 0.00034
Cl14 -0.00056 0.00057 -0.00098
Cl15 0.00043 -0.00043 -0.00041
Cl16 0.00042 -0.00027 0.00032
Cl17 -0.00268 0.00637 0.00389
Cl18 0.00011 -0.00068 -0.00030
Cl19 0.00019 0.00044 0.00024
Cl20 0.00024 0.00013 0.00036
Cl21 -0.00059 0.00005 0.00074
Cl22 0.00072 0.00007 0.00019
Cl23 0.00051 -0.00064 0.00111
Cl24 -0.00174 -0.00097 0.00037
Cl25 -0.00479 0.00429 -0.00809
Cl26 0.00062 -0.00075 0.00096
Cl27 0.00058 0.00641 0.00517
Cl28 -0.00017 -0.00327 -0.00094
Cl29 0.11644 -0.12794 -0.04204
Cl30 -0.00062 -0.00016 0.00006
Cl31 -0.00026 -0.00053 -0.00009
Cl32 -0.00038 0.00013 0.00031
Cl33 0.00003 0.00047 -0.00025
Cl34 -0.00015 0.00045 -0.00048
Cl35 0.00182 0.00226 0.00039
Cl36 -0.00084 -0.00146 -0.00016
Br1 -0.00010 -0.00001 -0.00032
Br2 -0.00017 -0.00036 -0.00008
Br3 0.00044 0.00026 0.00080
Br4 -0.00061 -0.00010 0.00080
Br5 -0.00046 0.00052 -0.00122
Br6 -0.00027 0.00008 0.00020
Br7 -0.00065 -0.00028 0.00000
Br8 -0.00436 -0.01028 0.00341

Cl29 moved by 0.00051 -0.01499 0.00000; energy -82653.097317
Na1 -0.00013 -0.00006 0.00000
Na2 0.00067 0.00001 -0.00153
Al1 -0.00040 0.00381 0.00043
Al2 0.00141 0.00078 0.00136
Al3 -0.00033 -0.00160 0.00190
Al4 0.00060 -0.00352 -0.00123
Al5 0.00010 0.00037 0.00305
Al6 -0.00060 0.00176 -0.00013
Ti1 -0.00062 0.00031 0.00111
Ti2 0.00066 -0.00181 0.00024
Ti3 0.00201 0.00262 -0.00061
Ti4 -0.00057 0.00071 -0.00132
Ti5 -0.00011 0.00066 0.00060
Ti6 0.10428 -0.11651 -0.03666
Cl1 -0.00038 0.00010 -0.00014
Cl2 0.00084 -0.00073 -0.00036
Cl3 -0.00087 0.00088 0.00084
Cl4 -0.00003 0.00149 0.00010
Cl5 -0.00125 -0.00042 -0.00098
Cl6 -0.00108 -0.00035 0.00030
Cl7 0.00043 -0.00017 0.00000
Cl8 -0.00003 -0.00167 -0.00100
Cl9 -0.00048 -0.00277 -0.00110
Cl10 0.00029 -0.00024 0.00000
Cl11 0.00052 0.00040 0.00031
Cl12 0.00039 -0.00023 0.00016
Cl13 -0.00039 0.00015 -0.00028
Cl14 -0.00161 -0.00018 -0.00027
Cl15 0.00022 0.00001 0.00005
Cl16 0.00043 -0.00024 0.00023
Cl17 0.00315 -0.00317 -0.00086
Cl18 -0.00006 -0.00044 -0.00063
Cl19 0.00046 0.00042 -0.00015
Cl20 0.00036 0.00028 -0.00048
Cl21 -0.00016 -0.00057 -0.00015
Cl22 0.00059 -0.00048 0.00019
Cl23 0.00041 -0.00154 0.00106
Cl24 -0.00154 -0.00035 0.00027
Cl25 0.00188 -0.00354 0.00647
Cl26 -0.00036 0.00044 -0.00151
Cl27 -0.00106 -0.00839 -0.00521
Cl28 0.00056 -0.00115 -0.00132
Cl29 -0.11210 0.12275 0.03999
Cl30 0.00139 0.00160 -0.00040
Cl31 -0.00038 -0.00044 -0.00040
Cl32 -0.00055 -0.00051 0.00029
Cl33 0.00032 0.00006 -0.00100
Cl34 0.00001 0.00020 -0.00098
Cl35 -0.00105 0.00209 0.00259
Cl36 -0.00071 -0.00159 -0.00013
Br1 -0.00034 -0.00005 -0.00047
Br2 0.00007 0.00012 -0.00027
Br3 -0.00049 0.00031 0.00055
Br4 -0.00023 0.00129 0.00054
Br5 0.00085 -0.00057 0.00104
Br6 -0.00023 0.00008 0.00020
Br7 0.00098 0.00019 -0.00028
Br8 0.00413 0.00939 -0.00403

Cl29 moved by -0.00116 -0.00156 0.01487; energy -82653.098050
Na1 -0.00037 -0.00091 -0.00085
Na2 -0.00085 0.00041 -0.00054
Al1 0.00104 0.00157 -0.00021
Al2 0.00156 0.00085 0.00090
Al3 -0.00051 0.00049 -0.00033
Al4 0.00391 0.00183 -0.00300
Al5 0.00032 0.00015 0.00202
Al6 -0.00029 0.00089 0.00013
Ti1 0.00068 -0.00009 0.00042
Ti2 0.00007 -0.00058 -0.00117
Ti3 0.00144 -0.00066 -0.00039
Ti4 0.00065 0.00018 0.00043
Ti5 0.00002 -0.00008 -0.00032
Ti6 -0.03353 0.03123 0.02867
Cl1 -0.00043 -0.00001 0.00003
Cl2 0.00076 -0.00056 -0.00023
Cl3 -0.00076 0.00013 0.00311
Cl4 -0.00009 0.00047 0.00000
Cl5 -0.00161 -0.00046 -0.00044
Cl6 -0.00129 0.00003 -0.00039
Cl7 0.00023 0.00033 -0.00050
Cl8 0.00060 -0.00036 -0.00022
Cl9 -0.00032 -0.00189 -0.00045
Cl10 -0.00037 0.00067 0.00024
Cl11 -0.00060 0.00050 0.00045
Cl12 -0.00015 0.00049 -0.00019
Cl13 0.00000 -0.00033 0.00060
Cl14 -0.00088 0.00034 -0.00077
Cl15 0.00036 -0.00031 -0.00029
Cl16 0.00039 -0.00022 0.00047
Cl17 -0.00098 0.00379 0.00231
Cl18 0.00012 -0.00056 -0.00037
Cl19 0.00028 0.00045 0.00014
Cl20 0.00023 0.00020 0.00027
Cl21 -0.00047 -0.00013 0.00048
Cl22 0.00067 -0.00014 0.00018
Cl23 0.00048 -0.00095 0.00113
Cl24 -0.00183 -0.00086 0.00058
Cl25 0.00162 -0.00181 -0.00874
Cl26 0.00056 -0.00035 0.00078
Cl27 -0.00169 0.00246 0.00143
Cl28 -0.00079 -0.00286 0.00117
Cl29 0.03987 -0.03584 -0.02946
Cl30 -0.00156 0.00053 -0.00004
Cl31 -0.00028 -0.00052 -0.00012
Cl32 -0.00046 -0.00014 0.00030
Cl33 0.00012 0.00037 -0.00045
Cl34 -0.00011 0.00040 -0.00058
Cl35 -0.00010 0.00084 0.00198
Cl36 -0.00083 -0.00154 -0.00010
Br1 -0.00025 0.00011 -0.00056
Br2 -0.00018 -0.00003 -0.00020
Br3 -0.00017 0.00026 0.00072
Br4 -0.00038 0.00067 0.00074
Br5 0.00060 -0.00019 -0.00018
Br6 -0.00029 0.00008 0.00020
Br7 -0.00015 -0.00007 -0.00014
Br8 -0.00412 0.00166 0.00136

Cl29 moved by 0.00116 0.00156 -0.01487; energy -82653.098042
Na1 -0.00031 -0.00040 -0.00047
Na2 0.00032 -0.00019 -0.00031
Al1 0.00042 0.00248 -0.00004
Al2 0.00138 0.00062 0.00189
Al3 -0.00037 -0.00075 0.00148
Al4 -0.00042 -0.00030 -0.00096
Al5 0.00024 0.00045 0.00275
Al6 -0.00051 0.00129 0.00038
Ti1 -0.00015 0.00074 0.00059
Ti2 -0.00044 0.00008 0.00176
Ti3 0.00172 0.00065 -0.00100
Ti4 -0.00018 0.00044 -0.00066
Ti5 -0.00011 0.00022 0.00034
Ti6 0.03799 -0.03245 -0.02882
Cl1 -0.00037 0.00013 -0.00029
Cl2 0.00085 -0.00069 -0.00048
Cl3 0.00017 0.00015 -0.00286
Cl4 -0.00009 0.00101 -0.00006
Cl5 -0.00146 -0.00044 -0.00070
Cl6 -0.00118 -0.00026 0.00005
Cl7 0.00029 0.00014 -0.00040
Cl8 0.00044 -0.00050 -0.00062
Cl9 -0.00040 -0.00226 -0.00075
Cl10 -0.00019 0.00035 0.00020
Cl11 0.00009 0.00041 0.00035
Cl12 0.00013 0.00017 0.00002
Cl13 -0.00044 0.00018 -0.00055
Cl14 -0.00128 0.00006 -0.00048
Cl15 0.00028 -0.00011 -0.00008
Cl16 0.00046 -0.00030 0.00007
Cl17 0.00136 -0.00046 0.00083
Cl18 -0.00006 -0.00056 -0.00056
Cl19 0.00038 0.00040 -0.00005
Cl20 0.00037 0.00020 -0.00040
Cl21 -0.00029 -0.00040 0.00011
Cl22 0.00065 -0.00027 0.00020
Cl23 0.00045 -0.00123 0.00104
Cl24 -0.00144 -0.00045 0.00005
Cl25 -0.00455 0.00257 0.00718
Cl26 -0.00031 0.00003 -0.00136
Cl27 0.00119 -0.00457 -0.00160
Cl28 0.00124 -0.00152 -0.00358
Cl29 -0.04137 0.03430 0.03019
Cl30 0.00240 0.00091 -0.00031
Cl31 -0.00037 -0.00045 -0.00037
Cl32 -0.00047 -0.00024 0.00030
Cl33 0.00023 0.00015 -0.00081
Cl34 -0.00003 0.00024 -0.00089
Cl35 0.00086 0.00353 0.00101
Cl36 -0.00071 -0.00151 -0.00019
Br1 -0.00018 -0.00018 -0.00023
Br2 0.00008 -0.00019 -0.00016
Br3 0.00012 0.00031 0.00063
Br4 -0.00046 0.00052 0.00060
Br5 -0.00021 0.00015 -0.00001
Br6 -0.00022 0.00008 0.00020
Br7 0.00048 -0.00002 -0.00015
Br8 0.00386 -0.00229 -0.00203

Cl30 moved by 0.01500 0.00000 0.00000; energy -82653.097610
Na1 -0.00048 -0.00068 -0.00060
Na2 -0.00182 0.00059 -0.00081
Al1 0.00118 0.00260 0.00002
Al2 0.00290 0.00070 0.00188
Al3 -0.00108 -0.00053 0.00111
Al4 0.07417 -0.06078 0.06740
Al5 0.00101 0.00032 0.00252
Al6 -0.00052 0.00123 0.00007
Ti1 0.00032 -0.00031 0.00038
Ti2 -0.00050 -0.00003 -0.00052
Ti3 0.00103 0.00053 -0.00044
Ti4 -0.00022 0.00078 -0.00112
Ti5 -0.00013 0.00016 -0.00016
Ti6 -0.00152 0.00094 0.00066
Cl1 -0.00111 -0.00016 0.00017
Cl2 0.00084 -0.00066 -0.00031
Cl3 -0.00034 0.00025 0.00038
Cl4 0.00033 0.00101 0.00001
Cl5 -0.00172 -0.00046 -0.00062
Cl6 -0.00118 -0.00019 -0.00005
Cl7 0.00039 0.00010 -0.00033
Cl8 0.00046 -0.00059 -0.00055
Cl9 -0.00048 -0.00228 -0.00069
Cl10 0.00011 0.00012 0.00007
Cl11 -0.00024 0.00047 0.00043
Cl12 -0.00010 0.00018 -0.00013
Cl13 0.00002 -0.00037 0.00063
Cl14 -0.00094 0.00027 -0.00073
Cl15 0.00021 -0.00005 0.00012
Cl16 0.00028 -0.00027 0.00015
Cl17 0.00009 0.00164 0.00147
Cl18 -0.00002 -0.00069 -0.00056
Cl19 -0.00002 0.00058 0.00009
Cl20 0.00036 0.00027 -0.00008
Cl21 -0.00040 -0.00026 0.00032
Cl22 0.00058 -0.00051 0.00022
Cl23 0.00048 -0.00115 0.00111
Cl24 -0.00370 0.00105 -0.00224
Cl25 0.00159 0.00055 0.00041
Cl26 0.00044 -0.00011 -0.00049
Cl27 0.00002 -0.00069 0.00005
Cl28 0.00544 -0.00372 0.00760
Cl29 0.00445 -0.00169 -0.00169
Cl30 -0.08743 0.06745 -0.07973
Cl31 -0.00027 -0.00054 -0.00012
Cl32 -0.00047 -0.00022 0.00032
Cl33 0.00013 0.00032 -0.00052
Cl34 -0.00016 0.00032 -0.00071
Cl35 0.00503 -0.00551 0.00405
Cl36 -0.00076 -0.00127 -0.00025
Br1 -0.00028 0.00019 -0.00050
Br2 0.00009 0.00019 -0.00015
Br3 0.00016 0.00029 0.00068
Br4 -0.00045 0.00053 0.00069
Br5 0.00065 -0.00005 0.00036
Br6 -0.00019 0.00008 0.00020
Br7 0.00049 -0.00003 -0.00015
Br8 0.00315 0.00004 0.00067

Cl30 moved by -0.01500 0.00000 0.00000; energy -82653.097594
Na1 -0.00020 -0.00064 -0.00073
Na2 0.00128 -0.00037 -0.00003
Al1 0.00031 0.00143 -0.00027
Al2 0.00002 0.00079 0.00086
Al3 0.00020 0.00027 0.00004
Al4 -0.07158 0.06494 -0.07432
Al5 -0.00045 0.00028 0.00224
Al6 -0.00026 0.00094 0.00044
Ti1 0.00022 0.00095 0.00063
Ti2 0.00013 -0.00046 0.00108
Ti3 0.00212 -0.00054 -0.00093
Ti4 0.00069 -0.00016 0.00089
Ti5 0.00004 -0.00002 0.00017
Ti6 0.00559 -0.00193 -0.00013
Cl1 0.00032 0.00027 -0.00043
Cl2 0.00077 -0.00060 -0.00040
Cl3 -0.00024 0.00004 -0.00021
Cl4 -0.00050 0.00047 -0.00008
Cl5 -0.00135 -0.00044 -0.00052
Cl6 -0.00129 -0.00003 -0.00029
Cl7 0.00013 0.00037 -0.00057
Cl8 0.00059 -0.00026 -0.00029
Cl9 -0.00025 -0.00186 -0.00050
Cl10 -0.00068 0.00089 0.00037
Cl11 -0.00027 0.00044 0.00036
Cl12 0.00006 0.00050 -0.00005
Cl13 -0.00046 0.00022 -0.00057
Cl14 -0.00122 0.00013 -0.00053
Cl15 0.00044 -0.00037 -0.00048
Cl16 0.00056 -0.00024 0.00040
Cl17 0.00026 0.00173 0.00167
Cl18 0.00007 -0.00044 -0.00037
Cl19 0.00067 0.00027 0.00001
Cl20 0.00023 0.00014 -0.00004
Cl21 -0.00036 -0.00027 0.00027
Cl22 0.00074 0.00010 0.00016
Cl23 0.00044 -0.00102 0.00107
Cl24 0.00044 -0.00244 0.00297
Cl25 -0.00436 0.00021 -0.00196
Cl26 -0.00017 -0.00021 -0.00006
Cl27 -0.00043 -0.00141 -0.00017
Cl28 -0.00505 -0.00069 -0.01002
Cl29 -0.00580 -0.00003 0.00168
Cl30 0.08913 -0.06866 0.08227
Cl31 -0.00037 -0.00043 -0.00037
Cl32 -0.00045 -0.00015 0.00028
Cl33 0.00022 0.00020 -0.00073
Cl34 0.00002 0.00032 -0.00076
Cl35 -0.00427 0.00995 -0.00109
Cl36 -0.00079 -0.00178 -0.00004
Br1 -0.00015 -0.00025 -0.00029
Br2 -0.00019 -0.00042 -0.00020
Br3 -0.00021 0.00028 0.00067
Br4 -0.00040 0.00066 0.00065
Br5 -0.00027 0.00001 -0.00056
Br6 -0.00032 0.00008 0.00019
Br7 -0.00017 -0.00006 -0.00013
Br8 -0.00330 -0.00075 -0.00126

Cl30 moved by -0.00051 0.01499 0.00000; energy -82653.097586
Na1 -0.00047 -0.00102 -0.00093
Na2 0.00076 0.00085 0.00036
Al1 0.00104 -0.00008 -0.00063
Al2 0.00354 -0.00125 0.00564
Al3 -0.00001 0.00088 -0.00019
Al4 -0.06544 0.07935 -0.07648
Al5 0.00015 -0.00005 0.00168
Al6 -0.00116 0.00024 0.00081
Ti1 0.00002 0.00139 0.00015
Ti2 -0.00010 0.00014 0.00095
Ti3 0.00199 -0.00118 -0.00092
Ti4 0.00066 -0.00027 0.00107
Ti5 -0.00001 -0.00028 0.00024
Ti6 0.00351 0.00266 -0.00104
Cl1 -0.00093 0.00028 -0.00066
Cl2 0.00093 -0.00057 -0.00058
Cl3 -0.00021 -0.00004 -0.00033
Cl4 -0.00013 0.00006 -0.00001
Cl5 -0.00142 -0.00036 -0.00049
Cl6 -0.00127 0.00008 -0.00041
Cl7 0.00032 0.00052 -0.00066
Cl8 0.00069 -0.00008 -0.00018
Cl9 -0.00022 -0.00141 -0.00022
Cl10 -0.00080 0.00109 0.00043
Cl11 -0.00009 0.00043 0.00036
Cl12 -0.00018 0.00086 -0.00018
Cl13 -0.00031 -0.00002 -0.00019
Cl14 -0.00111 0.00022 -0.00060
Cl15 0.00051 -0.00045 -0.00059
Cl16 0.00050 -0.00051 -0.00119
Cl17 0.00017 0.00285 0.00191
Cl18 -0.00013 -0.00052 -0.00031
Cl19 0.00044 0.00043 0.00014
Cl20 0.00024 0.00012 0.00005
Cl21 -0.00036 -0.00025 0.00028
Cl22 0.00080 0.00028 0.00016
Cl23 0.00063 -0.00059 0.00108
Cl24 -0.00213 0.00619 -0.01124
Cl25 -0.00067 -0.00011 0.00027
Cl26 0.00002 -0.00029 0.00014
Cl27 -0.00076 -0.00191 -0.00048
Cl28 0.00084 -0.00531 -0.00086
Cl29 0.00013 -0.00166 -0.00018
Cl30 0.07287 -0.08897 0.08871
Cl31 -0.00041 -0.00036 -0.00045
Cl32 -0.00041 0.00001 0.00029
Cl33 0.00021 0.00021 -0.00073
Cl34 -0.00011 0.00047 -0.00061
Cl35 -0.00889 0.00884 -0.00216
Cl36 -0.00028 -0.00046 -0.00056
Br1 -0.00004 -0.00048 0.00001
Br2 -0.00024 -0.00064 -0.00022
Br3 -0.00007 0.00029 0.00066
Br4 -0.00049 0.00039 0.00063
Br5 -0.00008 0.00108 -0.00169
Br6 -0.00028 0.00008 0.00019
Br7 -0.00021 -0.00006 -0.00011
Br8 -0.00167 -0.00114 -0.00015

Cl30 moved by 0.00051 -0.01499 0.00000; energy -82653.097572
Na1 -0.00021 -0.00031 -0.00039
Na2 -0.00129 -0.00061 -0.00120
Al1 0.00043 0.00413 0.00039
Al2 -0.00059 0.00272 -0.00287
Al3 -0.00087 -0.00114 0.00134
Al4 0.06612 -0.07651 0.06918
Al5 0.00041 0.00064 0.00309
Al6 0.00037 0.00194 -0.00031
Ti1 0.00051 -0.00075 0.00086
Ti2 -0.00027 -0.00062 -0.00040
Ti3 0.00117 0.00118 -0.00046
Ti4 -0.00020 0.00090 -0.00131
Ti5 -0.00007 0.00042 -0.00023
Ti6 0.00056 -0.00367 0.00162
Cl1 0.00013 -0.00017 0.00041
Cl2 0.00068 -0.00068 -0.00013
Cl3 -0.00037 0.00033 0.00050
Cl4 -0.00004 0.00142 -0.00005
Cl5 -0.00164 -0.00055 -0.00066
Cl6 -0.00121 -0.00031 0.00007
Cl7 0.00020 -0.00005 -0.00024
Cl8 0.00035 -0.00077 -0.00066
Cl9 -0.00050 -0.00273 -0.00098
Cl10 0.00023 -0.00008 0.00001
Cl11 -0.00042 0.00048 0.00043
Cl12 0.00015 -0.00019 0.00000
Cl13 -0.00013 -0.00014 0.00025
Cl14 -0.00105 0.00018 -0.00066
Cl15 0.00014 0.00004 0.00023
Cl16 0.00034 0.00000 0.00173
Cl17 0.00018 0.00048 0.00122
Cl18 0.00019 -0.00060 -0.00063
Cl19 0.00021 0.00043 -0.00004
Cl20 0.00036 0.00029 -0.00017
Cl21 -0.00040 -0.00028 0.00031
Cl22 0.00052 -0.00070 0.00022
Cl23 0.00030 -0.00159 0.00109
Cl24 -0.00113 -0.00745 0.01172
Cl25 -0.00222 0.00084 -0.00185
Cl26 0.00025 -0.00002 -0.00069
Cl27 0.00034 -0.00020 0.00035
Cl28 -0.00035 0.00087 -0.00135
Cl29 -0.00133 -0.00002 0.00013
Cl30 -0.06916 0.08904 -0.08564
Cl31 -0.00024 -0.00061 -0.00004
Cl32 -0.00051 -0.00038 0.00031
Cl33 0.00014 0.00032 -0.00052
Cl34 -0.00003 0.00017 -0.00086
Cl35 0.00949 -0.00441 0.00509
Cl36 -0.00126 -0.00259 0.00027
Br1 -0.00040 0.00042 -0.00081
Br2 0.00015 0.00041 -0.00013
Br3 0.00002 0.00028 0.00069
Br4 -0.00035 0.00080 0.00071
Br5 0.00045 -0.00115 0.00154
Br6 -0.00023 0.00008 0.00020
Br7 0.00054 -0.00003 -0.00017
Br8 0.00146 0.00045 -0.00052

Cl30 moved by -0.00116 -0.00156 0.01487; energy -82653.097415
Na1 -0.00035 -0.00075 -0.00029
Na2 -0.00124 0.00085 0.00024
Al1 0.00055 0.00272 0.00089
Al2 -0.00095 0.00313 -0.00412
Al3 0.00011 -0.00137 0.00067
Al4 0.07174 -0.07054 0.09160
Al5 0.00040 -0.00094 0.00237
Al6 0.00073 0.00167 -0.00001
Ti1 0.00016 -0.00083 -0.00081
Ti2 -0.00044 -0.00010 -0.00154
Ti3 0.00147 0.00036 -0.00015
Ti4 -0.00022 0.00073 -0.00185
Ti5 -0.00011 0.00014 -0.00082
Ti6 0.00144 -0.00305 0.00163
Cl1 0.00034 -0.00046 0.00038
Cl2 0.00065 -0.00068 -0.00011
Cl3 -0.00049 0.00047 0.00087
Cl4 0.00009 0.00119 0.00007
Cl5 -0.00149 -0.00025 -0.00100
Cl6 -0.00129 -0.00007 -0.00040
Cl7 -0.00002 0.00006 -0.00059
Cl8 0.00043 -0.00065 -0.00061
Cl9 -0.00043 -0.00236 -0.00097
Cl10 -0.00010 0.00031 0.00013
Cl11 -0.00012 0.00049 0.00049
Cl12 -0.00004 0.00021 -0.00037
Cl13 0.00016 -0.00054 0.00099
Cl14 -0.00097 0.00024 -0.00072
Cl15 0.00002 0.00019 0.00054
Cl16 0.00032 -0.00006 0.00187
Cl17 0.00025 0.00134 0.00123
Cl18 -0.00005 -0.00006 -0.00045
Cl19 0.00023 0.00070 0.00005
Cl20 0.00014 0.00047 0.00017
Cl21 -0.00051 -0.00012 0.00062
Cl22 0.00056 -0.00059 0.00025
Cl23 0.00027 -0.00140 0.00107
Cl24 -0.00103 -0.01141 0.01330
Cl25 -0.00214 0.00069 -0.00199
Cl26 0.00017 0.00022 -0.00081
Cl27 0.00024 -0.00045 0.00028
Cl28 0.00892 -0.00398 0.00472
Cl29 -0.00208 -0.00050 0.00021
Cl30 -0.07820 0.08636 -0.11053
Cl31 -0.00017 -0.00067 0.00017
Cl32 -0.00047 -0.00022 0.00036
Cl33 -0.00010 0.00061 0.00010
Cl34 -0.00014 0.00053 -0.00050
Cl35 0.00160 0.00139 -0.00101
Cl36 -0.00149 -0.00301 0.00047
Br1 -0.00021 -0.00010 -0.00021
Br2 0.00019 0.00048 -0.00004
Br3 0.00011 0.00028 0.00070
Br4 -0.00043 0.00054 0.00074
Br5 0.00052 -0.00131 0.00186
Br6 -0.00020 0.00008 0.00021
Br7 0.00057 -0.00004 -0.00016
Br8 0.00296 0.00000 0.00075

Cl30 moved by 0.00116 0.00156 -0.01487; energy -82653.097410
Na1 -0.00033 -0.00057 -0.00104
Na2 0.00070 -0.00063 -0.00110
Al1 0.00093 0.00130 -0.00114
Al2 0.00392 -0.00166 0.00692
Al3 -0.00098 0.00112 0.00045
Al4 -0.07216 0.07573 -0.09805
Al5 0.00015 0.00153 0.00238
Al6 -0.00153 0.00050 0.00051
Ti1 0.00037 0.00145 0.00182
Ti2 0.00007 -0.00038 0.00209
Ti3 0.00168 -0.00037 -0.00121
Ti4 0.00068 -0.00010 0.00161
Ti5 0.00002 0.00001 0.00083
Ti6 0.00262 0.00202 -0.00103
Cl1 -0.00115 0.00057 -0.00064
Cl2 0.00097 -0.00057 -0.00060
Cl3 -0.00009 -0.00018 -0.00070
Cl4 -0.00027 0.00028 -0.00013
Cl5 -0.00157 -0.00065 -0.00014
Cl6 -0.00119 -0.00016 0.00005
Cl7 0.00054 0.00040 -0.00031
Cl8 0.00061 -0.00021 -0.00024
Cl9 -0.00029 -0.00178 -0.00023
Cl10 -0.00047 0.00071 0.00031
Cl11 -0.00039 0.00043 0.00030
Cl12 0.00001 0.00046 0.00018
Cl13 -0.00060 0.00038 -0.00092
Cl14 -0.00118 0.00017 -0.00054
Cl15 0.00062 -0.00060 -0.00091
Cl16 0.00053 -0.00045 -0.00133
Cl17 0.00011 0.00203 0.00191
Cl18 0.00011 -0.00106 -0.00048
Cl19 0.00042 0.00016 0.00005
Cl20 0.00045 -0.00006 -0.00029
Cl21 -0.00024 -0.00041 -0.00003
Cl22 0.00076 0.00017 0.00013
Cl23 0.00066 -0.00077 0.00111
Cl24 -0.00223 0.01035 -0.01290
Cl25 -0.00077 0.00004 0.00040
Cl26 0.00009 -0.00053 0.00027
Cl27 -0.00066 -0.00166 -0.00041
Cl28 -0.00864 -0.00042 -0.00706
Cl29 0.00085 -0.00118 -0.00026
Cl30 0.08292 -0.08869 0.11278
Cl31 -0.00048 -0.00030 -0.00066
Cl32 -0.00045 -0.00016 0.00024
Cl33 0.00044 -0.00008 -0.00135
Cl34 0.00000 0.00011 -0.00096
Cl35 -0.00076 0.00288 0.00404
Cl36 -0.00005 -0.00003 -0.00077
Br1 -0.00023 0.00004 -0.00059
Br2 -0.00028 -0.00069 -0.00030
Br3 -0.00016 0.00029 0.00065
Br4 -0.00042 0.00065 0.00060
Br5 -0.00015 0.00122 -0.00200
Br6 -0.00031 0.00008 0.00018
Br7 -0.00023 -0.00006 -0.00013
Br8 -0.00309 -0.00070 -0.00138

Cl31 moved by 0.01500 0.00000 0.00000; energy -82653.097909
Na1 0.00000 -0.00092 -0.00096
Na2 -0.00008 0.00030 -0.00065
Al1 0.00017 0.00137 -0.00128
Al2 0.00042 0.00145 0.00130
Al3 -0.00086 0.00013 0.00094
Al4 0.00178 0.00096 -0.00245
Al5 0.00025 -0.00096 0.00147
Al6 -0.00026 0.00091 0.00021
Ti1 -0.00050 0.00039 0.00163
Ti2 -0.00015 0.00071 0.00050
Ti3 0.00167 0.00012 -0.00198
Ti4 -0.00025 0.00078 -0.00020
Ti5 0.04467 -0.03500 0.06131
Ti6 0.00198 -0.00062 -0.00020
Cl1 0.00005 -0.00057 0.00022
Cl2 0.00161 0.00010 -0.00072
Cl3 -0.00015 -0.00017 -0.00026
Cl4 -0.00006 0.00058 -0.00009
Cl5 -0.00150 -0.00043 -0.00037
Cl6 -0.00112 -0.00032 0.00032
Cl7 0.00025 0.00017 -0.00028
Cl8 0.00067 -0.00028 -0.00016
Cl9 -0.00003 -0.00162 0.00045
Cl10 -0.00048 0.00066 0.00044
Cl11 0.00030 0.00053 0.00037
Cl12 0.00020 0.00027 0.00031
Cl13 -0.00015 -0.00024 0.00007
Cl14 -0.00133 0.00001 -0.00036
Cl15 0.00032 -0.00038 -0.00040
Cl16 0.00060 -0.00045 0.00007
Cl17 0.00010 0.00196 0.00186
Cl18 0.00028 -0.00028 -0.00040
Cl19 0.00019 0.00107 0.00020
Cl20 0.00050 0.00014 -0.00041
Cl21 -0.00460 0.00477 0.00267
Cl22 0.00056 -0.00041 0.00030
Cl23 0.00112 -0.00093 0.00068
Cl24 -0.00156 -0.00085 0.00058
Cl25 -0.00138 0.00025 -0.00053
Cl26 0.00016 -0.00016 -0.00032
Cl27 -0.00009 -0.00086 0.00010
Cl28 0.00022 -0.00227 -0.00100
Cl29 -0.00069 -0.00078 0.00003
Cl30 0.00045 0.00063 -0.00002
Cl31 -0.04708 0.03495 -0.06574
Cl32 -0.00397 -0.00525 -0.00257
Cl33 0.00109 -0.00034 -0.00200
Cl34 0.00288 0.00296 -0.00001
Cl35 0.00035 0.00216 0.00165
Cl36 -0.00048 -0.00149 -0.00018
Br1 -0.00033 0.00019 -0.00066
Br2 -0.00007 -0.00015 -0.00018
Br3 -0.00015 0.00026 0.00065
Br4 -0.00058 0.00022 0.00085
Br5 0.00029 -0.00018 0.00016
Br6 0.00427 -0.00268 0.00545
Br7 0.00054 -0.00011 -0.00012
Br8 -0.00016 -0.00036 -0.00029

Cl31 moved by -0.01500 0.00000 0.00000; energy -82653.097921
Na1 -0.00068 -0.00040 -0.00036
Na2 -0.00044 -0.00008 -0.00020
Al1 0.00130 0.00265 0.00102
Al2 0.00251 0.00003 0.00148
Al3 -0.00003 -0.00038 0.00020
Al4 0.00174 0.00061 -0.00154
Al5 0.00032 0.00153 0.00327
Al6 -0.00058 0.00125 0.00033
Ti1 0.00102 0.00025 -0.00061
Ti2 -0.00021 -0.00120 0.00006
Ti3 0.00149 -0.00013 0.00059
Ti4 0.00072 -0.00016 -0.00003
Ti5 -0.04421 0.03562 -0.06214
Ti6 0.00211 -0.00037 0.00074
Cl1 -0.00084 0.00068 -0.00047
Cl2 -0.00001 -0.00137 0.00000
Cl3 -0.00043 0.00046 0.00042
Cl4 -0.00012 0.00089 0.00002
Cl5 -0.00157 -0.00047 -0.00077
Cl6 -0.00135 0.00009 -0.00066
Cl7 0.00027 0.00030 -0.00063
Cl8 0.00037 -0.00056 -0.00068
Cl9 -0.00069 -0.00251 -0.00163
Cl10 -0.00009 0.00036 0.00000
Cl11 -0.00080 0.00038 0.00043
Cl12 -0.00023 0.00040 -0.00048
Cl13 -0.00030 0.00008 -0.00001
Cl14 -0.00083 0.00039 -0.00090
Cl15 0.00033 -0.00004 0.00003
Cl16 0.00025 -0.00006 0.00047
Cl17 0.00026 0.00141 0.00128
Cl18 -0.00022 -0.00084 -0.00053
Cl19 0.00045 -0.00021 -0.00011
Cl20 0.00011 0.00027 0.00029
Cl21 0.00383 -0.00531 -0.00204
Cl22 0.00076 0.00000 0.00008
Cl23 -0.00021 -0.00123 0.00150
Cl24 -0.00171 -0.00047 0.00006
Cl25 -0.00150 0.00047 -0.00103
Cl26 0.00010 -0.00016 -0.00023
Cl27 -0.00033 -0.00125 -0.00023
Cl28 0.00019 -0.00215 -0.00129
Cl29 -0.00054 -0.00089 -0.00007
Cl30 0.00035 0.00080 -0.00033
Cl31 0.04594 -0.03651 0.06620
Cl32 0.00303 0.00485 0.00320
Cl33 -0.00070 0.00084 0.00071
Cl34 -0.00291 -0.00222 -0.00144
Cl35 0.00041 0.00218 0.00133
Cl36 -0.00104 -0.00156 -0.00010
Br1 -0.00010 -0.00025 -0.00013
Br2 -0.00003 -0.00007 -0.00017
Br3 0.00010 0.00031 0.00070
Br4 -0.00027 0.00097 0.00049
Br5 0.00008 0.00014 -0.00036
Br6 -0.00489 0.00295 -0.00525
Br7 -0.00022 0.00002 -0.00016
Br8 -0.00007 -0.00035 -0.00036

Cl31 moved by -0.00051 0.01499 0.00000; energy -82653.097746
Na1 -0.00065 -0.00018 -0.00030
Na2 -0.00042 -0.00017 -0.00012
Al1 0.00156 0.00302 0.00127
Al2 0.00238 -0.00031 0.00163
Al3 -0.00016 -0.00075 -0.00001
Al4 0.00166 0.00048 -0.00146
Al5 0.00051 0.00161 0.00230
Al6 -0.00076 0.00168 0.00111
Ti1 0.00076 0.00053 -0.00055
Ti2 -0.00056 -0.00245 0.00013
Ti3 0.00155 -0.00004 0.00096
Ti4 0.00053 -0.00066 0.00009
Ti5 -0.03776 0.06272 -0.08202
Ti6 0.00213 -0.00039 0.00076
Cl1 -0.00094 0.00187 -0.00119
Cl2 0.00237 0.00019 -0.00075
Cl3 -0.00056 0.00076 0.00077
Cl4 -0.00007 0.00110 0.00005
Cl5 -0.00162 -0.00065 -0.00057
Cl6 -0.00139 0.00015 -0.00079
Cl7 0.00018 0.00032 -0.00085
Cl8 0.00030 -0.00069 -0.00081
Cl9 -0.00089 -0.00280 -0.00165
Cl10 -0.00003 0.00030 -0.00005
Cl11 -0.00068 0.00030 0.00036
Cl12 -0.00029 0.00037 -0.00058
Cl13 -0.00046 0.00024 -0.00032
Cl14 -0.00085 0.00043 -0.00096
Cl15 0.00032 0.00002 0.00009
Cl16 0.00030 0.00002 0.00047
Cl17 0.00027 0.00130 0.00123
Cl18 -0.00012 -0.00064 -0.00042
Cl19 0.00071 0.00141 0.00093
Cl20 0.00017 0.00042 0.00042
Cl21 0.00472 -0.00716 -0.00271
Cl22 0.00083 0.00027 0.00014
Cl23 0.00062 -0.00158 0.00113
Cl24 -0.00168 -0.00036 -0.00007
Cl25 -0.00151 0.00049 -0.00107
Cl26 0.00012 -0.00014 -0.00018
Cl27 -0.00033 -0.00126 -0.00026
Cl28 0.00021 -0.00208 -0.00128
Cl29 -0.00055 -0.00088 -0.00005
Cl30 0.00035 0.00084 -0.00036
Cl31 0.03746 -0.06734 0.08608
Cl32 -0.00144 0.00552 -0.00412
Cl33 -0.00035 0.00062 0.00036
Cl34 0.00099 0.00065 -0.00021
Cl35 0.00042 0.00220 0.00131
Cl36 -0.00092 -0.00145 -0.00014
Br1 -0.00002 -0.00030 -0.00010
Br2 -0.00004 -0.00019 -0.00017
Br3 0.00039 0.00028 0.00070
Br4 0.00005 0.00375 0.00128
Br5 0.00004 0.00022 -0.00048
Br6 -0.00675 -0.00121 0.00149
Br7 -0.00012 -0.00005 -0.00012
Br8 -0.00007 -0.00036 -0.00036

Cl31 moved by 0.00051 -0.01499 0.00000; energy -82653.097761
Na1 -0.00004 -0.00115 -0.00101
Na2 -0.00010 0.00040 -0.00073
Al1 -0.00010 0.00099 -0.00152
Al2 0.00055 0.00179 0.00114
Al3 -0.00071 0.00052 0.00116
Al4 0.00187 0.00110 -0.00253
Al5 0.00009 -0.00098 0.00251
Al6 -0.00003 0.00046 -0.00062
Ti1 -0.00023 0.00011 0.00156
Ti2 0.00020 0.00200 0.00042
Ti3 0.00161 0.00002 -0.00234
Ti4 -0.00005 0.00130 -0.00033
Ti5 0.03664 -0.06241 0.07968
Ti6 0.00195 -0.00059 -0.00022
Cl1 0.00016 -0.00183 0.00099
Cl2 -0.00080 -0.00146 0.00006
Cl3 -0.00002 -0.00048 -0.00061
Cl4 -0.00012 0.00037 -0.00011
Cl5 -0.00145 -0.00025 -0.00058
Cl6 -0.00108 -0.00037 0.00045
Cl7 0.00034 0.00015 -0.00005
Cl8 0.00074 -0.00016 -0.00003
Cl9 0.00017 -0.00132 0.00045
Cl10 -0.00054 0.00072 0.00049
Cl11 0.00017 0.00062 0.00044
Cl12 0.00026 0.00030 0.00040
Cl13 0.00002 -0.00040 0.00039
Cl14 -0.00131 -0.00003 -0.00030
Cl15 0.00033 -0.00044 -0.00046
Cl16 0.00055 -0.00054 0.00007
Cl17 0.00009 0.00207 0.00191
Cl18 0.00017 -0.00049 -0.00051
Cl19 -0.00007 -0.00051 -0.00082
Cl20 0.00043 -0.00002 -0.00054
Cl21 -0.00541 0.00660 0.00332
Cl22 0.00049 -0.00068 0.00024
Cl23 0.00032 -0.00057 0.00104
Cl24 -0.00159 -0.00095 0.00070
Cl25 -0.00137 0.00023 -0.00049
Cl26 0.00015 -0.00018 -0.00037
Cl27 -0.00009 -0.00085 0.00013
Cl28 0.00020 -0.00235 -0.00101
Cl29 -0.00068 -0.00080 0.00001
Cl30 0.00046 0.00059 0.00001
Cl31 -0.03710 0.06628 -0.08412
Cl32 0.00045 -0.00580 0.00454
Cl33 0.00071 -0.00010 -0.00162
Cl34 -0.00113 -0.00001 -0.00127
Cl35 0.00035 0.00213 0.00167
Cl36 -0.00062 -0.00159 -0.00014
Br1 -0.00042 0.00024 -0.00070
Br2 -0.00005 -0.00004 -0.00018
Br3 -0.00045 0.00030 0.00065
Br4 -0.00090 -0.00268 0.00002
Br5 0.00033 -0.00026 0.00028
Br6 0.00626 0.00136 -0.00106
Br7 0.00044 -0.00004 -0.00016
Br8 -0.00016 -0.00036 -0.00029

Cl31 moved by -0.00116 -0.00156 0.01487; energy -82653.097012
Na1 0.00030 -0.00143 -0.00195
Na2 0.00005 0.00060 -0.00101
Al1 -0.00059 0.00057 -0.00282
Al2 -0.00047 0.00290 0.00127
Al3 -0.00104 0.00039 0.00127
Al4 0.00185 0.00119 -0.00322
Al5 -0.00157 -0.00176 0.00214
Al6 0.00027 0.00176 -0.00067
Ti1 -0.00066 -0.00012 0.00167
Ti2 -0.00018 0.00179 0.00119
Ti3 0.00149 0.00049 -0.00416
Ti4 -0.00032 0.00197 -0.00037
Ti5 0.05948 -0.07846 0.15405
Ti6 0.00187 -0.00081 -0.00103
Cl1 0.00051 -0.00187 0.00089
Cl2 -0.00060 -0.00151 -0.00049
Cl3 0.00005 -0.00057 -0.00072
Cl4 -0.00005 0.00040 -0.00015
Cl5 -0.00139 -0.00037 -0.00028
Cl6 -0.00090 -0.00069 0.00115
Cl7 0.00043 -0.00012 0.00025
Cl8 0.00089 -0.00011 0.00027
Cl9 0.00080 -0.00102 0.00395
Cl10 -0.00069 0.00081 0.00081
Cl11 0.00048 0.00064 0.00041
Cl12 0.00054 0.00018 0.00092
Cl13 -0.00017 -0.00032 -0.00009
Cl14 -0.00144 -0.00026 0.00006
Cl15 0.00030 -0.00060 -0.00069
Cl16 0.00074 -0.00086 -0.00028
Cl17 0.00001 0.00229 0.00227
Cl18 0.00059 -0.00021 -0.00048
Cl19 0.00117 0.00242 0.00072
Cl20 0.00058 -0.00001 -0.00073
Cl21 -0.00229 0.00257 0.01068
Cl22 0.00038 -0.00104 0.00024
Cl23 -0.00124 -0.00090 0.00175
Cl24 -0.00152 -0.00117 0.00098
Cl25 -0.00127 0.00006 -0.00010
Cl26 0.00015 -0.00012 -0.00031
Cl27 0.00007 -0.00059 0.00035
Cl28 0.00025 -0.00230 -0.00077
Cl29 -0.00081 -0.00069 0.00011
Cl30 0.00053 0.00051 0.00024
Cl31 -0.06362 0.08323 -0.16317
Cl32 -0.00475 -0.01099 -0.00170
Cl33 0.00034 0.00021 -0.00135
Cl34 0.00099 0.00132 -0.00150
Cl35 0.00030 0.00218 0.00192
Cl36 -0.00050 -0.00182 -0.00018
Br1 -0.00044 0.00023 -0.00065
Br2 0.00001 0.00011 -0.00020
Br3 -0.00018 0.00024 0.00065
Br4 -0.00075 0.00031 0.00144
Br5 0.00043 -0.00041 0.00054
Br6 0.01104 0.00220 -0.00274
Br7 0.00066 -0.00010 -0.00013
Br8 -0.00024 -0.00039 -0.00023

Cl31 moved by 0.00116 0.00156 -0.01487; energy -82653.096979
Na1 -0.00097 0.00009 0.00062
Na2 -0.00058 -0.00038 0.00016
Al1 0.00204 0.00343 0.00256
Al2 0.00339 -0.00141 0.00153
Al3 0.00017 -0.00064 -0.00012
Al4 0.00167 0.00038 -0.00077
Al5 0.00210 0.00235 0.00266
Al6 -0.00104 0.00044 0.00119
Ti1 0.00120 0.00074 -0.00072
Ti2 -0.00020 -0.00233 -0.00061
Ti3 0.00168 -0.00050 0.00279
Ti4 0.00080 -0.00135 0.00014
Ti5 -0.06404 0.08386 -0.16162
Ti6 0.00222 -0.00018 0.00156
Cl1 -0.00130 0.00193 -0.00113
Cl2 0.00221 0.00024 -0.00024
Cl3 -0.00063 0.00087 0.00090
Cl4 -0.00013 0.00108 0.00008
Cl5 -0.00167 -0.00053 -0.00087
Cl6 -0.00157 0.00046 -0.00150
Cl7 0.00009 0.00059 -0.00115
Cl8 0.00016 -0.00073 -0.00111
Cl9 -0.00149 -0.00311 -0.00496
Cl10 0.00012 0.00021 -0.00037
Cl11 -0.00100 0.00028 0.00039
Cl12 -0.00056 0.00049 -0.00109
Cl13 -0.00028 0.00017 0.00013
Cl14 -0.00072 0.00066 -0.00132
Cl15 0.00034 0.00019 0.00033
Cl16 0.00010 0.00034 0.00080
Cl17 0.00035 0.00108 0.00087
Cl18 -0.00053 -0.00092 -0.00046
Cl19 -0.00050 -0.00153 -0.00062
Cl20 0.00001 0.00042 0.00060
Cl21 0.00153 -0.00310 -0.01033
Cl22 0.00093 0.00062 0.00014
Cl23 0.00213 -0.00127 0.00044
Cl24 -0.00174 -0.00014 -0.00035
Cl25 -0.00161 0.00065 -0.00146
Cl26 0.00012 -0.00020 -0.00024
Cl27 -0.00049 -0.00152 -0.00047
Cl28 0.00016 -0.00212 -0.00152
Cl29 -0.00043 -0.00098 -0.00015
Cl30 0.00028 0.00092 -0.00059
Cl31 0.06750 -0.08944 0.17010
Cl32 0.00392 0.01073 0.00239
Cl33 -0.00001 0.00033 0.00015
Cl34 -0.00114 -0.00070 -0.00001
Cl35 0.00046 0.00216 0.00107
Cl36 -0.00104 -0.00123 -0.00011
Br1 0.00000 -0.00030 -0.00014
Br2 -0.00011 -0.00033 -0.00015
Br3 0.00014 0.00033 0.00070
Br4 -0.00008 0.00092 -0.00010
Br5 -0.00006 0.00037 -0.00074
Br6 -0.01167 -0.00213 0.00326
Br7 -0.00034 0.00001 -0.00015
Br8 0.00001 -0.00032 -0.00042

Cl32 moved by 0.01500 0.00000 0.00000; energy -82653.097985
Na1 -0.00022 -0.00043 -0.00062
Na2 -0.00026 -0.00001 -0.00041
Al1 0.00095 0.00243 -0.00006
Al2 0.00158 0.00039 0.00137
Al3 -0.00054 -0.00023 0.00050
Al4 0.00172 0.00057 -0.00205
Al5 -0.00010 0.00031 0.00147
Al6 -0.00061 0.00100 0.00068
Ti1 -0.00019 -0.00025 0.00020
Ti2 0.00019 -0.00201 0.00027
Ti3 0.00189 0.00106 -0.00080
Ti4 -0.00057 -0.00041 0.00018
Ti5 0.03342 0.05617 -0.00027
Ti6 0.00198 -0.00087 0.00024
Cl1 -0.00045 0.00018 -0.00014
Cl2 0.00086 -0.00051 -0.00057
Cl3 -0.00044 0.00060 0.00044
Cl4 -0.00007 0.00081 0.00000
Cl5 -0.00154 -0.00060 -0.00033
Cl6 -0.00124 -0.00016 -0.00017
Cl7 0.00024 0.00029 -0.00058
Cl8 0.00020 -0.00108 -0.00058
Cl9 -0.00049 -0.00228 -0.00078
Cl10 -0.00014 0.00033 0.00027
Cl11 0.00006 0.00059 0.00048
Cl12 -0.00004 0.00026 -0.00010
Cl13 -0.00037 0.00034 -0.00032
Cl14 -0.00131 -0.00002 -0.00040
Cl15 0.00225 0.00076 -0.00052
Cl16 0.00041 -0.00014 0.00034
Cl17 0.00018 0.00156 0.00157
Cl18 0.00021 -0.00047 -0.00044
Cl19 0.00030 0.00024 0.00090
Cl20 0.00103 -0.00001 -0.00061
Cl21 -0.00350 -0.00130 0.00494
Cl22 0.00290 0.00003 -0.00081
Cl23 0.00055 -0.00115 0.00095
Cl24 -0.00163 -0.00058 0.00026
Cl25 -0.00145 0.00039 -0.00080
Cl26 0.00014 -0.00017 -0.00023
Cl27 -0.00012 -0.00087 0.00005
Cl28 0.00024 -0.00211 -0.00109
Cl29 -0.00069 -0.00076 -0.00001
Cl30 0.00040 0.00077 -0.00018
Cl31 -0.00384 -0.00153 -0.00501
Cl32 -0.03681 -0.06085 0.00086
Cl33 0.00017 0.00047 -0.00045
Cl34 0.00074 -0.00002 0.00017
Cl35 0.00036 0.00225 0.00152
Cl36 -0.00071 -0.00143 -0.00016
Br1 -0.00023 -0.00003 -0.00033
Br2 0.00006 0.00023 -0.00015
Br3 -0.00022 0.00037 0.00067
Br4 -0.00019 0.00127 0.00065
Br5 0.00012 0.00011 -0.00030
Br6 0.00282 0.00693 0.00032
Br7 0.00194 -0.00017 0.00036
Br8 -0.00005 -0.00030 -0.00039

Cl32 moved by -0.01500 0.00000 0.00000; energy -82653.098003
Na1 -0.00046 -0.00089 -0.00070
Na2 -0.00027 0.00023 -0.00043
Al1 0.00053 0.00161 -0.00019
Al2 0.00137 0.00108 0.00141
Al3 -0.00035 -0.00001 0.00065
Al4 0.00180 0.00099 -0.00194
Al5 0.00065 0.00029 0.00327
Al6 -0.00019 0.00117 -0.00017
Ti1 0.00072 0.00088 0.00080
Ti2 -0.00053 0.00149 0.00029
Ti3 0.00127 -0.00106 -0.00058
Ti4 0.00100 0.00103 -0.00040
Ti5 -0.03278 -0.05601 0.00028
Ti6 0.00210 -0.00012 0.00030
Cl1 -0.00035 -0.00006 -0.00012
Cl2 0.00075 -0.00074 -0.00014
Cl3 -0.00015 -0.00031 -0.00026
Cl4 -0.00011 0.00066 -0.00006
Cl5 -0.00153 -0.00031 -0.00081
Cl6 -0.00123 -0.00007 -0.00017
Cl7 0.00027 0.00018 -0.00032
Cl8 0.00084 0.00023 -0.00026
Cl9 -0.00023 -0.00187 -0.00042
Cl10 -0.00043 0.00068 0.00017
Cl11 -0.00057 0.00033 0.00032
Cl12 0.00001 0.00041 -0.00008
Cl13 -0.00007 -0.00048 0.00037
Cl14 -0.00085 0.00042 -0.00085
Cl15 -0.00151 -0.00113 0.00013
Cl16 0.00043 -0.00037 0.00020
Cl17 0.00018 0.00181 0.00157
Cl18 -0.00015 -0.00065 -0.00049
Cl19 0.00035 0.00061 -0.00081
Cl20 -0.00046 0.00042 0.00051
Cl21 0.00272 0.00081 -0.00432
Cl22 -0.00149 -0.00045 0.00114
Cl23 0.00038 -0.00103 0.00122
Cl24 -0.00163 -0.00073 0.00037
Cl25 -0.00143 0.00033 -0.00076
Cl26 0.00012 -0.00015 -0.00032
Cl27 -0.00030 -0.00124 -0.00018
Cl28 0.00017 -0.00230 -0.00120
Cl29 -0.00055 -0.00092 -0.00003
Cl30 0.00041 0.00066 -0.00017
Cl31 0.00316 0.00059 0.00450
Cl32 0.03521 0.06057 -0.00024
Cl33 0.00018 0.00005 -0.00080
Cl34 -0.00084 0.00065 -0.00160
Cl35 0.00040 0.00209 0.00147
Cl36 -0.00084 -0.00162 -0.00013
Br1 -0.00021 -0.00003 -0.00046
Br2 -0.00016 -0.00045 -0.00020
Br3 0.00016 0.00020 0.00068
Br4 -0.00065 -0.00007 0.00069
Br5 0.00026 -0.00015 0.00010
Br6 -0.00342 -0.00699 0.00008
Br7 -0.00165 0.00010 -0.00067
Br8 -0.00017 -0.00042 -0.00027

Cl32 moved by -0.00051 0.01499 0.00000; energy -82653.096638
Na1 -0.00008 0.00013 -0.00060
Na2 -0.00030 -0.00033 -0.00041
Al1 0.00117 0.00330 0.00027
Al2 0.00191 -0.00056 0.00134
Al3 -0.00048 -0.00129 -0.00082
Al4 0.00162 0.00004 -0.00216
Al5 -0.00167 0.00219 0.00141
Al6 -0.00095 0.00083 0.00160
Ti1 -0.00063 -0.00179 -0.00078
Ti2 0.00064 -0.00555 0.00021
Ti3 0.00282 0.00397 -0.00052
Ti4 -0.00135 0.00230 0.00232
Ti5 0.05360 0.20390 -0.00174
Ti6 0.00170 -0.00192 0.00002
Cl1 -0.00061 0.00049 -0.00020
Cl2 0.00111 -0.00028 -0.00092
Cl3 -0.00085 0.00299 0.00073
Cl4 0.00000 0.00131 0.00019
Cl5 -0.00139 -0.00088 -0.00016
Cl6 -0.00129 -0.00020 -0.00030
Cl7 0.00020 0.00044 -0.00087
Cl8 -0.00068 -0.00267 -0.00196
Cl9 -0.00071 -0.00271 -0.00115
Cl10 0.00031 -0.00018 0.00030
Cl11 0.00045 0.00070 0.00053
Cl12 -0.00008 0.00012 -0.00017
Cl13 -0.00082 0.00233 -0.00068
Cl14 -0.00187 -0.00053 0.00020
Cl15 0.00294 0.00024 -0.00155
Cl16 0.00035 0.00018 0.00051
Cl17 0.00027 0.00124 0.00149
Cl18 -0.00005 -0.00062 -0.00030
Cl19 0.00099 -0.00038 0.00138
Cl20 -0.00018 0.00096 0.00114
Cl21 -0.00470 0.00552 0.01124
Cl22 0.00085 -0.00206 0.00036
Cl23 0.00067 -0.00131 0.00051
Cl24 -0.00164 -0.00037 0.00009
Cl25 -0.00146 0.00043 -0.00080
Cl26 0.00020 -0.00021 0.00020
Cl27 0.00018 -0.00031 0.00042
Cl28 0.00033 -0.00189 -0.00097
Cl29 -0.00088 -0.00053 0.00004
Cl30 0.00037 0.00091 -0.00019
Cl31 -0.00520 0.00500 -0.01075
Cl32 -0.05762 -0.21659 0.00099
Cl33 -0.00004 0.00096 0.00029
Cl34 0.00036 -0.00086 -0.00095
Cl35 0.00032 0.00244 0.00158
Cl36 -0.00062 -0.00122 -0.00016
Br1 -0.00026 -0.00007 -0.00022
Br2 0.00033 0.00109 -0.00009
Br3 -0.00035 0.00032 0.00065
Br4 0.00036 0.00300 0.00060
Br5 0.00000 0.00043 -0.00086
Br6 0.01287 -0.00208 0.00020
Br7 -0.00042 -0.00022 -0.00001
Br8 0.00015 -0.00017 -0.00053

Cl32 moved by 0.00051 -0.01499 0.00000; energy -82653.096578
Na1 -0.00060 -0.00146 -0.00072
Na2 -0.00023 0.00056 -0.00043
Al1 0.00029 0.00072 -0.00052
Al2 0.00103 0.00203 0.00143
Al3 -0.00039 0.00106 0.00196
Al4 0.00190 0.00153 -0.00183
Al5 0.00225 -0.00157 0.00339
Al6 0.00017 0.00133 -0.00111
Ti1 0.00117 0.00242 0.00179
Ti2 -0.00100 0.00505 0.00034
Ti3 0.00032 -0.00403 -0.00087
Ti4 0.00183 -0.00158 -0.00252
Ti5 -0.05833 -0.21722 0.00191
Ti6 0.00238 0.00094 0.00053
Cl1 -0.00018 -0.00037 -0.00005
Cl2 0.00050 -0.00097 0.00022
Cl3 0.00027 -0.00261 -0.00060
Cl4 -0.00018 0.00016 -0.00025
Cl5 -0.00168 -0.00001 -0.00099
Cl6 -0.00118 -0.00003 -0.00004
Cl7 0.00032 0.00003 -0.00002
Cl8 0.00174 0.00184 0.00117
Cl9 -0.00001 -0.00143 -0.00005
Cl10 -0.00088 0.00120 0.00014
Cl11 -0.00096 0.00022 0.00027
Cl12 0.00005 0.00056 0.00000
Cl13 0.00038 -0.00241 0.00077
Cl14 -0.00028 0.00094 -0.00147
Cl15 -0.00224 -0.00066 0.00116
Cl16 0.00050 -0.00070 0.00003
Cl17 0.00009 0.00213 0.00165
Cl18 0.00009 -0.00051 -0.00063
Cl19 -0.00035 0.00123 -0.00133
Cl20 0.00078 -0.00056 -0.00126
Cl21 0.00403 -0.00611 -0.01084
Cl22 0.00042 0.00160 0.00004
Cl23 0.00026 -0.00086 0.00167
Cl24 -0.00162 -0.00094 0.00054
Cl25 -0.00142 0.00029 -0.00076
Cl26 0.00006 -0.00011 -0.00075
Cl27 -0.00060 -0.00181 -0.00055
Cl28 0.00008 -0.00253 -0.00132
Cl29 -0.00034 -0.00114 -0.00009
Cl30 0.00044 0.00052 -0.00016
Cl31 0.00465 -0.00604 0.01045
Cl32 0.06135 0.22946 -0.00055
Cl33 0.00038 -0.00043 -0.00153
Cl34 -0.00052 0.00150 -0.00055
Cl35 0.00044 0.00190 0.00141
Cl36 -0.00093 -0.00182 -0.00013
Br1 -0.00018 0.00001 -0.00058
Br2 -0.00043 -0.00132 -0.00026
Br3 0.00028 0.00025 0.00069
Br4 -0.00121 -0.00180 0.00074
Br5 0.00037 -0.00047 0.00066
Br6 -0.01357 0.00241 0.00019
Br7 0.00074 0.00013 -0.00027
Br8 -0.00038 -0.00054 -0.00012

Cl32 moved by -0.00116 -0.00156 0.01487; energy -82653.098105
Na1 -0.00026 -0.00067 -0.00097
Na2 -0.00026 0.00015 -0.00049
Al1 0.00072 0.00199 -0.00058
Al2 0.00138 0.00098 0.00141
Al3 -0.00047 -0.00029 0.00029
Al4 0.00176 0.00083 -0.00215
Al5 -0.00019 0.00006 0.00242
Al6 -0.00028 0.00136 -0.00002
Ti1 0.00044 0.00061 0.00082
Ti2 -0.00032 0.00055 0.00017
Ti3 0.00087 -0.00128 -0.00161
Ti4 0.00009 0.00059 -0.00013
Ti5 -0.00855 -0.02703 0.01741
Ti6 0.00206 -0.00032 0.00017
Cl1 -0.00035 -0.00002 -0.00011
Cl2 0.00074 -0.00070 -0.00029
Cl3 -0.00021 -0.00073 0.00031
Cl4 -0.00006 0.00081 -0.00001
Cl5 -0.00150 -0.00054 -0.00042
Cl6 -0.00110 -0.00025 0.00021
Cl7 0.00029 0.00016 -0.00030
Cl8 0.00114 0.00040 0.00221
Cl9 -0.00030 -0.00201 -0.00045
Cl10 -0.00055 0.00078 0.00031
Cl11 -0.00038 0.00038 0.00034
Cl12 0.00003 0.00030 0.00005
Cl13 -0.00011 0.00003 0.00048
Cl14 -0.00086 0.00035 -0.00087
Cl15 -0.00005 -0.00051 -0.00035
Cl16 0.00043 -0.00034 0.00020
Cl17 0.00013 0.00172 0.00175
Cl18 0.00001 -0.00047 -0.00043
Cl19 0.00112 0.00063 0.00305
Cl20 -0.00037 0.00059 0.00067
Cl21 0.00327 0.00400 -0.00441
Cl22 -0.00049 0.00017 0.00084
Cl23 0.00043 -0.00119 0.00117
Cl24 -0.00163 -0.00071 0.00038
Cl25 -0.00142 0.00032 -0.00069
Cl26 0.00014 -0.00016 -0.00018
Cl27 -0.00024 -0.00111 -0.00010
Cl28 0.00021 -0.00221 -0.00111
Cl29 -0.00059 -0.00087 -0.00002
Cl30 0.00042 0.00068 -0.00012
Cl31 -0.00240 -0.00543 -0.00151
Cl32 0.00900 0.02824 -0.01797
Cl33 0.00022 0.00013 -0.00082
Cl34 0.00025 0.00034 -0.00045
Cl35 0.00037 0.00218 0.00154
Cl36 -0.00082 -0.00161 -0.00015
Br1 -0.00021 -0.00001 -0.00048
Br2 -0.00011 -0.00028 -0.00019
Br3 0.00002 0.00027 0.00068
Br4 -0.00054 0.00024 0.00069
Br5 0.00032 -0.00013 0.00008
Br6 -0.00222 -0.00047 -0.00014
Br7 0.00102 -0.00016 0.00013
Br8 -0.00017 -0.00038 -0.00029

Cl32 moved by 0.00116 0.00156 -0.01487; energy -82653.098092
Na1 -0.00042 -0.00066 -0.00034
Na2 -0.00027 0.00007 -0.00036
Al1 0.00075 0.00204 0.00034
Al2 0.00157 0.00048 0.00137
Al3 -0.00041 0.00004 0.00085
Al4 0.00176 0.00074 -0.00183
Al5 0.00076 0.00055 0.00236
Al6 -0.00051 0.00080 0.00054
Ti1 0.00008 0.00002 0.00017
Ti2 -0.00004 -0.00107 0.00038
Ti3 0.00231 0.00131 0.00025
Ti4 0.00037 0.00005 -0.00008
Ti5 0.00880 0.02838 -0.01772
Ti6 0.00202 -0.00068 0.00037
Cl1 -0.00045 0.00014 -0.00014
Cl2 0.00087 -0.00055 -0.00042
Cl3 -0.00038 0.00106 -0.00014
Cl4 -0.00012 0.00066 -0.00006
Cl5 -0.00156 -0.00037 -0.00073
Cl6 -0.00138 0.00003 -0.00056
Cl7 0.00023 0.00032 -0.00060
Cl8 -0.00011 -0.00127 -0.00319
Cl9 -0.00043 -0.00214 -0.00075
Cl10 -0.00001 0.00023 0.00013
Cl11 -0.00013 0.00054 0.00045
Cl12 -0.00006 0.00037 -0.00023
Cl13 -0.00034 -0.00017 -0.00042
Cl14 -0.00130 0.00005 -0.00038
Cl15 0.00070 0.00009 -0.00003
Cl16 0.00041 -0.00017 0.00034
Cl17 0.00024 0.00164 0.00138
Cl18 0.00004 -0.00066 -0.00051
Cl19 -0.00045 0.00023 -0.00282
Cl20 0.00094 -0.00018 -0.00078
Cl21 -0.00403 -0.00459 0.00503
Cl22 0.00185 -0.00060 -0.00047
Cl23 0.00050 -0.00098 0.00101
Cl24 -0.00163 -0.00060 0.00025
Cl25 -0.00147 0.00040 -0.00087
Cl26 0.00012 -0.00016 -0.00037
Cl27 -0.00018 -0.00100 -0.00003
Cl28 0.00020 -0.00221 -0.00119
Cl29 -0.00064 -0.00081 -0.00002
Cl30 0.00038 0.00075 -0.00023
Cl31 0.00172 0.00434 0.00097
Cl32 -0.01033 -0.02965 0.01888
Cl33 0.00013 0.00040 -0.00042
Cl34 -0.00039 0.00030 -0.00102
Cl35 0.00039 0.00217 0.00145
Cl36 -0.00072 -0.00143 -0.00014
Br1 -0.00023 -0.00006 -0.00030
Br2 0.00001 0.00006 -0.00016
Br3 -0.00008 0.00030 0.00067
Br4 -0.00030 0.00095 0.00065
Br5 0.00005 0.00009 -0.00028
Br6 0.00180 0.00062 0.00054
Br7 -0.00071 0.00007 -0.00042
Br8 -0.00006 -0.00034 -0.00036

Cl33 moved by 0.01500 0.00000 0.00000; energy -82653.097941
Na1 -0.00034 -0.00062 -0.00044
Na2 -0.00027 0.00003 -0.00014
Al1 0.00080 0.00189 0.00059
Al2 0.00122 -0.00029 0.00254
Al3 -0.00029 -0.00010 0.00082
Al4 0.00159 0.00080 -0.00121
Al5 0.00001 0.00070 0.00326
Al6 0.00056 0.00085 0.00088
Ti1 0.04085 -0.03180 -0.05848
Ti2 -0.00060 -0.00170 -0.00040
Ti3 0.00136 -0.00046 -0.00060
Ti4 0.00025 0.00112 -0.00044
Ti5 -0.00101 0.00069 -0.00001
Ti6 0.00185 -0.00021 0.00087
Cl1 -0.00023 0.00016 -0.00026
Cl2 0.00087 -0.00051 -0.00018
Cl3 -0.00059 0.00041 0.00081
Cl4 -0.00013 0.00073 -0.00010
Cl5 -0.00145 -0.00032 -0.00094
Cl6 -0.00130 0.00000 -0.00040
Cl7 0.00008 0.00038 -0.00072
Cl8 0.00062 -0.00029 -0.00029
Cl9 -0.00042 -0.00213 -0.00081
Cl10 -0.00039 0.00062 0.00027
Cl11 0.00330 -0.00214 -0.00505
Cl12 -0.00015 0.00053 -0.00044
Cl13 -0.00027 -0.00006 -0.00007
Cl14 -0.00081 0.00030 -0.00074
Cl15 0.00035 -0.00037 -0.00016
Cl16 0.00030 0.00033 0.00006
Cl17 0.00020 0.00166 0.00143
Cl18 -0.00007 -0.00074 -0.00058
Cl19 0.00048 0.00037 -0.00009
Cl20 0.00029 0.00015 -0.00012
Cl21 0.00089 -0.00089 0.00035
Cl22 0.00053 -0.00069 0.00025
Cl23 0.00031 -0.00117 0.00091
Cl24 -0.00153 -0.00039 -0.00011
Cl25 -0.00150 0.00045 -0.00106
Cl26 0.00009 -0.00014 -0.00043
Cl27 -0.00025 -0.00131 -0.00032
Cl28 0.00016 -0.00227 -0.00137
Cl29 -0.00048 -0.00097 -0.00008
Cl30 0.00036 0.00075 -0.00045
Cl31 0.00055 -0.00098 -0.00005
Cl32 -0.00047 -0.00040 0.00032
Cl33 -0.04317 0.03289 0.06207
Cl34 0.00022 0.00004 -0.00125
Cl35 0.00042 0.00205 0.00120
Cl36 -0.00103 -0.00128 -0.00038
Br1 -0.00371 0.00434 -0.00199
Br2 -0.00313 -0.00441 0.00232
Br3 0.00062 0.00040 0.00066
Br4 0.00163 0.00336 0.00070
Br5 0.00030 -0.00026 0.00022
Br6 0.00228 0.00124 0.00016
Br7 0.00014 -0.00007 -0.00010
Br8 0.00001 -0.00031 -0.00042

Cl33 moved by -0.01500 0.00000 0.00000; energy -82653.097933
Na1 -0.00034 -0.00070 -0.00088
Na2 -0.00026 0.00020 -0.00070
Al1 0.00068 0.00215 -0.00084
Al2 0.00172 0.00178 0.00022
Al3 -0.00059 -0.00015 0.00031
Al4 0.00194 0.00076 -0.00279
Al5 0.00055 -0.00011 0.00149
Al6 -0.00136 0.00133 -0.00036
Ti1 -0.04088 0.03205 0.05879
Ti2 0.00024 0.00125 0.00097
Ti3 0.00180 0.00045 -0.00077
Ti4 0.00022 -0.00050 0.00022
Ti5 0.00098 -0.00057 0.00001
Ti6 0.00224 -0.00078 -0.00033
Cl1 -0.00057 -0.00004 0.00000
Cl2 0.00076 -0.00075 -0.00053
Cl3 0.00002 -0.00013 -0.00066
Cl4 -0.00005 0.00074 0.00004
Cl5 -0.00161 -0.00059 -0.00019
Cl6 -0.00117 -0.00023 0.00006
Cl7 0.00044 0.00009 -0.00018
Cl8 0.00043 -0.00055 -0.00055
Cl9 -0.00030 -0.00201 -0.00038
Cl10 -0.00018 0.00040 0.00017
Cl11 -0.00374 0.00296 0.00566
Cl12 0.00012 0.00014 0.00026
Cl13 -0.00017 -0.00010 0.00014
Cl14 -0.00135 0.00009 -0.00052
Cl15 0.00030 -0.00005 -0.00021
Cl16 0.00055 -0.00084 0.00048
Cl17 0.00016 0.00171 0.00171
Cl18 0.00013 -0.00038 -0.00035
Cl19 0.00018 0.00048 0.00019
Cl20 0.00031 0.00026 0.00000
Cl21 -0.00171 0.00040 0.00023
Cl22 0.00079 0.00029 0.00014
Cl23 0.00062 -0.00101 0.00127
Cl24 -0.00174 -0.00093 0.00074
Cl25 -0.00139 0.00027 -0.00050
Cl26 0.00017 -0.00018 -0.00012
Cl27 -0.00017 -0.00081 0.00020
Cl28 0.00025 -0.00215 -0.00092
Cl29 -0.00075 -0.00070 0.00004
Cl30 0.00044 0.00068 0.00010
Cl31 -0.00124 0.00003 -0.00043
Cl32 -0.00046 0.00002 0.00028
Cl33 0.04407 -0.03194 -0.06250
Cl34 -0.00036 0.00061 -0.00021
Cl35 0.00034 0.00229 0.00179
Cl36 -0.00051 -0.00177 0.00009
Br1 0.00329 -0.00439 0.00124
Br2 0.00305 0.00422 -0.00264
Br3 -0.00069 0.00017 0.00069
Br4 -0.00256 -0.00226 0.00064
Br5 0.00007 0.00023 -0.00042
Br6 -0.00277 -0.00103 0.00023
Br7 0.00018 -0.00002 -0.00018
Br8 -0.00024 -0.00040 -0.00023

Cl33 moved by -0.00051 0.01499 0.00000; energy -82653.097800
Na1 -0.00035 -0.00076 -0.00097
Na2 -0.00028 0.00028 -0.00079
Al1 0.00064 0.00212 -0.00104
Al2 0.00164 0.00269 0.00037
Al3 -0.00061 -0.00037 0.00020
Al4 0.00193 0.00081 -0.00299
Al5 0.00053 -0.00031 0.00126
Al6 -0.00144 0.00144 -0.00083
Ti1 -0.03245 0.05853 0.07744
Ti2 0.00011 -0.00005 0.00106
Ti3 0.00165 0.00053 -0.00059
Ti4 -0.00009 -0.00205 0.00032
Ti5 -0.00027 -0.00038 0.00100
Ti6 0.00221 -0.00089 -0.00069
Cl1 -0.00058 -0.00022 0.00010
Cl2 0.00111 -0.00089 -0.00023
Cl3 -0.00003 0.00015 -0.00022
Cl4 -0.00003 0.00082 0.00004
Cl5 -0.00162 -0.00060 -0.00011
Cl6 -0.00117 -0.00023 0.00007
Cl7 0.00048 0.00001 -0.00002
Cl8 0.00041 -0.00058 -0.00059
Cl9 -0.00027 -0.00197 -0.00030
Cl10 -0.00007 0.00028 0.00010
Cl11 -0.00691 -0.00039 -0.00066
Cl12 0.00016 0.00009 0.00035
Cl13 -0.00036 0.00011 -0.00030
Cl14 -0.00133 0.00011 -0.00050
Cl15 0.00020 0.00012 0.00004
Cl16 0.00068 0.00029 -0.00068
Cl17 0.00015 0.00174 0.00174
Cl18 0.00017 -0.00024 -0.00028
Cl19 0.00016 0.00054 0.00024
Cl20 0.00029 0.00036 0.00007
Cl21 -0.00091 -0.00031 -0.00071
Cl22 0.00110 0.00260 -0.00047
Cl23 0.00058 -0.00103 0.00129
Cl24 -0.00174 -0.00102 0.00076
Cl25 -0.00134 0.00022 -0.00035
Cl26 0.00017 -0.00014 -0.00007
Cl27 -0.00015 -0.00069 0.00024
Cl28 0.00026 -0.00214 -0.00087
Cl29 -0.00083 -0.00063 0.00010
Cl30 0.00046 0.00066 0.00018
Cl31 -0.00095 -0.00013 -0.00032
Cl32 -0.00025 0.00053 0.00025
Cl33 0.03368 -0.06102 -0.08065
Cl34 -0.00037 0.00125 0.00023
Cl35 0.00034 0.00228 0.00183
Cl36 -0.00055 -0.00200 0.00018
Br1 0.00426 -0.00656 0.00167
Br2 -0.00057 0.00490 0.00380
Br3 -0.00039 0.00023 0.00070
Br4 0.00074 0.00121 0.00061
Br5 -0.00006 0.00055 -0.00078
Br6 0.00165 0.00067 0.00016
Br7 0.00035 -0.00004 -0.00018
Br8 -0.00026 -0.00048 -0.00021

Cl33 moved by 0.00051 -0.01499 0.00000; energy -82653.097792
Na1 -0.00033 -0.00056 -0.00036
Na2 -0.00025 -0.00006 -0.00005
Al1 0.00084 0.00191 0.00079
Al2 0.00130 -0.00119 0.00247
Al3 -0.00027 0.00010 0.00093
Al4 0.00159 0.00076 -0.00100
Al5 0.00003 0.00090 0.00348
Al6 0.00065 0.00076 0.00134
Ti1 0.03386 -0.05791 -0.07855
Ti2 -0.00048 -0.00048 -0.00050
Ti3 0.00151 -0.00054 -0.00077
Ti4 0.00055 0.00262 -0.00055
Ti5 0.00019 0.00052 -0.00098
Ti6 0.00187 -0.00011 0.00122
Cl1 -0.00022 0.00033 -0.00036
Cl2 0.00050 -0.00037 -0.00049
Cl3 -0.00056 0.00015 0.00040
Cl4 -0.00014 0.00066 -0.00010
Cl5 -0.00145 -0.00030 -0.00103
Cl6 -0.00130 0.00001 -0.00041
Cl7 0.00004 0.00046 -0.00088
Cl8 0.00064 -0.00026 -0.00025
Cl9 -0.00045 -0.00217 -0.00089
Cl10 -0.00050 0.00073 0.00034
Cl11 0.00638 0.00131 0.00148
Cl12 -0.00019 0.00058 -0.00053
Cl13 -0.00008 -0.00025 0.00035
Cl14 -0.00083 0.00029 -0.00076
Cl15 0.00044 -0.00053 -0.00040
Cl16 0.00017 -0.00085 0.00122
Cl17 0.00021 0.00163 0.00139
Cl18 -0.00011 -0.00087 -0.00064
Cl19 0.00049 0.00032 -0.00014
Cl20 0.00031 0.00006 -0.00018
Cl21 0.00014 -0.00022 0.00129
Cl22 0.00023 -0.00290 0.00081
Cl23 0.00035 -0.00115 0.00088
Cl24 -0.00152 -0.00029 -0.00014
Cl25 -0.00154 0.00051 -0.00121
Cl26 0.00009 -0.00018 -0.00048
Cl27 -0.00027 -0.00142 -0.00036
Cl28 0.00015 -0.00227 -0.00142
Cl29 -0.00040 -0.00104 -0.00013
Cl30 0.00034 0.00077 -0.00054
Cl31 0.00029 -0.00084 -0.00016
Cl32 -0.00067 -0.00090 0.00035
Cl33 -0.03417 0.06154 0.08163
Cl34 0.00022 -0.00056 -0.00166
Cl35 0.00043 0.00206 0.00116
Cl36 -0.00100 -0.00107 -0.00048
Br1 -0.00475 0.00652 -0.00244
Br2 0.00053 -0.00522 -0.00432
Br3 0.00034 0.00034 0.00065
Br4 -0.00160 0.00000 0.00073
Br5 0.00043 -0.00058 0.00058
Br6 -0.00212 -0.00049 0.00024
Br7 -0.00002 -0.00006 -0.00010
Br8 0.00004 -0.00023 -0.00044

Cl33 moved by -0.00116 -0.00156 0.01487; energy -82653.097110
Na1 -0.00036 -0.00081 -0.00125
Na2 -0.00032 0.00042 -0.00122
Al1 0.00059 0.00224 -0.00196
Al2 0.00236 0.00277 -0.00186
Al3 -0.00083 -0.00012 -0.00006
Al4 0.00229 0.00077 -0.00414
Al5 0.00091 -0.00065 0.00035
Al6 -0.00207 0.00101 -0.00223
Ti1 -0.05495 0.06908 0.14921
Ti2 0.00012 0.00120 0.00193
Ti3 0.00195 0.00104 -0.00109
Ti4 0.00030 -0.00151 0.00093
Ti5 0.00081 -0.00092 0.00252
Ti6 0.00226 -0.00125 -0.00138
Cl1 -0.00088 -0.00020 0.00028
Cl2 0.00176 -0.00093 0.00064
Cl3 0.00042 -0.00016 -0.00104
Cl4 0.00002 0.00070 0.00011
Cl5 -0.00172 -0.00078 0.00032
Cl6 -0.00106 -0.00041 0.00044
Cl7 0.00064 -0.00012 0.00049
Cl8 0.00033 -0.00068 -0.00067
Cl9 -0.00019 -0.00189 -0.00003
Cl10 -0.00007 0.00026 0.00008
Cl11 -0.01152 -0.00074 -0.00211
Cl12 0.00032 -0.00008 0.00073
Cl13 -0.00035 0.00013 -0.00032
Cl14 -0.00164 -0.00005 -0.00032
Cl15 0.00036 0.00006 -0.00037
Cl16 0.00028 -0.00274 0.00209
Cl17 0.00013 0.00178 0.00194
Cl18 0.00025 -0.00014 -0.00019
Cl19 -0.00002 0.00058 0.00039
Cl20 0.00034 0.00035 0.00007
Cl21 -0.00028 -0.00095 -0.00079
Cl22 0.00102 0.00029 0.00053
Cl23 0.00072 -0.00075 0.00149
Cl24 -0.00190 -0.00137 0.00155
Cl25 -0.00126 0.00009 0.00001
Cl26 0.00024 -0.00021 0.00014
Cl27 -0.00007 -0.00041 0.00049
Cl28 0.00029 -0.00208 -0.00057
Cl29 -0.00098 -0.00049 0.00016
Cl30 0.00051 0.00062 0.00054
Cl31 -0.00169 0.00047 -0.00102
Cl32 -0.00031 0.00066 0.00021
Cl33 0.06020 -0.07182 -0.15622
Cl34 -0.00065 0.00123 0.00063
Cl35 0.00031 0.00249 0.00229
Cl36 -0.00029 -0.00207 0.00186
Br1 0.00118 -0.00244 0.00902
Br2 0.00471 0.00937 -0.00271
Br3 -0.00077 0.00030 0.00071
Br4 -0.00072 -0.00087 0.00049
Br5 -0.00009 0.00061 -0.00087
Br6 -0.00044 -0.00044 0.00007
Br7 0.00009 0.00000 -0.00020
Br8 -0.00036 -0.00051 -0.00012

Cl33 moved by 0.00116 0.00156 -0.01487; energy -82653.097098
Na1 -0.00032 -0.00052 -0.00007
Na2 -0.00021 -0.00019 0.00037
Al1 0.00089 0.00179 0.00170
Al2 0.00060 -0.00127 0.00461
Al3 -0.00005 -0.00012 0.00120
Al4 0.00123 0.00081 0.00015
Al5 -0.00034 0.00124 0.00440
Al6 0.00124 0.00116 0.00272
Ti1 0.05907 -0.07348 -0.15516
Ti2 -0.00049 -0.00170 -0.00137
Ti3 0.00120 -0.00106 -0.00031
Ti4 0.00020 0.00220 -0.00114
Ti5 -0.00088 0.00106 -0.00243
Ti6 0.00182 0.00026 0.00191
Cl1 0.00007 0.00031 -0.00053
Cl2 -0.00013 -0.00033 -0.00134
Cl3 -0.00100 0.00044 0.00121
Cl4 -0.00020 0.00077 -0.00018
Cl5 -0.00135 -0.00013 -0.00146
Cl6 -0.00141 0.00018 -0.00078
Cl7 -0.00012 0.00059 -0.00138
Cl8 0.00072 -0.00016 -0.00017
Cl9 -0.00053 -0.00225 -0.00116
Cl10 -0.00050 0.00076 0.00037
Cl11 0.01113 0.00171 0.00300
Cl12 -0.00035 0.00075 -0.00090
Cl13 -0.00009 -0.00028 0.00037
Cl14 -0.00052 0.00045 -0.00094
Cl15 0.00030 -0.00050 -0.00002
Cl16 0.00057 0.00216 -0.00152
Cl17 0.00023 0.00159 0.00120
Cl18 -0.00019 -0.00098 -0.00074
Cl19 0.00067 0.00027 -0.00029
Cl20 0.00026 0.00006 -0.00019
Cl21 -0.00045 0.00041 0.00135
Cl22 0.00029 -0.00075 -0.00016
Cl23 0.00022 -0.00142 0.00069
Cl24 -0.00137 0.00005 -0.00091
Cl25 -0.00162 0.00062 -0.00157
Cl26 0.00002 -0.00011 -0.00069
Cl27 -0.00035 -0.00170 -0.00062
Cl28 0.00012 -0.00234 -0.00172
Cl29 -0.00026 -0.00118 -0.00020
Cl30 0.00030 0.00081 -0.00088
Cl31 0.00101 -0.00141 0.00050
Cl32 -0.00062 -0.00104 0.00039
Cl33 -0.06345 0.07744 0.16182
Cl34 0.00050 -0.00058 -0.00209
Cl35 0.00046 0.00185 0.00070
Cl36 -0.00124 -0.00098 -0.00206
Br1 -0.00160 0.00236 -0.01005
Br2 -0.00491 -0.00967 0.00246
Br3 0.00072 0.00027 0.00064
Br4 -0.00011 0.00208 0.00085
Br5 0.00046 -0.00065 0.00069
Br6 -0.00011 0.00059 0.00033
Br7 0.00022 -0.00009 -0.00009
Br8 0.00013 -0.00020 -0.00054

Cl34 moved by 0.01500 0.00000 0.00000; energy -82653.097837
Na1 -0.00165 -0.00160 -0.00004
Na2 -0.00042 0.00026 -0.00044
Al1 0.00141 0.00164 0.00071
Al2 0.00189 0.00124 0.00127
Al3 -0.00006 -0.00134 -0.00109
Al4 0.00228 0.00117 -0.00167
Al5 0.04268 -0.03974 -0.06147
Al6 -0.00031 0.00254 0.00013
Ti1 -0.00006 0.00062 0.00122
Ti2 -0.00052 -0.00005 -0.00012
Ti3 0.00143 -0.00008 -0.00049
Ti4 -0.00001 -0.00077 0.00064
Ti5 -0.00067 -0.00017 -0.00132
Ti6 0.00189 -0.00039 0.00041
Cl1 -0.00057 0.00000 -0.00007
Cl2 0.00090 -0.00083 -0.00050
Cl3 -0.00033 0.00018 0.00015
Cl4 -0.00023 0.00077 0.00012
Cl5 -0.00416 -0.00094 -0.00093
Cl6 -0.00124 -0.00006 -0.00027
Cl7 0.00033 -0.00008 -0.00019
Cl8 0.00054 -0.00044 -0.00046
Cl9 -0.00039 -0.00176 -0.00082
Cl10 -0.00024 0.00050 0.00019
Cl11 -0.00004 0.00047 0.00040
Cl12 -0.00015 0.00042 -0.00022
Cl13 -0.00003 -0.00020 0.00037
Cl14 -0.00099 0.00025 -0.00069
Cl15 0.00010 0.00006 -0.00018
Cl16 0.00037 -0.00033 0.00029
Cl17 -0.00005 0.00189 0.00120
Cl18 -0.00256 0.00068 0.00009
Cl19 0.00984 -0.00458 -0.00819
Cl20 0.00328 0.00267 0.00091
Cl21 -0.00054 -0.00013 0.00054
Cl22 0.00078 0.00033 -0.00013
Cl23 0.00358 -0.00303 0.00311
Cl24 -0.00179 -0.00084 0.00049
Cl25 -0.00143 0.00035 -0.00080
Cl26 0.00039 -0.00023 0.00005
Cl27 -0.00022 -0.00110 -0.00010
Cl28 -0.00005 -0.00253 -0.00142
Cl29 -0.00052 -0.00092 -0.00006
Cl30 0.00032 0.00067 -0.00026
Cl31 0.00253 0.00064 0.00118
Cl32 0.00031 0.00029 0.00073
Cl33 0.00047 -0.00002 -0.00122
Cl34 -0.05700 0.04420 0.06832
Cl35 0.00037 0.00202 0.00137
Cl36 -0.00094 -0.00191 -0.00018
Br1 -0.00028 0.00006 -0.00056
Br2 -0.00008 -0.00026 -0.00019
Br3 0.00018 0.00029 0.00067
Br4 -0.00042 0.00052 0.00067
Br5 0.00010 0.00014 -0.00035
Br6 0.00159 -0.00021 -0.00031
Br7 0.00035 -0.00004 -0.00014
Br8 -0.00006 -0.00033 -0.00036

Cl34 moved by -0.01500 0.00000 0.00000; energy -82653.097842
Na1 0.00096 0.00028 -0.00129
Na2 -0.00011 -0.00004 -0.00040
Al1 0.00003 0.00237 -0.00094
Al2 0.00106 0.00023 0.00151
Al3 -0.00076 0.00108 0.00221
Al4 0.00124 0.00040 -0.00231
Al5 -0.04150 0.04108 0.06738
Al6 -0.00047 -0.00035 0.00037
Ti1 0.00059 0.00003 -0.00020
Ti2 0.00015 -0.00044 0.00068
Ti3 0.00173 0.00006 -0.00088
Ti4 0.00049 0.00137 -0.00086
Ti5 0.00053 0.00030 0.00130
Ti6 0.00219 -0.00059 0.00013
Cl1 -0.00023 0.00012 -0.00019
Cl2 0.00071 -0.00042 -0.00021
Cl3 -0.00025 0.00011 0.00002
Cl4 0.00004 0.00070 -0.00018
Cl5 0.00113 0.00005 -0.00032
Cl6 -0.00124 -0.00017 -0.00008
Cl7 0.00019 0.00054 -0.00070
Cl8 0.00051 -0.00041 -0.00039
Cl9 -0.00032 -0.00238 -0.00037
Cl10 -0.00033 0.00052 0.00025
Cl11 -0.00046 0.00045 0.00040
Cl12 0.00013 0.00026 0.00003
Cl13 -0.00041 0.00004 -0.00031
Cl14 -0.00116 0.00015 -0.00058
Cl15 0.00054 -0.00048 -0.00018
Cl16 0.00047 -0.00018 0.00025
Cl17 0.00042 0.00147 0.00193
Cl18 0.00259 -0.00188 -0.00107
Cl19 -0.00934 0.00555 0.00844
Cl20 -0.00260 -0.00218 -0.00100
Cl21 -0.00021 -0.00040 0.00005
Cl22 0.00054 -0.00073 0.00051
Cl23 -0.00255 0.00079 -0.00086
Cl24 -0.00148 -0.00047 0.00014
Cl25 -0.00145 0.00037 -0.00077
Cl26 -0.00014 -0.00009 -0.00060
Cl27 -0.00020 -0.00102 -0.00003
Cl28 0.00046 -0.00188 -0.00087
Cl29 -0.00071 -0.00076 0.00002
Cl30 0.00049 0.00076 -0.00009
Cl31 -0.00326 -0.00168 -0.00167
Cl32 -0.00126 -0.00065 -0.00014
Cl33 -0.00011 0.00054 -0.00004
Cl34 0.05627 -0.04426 -0.07098
Cl35 0.00039 0.00232 0.00161
Cl36 -0.00061 -0.00113 -0.00011
Br1 -0.00015 -0.00012 -0.00024
Br2 -0.00001 0.00003 -0.00016
Br3 -0.00023 0.00029 0.00068
Br4 -0.00042 0.00066 0.00067
Br5 0.00027 -0.00018 0.00015
Br6 -0.00204 0.00035 0.00068
Br7 -0.00003 -0.00005 -0.00015
Br8 -0.00016 -0.00038 -0.00029

Cl34 moved by -0.00051 0.01499 0.00000; energy -82653.097668
Na1 0.00021 0.00045 -0.00096
Na2 -0.00029 -0.00041 -0.00054
Al1 0.00103 0.00296 -0.00014
Al2 0.00100 -0.00167 0.00143
Al3 -0.00621 -0.00047 0.00065
Al4 0.00167 -0.00011 -0.00273
Al5 -0.04282 0.06582 0.08989
Al6 0.00057 -0.00019 0.00077
Ti1 0.00047 -0.00037 -0.00035
Ti2 -0.00016 -0.00096 0.00110
Ti3 0.00164 0.00025 -0.00112
Ti4 0.00001 0.00332 0.00025
Ti5 -0.00011 0.00191 -0.00149
Ti6 0.00204 -0.00075 -0.00025
Cl1 -0.00026 0.00038 -0.00023
Cl2 0.00066 -0.00027 -0.00027
Cl3 -0.00022 0.00006 -0.00006
Cl4 0.00086 0.00174 -0.00001
Cl5 -0.00205 -0.00280 -0.00122
Cl6 -0.00118 -0.00024 0.00004
Cl7 0.00003 0.00064 -0.00082
Cl8 0.00053 -0.00043 -0.00037
Cl9 -0.00051 -0.00255 -0.00077
Cl10 -0.00030 0.00050 0.00026
Cl11 -0.00038 0.00048 0.00040
Cl12 -0.00002 0.00010 0.00010
Cl13 -0.00044 0.00023 -0.00060
Cl14 -0.00120 0.00010 -0.00051
Cl15 0.00088 0.00047 -0.00276
Cl16 0.00035 0.00036 0.00042
Cl17 0.00031 0.00135 0.00174
Cl18 0.00356 0.00962 0.00719
Cl19 -0.00493 -0.00057 0.00414
Cl20 0.00270 0.00072 -0.00068
Cl21 -0.00055 -0.00003 0.00077
Cl22 0.00027 -0.00150 0.00071
Cl23 -0.00153 -0.00050 -0.00026
Cl24 -0.00158 0.00003 -0.00011
Cl25 -0.00139 0.00031 -0.00057
Cl26 0.00083 -0.00057 0.00030
Cl27 -0.00011 -0.00086 0.00010
Cl28 0.00022 -0.00180 -0.00081
Cl29 -0.00073 -0.00072 0.00006
Cl30 0.00040 0.00086 0.00005
Cl31 0.00214 -0.00010 0.00097
Cl32 -0.00082 -0.00138 0.00015
Cl33 -0.00012 0.00115 0.00036
Cl34 0.04681 -0.07826 -0.09644
Cl35 0.00029 0.00247 0.00167
Cl36 -0.00066 0.00044 -0.00040
Br1 -0.00015 -0.00012 -0.00023
Br2 0.00007 0.00026 -0.00014
Br3 -0.00001 0.00027 0.00068
Br4 -0.00030 0.00100 0.00064
Br5 0.00025 -0.00018 0.00000
Br6 -0.00090 0.00001 0.00032
Br7 0.00020 -0.00009 -0.00006
Br8 -0.00017 -0.00037 -0.00028

Cl34 moved by 0.00051 -0.01499 0.00000; energy -82653.097661
Na1 -0.00089 -0.00178 -0.00036
Na2 -0.00024 0.00063 -0.00031
Al1 0.00040 0.00105 -0.00009
Al2 0.00196 0.00316 0.00136
Al3 0.00530 0.00026 0.00051
Al4 0.00186 0.00169 -0.00126
Al5 0.04193 -0.06484 -0.08202
Al6 -0.00138 0.00236 -0.00027
Ti1 0.00006 0.00102 0.00138
Ti2 -0.00020 0.00049 -0.00054
Ti3 0.00152 -0.00027 -0.00025
Ti4 0.00047 -0.00271 -0.00051
Ti5 0.00001 -0.00181 0.00151
Ti6 0.00204 -0.00023 0.00079
Cl1 -0.00055 -0.00026 -0.00003
Cl2 0.00096 -0.00098 -0.00043
Cl3 -0.00036 0.00023 0.00022
Cl4 -0.00103 -0.00027 -0.00006
Cl5 -0.00099 0.00191 -0.00003
Cl6 -0.00129 0.00002 -0.00039
Cl7 0.00049 -0.00017 -0.00007
Cl8 0.00052 -0.00041 -0.00047
Cl9 -0.00021 -0.00158 -0.00042
Cl10 -0.00027 0.00052 0.00018
Cl11 -0.00012 0.00043 0.00039
Cl12 -0.00001 0.00058 -0.00029
Cl13 0.00000 -0.00039 0.00066
Cl14 -0.00096 0.00030 -0.00075
Cl15 -0.00024 -0.00083 0.00236
Cl16 0.00050 -0.00088 0.00011
Cl17 0.00006 0.00202 0.00139
Cl18 -0.00346 -0.01054 -0.00794
Cl19 0.00560 0.00137 -0.00405
Cl20 -0.00208 -0.00032 0.00055
Cl21 -0.00020 -0.00050 -0.00019
Cl22 0.00105 0.00111 -0.00032
Cl23 0.00249 -0.00166 0.00246
Cl24 -0.00169 -0.00135 0.00075
Cl25 -0.00150 0.00041 -0.00099
Cl26 -0.00056 0.00024 -0.00085
Cl27 -0.00031 -0.00125 -0.00023
Cl28 0.00018 -0.00263 -0.00148
Cl29 -0.00050 -0.00096 -0.00010
Cl30 0.00040 0.00057 -0.00040
Cl31 -0.00283 -0.00087 -0.00146
Cl32 -0.00010 0.00103 0.00045
Cl33 0.00048 -0.00066 -0.00165
Cl34 -0.04556 0.07840 0.09181
Cl35 0.00047 0.00187 0.00131
Cl36 -0.00088 -0.00356 0.00014
Br1 -0.00029 0.00006 -0.00057
Br2 -0.00016 -0.00049 -0.00021
Br3 -0.00004 0.00030 0.00067
Br4 -0.00054 0.00018 0.00071
Br5 0.00012 0.00014 -0.00020
Br6 0.00040 0.00016 0.00008
Br7 0.00012 0.00000 -0.00022
Br8 -0.00006 -0.00034 -0.00037

Cl34 moved by -0.00116 -0.00156 0.01487; energy -82653.097067
Na1 0.00044 -0.00012 -0.00085
Na2 -0.00020 -0.00006 -0.00043
Al1 0.00627 0.00575 -0.00384
Al2 0.00152 0.00034 0.00211
Al3 -0.00374 -0.00029 0.00270
Al4 0.00160 0.00023 -0.00257
Al5 -0.06533 0.08299 0.14477
Al6 -0.00022 0.00113 0.00154
Ti1 0.00072 -0.00028 -0.00111
Ti2 -0.00008 -0.00047 0.00097
Ti3 0.00152 0.00032 -0.00267
Ti4 0.00096 0.00155 -0.00274
Ti5 0.00002 -0.00075 -0.00011
Ti6 0.00223 -0.00075 -0.00068
Cl1 -0.00035 0.00013 -0.00032
Cl2 0.00086 -0.00061 -0.00079
Cl3 -0.00020 0.00000 -0.00004
Cl4 0.00044 0.00118 -0.00025
Cl5 -0.00536 -0.00150 0.01654
Cl6 -0.00099 -0.00061 0.00080
Cl7 0.00018 0.00027 -0.00073
Cl8 0.00072 -0.00007 0.00003
Cl9 -0.00134 -0.00291 -0.00069
Cl10 -0.00042 0.00055 0.00039
Cl11 -0.00052 0.00049 0.00042
Cl12 -0.00018 -0.00100 0.00150
Cl13 -0.00042 0.00012 -0.00048
Cl14 -0.00143 -0.00004 -0.00029
Cl15 0.00017 -0.00145 0.00186
Cl16 0.00046 -0.00016 -0.00006
Cl17 -0.00102 0.00190 0.00240
Cl18 0.00169 0.00464 0.00052
Cl19 -0.00563 0.00377 0.00166
Cl20 0.00033 -0.00063 -0.00183
Cl21 -0.00059 0.00006 0.00095
Cl22 0.00048 -0.00116 0.00226
Cl23 0.00175 -0.00226 0.00124
Cl24 -0.00164 -0.00041 0.00010
Cl25 -0.00135 0.00024 -0.00041
Cl26 0.00047 0.00005 -0.00062
Cl27 -0.00009 -0.00082 0.00017
Cl28 0.00028 -0.00186 -0.00088
Cl29 -0.00086 -0.00061 0.00013
Cl30 0.00043 0.00083 0.00005
Cl31 -0.00010 -0.00008 -0.00110
Cl32 0.00038 -0.00026 0.00061
Cl33 -0.00033 0.00110 0.00073
Cl34 0.07075 -0.08892 -0.16497
Cl35 0.00033 0.00235 0.00167
Cl36 -0.00070 -0.00194 0.00011
Br1 -0.00002 -0.00030 0.00010
Br2 0.00001 0.00015 -0.00015
Br3 -0.00009 0.00030 0.00068
Br4 -0.00038 0.00075 0.00065
Br5 0.00052 -0.00056 0.00089
Br6 -0.00151 0.00016 0.00036
Br7 -0.00029 -0.00005 -0.00010
Br8 -0.00029 -0.00045 -0.00019

Cl34 moved by 0.00116 0.00156 -0.01487; energy -82653.097119
Na1 -0.00112 -0.00121 -0.00046
Na2 -0.00032 0.00029 -0.00041
Al1 -0.00473 -0.00168 0.00359
Al2 0.00141 0.00110 0.00067
Al3 0.00289 0.00006 -0.00155
Al4 0.00191 0.00134 -0.00139
Al5 0.06206 -0.07687 -0.13400
Al6 -0.00055 0.00100 -0.00103
Ti1 -0.00020 0.00093 0.00213
Ti2 -0.00029 -0.00002 -0.00042
Ti3 0.00164 -0.00033 0.00131
Ti4 -0.00049 -0.00096 0.00254
Ti5 -0.00012 0.00091 0.00008
Ti6 0.00185 -0.00024 0.00122
Cl1 -0.00045 -0.00001 0.00006
Cl2 0.00075 -0.00063 0.00009
Cl3 -0.00039 0.00029 0.00021
Cl4 -0.00062 0.00030 0.00018
Cl5 0.00225 0.00061 -0.01724
Cl6 -0.00149 0.00039 -0.00114
Cl7 0.00033 0.00021 -0.00018
Cl8 0.00033 -0.00078 -0.00087
Cl9 0.00061 -0.00123 -0.00052
Cl10 -0.00015 0.00046 0.00005
Cl11 0.00002 0.00043 0.00038
Cl12 0.00014 0.00166 -0.00167
Cl13 -0.00002 -0.00028 0.00054
Cl14 -0.00072 0.00044 -0.00098
Cl15 0.00046 0.00108 -0.00226
Cl16 0.00039 -0.00034 0.00061
Cl17 0.00137 0.00146 0.00073
Cl18 -0.00165 -0.00577 -0.00149
Cl19 0.00628 -0.00289 -0.00162
Cl20 0.00024 0.00102 0.00172
Cl21 -0.00017 -0.00058 -0.00036
Cl22 0.00084 0.00078 -0.00195
Cl23 -0.00082 0.00009 0.00093
Cl24 -0.00163 -0.00090 0.00052
Cl25 -0.00154 0.00049 -0.00116
Cl26 -0.00021 -0.00037 0.00006
Cl27 -0.00034 -0.00130 -0.00030
Cl28 0.00013 -0.00256 -0.00142
Cl29 -0.00037 -0.00107 -0.00017
Cl30 0.00037 0.00060 -0.00041
Cl31 -0.00052 -0.00090 0.00066
Cl32 -0.00132 -0.00011 -0.00002
Cl33 0.00068 -0.00059 -0.00200
Cl34 -0.06707 0.08397 0.15732
Cl35 0.00044 0.00199 0.00131
Cl36 -0.00084 -0.00110 -0.00039
Br1 -0.00041 0.00023 -0.00089
Br2 -0.00010 -0.00038 -0.00020
Br3 0.00004 0.00028 0.00067
Br4 -0.00047 0.00044 0.00069
Br5 -0.00015 0.00053 -0.00109
Br6 0.00104 0.00000 0.00003
Br7 0.00062 -0.00004 -0.00019
Br8 0.00007 -0.00027 -0.00047

Cl35 moved by 0.01500 0.00000 0.00000; energy -82653.097677
Na1 -0.00033 -0.00046 -0.00078
Na2 0.00365 0.00098 0.00280
Al1 0.00115 0.00273 -0.00018
Al2 0.00497 -0.00265 0.00623
Al3 -0.00084 0.00016 0.00065
Al4 0.06054 -0.06639 -0.03275
Al5 0.00055 0.00081 0.00241
Al6 -0.00141 0.00107 -0.00069
Ti1 -0.00005 0.00023 0.00059
Ti2 -0.00021 -0.00037 0.00069
Ti3 0.00055 0.00092 -0.00036
Ti4 -0.00007 0.00056 -0.00018
Ti5 -0.00011 0.00019 0.00030
Ti6 -0.00009 -0.00380 0.00310
Cl1 -0.00236 0.00039 0.00006
Cl2 0.00093 -0.00057 -0.00021
Cl3 -0.00024 0.00008 -0.00010
Cl4 0.00036 0.00074 0.00001
Cl5 -0.00169 -0.00063 -0.00042
Cl6 -0.00112 -0.00034 0.00025
Cl7 0.00107 -0.00016 0.00037
Cl8 0.00037 -0.00071 -0.00065
Cl9 -0.00050 -0.00235 -0.00063
Cl10 0.00130 -0.00209 -0.00098
Cl11 -0.00003 0.00049 0.00039
Cl12 -0.00010 0.00015 -0.00001
Cl13 -0.00031 0.00002 -0.00017
Cl14 -0.00078 0.00040 -0.00086
Cl15 0.00035 -0.00025 -0.00027
Cl16 0.00018 -0.00015 -0.00100
Cl17 0.00011 0.00144 0.00153
Cl18 0.00003 -0.00077 -0.00047
Cl19 0.00023 0.00036 0.00007
Cl20 0.00037 0.00012 -0.00014
Cl21 -0.00031 -0.00034 0.00009
Cl22 0.00063 -0.00032 0.00018
Cl23 0.00059 -0.00113 0.00123
Cl24 0.00702 -0.00089 -0.01212
Cl25 0.00229 0.00213 -0.00213
Cl26 0.00024 -0.00029 -0.00016
Cl27 0.00110 -0.00043 -0.00194
Cl28 -0.00398 -0.00087 -0.00020
Cl29 -0.00064 0.00058 -0.00036
Cl30 0.00506 -0.00837 0.00043
Cl31 -0.00035 -0.00045 -0.00032
Cl32 -0.00048 -0.00025 0.00028
Cl33 0.00022 0.00022 -0.00070
Cl34 -0.00008 0.00023 -0.00080
Cl35 -0.07876 0.07888 0.03697
Cl36 -0.00026 -0.00068 -0.00031
Br1 0.00036 0.00050 0.00104
Br2 -0.00002 0.00002 -0.00021
Br3 0.00002 0.00030 0.00066
Br4 -0.00041 0.00068 0.00063
Br5 0.00031 -0.00005 0.00004
Br6 -0.00021 0.00008 0.00019
Br7 0.00037 -0.00003 -0.00016
Br8 0.00071 0.00030 -0.00098

Cl35 moved by -0.01500 0.00000 0.00000; energy -82653.097669
Na1 -0.00035 -0.00087 -0.00054
Na2 -0.00443 -0.00082 -0.00397
Al1 0.00032 0.00130 -0.00008
Al2 -0.00198 0.00411 -0.00345
Al3 -0.00004 -0.00040 0.00049
Al4 -0.05614 0.06506 0.02737
Al5 0.00001 -0.00021 0.00235
Al6 0.00062 0.00110 0.00122
Ti1 0.00059 0.00040 0.00042
Ti2 -0.00016 -0.00012 -0.00014
Ti3 0.00262 -0.00095 -0.00103
Ti4 0.00054 0.00006 -0.00005
Ti5 0.00003 -0.00005 -0.00030
Ti6 0.00417 0.00287 -0.00261
Cl1 0.00156 -0.00028 -0.00029
Cl2 0.00068 -0.00069 -0.00050
Cl3 -0.00035 0.00021 0.00027
Cl4 -0.00054 0.00072 -0.00007
Cl5 -0.00137 -0.00027 -0.00072
Cl6 -0.00136 0.00012 -0.00060
Cl7 -0.00056 0.00064 -0.00128
Cl8 0.00068 -0.00013 -0.00019
Cl9 -0.00022 -0.00179 -0.00056
Cl10 -0.00189 0.00317 0.00144
Cl11 -0.00048 0.00043 0.00041
Cl12 0.00007 0.00052 -0.00017
Cl13 -0.00013 -0.00018 0.00023
Cl14 -0.00139 -0.00001 -0.00040
Cl15 0.00029 -0.00017 -0.00010
Cl16 0.00066 -0.00036 0.00153
Cl17 0.00025 0.00193 0.00160
Cl18 0.00002 -0.00035 -0.00046
Cl19 0.00042 0.00050 0.00002
Cl20 0.00023 0.00029 0.00002
Cl21 -0.00044 -0.00018 0.00050
Cl22 0.00069 -0.00009 0.00020
Cl23 0.00034 -0.00104 0.00094
Cl24 -0.01012 -0.00046 0.01253
Cl25 -0.00531 -0.00147 0.00060
Cl26 0.00002 -0.00003 -0.00039
Cl27 -0.00154 -0.00169 0.00186
Cl28 0.00439 -0.00343 -0.00199
Cl29 -0.00057 -0.00228 0.00032
Cl30 -0.00425 0.00970 -0.00078
Cl31 -0.00029 -0.00052 -0.00017
Cl32 -0.00044 -0.00012 0.00032
Cl33 0.00014 0.00030 -0.00055
Cl34 -0.00006 0.00042 -0.00067
Cl35 0.07886 -0.07155 -0.03223
Cl36 -0.00129 -0.00236 0.00002
Br1 -0.00080 -0.00056 -0.00182
Br2 -0.00007 -0.00024 -0.00014
Br3 -0.00006 0.00028 0.00069
Br4 -0.00043 0.00051 0.00071
Br5 0.00006 0.00001 -0.00023
Br6 -0.00030 0.00008 0.00020
Br7 -0.00005 -0.00006 -0.00013
Br8 -0.00095 -0.00103 0.00033

Cl35 moved by -0.00051 0.01499 0.00000; energy -82653.097270
Na1 -0.00039 -0.00150 -0.00048
Na2 0.00152 0.00398 0.00321
Al1 0.00063 -0.00046 0.00012
Al2 -0.00043 0.00296 0.00054
Al3 -0.00037 -0.00021 -0.00006
Al4 -0.06410 0.11048 0.04561
Al5 0.00090 -0.00104 0.00230
Al6 -0.00015 0.00066 0.00138
Ti1 -0.00006 0.00188 -0.00068
Ti2 -0.00041 0.00061 -0.00043
Ti3 0.00284 -0.00184 -0.00124
Ti4 0.00041 -0.00034 0.00003
Ti5 -0.00003 -0.00040 -0.00032
Ti6 0.00163 0.00360 0.00135
Cl1 0.00061 -0.00053 -0.00143
Cl2 0.00082 -0.00071 -0.00062
Cl3 -0.00035 0.00016 0.00016
Cl4 0.00003 0.00050 0.00010
Cl5 -0.00138 0.00007 -0.00105
Cl6 -0.00142 0.00029 -0.00085
Cl7 -0.00023 0.00055 -0.00124
Cl8 0.00088 0.00022 0.00007
Cl9 -0.00024 -0.00119 -0.00048
Cl10 -0.00336 0.00488 0.00237
Cl11 0.00009 0.00041 0.00040
Cl12 -0.00017 0.00108 -0.00034
Cl13 0.00009 -0.00049 0.00071
Cl14 -0.00138 0.00000 -0.00039
Cl15 0.00029 -0.00015 -0.00007
Cl16 0.00063 -0.00058 0.00047
Cl17 -0.00005 0.00255 0.00167
Cl18 -0.00009 -0.00024 -0.00044
Cl19 -0.00002 0.00110 0.00015
Cl20 0.00021 0.00037 0.00024
Cl21 -0.00045 -0.00015 0.00055
Cl22 0.00078 0.00019 0.00020
Cl23 0.00046 -0.00074 0.00095
Cl24 -0.00310 -0.00334 0.00283
Cl25 -0.00096 -0.00021 -0.00043
Cl26 0.00023 0.00007 -0.00018
Cl27 -0.00084 -0.00258 -0.00105
Cl28 -0.00028 0.00781 0.01052
Cl29 0.00124 -0.00075 -0.00120
Cl30 -0.00742 0.00735 -0.00088
Cl31 -0.00033 -0.00045 -0.00023
Cl32 -0.00038 0.00009 0.00034
Cl33 0.00005 0.00037 -0.00030
Cl34 -0.00022 0.00062 -0.00053
Cl35 0.07590 -0.13128 -0.06326
Cl36 -0.00091 -0.00195 -0.00012
Br1 0.00053 -0.00071 0.00133
Br2 -0.00031 -0.00090 -0.00022
Br3 0.00009 0.00029 0.00067
Br4 -0.00055 0.00015 0.00066
Br5 0.00006 0.00006 -0.00034
Br6 -0.00026 0.00008 0.00021
Br7 0.00003 -0.00004 -0.00013
Br8 -0.00042 -0.00072 -0.00014

Cl35 moved by 0.00051 -0.01499 0.00000; energy -82653.097179
Na1 -0.00029 0.00017 -0.00084
Na2 -0.00205 -0.00370 -0.00406
Al1 0.00084 0.00447 -0.00037
Al2 0.00337 -0.00146 0.00221
Al3 -0.00051 -0.00005 0.00120
Al4 0.07250 -0.11394 -0.05301
Al5 -0.00034 0.00163 0.00247
Al6 -0.00063 0.00152 -0.00086
Ti1 0.00059 -0.00123 0.00168
Ti2 0.00005 -0.00110 0.00099
Ti3 0.00034 0.00181 -0.00014
Ti4 0.00006 0.00095 -0.00026
Ti5 -0.00006 0.00054 0.00033
Ti6 0.00240 -0.00465 -0.00075
Cl1 -0.00141 0.00063 0.00119
Cl2 0.00079 -0.00054 -0.00009
Cl3 -0.00024 0.00013 0.00001
Cl4 -0.00021 0.00098 -0.00016
Cl5 -0.00169 -0.00097 -0.00010
Cl6 -0.00106 -0.00051 0.00049
Cl7 0.00075 -0.00008 0.00034
Cl8 0.00017 -0.00106 -0.00090
Cl9 -0.00048 -0.00294 -0.00072
Cl10 0.00268 -0.00371 -0.00184
Cl11 -0.00059 0.00050 0.00039
Cl12 0.00014 -0.00039 0.00016
Cl13 -0.00053 0.00034 -0.00065
Cl14 -0.00079 0.00039 -0.00086
Cl15 0.00035 -0.00026 -0.00029
Cl16 0.00021 0.00007 0.00008
Cl17 0.00041 0.00082 0.00147
Cl18 0.00015 -0.00088 -0.00049
Cl19 0.00067 -0.00024 -0.00006
Cl20 0.00039 0.00004 -0.00036
Cl21 -0.00031 -0.00037 0.00004
Cl22 0.00054 -0.00059 0.00018
Cl23 0.00047 -0.00143 0.00122
Cl24 -0.00024 0.00204 -0.00212
Cl25 -0.00189 0.00095 -0.00115
Cl26 0.00004 -0.00039 -0.00037
Cl27 0.00044 0.00046 0.00089
Cl28 0.00069 -0.01237 -0.01304
Cl29 -0.00249 -0.00095 0.00117
Cl30 0.00836 -0.00599 0.00054
Cl31 -0.00031 -0.00052 -0.00026
Cl32 -0.00054 -0.00047 0.00026
Cl33 0.00030 0.00015 -0.00095
Cl34 0.00008 0.00002 -0.00094
Cl35 -0.07996 0.14070 0.06973
Cl36 -0.00064 -0.00111 -0.00017
Br1 -0.00096 0.00063 -0.00212
Br2 0.00021 0.00067 -0.00013
Br3 -0.00014 0.00028 0.00068
Br4 -0.00029 0.00104 0.00068
Br5 0.00032 -0.00010 0.00015
Br6 -0.00025 0.00008 0.00019
Br7 0.00030 -0.00005 -0.00015
Br8 0.00020 0.00001 -0.00052

Cl35 moved by -0.00116 -0.00156 0.01487; energy -82653.097878
Na1 -0.00042 -0.00089 -0.00035
Na2 0.00342 0.00273 0.00709
Al1 0.00081 0.00173 0.00079
Al2 0.00276 0.00237 -0.00172
Al3 -0.00040 -0.00107 0.00064
Al4 -0.02752 0.04400 0.03460
Al5 0.00074 -0.00045 0.00237
Al6 0.00023 0.00149 0.00028
Ti1 0.00003 0.00117 -0.00133
Ti2 -0.00039 -0.00007 -0.00115
Ti3 0.00211 -0.00062 -0.00049
Ti4 0.00023 0.00020 -0.00078
Ti5 -0.00012 -0.00002 -0.00091
Ti6 0.00498 0.00123 0.00013
Cl1 -0.00117 -0.00086 0.00334
Cl2 0.00077 -0.00072 -0.00024
Cl3 -0.00048 0.00038 0.00064
Cl4 -0.00006 0.00129 0.00008
Cl5 -0.00150 -0.00022 -0.00092
Cl6 -0.00136 0.00011 -0.00067
Cl7 0.00014 0.00004 -0.00070
Cl8 0.00061 -0.00030 -0.00033
Cl9 -0.00043 -0.00204 -0.00090
Cl10 -0.00144 0.00230 0.00081
Cl11 0.00000 0.00046 0.00046
Cl12 -0.00012 0.00054 -0.00040
Cl13 0.00008 -0.00043 0.00075
Cl14 -0.00114 0.00014 -0.00059
Cl15 0.00019 -0.00004 0.00018
Cl16 0.00011 -0.00010 0.00123
Cl17 0.00017 0.00172 0.00135
Cl18 0.00000 -0.00031 -0.00050
Cl19 0.00006 0.00085 0.00015
Cl20 0.00023 0.00042 0.00013
Cl21 -0.00053 -0.00008 0.00071
Cl22 0.00069 -0.00013 0.00022
Cl23 0.00033 -0.00129 0.00104
Cl24 -0.00991 0.00051 0.00610
Cl25 -0.00272 0.00040 -0.00177
Cl26 0.00020 0.00011 -0.00058
Cl27 -0.00247 -0.00201 0.00262
Cl28 -0.00019 0.00843 0.00305
Cl29 -0.00113 -0.00208 0.00048
Cl30 0.00338 -0.00272 -0.00285
Cl31 -0.00016 -0.00067 0.00018
Cl32 -0.00044 -0.00012 0.00035
Cl33 -0.00011 0.00058 0.00015
Cl34 -0.00018 0.00047 -0.00056
Cl35 0.03292 -0.05409 -0.05634
Cl36 -0.00140 -0.00214 -0.00006
Br1 0.00129 0.00010 0.00291
Br2 -0.00022 -0.00044 -0.00025
Br3 0.00009 0.00028 0.00070
Br4 -0.00042 0.00052 0.00078
Br5 0.00026 -0.00013 0.00014
Br6 -0.00020 0.00008 0.00021
Br7 0.00018 -0.00006 -0.00012
Br8 -0.00050 -0.00060 -0.00018

Cl35 moved by 0.00116 0.00156 -0.01487; energy -82653.097843
Na1 -0.00026 -0.00044 -0.00097
Na2 -0.00428 -0.00260 -0.00817
Al1 0.00068 0.00230 -0.00102
Al2 0.00018 -0.00089 0.00447
Al3 -0.00048 0.00082 0.00050
Al4 0.03140 -0.04312 -0.03807
Al5 -0.00019 0.00104 0.00238
Al6 -0.00101 0.00069 0.00022
Ti1 0.00050 -0.00050 0.00231
Ti2 0.00002 -0.00041 0.00170
Ti3 0.00107 0.00059 -0.00089
Ti4 0.00025 0.00042 0.00056
Ti5 0.00003 0.00016 0.00091
Ti6 -0.00086 -0.00217 0.00042
Cl1 0.00038 0.00100 -0.00370
Cl2 0.00084 -0.00053 -0.00046
Cl3 -0.00010 -0.00009 -0.00048
Cl4 -0.00012 0.00019 -0.00015
Cl5 -0.00156 -0.00068 -0.00023
Cl6 -0.00111 -0.00033 0.00031
Cl7 0.00038 0.00043 -0.00020
Cl8 0.00044 -0.00055 -0.00051
Cl9 -0.00029 -0.00210 -0.00030
Cl10 0.00084 -0.00125 -0.00037
Cl11 -0.00050 0.00046 0.00034
Cl12 0.00008 0.00013 0.00022
Cl13 -0.00052 0.00027 -0.00068
Cl14 -0.00102 0.00025 -0.00067
Cl15 0.00046 -0.00038 -0.00055
Cl16 0.00074 -0.00041 -0.00069
Cl17 0.00019 0.00164 0.00178
Cl18 0.00005 -0.00081 -0.00044
Cl19 0.00059 0.00001 -0.00006
Cl20 0.00036 -0.00001 -0.00024
Cl21 -0.00023 -0.00045 -0.00012
Cl22 0.00063 -0.00028 0.00016
Cl23 0.00059 -0.00089 0.00114
Cl24 0.00678 -0.00187 -0.00549
Cl25 -0.00017 0.00033 0.00019
Cl26 0.00007 -0.00043 0.00003
Cl27 0.00195 -0.00014 -0.00264
Cl28 0.00059 -0.01296 -0.00533
Cl29 -0.00010 0.00038 -0.00052
Cl30 -0.00261 0.00421 0.00248
Cl31 -0.00048 -0.00031 -0.00066
Cl32 -0.00048 -0.00025 0.00025
Cl33 0.00046 -0.00005 -0.00140
Cl34 0.00003 0.00017 -0.00091
Cl35 -0.03226 0.05926 0.05902
Cl36 -0.00015 -0.00091 -0.00023
Br1 -0.00167 -0.00014 -0.00360
Br2 0.00012 0.00021 -0.00011
Br3 -0.00014 0.00029 0.00065
Br4 -0.00043 0.00066 0.00056
Br5 0.00011 0.00009 -0.00034
Br6 -0.00032 0.00008 0.00019
Br7 0.00014 -0.00003 -0.00016
Br8 0.00027 -0.00012 -0.00047

Cl36 moved by 0.01500 0.00000 0.00000; energy -82653.097292
Na1 -0.00145 -0.00136 -0.00163
Na2 -0.00262 0.00091 0.00089
Al1 0.00125 0.00276 0.00008
Al2 0.01915 0.01161 0.00330
Al3 0.00019 -0.00101 0.00045
Al4 0.00016 -0.00048 0.00002
Al5 0.00034 -0.00038 0.00236
Al6 0.06531 -0.00224 0.00077
Ti1 0.00107 0.00032 0.00014
Ti2 -0.00094 -0.00004 -0.00039
Ti3 0.00133 -0.00014 -0.00159
Ti4 0.00051 0.00001 -0.00027
Ti5 -0.00105 0.00002 0.00000
Ti6 0.00169 -0.00034 0.00001
Cl1 0.01710 0.01078 -0.00129
Cl2 0.01335 -0.00517 -0.00741
Cl3 -0.00033 0.00023 0.00023
Cl4 -0.00022 0.00094 -0.00006
Cl5 -0.00170 -0.00048 -0.00053
Cl6 -0.00105 -0.00024 0.00034
Cl7 0.01202 -0.00391 0.00762
Cl8 0.00065 -0.00021 -0.00024
Cl9 0.00146 -0.00312 -0.00138
Cl10 -0.00023 0.00062 0.00034
Cl11 -0.00075 0.00043 0.00035
Cl12 -0.00007 0.00022 -0.00015
Cl13 0.00003 -0.00023 0.00057
Cl14 -0.00120 0.00015 -0.00049
Cl15 0.00022 -0.00006 0.00004
Cl16 -0.00208 0.00342 0.00227
Cl17 0.00018 0.00157 0.00154
Cl18 -0.00003 -0.00024 -0.00043
Cl19 0.00049 0.00053 0.00005
Cl20 0.00012 0.00067 -0.00001
Cl21 -0.00030 -0.00032 0.00018
Cl22 0.00069 -0.00008 0.00018
Cl23 0.00977 0.00853 0.00204
Cl24 -0.00243 0.00339 -0.00253
Cl25 -0.00127 0.00016 -0.00044
Cl26 0.00001 0.00023 -0.00026
Cl27 -0.00016 -0.00102 -0.00006
Cl28 0.00045 -0.00168 -0.00142
Cl29 -0.00048 -0.00090 -0.00007
Cl30 0.00042 0.00121 -0.00085
Cl31 -0.00004 -0.00062 0.00003
Cl32 -0.00040 -0.00003 0.00027
Cl33 -0.00008 0.00048 -0.00014
Cl34 -0.00024 0.00042 -0.00067
Cl35 0.00090 0.00205 0.00089
Cl36 -0.12991 -0.02755 -0.00299
Br1 -0.00021 -0.00008 -0.00030
Br2 -0.00007 -0.00023 -0.00016
Br3 0.00035 0.00027 0.00060
Br4 -0.00032 0.00051 0.00057
Br5 0.00017 0.00000 -0.00013
Br6 0.00033 0.00011 0.00020
Br7 -0.00002 -0.00005 -0.00015
Br8 -0.00014 -0.00040 -0.00027

Cl36 moved by -0.01500 0.00000 0.00000; energy -82653.097346
Na1 0.00076 0.00002 0.00030
Na2 0.00208 -0.00067 -0.00175
Al1 0.00022 0.00127 -0.00033
Al2 -0.01643 -0.01103 -0.00058
Al3 -0.00106 0.00075 0.00068
Al4 0.00330 0.00203 -0.00398
Al5 0.00021 0.00097 0.00240
Al6 -0.05984 0.00471 -0.00015
Ti1 -0.00052 0.00033 0.00086
Ti2 0.00057 -0.00044 0.00095
Ti3 0.00182 0.00013 0.00021
Ti4 -0.00003 0.00061 0.00004
Ti5 0.00096 0.00011 0.00002
Ti6 0.00239 -0.00064 0.00053
Cl1 -0.01825 -0.01093 0.00103
Cl2 -0.01151 0.00381 0.00656
Cl3 -0.00025 0.00006 -0.00007
Cl4 0.00004 0.00053 0.00000
Cl5 -0.00137 -0.00043 -0.00061
Cl6 -0.00142 0.00001 -0.00068
Cl7 -0.01130 0.00430 -0.00834
Cl8 0.00040 -0.00064 -0.00061
Cl9 -0.00224 -0.00099 0.00023
Cl10 -0.00034 0.00040 0.00010
Cl11 0.00024 0.00048 0.00045
Cl12 0.00004 0.00045 -0.00003
Cl13 -0.00047 0.00008 -0.00050
Cl14 -0.00096 0.00025 -0.00077
Cl15 0.00042 -0.00036 -0.00041
Cl16 0.00296 -0.00381 -0.00167
Cl17 0.00018 0.00180 0.00160
Cl18 0.00008 -0.00088 -0.00050
Cl19 0.00016 0.00032 0.00005
Cl20 0.00047 -0.00026 -0.00011
Cl21 -0.00045 -0.00020 0.00040
Cl22 0.00063 -0.00032 0.00020
Cl23 -0.00865 -0.01051 0.00014
Cl24 -0.00078 -0.00458 0.00308
Cl25 -0.00161 0.00056 -0.00111
Cl26 0.00025 -0.00055 -0.00029
Cl27 -0.00026 -0.00109 -0.00007
Cl28 -0.00003 -0.00274 -0.00087
Cl29 -0.00075 -0.00078 0.00003
Cl30 0.00039 0.00023 0.00049
Cl31 -0.00061 -0.00034 -0.00053
Cl32 -0.00053 -0.00034 0.00033
Cl33 0.00043 0.00005 -0.00110
Cl34 0.00010 0.00022 -0.00080
Cl35 -0.00012 0.00228 0.00209
Cl36 0.12213 0.02509 0.00261
Br1 -0.00022 0.00001 -0.00048
Br2 -0.00002 0.00000 -0.00019
Br3 -0.00040 0.00031 0.00075
Br4 -0.00053 0.00067 0.00078
Br5 0.00020 -0.00004 -0.00007
Br6 -0.00084 0.00005 0.00020
Br7 0.00034 -0.00005 -0.00014
Br8 -0.00009 -0.00031 -0.00038

Cl36 moved by -0.00051 0.01499 0.00000; energy -82653.097293
Na1 -0.00111 -0.00169 -0.00177
Na2 -0.00103 0.00041 0.00007
Al1 0.00170 0.00132 -0.00141
Al2 0.02530 0.08483 0.00981
Al3 -0.00010 -0.00219 0.00048
Al4 -0.00287 -0.00086 0.00096
Al5 0.00061 -0.00205 0.00233
Al6 -0.02207 0.01591 0.00095
Ti1 0.00017 0.00151 0.00091
Ti2 -0.00045 -0.00035 -0.00045
Ti3 0.00114 0.00027 -0.00156
Ti4 0.00046 -0.00040 -0.00042
Ti5 -0.00059 -0.00010 0.00081
Ti6 0.00210 -0.00060 0.00055
Cl1 0.00573 0.00161 -0.00058
Cl2 -0.00089 -0.00355 0.00005
Cl3 -0.00040 0.00035 0.00040
Cl4 -0.00014 0.00153 -0.00002
Cl5 -0.00196 0.00099 -0.00037
Cl6 -0.00104 -0.00043 0.00051
Cl7 -0.00009 -0.00293 -0.00057
Cl8 0.00064 -0.00022 -0.00023
Cl9 -0.00113 -0.00169 -0.00001
Cl10 -0.00016 0.00037 0.00020
Cl11 -0.00022 0.00040 0.00040
Cl12 -0.00010 0.00037 0.00034
Cl13 0.00004 -0.00015 0.00036
Cl14 -0.00118 0.00015 -0.00053
Cl15 0.00014 0.00011 0.00021
Cl16 0.00193 0.00962 0.00657
Cl17 -0.00002 0.00202 0.00183
Cl18 0.00034 0.00039 -0.00037
Cl19 0.00033 0.00078 0.00001
Cl20 0.00011 0.00094 0.00010
Cl21 -0.00023 -0.00047 -0.00003
Cl22 0.00076 0.00015 0.00017
Cl23 0.01325 0.00811 0.00197
Cl24 0.00281 0.01096 -0.00811
Cl25 -0.00146 0.00043 -0.00094
Cl26 -0.00002 0.00053 -0.00038
Cl27 -0.00024 -0.00114 -0.00016
Cl28 0.00101 -0.00167 -0.00111
Cl29 -0.00063 -0.00077 -0.00002
Cl30 0.00066 0.00177 -0.00152
Cl31 -0.00030 -0.00041 -0.00055
Cl32 -0.00037 0.00011 0.00025
Cl33 0.00043 -0.00020 -0.00121
Cl34 -0.00046 0.00234 -0.00100
Cl35 0.00120 0.00179 0.00092
Cl36 -0.02113 -0.12795 -0.00828
Br1 -0.00019 -0.00007 -0.00037
Br2 -0.00023 -0.00072 -0.00015
Br3 0.00004 0.00024 0.00059
Br4 -0.00038 0.00060 0.00073
Br5 0.00016 0.00000 -0.00013
Br6 0.00004 0.00006 0.00024
Br7 0.00002 -0.00003 -0.00014
Br8 -0.00009 -0.00037 -0.00032

Cl36 moved by 0.00051 -0.01499 0.00000; energy -82653.097310
Na1 0.00043 0.00037 0.00044
Na2 0.00051 -0.00021 -0.00091
Al1 -0.00021 0.00271 0.00115
Al2 -0.02538 -0.08907 -0.00768
Al3 -0.00079 0.00193 0.00066
Al4 0.00643 0.00244 -0.00496
Al5 -0.00005 0.00264 0.00243
Al6 0.02112 -0.01341 -0.00044
Ti1 0.00036 -0.00088 0.00009
Ti2 0.00009 -0.00015 0.00102
Ti3 0.00202 -0.00027 0.00019
Ti4 0.00001 0.00103 0.00020
Ti5 0.00051 0.00024 -0.00079
Ti6 0.00198 -0.00040 -0.00001
Cl1 -0.00658 -0.00150 0.00032
Cl2 0.00240 0.00235 -0.00072
Cl3 -0.00018 -0.00006 -0.00023
Cl4 -0.00004 -0.00005 -0.00004
Cl5 -0.00112 -0.00182 -0.00074
Cl6 -0.00143 0.00020 -0.00085
Cl7 0.00049 0.00345 -0.00040
Cl8 0.00040 -0.00062 -0.00062
Cl9 0.00039 -0.00245 -0.00117
Cl10 -0.00041 0.00064 0.00024
Cl11 -0.00029 0.00051 0.00040
Cl12 0.00007 0.00030 -0.00051
Cl13 -0.00049 0.00000 -0.00031
Cl14 -0.00098 0.00025 -0.00073
Cl15 0.00050 -0.00053 -0.00059
Cl16 -0.00111 -0.01032 -0.00618
Cl17 0.00038 0.00134 0.00131
Cl18 -0.00028 -0.00151 -0.00057
Cl19 0.00032 0.00008 0.00009
Cl20 0.00049 -0.00053 -0.00022
Cl21 -0.00053 -0.00005 0.00061
Cl22 0.00056 -0.00056 0.00021
Cl23 -0.01211 -0.01019 0.00021
Cl24 -0.00615 -0.01255 0.00894
Cl25 -0.00143 0.00029 -0.00063
Cl26 0.00028 -0.00085 -0.00017
Cl27 -0.00018 -0.00097 0.00004
Cl28 -0.00061 -0.00275 -0.00118
Cl29 -0.00061 -0.00090 -0.00002
Cl30 0.00015 -0.00035 0.00118
Cl31 -0.00035 -0.00056 0.00006
Cl32 -0.00055 -0.00049 0.00035
Cl33 -0.00008 0.00073 -0.00002
Cl34 0.00031 -0.00162 -0.00050
Cl35 -0.00045 0.00256 0.00207
Cl36 0.02290 0.13044 0.00860
Br1 -0.00024 0.00001 -0.00042
Br2 0.00014 0.00050 -0.00020
Br3 -0.00010 0.00033 0.00076
Br4 -0.00047 0.00060 0.00062
Br5 0.00021 -0.00004 -0.00007
Br6 -0.00056 0.00011 0.00016
Br7 0.00030 -0.00006 -0.00014
Br8 -0.00013 -0.00034 -0.00033

Cl36 moved by -0.00116 -0.00156 0.01487; energy -82653.098085
Na1 -0.00021 -0.00062 -0.00045
Na2 -0.00035 0.00052 -0.00008
Al1 0.00060 0.00187 0.00019
Al2 -0.00065 -0.00218 0.00951
Al3 -0.00050 -0.00002 0.00089
Al4 0.00434 0.00176 -0.00348
Al5 0.00030 0.00029 0.00232
Al6 -0.00421 0.00069 0.00869
Ti1 0.00045 0.00013 -0.00053
Ti2 -0.00003 -0.00068 0.00009
Ti3 0.00172 -0.00027 -0.00108
Ti4 0.00028 0.00027 -0.00048
Ti5 0.00018 0.00018 -0.00005
Ti6 0.00193 -0.00032 -0.00053
Cl1 -0.00173 -0.00064 -0.00191
Cl2 -0.00669 0.00178 0.00097
Cl3 -0.00036 0.00026 0.00031
Cl4 -0.00009 0.00066 -0.00018
Cl5 -0.00146 -0.00016 -0.00049
Cl6 -0.00124 -0.00011 -0.00015
Cl7 0.00753 -0.00135 0.00154
Cl8 0.00058 -0.00032 -0.00033
Cl9 -0.00095 -0.00173 -0.00041
Cl10 -0.00041 0.00068 0.00032
Cl11 -0.00035 0.00043 0.00044
Cl12 -0.00003 0.00041 -0.00017
Cl13 -0.00022 0.00000 -0.00007
Cl14 -0.00116 0.00016 -0.00055
Cl15 0.00024 -0.00008 0.00002
Cl16 0.00115 0.00591 0.00129
Cl17 0.00020 0.00168 0.00153
Cl18 0.00003 -0.00059 -0.00045
Cl19 0.00030 0.00042 0.00002
Cl20 0.00035 0.00016 -0.00017
Cl21 -0.00040 -0.00026 0.00037
Cl22 0.00066 -0.00021 0.00019
Cl23 -0.00116 -0.00251 -0.00061
Cl24 -0.00402 -0.00966 0.00421
Cl25 -0.00132 0.00013 -0.00033
Cl26 0.00012 -0.00021 -0.00040
Cl27 -0.00013 -0.00091 0.00011
Cl28 -0.00035 -0.00253 -0.00134
Cl29 -0.00064 -0.00086 0.00003
Cl30 0.00027 0.00015 0.00059
Cl31 -0.00039 -0.00048 -0.00028
Cl32 -0.00049 -0.00025 0.00030
Cl33 -0.00006 0.00061 0.00132
Cl34 -0.00006 -0.00015 -0.00050
Cl35 0.00010 0.00224 0.00168
Cl36 0.00908 0.00531 -0.02293
Br1 -0.00010 -0.00022 -0.00004
Br2 -0.00001 -0.00002 -0.00015
Br3 -0.00011 0.00028 0.00067
Br4 -0.00044 0.00078 0.00071
Br5 0.00025 -0.00008 0.00006
Br6 -0.00035 0.00011 0.00016
Br7 0.00014 -0.00005 -0.00013
Br8 -0.00024 -0.00044 -0.00023

Cl36 moved by 0.00116 0.00156 -0.01487; energy -82653.098082
Na1 -0.00047 -0.00071 -0.00088
Na2 -0.00018 -0.00030 -0.00076
Al1 0.00088 0.00216 -0.00046
Al2 0.00375 0.00437 -0.00671
Al3 -0.00039 -0.00024 0.00025
Al4 -0.00082 -0.00020 -0.00050
Al5 0.00026 0.00029 0.00245
Al6 0.00290 0.00160 -0.00812
Ti1 0.00008 0.00052 0.00153
Ti2 -0.00033 0.00019 0.00047
Ti3 0.00144 0.00026 -0.00030
Ti4 0.00019 0.00036 0.00026
Ti5 -0.00026 -0.00004 0.00006
Ti6 0.00215 -0.00067 0.00106
Cl1 0.00094 0.00075 0.00165
Cl2 0.00837 -0.00307 -0.00167
Cl3 -0.00022 0.00003 -0.00014
Cl4 -0.00008 0.00082 0.00011
Cl5 -0.00161 -0.00073 -0.00064
Cl6 -0.00123 -0.00012 -0.00019
Cl7 -0.00693 0.00179 -0.00242
Cl8 0.00047 -0.00052 -0.00052
Cl9 0.00021 -0.00240 -0.00077
Cl10 -0.00016 0.00034 0.00012
Cl11 -0.00015 0.00048 0.00035
Cl12 0.00000 0.00026 0.00000
Cl13 -0.00022 -0.00015 0.00013
Cl14 -0.00100 0.00023 -0.00071
Cl15 0.00041 -0.00034 -0.00039
Cl16 -0.00030 -0.00646 -0.00074
Cl17 0.00015 0.00169 0.00161
Cl18 0.00003 -0.00053 -0.00048
Cl19 0.00035 0.00044 0.00007
Cl20 0.00025 0.00025 0.00006
Cl21 -0.00035 -0.00027 0.00022
Cl22 0.00067 -0.00020 0.00019
Cl23 0.00209 0.00032 0.00279
Cl24 0.00075 0.00820 -0.00356
Cl25 -0.00157 0.00060 -0.00124
Cl26 0.00014 -0.00011 -0.00015
Cl27 -0.00029 -0.00121 -0.00024
Cl28 0.00076 -0.00189 -0.00095
Cl29 -0.00060 -0.00082 -0.00007
Cl30 0.00054 0.00128 -0.00094
Cl31 -0.00026 -0.00049 -0.00021
Cl32 -0.00044 -0.00013 0.00030
Cl33 0.00041 -0.00009 -0.00267
Cl34 -0.00009 0.00082 -0.00098
Cl35 0.00067 0.00211 0.00131
Cl36 -0.01040 -0.00896 0.02259
Br1 -0.00033 0.00016 -0.00074
Br2 -0.00009 -0.00020 -0.00020
Br3 0.00005 0.00030 0.00068
Br4 -0.00040 0.00041 0.00064
Br5 0.00013 0.00004 -0.00025
Br6 -0.00017 0.00005 0.00024
Br7 0.00018 -0.00005 -0.00015
Br8 0.00002 -0.00027 -0.00042

Br1 moved by 0.01500 0.00000 0.00000; energy -82653.097988
Na1 -0.00039 -0.00063 -0.00079
Na2 -0.00038 0.00010 -0.00065
Al1 0.00014 0.00259 -0.00107
Al2 0.00161 0.00073 0.00061
Al3 -0.00041 -0.00003 0.00033
Al4 0.00212 0.00017 -0.00250
Al5 0.00029 0.00037 0.00192
Al6 -0.00041 0.00089 -0.00038
Ti1 0.03484 -0.02887 0.04751
Ti2 -0.00042 0.00012 0.00010
Ti3 0.00175 0.00048 -0.00059
Ti4 0.00031 0.00128 -0.00004
Ti5 -0.00062 0.00015 0.00092
Ti6 0.00148 -0.00131 0.00039
Cl1 -0.00049 0.00005 0.00004
Cl2 0.00076 -0.00049 -0.00006
Cl3 -0.00033 0.00005 0.00000
Cl4 -0.00009 0.00070 0.00004
Cl5 -0.00157 -0.00067 -0.00018
Cl6 -0.00126 -0.00013 -0.00016
Cl7 0.00029 0.00020 -0.00017
Cl8 0.00041 -0.00054 -0.00052
Cl9 -0.00019 -0.00206 -0.00038
Cl10 0.00060 -0.00002 0.00062
Cl11 0.00309 -0.00305 0.00656
Cl12 0.00044 0.00010 0.00035
Cl13 -0.00013 -0.00021 0.00026
Cl14 0.00051 0.00105 -0.00056
Cl15 0.00043 -0.00045 -0.00045
Cl16 0.00034 -0.00019 0.00060
Cl17 0.00034 0.00151 0.00165
Cl18 0.00000 -0.00059 -0.00041
Cl19 0.00031 0.00041 0.00013
Cl20 0.00028 0.00019 0.00003
Cl21 0.00054 -0.00086 -0.00097
Cl22 0.00040 -0.00094 0.00008
Cl23 0.00049 -0.00099 0.00120
Cl24 -0.00168 -0.00076 0.00064
Cl25 -0.00145 0.00040 -0.00083
Cl26 0.00015 -0.00021 -0.00016
Cl27 0.00116 0.00011 0.00037
Cl28 0.00022 -0.00204 -0.00097
Cl29 -0.00071 -0.00072 -0.00005
Cl30 0.00034 0.00089 -0.00015
Cl31 -0.00044 -0.00029 -0.00045
Cl32 -0.00047 -0.00023 0.00030
Cl33 -0.00331 0.00465 0.00094
Cl34 -0.00014 0.00039 -0.00054
Cl35 0.00096 0.00292 0.00309
Cl36 -0.00077 -0.00150 -0.00003
Br1 -0.03651 0.02986 -0.05334
Br2 -0.00302 -0.00296 -0.00316
Br3 0.00015 0.00026 0.00066
Br4 -0.00052 0.00041 0.00080
Br5 0.00030 -0.00025 0.00005
Br6 0.00020 0.00005 0.00012
Br7 0.00007 -0.00006 -0.00017
Br8 0.00026 -0.00005 -0.00058

Br1 moved by -0.01500 0.00000 0.00000; energy -82653.097992
Na1 -0.00029 -0.00069 -0.00053
Na2 -0.00014 0.00013 -0.00019
Al1 0.00135 0.00143 0.00083
Al2 0.00133 0.00074 0.00218
Al3 -0.00047 -0.00022 0.00081
Al4 0.00138 0.00142 -0.00147
Al5 0.00026 0.00022 0.00285
Al6 -0.00038 0.00129 0.00089
Ti1 -0.03481 0.02926 -0.04609
Ti2 0.00006 -0.00061 0.00047
Ti3 0.00145 -0.00048 -0.00081
Ti4 0.00017 -0.00067 -0.00018
Ti5 0.00054 -0.00002 -0.00092
Ti6 0.00262 0.00034 0.00016
Cl1 -0.00031 0.00007 -0.00030
Cl2 0.00085 -0.00077 -0.00065
Cl3 -0.00025 0.00024 0.00017
Cl4 -0.00009 0.00077 -0.00011
Cl5 -0.00150 -0.00023 -0.00096
Cl6 -0.00121 -0.00009 -0.00018
Cl7 0.00022 0.00027 -0.00073
Cl8 0.00063 -0.00031 -0.00032
Cl9 -0.00053 -0.00208 -0.00082
Cl10 -0.00121 0.00107 -0.00020
Cl11 -0.00353 0.00386 -0.00558
Cl12 -0.00048 0.00057 -0.00053
Cl13 -0.00032 0.00006 -0.00020
Cl14 -0.00263 -0.00062 -0.00069
Cl15 0.00022 0.00003 0.00008
Cl16 0.00051 -0.00032 -0.00006
Cl17 0.00002 0.00186 0.00149
Cl18 0.00005 -0.00053 -0.00052
Cl19 0.00034 0.00045 -0.00004
Cl20 0.00032 0.00021 -0.00014
Cl21 -0.00133 0.00036 0.00160
Cl22 0.00092 0.00053 0.00029
Cl23 0.00043 -0.00118 0.00098
Cl24 -0.00159 -0.00055 -0.00001
Cl25 -0.00144 0.00033 -0.00073
Cl26 0.00011 -0.00011 -0.00039
Cl27 -0.00165 -0.00228 -0.00051
Cl28 0.00019 -0.00238 -0.00133
Cl29 -0.00052 -0.00096 0.00001
Cl30 0.00047 0.00054 -0.00020
Cl31 -0.00021 -0.00068 -0.00003
Cl32 -0.00045 -0.00014 0.00029
Cl33 0.00368 -0.00412 -0.00224
Cl34 0.00000 0.00026 -0.00093
Cl35 -0.00020 0.00140 -0.00014
Cl36 -0.00078 -0.00155 -0.00026
Br1 0.03654 -0.02965 0.05206
Br2 0.00294 0.00278 0.00278
Br3 -0.00020 0.00031 0.00069
Br4 -0.00032 0.00078 0.00054
Br5 0.00007 0.00021 -0.00025
Br6 -0.00072 0.00011 0.00028
Br7 0.00025 -0.00003 -0.00012
Br8 -0.00049 -0.00067 -0.00007

Br1 moved by -0.00051 0.01499 0.00000; energy -82653.097776
Na1 -0.00034 -0.00075 -0.00039
Na2 0.00000 0.00018 0.00001
Al1 0.00100 0.00166 0.00062
Al2 0.00122 0.00078 0.00279
Al3 -0.00046 -0.00030 0.00096
Al4 0.00088 0.00223 -0.00093
Al5 0.00023 0.00021 0.00299
Al6 -0.00028 0.00139 0.00130
Ti1 -0.02876 0.05914 -0.07024
Ti2 0.00007 -0.00111 0.00054
Ti3 0.00145 -0.00130 -0.00056
Ti4 -0.00009 -0.00199 -0.00032
Ti5 0.00029 0.00019 -0.00102
Ti6 0.00279 0.00024 -0.00053
Cl1 -0.00023 0.00007 -0.00044
Cl2 0.00084 -0.00083 -0.00083
Cl3 -0.00027 0.00035 0.00032
Cl4 -0.00009 0.00081 -0.00016
Cl5 -0.00147 -0.00021 -0.00103
Cl6 -0.00148 0.00019 -0.00070
Cl7 0.00017 0.00030 -0.00090
Cl8 0.00088 0.00008 -0.00001
Cl9 -0.00045 -0.00207 -0.00083
Cl10 -0.00097 0.00101 0.00013
Cl11 -0.00679 -0.00050 0.00114
Cl12 -0.00005 0.00207 -0.00187
Cl13 -0.00040 0.00018 -0.00040
Cl14 0.00038 0.00111 -0.00107
Cl15 0.00007 0.00042 0.00046
Cl16 0.00059 -0.00043 -0.00033
Cl17 0.00010 0.00182 0.00146
Cl18 0.00005 -0.00053 -0.00054
Cl19 0.00036 0.00045 -0.00008
Cl20 0.00032 0.00023 -0.00019
Cl21 -0.00081 0.00012 0.00127
Cl22 0.00094 0.00378 0.00162
Cl23 0.00041 -0.00125 0.00090
Cl24 -0.00147 -0.00045 -0.00032
Cl25 -0.00139 0.00017 -0.00046
Cl26 0.00008 -0.00006 -0.00047
Cl27 0.00010 -0.00092 -0.00016
Cl28 0.00016 -0.00257 -0.00153
Cl29 -0.00076 -0.00082 0.00012
Cl30 0.00063 0.00027 -0.00027
Cl31 -0.00010 -0.00076 0.00003
Cl32 -0.00046 -0.00022 0.00032
Cl33 0.00464 -0.00626 -0.00344
Cl34 0.00002 0.00023 -0.00101
Cl35 0.00089 0.00149 0.00153
Cl36 -0.00082 -0.00157 -0.00035
Br1 0.03032 -0.06399 0.07716
Br2 -0.00073 0.00684 -0.00524
Br3 -0.00024 0.00027 0.00073
Br4 -0.00034 0.00100 0.00064
Br5 0.00000 0.00030 -0.00046
Br6 -0.00064 0.00005 0.00013
Br7 0.00043 -0.00005 -0.00011
Br8 -0.00051 -0.00074 -0.00003

Br1 moved by 0.00051 -0.01499 0.00000; energy -82653.097775
Na1 -0.00034 -0.00058 -0.00093
Na2 -0.00053 0.00005 -0.00086
Al1 0.00049 0.00237 -0.00085
Al2 0.00173 0.00069 -0.00001
Al3 -0.00042 0.00005 0.00018
Al4 0.00263 -0.00066 -0.00308
Al5 0.00033 0.00038 0.00177
Al6 -0.00050 0.00079 -0.00079
Ti1 0.03018 -0.05885 0.07349
Ti2 -0.00043 0.00062 0.00003
Ti3 0.00171 0.00127 -0.00081
Ti4 0.00055 0.00258 0.00010
Ti5 -0.00037 -0.00005 0.00102
Ti6 0.00129 -0.00125 0.00105
Cl1 -0.00057 0.00005 0.00018
Cl2 0.00077 -0.00043 0.00012
Cl3 -0.00031 -0.00005 -0.00016
Cl4 -0.00008 0.00067 0.00009
Cl5 -0.00159 -0.00069 -0.00012
Cl6 -0.00099 -0.00041 0.00035
Cl7 0.00035 0.00016 0.00000
Cl8 0.00017 -0.00092 -0.00083
Cl9 -0.00027 -0.00208 -0.00037
Cl10 0.00038 0.00002 0.00030
Cl11 0.00627 0.00142 -0.00038
Cl12 0.00002 -0.00134 0.00162
Cl13 -0.00005 -0.00033 0.00045
Cl14 -0.00250 -0.00070 -0.00019
Cl15 0.00057 -0.00083 -0.00083
Cl16 0.00025 -0.00008 0.00087
Cl17 0.00025 0.00155 0.00167
Cl18 0.00000 -0.00059 -0.00040
Cl19 0.00029 0.00040 0.00017
Cl20 0.00027 0.00018 0.00007
Cl21 0.00005 -0.00064 -0.00067
Cl22 0.00038 -0.00404 -0.00117
Cl23 0.00052 -0.00093 0.00127
Cl24 -0.00180 -0.00087 0.00096
Cl25 -0.00149 0.00055 -0.00110
Cl26 0.00018 -0.00025 -0.00008
Cl27 -0.00052 -0.00118 0.00005
Cl28 0.00026 -0.00184 -0.00076
Cl29 -0.00047 -0.00085 -0.00016
Cl30 0.00018 0.00117 -0.00007
Cl31 -0.00055 -0.00022 -0.00051
Cl32 -0.00046 -0.00016 0.00028
Cl33 -0.00433 0.00682 0.00216
Cl34 -0.00017 0.00041 -0.00046
Cl35 -0.00013 0.00285 0.00146
Cl36 -0.00073 -0.00148 0.00006
Br1 -0.03162 0.06420 -0.08033
Br2 0.00067 -0.00723 0.00509
Br3 0.00019 0.00030 0.00062
Br4 -0.00050 0.00020 0.00070
Br5 0.00037 -0.00034 0.00026
Br6 0.00012 0.00012 0.00026
Br7 -0.00010 -0.00004 -0.00017
Br8 0.00028 0.00003 -0.00062

Br1 moved by -0.00116 -0.00156 0.01487; energy -82653.097123
Na1 -0.00037 -0.00054 -0.00116
Na2 -0.00059 0.00005 -0.00111
Al1 -0.00004 0.00293 -0.00191
Al2 0.00186 0.00082 -0.00095
Al3 -0.00040 0.00012 -0.00020
Al4 0.00260 -0.00083 -0.00385
Al5 0.00033 0.00041 0.00113
Al6 -0.00065 0.00063 -0.00164
Ti1 0.04791 -0.07644 0.13987
Ti2 -0.00054 0.00115 -0.00009
Ti3 0.00154 0.00232 -0.00059
Ti4 0.00036 0.00302 0.00051
Ti5 -0.00087 -0.00013 0.00152
Ti6 0.00132 -0.00188 0.00123
Cl1 -0.00067 0.00002 0.00037
Cl2 0.00078 -0.00032 0.00047
Cl3 -0.00038 -0.00018 -0.00028
Cl4 -0.00008 0.00064 0.00019
Cl5 -0.00164 -0.00094 0.00035
Cl6 -0.00092 -0.00056 0.00057
Cl7 0.00044 0.00010 0.00034
Cl8 0.00000 -0.00127 -0.00108
Cl9 -0.00011 -0.00204 -0.00008
Cl10 0.00081 -0.00043 0.00010
Cl11 0.01081 0.00209 -0.00262
Cl12 0.00044 -0.00186 0.00228
Cl13 0.00005 -0.00045 0.00067
Cl14 -0.00196 -0.00044 -0.00011
Cl15 0.00064 -0.00094 -0.00098
Cl16 0.00017 -0.00014 0.00123
Cl17 0.00037 0.00138 0.00179
Cl18 -0.00001 -0.00061 -0.00032
Cl19 0.00027 0.00039 0.00029
Cl20 0.00024 0.00019 0.00020
Cl21 -0.00049 -0.00045 -0.00057
Cl22 0.00008 -0.00101 0.00069
Cl23 0.00056 -0.00082 0.00143
Cl24 -0.00184 -0.00107 0.00126
Cl25 -0.00153 0.00060 -0.00121
Cl26 0.00021 -0.00032 0.00010
Cl27 0.00005 -0.00067 0.00024
Cl28 0.00032 -0.00173 -0.00056
Cl29 -0.00058 -0.00077 -0.00018
Cl30 0.00028 0.00115 0.00006
Cl31 -0.00060 -0.00018 -0.00051
Cl32 -0.00039 -0.00001 0.00023
Cl33 -0.00161 0.00257 0.00927
Cl34 -0.00023 0.00049 -0.00023
Cl35 0.00167 0.00391 0.00485
Cl36 -0.00068 -0.00149 0.00023
Br1 -0.05440 0.08292 -0.14971
Br2 -0.00368 -0.00924 -0.00226
Br3 0.00024 0.00028 0.00061
Br4 -0.00054 -0.00008 0.00071
Br5 0.00033 -0.00045 0.00011
Br6 0.00040 0.00005 0.00015
Br7 0.00005 -0.00009 -0.00019
Br8 0.00053 0.00012 -0.00073

Br1 moved by 0.00116 0.00156 -0.01487; energy -82653.097166
Na1 -0.00031 -0.00079 -0.00016
Na2 0.00006 0.00017 0.00027
Al1 0.00153 0.00109 0.00167
Al2 0.00108 0.00064 0.00374
Al3 -0.00047 -0.00036 0.00134
Al4 0.00091 0.00243 -0.00013
Al5 0.00023 0.00019 0.00364
Al6 -0.00014 0.00153 0.00215
Ti1 -0.04407 0.07245 -0.13253
Ti2 0.00017 -0.00163 0.00065
Ti3 0.00162 -0.00235 -0.00081
Ti4 0.00013 -0.00233 -0.00075
Ti5 0.00078 0.00029 -0.00145
Ti6 0.00276 0.00088 -0.00073
Cl1 -0.00013 0.00011 -0.00063
Cl2 0.00083 -0.00093 -0.00118
Cl3 -0.00020 0.00047 0.00045
Cl4 -0.00010 0.00083 -0.00026
Cl5 -0.00143 0.00004 -0.00150
Cl6 -0.00155 0.00033 -0.00091
Cl7 0.00008 0.00037 -0.00124
Cl8 0.00105 0.00043 0.00024
Cl9 -0.00061 -0.00210 -0.00112
Cl10 -0.00140 0.00147 0.00035
Cl11 -0.01120 -0.00110 0.00330
Cl12 -0.00047 0.00262 -0.00253
Cl13 -0.00049 0.00030 -0.00062
Cl14 -0.00022 0.00083 -0.00114
Cl15 0.00001 0.00051 0.00060
Cl16 0.00068 -0.00037 -0.00070
Cl17 -0.00002 0.00199 0.00135
Cl18 0.00006 -0.00051 -0.00061
Cl19 0.00038 0.00047 -0.00020
Cl20 0.00036 0.00021 -0.00033
Cl21 -0.00026 -0.00009 0.00112
Cl22 0.00123 0.00055 -0.00031
Cl23 0.00036 -0.00135 0.00074
Cl24 -0.00143 -0.00024 -0.00063
Cl25 -0.00135 0.00011 -0.00034
Cl26 0.00005 0.00000 -0.00065
Cl27 -0.00045 -0.00142 -0.00035
Cl28 0.00009 -0.00270 -0.00174
Cl29 -0.00066 -0.00090 0.00015
Cl30 0.00052 0.00028 -0.00041
Cl31 -0.00005 -0.00078 0.00001
Cl32 -0.00053 -0.00038 0.00037
Cl33 0.00196 -0.00205 -0.01029
Cl34 0.00009 0.00015 -0.00125
Cl35 -0.00096 0.00037 -0.00197
Cl36 -0.00086 -0.00156 -0.00052
Br1 0.05068 -0.07842 0.14272
Br2 0.00351 0.00894 0.00182
Br3 -0.00029 0.00029 0.00074
Br4 -0.00031 0.00127 0.00063
Br5 0.00005 0.00041 -0.00029
Br6 -0.00091 0.00011 0.00024
Br7 0.00026 0.00000 -0.00010
Br8 -0.00075 -0.00083 0.00008

Br2 moved by 0.01500 0.00000 0.00000; energy -82653.097976
Na1 -0.00036 -0.00075 -0.00067
Na2 -0.00024 0.00020 -0.00040
Al1 0.00088 0.00172 -0.00003
Al2 0.00140 0.00128 0.00156
Al3 -0.00043 -0.00021 0.00062
Al4 0.00146 0.00131 -0.00212
Al5 0.00031 0.00003 0.00233
Al6 -0.00041 0.00109 0.00010
Ti1 0.03303 0.05502 0.00320
Ti2 0.00007 -0.00086 -0.00014
Ti3 0.00129 -0.00060 -0.00060
Ti4 0.00053 -0.00162 0.00003
Ti5 -0.00041 -0.00043 -0.00015
Ti6 0.00179 -0.00042 -0.00001
Cl1 -0.00037 -0.00001 -0.00017
Cl2 0.00082 -0.00067 -0.00031
Cl3 0.00173 0.00138 -0.00008
Cl4 -0.00009 0.00075 -0.00007
Cl5 -0.00153 -0.00039 -0.00062
Cl6 -0.00127 -0.00003 -0.00029
Cl7 0.00028 0.00019 -0.00040
Cl8 0.00064 -0.00018 -0.00025
Cl9 -0.00037 -0.00201 -0.00060
Cl10 -0.00035 0.00060 0.00024
Cl11 0.00307 0.00700 0.00064
Cl12 -0.00010 0.00049 -0.00020
Cl13 -0.00031 0.00001 -0.00012
Cl14 -0.00083 0.00036 -0.00081
Cl15 0.00023 0.00029 0.00011
Cl16 0.00056 -0.00060 0.00009
Cl17 0.00014 0.00181 0.00161
Cl18 0.00005 -0.00046 -0.00046
Cl19 0.00031 0.00048 0.00006
Cl20 0.00029 0.00026 -0.00007
Cl21 -0.00042 -0.00011 0.00039
Cl22 0.00094 0.00069 0.00017
Cl23 0.00047 -0.00106 0.00112
Cl24 -0.00161 -0.00072 0.00028
Cl25 -0.00139 0.00025 -0.00058
Cl26 0.00012 -0.00012 -0.00029
Cl27 0.00041 -0.00102 0.00026
Cl28 0.00024 -0.00230 -0.00115
Cl29 -0.00063 -0.00095 -0.00016
Cl30 0.00055 0.00053 0.00005
Cl31 -0.00034 -0.00048 -0.00019
Cl32 -0.00035 0.00019 0.00029
Cl33 -0.00291 -0.00041 0.00391
Cl34 -0.00010 0.00044 -0.00067
Cl35 0.00041 0.00192 0.00130
Cl36 -0.00080 -0.00171 -0.00012
Br1 -0.00319 -0.00086 -0.00433
Br2 -0.03819 -0.05978 -0.00163
Br3 0.00161 0.00001 0.00145
Br4 0.00219 0.00071 -0.00069
Br5 -0.00005 0.00036 -0.00059
Br6 0.00000 0.00012 0.00023
Br7 -0.00013 0.00006 -0.00014
Br8 0.00128 -0.00080 -0.00096

Br2 moved by -0.01500 0.00000 0.00000; energy -82653.097975
Na1 -0.00032 -0.00058 -0.00066
Na2 -0.00029 0.00002 -0.00045
Al1 0.00059 0.00231 -0.00022
Al2 0.00154 0.00019 0.00122
Al3 -0.00045 -0.00004 0.00052
Al4 0.00206 0.00025 -0.00187
Al5 0.00025 0.00057 0.00243
Al6 -0.00038 0.00109 0.00041
Ti1 -0.03302 -0.05398 -0.00218
Ti2 -0.00042 0.00038 0.00072
Ti3 0.00187 0.00060 -0.00077
Ti4 -0.00007 0.00227 -0.00026
Ti5 0.00033 0.00058 0.00016
Ti6 0.00232 -0.00055 0.00054
Cl1 -0.00043 0.00013 -0.00009
Cl2 0.00079 -0.00058 -0.00040
Cl3 -0.00241 -0.00115 0.00026
Cl4 -0.00009 0.00072 0.00000
Cl5 -0.00153 -0.00051 -0.00052
Cl6 -0.00120 -0.00019 -0.00005
Cl7 0.00024 0.00027 -0.00050
Cl8 0.00040 -0.00067 -0.00060
Cl9 -0.00035 -0.00213 -0.00059
Cl10 -0.00022 0.00042 0.00020
Cl11 -0.00349 -0.00588 0.00017
Cl12 0.00007 0.00018 0.00002
Cl13 -0.00014 -0.00017 0.00018
Cl14 -0.00133 0.00004 -0.00045
Cl15 0.00043 -0.00072 -0.00049
Cl16 0.00029 0.00009 0.00045
Cl17 0.00022 0.00156 0.00153
Cl18 0.00000 -0.00066 -0.00048
Cl19 0.00034 0.00038 0.00004
Cl20 0.00031 0.00015 -0.00005
Cl21 -0.00033 -0.00041 0.00019
Cl22 0.00038 -0.00111 0.00021
Cl23 0.00046 -0.00111 0.00106
Cl24 -0.00166 -0.00059 0.00035
Cl25 -0.00150 0.00047 -0.00098
Cl26 0.00014 -0.00020 -0.00026
Cl27 -0.00086 -0.00109 -0.00041
Cl28 0.00017 -0.00212 -0.00114
Cl29 -0.00061 -0.00072 0.00013
Cl30 0.00026 0.00091 -0.00041
Cl31 -0.00030 -0.00049 -0.00030
Cl32 -0.00057 -0.00058 0.00031
Cl33 0.00327 0.00090 -0.00517
Cl34 -0.00004 0.00021 -0.00080
Cl35 0.00036 0.00243 0.00169
Cl36 -0.00075 -0.00134 -0.00016
Br1 0.00277 0.00074 0.00356
Br2 0.03862 0.05909 0.00117
Br3 -0.00164 0.00055 -0.00007
Br4 -0.00314 0.00049 0.00209
Br5 0.00043 -0.00040 0.00041
Br6 -0.00051 0.00004 0.00017
Br7 0.00045 -0.00015 -0.00015
Br8 -0.00147 0.00006 0.00028

Br2 moved by -0.00051 0.01499 0.00000; energy -82653.096841
Na1 -0.00038 -0.00095 -0.00066
Na2 -0.00016 0.00043 -0.00039
Al1 0.00129 0.00106 0.00034
Al2 0.00119 0.00266 0.00204
Al3 -0.00051 -0.00052 0.00067
Al4 0.00091 0.00236 -0.00236
Al5 0.00045 -0.00065 0.00209
Al6 -0.00049 0.00124 -0.00019
Ti1 0.05489 0.17842 0.00771
Ti2 -0.00079 0.00109 0.00208
Ti3 0.00069 -0.00189 -0.00030
Ti4 0.00048 -0.00388 0.00017
Ti5 -0.00086 -0.00155 -0.00076
Ti6 0.00229 0.00199 -0.00055
Cl1 -0.00025 -0.00022 -0.00029
Cl2 0.00089 -0.00077 -0.00018
Cl3 0.00227 0.00094 -0.00105
Cl4 -0.00006 0.00085 -0.00011
Cl5 -0.00155 -0.00023 -0.00075
Cl6 -0.00137 0.00016 -0.00059
Cl7 0.00033 0.00008 -0.00031
Cl8 0.00091 0.00033 0.00011
Cl9 -0.00042 -0.00191 -0.00066
Cl10 -0.00046 0.00075 0.00030
Cl11 0.01239 -0.00248 0.00029
Cl12 -0.00035 0.00082 -0.00052
Cl13 -0.00047 0.00033 -0.00068
Cl14 -0.00029 0.00072 -0.00122
Cl15 0.00005 0.00244 0.00018
Cl16 0.00081 -0.00129 -0.00053
Cl17 0.00000 0.00209 0.00163
Cl18 0.00016 -0.00020 -0.00040
Cl19 0.00023 0.00062 0.00009
Cl20 0.00029 0.00040 -0.00005
Cl21 -0.00053 0.00008 0.00079
Cl22 0.00144 0.00243 0.00013
Cl23 0.00047 -0.00108 0.00118
Cl24 -0.00157 -0.00085 0.00016
Cl25 -0.00115 -0.00005 -0.00001
Cl26 0.00010 -0.00001 -0.00030
Cl27 -0.00026 -0.00189 -0.00073
Cl28 0.00029 -0.00248 -0.00115
Cl29 -0.00054 -0.00107 0.00005
Cl30 0.00071 0.00021 0.00038
Cl31 -0.00036 -0.00056 -0.00004
Cl32 -0.00012 0.00101 0.00028
Cl33 -0.00407 0.00522 0.00907
Cl34 -0.00021 0.00069 -0.00044
Cl35 0.00051 0.00140 0.00110
Cl36 -0.00089 -0.00213 -0.00013
Br1 -0.00301 0.00698 -0.00900
Br2 -0.06025 -0.19343 -0.00864
Br3 -0.00095 0.00027 0.00065
Br4 -0.00065 -0.00060 0.00113
Br5 -0.00016 0.00385 -0.00008
Br6 0.00034 0.00006 0.00019
Br7 -0.00018 -0.00004 -0.00013
Br8 -0.00120 -0.00127 0.00038

Br2 moved by 0.00051 -0.01499 0.00000; energy -82653.096894
Na1 -0.00030 -0.00038 -0.00066
Na2 -0.00037 -0.00021 -0.00046
Al1 0.00019 0.00297 -0.00058
Al2 0.00175 -0.00116 0.00076
Al3 -0.00037 0.00027 0.00047
Al4 0.00260 -0.00078 -0.00163
Al5 0.00011 0.00124 0.00266
Al6 -0.00030 0.00094 0.00069
Ti1 -0.05021 -0.16750 -0.00606
Ti2 0.00042 -0.00166 -0.00155
Ti3 0.00246 0.00187 -0.00106
Ti4 0.00000 0.00449 -0.00039
Ti5 0.00076 0.00169 0.00077
Ti6 0.00179 -0.00301 0.00106
Cl1 -0.00055 0.00034 0.00003
Cl2 0.00072 -0.00049 -0.00053
Cl3 -0.00292 -0.00065 0.00125
Cl4 -0.00012 0.00063 0.00005
Cl5 -0.00152 -0.00067 -0.00039
Cl6 -0.00110 -0.00039 0.00024
Cl7 0.00019 0.00039 -0.00059
Cl8 0.00013 -0.00118 -0.00095
Cl9 -0.00030 -0.00223 -0.00054
Cl10 -0.00010 0.00026 0.00014
Cl11 -0.01273 0.00324 0.00050
Cl12 0.00032 -0.00015 0.00034
Cl13 0.00003 -0.00048 0.00074
Cl14 -0.00187 -0.00032 -0.00005
Cl15 0.00058 -0.00296 -0.00050
Cl16 0.00004 0.00077 0.00105
Cl17 0.00036 0.00128 0.00150
Cl18 -0.00011 -0.00092 -0.00053
Cl19 0.00042 0.00024 0.00001
Cl20 0.00030 0.00001 -0.00006
Cl21 -0.00023 -0.00061 -0.00020
Cl22 -0.00012 -0.00285 0.00025
Cl23 0.00046 -0.00110 0.00099
Cl24 -0.00169 -0.00046 0.00046
Cl25 -0.00173 0.00077 -0.00155
Cl26 0.00016 -0.00031 -0.00025
Cl27 -0.00014 -0.00020 0.00062
Cl28 0.00012 -0.00194 -0.00114
Cl29 -0.00070 -0.00060 -0.00008
Cl30 0.00010 0.00122 -0.00072
Cl31 -0.00028 -0.00041 -0.00045
Cl32 -0.00080 -0.00139 0.00032
Cl33 0.00435 -0.00464 -0.01017
Cl34 0.00007 -0.00005 -0.00103
Cl35 0.00025 0.00294 0.00188
Cl36 -0.00066 -0.00092 -0.00016
Br1 0.00252 -0.00694 0.00805
Br2 0.05599 0.18322 0.00771
Br3 0.00091 0.00031 0.00071
Br4 -0.00015 0.00184 0.00019
Br5 0.00053 -0.00404 -0.00018
Br6 -0.00085 0.00010 0.00021
Br7 0.00051 -0.00005 -0.00016
Br8 0.00097 0.00056 -0.00104

Br2 moved by -0.00116 -0.00156 0.01487; energy -82653.098144
Na1 -0.00034 -0.00065 -0.00069
Na2 -0.00025 0.00011 -0.00052
Al1 0.00067 0.00211 -0.00026
Al2 0.00164 0.00031 0.00101
Al3 -0.00043 -0.00002 0.00049
Al4 0.00184 0.00078 -0.00227
Al5 0.00027 0.00038 0.00236
Al6 -0.00040 0.00097 0.00009
Ti1 -0.00510 -0.01449 0.01511
Ti2 -0.00088 0.00001 0.00059
Ti3 0.00170 0.00022 -0.00076
Ti4 0.00028 0.00067 -0.00072
Ti5 0.00002 0.00017 0.00016
Ti6 0.00245 -0.00071 0.00005
Cl1 -0.00049 0.00011 -0.00008
Cl2 0.00076 -0.00057 -0.00030
Cl3 -0.00068 -0.00025 -0.00017
Cl4 -0.00009 0.00070 -0.00001
Cl5 -0.00154 -0.00049 -0.00052
Cl6 -0.00121 -0.00015 -0.00010
Cl7 0.00027 0.00023 -0.00038
Cl8 0.00047 -0.00051 -0.00049
Cl9 -0.00034 -0.00207 -0.00056
Cl10 -0.00029 0.00050 0.00021
Cl11 -0.00123 0.00020 0.00010
Cl12 0.00004 0.00028 -0.00001
Cl13 -0.00006 -0.00014 0.00014
Cl14 -0.00118 0.00014 -0.00055
Cl15 0.00025 -0.00100 0.00041
Cl16 0.00019 0.00016 0.00188
Cl17 0.00019 0.00165 0.00157
Cl18 0.00001 -0.00059 -0.00047
Cl19 0.00033 0.00041 0.00005
Cl20 0.00029 0.00018 -0.00005
Cl21 -0.00035 -0.00031 0.00021
Cl22 0.00058 -0.00050 0.00018
Cl23 0.00048 -0.00104 0.00111
Cl24 -0.00168 -0.00072 0.00060
Cl25 -0.00143 0.00036 -0.00070
Cl26 0.00014 -0.00019 -0.00023
Cl27 -0.00019 -0.00105 0.00011
Cl28 0.00022 -0.00219 -0.00109
Cl29 -0.00093 -0.00072 -0.00005
Cl30 0.00039 0.00074 -0.00013
Cl31 -0.00032 -0.00047 -0.00030
Cl32 -0.00048 -0.00026 0.00030
Cl33 0.00333 0.00394 -0.00397
Cl34 -0.00007 0.00030 -0.00075
Cl35 0.00033 0.00223 0.00147
Cl36 -0.00075 -0.00141 -0.00012
Br1 -0.00262 -0.00585 -0.00199
Br2 0.00794 0.01664 -0.01367
Br3 0.00105 0.00007 0.00107
Br4 -0.00195 0.00106 0.00165
Br5 0.00029 0.00085 0.00074
Br6 -0.00029 0.00006 0.00019
Br7 0.00017 -0.00005 -0.00012
Br8 -0.00113 -0.00017 0.00017

Br2 moved by 0.00116 0.00156 -0.01487; energy -82653.098150
Na1 -0.00034 -0.00068 -0.00063
Na2 -0.00028 0.00011 -0.00033
Al1 0.00081 0.00193 0.00001
Al2 0.00131 0.00115 0.00177
Al3 -0.00044 -0.00023 0.00065
Al4 0.00168 0.00078 -0.00172
Al5 0.00028 0.00022 0.00240
Al6 -0.00038 0.00120 0.00042
Ti1 0.00528 0.01403 -0.01400
Ti2 0.00052 -0.00052 -0.00006
Ti3 0.00146 -0.00022 -0.00061
Ti4 0.00018 -0.00001 0.00049
Ti5 -0.00010 -0.00001 -0.00014
Ti6 0.00163 -0.00030 0.00049
Cl1 -0.00032 0.00002 -0.00018
Cl2 0.00085 -0.00068 -0.00041
Cl3 0.00009 0.00055 0.00034
Cl4 -0.00009 0.00078 -0.00006
Cl5 -0.00153 -0.00042 -0.00062
Cl6 -0.00126 -0.00008 -0.00024
Cl7 0.00025 0.00024 -0.00052
Cl8 0.00057 -0.00034 -0.00036
Cl9 -0.00038 -0.00207 -0.00063
Cl10 -0.00028 0.00052 0.00023
Cl11 0.00064 0.00073 0.00070
Cl12 -0.00007 0.00039 -0.00016
Cl13 -0.00038 -0.00002 -0.00007
Cl14 -0.00098 0.00026 -0.00071
Cl15 0.00040 0.00054 -0.00077
Cl16 0.00065 -0.00066 -0.00124
Cl17 0.00017 0.00172 0.00156
Cl18 0.00005 -0.00053 -0.00046
Cl19 0.00032 0.00044 0.00004
Cl20 0.00031 0.00023 -0.00007
Cl21 -0.00040 -0.00021 0.00038
Cl22 0.00074 0.00008 0.00020
Cl23 0.00045 -0.00114 0.00107
Cl24 -0.00159 -0.00059 0.00004
Cl25 -0.00146 0.00036 -0.00087
Cl26 0.00012 -0.00013 -0.00032
Cl27 -0.00024 -0.00106 -0.00024
Cl28 0.00019 -0.00222 -0.00120
Cl29 -0.00031 -0.00095 0.00001
Cl30 0.00042 0.00069 -0.00023
Cl31 -0.00032 -0.00050 -0.00019
Cl32 -0.00044 -0.00012 0.00030
Cl33 -0.00296 -0.00336 0.00269
Cl34 -0.00007 0.00034 -0.00072
Cl35 0.00043 0.00212 0.00152
Cl36 -0.00080 -0.00163 -0.00017
Br1 0.00221 0.00591 0.00123
Br2 -0.00763 -0.01594 0.01312
Br3 -0.00108 0.00049 0.00029
Br4 0.00107 0.00016 -0.00030
Br5 0.00008 -0.00091 -0.00093
Br6 -0.00023 0.00010 0.00020
Br7 0.00016 -0.00005 -0.00016
Br8 0.00093 -0.00055 -0.00083

Br3 moved by 0.01500 0.00000 0.00000; energy -82653.096655
Na1 -0.00007 -0.00069 -0.00065
Na2 0.00040 0.00019 -0.00042
Al1 0.00051 0.00202 -0.00028
Al2 -0.00003 0.00079 0.00136
Al3 -0.00084 -0.00176 0.00232
Al4 0.00103 0.00042 -0.00245
Al5 -0.00081 0.00015 0.00230
Al6 -0.00126 0.00158 0.00115
Ti1 -0.00211 0.00138 0.00063
Ti2 0.20122 0.00483 -0.00275
Ti3 0.00230 0.00039 -0.00033
Ti4 -0.00215 -0.00045 -0.00089
Ti5 0.00127 -0.00029 0.00006
Ti6 0.00470 0.00019 0.00119
Cl1 0.00032 0.00005 0.00012
Cl2 0.00129 -0.00110 -0.00121
Cl3 0.00321 -0.00609 -0.01110
Cl4 -0.00053 0.00111 -0.00172
Cl5 -0.00139 -0.00044 -0.00054
Cl6 -0.00131 -0.00003 -0.00034
Cl7 0.00028 0.00021 -0.00076
Cl8 0.00017 -0.00077 -0.00074
Cl9 -0.00030 -0.00205 -0.00050
Cl10 -0.00029 0.00048 0.00017
Cl11 0.00117 -0.00035 0.00119
Cl12 0.00005 0.00032 -0.00003
Cl13 0.00386 -0.00622 0.01091
Cl14 -0.00138 0.00011 -0.00045
Cl15 0.00220 0.00134 0.00008
Cl16 0.00235 -0.00097 -0.00099
Cl17 0.00022 0.00169 0.00163
Cl18 0.00059 -0.00021 -0.00045
Cl19 0.00074 0.00024 0.00022
Cl20 -0.00014 0.00103 -0.00088
Cl21 -0.00044 0.00015 0.00033
Cl22 0.00097 0.00044 0.00018
Cl23 0.00051 -0.00141 0.00094
Cl24 -0.00140 -0.00061 0.00031
Cl25 -0.00157 0.00039 -0.00094
Cl26 0.00005 0.00016 -0.00071
Cl27 -0.00075 -0.00175 -0.00086
Cl28 0.00049 -0.00194 -0.00067
Cl29 -0.00110 -0.00038 -0.00016
Cl30 0.00059 0.00068 -0.00003
Cl31 -0.00045 -0.00006 -0.00038
Cl32 -0.00065 -0.00051 0.00030
Cl33 0.00083 -0.00008 -0.00135
Cl34 0.00014 0.00035 -0.00078
Cl35 0.00042 0.00229 0.00163
Cl36 -0.00039 -0.00143 -0.00019
Br1 -0.00004 -0.00024 -0.00015
Br2 0.00154 -0.00097 0.00091
Br3 -0.21672 -0.00492 0.00460
Br4 0.00325 0.01294 0.00024
Br5 0.00060 -0.00038 0.00053
Br6 -0.00110 0.00010 0.00019
Br7 0.00149 0.00116 0.00019
Br8 -0.00166 -0.00108 -0.00003

Br3 moved by -0.01500 0.00000 0.00000; energy -82653.096720
Na1 -0.00060 -0.00064 -0.00067
Na2 -0.00092 0.00004 -0.00042
Al1 0.00097 0.00202 0.00003
Al2 0.00297 0.00066 0.00139
Al3 -0.00006 0.00149 -0.00117
Al4 0.00249 0.00115 -0.00154
Al5 0.00136 0.00045 0.00246
Al6 0.00045 0.00060 -0.00062
Ti1 0.00257 -0.00078 0.00039
Ti2 -0.18855 -0.00501 0.00306
Ti3 0.00086 -0.00041 -0.00104
Ti4 0.00254 0.00111 0.00071
Ti5 -0.00134 0.00043 -0.00005
Ti6 -0.00057 -0.00117 -0.00066
Cl1 -0.00113 0.00007 -0.00037
Cl2 0.00033 -0.00017 0.00047
Cl3 -0.00379 0.00627 0.01107
Cl4 0.00037 0.00038 0.00162
Cl5 -0.00167 -0.00046 -0.00060
Cl6 -0.00116 -0.00020 0.00000
Cl7 0.00024 0.00026 -0.00014
Cl8 0.00087 -0.00008 -0.00011
Cl9 -0.00042 -0.00209 -0.00069
Cl10 -0.00029 0.00054 0.00027
Cl11 -0.00162 0.00125 -0.00040
Cl12 -0.00008 0.00036 -0.00015
Cl13 -0.00429 0.00596 -0.01066
Cl14 -0.00077 0.00030 -0.00081
Cl15 -0.00163 -0.00185 -0.00049
Cl16 -0.00157 0.00050 0.00160
Cl17 0.00014 0.00168 0.00150
Cl18 -0.00052 -0.00091 -0.00048
Cl19 -0.00008 0.00061 -0.00013
Cl20 0.00075 -0.00061 0.00074
Cl21 -0.00032 -0.00067 0.00026
Cl22 0.00035 -0.00085 0.00020
Cl23 0.00042 -0.00077 0.00124
Cl24 -0.00186 -0.00070 0.00033
Cl25 -0.00132 0.00033 -0.00061
Cl26 0.00021 -0.00048 0.00015
Cl27 0.00032 -0.00038 0.00072
Cl28 -0.00008 -0.00248 -0.00162
Cl29 -0.00015 -0.00128 0.00012
Cl30 0.00022 0.00075 -0.00032
Cl31 -0.00020 -0.00090 -0.00011
Cl32 -0.00027 0.00013 0.00030
Cl33 -0.00048 0.00060 0.00011
Cl34 -0.00027 0.00030 -0.00068
Cl35 0.00034 0.00205 0.00136
Cl36 -0.00114 -0.00160 -0.00010
Br1 -0.00039 0.00018 -0.00065
Br2 -0.00171 0.00080 -0.00131
Br3 0.20383 0.00518 -0.00300
Br4 -0.00410 -0.01154 0.00110
Br5 -0.00023 0.00034 -0.00073
Br6 0.00058 0.00006 0.00020
Br7 -0.00110 -0.00122 -0.00044
Br8 0.00141 0.00037 -0.00059

Br3 moved by -0.00051 0.01499 0.00000; energy -82653.098116
Na1 -0.00034 -0.00068 -0.00065
Na2 -0.00028 0.00011 -0.00044
Al1 0.00073 0.00201 -0.00013
Al2 0.00135 0.00093 0.00157
Al3 -0.00060 0.00022 0.00065
Al4 0.00174 0.00077 -0.00196
Al5 0.00032 0.00032 0.00239
Al6 -0.00027 0.00116 0.00015
Ti1 0.00040 0.00097 0.00018
Ti2 -0.00455 0.01381 -0.00011
Ti3 0.00161 -0.00005 -0.00075
Ti4 -0.00029 0.00157 0.00113
Ti5 -0.00010 -0.00011 0.00001
Ti6 0.00189 -0.00055 0.00040
Cl1 -0.00037 0.00003 -0.00017
Cl2 0.00072 0.00086 0.00082
Cl3 -0.00293 -0.00064 -0.00096
Cl4 -0.00013 0.00053 -0.00024
Cl5 -0.00154 -0.00045 -0.00058
Cl6 -0.00123 -0.00012 -0.00015
Cl7 0.00025 0.00022 -0.00042
Cl8 0.00055 -0.00042 -0.00043
Cl9 -0.00036 -0.00207 -0.00060
Cl10 -0.00031 0.00053 0.00023
Cl11 -0.00081 0.00229 -0.00057
Cl12 -0.00001 0.00034 -0.00009
Cl13 -0.00301 -0.00100 0.00125
Cl14 -0.00109 0.00022 -0.00061
Cl15 0.00106 0.00008 -0.00063
Cl16 0.00002 -0.00027 0.00047
Cl17 0.00018 0.00168 0.00157
Cl18 0.00002 -0.00062 -0.00044
Cl19 0.00031 0.00042 0.00005
Cl20 0.00034 0.00115 -0.00100
Cl21 -0.00039 -0.00029 0.00033
Cl22 0.00073 -0.00019 0.00014
Cl23 0.00046 -0.00092 0.00116
Cl24 -0.00162 -0.00065 0.00027
Cl25 -0.00145 0.00038 -0.00083
Cl26 0.00014 -0.00020 -0.00033
Cl27 -0.00025 -0.00105 -0.00003
Cl28 0.00022 -0.00221 -0.00113
Cl29 -0.00057 -0.00088 -0.00004
Cl30 0.00040 0.00072 -0.00018
Cl31 -0.00034 -0.00051 -0.00029
Cl32 -0.00037 -0.00014 0.00030
Cl33 0.00027 0.00022 -0.00058
Cl34 -0.00008 0.00031 -0.00073
Cl35 0.00039 0.00217 0.00149
Cl36 -0.00080 -0.00157 -0.00016
Br1 -0.00025 -0.00004 -0.00041
Br2 -0.00037 -0.00010 -0.00045
Br3 0.00271 -0.01996 -0.00067
Br4 0.00656 -0.00151 0.00061
Br5 0.00016 -0.00008 -0.00011
Br6 -0.00021 0.00005 0.00020
Br7 0.00139 0.00347 0.00201
Br8 -0.00009 -0.00031 -0.00055

Br3 moved by 0.00051 -0.01499 0.00000; energy -82653.098108
Na1 -0.00034 -0.00064 -0.00068
Na2 -0.00026 0.00011 -0.00041
Al1 0.00075 0.00202 -0.00012
Al2 0.00160 0.00053 0.00120
Al3 -0.00029 -0.00045 0.00049
Al4 0.00179 0.00080 -0.00203
Al5 0.00024 0.00028 0.00237
Al6 -0.00052 0.00101 0.00036
Ti1 0.00013 -0.00033 0.00081
Ti2 0.00291 -0.01431 0.00071
Ti3 0.00154 0.00003 -0.00063
Ti4 0.00075 -0.00096 -0.00137
Ti5 0.00001 0.00025 0.00000
Ti6 0.00218 -0.00044 0.00013
Cl1 -0.00044 0.00009 -0.00009
Cl2 0.00089 -0.00204 -0.00148
Cl3 0.00237 0.00097 0.00116
Cl4 -0.00005 0.00095 0.00017
Cl5 -0.00153 -0.00045 -0.00057
Cl6 -0.00124 -0.00011 -0.00019
Cl7 0.00027 0.00025 -0.00048
Cl8 0.00050 -0.00043 -0.00041
Cl9 -0.00036 -0.00207 -0.00060
Cl10 -0.00027 0.00049 0.00021
Cl11 0.00029 -0.00128 0.00131
Cl12 -0.00002 0.00034 -0.00009
Cl13 0.00259 0.00089 -0.00124
Cl14 -0.00106 0.00018 -0.00065
Cl15 -0.00044 -0.00052 0.00026
Cl16 0.00082 -0.00024 0.00008
Cl17 0.00018 0.00168 0.00157
Cl18 0.00003 -0.00051 -0.00050
Cl19 0.00034 0.00044 0.00004
Cl20 0.00027 -0.00080 0.00091
Cl21 -0.00036 -0.00023 0.00026
Cl22 0.00059 -0.00022 0.00023
Cl23 0.00047 -0.00125 0.00102
Cl24 -0.00165 -0.00066 0.00037
Cl25 -0.00143 0.00034 -0.00073
Cl26 0.00013 -0.00012 -0.00022
Cl27 -0.00017 -0.00106 -0.00010
Cl28 0.00019 -0.00221 -0.00116
Cl29 -0.00066 -0.00080 0.00000
Cl30 0.00040 0.00071 -0.00017
Cl31 -0.00030 -0.00046 -0.00020
Cl32 -0.00055 -0.00023 0.00030
Cl33 0.00008 0.00030 -0.00067
Cl34 -0.00006 0.00034 -0.00074
Cl35 0.00037 0.00217 0.00150
Cl36 -0.00074 -0.00148 -0.00013
Br1 -0.00019 -0.00002 -0.00038
Br2 0.00028 -0.00011 0.00010
Br3 -0.00160 0.02048 0.00208
Br4 -0.00726 0.00272 0.00073
Br5 0.00021 0.00004 -0.00009
Br6 -0.00030 0.00011 0.00019
Br7 -0.00108 -0.00371 -0.00238
Br8 -0.00013 -0.00040 -0.00010

Br3 moved by -0.00116 -0.00156 0.01487; energy -82653.098112
Na1 -0.00039 -0.00065 -0.00071
Na2 -0.00036 0.00008 -0.00057
Al1 0.00077 0.00200 -0.00017
Al2 0.00138 0.00097 0.00173
Al3 -0.00018 0.00011 0.00048
Al4 0.00180 0.00082 -0.00208
Al5 0.00036 0.00032 0.00233
Al6 -0.00017 0.00107 -0.00008
Ti1 0.00027 -0.00068 0.00072
Ti2 -0.02039 -0.00262 0.01511
Ti3 0.00153 -0.00001 -0.00075
Ti4 0.00032 0.00080 0.00021
Ti5 -0.00017 0.00015 0.00012
Ti6 0.00241 0.00005 -0.00017
Cl1 -0.00035 0.00001 -0.00022
Cl2 0.00059 0.00037 0.00057
Cl3 -0.00477 -0.00081 -0.00125
Cl4 -0.00034 0.00032 0.00427
Cl5 -0.00155 -0.00046 -0.00055
Cl6 -0.00122 -0.00013 -0.00013
Cl7 0.00026 0.00020 -0.00034
Cl8 0.00055 -0.00042 -0.00042
Cl9 -0.00036 -0.00206 -0.00058
Cl10 -0.00028 0.00050 0.00022
Cl11 0.00025 -0.00049 0.00090
Cl12 -0.00002 0.00033 -0.00008
Cl13 0.00470 0.00200 -0.00359
Cl14 -0.00107 0.00021 -0.00063
Cl15 0.00005 -0.00048 -0.00032
Cl16 -0.00031 -0.00005 0.00054
Cl17 0.00017 0.00170 0.00158
Cl18 -0.00003 -0.00055 -0.00051
Cl19 0.00028 0.00047 0.00003
Cl20 0.00037 -0.00062 0.00070
Cl21 -0.00034 -0.00033 0.00024
Cl22 0.00068 -0.00023 0.00017
Cl23 0.00045 -0.00098 0.00117
Cl24 -0.00163 -0.00068 0.00029
Cl25 -0.00136 0.00020 -0.00049
Cl26 0.00016 -0.00024 -0.00014
Cl27 -0.00017 -0.00113 -0.00023
Cl28 0.00020 -0.00222 -0.00116
Cl29 -0.00070 -0.00075 0.00004
Cl30 0.00040 0.00070 -0.00016
Cl31 -0.00033 -0.00049 -0.00026
Cl32 -0.00046 -0.00019 0.00031
Cl33 0.00010 0.00032 -0.00054
Cl34 -0.00009 0.00032 -0.00072
Cl35 0.00037 0.00216 0.00151
Cl36 -0.00088 -0.00162 -0.00016
Br1 -0.00024 0.00004 -0.00047
Br2 0.00060 -0.00004 0.00021
Br3 0.02107 0.00163 -0.01938
Br4 -0.00158 -0.00022 0.00034
Br5 0.00009 -0.00004 -0.00020
Br6 -0.00018 0.00008 0.00021
Br7 0.00027 0.00171 0.00078
Br8 -0.00064 -0.00047 0.00226

Br3 moved by 0.00116 0.00156 -0.01487; energy -82653.098095
Na1 -0.00029 -0.00067 -0.00061
Na2 -0.00017 0.00014 -0.00027
Al1 0.00071 0.00203 -0.00008
Al2 0.00157 0.00050 0.00105
Al3 -0.00070 -0.00036 0.00066
Al4 0.00172 0.00075 -0.00191
Al5 0.00020 0.00028 0.00243
Al6 -0.00062 0.00110 0.00058
Ti1 0.00026 0.00132 0.00029
Ti2 0.01888 0.00209 -0.01434
Ti3 0.00162 0.00000 -0.00063
Ti4 0.00015 -0.00016 -0.00040
Ti5 0.00008 -0.00001 -0.00011
Ti6 0.00166 -0.00105 0.00069
Cl1 -0.00045 0.00011 -0.00004
Cl2 0.00101 -0.00159 -0.00126
Cl3 0.00429 0.00111 0.00145
Cl4 0.00016 0.00115 -0.00413
Cl5 -0.00152 -0.00045 -0.00059
Cl6 -0.00125 -0.00010 -0.00021
Cl7 0.00026 0.00026 -0.00056
Cl8 0.00050 -0.00043 -0.00042
Cl9 -0.00036 -0.00208 -0.00061
Cl10 -0.00029 0.00052 0.00022
Cl11 -0.00076 0.00144 -0.00012
Cl12 -0.00001 0.00034 -0.00010
Cl13 -0.00507 -0.00217 0.00364
Cl14 -0.00108 0.00019 -0.00063
Cl15 0.00060 0.00005 -0.00007
Cl16 0.00113 -0.00045 0.00001
Cl17 0.00019 0.00167 0.00156
Cl18 0.00009 -0.00057 -0.00042
Cl19 0.00037 0.00039 0.00007
Cl20 0.00023 0.00100 -0.00080
Cl21 -0.00041 -0.00019 0.00035
Cl22 0.00064 -0.00018 0.00020
Cl23 0.00048 -0.00119 0.00101
Cl24 -0.00164 -0.00063 0.00035
Cl25 -0.00153 0.00052 -0.00107
Cl26 0.00010 -0.00008 -0.00040
Cl27 -0.00025 -0.00097 0.00011
Cl28 0.00021 -0.00219 -0.00113
Cl29 -0.00053 -0.00092 -0.00008
Cl30 0.00041 0.00073 -0.00019
Cl31 -0.00031 -0.00048 -0.00023
Cl32 -0.00046 -0.00019 0.00029
Cl33 0.00025 0.00021 -0.00071
Cl34 -0.00005 0.00032 -0.00074
Cl35 0.00040 0.00219 0.00148
Cl36 -0.00067 -0.00143 -0.00013
Br1 -0.00019 -0.00011 -0.00032
Br2 -0.00071 -0.00017 -0.00057
Br3 -0.02010 -0.00095 0.02035
Br4 0.00072 0.00134 0.00101
Br5 0.00028 0.00001 0.00000
Br6 -0.00033 0.00008 0.00018
Br7 0.00006 -0.00183 -0.00107
Br8 0.00042 -0.00025 -0.00305

Br4 moved by 0.01500 0.00000 0.00000; energy -82653.097987
Na1 -0.00034 -0.00079 -0.00066
Na2 -0.00017 0.00035 -0.00039
Al1 0.00069 0.00181 -0.00019
Al2 0.00110 0.00083 0.00080
Al3 -0.00063 -0.00021 0.00099
Al4 0.00196 0.00119 -0.00190
Al5 0.00036 -0.00005 0.00236
Al6 -0.00030 0.00085 -0.00002
Ti1 0.00077 -0.00008 -0.00007
Ti2 0.02981 0.04970 -0.00014
Ti3 0.00152 -0.00040 -0.00070
Ti4 -0.00013 -0.00023 -0.00036
Ti5 0.00023 -0.00188 0.00002
Ti6 0.00236 0.00060 0.00030
Cl1 -0.00038 -0.00013 0.00078
Cl2 0.00197 -0.00092 -0.00118
Cl3 -0.00305 -0.00053 0.00432
Cl4 -0.00002 0.00066 -0.00016
Cl5 -0.00153 -0.00038 -0.00062
Cl6 -0.00125 -0.00009 -0.00019
Cl7 0.00025 0.00022 -0.00036
Cl8 0.00061 -0.00024 -0.00032
Cl9 -0.00032 -0.00197 -0.00054
Cl10 -0.00035 0.00060 0.00023
Cl11 0.00085 0.00024 0.00095
Cl12 -0.00002 0.00038 -0.00009
Cl13 -0.00350 -0.00102 -0.00429
Cl14 -0.00102 0.00028 -0.00070
Cl15 0.00027 0.00000 -0.00002
Cl16 0.00176 -0.00083 0.00142
Cl17 0.00016 0.00176 0.00160
Cl18 0.00009 -0.00047 -0.00048
Cl19 0.00028 0.00055 0.00003
Cl20 0.00035 0.00032 -0.00026
Cl21 -0.00053 0.00021 0.00058
Cl22 0.00079 0.00018 0.00018
Cl23 0.00047 -0.00097 0.00114
Cl24 -0.00163 -0.00080 0.00051
Cl25 -0.00145 0.00032 -0.00080
Cl26 0.00012 -0.00010 -0.00040
Cl27 -0.00061 -0.00175 -0.00018
Cl28 0.00007 -0.00241 -0.00134
Cl29 -0.00045 -0.00102 0.00002
Cl30 0.00038 0.00065 -0.00019
Cl31 -0.00048 -0.00001 -0.00055
Cl32 -0.00023 0.00061 0.00028
Cl33 0.00232 0.00153 -0.00065
Cl34 -0.00007 0.00044 -0.00068
Cl35 0.00039 0.00204 0.00148
Cl36 -0.00066 -0.00147 -0.00015
Br1 -0.00031 0.00005 -0.00051
Br2 0.00267 -0.00028 -0.00154
Br3 0.00360 0.00722 0.00054
Br4 -0.03659 -0.05421 0.00214
Br5 0.00018 -0.00003 -0.00001
Br6 -0.00050 0.00022 0.00019
Br7 0.00040 0.00001 -0.00009
Br8 -0.00037 -0.00058 -0.00018

Br4 moved by -0.01500 0.00000 0.00000; energy -82653.098003
Na1 -0.00034 -0.00054 -0.00066
Na2 -0.00036 -0.00012 -0.00045
Al1 0.00079 0.00222 -0.00006
Al2 0.00184 0.00063 0.00197
Al3 -0.00025 -0.00004 0.00015
Al4 0.00157 0.00038 -0.00208
Al5 0.00020 0.00065 0.00240
Al6 -0.00051 0.00133 0.00054
Ti1 -0.00026 0.00072 0.00105
Ti2 -0.02961 -0.05028 0.00071
Ti3 0.00164 0.00038 -0.00067
Ti4 0.00060 0.00085 0.00013
Ti5 -0.00029 0.00199 -0.00001
Ti6 0.00172 -0.00158 0.00024
Cl1 -0.00042 0.00024 -0.00104
Cl2 -0.00040 -0.00032 0.00050
Cl3 0.00245 0.00086 -0.00414
Cl4 -0.00015 0.00081 0.00010
Cl5 -0.00153 -0.00052 -0.00052
Cl6 -0.00123 -0.00014 -0.00016
Cl7 0.00027 0.00025 -0.00054
Cl8 0.00043 -0.00061 -0.00053
Cl9 -0.00041 -0.00217 -0.00066
Cl10 -0.00021 0.00042 0.00021
Cl11 -0.00138 0.00069 -0.00018
Cl12 -0.00002 0.00029 -0.00009
Cl13 0.00303 0.00090 0.00433
Cl14 -0.00114 0.00012 -0.00056
Cl15 0.00037 -0.00042 -0.00035
Cl16 -0.00085 0.00029 -0.00083
Cl17 0.00020 0.00160 0.00154
Cl18 -0.00003 -0.00066 -0.00045
Cl19 0.00037 0.00031 0.00006
Cl20 0.00025 0.00009 0.00014
Cl21 -0.00023 -0.00073 0.00002
Cl22 0.00054 -0.00058 0.00020
Cl23 0.00046 -0.00120 0.00103
Cl24 -0.00163 -0.00051 0.00012
Cl25 -0.00143 0.00040 -0.00076
Cl26 0.00015 -0.00022 -0.00015
Cl27 0.00018 -0.00037 0.00006
Cl28 0.00033 -0.00201 -0.00095
Cl29 -0.00078 -0.00066 -0.00006
Cl30 0.00043 0.00079 -0.00016
Cl31 -0.00017 -0.00095 0.00005
Cl32 -0.00069 -0.00098 0.00032
Cl33 -0.00187 -0.00095 -0.00061
Cl34 -0.00007 0.00020 -0.00079
Cl35 0.00037 0.00230 0.00150
Cl36 -0.00088 -0.00157 -0.00014
Br1 -0.00012 -0.00011 -0.00028
Br2 -0.00266 0.00003 0.00113
Br3 -0.00376 -0.00686 0.00081
Br4 0.03517 0.05561 -0.00078
Br5 0.00019 -0.00001 -0.00019
Br6 -0.00003 -0.00006 0.00020
Br7 -0.00007 -0.00011 -0.00019
Br8 0.00014 -0.00014 -0.00047

Br4 moved by -0.00051 0.01499 0.00000; energy -82653.096861
Na1 -0.00038 -0.00108 -0.00064
Na2 -0.00003 0.00086 -0.00035
Al1 0.00061 0.00133 -0.00026
Al2 -0.00034 0.00240 0.00023
Al3 -0.00098 -0.00030 0.00188
Al4 0.00224 0.00204 -0.00156
Al5 0.00071 -0.00088 0.00239
Al6 -0.00049 -0.00008 -0.00105
Ti1 -0.00042 0.00179 0.00253
Ti2 0.04813 0.17288 -0.00252
Ti3 0.00128 -0.00136 -0.00091
Ti4 -0.00051 -0.00155 -0.00121
Ti5 0.00031 -0.00425 0.00000
Ti6 0.00335 0.00340 0.00080
Cl1 0.00015 -0.00070 0.00133
Cl2 0.00004 0.00017 0.00104
Cl3 -0.00411 0.00597 0.00980
Cl4 0.00010 0.00050 -0.00057
Cl5 -0.00155 -0.00020 -0.00079
Cl6 -0.00125 -0.00005 -0.00017
Cl7 0.00033 0.00020 0.00000
Cl8 0.00089 0.00024 0.00000
Cl9 -0.00025 -0.00176 -0.00045
Cl10 -0.00055 0.00082 0.00031
Cl11 -0.00135 0.00039 0.00029
Cl12 -0.00004 0.00051 -0.00011
Cl13 -0.00451 0.00527 -0.00938
Cl14 -0.00083 0.00044 -0.00085
Cl15 0.00010 0.00038 0.00059
Cl16 0.00079 -0.00134 0.00010
Cl17 0.00012 0.00193 0.00164
Cl18 0.00017 -0.00030 -0.00049
Cl19 0.00012 0.00083 -0.00004
Cl20 0.00061 0.00050 -0.00061
Cl21 -0.00067 0.00315 0.00021
Cl22 0.00105 0.00104 0.00019
Cl23 0.00057 -0.00052 0.00129
Cl24 -0.00152 -0.00109 0.00073
Cl25 -0.00153 0.00029 -0.00095
Cl26 0.00008 0.00002 -0.00068
Cl27 -0.00142 -0.00339 -0.00194
Cl28 -0.00016 -0.00282 -0.00172
Cl29 -0.00001 -0.00150 0.00003
Cl30 0.00034 0.00051 -0.00026
Cl31 -0.00069 0.00276 -0.00020
Cl32 0.00020 0.00221 0.00025
Cl33 0.00295 0.00092 -0.00184
Cl34 -0.00014 0.00073 -0.00054
Cl35 0.00047 0.00173 0.00138
Cl36 -0.00086 -0.00153 0.00003
Br1 -0.00040 0.00036 -0.00104
Br2 -0.00005 -0.00134 0.00021
Br3 0.01200 -0.00158 0.00067
Br4 -0.05213 -0.18790 0.00260
Br5 0.00018 -0.00016 0.00018
Br6 -0.00054 0.00008 0.00018
Br7 0.00067 -0.00003 -0.00009
Br8 -0.00095 -0.00097 0.00033

Br4 moved by 0.00051 -0.01499 0.00000; energy -82653.096790
Na1 -0.00030 -0.00024 -0.00069
Na2 -0.00051 -0.00064 -0.00049
Al1 0.00086 0.00270 0.00001
Al2 0.00330 -0.00091 0.00259
Al3 0.00011 0.00004 -0.00076
Al4 0.00127 -0.00048 -0.00242
Al5 -0.00017 0.00147 0.00236
Al6 -0.00029 0.00227 0.00156
Ti1 0.00095 -0.00106 -0.00149
Ti2 -0.05243 -0.18424 0.00332
Ti3 0.00187 0.00135 -0.00045
Ti4 0.00099 0.00217 0.00099
Ti5 -0.00040 0.00438 0.00001
Ti6 0.00073 -0.00443 -0.00029
Cl1 -0.00096 0.00081 -0.00163
Cl2 0.00157 -0.00143 -0.00175
Cl3 0.00360 -0.00576 -0.00981
Cl4 -0.00028 0.00098 0.00051
Cl5 -0.00152 -0.00071 -0.00035
Cl6 -0.00122 -0.00018 -0.00017
Cl7 0.00019 0.00027 -0.00090
Cl8 0.00016 -0.00109 -0.00085
Cl9 -0.00047 -0.00238 -0.00075
Cl10 -0.00002 0.00020 0.00013
Cl11 0.00083 0.00052 0.00050
Cl12 0.00001 0.00016 -0.00007
Cl13 0.00415 -0.00549 0.00960
Cl14 -0.00132 -0.00003 -0.00042
Cl15 0.00055 -0.00080 -0.00095
Cl16 0.00003 0.00083 0.00041
Cl17 0.00024 0.00143 0.00150
Cl18 -0.00012 -0.00082 -0.00044
Cl19 0.00054 0.00003 0.00013
Cl20 -0.00001 -0.00009 0.00050
Cl21 -0.00007 -0.00354 0.00033
Cl22 0.00027 -0.00145 0.00019
Cl23 0.00036 -0.00166 0.00089
Cl24 -0.00175 -0.00021 -0.00011
Cl25 -0.00135 0.00043 -0.00060
Cl26 0.00018 -0.00034 0.00014
Cl27 0.00101 0.00129 0.00186
Cl28 0.00058 -0.00159 -0.00056
Cl29 -0.00123 -0.00016 -0.00007
Cl30 0.00047 0.00092 -0.00009
Cl31 0.00005 -0.00360 -0.00023
Cl32 -0.00113 -0.00258 0.00035
Cl33 -0.00253 -0.00039 0.00056
Cl34 0.00000 -0.00008 -0.00093
Cl35 0.00029 0.00261 0.00160
Cl36 -0.00069 -0.00152 -0.00032
Br1 -0.00003 -0.00042 0.00025
Br2 -0.00009 0.00106 -0.00055
Br3 -0.01221 0.00230 0.00068
Br4 0.05524 0.19969 -0.00150
Br5 0.00019 0.00012 -0.00038
Br6 0.00001 0.00008 0.00021
Br7 -0.00035 -0.00006 -0.00019
Br8 0.00074 0.00026 -0.00099

Br4 moved by -0.00116 -0.00156 0.01487; energy -82653.098099
Na1 -0.00034 -0.00061 -0.00069
Na2 -0.00023 0.00005 -0.00062
Al1 0.00077 0.00209 -0.00018
Al2 0.00154 0.00042 0.00166
Al3 -0.00032 0.00006 0.00030
Al4 0.00171 0.00070 -0.00227
Al5 0.00019 0.00054 0.00239
Al6 -0.00045 0.00107 0.00016
Ti1 -0.00023 0.00048 0.00052
Ti2 -0.00796 -0.02486 0.01526
Ti3 0.00160 0.00015 -0.00069
Ti4 0.00037 0.00057 0.00013
Ti5 -0.00014 0.00083 -0.00083
Ti6 0.00150 -0.00151 -0.00031
Cl1 0.00023 0.00032 0.00341
Cl2 -0.00028 -0.00016 0.00059
Cl3 0.00304 0.00401 -0.00416
Cl4 -0.00011 0.00070 0.00004
Cl5 -0.00153 -0.00050 -0.00052
Cl6 -0.00123 -0.00013 -0.00014
Cl7 0.00027 0.00023 -0.00043
Cl8 0.00049 -0.00049 -0.00047
Cl9 -0.00038 -0.00210 -0.00060
Cl10 -0.00025 0.00048 0.00020
Cl11 0.00054 0.00031 0.00068
Cl12 -0.00001 0.00031 -0.00007
Cl13 -0.00220 -0.00500 -0.00087
Cl14 -0.00112 0.00018 -0.00061
Cl15 0.00037 -0.00033 -0.00034
Cl16 0.00093 -0.00029 0.00074
Cl17 0.00018 0.00167 0.00158
Cl18 -0.00002 -0.00063 -0.00046
Cl19 0.00037 0.00035 0.00006
Cl20 0.00022 0.00014 0.00003
Cl21 -0.00046 -0.00137 0.00106
Cl22 0.00061 -0.00037 0.00019
Cl23 0.00048 -0.00108 0.00109
Cl24 -0.00163 -0.00067 0.00036
Cl25 -0.00132 0.00027 -0.00050
Cl26 0.00015 -0.00022 -0.00015
Cl27 0.00039 -0.00058 0.00361
Cl28 0.00027 -0.00212 -0.00104
Cl29 -0.00085 -0.00063 0.00004
Cl30 0.00043 0.00070 -0.00010
Cl31 -0.00009 -0.00022 0.00063
Cl32 -0.00057 -0.00057 0.00032
Cl33 -0.00024 0.00003 -0.00069
Cl34 -0.00007 0.00024 -0.00078
Cl35 0.00033 0.00222 0.00161
Cl36 -0.00088 -0.00148 -0.00013
Br1 -0.00007 -0.00011 -0.00027
Br2 -0.00162 0.00043 0.00080
Br3 -0.00198 -0.00016 0.00031
Br4 0.00935 0.02691 -0.01914
Br5 0.00020 0.00000 -0.00018
Br6 -0.00019 0.00006 0.00022
Br7 0.00008 -0.00009 -0.00017
Br8 0.00003 -0.00029 -0.00059

Br4 moved by 0.00116 0.00156 -0.01487; energy -82653.098078
Na1 -0.00034 -0.00072 -0.00063
Na2 -0.00030 0.00017 -0.00022
Al1 0.00071 0.00195 -0.00007
Al2 0.00144 0.00105 0.00114
Al3 -0.00056 -0.00031 0.00085
Al4 0.00181 0.00087 -0.00170
Al5 0.00036 0.00006 0.00237
Al6 -0.00034 0.00110 0.00035
Ti1 0.00076 0.00017 0.00050
Ti2 0.00788 0.02533 -0.01498
Ti3 0.00156 -0.00017 -0.00068
Ti4 0.00010 0.00005 -0.00037
Ti5 0.00006 -0.00072 0.00083
Ti6 0.00260 0.00055 0.00085
Cl1 -0.00101 -0.00020 -0.00350
Cl2 0.00186 -0.00108 -0.00128
Cl3 -0.00363 -0.00379 0.00434
Cl4 -0.00007 0.00078 -0.00010
Cl5 -0.00153 -0.00040 -0.00062
Cl6 -0.00125 -0.00009 -0.00020
Cl7 0.00025 0.00023 -0.00047
Cl8 0.00055 -0.00036 -0.00038
Cl9 -0.00035 -0.00204 -0.00059
Cl10 -0.00032 0.00054 0.00024
Cl11 -0.00106 0.00061 0.00012
Cl12 -0.00002 0.00036 -0.00011
Cl13 0.00173 0.00473 0.00090
Cl14 -0.00104 0.00022 -0.00065
Cl15 0.00028 -0.00009 -0.00003
Cl16 -0.00008 -0.00022 -0.00020
Cl17 0.00018 0.00170 0.00155
Cl18 0.00008 -0.00049 -0.00047
Cl19 0.00028 0.00051 0.00003
Cl20 0.00038 0.00027 -0.00015
Cl21 -0.00030 0.00089 -0.00048
Cl22 0.00072 -0.00003 0.00019
Cl23 0.00044 -0.00109 0.00109
Cl24 -0.00164 -0.00064 0.00027
Cl25 -0.00156 0.00046 -0.00107
Cl26 0.00011 -0.00010 -0.00040
Cl27 -0.00084 -0.00154 -0.00392
Cl28 0.00014 -0.00230 -0.00126
Cl29 -0.00038 -0.00105 -0.00008
Cl30 0.00037 0.00073 -0.00026
Cl31 -0.00055 -0.00074 -0.00112
Cl32 -0.00035 0.00020 0.00028
Cl33 0.00060 0.00049 -0.00057
Cl34 -0.00008 0.00041 -0.00068
Cl35 0.00043 0.00212 0.00137
Cl36 -0.00067 -0.00157 -0.00016
Br1 -0.00037 0.00004 -0.00052
Br2 0.00157 -0.00068 -0.00116
Br3 0.00200 0.00073 0.00104
Br4 -0.01055 -0.02654 0.02078
Br5 0.00018 -0.00004 -0.00001
Br6 -0.00032 0.00010 0.00017
Br7 0.00024 0.00000 -0.00011
Br8 -0.00027 -0.00043 -0.00006

Br5 moved by 0.01500 0.00000 0.00000; energy -82653.097987
Na1 -0.00044 -0.00066 -0.00092
Na2 -0.00031 0.00013 -0.00055
Al1 0.00096 0.00152 -0.00080
Al2 0.00149 0.00078 0.00094
Al3 -0.00044 -0.00034 -0.00011
Al4 0.00122 0.00133 -0.00280
Al5 0.00041 0.00032 0.00155
Al6 -0.00037 0.00118 -0.00002
Ti1 0.00030 0.00106 0.00061
Ti2 -0.00071 -0.00023 0.00111
Ti3 0.00103 -0.00088 -0.00065
Ti4 0.03394 -0.02602 0.04744
Ti5 -0.00040 0.00047 -0.00012
Ti6 0.00214 -0.00008 0.00038
Cl1 -0.00042 0.00004 -0.00005
Cl2 0.00078 -0.00063 -0.00025
Cl3 0.00058 -0.00043 -0.00111
Cl4 -0.00006 0.00084 0.00008
Cl5 -0.00158 -0.00058 -0.00021
Cl6 -0.00121 -0.00015 -0.00010
Cl7 0.00028 0.00019 -0.00032
Cl8 0.00310 0.00146 0.00013
Cl9 -0.00033 -0.00193 -0.00042
Cl10 -0.00049 0.00069 0.00021
Cl11 -0.00037 0.00044 0.00036
Cl12 -0.00006 0.00049 0.00001
Cl13 -0.00034 0.00011 -0.00017
Cl14 -0.00061 0.00051 -0.00098
Cl15 -0.00309 0.00419 0.00120
Cl16 0.00036 -0.00019 0.00046
Cl17 0.00087 0.00227 0.00338
Cl18 0.00003 -0.00054 -0.00034
Cl19 0.00024 0.00042 0.00022
Cl20 0.00023 0.00036 0.00028
Cl21 -0.00039 -0.00039 0.00013
Cl22 -0.00242 -0.00373 -0.00270
Cl23 0.00046 -0.00112 0.00118
Cl24 -0.00166 -0.00086 0.00067
Cl25 -0.00147 0.00035 -0.00079
Cl26 0.00017 -0.00021 0.00003
Cl27 -0.00030 -0.00117 -0.00015
Cl28 0.00036 -0.00220 -0.00094
Cl29 0.00023 -0.00144 0.00038
Cl30 0.00086 0.00047 0.00017
Cl31 -0.00022 -0.00063 0.00000
Cl32 -0.00053 -0.00037 0.00041
Cl33 0.00029 0.00003 -0.00092
Cl34 -0.00015 0.00038 -0.00040
Cl35 0.00051 0.00204 0.00157
Cl36 -0.00079 -0.00155 -0.00009
Br1 -0.00010 -0.00022 -0.00027
Br2 -0.00028 -0.00047 -0.00013
Br3 0.00039 0.00027 0.00061
Br4 -0.00043 0.00059 0.00068
Br5 -0.03708 0.02694 -0.05417
Br6 0.00001 0.00003 0.00021
Br7 0.00436 -0.00321 0.00624
Br8 0.00130 0.00031 -0.00014

Br5 moved by -0.01500 0.00000 0.00000; energy -82653.097979
Na1 -0.00024 -0.00066 -0.00040
Na2 -0.00022 0.00010 -0.00029
Al1 0.00050 0.00253 0.00056
Al2 0.00146 0.00069 0.00185
Al3 -0.00044 0.00010 0.00125
Al4 0.00231 0.00024 -0.00117
Al5 0.00014 0.00028 0.00323
Al6 -0.00042 0.00099 0.00053
Ti1 0.00024 -0.00042 0.00039
Ti2 0.00035 -0.00026 -0.00057
Ti3 0.00214 0.00089 -0.00071
Ti4 -0.03398 0.02644 -0.04727
Ti5 0.00032 -0.00034 0.00013
Ti6 0.00198 -0.00091 0.00014
Cl1 -0.00038 0.00008 -0.00021
Cl2 0.00083 -0.00062 -0.00045
Cl3 -0.00120 0.00074 0.00132
Cl4 -0.00012 0.00064 -0.00015
Cl5 -0.00148 -0.00033 -0.00094
Cl6 -0.00126 -0.00007 -0.00024
Cl7 0.00023 0.00028 -0.00058
Cl8 -0.00217 -0.00239 -0.00099
Cl9 -0.00039 -0.00221 -0.00078
Cl10 -0.00007 0.00032 0.00023
Cl11 -0.00014 0.00047 0.00044
Cl12 0.00003 0.00018 -0.00019
Cl13 -0.00010 -0.00027 0.00023
Cl14 -0.00156 -0.00012 -0.00027
Cl15 0.00376 -0.00460 -0.00162
Cl16 0.00049 -0.00032 0.00008
Cl17 -0.00050 0.00108 -0.00028
Cl18 0.00002 -0.00058 -0.00059
Cl19 0.00042 0.00044 -0.00013
Cl20 0.00036 0.00004 -0.00040
Cl21 -0.00037 -0.00013 0.00046
Cl22 0.00376 0.00336 0.00305
Cl23 0.00046 -0.00105 0.00100
Cl24 -0.00161 -0.00044 -0.00004
Cl25 -0.00142 0.00037 -0.00077
Cl26 0.00009 -0.00011 -0.00058
Cl27 -0.00012 -0.00095 0.00002
Cl28 0.00004 -0.00222 -0.00136
Cl29 -0.00151 -0.00020 -0.00044
Cl30 -0.00006 0.00097 -0.00053
Cl31 -0.00043 -0.00034 -0.00049
Cl32 -0.00039 0.00000 0.00019
Cl33 0.00006 0.00050 -0.00033
Cl34 0.00001 0.00026 -0.00108
Cl35 0.00025 0.00230 0.00142
Cl36 -0.00075 -0.00150 -0.00020
Br1 -0.00033 0.00015 -0.00052
Br2 0.00019 0.00024 -0.00023
Br3 -0.00045 0.00030 0.00074
Br4 -0.00042 0.00060 0.00066
Br5 0.03794 -0.02671 0.05351
Br6 -0.00053 0.00013 0.00018
Br7 -0.00393 0.00301 -0.00632
Br8 -0.00149 -0.00099 -0.00050

Br5 moved by -0.00051 0.01499 0.00000; energy -82653.097831
Na1 -0.00008 -0.00060 -0.00023
Na2 -0.00026 0.00005 -0.00018
Al1 -0.00004 0.00342 0.00106
Al2 0.00143 0.00069 0.00194
Al3 -0.00036 0.00017 0.00156
Al4 0.00197 0.00047 -0.00134
Al5 0.00003 0.00031 0.00373
Al6 -0.00042 0.00092 0.00061
Ti1 -0.00016 -0.00150 0.00035
Ti2 0.00014 0.00003 -0.00055
Ti3 0.00233 0.00044 -0.00151
Ti4 -0.02652 0.05284 -0.06663
Ti5 0.00016 -0.00087 0.00025
Ti6 0.00219 -0.00143 0.00036
Cl1 -0.00037 0.00008 -0.00024
Cl2 0.00083 -0.00060 -0.00047
Cl3 -0.00073 0.00045 0.00092
Cl4 -0.00014 0.00058 -0.00021
Cl5 -0.00136 -0.00025 -0.00120
Cl6 -0.00120 -0.00027 0.00009
Cl7 0.00021 0.00032 -0.00063
Cl8 0.00145 0.00012 -0.00038
Cl9 -0.00041 -0.00242 -0.00095
Cl10 -0.00045 0.00057 0.00034
Cl11 0.00019 0.00044 0.00046
Cl12 0.00020 0.00001 -0.00012
Cl13 -0.00001 -0.00033 0.00027
Cl14 -0.00148 -0.00005 -0.00029
Cl15 0.00473 -0.00679 -0.00246
Cl16 0.00051 -0.00035 0.00002
Cl17 0.00052 0.00098 0.00146
Cl18 -0.00001 -0.00059 -0.00066
Cl19 0.00049 0.00045 -0.00026
Cl20 0.00035 0.00000 -0.00053
Cl21 -0.00038 -0.00006 0.00056
Cl22 -0.00031 0.00558 -0.00504
Cl23 0.00046 -0.00102 0.00097
Cl24 -0.00158 -0.00044 -0.00007
Cl25 -0.00168 0.00060 -0.00124
Cl26 0.00004 -0.00008 -0.00071
Cl27 0.00007 -0.00063 0.00025
Cl28 0.00012 -0.00221 -0.00136
Cl29 -0.00135 -0.00029 -0.00021
Cl30 0.00036 0.00186 -0.00137
Cl31 -0.00049 -0.00025 -0.00064
Cl32 -0.00033 0.00028 0.00024
Cl33 -0.00008 0.00083 0.00007
Cl34 0.00009 0.00017 -0.00130
Cl35 0.00034 0.00226 0.00139
Cl36 -0.00075 -0.00150 -0.00021
Br1 -0.00046 0.00029 -0.00083
Br2 0.00034 0.00394 0.00119
Br3 -0.00040 0.00021 0.00062
Br4 -0.00043 0.00046 0.00068
Br5 0.02792 -0.05680 0.07241
Br6 -0.00045 0.00005 0.00023
Br7 -0.00577 -0.00089 0.00041
Br8 0.00085 0.00036 -0.00065

Br5 moved by 0.00051 -0.01499 0.00000; energy -82653.097832
Na1 -0.00060 -0.00072 -0.00109
Na2 -0.00027 0.00017 -0.00067
Al1 0.00150 0.00063 -0.00134
Al2 0.00152 0.00078 0.00085
Al3 -0.00052 -0.00041 -0.00042
Al4 0.00156 0.00109 -0.00264
Al5 0.00053 0.00030 0.00104
Al6 -0.00037 0.00124 -0.00011
Ti1 0.00068 0.00211 0.00066
Ti2 -0.00050 -0.00051 0.00110
Ti3 0.00081 -0.00048 0.00011
Ti4 0.02770 -0.05234 0.06826
Ti5 -0.00025 0.00100 -0.00023
Ti6 0.00190 0.00042 0.00018
Cl1 -0.00043 0.00004 -0.00002
Cl2 0.00078 -0.00065 -0.00023
Cl3 0.00014 -0.00016 -0.00075
Cl4 -0.00004 0.00089 0.00014
Cl5 -0.00171 -0.00066 0.00007
Cl6 -0.00127 0.00004 -0.00043
Cl7 0.00030 0.00015 -0.00027
Cl8 -0.00041 -0.00095 -0.00045
Cl9 -0.00031 -0.00172 -0.00024
Cl10 -0.00012 0.00046 0.00010
Cl11 -0.00069 0.00047 0.00033
Cl12 -0.00022 0.00066 -0.00005
Cl13 -0.00043 0.00017 -0.00021
Cl14 -0.00068 0.00046 -0.00097
Cl15 -0.00413 0.00640 0.00206
Cl16 0.00034 -0.00016 0.00052
Cl17 -0.00015 0.00237 0.00168
Cl18 0.00006 -0.00054 -0.00027
Cl19 0.00017 0.00041 0.00035
Cl20 0.00025 0.00040 0.00040
Cl21 -0.00038 -0.00046 0.00003
Cl22 0.00169 -0.00610 0.00561
Cl23 0.00047 -0.00115 0.00121
Cl24 -0.00168 -0.00087 0.00069
Cl25 -0.00121 0.00013 -0.00033
Cl26 0.00022 -0.00024 0.00016
Cl27 -0.00048 -0.00148 -0.00037
Cl28 0.00029 -0.00220 -0.00094
Cl29 0.00010 -0.00138 0.00016
Cl30 0.00045 -0.00038 0.00097
Cl31 -0.00016 -0.00072 0.00014
Cl32 -0.00060 -0.00065 0.00036
Cl33 0.00042 -0.00030 -0.00130
Cl34 -0.00023 0.00048 -0.00017
Cl35 0.00042 0.00209 0.00160
Cl36 -0.00080 -0.00154 -0.00008
Br1 0.00001 -0.00035 0.00002
Br2 -0.00043 -0.00400 -0.00147
Br3 0.00035 0.00036 0.00073
Br4 -0.00041 0.00073 0.00066
Br5 -0.02822 0.05676 -0.07461
Br6 -0.00007 0.00011 0.00017
Br7 0.00606 0.00081 -0.00071
Br8 -0.00105 -0.00106 -0.00001

Br5 moved by -0.00116 -0.00156 0.01487; energy -82653.097093
Na1 -0.00065 -0.00071 -0.00139
Na2 -0.00029 0.00020 -0.00091
Al1 0.00131 0.00072 -0.00240
Al2 0.00152 0.00079 0.00015
Al3 -0.00068 -0.00058 -0.00134
Al4 0.00105 0.00169 -0.00366
Al5 0.00068 0.00044 -0.00012
Al6 -0.00035 0.00132 -0.00056
Ti1 0.00042 0.00270 0.00119
Ti2 -0.00093 -0.00064 0.00156
Ti3 0.00068 -0.00127 0.00022
Ti4 0.04901 -0.07128 0.14368
Ti5 -0.00044 0.00163 -0.00033
Ti6 0.00145 0.00156 0.00052
Cl1 -0.00046 0.00003 0.00012
Cl2 0.00074 -0.00063 -0.00007
Cl3 -0.00037 0.00011 -0.00062
Cl4 0.00001 0.00100 0.00032
Cl5 -0.00176 -0.00091 0.00049
Cl6 -0.00127 0.00003 -0.00046
Cl7 0.00034 0.00008 -0.00005
Cl8 0.00085 -0.00011 -0.00020
Cl9 -0.00019 -0.00163 0.00001
Cl10 -0.00029 0.00057 0.00007
Cl11 -0.00047 0.00038 0.00031
Cl12 -0.00005 0.00092 0.00059
Cl13 -0.00051 0.00022 -0.00021
Cl14 -0.00033 0.00060 -0.00121
Cl15 -0.00158 0.00284 0.00955
Cl16 0.00026 -0.00008 0.00078
Cl17 0.00176 0.00315 0.00552
Cl18 0.00013 -0.00054 -0.00007
Cl19 0.00005 0.00037 0.00058
Cl20 0.00025 0.00052 0.00078
Cl21 -0.00042 -0.00061 -0.00018
Cl22 -0.00317 -0.01012 -0.00153
Cl23 0.00048 -0.00118 0.00133
Cl24 -0.00173 -0.00114 0.00117
Cl25 -0.00112 -0.00002 -0.00011
Cl26 0.00031 -0.00032 0.00054
Cl27 -0.00069 -0.00187 -0.00065
Cl28 0.00046 -0.00217 -0.00063
Cl29 0.00060 -0.00191 -0.00013
Cl30 0.00083 -0.00094 0.00169
Cl31 -0.00006 -0.00087 0.00040
Cl32 -0.00067 -0.00098 0.00038
Cl33 0.00051 -0.00044 -0.00150
Cl34 -0.00033 0.00042 0.00028
Cl35 0.00051 0.00194 0.00172
Cl36 -0.00081 -0.00156 0.00001
Br1 -0.00005 -0.00041 -0.00018
Br2 -0.00057 -0.00048 0.00047
Br3 0.00061 0.00031 0.00063
Br4 -0.00034 0.00088 0.00062
Br5 -0.05479 0.07711 -0.15463
Br6 0.00007 0.00006 0.00019
Br7 0.01073 0.00138 -0.00293
Br8 -0.00036 -0.00065 0.00018

Br5 moved by 0.00116 0.00156 -0.01487; energy -82653.097131
Na1 -0.00002 -0.00062 0.00007
Na2 -0.00024 0.00002 0.00007
Al1 0.00016 0.00333 0.00215
Al2 0.00142 0.00068 0.00265
Al3 -0.00020 0.00033 0.00248
Al4 0.00249 -0.00013 -0.00032
Al5 -0.00012 0.00016 0.00488
Al6 -0.00044 0.00085 0.00108
Ti1 0.00013 -0.00201 -0.00019
Ti2 0.00056 0.00017 -0.00094
Ti3 0.00246 0.00124 -0.00163
Ti4 -0.04510 0.06747 -0.13706
Ti5 0.00035 -0.00149 0.00034
Ti6 0.00264 -0.00257 -0.00001
Cl1 -0.00034 0.00009 -0.00038
Cl2 0.00087 -0.00063 -0.00065
Cl3 -0.00020 0.00017 0.00074
Cl4 -0.00019 0.00048 -0.00038
Cl5 -0.00130 0.00000 -0.00163
Cl6 -0.00120 -0.00027 0.00013
Cl7 0.00017 0.00039 -0.00085
Cl8 0.00023 -0.00070 -0.00062
Cl9 -0.00053 -0.00252 -0.00120
Cl10 -0.00028 0.00045 0.00037
Cl11 -0.00005 0.00053 0.00049
Cl12 0.00002 -0.00026 -0.00077
Cl13 0.00006 -0.00037 0.00026
Cl14 -0.00182 -0.00020 -0.00005
Cl15 0.00222 -0.00325 -0.00969
Cl16 0.00058 -0.00044 -0.00025
Cl17 -0.00148 0.00016 -0.00252
Cl18 -0.00007 -0.00058 -0.00086
Cl19 0.00060 0.00049 -0.00049
Cl20 0.00035 -0.00011 -0.00090
Cl21 -0.00033 0.00009 0.00077
Cl22 0.00441 0.00960 0.00182
Cl23 0.00045 -0.00100 0.00084
Cl24 -0.00154 -0.00016 -0.00055
Cl25 -0.00177 0.00074 -0.00145
Cl26 -0.00005 0.00000 -0.00109
Cl27 0.00027 -0.00023 0.00053
Cl28 -0.00005 -0.00224 -0.00167
Cl29 -0.00185 0.00026 0.00010
Cl30 -0.00002 0.00243 -0.00210
Cl31 -0.00059 -0.00011 -0.00088
Cl32 -0.00025 0.00061 0.00022
Cl33 -0.00016 0.00096 0.00024
Cl34 0.00019 0.00022 -0.00175
Cl35 0.00025 0.00241 0.00126
Cl36 -0.00074 -0.00149 -0.00030
Br1 -0.00038 0.00033 -0.00060
Br2 0.00046 0.00022 -0.00083
Br3 -0.00066 0.00026 0.00071
Br4 -0.00051 0.00030 0.00072
Br5 0.05179 -0.07272 0.14778
Br6 -0.00059 0.00010 0.00020
Br7 -0.01032 -0.00141 0.00253
Br8 0.00012 -0.00007 -0.00083

Br6 moved by 0.01500 0.00000 0.00000; energy -82653.096631
Na1 0.00033 -0.00060 -0.00065
Na2 0.00000 0.00009 -0.00040
Al1 0.00005 0.00163 -0.00057
Al2 0.00040 0.00066 0.00134
Al3 -0.00127 0.00034 0.00143
Al4 0.00153 0.00080 -0.00214
Al5 -0.00127 0.00025 0.00234
Al6 -0.00092 -0.00041 0.00212
Ti1 -0.00255 -0.00080 -0.00058
Ti2 0.00110 -0.00034 0.00032
Ti3 0.00441 0.00043 0.00018
Ti4 -0.00275 0.00064 0.00017
Ti5 0.20358 0.00901 -0.00214
Ti6 0.00279 0.00001 0.00064
Cl1 0.00000 -0.00015 0.00004
Cl2 0.00047 0.00023 -0.00134
Cl3 -0.00032 0.00040 0.00007
Cl4 -0.00004 0.00045 -0.00017
Cl5 -0.00130 -0.00041 -0.00057
Cl6 -0.00138 -0.00004 -0.00039
Cl7 0.00018 0.00054 -0.00092
Cl8 -0.00002 -0.00092 -0.00114
Cl9 -0.00010 -0.00179 -0.00015
Cl10 -0.00072 0.00095 0.00004
Cl11 0.00121 0.00200 0.00097
Cl12 0.00017 0.00031 0.00007
Cl13 -0.00032 0.00019 -0.00006
Cl14 -0.00273 -0.00050 0.00000
Cl15 0.00094 -0.00056 -0.00093
Cl16 0.00063 -0.00025 0.00020
Cl17 0.00022 0.00181 0.00170
Cl18 0.00042 -0.00045 -0.00050
Cl19 0.00107 0.00048 0.00029
Cl20 0.00081 -0.00023 -0.00086
Cl21 0.00381 -0.00645 -0.01135
Cl22 0.00195 -0.00044 0.00079
Cl23 0.00007 -0.00075 -0.00067
Cl24 -0.00150 -0.00065 0.00035
Cl25 -0.00151 0.00043 -0.00093
Cl26 0.00015 -0.00017 -0.00058
Cl27 -0.00056 -0.00150 -0.00044
Cl28 0.00026 -0.00219 -0.00105
Cl29 -0.00062 -0.00086 -0.00006
Cl30 0.00047 0.00069 -0.00012
Cl31 0.00426 -0.00690 0.01099
Cl32 0.00265 0.01325 -0.00008
Cl33 0.00265 0.00219 -0.00040
Cl34 0.00171 -0.00025 -0.00191
Cl35 0.00043 0.00217 0.00156
Cl36 -0.00018 -0.00120 -0.00016
Br1 0.00024 -0.00040 0.00026
Br2 0.00020 0.00049 -0.00012
Br3 -0.00088 0.00030 0.00069
Br4 -0.00066 0.00032 0.00069
Br5 0.00046 -0.00020 0.00023
Br6 -0.21969 -0.01015 0.00328
Br7 0.00198 -0.00105 0.00078
Br8 -0.00042 -0.00048 -0.00015

Br6 moved by -0.01500 0.00000 0.00000; energy -82653.096704
Na1 -0.00100 -0.00073 -0.00067
Na2 -0.00052 0.00013 -0.00044
Al1 0.00143 0.00241 0.00032
Al2 0.00254 0.00080 0.00144
Al3 0.00038 -0.00058 -0.00028
Al4 0.00199 0.00077 -0.00184
Al5 0.00182 0.00033 0.00239
Al6 0.00010 0.00257 -0.00159
Ti1 0.00301 0.00148 0.00162
Ti2 -0.00145 -0.00015 0.00024
Ti3 -0.00121 -0.00043 -0.00156
Ti4 0.00315 -0.00006 -0.00038
Ti5 -0.19050 -0.00818 0.00196
Ti6 0.00130 -0.00100 -0.00010
Cl1 -0.00080 0.00027 -0.00030
Cl2 0.00116 -0.00146 0.00060
Cl3 -0.00026 -0.00011 0.00010
Cl4 -0.00014 0.00102 0.00011
Cl5 -0.00176 -0.00050 -0.00056
Cl6 -0.00110 -0.00019 0.00005
Cl7 0.00034 -0.00007 0.00002
Cl8 0.00106 0.00006 0.00029
Cl9 -0.00062 -0.00235 -0.00104
Cl10 0.00015 0.00008 0.00040
Cl11 -0.00164 -0.00106 -0.00016
Cl12 -0.00020 0.00036 -0.00025
Cl13 -0.00013 -0.00034 0.00012
Cl14 0.00055 0.00089 -0.00122
Cl15 -0.00030 0.00014 0.00056
Cl16 0.00021 -0.00026 0.00034
Cl17 0.00014 0.00156 0.00144
Cl18 -0.00036 -0.00066 -0.00043
Cl19 -0.00042 0.00039 -0.00019
Cl20 -0.00020 0.00062 0.00072
Cl21 -0.00456 0.00582 0.01174
Cl22 -0.00068 0.00009 -0.00045
Cl23 0.00087 -0.00141 0.00280
Cl24 -0.00177 -0.00066 0.00028
Cl25 -0.00137 0.00029 -0.00063
Cl26 0.00011 -0.00015 0.00003
Cl27 0.00014 -0.00061 0.00031
Cl28 0.00015 -0.00222 -0.00124
Cl29 -0.00061 -0.00082 0.00002
Cl30 0.00034 0.00074 -0.00024
Cl31 -0.00489 0.00582 -0.01128
Cl32 -0.00359 -0.01340 0.00068
Cl33 -0.00239 -0.00176 -0.00088
Cl34 -0.00191 0.00093 0.00050
Cl35 0.00033 0.00218 0.00143
Cl36 -0.00135 -0.00184 -0.00013
Br1 -0.00068 0.00034 -0.00106
Br2 -0.00030 -0.00072 -0.00023
Br3 0.00082 0.00027 0.00066
Br4 -0.00019 0.00088 0.00065
Br5 -0.00008 0.00016 -0.00044
Br6 0.20618 0.00962 -0.00271
Br7 -0.00159 0.00093 -0.00105
Br8 0.00019 -0.00023 -0.00050

Br6 moved by -0.00051 0.01499 0.00000; energy -82653.098106
Na1 -0.00033 -0.00066 -0.00068
Na2 -0.00026 0.00009 -0.00041
Al1 0.00069 0.00200 -0.00009
Al2 0.00149 0.00073 0.00139
Al3 -0.00034 -0.00002 0.00051
Al4 0.00176 0.00078 -0.00198
Al5 0.00009 0.00056 0.00264
Al6 -0.00053 0.00133 0.00029
Ti1 -0.00006 0.00144 0.00168
Ti2 -0.00024 -0.00045 0.00028
Ti3 0.00157 0.00000 -0.00057
Ti4 0.00041 0.00147 -0.00056
Ti5 0.00061 0.01488 -0.00019
Ti6 0.00204 -0.00053 0.00025
Cl1 -0.00040 0.00005 -0.00012
Cl2 0.00086 0.00046 -0.00136
Cl3 -0.00032 0.00014 0.00013
Cl4 -0.00009 0.00087 0.00002
Cl5 -0.00150 -0.00044 -0.00064
Cl6 -0.00125 -0.00010 -0.00020
Cl7 0.00026 0.00021 -0.00050
Cl8 0.00047 -0.00045 -0.00041
Cl9 -0.00034 -0.00206 -0.00058
Cl10 -0.00027 0.00050 0.00020
Cl11 0.00086 0.00341 0.00221
Cl12 -0.00001 0.00034 -0.00010
Cl13 -0.00024 -0.00008 -0.00001
Cl14 -0.00112 0.00024 -0.00075
Cl15 0.00041 -0.00025 -0.00013
Cl16 0.00042 -0.00027 0.00028
Cl17 0.00019 0.00168 0.00156
Cl18 -0.00001 -0.00062 -0.00049
Cl19 0.00041 0.00038 0.00000
Cl20 0.00019 0.00145 0.00094
Cl21 -0.00339 -0.00132 -0.00086
Cl22 0.00062 -0.00046 0.00012
Cl23 0.00042 -0.00124 0.00087
Cl24 -0.00164 -0.00065 0.00031
Cl25 -0.00144 0.00036 -0.00078
Cl26 0.00012 -0.00018 -0.00025
Cl27 -0.00019 -0.00105 -0.00007
Cl28 0.00021 -0.00221 -0.00115
Cl29 -0.00062 -0.00084 -0.00002
Cl30 0.00040 0.00072 -0.00018
Cl31 -0.00328 -0.00162 0.00117
Cl32 0.00646 -0.00264 0.00009
Cl33 0.00121 0.00080 -0.00100
Cl34 -0.00042 0.00026 -0.00064
Cl35 0.00038 0.00217 0.00149
Cl36 -0.00077 -0.00156 -0.00011
Br1 -0.00026 -0.00006 -0.00045
Br2 -0.00002 -0.00015 -0.00019
Br3 0.00002 0.00025 0.00067
Br4 -0.00028 0.00061 0.00066
Br5 0.00013 -0.00004 -0.00014
Br6 -0.00224 -0.02124 0.00012
Br7 -0.00083 0.00329 -0.00197
Br8 -0.00011 -0.00035 -0.00032

Br6 moved by 0.00051 -0.01499 0.00000; energy -82653.098104
Na1 -0.00035 -0.00067 -0.00065
Na2 -0.00027 0.00013 -0.00044
Al1 0.00079 0.00204 -0.00016
Al2 0.00146 0.00074 0.00139
Al3 -0.00054 -0.00022 0.00064
Al4 0.00177 0.00079 -0.00200
Al5 0.00047 0.00004 0.00211
Al6 -0.00026 0.00086 0.00021
Ti1 0.00058 -0.00081 -0.00069
Ti2 -0.00013 -0.00004 0.00028
Ti3 0.00158 -0.00002 -0.00081
Ti4 0.00005 -0.00084 0.00033
Ti5 -0.00200 -0.01484 0.00023
Ti6 0.00204 -0.00047 0.00028
Cl1 -0.00040 0.00007 -0.00014
Cl2 0.00076 -0.00177 0.00070
Cl3 -0.00026 0.00015 0.00004
Cl4 -0.00008 0.00060 -0.00009
Cl5 -0.00156 -0.00046 -0.00050
Cl6 -0.00122 -0.00013 -0.00014
Cl7 0.00026 0.00025 -0.00040
Cl8 0.00058 -0.00039 -0.00043
Cl9 -0.00038 -0.00208 -0.00062
Cl10 -0.00030 0.00052 0.00024
Cl11 -0.00139 -0.00262 -0.00150
Cl12 -0.00002 0.00033 -0.00008
Cl13 -0.00020 -0.00008 0.00007
Cl14 -0.00103 0.00016 -0.00050
Cl15 0.00024 -0.00017 -0.00024
Cl16 0.00043 -0.00025 0.00026
Cl17 0.00017 0.00169 0.00157
Cl18 0.00007 -0.00050 -0.00044
Cl19 0.00024 0.00047 0.00010
Cl20 0.00041 -0.00099 -0.00101
Cl21 0.00265 0.00084 0.00148
Cl22 0.00070 0.00006 0.00025
Cl23 0.00051 -0.00093 0.00130
Cl24 -0.00163 -0.00066 0.00032
Cl25 -0.00144 0.00036 -0.00078
Cl26 0.00014 -0.00014 -0.00030
Cl27 -0.00023 -0.00106 -0.00006
Cl28 0.00020 -0.00221 -0.00114
Cl29 -0.00061 -0.00084 -0.00002
Cl30 0.00040 0.00071 -0.00017
Cl31 0.00265 0.00070 -0.00170
Cl32 -0.00724 0.00228 0.00050
Cl33 -0.00089 -0.00030 -0.00026
Cl34 0.00027 0.00039 -0.00082
Cl35 0.00038 0.00217 0.00150
Cl36 -0.00078 -0.00149 -0.00017
Br1 -0.00018 -0.00001 -0.00034
Br2 -0.00008 -0.00007 -0.00016
Br3 -0.00007 0.00032 0.00068
Br4 -0.00057 0.00058 0.00068
Br5 0.00024 0.00000 -0.00006
Br6 0.00293 0.02139 0.00037
Br7 0.00114 -0.00325 0.00160
Br8 -0.00012 -0.00036 -0.00033

Br6 moved by -0.00116 -0.00156 0.01487; energy -82653.098107
Na1 -0.00043 -0.00069 -0.00079
Na2 -0.00031 0.00012 -0.00046
Al1 0.00078 0.00204 -0.00019
Al2 0.00154 0.00074 0.00136
Al3 -0.00022 -0.00015 0.00026
Al4 0.00178 0.00078 -0.00203
Al5 0.00017 0.00052 0.00271
Al6 -0.00017 0.00126 0.00029
Ti1 0.00047 0.00083 0.00079
Ti2 -0.00029 -0.00020 0.00037
Ti3 0.00172 0.00032 -0.00117
Ti4 0.00018 -0.00084 0.00013
Ti5 -0.01989 -0.00232 0.01533
Ti6 0.00200 -0.00051 0.00020
Cl1 -0.00044 0.00010 -0.00015
Cl2 0.00085 -0.00153 0.00044
Cl3 -0.00025 0.00010 0.00004
Cl4 -0.00010 0.00085 0.00004
Cl5 -0.00152 -0.00047 -0.00060
Cl6 -0.00116 -0.00023 0.00005
Cl7 0.00029 0.00016 -0.00035
Cl8 0.00059 -0.00042 -0.00050
Cl9 -0.00037 -0.00209 -0.00062
Cl10 -0.00034 0.00057 0.00028
Cl11 -0.00015 0.00198 0.00121
Cl12 -0.00003 0.00033 -0.00008
Cl13 -0.00023 -0.00008 0.00001
Cl14 -0.00139 0.00014 0.00090
Cl15 0.00027 -0.00018 -0.00015
Cl16 0.00041 -0.00025 0.00028
Cl17 0.00017 0.00167 0.00158
Cl18 -0.00007 -0.00065 -0.00048
Cl19 0.00038 0.00038 -0.00004
Cl20 0.00009 0.00105 0.00077
Cl21 -0.00566 -0.00119 -0.00102
Cl22 0.00082 0.00009 0.00035
Cl23 0.00014 -0.00150 0.00525
Cl24 -0.00165 -0.00066 0.00033
Cl25 -0.00143 0.00034 -0.00074
Cl26 0.00013 -0.00018 -0.00017
Cl27 -0.00019 -0.00106 -0.00006
Cl28 0.00021 -0.00220 -0.00113
Cl29 -0.00061 -0.00084 -0.00002
Cl30 0.00040 0.00071 -0.00017
Cl31 0.00496 0.00159 -0.00373
Cl32 -0.00132 -0.00104 0.00003
Cl33 -0.00017 0.00000 -0.00075
Cl34 -0.00068 0.00049 -0.00050
Cl35 0.00037 0.00218 0.00150
Cl36 -0.00082 -0.00151 -0.00018
Br1 -0.00033 -0.00007 -0.00050
Br2 -0.00004 -0.00017 -0.00018
Br3 0.00004 0.00029 0.00069
Br4 -0.00042 0.00060 0.00069
Br5 0.00019 0.00003 -0.00012
Br6 0.02076 0.00315 -0.01949
Br7 0.00099 -0.00209 0.00083
Br8 -0.00011 -0.00034 -0.00033

Br6 moved by 0.00116 0.00156 -0.01487; energy -82653.098103
Na1 -0.00026 -0.00064 -0.00053
Na2 -0.00022 0.00011 -0.00038
Al1 0.00070 0.00199 -0.00006
Al2 0.00141 0.00073 0.00143
Al3 -0.00065 -0.00010 0.00087
Al4 0.00174 0.00079 -0.00195
Al5 0.00039 0.00007 0.00205
Al6 -0.00062 0.00090 0.00022
Ti1 0.00006 -0.00017 0.00025
Ti2 -0.00009 -0.00029 0.00019
Ti3 0.00144 -0.00033 -0.00021
Ti4 0.00029 0.00146 -0.00035
Ti5 0.01864 0.00240 -0.01513
Ti6 0.00208 -0.00048 0.00033
Cl1 -0.00036 0.00002 -0.00011
Cl2 0.00076 0.00025 -0.00112
Cl3 -0.00033 0.00019 0.00013
Cl4 -0.00007 0.00063 -0.00010
Cl5 -0.00154 -0.00043 -0.00054
Cl6 -0.00131 0.00000 -0.00039
Cl7 0.00023 0.00030 -0.00054
Cl8 0.00046 -0.00042 -0.00034
Cl9 -0.00035 -0.00205 -0.00058
Cl10 -0.00023 0.00045 0.00017
Cl11 -0.00035 -0.00110 -0.00042
Cl12 -0.00001 0.00034 -0.00010
Cl13 -0.00021 -0.00007 0.00005
Cl14 -0.00075 0.00026 -0.00225
Cl15 0.00037 -0.00024 -0.00022
Cl16 0.00044 -0.00026 0.00026
Cl17 0.00019 0.00169 0.00155
Cl18 0.00013 -0.00048 -0.00045
Cl19 0.00027 0.00048 0.00013
Cl20 0.00051 -0.00062 -0.00087
Cl21 0.00502 0.00066 0.00164
Cl22 0.00049 -0.00048 0.00002
Cl23 0.00077 -0.00068 -0.00287
Cl24 -0.00162 -0.00065 0.00031
Cl25 -0.00146 0.00038 -0.00082
Cl26 0.00014 -0.00014 -0.00037
Cl27 -0.00023 -0.00106 -0.00007
Cl28 0.00020 -0.00221 -0.00116
Cl29 -0.00062 -0.00084 -0.00002
Cl30 0.00040 0.00072 -0.00019
Cl31 -0.00552 -0.00258 0.00323
Cl32 0.00038 0.00058 0.00058
Cl33 0.00053 0.00051 -0.00052
Cl34 0.00052 0.00017 -0.00095
Cl35 0.00039 0.00216 0.00148
Cl36 -0.00073 -0.00154 -0.00010
Br1 -0.00011 0.00001 -0.00029
Br2 -0.00005 -0.00006 -0.00017
Br3 -0.00008 0.00028 0.00066
Br4 -0.00042 0.00059 0.00065
Br5 0.00019 -0.00007 -0.00008
Br6 -0.02024 -0.00286 0.01950
Br7 -0.00068 0.00205 -0.00113
Br8 -0.00012 -0.00037 -0.00033

Br7 moved by 0.01500 0.00000 0.00000; energy -82653.096706
Na1 -0.00069 -0.00074 -0.00070
Na2 -0.00041 0.00012 -0.00040
Al1 0.00060 0.00140 -0.00070
Al2 0.00109 0.00101 0.00169
Al3 0.00098 -0.00081 -0.00005
Al4 0.00115 0.00120 -0.00243
Al5 -0.00025 0.00027 0.00322
Al6 0.00003 0.00113 0.00013
Ti1 0.00173 0.00046 0.00072
Ti2 -0.00273 -0.00085 -0.00040
Ti3 0.00007 0.00096 0.00113
Ti4 0.18780 0.00349 0.00104
Ti5 -0.00299 0.00048 0.00013
Ti6 -0.00018 -0.00067 0.00142
Cl1 -0.00022 0.00001 -0.00014
Cl2 0.00069 -0.00065 -0.00020
Cl3 0.00153 0.00148 0.00005
Cl4 -0.00023 0.00085 0.00006
Cl5 -0.00149 -0.00041 -0.00067
Cl6 -0.00123 0.00009 -0.00080
Cl7 0.00021 0.00023 -0.00047
Cl8 0.00415 -0.00197 -0.00294
Cl9 -0.00020 -0.00186 -0.00044
Cl10 0.00033 -0.00012 -0.00011
Cl11 -0.00127 0.00048 0.00039
Cl12 0.00001 0.00052 0.00011
Cl13 0.00031 -0.00047 0.00069
Cl14 -0.00004 -0.00022 -0.00146
Cl15 0.00420 -0.00672 -0.01082
Cl16 0.00062 -0.00039 0.00000
Cl17 0.00041 0.00202 0.00193
Cl18 -0.00050 -0.00057 -0.00061
Cl19 0.00065 0.00043 -0.00001
Cl20 -0.00029 0.00077 0.00075
Cl21 0.00025 -0.00059 -0.00042
Cl22 0.00417 0.01234 0.00007
Cl23 0.00038 -0.00111 0.00113
Cl24 -0.00159 -0.00077 0.00040
Cl25 -0.00145 0.00051 -0.00115
Cl26 0.00000 -0.00010 0.00001
Cl27 -0.00009 -0.00081 0.00013
Cl28 0.00037 -0.00223 -0.00105
Cl29 0.00014 -0.00162 -0.00036
Cl30 0.00073 0.00035 0.00021
Cl31 0.00005 -0.00075 0.00026
Cl32 0.00137 -0.00074 0.00128
Cl33 0.00016 0.00045 -0.00067
Cl34 0.00012 0.00037 -0.00118
Cl35 0.00059 0.00204 0.00152
Cl36 -0.00095 -0.00167 -0.00019
Br1 -0.00031 0.00022 -0.00048
Br2 -0.00034 -0.00047 -0.00023
Br3 0.00123 0.00155 0.00100
Br4 -0.00019 0.00112 0.00067
Br5 0.00433 -0.00575 0.01014
Br6 0.00150 -0.00083 0.00108
Br7 -0.20590 -0.00308 -0.00128
Br8 0.00149 0.00060 -0.00103

Br7 moved by -0.01500 0.00000 0.00000; energy -82653.096637
Na1 0.00001 -0.00059 -0.00062
Na2 -0.00012 0.00010 -0.00044
Al1 0.00087 0.00264 0.00045
Al2 0.00185 0.00045 0.00109
Al3 -0.00188 0.00057 0.00121
Al4 0.00237 0.00037 -0.00155
Al5 0.00081 0.00034 0.00154
Al6 -0.00082 0.00104 0.00038
Ti1 -0.00121 0.00019 0.00028
Ti2 0.00244 0.00034 0.00093
Ti3 0.00317 -0.00092 -0.00251
Ti4 -0.20028 -0.00314 -0.00125
Ti5 0.00297 -0.00029 -0.00013
Ti6 0.00429 -0.00031 -0.00089
Cl1 -0.00058 0.00011 -0.00012
Cl2 0.00093 -0.00061 -0.00051
Cl3 -0.00204 -0.00110 0.00014
Cl4 0.00005 0.00063 -0.00012
Cl5 -0.00158 -0.00049 -0.00047
Cl6 -0.00124 -0.00031 0.00045
Cl7 0.00030 0.00024 -0.00043
Cl8 -0.00300 0.00104 0.00197
Cl9 -0.00052 -0.00228 -0.00076
Cl10 -0.00090 0.00113 0.00055
Cl11 0.00077 0.00044 0.00041
Cl12 -0.00003 0.00014 -0.00029
Cl13 -0.00075 0.00032 -0.00064
Cl14 -0.00215 0.00062 0.00024
Cl15 -0.00356 0.00641 0.01063
Cl16 0.00023 -0.00012 0.00054
Cl17 -0.00005 0.00134 0.00121
Cl18 0.00056 -0.00055 -0.00032
Cl19 0.00001 0.00042 0.00011
Cl20 0.00089 -0.00037 -0.00089
Cl21 -0.00101 0.00007 0.00101
Cl22 -0.00284 -0.01297 0.00030
Cl23 0.00055 -0.00106 0.00105
Cl24 -0.00168 -0.00054 0.00023
Cl25 -0.00143 0.00021 -0.00040
Cl26 0.00027 -0.00022 -0.00057
Cl27 -0.00034 -0.00131 -0.00026
Cl28 0.00004 -0.00218 -0.00124
Cl29 -0.00138 -0.00004 0.00033
Cl30 0.00007 0.00108 -0.00057
Cl31 -0.00070 -0.00022 -0.00075
Cl32 -0.00222 0.00030 -0.00063
Cl33 0.00019 0.00008 -0.00058
Cl34 -0.00026 0.00027 -0.00029
Cl35 0.00017 0.00230 0.00147
Cl36 -0.00059 -0.00138 -0.00010
Br1 -0.00013 -0.00029 -0.00031
Br2 0.00024 0.00024 -0.00012
Br3 -0.00135 -0.00101 0.00032
Br4 -0.00066 0.00007 0.00068
Br5 -0.00396 0.00581 -0.01052
Br6 -0.00208 0.00102 -0.00069
Br7 0.21890 0.00331 0.00108
Br8 -0.00174 -0.00134 0.00039

Br7 moved by -0.00051 0.01499 0.00000; energy -82653.098092
Na1 -0.00033 -0.00065 -0.00065
Na2 -0.00028 0.00009 -0.00039
Al1 0.00067 0.00209 -0.00016
Al2 0.00148 0.00069 0.00139
Al3 -0.00046 -0.00003 0.00065
Al4 0.00176 0.00076 -0.00194
Al5 0.00023 0.00038 0.00243
Al6 -0.00040 0.00103 0.00027
Ti1 0.00021 0.00013 0.00048
Ti2 -0.00060 0.00100 0.00147
Ti3 0.00184 0.00064 -0.00027
Ti4 -0.00273 0.01467 -0.00001
Ti5 0.00014 0.00118 -0.00043
Ti6 0.00164 -0.00044 0.00036
Cl1 -0.00040 0.00007 -0.00013
Cl2 0.00080 -0.00059 -0.00035
Cl3 0.00037 0.00038 -0.00035
Cl4 -0.00010 0.00070 -0.00006
Cl5 -0.00152 -0.00046 -0.00058
Cl6 -0.00123 -0.00012 -0.00016
Cl7 0.00025 0.00025 -0.00046
Cl8 -0.00035 -0.00045 -0.00009
Cl9 -0.00035 -0.00208 -0.00059
Cl10 -0.00034 0.00052 0.00024
Cl11 -0.00022 0.00043 0.00040
Cl12 0.00000 0.00031 -0.00008
Cl13 -0.00025 -0.00014 0.00001
Cl14 -0.00173 0.00141 0.00038
Cl15 -0.00258 -0.00103 -0.00129
Cl16 0.00043 -0.00026 0.00026
Cl17 0.00022 0.00165 0.00156
Cl18 0.00002 -0.00059 -0.00049
Cl19 0.00034 0.00041 0.00004
Cl20 0.00031 0.00020 -0.00014
Cl21 -0.00031 -0.00029 0.00037
Cl22 0.00720 -0.00322 0.00009
Cl23 0.00047 -0.00106 0.00109
Cl24 -0.00163 -0.00064 0.00030
Cl25 -0.00147 0.00042 -0.00092
Cl26 0.00013 -0.00017 -0.00030
Cl27 -0.00017 -0.00096 0.00004
Cl28 0.00021 -0.00221 -0.00117
Cl29 -0.00050 -0.00104 -0.00005
Cl30 0.00041 0.00071 -0.00018
Cl31 -0.00040 -0.00048 -0.00032
Cl32 -0.00066 -0.00036 0.00012
Cl33 0.00015 0.00026 -0.00058
Cl34 -0.00007 0.00027 -0.00073
Cl35 0.00039 0.00218 0.00148
Cl36 -0.00077 -0.00150 -0.00014
Br1 -0.00023 -0.00005 -0.00044
Br2 0.00007 -0.00010 -0.00017
Br3 0.00112 0.00394 0.00297
Br4 -0.00037 0.00060 0.00063
Br5 -0.00307 -0.00080 0.00062
Br6 -0.00130 0.00328 -0.00161
Br7 0.00365 -0.02278 -0.00061
Br8 0.00020 0.00178 -0.00183

Br7 moved by 0.00051 -0.01499 0.00000; energy -82653.098093
Na1 -0.00035 -0.00068 -0.00067
Na2 -0.00025 0.00013 -0.00045
Al1 0.00081 0.00194 -0.00009
Al2 0.00146 0.00079 0.00139
Al3 -0.00041 -0.00023 0.00049
Al4 0.00176 0.00081 -0.00205
Al5 0.00032 0.00022 0.00234
Al6 -0.00039 0.00114 0.00024
Ti1 0.00032 0.00052 0.00052
Ti2 0.00025 -0.00147 -0.00088
Ti3 0.00132 -0.00064 -0.00110
Ti4 0.00448 -0.01403 -0.00022
Ti5 -0.00021 -0.00105 0.00045
Ti6 0.00243 -0.00054 0.00018
Cl1 -0.00040 0.00005 -0.00013
Cl2 0.00081 -0.00066 -0.00036
Cl3 -0.00093 -0.00007 0.00051
Cl4 -0.00008 0.00078 -0.00001
Cl5 -0.00154 -0.00045 -0.00056
Cl6 -0.00124 -0.00011 -0.00018
Cl7 0.00026 0.00022 -0.00044
Cl8 0.00139 -0.00041 -0.00076
Cl9 -0.00037 -0.00206 -0.00060
Cl10 -0.00023 0.00050 0.00020
Cl11 -0.00029 0.00048 0.00040
Cl12 -0.00003 0.00037 -0.00010
Cl13 -0.00019 -0.00002 0.00005
Cl14 -0.00041 -0.00108 -0.00169
Cl15 0.00320 0.00057 0.00089
Cl16 0.00042 -0.00025 0.00027
Cl17 0.00014 0.00172 0.00158
Cl18 0.00003 -0.00054 -0.00044
Cl19 0.00031 0.00044 0.00005
Cl20 0.00028 0.00021 0.00002
Cl21 -0.00045 -0.00024 0.00022
Cl22 -0.00602 0.00280 0.00030
Cl23 0.00046 -0.00111 0.00108
Cl24 -0.00164 -0.00067 0.00033
Cl25 -0.00142 0.00030 -0.00064
Cl26 0.00013 -0.00015 -0.00024
Cl27 -0.00025 -0.00116 -0.00016
Cl28 0.00021 -0.00221 -0.00113
Cl29 -0.00073 -0.00064 0.00001
Cl30 0.00040 0.00072 -0.00017
Cl31 -0.00025 -0.00049 -0.00016
Cl32 -0.00027 -0.00003 0.00048
Cl33 0.00020 0.00026 -0.00067
Cl34 -0.00007 0.00037 -0.00074
Cl35 0.00037 0.00216 0.00150
Cl36 -0.00078 -0.00154 -0.00015
Br1 -0.00021 -0.00002 -0.00035
Br2 -0.00016 -0.00013 -0.00019
Br3 -0.00116 -0.00323 -0.00152
Br4 -0.00047 0.00059 0.00071
Br5 0.00342 0.00072 -0.00079
Br6 0.00081 -0.00326 0.00210
Br7 -0.00452 0.02273 0.00023
Br8 -0.00041 -0.00241 0.00111

Br7 moved by -0.00116 -0.00156 0.01487; energy -82653.098130
Na1 -0.00032 -0.00064 -0.00072
Na2 -0.00025 0.00011 -0.00048
Al1 0.00072 0.00212 -0.00027
Al2 0.00151 0.00072 0.00131
Al3 -0.00048 -0.00019 0.00048
Al4 0.00184 0.00075 -0.00204
Al5 0.00040 0.00027 0.00207
Al6 -0.00042 0.00110 0.00016
Ti1 0.00014 0.00033 0.00061
Ti2 -0.00008 0.00016 0.00050
Ti3 0.00212 0.00046 -0.00048
Ti4 -0.01343 -0.00111 0.01485
Ti5 -0.00006 -0.00114 0.00028
Ti6 0.00252 -0.00053 0.00008
Cl1 -0.00042 0.00006 -0.00012
Cl2 0.00080 -0.00062 -0.00032
Cl3 -0.00055 -0.00003 0.00006
Cl4 -0.00007 0.00077 -0.00002
Cl5 -0.00155 -0.00050 -0.00046
Cl6 -0.00123 -0.00017 -0.00016
Cl7 0.00027 0.00022 -0.00040
Cl8 -0.00191 0.00009 0.00051
Cl9 -0.00035 -0.00208 -0.00056
Cl10 -0.00035 0.00055 0.00026
Cl11 -0.00017 0.00046 0.00040
Cl12 0.00000 0.00027 -0.00006
Cl13 -0.00032 -0.00011 -0.00004
Cl14 -0.00171 0.00103 0.00002
Cl15 -0.00495 -0.00065 -0.00151
Cl16 0.00041 -0.00025 0.00030
Cl17 0.00016 0.00165 0.00155
Cl18 0.00007 -0.00055 -0.00044
Cl19 0.00026 0.00043 0.00008
Cl20 0.00031 0.00029 0.00082
Cl21 -0.00042 -0.00024 0.00030
Cl22 -0.00028 -0.00112 -0.00014
Cl23 0.00047 -0.00108 0.00110
Cl24 -0.00164 -0.00066 0.00034
Cl25 -0.00142 0.00031 -0.00063
Cl26 0.00015 -0.00017 -0.00016
Cl27 -0.00026 -0.00115 -0.00015
Cl28 0.00019 -0.00220 -0.00112
Cl29 -0.00074 -0.00062 0.00002
Cl30 0.00037 0.00077 -0.00022
Cl31 -0.00032 -0.00044 -0.00026
Cl32 -0.00007 0.00001 0.00058
Cl33 0.00022 0.00021 -0.00068
Cl34 -0.00008 0.00040 -0.00065
Cl35 0.00035 0.00219 0.00151
Cl36 -0.00076 -0.00152 -0.00013
Br1 -0.00023 -0.00002 -0.00043
Br2 -0.00003 -0.00007 -0.00015
Br3 0.00006 0.00201 0.00159
Br4 -0.00040 0.00061 0.00066
Br5 0.00637 0.00131 -0.00317
Br6 0.00063 -0.00195 0.00119
Br7 0.01527 0.00209 -0.01646
Br8 -0.00042 -0.00196 0.00078

Br7 moved by 0.00116 0.00156 -0.01487; energy -82653.098133
Na1 -0.00036 -0.00069 -0.00060
Na2 -0.00028 0.00011 -0.00036
Al1 0.00076 0.00191 0.00002
Al2 0.00143 0.00075 0.00148
Al3 -0.00040 -0.00005 0.00067
Al4 0.00168 0.00083 -0.00195
Al5 0.00015 0.00033 0.00270
Al6 -0.00037 0.00107 0.00035
Ti1 0.00040 0.00031 0.00039
Ti2 -0.00029 -0.00066 0.00004
Ti3 0.00102 -0.00046 -0.00087
Ti4 0.01504 0.00176 -0.01520
Ti5 -0.00003 0.00128 -0.00027
Ti6 0.00155 -0.00045 0.00046
Cl1 -0.00038 0.00006 -0.00014
Cl2 0.00081 -0.00063 -0.00038
Cl3 -0.00004 0.00033 0.00012
Cl4 -0.00011 0.00071 -0.00004
Cl5 -0.00151 -0.00040 -0.00068
Cl6 -0.00124 -0.00006 -0.00019
Cl7 0.00024 0.00025 -0.00050
Cl8 0.00302 -0.00097 -0.00138
Cl9 -0.00037 -0.00206 -0.00063
Cl10 -0.00022 0.00047 0.00018
Cl11 -0.00034 0.00045 0.00039
Cl12 -0.00003 0.00041 -0.00012
Cl13 -0.00012 -0.00005 0.00010
Cl14 -0.00043 -0.00066 -0.00129
Cl15 0.00549 0.00023 0.00110
Cl16 0.00044 -0.00026 0.00024
Cl17 0.00020 0.00172 0.00158
Cl18 -0.00002 -0.00057 -0.00050
Cl19 0.00040 0.00042 0.00001
Cl20 0.00029 0.00011 -0.00090
Cl21 -0.00033 -0.00028 0.00029
Cl22 0.00161 0.00079 0.00051
Cl23 0.00045 -0.00109 0.00108
Cl24 -0.00162 -0.00065 0.00029
Cl25 -0.00146 0.00042 -0.00093
Cl26 0.00012 -0.00015 -0.00039
Cl27 -0.00016 -0.00096 0.00002
Cl28 0.00022 -0.00222 -0.00117
Cl29 -0.00049 -0.00107 -0.00007
Cl30 0.00044 0.00066 -0.00013
Cl31 -0.00032 -0.00053 -0.00023
Cl32 -0.00084 -0.00040 0.00003
Cl33 0.00013 0.00031 -0.00057
Cl34 -0.00006 0.00024 -0.00083
Cl35 0.00042 0.00215 0.00147
Cl36 -0.00078 -0.00153 -0.00016
Br1 -0.00020 -0.00005 -0.00036
Br2 -0.00007 -0.00015 -0.00020
Br3 -0.00012 -0.00141 -0.00024
Br4 -0.00045 0.00059 0.00069
Br5 -0.00609 -0.00133 0.00299
Br6 -0.00112 0.00206 -0.00078
Br7 -0.01599 -0.00227 0.01630
Br8 0.00020 0.00130 -0.00146

Br8 moved by 0.01500 0.00000 0.00000; energy -82653.097267
Na1 -0.00029 -0.00055 -0.00054
Na2 -0.00078 -0.00024 0.00074
Al1 0.00017 0.00225 -0.00015
Al2 0.00133 0.00062 0.00232
Al3 -0.00035 0.00027 0.00144
Al4 0.00003 0.00197 -0.00188
Al5 0.00018 0.00045 0.00274
Al6 -0.00027 0.00086 0.00121
Ti1 -0.00092 0.00147 0.00028
Ti2 0.00270 0.00018 0.00104
Ti3 0.00229 -0.00122 -0.00146
Ti4 -0.00168 0.00009 -0.00011
Ti5 0.00043 -0.00046 -0.00030
Ti6 0.12198 0.06674 -0.07241
Cl1 -0.00033 0.00012 -0.00036
Cl2 0.00086 -0.00069 -0.00070
Cl3 0.00163 -0.00075 0.00279
Cl4 -0.00016 0.00044 -0.00049
Cl5 -0.00142 -0.00043 -0.00070
Cl6 -0.00134 -0.00003 -0.00009
Cl7 0.00007 0.00059 -0.00105
Cl8 0.00063 0.00011 -0.00011
Cl9 -0.00031 -0.00212 -0.00065
Cl10 -0.00082 0.00110 0.00046
Cl11 0.00061 -0.00001 -0.00010
Cl12 0.00014 0.00030 0.00005
Cl13 -0.00048 0.00016 -0.00037
Cl14 -0.00124 0.00022 -0.00051
Cl15 0.00053 -0.00044 -0.00060
Cl16 0.00050 -0.00037 -0.00009
Cl17 0.00048 0.00139 0.00152
Cl18 -0.00007 -0.00066 -0.00056
Cl19 0.00041 0.00041 -0.00006
Cl20 0.00037 0.00008 -0.00043
Cl21 -0.00057 0.00000 0.00079
Cl22 0.00092 0.00047 0.00018
Cl23 0.00046 -0.00095 0.00095
Cl24 -0.00156 -0.00063 0.00004
Cl25 -0.00855 0.00266 -0.00731
Cl26 0.00007 -0.00026 -0.00064
Cl27 0.00383 0.00613 0.00514
Cl28 0.00083 -0.00231 -0.00121
Cl29 0.00762 -0.00481 -0.00387
Cl30 0.00359 -0.00073 0.00292
Cl31 -0.00036 -0.00044 -0.00036
Cl32 -0.00040 0.00008 0.00027
Cl33 0.00030 0.00012 -0.00087
Cl34 -0.00002 0.00027 -0.00092
Cl35 0.00121 0.00189 0.00114
Cl36 -0.00080 -0.00150 -0.00027
Br1 0.00016 -0.00041 0.00024
Br2 0.00130 -0.00113 -0.00119
Br3 -0.00154 0.00026 0.00001
Br4 -0.00069 -0.00027 0.00071
Br5 0.00155 0.00095 -0.00012
Br6 -0.00056 0.00007 0.00018
Br7 0.00179 0.00031 -0.00029
Br8 -0.13358 -0.07166 0.07359

Br8 moved by -0.01500 0.00000 0.00000; energy -82653.097292
Na1 -0.00039 -0.00078 -0.00078
Na2 0.00025 0.00046 -0.00158
Al1 0.00131 0.00179 -0.00010
Al2 0.00162 0.00084 0.00048
Al3 -0.00053 -0.00051 -0.00030
Al4 0.00349 -0.00041 -0.00209
Al5 0.00038 0.00015 0.00202
Al6 -0.00052 0.00131 -0.00070
Ti1 0.00143 -0.00085 0.00071
Ti2 -0.00309 -0.00063 -0.00038
Ti3 0.00086 0.00119 0.00008
Ti4 0.00214 0.00054 -0.00013
Ti5 -0.00052 0.00060 0.00030
Ti6 -0.11348 -0.06400 0.06901
Cl1 -0.00048 0.00000 0.00009
Cl2 0.00075 -0.00056 -0.00001
Cl3 -0.00215 0.00099 -0.00262
Cl4 -0.00002 0.00103 0.00042
Cl5 -0.00164 -0.00047 -0.00044
Cl6 -0.00114 -0.00019 -0.00025
Cl7 0.00044 -0.00012 0.00015
Cl8 0.00042 -0.00094 -0.00072
Cl9 -0.00041 -0.00202 -0.00054
Cl10 0.00025 -0.00008 -0.00002
Cl11 -0.00110 0.00092 0.00090
Cl12 -0.00017 0.00037 -0.00023
Cl13 0.00003 -0.00030 0.00041
Cl14 -0.00092 0.00018 -0.00075
Cl15 0.00011 0.00003 0.00024
Cl16 0.00035 -0.00014 0.00063
Cl17 -0.00012 0.00198 0.00162
Cl18 0.00013 -0.00047 -0.00038
Cl19 0.00025 0.00045 0.00015
Cl20 0.00023 0.00032 0.00031
Cl21 -0.00019 -0.00052 -0.00020
Cl22 0.00040 -0.00088 0.00020
Cl23 0.00047 -0.00123 0.00123
Cl24 -0.00171 -0.00067 0.00058
Cl25 0.00550 -0.00197 0.00571
Cl26 0.00019 -0.00007 0.00009
Cl27 -0.00421 -0.00817 -0.00521
Cl28 -0.00043 -0.00211 -0.00109
Cl29 -0.00869 0.00312 0.00374
Cl30 -0.00287 0.00219 -0.00338
Cl31 -0.00028 -0.00053 -0.00013
Cl32 -0.00052 -0.00046 0.00032
Cl33 0.00005 0.00041 -0.00037
Cl34 -0.00012 0.00038 -0.00055
Cl35 -0.00045 0.00245 0.00184
Cl36 -0.00074 -0.00154 -0.00002
Br1 -0.00059 0.00034 -0.00103
Br2 -0.00145 0.00095 0.00089
Br3 0.00152 0.00032 0.00132
Br4 -0.00017 0.00144 0.00063
Br5 -0.00124 -0.00105 -0.00006
Br6 0.00006 0.00009 0.00022
Br7 -0.00146 -0.00041 0.00000
Br8 0.12907 0.06723 -0.07024

Br8 moved by -0.00051 0.01499 0.00000; energy -82653.097858
Na1 -0.00030 -0.00065 -0.00059
Na2 -0.00070 -0.00012 0.00044
Al1 0.00040 0.00208 -0.00009
Al2 0.00139 0.00074 0.00198
Al3 -0.00041 0.00018 0.00094
Al4 0.00065 0.00190 -0.00231
Al5 0.00023 0.00032 0.00255
Al6 -0.00028 0.00093 0.00091
Ti1 0.00034 0.00230 0.00051
Ti2 0.00060 0.00041 0.00117
Ti3 0.00196 -0.00087 -0.00097
Ti4 0.00004 0.00042 -0.00050
Ti5 0.00013 -0.00025 -0.00024
Ti6 0.06231 0.05354 -0.03956
Cl1 -0.00034 0.00008 -0.00028
Cl2 0.00084 -0.00067 -0.00058
Cl3 -0.00117 0.00006 -0.00129
Cl4 -0.00015 0.00051 -0.00031
Cl5 -0.00146 -0.00043 -0.00067
Cl6 -0.00131 -0.00006 -0.00025
Cl7 0.00012 0.00048 -0.00086
Cl8 0.00070 -0.00036 -0.00024
Cl9 -0.00033 -0.00209 -0.00064
Cl10 -0.00060 0.00085 0.00036
Cl11 -0.00073 0.00151 0.00125
Cl12 0.00006 0.00033 -0.00004
Cl13 -0.00039 0.00012 -0.00039
Cl14 -0.00110 0.00023 -0.00061
Cl15 0.00033 -0.00022 -0.00025
Cl16 0.00047 -0.00035 0.00002
Cl17 0.00038 0.00149 0.00150
Cl18 -0.00002 -0.00060 -0.00050
Cl19 0.00036 0.00043 -0.00001
Cl20 0.00034 0.00015 -0.00021
Cl21 -0.00050 -0.00012 0.00059
Cl22 0.00078 0.00012 0.00020
Cl23 0.00046 -0.00098 0.00100
Cl24 -0.00158 -0.00068 0.00020
Cl25 -0.00103 0.00297 -0.00645
Cl26 0.00012 -0.00025 -0.00046
Cl27 0.00425 0.00346 0.00010
Cl28 0.00054 -0.00233 -0.00117
Cl29 0.00018 -0.01053 0.00116
Cl30 0.00070 -0.00002 0.00003
Cl31 -0.00033 -0.00049 -0.00027
Cl32 -0.00040 -0.00002 0.00030
Cl33 0.00022 0.00014 -0.00078
Cl34 -0.00005 0.00031 -0.00082
Cl35 0.00102 0.00184 0.00128
Cl36 -0.00082 -0.00154 -0.00023
Br1 0.00008 -0.00040 0.00005
Br2 -0.00053 -0.00100 -0.00008
Br3 -0.00069 0.00031 0.00052
Br4 -0.00063 0.00000 0.00065
Br5 0.00078 0.00066 -0.00026
Br6 -0.00037 0.00008 0.00020
Br7 0.00106 0.00202 -0.00145
Br8 -0.06576 -0.05601 0.04544

Br8 moved by 0.00051 -0.01499 0.00000; energy -82653.097868
Na1 -0.00038 -0.00067 -0.00073
Na2 0.00017 0.00034 -0.00129
Al1 0.00107 0.00196 -0.00016
Al2 0.00155 0.00073 0.00080
Al3 -0.00047 -0.00044 0.00020
Al4 0.00287 -0.00033 -0.00168
Al5 0.00032 0.00028 0.00221
Al6 -0.00051 0.00125 -0.00040
Ti1 0.00013 -0.00166 0.00051
Ti2 -0.00098 -0.00091 -0.00061
Ti3 0.00119 0.00088 -0.00040
Ti4 0.00044 0.00021 0.00027
Ti5 -0.00022 0.00040 0.00025
Ti6 -0.05678 -0.05454 0.03918
Cl1 -0.00046 0.00004 0.00002
Cl2 0.00077 -0.00058 -0.00012
Cl3 0.00058 0.00025 0.00146
Cl4 -0.00003 0.00097 0.00025
Cl5 -0.00160 -0.00048 -0.00047
Cl6 -0.00116 -0.00017 -0.00009
Cl7 0.00040 -0.00001 -0.00003
Cl8 0.00034 -0.00049 -0.00061
Cl9 -0.00039 -0.00205 -0.00056
Cl10 0.00003 0.00016 0.00008
Cl11 0.00025 -0.00055 -0.00043
Cl12 -0.00009 0.00034 -0.00014
Cl13 -0.00005 -0.00028 0.00045
Cl14 -0.00107 0.00016 -0.00065
Cl15 0.00031 -0.00020 -0.00011
Cl16 0.00038 -0.00016 0.00051
Cl17 -0.00002 0.00187 0.00163
Cl18 0.00007 -0.00052 -0.00043
Cl19 0.00029 0.00043 0.00010
Cl20 0.00026 0.00026 0.00010
Cl21 -0.00025 -0.00040 -0.00001
Cl22 0.00054 -0.00054 0.00018
Cl23 0.00047 -0.00119 0.00118
Cl24 -0.00169 -0.00063 0.00043
Cl25 -0.00180 -0.00224 0.00486
Cl26 0.00014 -0.00007 -0.00009
Cl27 -0.00457 -0.00553 -0.00028
Cl28 -0.00013 -0.00209 -0.00112
Cl29 -0.00139 0.00879 -0.00119
Cl30 0.00013 0.00145 -0.00036
Cl31 -0.00032 -0.00048 -0.00022
Cl32 -0.00052 -0.00037 0.00030
Cl33 0.00014 0.00038 -0.00047
Cl34 -0.00009 0.00033 -0.00065
Cl35 -0.00025 0.00250 0.00170
Cl36 -0.00073 -0.00151 -0.00006
Br1 -0.00051 0.00032 -0.00084
Br2 0.00044 0.00079 -0.00027
Br3 0.00065 0.00027 0.00082
Br4 -0.00021 0.00119 0.00068
Br5 -0.00043 -0.00073 0.00007
Br6 -0.00014 0.00008 0.00019
Br7 -0.00077 -0.00221 0.00123
Br8 0.06397 0.05537 -0.04522

Br8 moved by -0.00116 -0.00156 0.01487; energy -82653.097586
Na1 -0.00033 -0.00079 -0.00077
Na2 0.00035 0.00045 -0.00161
Al1 0.00118 0.00184 -0.00006
Al2 0.00158 0.00079 0.00058
Al3 -0.00061 -0.00040 -0.00038
Al4 0.00352 -0.00039 -0.00160
Al5 0.00033 0.00015 0.00204
Al6 -0.00056 0.00129 -0.00066
Ti1 0.00103 -0.00072 0.00071
Ti2 -0.00057 -0.00122 -0.00101
Ti3 0.00112 0.00092 0.00001
Ti4 0.00077 0.00057 -0.00058
Ti5 -0.00037 0.00053 0.00024
Ti6 -0.07989 -0.05121 0.06959
Cl1 -0.00048 0.00002 0.00007
Cl2 0.00076 -0.00057 -0.00004
Cl3 0.00143 -0.00023 0.00271
Cl4 -0.00001 0.00098 0.00040
Cl5 -0.00161 -0.00047 -0.00048
Cl6 -0.00118 -0.00016 -0.00030
Cl7 0.00046 -0.00012 0.00014
Cl8 0.00038 -0.00076 -0.00068
Cl9 -0.00041 -0.00204 -0.00056
Cl10 0.00011 0.00007 0.00004
Cl11 -0.00088 0.00126 0.00094
Cl12 -0.00015 0.00035 -0.00022
Cl13 0.00000 -0.00031 0.00059
Cl14 -0.00096 0.00018 -0.00072
Cl15 0.00024 -0.00002 0.00013
Cl16 0.00037 -0.00015 0.00059
Cl17 -0.00009 0.00192 0.00159
Cl18 0.00016 -0.00047 -0.00038
Cl19 0.00027 0.00044 0.00014
Cl20 0.00023 0.00031 0.00031
Cl21 -0.00023 -0.00048 -0.00013
Cl22 0.00046 -0.00079 0.00021
Cl23 0.00047 -0.00121 0.00122
Cl24 -0.00173 -0.00064 0.00047
Cl25 -0.00337 -0.00449 0.00675
Cl26 0.00024 -0.00014 0.00007
Cl27 -0.00015 -0.00587 -0.00900
Cl28 -0.00023 -0.00210 -0.00104
Cl29 -0.00612 0.00400 0.00185
Cl30 0.00106 0.00111 0.00071
Cl31 -0.00029 -0.00052 -0.00014
Cl32 -0.00054 -0.00044 0.00031
Cl33 0.00007 0.00040 -0.00037
Cl34 -0.00011 0.00037 -0.00056
Cl35 -0.00039 0.00239 0.00166
Cl36 -0.00071 -0.00152 -0.00002
Br1 -0.00053 0.00032 -0.00090
Br2 -0.00073 0.00076 0.00043
Br3 0.00045 0.00007 0.00346
Br4 -0.00023 0.00138 0.00048
Br5 0.00018 -0.00049 0.00041
Br6 -0.00004 0.00009 0.00021
Br7 -0.00078 -0.00181 0.00093
Br8 0.08694 0.05751 -0.07779

Br8 moved by 0.00116 0.00156 -0.01487; energy -82653.097588
Na1 -0.00035 -0.00054 -0.00056
Na2 -0.00088 -0.00023 0.00077
Al1 0.00030 0.00219 -0.00019
Al2 0.00136 0.00068 0.00218
Al3 -0.00027 0.00016 0.00149
Al4 -0.00003 0.00201 -0.00243
Al5 0.00023 0.00044 0.00271
Al6 -0.00023 0.00088 0.00116
Ti1 -0.00050 0.00134 0.00030
Ti2 0.00019 0.00074 0.00157
Ti3 0.00203 -0.00093 -0.00137
Ti4 -0.00029 0.00005 0.00035
Ti5 0.00028 -0.00039 -0.00023
Ti6 0.08725 0.05214 -0.07000
Cl1 -0.00032 0.00010 -0.00032
Cl2 0.00085 -0.00068 -0.00066
Cl3 -0.00197 0.00050 -0.00251
Cl4 -0.00017 0.00049 -0.00045
Cl5 -0.00145 -0.00043 -0.00066
Cl6 -0.00130 -0.00006 -0.00005
Cl7 0.00006 0.00059 -0.00103
Cl8 0.00067 -0.00009 -0.00017
Cl9 -0.00031 -0.00210 -0.00063
Cl10 -0.00068 0.00095 0.00040
Cl11 0.00036 -0.00032 -0.00014
Cl12 0.00011 0.00032 0.00004
Cl13 -0.00044 0.00015 -0.00052
Cl14 -0.00119 0.00022 -0.00054
Cl15 0.00040 -0.00040 -0.00049
Cl16 0.00048 -0.00036 -0.00004
Cl17 0.00045 0.00145 0.00154
Cl18 -0.00010 -0.00066 -0.00055
Cl19 0.00039 0.00041 -0.00004
Cl20 0.00036 0.00009 -0.00042
Cl21 -0.00053 -0.00004 0.00072
Cl22 0.00085 0.00037 0.00017
Cl23 0.00045 -0.00096 0.00096
Cl24 -0.00154 -0.00069 0.00017
Cl25 0.00060 0.00536 -0.00848
Cl26 0.00003 -0.00018 -0.00061
Cl27 -0.00032 0.00379 0.00898
Cl28 0.00065 -0.00232 -0.00123
Cl29 0.00491 -0.00570 -0.00190
Cl30 -0.00027 0.00030 -0.00106
Cl31 -0.00036 -0.00045 -0.00035
Cl32 -0.00039 0.00006 0.00029
Cl33 0.00028 0.00013 -0.00087
Cl34 -0.00003 0.00027 -0.00090
Cl35 0.00117 0.00194 0.00133
Cl36 -0.00083 -0.00153 -0.00026
Br1 0.00009 -0.00038 0.00009
Br2 0.00062 -0.00096 -0.00077
Br3 -0.00049 0.00050 -0.00198
Br4 -0.00061 -0.00019 0.00086
Br5 0.00018 0.00044 -0.00061
Br6 -0.00046 0.00007 0.00018
Br7 0.00108 0.00166 -0.00119
Br8 -0.09049 -0.06024 0.07793
```

The force constants are Φ(iα, jβ) = −ΔF(jβ)/Δu(iα), with the forces at rest taken off. In the first cell the force on Na1 changes by -0.03684 eV/Å along its shift, so its spring that way is 0.03684/0.015 = 2.456 eV/Å² from this one sense. The two senses are averaged, and symmetry supplies the other atoms.

An exact Φ is symmetric, and each row sums to zero over the atoms, since moving the whole crystal costs nothing. The raw one is asymmetric by 0.00033 eV/Å² in root mean square and 0.0059 at most, and its sums miss zero by up to 0.0019. Both faults were taken out. That repair, weighted by the masses and applied to a mode's eigenvector, measures the mode's noise, which is taken as no less than the root-mean-square asymmetry divided by the mode's mean mass, weighted by the squared displacements. For the lowest mode its size is 2.22e-05 eV/Å²/amu, which is worth 521.47 × √2.22e-05 = 2.5 cm⁻¹. A mode whose frequency is under its own noise can't be told from zero.

Each site's own block of Φ gives the springs that hold it when all other atoms stand still, and the frequencies at which it would rattle alone:

| Site | Atoms | Principal springs (eV/Å²) | Lone frequencies (cm⁻¹) |
| --- | --- | --- | --- |
| Na1 | 1 | 1.31 1.82 2.66 | 125 147 178 |
| Na2 | 1 | 1.51 1.79 2.55 | 133 146 174 |
| Al1 | 1 | 9.16 17.81 23.15 | 304 424 483 |
| Al2 | 1 | 10.10 14.84 23.19 | 319 387 483 |
| Al3 | 1 | 9.06 18.44 21.85 | 302 431 469 |
| Al4 | 1 | 8.88 17.87 23.25 | 299 424 484 |
| Al5 | 1 | 10.05 14.96 23.13 | 318 388 483 |
| Al6 | 1 | 9.08 18.44 21.97 | 303 431 471 |
| Ti1 | 1 | 20.17 21.76 23.18 | 338 352 363 |
| Ti2 | 1 | 20.11 21.85 23.16 | 338 352 363 |
| Ti3 | 1 | 21.97 24.44 24.67 | 353 373 374 |
| Ti4 | 1 | 19.96 21.59 23.63 | 337 350 366 |
| Ti5 | 1 | 21.15 23.11 23.83 | 347 362 368 |
| Ti6 | 1 | 20.70 22.84 24.26 | 343 360 371 |
| Cl1 | 1 | 1.48 2.16 15.08 | 107 129 340 |
| Cl2 | 1 | 1.23 1.41 16.78 | 97 104 359 |
| Cl3 | 1 | 1.17 1.34 15.45 | 95 101 344 |
| Cl4 | 1 | 1.40 2.44 14.37 | 104 137 332 |
| Cl5 | 1 | 1.46 7.10 10.58 | 106 233 285 |
| Cl6 | 1 | 0.90 1.64 14.67 | 83 112 335 |
| Cl7 | 1 | 1.17 2.18 13.99 | 95 129 328 |
| Cl8 | 1 | 0.99 1.34 16.87 | 87 101 360 |
| Cl9 | 1 | 1.27 2.24 14.69 | 99 131 336 |
| Cl10 | 1 | 1.04 1.13 16.91 | 89 93 360 |
| Cl11 | 1 | 1.06 1.36 16.22 | 90 102 353 |
| Cl12 | 1 | 0.85 1.33 16.73 | 81 101 358 |
| Cl13 | 1 | 1.09 1.23 16.17 | 91 97 352 |
| Cl14 | 1 | 0.98 1.28 16.94 | 87 99 360 |
| Cl15 | 1 | 1.11 1.19 15.57 | 92 95 346 |
| Cl16 | 1 | 1.27 1.51 17.21 | 99 108 363 |
| Cl17 | 1 | 1.19 2.59 14.73 | 96 141 336 |
| Cl18 | 1 | 1.58 6.82 10.33 | 110 229 281 |
| Cl19 | 1 | 1.53 2.11 15.14 | 108 127 341 |
| Cl20 | 1 | 1.24 1.46 16.60 | 98 106 357 |
| Cl21 | 1 | 1.24 1.28 15.69 | 97 99 347 |
| Cl22 | 1 | 0.97 1.12 16.42 | 86 93 355 |
| Cl23 | 1 | 1.36 2.47 14.39 | 102 138 332 |
| Cl24 | 1 | 1.47 7.04 10.66 | 106 232 286 |
| Cl25 | 1 | 0.87 1.78 14.59 | 82 117 335 |
| Cl26 | 1 | 1.18 2.19 13.89 | 95 130 326 |
| Cl27 | 1 | 0.98 1.34 16.82 | 86 101 359 |
| Cl28 | 1 | 1.26 2.35 14.82 | 98 134 337 |
| Cl29 | 1 | 1.01 1.11 16.75 | 88 92 358 |
| Cl30 | 1 | 0.85 1.35 16.80 | 81 102 359 |
| Cl31 | 1 | 1.10 1.30 16.04 | 92 100 351 |
| Cl32 | 1 | 1.20 1.24 16.20 | 96 98 353 |
| Cl33 | 1 | 1.10 1.23 15.51 | 92 97 345 |
| Cl34 | 1 | 1.30 1.53 17.19 | 100 108 363 |
| Cl35 | 1 | 1.25 2.37 14.69 | 98 135 336 |
| Cl36 | 1 | 1.56 6.79 10.33 | 109 228 282 |
| Br1 | 1 | 0.94 1.19 14.08 | 57 64 219 |
| Br2 | 1 | 0.91 1.22 14.09 | 56 65 219 |
| Br3 | 1 | 1.24 1.43 14.03 | 65 70 219 |
| Br4 | 1 | 1.23 1.35 14.19 | 65 68 220 |
| Br5 | 1 | 0.98 1.25 13.94 | 58 65 218 |
| Br6 | 1 | 1.29 1.41 14.23 | 66 69 220 |
| Br7 | 1 | 1.11 1.52 14.16 | 61 72 220 |
| Br8 | 1 | 0.94 1.44 14.78 | 57 70 224 |

#### The modes

Dividing Φ by the square roots of the two masses gives the dynamical matrix, whose eigenvalues are the squared frequencies. Three are the crystal's rigid translations, which leaves 171 optical modes. The matrix was first split by the point group's representations, so that each mode has a label however close two frequencies lie. By symmetry the optical modes are 171A, allowed in both Raman and infrared spectra.

For the highest mode the eigenvalue is 1.2715 eV/Å²/amu, and 521.47 × √1.2715 = 588.0 cm⁻¹. These are transverse frequencies, without the field of a long polar wave. The number of atoms that take part is the inverse of the sum of the squares of their shares of the kinetic energy.

| Mode | cm⁻¹ | THz | Symmetry | Allowed in | Atoms taking part | Kinetic energy and motion |
| --- | --- | --- | --- | --- | --- | --- |
| 1 | 15.1 | 0.45 | A | Raman and infrared | 10.8 | Cl 76% |
| 2 | 19.7 | 0.59 | A | Raman and infrared | 8.7 | Cl 79% |
| 3 | 21.1 | 0.63 | A | Raman and infrared | 12.4 | Br 61%, Cl 32% |
| 4 | 23.5 | 0.70 | A | Raman and infrared | 20.8 | Cl 61%, Br 27% |
| 5 | 24.7 | 0.74 | A | Raman and infrared | 25.0 | Cl 66%, Br 16% |
| 6 | 26.1 | 0.78 | A | Raman and infrared | 19.3 | Br 45%, Cl 43% |
| 7 | 26.5 | 0.80 | A | Raman and infrared | 20.5 | Cl 44%, Br 42% |
| 8 | 27.3 | 0.82 | A | Raman and infrared | 27.2 | Cl 62%, Br 22% |
| 9 | 29.3 | 0.88 | A | Raman and infrared | 23.5 | Cl 55%, Br 35% |
| 10 | 30.8 | 0.92 | A | Raman and infrared | 24.2 | Cl 69%, Br 22% |
| 11 | 31.1 | 0.93 | A | Raman and infrared | 20.3 | Cl 63%, Br 28% |
| 12 | 32.1 | 0.96 | A | Raman and infrared | 16.0 | Br 48%, Cl 42% |
| 13 | 33.2 | 1.00 | A | Raman and infrared | 32.6 | Cl 58%, Br 27% |
| 14 | 34.3 | 1.03 | A | Raman and infrared | 11.2 | Cl 48%, Br 43% |
| 15 | 35.4 | 1.06 | A | Raman and infrared | 20.2 | Cl 46%, Br 43% |
| 16 | 36.8 | 1.10 | A | Raman and infrared | 18.8 | Br 50%, Cl 37% |
| 17 | 37.6 | 1.13 | A | Raman and infrared | 20.6 | Cl 58%, Br 31% |
| 18 | 38.7 | 1.16 | A | Raman and infrared | 27.0 | Cl 66%, Br 23% |
| 19 | 39.5 | 1.18 | A | Raman and infrared | 26.4 | Cl 54%, Br 34% |
| 20 | 40.3 | 1.21 | A | Raman and infrared | 32.3 | Cl 68% |
| 21 | 40.9 | 1.23 | A | Raman and infrared | 28.2 | Cl 64%, Br 24% |
| 22 | 41.2 | 1.23 | A | Raman and infrared | 30.1 | Cl 67%, Br 20% |
| 23 | 42.1 | 1.26 | A | Raman and infrared | 15.2 | Br 51%, Cl 35% |
| 24 | 43.6 | 1.31 | A | Raman and infrared | 22.6 | Cl 69%, Br 20% |
| 25 | 44.7 | 1.34 | A | Raman and infrared | 18.9 | Cl 53%, Br 34% |
| 26 | 45.0 | 1.35 | A | Raman and infrared | 9.4 | Br 47%, Cl 46% |
| 27 | 45.4 | 1.36 | A | Raman and infrared | 28.9 | Cl 61%, Br 27% |
| 28 | 46.5 | 1.39 | A | Raman and infrared | 37.6 | Cl 66%, Br 20% |
| 29 | 48.0 | 1.44 | A | Raman and infrared | 25.6 | Cl 65%, Br 28% |
| 30 | 48.6 | 1.46 | A | Raman and infrared | 36.7 | Cl 63%, Br 24% |
| 31 | 50.9 | 1.53 | A | Raman and infrared | 22.5 | Cl 74%, Br 19% |
| 32 | 51.6 | 1.55 | A | Raman and infrared | 28.2 | Cl 54%, Br 34% |
| 33 | 52.0 | 1.56 | A | Raman and infrared | 28.4 | Cl 59%, Br 26% |
| 34 | 53.3 | 1.60 | A | Raman and infrared | 26.0 | Cl 68%, Br 18% |
| 35 | 54.2 | 1.62 | A | Raman and infrared | 16.2 | Br 52%, Cl 39% |
| 36 | 54.4 | 1.63 | A | Raman and infrared | 25.8 | Cl 57%, Br 29% |
| 37 | 55.2 | 1.65 | A | Raman and infrared | 25.2 | Cl 75% |
| 38 | 56.5 | 1.69 | A | Raman and infrared | 18.5 | Cl 59%, Br 34% |
| 39 | 58.6 | 1.76 | A | Raman and infrared | 22.7 | Cl 66%, Br 24% |
| 40 | 59.1 | 1.77 | A | Raman and infrared | 20.8 | Cl 62%, Br 22% |
| 41 | 60.1 | 1.80 | A | Raman and infrared | 27.7 | Cl 69%, Br 18% |
| 42 | 61.0 | 1.83 | A | Raman and infrared | 24.3 | Cl 71% |
| 43 | 61.7 | 1.85 | A | Raman and infrared | 29.7 | Cl 79% |
| 44 | 62.3 | 1.87 | A | Raman and infrared | 28.3 | Cl 66%, Br 23% |
| 45 | 63.6 | 1.91 | A | Raman and infrared | 33.3 | Cl 63%, Br 23% |
| 46 | 64.3 | 1.93 | A | Raman and infrared | 31.9 | Cl 74% |
| 47 | 65.2 | 1.95 | A | Raman and infrared | 23.1 | Cl 59%, Br 32% |
| 48 | 65.8 | 1.97 | A | Raman and infrared | 27.1 | Cl 78% |
| 49 | 66.9 | 2.00 | A | Raman and infrared | 22.5 | Cl 53%, Br 36% |
| 50 | 68.4 | 2.05 | A | Raman and infrared | 8.3 | Cl 87% |
| 51 | 69.5 | 2.08 | A | Raman and infrared | 25.1 | Cl 81% |
| 52 | 74.1 | 2.22 | A | Raman and infrared | 15.9 | Cl 90% |
| 53 | 75.1 | 2.25 | A | Raman and infrared | 14.9 | Cl 91% |
| 54 | 76.0 | 2.28 | A | Raman and infrared | 20.2 | Cl 83% |
| 55 | 80.2 | 2.40 | A | Raman and infrared | 15.9 | Cl 87% |
| 56 | 81.0 | 2.43 | A | Raman and infrared | 16.3 | Cl 89% |
| 57 | 82.6 | 2.48 | A | Raman and infrared | 12.3 | Cl 89% |
| 58 | 85.4 | 2.56 | A | Raman and infrared | 20.5 | Cl 84% |
| 59 | 87.0 | 2.61 | A | Raman and infrared | 28.8 | Cl 67%, Br 24% |
| 60 | 87.9 | 2.64 | A | Raman and infrared | 6.5 | Br 63%, Cl 28% |
| 61 | 90.0 | 2.70 | A | Raman and infrared | 9.3 | Br 49%, Cl 40% |
| 62 | 91.1 | 2.73 | A | Raman and infrared | 8.7 | Br 68%, Cl 23% |
| 63 | 94.6 | 2.84 | A | Raman and infrared | 12.0 | Cl 64%, Na 21% |
| 64 | 94.9 | 2.84 | A | Raman and infrared | 14.1 | Cl 88% |
| 65 | 96.3 | 2.89 | A | Raman and infrared | 15.3 | Cl 81% |
| 66 | 100.0 | 3.00 | A | Raman and infrared | 10.5 | Cl 76%, Br 20% |
| 67 | 100.2 | 3.00 | A | Raman and infrared | 21.7 | Cl 77% |
| 68 | 102.8 | 3.08 | A | Raman and infrared | 18.6 | Cl 76% |
| 69 | 103.4 | 3.10 | A | Raman and infrared | 14.0 | Cl 80%, Br 16% |
| 70 | 105.0 | 3.15 | A | Raman and infrared | 24.8 | Cl 78% |
| 71 | 106.0 | 3.18 | A | Raman and infrared | 16.2 | Cl 81% |
| 72 | 106.4 | 3.19 | A | Raman and infrared | 16.6 | Cl 80% |
| 73 | 107.5 | 3.22 | A | Raman and infrared | 10.8 | Cl 75%, Br 18% |
| 74 | 108.0 | 3.24 | A | Raman and infrared | 19.7 | Cl 78% |
| 75 | 109.5 | 3.28 | A | Raman and infrared | 9.2 | Cl 75%, Br 17% |
| 76 | 111.2 | 3.33 | A | Raman and infrared | 18.3 | Cl 72%, Br 19% |
| 77 | 111.5 | 3.34 | A | Raman and infrared | 11.3 | Cl 63%, Br 26% |
| 78 | 112.7 | 3.38 | A | Raman and infrared | 17.7 | Cl 63%, Br 18%, Ti 17% |
| 79 | 113.0 | 3.39 | A | Raman and infrared | 16.3 | Cl 72% |
| 80 | 113.4 | 3.40 | A | Raman and infrared | 11.6 | Cl 59%, Br 23%, Ti 17% |
| 81 | 114.1 | 3.42 | A | Raman and infrared | 7.7 | Cl 64%, Br 24% |
| 82 | 115.6 | 3.46 | A | Raman and infrared | 14.0 | Cl 66%, Br 18% |
| 83 | 116.2 | 3.48 | A | Raman and infrared | 5.4 | Cl 96% |
| 84 | 117.3 | 3.52 | A | Raman and infrared | 24.3 | Cl 74% |
| 85 | 118.6 | 3.56 | A | Raman and infrared | 23.1 | Cl 84% |
| 86 | 119.7 | 3.59 | A | Raman and infrared | 9.4 | Cl 76%, Br 15% |
| 87 | 120.2 | 3.60 | A | Raman and infrared | 18.7 | Cl 85% |
| 88 | 121.7 | 3.65 | A | Raman and infrared | 22.1 | Cl 80% |
| 89 | 122.9 | 3.68 | A | Raman and infrared | 17.9 | Cl 77% |
| 90 | 123.1 | 3.69 | A | Raman and infrared | 20.0 | Cl 78% |
| 91 | 124.2 | 3.72 | A | Raman and infrared | 20.2 | Cl 82% |
| 92 | 125.0 | 3.75 | A | Raman and infrared | 15.1 | Cl 78% |
| 93 | 125.6 | 3.77 | A | Raman and infrared | 19.1 | Cl 81% |
| 94 | 126.3 | 3.79 | A | Raman and infrared | 19.3 | Cl 79% |
| 95 | 127.7 | 3.83 | A | Raman and infrared | 20.9 | Cl 79% |
| 96 | 129.8 | 3.89 | A | Raman and infrared | 15.7 | Cl 81% |
| 97 | 130.3 | 3.91 | A | Raman and infrared | 9.2 | Cl 85% |
| 98 | 132.1 | 3.96 | A | Raman and infrared | 8.5 | Cl 76%, Ti 17% |
| 99 | 134.7 | 4.04 | A | Raman and infrared | 24.2 | Cl 65%, Na 18% |
| 100 | 136.1 | 4.08 | A | Raman and infrared | 14.0 | Cl 82% |
| 101 | 136.7 | 4.10 | A | Raman and infrared | 16.9 | Cl 81% |
| 102 | 139.0 | 4.17 | A | Raman and infrared | 15.5 | Cl 81% |
| 103 | 140.6 | 4.22 | A | Raman and infrared | 19.9 | Cl 70%, Na 19% |
| 104 | 142.4 | 4.27 | A | Raman and infrared | 20.7 | Cl 68%, Na 19% |
| 105 | 147.5 | 4.42 | A | Raman and infrared | 20.5 | Cl 80% |
| 106 | 150.9 | 4.52 | A | Raman and infrared | 19.3 | Cl 78%, Al 17% |
| 107 | 152.1 | 4.56 | A | Raman and infrared | 18.5 | Cl 74%, Na 17% |
| 108 | 158.1 | 4.74 | A | Raman and infrared | 15.9 | Cl 65%, Na 24% |
| 109 | 163.3 | 4.90 | A | Raman and infrared | 16.2 | Cl 82% |
| 110 | 165.8 | 4.97 | A | Raman and infrared | 21.8 | Cl 78%, Al 16% |
| 111 | 166.1 | 4.98 | A | Raman and infrared | 19.6 | Cl 73%, Al 18% |
| 112 | 170.3 | 5.11 | A | Raman and infrared | 15.1 | Cl 70%, Al 19% |
| 113 | 171.3 | 5.14 | A | Raman and infrared | 13.3 | Cl 69%, Al 18% |
| 114 | 176.1 | 5.28 | A | Raman and infrared | 19.7 | Cl 80% |
| 115 | 177.1 | 5.31 | A | Raman and infrared | 18.6 | Cl 80% |
| 116 | 181.8 | 5.45 | A | Raman and infrared | 13.2 | Cl 62%, Na 28% |
| 117 | 184.7 | 5.54 | A | Raman and infrared | 11.8 | Cl 60%, Na 29% |
| 118 | 188.9 | 5.66 | A | Raman and infrared | 18.2 | Cl 66%, Al 18%, Na 16% |
| 119 | 190.1 | 5.70 | A | Raman and infrared | 15.5 | Cl 63%, Na 20%, Al 16% |
| 120 | 191.2 | 5.73 | A | Raman and infrared | 17.5 | Cl 64%, Na 22% |
| 121 | 196.6 | 5.89 | A | Raman and infrared | 20.4 | Cl 76%, Al 17% |
| 122 | 201.2 | 6.03 | A | Raman and infrared | 8.1 | Cl 58%, Na 27% |
| 123 | 205.9 | 6.17 | A | Raman and infrared | 4.3 | Cl 46%, Na 45% |
| 124 | 291.1 | 8.73 | A | Raman and infrared | 5.5 | Br 48%, Cl 36%, Ti 16% |
| 125 | 291.9 | 8.75 | A | Raman and infrared | 6.0 | Br 48%, Cl 36%, Ti 16% |
| 126 | 292.6 | 8.77 | A | Raman and infrared | 5.5 | Br 48%, Cl 37%, Ti 16% |
| 127 | 300.3 | 9.00 | A | Raman and infrared | 17.7 | Cl 77%, Al 23% |
| 128 | 302.1 | 9.06 | A | Raman and infrared | 17.7 | Cl 78%, Al 22% |
| 129 | 311.1 | 9.33 | A | Raman and infrared | 8.7 | Cl 74%, Al 26%; stretches Al–Cl |
| 130 | 313.0 | 9.38 | A | Raman and infrared | 9.1 | Cl 75%, Al 24%; stretches Al–Cl |
| 131 | 325.5 | 9.76 | A | Raman and infrared | 4.8 | Cl 48%, Br 31%, Ti 21% |
| 132 | 328.1 | 9.84 | A | Raman and infrared | 4.9 | Cl 51%, Br 30%, Ti 19% |
| 133 | 337.5 | 10.12 | A | Raman and infrared | 4.5 | Cl 90%; stretches Al–Cl |
| 134 | 337.8 | 10.13 | A | Raman and infrared | 4.4 | Cl 89%; stretches Al–Cl |
| 135 | 360.9 | 10.82 | A | Raman and infrared | 10.9 | Cl 60%, Al 40%; stretches Al–Cl |
| 136 | 364.0 | 10.91 | A | Raman and infrared | 12.8 | Cl 62%, Al 37%; stretches Al–Cl |
| 137 | 381.8 | 11.45 | A | Raman and infrared | 4.0 | Cl 99%; stretches Ti–Cl |
| 138 | 389.2 | 11.67 | A | Raman and infrared | 3.9 | Ti 71%, Br 26% |
| 139 | 392.4 | 11.76 | A | Raman and infrared | 3.0 | Ti 72%, Br 26% |
| 140 | 394.4 | 11.82 | A | Raman and infrared | 5.5 | Ti 66%, Br 24% |
| 141 | 396.8 | 11.90 | A | Raman and infrared | 19.4 | Cl 60%, Al 32%; stretches Al–Cl |
| 142 | 398.8 | 11.96 | A | Raman and infrared | 17.8 | Cl 60%, Al 34%; stretches Al–Cl |
| 143 | 416.2 | 12.48 | A | Raman and infrared | 15.3 | Al 52%, Cl 47%; stretches Al–Cl |
| 144 | 422.2 | 12.66 | A | Raman and infrared | 13.5 | Al 55%, Cl 44%; stretches Al–Cl |
| 145 | 436.5 | 13.09 | A | Raman and infrared | 3.0 | Ti 51%, Cl 42%; stretches Ti–Cl |
| 146 | 439.9 | 13.19 | A | Raman and infrared | 3.4 | Ti 50%, Cl 44%; stretches Ti–Cl |
| 147 | 456.7 | 13.69 | A | Raman and infrared | 5.3 | Ti 51%, Cl 46%; stretches Ti–Cl |
| 148 | 459.1 | 13.76 | A | Raman and infrared | 3.4 | Ti 51%, Cl 46%; stretches Ti–Cl |
| 149 | 461.9 | 13.85 | A | Raman and infrared | 5.4 | Ti 51%, Cl 45%; stretches Ti–Cl |
| 150 | 473.4 | 14.19 | A | Raman and infrared | 4.3 | Ti 49%, Cl 47%; stretches Ti–Cl |
| 151 | 479.3 | 14.37 | A | Raman and infrared | 5.0 | Ti 48%, Cl 46%; stretches Ti–Cl |
| 152 | 483.8 | 14.50 | A | Raman and infrared | 10.4 | Cl 45%, Ti 44%; stretches Ti–Cl |
| 153 | 485.8 | 14.56 | A | Raman and infrared | 6.7 | Ti 53%, Cl 46%; stretches Ti–Cl |
| 154 | 488.4 | 14.64 | A | Raman and infrared | 10.4 | Cl 42%, Al 35%, Ti 23%; stretches Al–Cl and Ti–Cl |
| 155 | 489.1 | 14.66 | A | Raman and infrared | 11.7 | Cl 44%, Ti 32%, Al 25%; stretches Ti–Cl and Al–Cl |
| 156 | 492.0 | 14.75 | A | Raman and infrared | 7.5 | Al 44%, Cl 41%; stretches Al–Cl |
| 157 | 492.1 | 14.75 | A | Raman and infrared | 5.6 | Ti 51%, Cl 46%; stretches Ti–Cl |
| 158 | 494.6 | 14.83 | A | Raman and infrared | 5.9 | Ti 53%, Cl 46%; stretches Ti–Cl |
| 159 | 499.6 | 14.98 | A | Raman and infrared | 7.9 | Ti 51%, Cl 46%; stretches Ti–Cl |
| 160 | 502.4 | 15.06 | A | Raman and infrared | 3.8 | Ti 51%, Cl 46%; stretches Ti–Cl |
| 161 | 505.8 | 15.16 | A | Raman and infrared | 6.2 | Ti 49%, Cl 45%; stretches Ti–Cl |
| 162 | 516.6 | 15.49 | A | Raman and infrared | 8.0 | Al 63%, Cl 35%; stretches Al–Cl |
| 163 | 522.3 | 15.66 | A | Raman and infrared | 5.2 | Al 61%, Cl 35%; stretches Al–Cl |
| 164 | 522.9 | 15.67 | A | Raman and infrared | 5.1 | Al 62%, Cl 35%; stretches Al–Cl |
| 165 | 530.1 | 15.89 | A | Raman and infrared | 10.0 | Al 59%, Cl 35%; stretches Al–Cl |
| 166 | 566.0 | 16.97 | A | Raman and infrared | 4.1 | Al 66%, Cl 34%; stretches Al–Cl |
| 167 | 570.7 | 17.11 | A | Raman and infrared | 4.5 | Al 66%, Cl 33%; stretches Al–Cl |
| 168 | 576.5 | 17.28 | A | Raman and infrared | 5.5 | Al 67%, Cl 33%; stretches Al–Cl |
| 169 | 579.2 | 17.36 | A | Raman and infrared | 4.6 | Al 67%, Cl 32%; stretches Al–Cl |
| 170 | 586.3 | 17.58 | A | Raman and infrared | 5.3 | Al 68%, Cl 32%; stretches Al–Cl |
| 171 | 588.0 | 17.63 | A | Raman and infrared | 6.1 | Al 68%, Cl 32%; stretches Al–Cl |

The eigenvectors of the lowest and highest modes follow, weighted by mass and of unit length, with one partner of any degenerate set:

| Atom | 15 cm⁻¹ (A) | 20 cm⁻¹ (A) | 21 cm⁻¹ (A) | 586 cm⁻¹ (A) | 588 cm⁻¹ (A) |
| --- | --- | --- | --- | --- | --- |
| Na1 | 0.006 -0.013 0.052 | -0.003 -0.023 -0.029 | -0.015 -0.028 -0.006 | 0.016 0.008 0.003 | 0.013 -0.002 -0.001 |
| Na2 | -0.023 0.032 -0.055 | -0.012 -0.027 -0.059 | -0.028 -0.011 -0.007 | -0.010 -0.008 -0.003 | 0.018 0.002 -0.001 |
| Al1 | 0.018 -0.160 -0.069 | -0.014 0.143 0.081 | -0.013 -0.064 -0.033 | -0.181 0.148 -0.130 | -0.191 0.083 -0.174 |
| Al2 | 0.019 0.004 -0.018 | -0.001 0.000 -0.019 | -0.005 -0.005 0.007 | 0.276 -0.205 -0.249 | -0.395 0.245 0.330 |
| Al3 | -0.012 -0.005 -0.027 | -0.001 -0.031 -0.015 | -0.016 -0.020 -0.012 | -0.041 0.108 0.100 | -0.008 0.027 0.058 |
| Al4 | -0.033 0.150 0.054 | -0.019 0.145 0.066 | -0.030 0.072 0.039 | 0.107 -0.118 0.054 | -0.237 0.141 -0.183 |
| Al5 | -0.029 0.009 0.010 | 0.004 -0.023 -0.010 | -0.027 -0.017 -0.016 | -0.406 0.275 0.340 | -0.282 0.155 0.216 |
| Al6 | 0.001 0.020 0.036 | 0.004 -0.024 -0.017 | -0.018 0.008 -0.038 | 0.036 -0.096 -0.083 | -0.024 0.068 0.104 |
| Ti1 | 0.018 -0.021 -0.062 | -0.013 -0.061 -0.079 | 0.096 -0.031 0.123 | 0.005 -0.015 0.002 | 0.007 0.004 -0.011 |
| Ti2 | 0.007 0.030 0.011 | -0.017 -0.052 0.038 | 0.072 -0.045 0.030 | 0.001 -0.005 0.013 | 0.009 -0.004 0.015 |
| Ti3 | -0.035 0.146 0.044 | -0.006 0.037 0.029 | -0.006 -0.022 -0.026 | 0.008 0.020 -0.002 | 0.016 0.000 -0.024 |
| Ti4 | -0.016 -0.010 0.078 | -0.005 -0.052 -0.054 | -0.027 0.018 -0.125 | 0.001 0.025 -0.004 | 0.005 0.002 -0.009 |
| Ti5 | -0.004 -0.021 -0.011 | -0.010 -0.049 0.030 | -0.018 0.038 -0.042 | 0.003 0.008 -0.005 | 0.008 -0.004 0.020 |
| Ti6 | 0.033 -0.099 -0.052 | 0.019 0.050 0.011 | -0.028 0.051 0.035 | 0.000 -0.018 -0.007 | 0.010 0.004 -0.018 |
| Cl1 | 0.017 -0.024 -0.064 | 0.002 0.014 -0.022 | -0.011 -0.033 -0.016 | -0.146 0.027 0.008 | 0.212 -0.036 -0.015 |
| Cl2 | 0.047 0.002 0.071 | -0.002 -0.041 -0.014 | -0.029 0.013 -0.049 | -0.024 0.044 0.063 | 0.021 -0.040 -0.063 |
| Cl3 | 0.014 -0.008 0.033 | 0.009 -0.071 0.060 | 0.034 -0.008 -0.003 | 0.002 -0.003 -0.005 | 0.001 -0.002 -0.003 |
| Cl4 | -0.015 -0.005 -0.025 | -0.014 -0.034 -0.030 | -0.020 -0.021 0.013 | -0.001 -0.038 0.002 | -0.004 -0.009 -0.003 |
| Cl5 | -0.021 -0.014 -0.008 | 0.012 -0.020 -0.008 | -0.025 -0.041 -0.031 | 0.012 -0.002 -0.004 | 0.013 0.002 -0.004 |
| Cl6 | -0.059 0.147 0.062 | 0.016 -0.044 -0.026 | -0.018 -0.038 -0.027 | 0.000 -0.003 0.005 | 0.001 -0.004 0.010 |
| Cl7 | -0.039 0.030 0.057 | 0.006 -0.022 -0.019 | -0.005 0.010 -0.047 | 0.001 0.000 0.010 | -0.008 0.009 -0.026 |
| Cl8 | -0.070 0.113 0.083 | -0.015 0.083 -0.030 | -0.024 -0.006 -0.023 | -0.006 -0.009 -0.006 | 0.002 0.004 0.005 |
| Cl9 | -0.035 -0.033 -0.155 | 0.033 -0.001 0.186 | -0.033 -0.034 -0.055 | 0.024 0.014 0.026 | 0.045 0.042 0.053 |
| Cl10 | 0.002 0.168 0.008 | 0.022 0.041 0.093 | 0.024 0.007 -0.005 | 0.004 -0.006 -0.002 | -0.009 0.008 0.005 |
| Cl11 | 0.017 -0.002 -0.100 | -0.012 -0.061 0.005 | 0.082 -0.005 0.164 | -0.004 0.001 0.000 | -0.005 0.000 0.001 |
| Cl12 | 0.095 -0.362 -0.266 | -0.069 0.366 0.280 | 0.002 -0.122 -0.084 | 0.081 -0.078 0.104 | 0.082 -0.075 0.107 |
| Cl13 | -0.023 0.047 0.037 | -0.023 0.002 0.066 | 0.092 -0.044 0.011 | -0.005 0.005 -0.009 | -0.005 0.007 -0.014 |
| Cl14 | -0.017 0.074 0.011 | 0.007 0.034 0.047 | 0.008 -0.052 -0.031 | -0.009 -0.006 0.005 | -0.014 -0.008 0.009 |
| Cl15 | -0.054 0.020 0.033 | -0.037 -0.052 -0.055 | 0.043 -0.076 -0.025 | 0.002 -0.005 -0.003 | -0.002 0.003 0.007 |
| Cl16 | 0.042 0.000 -0.008 | -0.009 -0.014 -0.018 | 0.028 -0.008 0.026 | -0.093 0.124 0.197 | 0.123 -0.159 -0.258 |
| Cl17 | 0.046 -0.247 0.129 | -0.030 0.240 -0.125 | -0.002 -0.083 0.010 | 0.045 -0.066 -0.022 | 0.029 -0.037 -0.009 |
| Cl18 | -0.016 0.001 0.021 | 0.002 -0.026 -0.015 | -0.019 -0.024 -0.010 | 0.007 -0.040 -0.007 | 0.005 -0.014 -0.003 |
| Cl19 | -0.031 0.032 0.052 | 0.006 -0.017 -0.016 | -0.028 -0.003 0.007 | 0.215 -0.036 -0.009 | 0.151 -0.023 -0.008 |
| Cl20 | -0.043 0.007 -0.050 | -0.003 -0.044 -0.012 | -0.018 0.000 -0.028 | 0.027 -0.050 -0.072 | 0.009 -0.019 -0.032 |
| Cl21 | -0.012 0.014 -0.032 | 0.011 -0.030 0.029 | -0.003 0.000 -0.013 | -0.001 0.001 0.002 | 0.002 -0.003 -0.006 |
| Cl22 | -0.009 -0.011 0.067 | -0.014 -0.042 -0.072 | -0.007 0.008 -0.190 | -0.006 -0.019 0.002 | -0.001 -0.003 0.001 |
| Cl23 | -0.001 0.022 0.026 | 0.013 -0.028 -0.025 | -0.026 0.009 -0.047 | -0.001 0.034 -0.003 | -0.004 -0.023 -0.003 |
| Cl24 | 0.005 0.033 0.001 | 0.005 0.016 -0.015 | -0.012 0.016 0.023 | -0.005 0.003 0.002 | 0.015 0.002 -0.006 |
| Cl25 | 0.029 -0.111 -0.056 | 0.018 -0.062 -0.042 | -0.034 0.110 0.067 | 0.001 0.002 -0.001 | 0.001 -0.005 0.011 |
| Cl26 | 0.016 -0.006 -0.039 | 0.013 -0.020 -0.015 | -0.017 -0.031 -0.019 | -0.003 0.002 -0.015 | -0.007 0.007 -0.018 |
| Cl27 | 0.029 -0.062 -0.073 | -0.040 0.114 -0.040 | 0.111 -0.024 0.020 | 0.005 0.010 0.007 | 0.000 0.001 0.002 |
| Cl28 | 0.018 0.039 0.111 | 0.049 -0.008 0.142 | 0.007 0.000 0.070 | -0.007 0.002 -0.007 | 0.049 0.038 0.058 |
| Cl29 | 0.038 -0.078 -0.037 | 0.088 0.095 0.093 | -0.138 -0.045 -0.053 | -0.007 0.009 0.003 | -0.007 0.004 0.003 |
| Cl30 | -0.089 0.319 0.236 | -0.053 0.372 0.282 | -0.076 0.174 0.161 | -0.051 0.054 -0.057 | 0.104 -0.103 0.121 |
| Cl31 | 0.028 -0.029 -0.033 | -0.010 -0.026 0.039 | -0.069 0.018 -0.021 | 0.003 -0.002 0.003 | -0.006 0.008 -0.016 |
| Cl32 | -0.029 -0.010 0.030 | -0.023 -0.039 0.012 | 0.034 0.018 -0.039 | -0.001 -0.008 0.000 | 0.000 0.001 -0.001 |
| Cl33 | 0.041 -0.035 -0.032 | -0.047 -0.034 -0.093 | 0.006 0.088 0.011 | -0.002 0.004 0.004 | -0.002 0.002 0.007 |
| Cl34 | -0.046 0.014 0.003 | 0.002 -0.032 -0.010 | -0.049 -0.010 -0.034 | 0.135 -0.172 -0.271 | 0.085 -0.106 -0.171 |
| Cl35 | -0.070 0.234 -0.114 | -0.071 0.234 -0.137 | -0.060 0.113 -0.058 | -0.032 0.049 0.021 | 0.041 -0.055 -0.020 |
| Cl36 | 0.003 0.014 -0.027 | 0.006 -0.003 -0.035 | -0.023 0.002 -0.012 | -0.004 0.032 0.005 | 0.007 -0.028 -0.006 |
| Br1 | -0.049 -0.014 -0.042 | 0.092 -0.096 -0.158 | 0.184 -0.287 -0.017 | -0.002 0.003 -0.004 | 0.001 -0.002 0.003 |
| Br2 | 0.039 -0.032 -0.077 | -0.041 -0.070 -0.101 | 0.163 -0.063 0.407 | 0.002 0.006 0.000 | -0.001 -0.002 0.001 |
| Br3 | 0.007 0.081 -0.023 | -0.023 -0.086 0.006 | 0.099 -0.127 0.099 | 0.001 0.000 0.000 | -0.005 0.000 0.000 |
| Br4 | 0.041 0.026 -0.062 | -0.036 -0.065 -0.032 | 0.039 -0.040 0.051 | 0.001 0.003 0.000 | 0.000 0.000 0.000 |
| Br5 | 0.069 -0.056 0.040 | 0.083 -0.050 -0.095 | -0.150 0.180 -0.029 | 0.002 -0.003 0.004 | 0.000 -0.001 0.002 |
| Br6 | -0.002 -0.081 0.030 | -0.012 -0.099 0.003 | -0.030 0.161 -0.103 | -0.002 0.000 0.000 | -0.004 0.000 0.000 |
| Br7 | -0.025 -0.009 0.205 | -0.008 -0.077 0.034 | -0.036 0.068 -0.283 | 0.000 -0.001 0.000 | -0.002 0.000 0.000 |
| Br8 | 0.075 -0.150 -0.037 | 0.096 -0.012 0.054 | -0.067 0.220 0.140 | 0.001 0.001 -0.001 | -0.006 -0.003 0.003 |

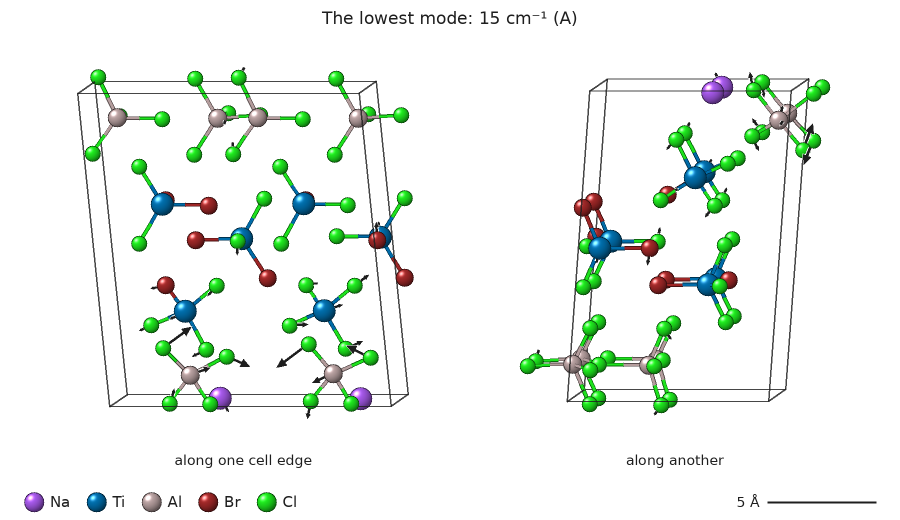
The lowest mode of ordering F1-216 (P1), at 15 cm⁻¹ (A). Its kinetic energy and motion: Cl 76%. The arrows give the atoms' displacements, much enlarged and seen along two edges of the cell. Those under 15% of the largest are left out.

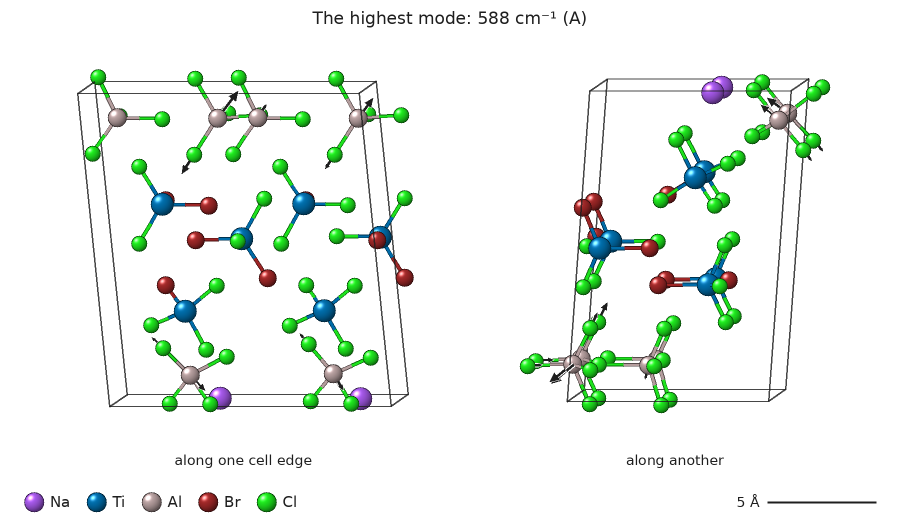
The highest mode of ordering F1-216 (P1), at 588 cm⁻¹ (A). Its kinetic energy and motion: Al 68%, Cl 32%; stretches Al–Cl. The arrows give the atoms' displacements, much enlarged and seen along two edges of the cell. Those under 15% of the largest are left out.

#### Convergence and error bars

To test the settings, a mode was frozen in, by 0.03 Å for the atom that moves most, in both senses. The table has its normal coordinate Q in Å √amu, and the returned forces projected on it, in eV/(Å √amu). The frequency is 521.47 times the root of (F₋ − F₊)/2Q.

| Mode | k-mesh | Cutoff (eV) | Q | F₊ | F₋ | cm⁻¹ |
| --- | --- | --- | --- | --- | --- | --- |
| 20 cm⁻¹ (A) | 3×2×2 | 500 | 0.38051 | -0.000482 | 0.000616 | 19.81 |
| 20 cm⁻¹ (A) | 4×3×3 | 500 | 0.38051 | -0.000482 | 0.000616 | 19.81 |
| 20 cm⁻¹ (A) | 3×2×2 | 650 | 0.38051 | -0.000488 | 0.000613 | 19.84 |
| 588 cm⁻¹ (A) | 3×2×2 | 500 | 0.27338 | -0.337208 | 0.359765 | 588.76 |
| 588 cm⁻¹ (A) | 4×3×3 | 500 | 0.27338 | -0.337208 | 0.359766 | 588.76 |
| 588 cm⁻¹ (A) | 3×2×2 | 650 | 0.27338 | -0.337213 | 0.359617 | 588.70 |

So the mode at 20 cm⁻¹ (A) moves by 0.00 for the finer mesh, 0.03 for the higher cutoff, 0.13 for freezing the mode in place of single atoms and 0.15 for the noise in the force constants, which add in quadrature to ±0.3 cm⁻¹.

So the mode at 588 cm⁻¹ (A) moves by 0.00 for the finer mesh, 0.06 for the higher cutoff, 0.76 for freezing the mode in place of single atoms and 0.03 for the noise in the force constants, which add in quadrature to ±0.8 cm⁻¹.

The error bars are numerical, and rounded up. They leave out the functional's own error, which is usually the larger, and all effects of temperature.

#### Against the learned potential

The search kept no frequencies for this cell, so they can't be compared.

```
Our DFT code, r²SCAN+rVV10, a relaxation of the cell and the atoms: 58 atoms (P1 at rest), 3×2×2 k-points, 500 eV, 66 s on one NVIDIA GB200 GPU
Our DFT code, r²SCAN+rVV10, the forces and stress at rest: 58 atoms (P1 at rest), 3×2×2 k-points, 500 eV, 7 s on one NVIDIA GB200 GPU
Our DFT code, r²SCAN+rVV10, the forces of a displaced cell: 58 atoms (P1 at rest), 3×2×2 k-points, 500 eV, 7 s (median of 348 runs) on one NVIDIA GB200 GPU
Our DFT code, r²SCAN+rVV10, the forces of a frozen mode: 58 atoms (P1 at rest), 3×2×2 k-points, 500 eV, 7 s (median of 4 runs) on one NVIDIA GB200 GPU
Our DFT code, r²SCAN+rVV10, the forces of a frozen mode: 58 atoms (P1 at rest), 4×3×3 k-points, 500 eV, 11 s (median of 4 runs) on one NVIDIA GB200 GPU
Our DFT code, r²SCAN+rVV10, the forces of a frozen mode: 58 atoms (P1 at rest), 3×2×2 k-points, 650 eV, 10 s (median of 4 runs) on one NVIDIA GB200 GPU
Our DFT code, r²SCAN+rVV10, a relaxation of the cell and the atoms: 58 atoms (P1 at rest), 3×2×2 k-points, 500 eV, 61 s on one NVIDIA GB200 GPU
Our DFT code, r²SCAN+rVV10, the forces and stress at rest: 58 atoms (P1 at rest), 3×2×2 k-points, 500 eV, 7 s on one NVIDIA GB200 GPU
Our DFT code, r²SCAN+rVV10, the forces of a displaced cell: 58 atoms (P1 at rest), 3×2×2 k-points, 500 eV, 7 s (median of 348 runs) on one NVIDIA GB200 GPU
Our DFT code, r²SCAN+rVV10, the forces of a frozen mode: 58 atoms (P1 at rest), 3×2×2 k-points, 500 eV, 7 s (median of 4 runs) on one NVIDIA GB200 GPU
Our DFT code, r²SCAN+rVV10, the forces of a frozen mode: 58 atoms (P1 at rest), 4×3×3 k-points, 500 eV, 11 s (median of 4 runs) on one NVIDIA GB200 GPU
Our DFT code, r²SCAN+rVV10, the forces of a frozen mode: 58 atoms (P1 at rest), 3×2×2 k-points, 650 eV, 10 s (median of 4 runs) on one NVIDIA GB200 GPU
Our DFT code, r²SCAN+rVV10, a relaxation of the cell and the atoms: 58 atoms (P1 at rest), 3×2×2 k-points, 500 eV, 45 s on one NVIDIA GB200 GPU
Our DFT code, r²SCAN+rVV10, the forces and stress at rest: 58 atoms (P1 at rest), 3×2×2 k-points, 500 eV, 8 s on one NVIDIA GB200 GPU
Our DFT code, r²SCAN+rVV10, the forces of a displaced cell: 58 atoms (P1 at rest), 3×2×2 k-points, 500 eV, 7 s (median of 348 runs) on one NVIDIA GB200 GPU
Our DFT code, r²SCAN+rVV10, the forces of a frozen mode: 58 atoms (P1 at rest), 3×2×2 k-points, 500 eV, 7 s (median of 4 runs) on one NVIDIA GB200 GPU
Our DFT code, r²SCAN+rVV10, the forces of a frozen mode: 58 atoms (P1 at rest), 4×3×3 k-points, 500 eV, 11 s (median of 4 runs) on one NVIDIA GB200 GPU
Our DFT code, r²SCAN+rVV10, the forces of a frozen mode: 58 atoms (P1 at rest), 3×2×2 k-points, 650 eV, 10 s (median of 4 runs) on one NVIDIA GB200 GPU
```

### Limits

Only Γ was calculated, so these modes say nothing of distortions that enlarge the cell. They are harmonic, at 0 K.

## Permittivity and Born charges: polymorph F1 of NaTi3Al3Br4Cl18

Polymorph F1 of NaTi3Al3Br4Cl18 has several orderings, and each that is calculated stands for those nearest to it. At 300 K, ordering F1-1070 (P1) stands for 47%, ordering F1-533 (P1) stands for 15% and ordering F1-216 (P1) stands for 15% of the polymorph. Orderings that stand for the other 23% weren't taken further.

### Ordering F1-1070 (P1)

#### The electrons' response

A steady field polarises the electrons while the nuclei stay where they are. Density-functional perturbation theory gives that response, local fields included, here in r²SCAN in our DFT code, starting from a mesh of 2×2×2 k-points. The cell is the one that was relaxed for the vibrations, in r²SCAN+rVV10, and the axes are its Cartesian ones. The gap in this run is 2.98 eV.

It printed the following, with the sites numbered from 0 in the order Na1, Na2, Al1, Al2, Al3, Al4, Al5, Al6, Ti1, Ti2, Ti3, Ti4, Ti5, Ti6, Cl1, Cl2, Cl3, Cl4, Cl5, Cl6, Cl7, Cl8, Cl9, Cl10, Cl11, Cl12, Cl13, Cl14, Cl15, Cl16, Cl17, Cl18, Cl19, Cl20, Cl21, Cl22, Cl23, Cl24, Cl25, Cl26, Cl27, Cl28, Cl29, Cl30, Cl31, Cl32, Cl33, Cl34, Cl35, Cl36, Br1, Br2, Br3, Br4, Br5, Br6, Br7, Br8.

```
  ε∞ (high-frequency dielectric tensor):
        2.714864     0.000232     0.008285
        0.000232     2.706971    -0.012029
        0.008285    -0.012029     2.750387
  Born effective charges Z* (e; rows j = field, columns β = displacement):
    site 0:
         1.17799   -0.03071   -0.01546
         0.05816    1.05825   -0.00888
        -0.07901   -0.07780    1.25912
    site 1:
         1.18421   -0.01967    0.01690
         0.06346    1.07196    0.00672
        -0.05848   -0.10735    1.24210
    site 2:
         2.54372   -0.12779   -0.05074
        -0.06716    2.20011   -0.02811
        -0.13540   -0.14306    2.70907
    site 3:
         2.47561    0.35390   -0.18350
        -0.04167    2.37515   -0.01067
         0.08031   -0.06416    2.68492
    site 4:
         2.46605    0.00054   -0.00711
         0.24541    2.47683   -0.02999
         0.07401    0.04271    2.60924
    site 5:
         2.42754   -0.10865    0.04746
         0.00816    2.15855   -0.03000
        -0.12791   -0.06885    2.75828
    site 6:
         2.50182    0.29656   -0.18395
        -0.11871    2.44893   -0.04586
         0.09707   -0.07708    2.68780
    site 7:
         2.43505    0.02799   -0.00252
         0.25334    2.42133    0.01835
         0.07563    0.04122    2.53132
    site 8:
         2.77780   -0.05979    0.12640
        -0.00345    2.65151   -0.06692
        -0.02049   -0.02965    2.46719
    site 9:
         2.55951   -0.05130    0.13000
        -0.06721    2.66306   -0.09686
        -0.06124   -0.06007    2.59009
    site 10:
         2.63433   -0.08658   -0.16010
        -0.04679    2.60157    0.00228
         0.10380   -0.14581    3.09620
    site 11:
         2.94739   -0.03244    0.05049
         0.00811    2.87227   -0.11061
        -0.02919   -0.01886    2.48177
    site 12:
         2.63834   -0.04305    0.12099
        -0.05461    2.65641   -0.03584
        -0.04447   -0.01141    2.58557
    site 13:
         2.52218   -0.02184   -0.12491
        -0.02734    2.58509    0.08032
         0.13437   -0.07655    3.08661
    site 14:
        -1.38883   -0.01030    0.11943
         0.03445   -0.54734    0.03559
         0.06324    0.05381   -0.63209
    site 15:
        -0.65307    0.13339    0.22220
         0.09403   -0.74448   -0.24412
         0.19334   -0.24329   -1.03163
    site 16:
        -0.34420   -0.35574    0.00615
        -0.47390   -1.60221    0.01681
         0.01273    0.04063   -0.16922
    site 17:
        -0.66064   -0.20504   -0.04185
        -0.25587   -1.41345   -0.10370
        -0.02590   -0.09857   -0.64172
    site 18:
        -0.76118   -0.21046    0.23693
        -0.10055   -0.71779    0.59761
         0.16103    0.65583   -1.39108
    site 19:
        -0.67952    0.16916   -0.23455
         0.11976   -0.77741    0.23011
        -0.24016    0.32143   -1.20266
    site 20:
        -0.49294   -0.40696   -0.36202
        -0.47630   -0.77673   -0.51482
        -0.51505   -0.58514   -0.78949
    site 21:
        -0.89510   -0.14908   -0.23433
        -0.17762   -0.75069   -0.25976
        -0.27089   -0.23524   -0.95533
    site 22:
        -0.77053    0.62872    0.40353
         0.64618   -0.86325   -0.35784
         0.38235   -0.33790   -0.49114
    site 23:
        -1.66105   -0.04884   -0.01105
         0.05578   -0.16377    0.01275
         0.02694    0.00675   -0.17456
    site 24:
        -1.80862   -0.03348   -0.02341
         0.06811   -0.18379   -0.00098
        -0.01279    0.00352   -0.15922
    site 25:
        -0.85490    0.23729   -0.25406
         0.25183   -0.72575    0.26993
        -0.29861    0.34670   -0.93904
    site 26:
        -0.29504   -0.33445   -0.02034
        -0.45492   -1.61002    0.02619
         0.01579    0.06109   -0.20655
    site 27:
        -0.91383   -0.43691    0.51393
        -0.44902   -0.41376    0.35030
         0.56752    0.40160   -0.60436
    site 28:
        -0.40602    0.20860    0.43648
         0.19964   -0.52673   -0.53572
         0.38455   -0.49908   -1.09918
    site 29:
        -0.63435    0.06342    0.22999
         0.11545   -0.67812   -0.24008
         0.17189   -0.26669   -1.04624
    site 30:
        -0.89439    0.31370    0.17536
         0.27339   -0.87372   -0.19392
         0.23155   -0.27505   -0.80343
    site 31:
        -1.36927   -0.50813   -0.00010
        -0.47590   -1.03004   -0.06228
        -0.05847   -0.02638   -0.39835
    site 32:
        -1.39943    0.02054    0.14499
         0.08054   -0.57849    0.06266
         0.07793    0.09863   -0.63932
    site 33:
        -0.45819    0.25311   -0.47145
         0.26446   -0.56922    0.62085
        -0.37220    0.49333   -1.04343
    site 34:
        -0.64464    0.11082    0.23110
         0.05465   -0.73585   -0.25848
         0.20912   -0.27117   -1.06831
    site 35:
        -0.36069   -0.39070   -0.01355
        -0.44230   -1.57326    0.00334
        -0.00412    0.01501   -0.17300
    site 36:
        -0.65198   -0.22394   -0.04766
        -0.24976   -1.37930   -0.09164
        -0.05691   -0.09809   -0.63792
    site 37:
        -0.77339   -0.18295    0.29108
        -0.08935   -0.63345    0.53567
         0.23158    0.59689   -1.40315
    site 38:
        -0.40376    0.20171   -0.38780
         0.13611   -0.40270    0.46044
        -0.40196    0.66716   -1.60235
    site 39:
        -0.70636    0.18409   -0.27162
         0.14196   -0.81660    0.30034
        -0.27574    0.35780   -1.26540
    site 40:
        -0.85612   -0.18378   -0.24282
        -0.21659   -0.80788   -0.27951
        -0.23809   -0.26864   -0.93629
    site 41:
        -0.62937    0.61838    0.23951
         0.71253   -1.04390   -0.30788
         0.29660   -0.34383   -0.40565
    site 42:
        -1.74518   -0.04172    0.04406
        -0.02962   -0.19189    0.00622
         0.05206    0.01187   -0.17767
    site 43:
        -0.76415    0.19052   -0.28371
         0.17438   -0.61864    0.24486
        -0.29698    0.30764   -1.07440
    site 44:
        -0.42389    0.30307   -0.53415
         0.26489   -0.52522    0.57302
        -0.43015    0.56961   -1.21426
    site 45:
        -0.33978   -0.46872   -0.02692
        -0.48406   -1.56469    0.00229
        -0.02624   -0.04207   -0.21551
    site 46:
        -1.03342   -0.38702    0.62589
        -0.36961   -0.29869    0.29960
         0.53215    0.29413   -0.59718
    site 47:
        -0.63069    0.09449    0.22885
         0.13144   -0.68665   -0.28165
         0.17914   -0.31050   -1.07928
    site 48:
        -0.85821    0.34169    0.08835
         0.28448   -0.94832   -0.12922
         0.13822   -0.24418   -0.75393
    site 49:
        -1.34897   -0.51695   -0.04342
        -0.47420   -1.00547   -0.09650
        -0.08656   -0.04538   -0.41642
    site 50:
        -0.36520    0.22103   -0.44861
         0.18657   -0.41662    0.53731
        -0.36444    0.51209   -1.05448
    site 51:
        -0.24594    0.16744    0.30146
         0.20577   -0.42287   -0.47491
         0.40242   -0.51002   -1.17964
    site 52:
        -0.36218    0.29597   -0.34563
         0.26645   -0.45309    0.55022
        -0.36460    0.64209   -1.21840
    site 53:
        -0.31863    0.27064   -0.46222
         0.28255   -0.42576    0.57047
        -0.44953    0.54632   -1.09936
    site 54:
        -0.30039    0.23945    0.41174
         0.23831   -0.47244   -0.51102
         0.38128   -0.47266   -1.15838
    site 55:
        -0.35046   -0.41969   -0.31643
        -0.50322   -0.78121   -0.50332
        -0.40954   -0.50788   -0.52066
    site 56:
        -1.52088   -0.01869   -0.02631
         0.04073   -0.05058    0.01143
         0.05286    0.01791   -0.08550
    site 57:
        -0.31616    0.16915    0.38901
         0.18868   -0.43919   -0.51460
         0.42562   -0.54333   -1.03414
  Z* charge neutrality: 8.144e-2 e pre-enforcement
  solved inside a basis spanned on kpoints, on 4×2×2 k-points, taken by the longest dipole's decay: ε∞ is read to err by 1.9e-2, Z* by 7.5e-2 e
```

From the change between its meshes, our DFT code puts the error of ε∞ at 0.019 and that of the charges at 0.075 e.

The principal values of the electronic permittivity ε∞ are 2.703, 2.714 and 2.755, with a mean of 2.724. Their square roots, 1.644, 1.647 and 1.660, are the refractive indices well below the gap and above the vibrations.

#### Born charges

A Born charge Z*(αβ) is the dipole along α that appears for each Å that the atom moves along β, which is also the force along β in a field along α. The charges have to sum to zero over the cell. Our DFT code's raw ones missed that by 0.081 e, which it took off itself. The printed tensors come to the following in e, for one atom of each site:

| Site | Atoms | Mean | Principal values of the symmetric part |
| --- | --- | --- | --- |
| Na1 | 1 | 1.165 | 1.05 1.16 1.29 |
| Na2 | 1 | 1.166 | 1.06 1.18 1.26 |
| Al1 | 1 | 2.484 | 2.15 2.55 2.75 |
| Al2 | 1 | 2.512 | 2.26 2.56 2.72 |
| Al3 | 1 | 2.517 | 2.35 2.57 2.63 |
| Al4 | 1 | 2.448 | 2.14 2.43 2.77 |
| Al5 | 1 | 2.546 | 2.38 2.54 2.72 |
| Al6 | 1 | 2.463 | 2.29 2.50 2.60 |
| Ti1 | 1 | 2.632 | 2.45 2.65 2.80 |
| Ti2 | 1 | 2.604 | 2.53 2.54 2.74 |
| Ti3 | 1 | 2.777 | 2.54 2.69 3.11 |
| Ti4 | 1 | 2.767 | 2.47 2.88 2.95 |
| Ti5 | 1 | 2.627 | 2.57 2.60 2.71 |
| Ti6 | 1 | 2.731 | 2.51 2.59 3.09 |
| Cl1 | 1 | -0.856 | -1.40 -0.64 -0.53 |
| Cl2 | 1 | -0.810 | -1.26 -0.61 -0.56 |
| Cl3 | 1 | -0.705 | -1.73 -0.22 -0.17 |
| Cl4 | 1 | -0.905 | -1.49 -0.63 -0.59 |
| Cl5 | 1 | -0.957 | -1.82 -0.70 -0.34 |
| Cl6 | 1 | -0.887 | -1.44 -0.65 -0.57 |
| Cl7 | 1 | -0.686 | -1.66 -0.23 -0.16 |
| Cl8 | 1 | -0.867 | -1.33 -0.69 -0.59 |
| Cl9 | 1 | -0.708 | -1.68 -0.28 -0.16 |
| Cl10 | 1 | -0.666 | -1.66 -0.18 -0.16 |
| Cl11 | 1 | -0.717 | -1.81 -0.18 -0.16 |
| Cl12 | 1 | -0.840 | -1.40 -0.62 -0.50 |
| Cl13 | 1 | -0.704 | -1.72 -0.21 -0.18 |
| Cl14 | 1 | -0.644 | -1.60 -0.21 -0.12 |
| Cl15 | 1 | -0.677 | -1.58 -0.26 -0.19 |
| Cl16 | 1 | -0.786 | -1.25 -0.56 -0.54 |
| Cl17 | 1 | -0.857 | -1.35 -0.64 -0.58 |
| Cl18 | 1 | -0.933 | -1.72 -0.68 -0.40 |
| Cl19 | 1 | -0.872 | -1.42 -0.69 -0.51 |
| Cl20 | 1 | -0.690 | -1.62 -0.25 -0.20 |
| Cl21 | 1 | -0.816 | -1.30 -0.61 -0.54 |
| Cl22 | 1 | -0.702 | -1.70 -0.23 -0.17 |
| Cl23 | 1 | -0.890 | -1.46 -0.63 -0.57 |
| Cl24 | 1 | -0.937 | -1.79 -0.69 -0.33 |
| Cl25 | 1 | -0.803 | -1.95 -0.29 -0.18 |
| Cl26 | 1 | -0.929 | -1.56 -0.65 -0.58 |
| Cl27 | 1 | -0.867 | -1.35 -0.66 -0.59 |
| Cl28 | 1 | -0.693 | -1.67 -0.27 -0.14 |
| Cl29 | 1 | -0.705 | -1.75 -0.19 -0.17 |
| Cl30 | 1 | -0.819 | -1.39 -0.59 -0.48 |
| Cl31 | 1 | -0.721 | -1.77 -0.21 -0.19 |
| Cl32 | 1 | -0.707 | -1.73 -0.22 -0.17 |
| Cl33 | 1 | -0.643 | -1.61 -0.21 -0.11 |
| Cl34 | 1 | -0.799 | -1.32 -0.55 -0.53 |
| Cl35 | 1 | -0.853 | -1.30 -0.68 -0.57 |
| Cl36 | 1 | -0.924 | -1.71 -0.65 -0.41 |
| Br1 | 1 | -0.612 | -1.53 -0.19 -0.12 |
| Br2 | 1 | -0.616 | -1.54 -0.18 -0.12 |
| Br3 | 1 | -0.678 | -1.69 -0.25 -0.09 |
| Br4 | 1 | -0.615 | -1.63 -0.12 -0.09 |
| Br5 | 1 | -0.644 | -1.58 -0.22 -0.13 |
| Br6 | 1 | -0.551 | -1.48 -0.13 -0.04 |
| Br7 | 1 | -0.552 | -1.52 -0.09 -0.05 |
| Br8 | 1 | -0.596 | -1.51 -0.19 -0.09 |

The mean Born charges are +1.17 on Na (nominally +1), +2.50 on Al (nominally +3), +2.69 on Ti (nominally +4), -0.79 on Cl (nominally -1) and -0.61 on Br (nominally -1). A Born charge differs from the ion's own charge because electrons shift along the bonds as their lengths change. The nominal charges are only those assumed for the formula, and needn't be the ions' own.

#### The lattice's part

In a slow field the ions move too, along the modes that were calculated for the vibrations at Γ. A mode with the mass-weighted eigenvector e has the dipole p(α) = Σ Z*(αβ) e(β)/√m, summed over the atoms, and adds 4π(e²/4πε₀) p(α) p(β)/(V ω²) to the permittivity, where e²/4πε₀ = 14.400 eV Å.

For the mode that adds most, at 171 cm⁻¹ (A), |p|² is 0.20808 e²/amu, ω² is 0.10708 eV/Å²/amu and V is 1742.58 Å³. So it adds 4π × 14.400 × 0.20808/(1742.58 × 0.10708) = 0.202 to the trace, or 0.067 to the mean. All the real modes that carry a dipole follow.

| cm⁻¹ | Symmetry | Dipole p (e/√amu) | Δε xx | yy | zz | yz | xz | xy | Mean |
| --- | --- | --- | --- | --- | --- | --- | --- | --- | --- |
| 17.7 | A | -0.0056 0.0028 0.0086 | 0.003 | 0.001 | 0.007 | 0.002 | -0.004 | -0.001 | 0.003 |
| 21.1 | A | -0.0127 -0.0145 -0.0044 | 0.010 | 0.013 | 0.001 | 0.004 | 0.004 | 0.012 | 0.008 |
| 22.2 | A | 0.0022 -0.0084 -0.0074 | 0.000 | 0.004 | 0.003 | 0.004 | -0.001 | -0.001 | 0.002 |
| 24.5 | A | 0.0007 -0.0194 -0.0308 | 0.000 | 0.018 | 0.045 | 0.028 | -0.001 | -0.001 | 0.021 |
| 25.3 | A | -0.0052 0.0261 0.0037 | 0.001 | 0.030 | 0.001 | 0.004 | -0.001 | -0.006 | 0.011 |
| 26.2 | A | 0.0021 -0.0180 0.0018 | 0.000 | 0.013 | 0.000 | -0.001 | 0.000 | -0.002 | 0.005 |
| 27.7 | A | -0.0024 -0.0050 0.0184 | 0.000 | 0.001 | 0.012 | -0.003 | -0.002 | 0.000 | 0.005 |
| 28.9 | A | -0.0018 -0.0081 -0.0101 | 0.000 | 0.002 | 0.003 | 0.003 | 0.001 | 0.000 | 0.002 |
| 29.3 | A | 0.0013 -0.0236 -0.0124 | 0.000 | 0.018 | 0.005 | 0.010 | -0.001 | -0.001 | 0.008 |
| 30.4 | A | -0.0029 -0.0200 -0.0113 | 0.000 | 0.012 | 0.004 | 0.007 | 0.001 | 0.002 | 0.005 |
| 31.7 | A | -0.0062 0.0090 -0.0093 | 0.001 | 0.002 | 0.002 | -0.002 | 0.002 | -0.002 | 0.002 |
| 33.7 | A | -0.0059 0.0100 -0.0018 | 0.001 | 0.002 | 0.000 | 0.000 | 0.000 | -0.001 | 0.001 |
| 34.6 | A | -0.0028 0.0091 -0.0024 | 0.000 | 0.002 | 0.000 | -0.001 | 0.000 | -0.001 | 0.001 |
| 35.3 | A | 0.0155 -0.0239 0.0185 | 0.005 | 0.013 | 0.008 | -0.010 | 0.006 | -0.008 | 0.009 |
| 36.4 | A | -0.0040 0.0056 0.0002 | 0.000 | 0.001 | 0.000 | 0.000 | 0.000 | 0.000 | 0.000 |
| 37.9 | A | 0.0042 -0.0005 0.0052 | 0.000 | 0.000 | 0.001 | 0.000 | 0.000 | 0.000 | 0.000 |
| 38.9 | A | 0.0109 0.0089 -0.0119 | 0.002 | 0.001 | 0.003 | -0.002 | -0.002 | 0.002 | 0.002 |
| 39.2 | A | -0.0137 0.0049 -0.0154 | 0.003 | 0.000 | 0.004 | -0.001 | 0.004 | -0.001 | 0.003 |
| 40.1 | A | 0.0055 -0.0013 -0.0034 | 0.001 | 0.000 | 0.000 | 0.000 | 0.000 | 0.000 | 0.000 |
| 40.4 | A | 0.0032 -0.0083 0.0179 | 0.000 | 0.001 | 0.006 | -0.003 | 0.001 | 0.000 | 0.002 |
| 41.3 | A | 0.0053 0.0089 -0.0053 | 0.000 | 0.001 | 0.000 | -0.001 | 0.000 | 0.001 | 0.001 |
| 43.0 | A | -0.0001 0.0000 0.0057 | 0.000 | 0.000 | 0.000 | 0.000 | 0.000 | 0.000 | 0.000 |
| 43.8 | A | -0.0078 -0.0125 0.0106 | 0.001 | 0.002 | 0.002 | -0.002 | -0.001 | 0.001 | 0.002 |
| 44.6 | A | 0.0015 -0.0037 0.0179 | 0.000 | 0.000 | 0.005 | -0.001 | 0.000 | 0.000 | 0.002 |
| 45.1 | A | -0.0138 -0.0060 0.0032 | 0.003 | 0.000 | 0.000 | 0.000 | -0.001 | 0.001 | 0.001 |
| 46.2 | A | 0.0067 0.0077 -0.0026 | 0.001 | 0.001 | 0.000 | 0.000 | 0.000 | 0.001 | 0.000 |
| 46.8 | A | 0.0012 0.0011 -0.0057 | 0.000 | 0.000 | 0.000 | 0.000 | 0.000 | 0.000 | 0.000 |
| 47.5 | A | 0.0095 0.0220 -0.0077 | 0.001 | 0.006 | 0.001 | -0.002 | -0.001 | 0.003 | 0.003 |
| 48.8 | A | -0.0044 0.0002 -0.0152 | 0.000 | 0.000 | 0.003 | 0.000 | 0.001 | 0.000 | 0.001 |
| 49.1 | A | -0.0031 -0.0081 -0.0143 | 0.000 | 0.001 | 0.002 | 0.001 | 0.001 | 0.000 | 0.001 |
| 49.9 | A | 0.0093 -0.0031 -0.0031 | 0.001 | 0.000 | 0.000 | 0.000 | 0.000 | 0.000 | 0.000 |
| 50.3 | A | 0.0082 0.0140 0.0289 | 0.001 | 0.002 | 0.009 | 0.005 | 0.003 | 0.001 | 0.004 |
| 51.1 | A | 0.0065 0.0144 -0.0043 | 0.000 | 0.002 | 0.000 | -0.001 | 0.000 | 0.001 | 0.001 |
| 52.1 | A | -0.0045 0.0146 -0.0008 | 0.000 | 0.002 | 0.000 | 0.000 | 0.000 | -0.001 | 0.001 |
| 52.4 | A | -0.0064 0.0262 -0.0215 | 0.000 | 0.007 | 0.005 | -0.006 | 0.001 | -0.002 | 0.004 |
| 53.6 | A | -0.0101 0.0004 -0.0342 | 0.001 | 0.000 | 0.012 | 0.000 | 0.003 | 0.000 | 0.004 |
| 55.0 | A | 0.0036 -0.0232 0.0135 | 0.000 | 0.005 | 0.002 | -0.003 | 0.000 | -0.001 | 0.002 |
| 55.9 | A | 0.0082 0.0035 -0.0105 | 0.001 | 0.000 | 0.001 | 0.000 | -0.001 | 0.000 | 0.001 |
| 56.6 | A | 0.0140 -0.0092 -0.0372 | 0.002 | 0.001 | 0.012 | 0.003 | -0.005 | -0.001 | 0.005 |
| 58.0 | A | -0.0021 0.0149 -0.0076 | 0.000 | 0.002 | 0.000 | -0.001 | 0.000 | 0.000 | 0.001 |
| 58.3 | A | -0.0025 0.0079 -0.0157 | 0.000 | 0.001 | 0.002 | -0.001 | 0.000 | 0.000 | 0.001 |
| 59.9 | A | 0.0080 0.0118 -0.0001 | 0.001 | 0.001 | 0.000 | 0.000 | 0.000 | 0.001 | 0.001 |
| 60.5 | A | 0.0041 0.0122 -0.0264 | 0.000 | 0.001 | 0.005 | -0.002 | -0.001 | 0.000 | 0.002 |
| 61.3 | A | -0.0097 0.0094 0.0271 | 0.001 | 0.001 | 0.006 | 0.002 | -0.002 | -0.001 | 0.002 |
| 62.9 | A | -0.0083 -0.0281 0.0113 | 0.000 | 0.006 | 0.001 | -0.002 | -0.001 | 0.002 | 0.002 |
| 63.8 | A | 0.0055 0.0026 -0.0069 | 0.000 | 0.000 | 0.000 | 0.000 | 0.000 | 0.000 | 0.000 |
| 64.7 | A | 0.0178 0.0142 -0.0108 | 0.002 | 0.001 | 0.001 | -0.001 | -0.001 | 0.002 | 0.001 |
| 65.4 | A | -0.0177 -0.0160 -0.0219 | 0.002 | 0.002 | 0.003 | 0.002 | 0.003 | 0.002 | 0.002 |
| 66.5 | A | -0.0288 -0.0434 0.0074 | 0.005 | 0.012 | 0.000 | -0.002 | -0.001 | 0.008 | 0.006 |
| 67.6 | A | -0.0082 -0.0155 0.0209 | 0.000 | 0.001 | 0.003 | -0.002 | -0.001 | 0.001 | 0.002 |
| 69.1 | A | 0.0024 0.0293 0.0213 | 0.000 | 0.005 | 0.003 | 0.004 | 0.000 | 0.000 | 0.003 |
| 73.9 | A | -0.0312 -0.0203 -0.0064 | 0.005 | 0.002 | 0.000 | 0.001 | 0.001 | 0.003 | 0.002 |
| 76.1 | A | 0.0280 0.0198 -0.0036 | 0.004 | 0.002 | 0.000 | 0.000 | 0.000 | 0.003 | 0.002 |
| 78.5 | A | 0.0028 -0.0388 0.0292 | 0.000 | 0.007 | 0.004 | -0.005 | 0.000 | 0.000 | 0.004 |
| 79.5 | A | -0.0015 -0.0053 0.0075 | 0.000 | 0.000 | 0.000 | 0.000 | 0.000 | 0.000 | 0.000 |
| 81.7 | A | 0.0429 -0.0522 -0.0416 | 0.008 | 0.012 | 0.007 | 0.009 | -0.008 | -0.009 | 0.009 |
| 84.2 | A | -0.0113 -0.0387 0.0624 | 0.001 | 0.006 | 0.016 | -0.010 | -0.003 | 0.002 | 0.007 |
| 85.8 | A | 0.0119 -0.0394 0.0115 | 0.001 | 0.006 | 0.001 | -0.002 | 0.001 | -0.002 | 0.002 |
| 87.0 | A | 0.0034 -0.0323 0.0119 | 0.000 | 0.004 | 0.001 | -0.001 | 0.000 | 0.000 | 0.001 |
| 89.0 | A | 0.0020 0.0251 -0.0390 | 0.000 | 0.002 | 0.005 | -0.003 | 0.000 | 0.000 | 0.003 |
| 89.4 | A | -0.0133 -0.0131 0.0080 | 0.001 | 0.001 | 0.000 | 0.000 | 0.000 | 0.001 | 0.000 |
| 90.8 | A | -0.0062 -0.0155 -0.0058 | 0.000 | 0.001 | 0.000 | 0.000 | 0.000 | 0.000 | 0.000 |
| 95.3 | A | -0.0185 -0.0060 0.0140 | 0.001 | 0.000 | 0.001 | 0.000 | -0.001 | 0.000 | 0.001 |
| 95.5 | A | -0.0502 -0.0256 0.0060 | 0.008 | 0.002 | 0.000 | 0.000 | -0.001 | 0.004 | 0.003 |
| 97.6 | A | -0.0629 -0.0408 0.0319 | 0.012 | 0.005 | 0.003 | -0.004 | -0.006 | 0.008 | 0.007 |
| 99.0 | A | 0.0422 0.0229 -0.0366 | 0.005 | 0.002 | 0.004 | -0.002 | -0.004 | 0.003 | 0.004 |
| 101.1 | A | -0.0047 -0.0252 -0.0010 | 0.000 | 0.002 | 0.000 | 0.000 | 0.000 | 0.000 | 0.001 |
| 101.4 | A | -0.0086 -0.0061 -0.0436 | 0.000 | 0.000 | 0.005 | 0.001 | 0.001 | 0.000 | 0.002 |
| 102.7 | A | -0.0190 -0.0005 -0.0341 | 0.001 | 0.000 | 0.003 | 0.000 | 0.002 | 0.000 | 0.001 |
| 103.3 | A | -0.0127 -0.0117 -0.0056 | 0.000 | 0.000 | 0.000 | 0.000 | 0.000 | 0.000 | 0.000 |
| 103.9 | A | -0.0223 -0.0037 -0.0422 | 0.001 | 0.000 | 0.005 | 0.000 | 0.002 | 0.000 | 0.002 |
| 105.7 | A | 0.0101 -0.0050 0.0044 | 0.000 | 0.000 | 0.000 | 0.000 | 0.000 | 0.000 | 0.000 |
| 106.6 | A | -0.0187 -0.0117 -0.0257 | 0.001 | 0.000 | 0.002 | 0.001 | 0.001 | 0.001 | 0.001 |
| 107.7 | A | 0.0102 0.0142 0.0671 | 0.000 | 0.000 | 0.011 | 0.002 | 0.002 | 0.000 | 0.004 |
| 109.5 | A | 0.0129 0.0099 -0.0161 | 0.000 | 0.000 | 0.001 | 0.000 | 0.000 | 0.000 | 0.000 |
| 110.5 | A | -0.0001 -0.0036 0.0486 | 0.000 | 0.000 | 0.005 | 0.000 | 0.000 | 0.000 | 0.002 |
| 110.9 | A | -0.0285 -0.0121 0.0044 | 0.002 | 0.000 | 0.000 | 0.000 | 0.000 | 0.001 | 0.001 |
| 111.8 | A | -0.0418 -0.0155 0.0468 | 0.004 | 0.001 | 0.005 | -0.002 | -0.004 | 0.001 | 0.003 |
| 112.2 | A | -0.0123 0.0002 -0.0430 | 0.000 | 0.000 | 0.004 | 0.000 | 0.001 | 0.000 | 0.001 |
| 113.2 | A | 0.0500 0.0094 -0.0398 | 0.006 | 0.000 | 0.003 | -0.001 | -0.004 | 0.001 | 0.003 |
| 113.6 | A | -0.0252 -0.0280 0.0276 | 0.001 | 0.002 | 0.002 | -0.002 | -0.002 | 0.002 | 0.002 |
| 114.9 | A | 0.0041 0.0141 -0.0558 | 0.000 | 0.000 | 0.007 | -0.002 | 0.000 | 0.000 | 0.002 |
| 115.6 | A | -0.0596 -0.0373 0.0153 | 0.008 | 0.003 | 0.000 | -0.001 | -0.002 | 0.005 | 0.004 |
| 117.9 | A | 0.0365 -0.0017 0.0345 | 0.003 | 0.000 | 0.002 | 0.000 | 0.003 | 0.000 | 0.002 |
| 118.4 | A | 0.0358 -0.0129 -0.0336 | 0.003 | 0.000 | 0.002 | 0.001 | -0.002 | -0.001 | 0.002 |
| 118.8 | A | 0.0960 0.0430 -0.0477 | 0.018 | 0.004 | 0.005 | -0.004 | -0.009 | 0.008 | 0.009 |
| 120.2 | A | 0.0492 -0.0076 -0.0351 | 0.005 | 0.000 | 0.002 | 0.001 | -0.003 | -0.001 | 0.002 |
| 120.8 | A | 0.0477 0.0121 -0.0327 | 0.004 | 0.000 | 0.002 | -0.001 | -0.003 | 0.001 | 0.002 |
| 122.6 | A | -0.0063 -0.0136 0.0531 | 0.000 | 0.000 | 0.005 | -0.001 | -0.001 | 0.000 | 0.002 |
| 123.5 | A | -0.0271 -0.0142 -0.0178 | 0.001 | 0.000 | 0.001 | 0.000 | 0.001 | 0.001 | 0.001 |
| 124.5 | A | -0.0572 -0.0755 -0.0163 | 0.006 | 0.010 | 0.000 | 0.002 | 0.002 | 0.008 | 0.006 |
| 125.5 | A | 0.0105 -0.0001 -0.0017 | 0.000 | 0.000 | 0.000 | 0.000 | 0.000 | 0.000 | 0.000 |
| 126.0 | A | 0.0216 0.0429 -0.0182 | 0.001 | 0.003 | 0.001 | -0.001 | -0.001 | 0.002 | 0.002 |
| 127.6 | A | 0.0119 0.0230 0.0503 | 0.000 | 0.001 | 0.004 | 0.002 | 0.001 | 0.000 | 0.002 |
| 128.3 | A | -0.0041 -0.0061 0.0383 | 0.000 | 0.000 | 0.003 | 0.000 | 0.000 | 0.000 | 0.001 |
| 129.4 | A | 0.0592 0.0560 -0.0005 | 0.006 | 0.005 | 0.000 | 0.000 | 0.000 | 0.006 | 0.004 |
| 130.8 | A | -0.0551 -0.0484 0.0481 | 0.005 | 0.004 | 0.004 | -0.004 | -0.004 | 0.004 | 0.004 |
| 132.3 | A | -0.0206 0.0047 -0.0202 | 0.001 | 0.000 | 0.001 | 0.000 | 0.001 | 0.000 | 0.000 |
| 133.6 | A | 0.0854 -0.0804 0.0078 | 0.012 | 0.010 | 0.000 | -0.001 | 0.001 | -0.011 | 0.007 |
| 134.7 | A | -0.0839 -0.0490 0.0220 | 0.011 | 0.004 | 0.001 | -0.002 | -0.003 | 0.006 | 0.005 |
| 136.4 | A | 0.0383 0.0746 -0.0409 | 0.002 | 0.008 | 0.003 | -0.005 | -0.002 | 0.004 | 0.004 |
| 137.0 | A | 0.0321 0.0587 -0.0062 | 0.002 | 0.005 | 0.000 | -0.001 | 0.000 | 0.003 | 0.002 |
| 139.7 | A | -0.0222 0.0342 0.0027 | 0.001 | 0.002 | 0.000 | 0.000 | 0.000 | -0.001 | 0.001 |
| 141.9 | A | -0.0080 -0.0105 -0.0043 | 0.000 | 0.000 | 0.000 | 0.000 | 0.000 | 0.000 | 0.000 |
| 147.5 | A | 0.1876 0.1813 -0.0652 | 0.046 | 0.043 | 0.006 | -0.015 | -0.016 | 0.044 | 0.031 |
| 151.0 | A | 0.0475 0.0859 -0.0478 | 0.003 | 0.009 | 0.003 | -0.005 | -0.003 | 0.005 | 0.005 |
| 151.6 | A | 0.0350 0.0230 -0.0077 | 0.002 | 0.001 | 0.000 | 0.000 | 0.000 | 0.001 | 0.001 |
| 157.6 | A | 0.0045 0.0386 0.0293 | 0.000 | 0.002 | 0.001 | 0.001 | 0.000 | 0.000 | 0.001 |
| 163.7 | A | -0.0164 0.1227 0.0616 | 0.000 | 0.016 | 0.004 | 0.008 | -0.001 | -0.002 | 0.007 |
| 165.1 | A | -0.1447 -0.0094 -0.1117 | 0.022 | 0.000 | 0.013 | 0.001 | 0.017 | 0.001 | 0.012 |
| 165.7 | A | 0.0834 0.0172 0.1257 | 0.007 | 0.000 | 0.016 | 0.002 | 0.011 | 0.001 | 0.008 |
| 170.6 | A | 0.1716 0.2298 -0.3547 | 0.029 | 0.051 | 0.122 | -0.079 | -0.059 | 0.038 | 0.067 |
| 171.2 | A | -0.0407 0.0095 -0.0297 | 0.002 | 0.000 | 0.001 | 0.000 | 0.001 | 0.000 | 0.001 |
| 174.6 | A | 0.0539 0.0192 0.0410 | 0.003 | 0.000 | 0.002 | 0.001 | 0.002 | 0.001 | 0.002 |
| 176.4 | A | -0.0737 -0.0048 -0.0632 | 0.005 | 0.000 | 0.004 | 0.000 | 0.004 | 0.000 | 0.003 |
| 181.5 | A | 0.0964 0.0619 0.0381 | 0.008 | 0.003 | 0.001 | 0.002 | 0.003 | 0.005 | 0.004 |
| 185.8 | A | 0.0059 0.2760 0.0547 | 0.000 | 0.062 | 0.002 | 0.012 | 0.000 | 0.001 | 0.022 |
| 188.4 | A | 0.3277 0.0416 -0.0002 | 0.085 | 0.001 | 0.000 | 0.000 | 0.000 | 0.011 | 0.029 |
| 190.2 | A | 0.3152 -0.0194 -0.1247 | 0.078 | 0.000 | 0.012 | 0.002 | -0.031 | -0.005 | 0.030 |
| 190.9 | A | 0.0501 -0.0635 -0.2302 | 0.002 | 0.003 | 0.041 | 0.011 | -0.009 | -0.002 | 0.015 |
| 196.9 | A | 0.0072 -0.0162 -0.0076 | 0.000 | 0.000 | 0.000 | 0.000 | 0.000 | 0.000 | 0.000 |
| 199.7 | A | 0.1162 -0.0171 0.1542 | 0.010 | 0.000 | 0.017 | -0.002 | 0.013 | -0.001 | 0.009 |
| 203.5 | A | -0.1198 -0.0419 -0.1460 | 0.010 | 0.001 | 0.015 | 0.004 | 0.012 | 0.003 | 0.009 |
| 289.1 | A | 0.0754 -0.0919 0.0041 | 0.002 | 0.003 | 0.000 | 0.000 | 0.000 | -0.002 | 0.002 |
| 290.0 | A | 0.0396 0.0585 0.1090 | 0.001 | 0.001 | 0.004 | 0.002 | 0.001 | 0.001 | 0.002 |
| 291.0 | A | -0.0726 0.0688 -0.0066 | 0.002 | 0.002 | 0.000 | 0.000 | 0.000 | -0.002 | 0.001 |
| 299.6 | A | -0.0162 0.0142 -0.0161 | 0.000 | 0.000 | 0.000 | 0.000 | 0.000 | 0.000 | 0.000 |
| 301.8 | A | 0.1000 -0.0152 0.0075 | 0.003 | 0.000 | 0.000 | 0.000 | 0.000 | 0.000 | 0.001 |
| 309.5 | A | -0.2908 -0.1416 0.1698 | 0.025 | 0.006 | 0.008 | -0.007 | -0.015 | 0.012 | 0.013 |
| 312.9 | A | -0.3806 -0.0785 0.0381 | 0.042 | 0.002 | 0.000 | -0.001 | -0.004 | 0.009 | 0.015 |
| 314.5 | A | 0.2169 0.2148 -0.3569 | 0.013 | 0.013 | 0.036 | -0.022 | -0.022 | 0.013 | 0.021 |
| 326.4 | A | -0.0627 -0.1183 -0.0385 | 0.001 | 0.004 | 0.000 | 0.001 | 0.001 | 0.002 | 0.002 |
| 335.9 | A | -0.1075 -0.0354 -0.2594 | 0.003 | 0.000 | 0.017 | 0.002 | 0.007 | 0.001 | 0.007 |
| 337.1 | A | -0.1203 -0.0383 -0.2488 | 0.004 | 0.000 | 0.015 | 0.002 | 0.007 | 0.001 | 0.006 |
| 359.9 | A | 0.4969 0.5465 -0.3583 | 0.054 | 0.065 | 0.028 | -0.043 | -0.039 | 0.059 | 0.049 |
| 363.9 | A | -0.1609 -0.1962 0.1446 | 0.006 | 0.008 | 0.004 | -0.006 | -0.005 | 0.007 | 0.006 |
| 382.7 | A | -0.0034 0.0094 -0.0038 | 0.000 | 0.000 | 0.000 | 0.000 | 0.000 | 0.000 | 0.000 |
| 388.3 | A | 0.2205 -0.0498 0.2085 | 0.009 | 0.000 | 0.008 | -0.002 | 0.009 | -0.002 | 0.006 |
| 389.1 | A | 0.2005 -0.0470 0.4436 | 0.007 | 0.000 | 0.037 | -0.004 | 0.017 | -0.002 | 0.015 |
| 391.1 | A | 0.1378 -0.1372 -0.6532 | 0.004 | 0.003 | 0.079 | 0.017 | -0.017 | -0.003 | 0.029 |
| 396.2 | A | 0.0677 -0.0324 0.0915 | 0.001 | 0.000 | 0.002 | -0.001 | 0.001 | 0.000 | 0.001 |
| 400.8 | A | -0.0910 0.0338 -0.2129 | 0.001 | 0.000 | 0.008 | -0.001 | 0.003 | -0.001 | 0.003 |
| 415.8 | A | -0.4501 0.1931 -0.1862 | 0.033 | 0.006 | 0.006 | -0.006 | 0.014 | -0.014 | 0.015 |
| 422.0 | A | 0.0063 -0.0531 0.0443 | 0.000 | 0.000 | 0.000 | 0.000 | 0.000 | 0.000 | 0.000 |
| 436.1 | A | -0.0389 0.2411 -0.1064 | 0.000 | 0.009 | 0.002 | -0.004 | 0.001 | -0.001 | 0.004 |
| 440.6 | A | -0.2441 -0.0519 -0.5331 | 0.009 | 0.000 | 0.041 | 0.004 | 0.019 | 0.002 | 0.017 |
| 460.0 | A | 0.0989 0.4193 0.1752 | 0.001 | 0.023 | 0.004 | 0.010 | 0.002 | 0.006 | 0.010 |
| 461.1 | A | 0.5470 -0.4265 0.0848 | 0.040 | 0.024 | 0.001 | -0.005 | 0.006 | -0.031 | 0.022 |
| 464.5 | A | 0.2099 -0.0329 0.1259 | 0.006 | 0.000 | 0.002 | -0.001 | 0.003 | -0.001 | 0.003 |
| 477.2 | A | -0.1801 0.4355 -0.3396 | 0.004 | 0.024 | 0.014 | -0.018 | 0.008 | -0.010 | 0.014 |
| 485.8 | A | 0.0553 -0.1211 0.0300 | 0.000 | 0.002 | 0.000 | 0.000 | 0.000 | -0.001 | 0.001 |
| 487.1 | A | 0.6114 0.5980 -0.3414 | 0.044 | 0.043 | 0.014 | -0.024 | -0.025 | 0.044 | 0.034 |
| 488.4 | A | -0.3207 0.0553 -0.2908 | 0.012 | 0.000 | 0.010 | -0.002 | 0.011 | -0.002 | 0.008 |
| 488.9 | A | 0.1172 0.5062 0.4236 | 0.002 | 0.030 | 0.021 | 0.025 | 0.006 | 0.007 | 0.018 |
| 491.3 | A | -0.2566 -0.0708 -0.3529 | 0.008 | 0.001 | 0.015 | 0.003 | 0.011 | 0.002 | 0.008 |
| 493.2 | A | 0.5251 -0.1033 -0.1680 | 0.032 | 0.001 | 0.003 | 0.002 | -0.010 | -0.006 | 0.012 |
| 495.1 | A | -0.2570 0.0280 -0.0208 | 0.008 | 0.000 | 0.000 | 0.000 | 0.001 | -0.001 | 0.003 |
| 497.0 | A | -0.1354 0.0406 0.0961 | 0.002 | 0.000 | 0.001 | 0.000 | -0.001 | -0.001 | 0.001 |
| 500.6 | A | 0.1332 0.1783 0.1057 | 0.002 | 0.004 | 0.001 | 0.002 | 0.002 | 0.003 | 0.002 |
| 503.7 | A | -0.2967 0.1349 0.3328 | 0.010 | 0.002 | 0.012 | 0.005 | -0.011 | -0.004 | 0.008 |
| 506.7 | A | -0.2943 -0.1455 0.1240 | 0.010 | 0.002 | 0.002 | -0.002 | -0.004 | 0.005 | 0.005 |
| 515.8 | A | 0.1479 -0.8839 0.0560 | 0.002 | 0.083 | 0.000 | -0.005 | 0.001 | -0.014 | 0.029 |
| 520.9 | A | 0.1072 0.0918 0.3738 | 0.001 | 0.001 | 0.015 | 0.004 | 0.004 | 0.001 | 0.006 |
| 524.0 | A | -0.0559 -0.2091 -0.2992 | 0.000 | 0.004 | 0.009 | 0.006 | 0.002 | 0.001 | 0.005 |
| 530.0 | A | 0.0523 0.0794 0.0732 | 0.000 | 0.001 | 0.001 | 0.001 | 0.000 | 0.000 | 0.000 |
| 566.9 | A | 0.0115 0.3152 0.3908 | 0.000 | 0.009 | 0.013 | 0.011 | 0.000 | 0.000 | 0.007 |
| 572.1 | A | -0.0153 -0.1091 -0.0980 | 0.000 | 0.001 | 0.001 | 0.001 | 0.000 | 0.000 | 0.001 |
| 576.3 | A | -0.1985 0.0436 -0.7355 | 0.003 | 0.000 | 0.046 | -0.003 | 0.012 | -0.001 | 0.017 |
| 579.2 | A | 0.0914 -0.0275 0.1156 | 0.001 | 0.000 | 0.001 | 0.000 | 0.001 | 0.000 | 0.001 |
| 587.1 | A | -0.0964 0.1046 0.0859 | 0.001 | 0.001 | 0.001 | 0.001 | -0.001 | -0.001 | 0.001 |
| 588.4 | A | 0.6829 -0.4634 -0.2448 | 0.038 | 0.018 | 0.005 | 0.009 | -0.014 | -0.026 | 0.020 |

With ε∞, the static permittivity is:

```
 3.674   0.214  -0.108
 0.214   3.619  -0.127
-0.108  -0.127   3.812
```

Its principal values are 3.43, 3.67 and 4.01, with a mean of 3.70, of which the lattice gives 26%. It is the value at fixed cell shape, harmonic and at 0 K.

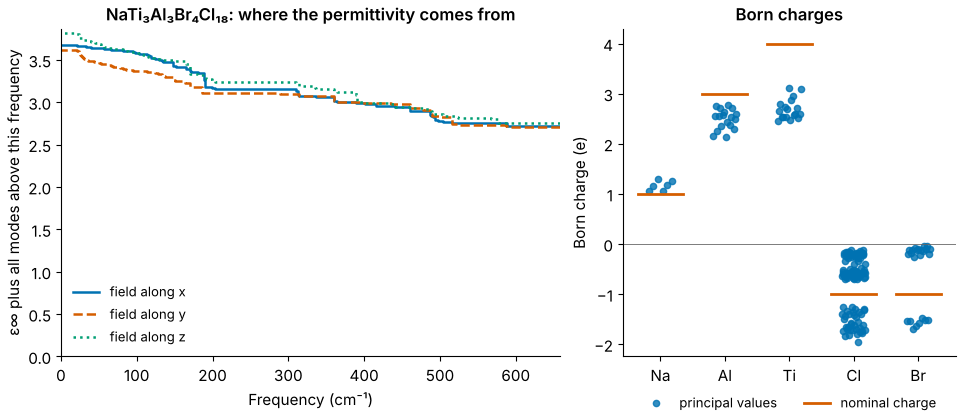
Left: the diagonal entries of the permittivity of ordering F1-1070 (P1), as ε∞ plus what each real polar mode adds, summed from the highest mode down, so that they reach the static values at zero frequency. Right: the three principal values of the Born charge of each site, by element.

#### Longitudinal modes

A long longitudinal wave of polarisation carries its own field, which stiffens it. For a wave along the unit vector q, the dynamical matrix gains 4π(e²/4πε₀) (q·p)(q·p)′/(V q·ε∞·q) between any two polar modes. The table has the polar modes' frequencies in cm⁻¹, in order, without that field and for waves along each axis. A row needn't be one mode throughout, since the field mixes them.

| No field | q along x | q along y | q along z |
| --- | --- | --- | --- |
| 17.7 | 17.7 | 17.7 | 17.7 |
| 21.1 | 21.1 | 21.1 | 21.1 |
| 22.2 | 22.2 | 22.2 | 22.2 |
| 24.5 | 24.5 | 24.5 | 24.6 |
| 25.3 | 25.3 | 25.4 | 25.3 |
| 26.2 | 26.2 | 26.3 | 26.2 |
| 27.7 | 27.7 | 27.7 | 27.8 |
| 28.9 | 28.9 | 28.9 | 28.9 |
| 29.3 | 29.3 | 29.3 | 29.3 |
| 30.4 | 30.4 | 30.4 | 30.4 |
| 31.7 | 31.7 | 31.7 | 31.7 |
| 33.7 | 33.7 | 33.7 | 33.7 |
| 34.6 | 34.6 | 34.6 | 34.6 |
| 35.3 | 35.4 | 35.4 | 35.4 |
| 36.4 | 36.4 | 36.4 | 36.4 |
| 37.9 | 37.9 | 37.9 | 37.9 |
| 38.9 | 38.9 | 38.9 | 38.9 |
| 39.2 | 39.2 | 39.2 | 39.2 |
| 40.1 | 40.1 | 40.1 | 40.1 |
| 40.4 | 40.4 | 40.4 | 40.5 |
| 41.3 | 41.3 | 41.3 | 41.3 |
| 43.0 | 43.0 | 43.0 | 43.0 |
| 43.8 | 43.8 | 43.8 | 43.8 |
| 44.6 | 44.6 | 44.6 | 44.6 |
| 45.1 | 45.1 | 45.1 | 45.1 |
| 46.2 | 46.2 | 46.2 | 46.2 |
| 46.8 | 46.8 | 46.8 | 46.8 |
| 47.5 | 47.5 | 47.6 | 47.5 |
| 48.8 | 48.8 | 48.8 | 48.9 |
| 49.1 | 49.1 | 49.1 | 49.1 |
| 49.9 | 49.9 | 49.9 | 49.9 |
| 50.3 | 50.3 | 50.3 | 50.4 |
| 51.1 | 51.1 | 51.2 | 51.1 |
| 52.1 | 52.1 | 52.1 | 52.1 |
| 52.4 | 52.4 | 52.5 | 52.4 |
| 53.6 | 53.6 | 53.6 | 53.6 |
| 55.0 | 55.0 | 55.0 | 55.0 |
| 55.9 | 55.9 | 55.9 | 55.9 |
| 56.6 | 56.6 | 56.6 | 56.7 |
| 58.0 | 58.0 | 58.0 | 58.0 |
| 58.3 | 58.3 | 58.3 | 58.3 |
| 59.9 | 59.9 | 59.9 | 59.9 |
| 60.5 | 60.5 | 60.5 | 60.5 |
| 61.3 | 61.4 | 61.4 | 61.4 |
| 62.9 | 62.9 | 62.9 | 62.9 |
| 63.8 | 63.8 | 63.8 | 63.8 |
| 64.7 | 64.7 | 64.7 | 64.7 |
| 65.4 | 65.4 | 65.4 | 65.4 |
| 66.5 | 66.6 | 66.6 | 66.5 |
| 67.6 | 67.6 | 67.6 | 67.6 |
| 69.1 | 69.1 | 69.1 | 69.1 |
| 73.9 | 74.0 | 74.0 | 73.9 |
| 76.1 | 76.1 | 76.1 | 76.1 |
| 78.5 | 78.5 | 78.6 | 78.6 |
| 79.5 | 79.5 | 79.5 | 79.5 |
| 81.7 | 81.8 | 81.8 | 81.8 |
| 84.2 | 84.2 | 84.3 | 84.4 |
| 85.8 | 85.8 | 85.9 | 85.8 |
| 87.0 | 87.0 | 87.1 | 87.0 |
| 89.0 | 89.0 | 89.0 | 89.0 |
| 89.4 | 89.4 | 89.4 | 89.4 |
| 90.8 | 90.8 | 90.8 | 90.8 |
| 95.3 | 95.3 | 95.3 | 95.3 |
| 95.5 | 95.6 | 95.6 | 95.5 |
| 97.6 | 97.7 | 97.6 | 97.6 |
| 99.0 | 99.1 | 99.0 | 99.1 |
| 101.1 | 101.1 | 101.1 | 101.1 |
| 101.4 | 101.4 | 101.4 | 101.4 |
| 102.7 | 102.8 | 102.7 | 102.8 |
| 103.3 | 103.3 | 103.3 | 103.3 |
| 103.9 | 103.9 | 103.9 | 104.0 |
| 105.7 | 105.7 | 105.7 | 105.7 |
| 106.6 | 106.6 | 106.6 | 106.6 |
| 107.7 | 107.7 | 107.7 | 107.8 |
| 109.5 | 109.5 | 109.5 | 109.5 |
| 110.5 | 110.5 | 110.5 | 110.6 |
| 110.9 | 110.9 | 110.9 | 110.9 |
| 111.8 | 111.9 | 111.9 | 111.9 |
| 112.2 | 112.2 | 112.2 | 112.3 |
| 113.2 | 113.2 | 113.2 | 113.2 |
| 113.6 | 113.7 | 113.7 | 113.7 |
| 114.9 | 114.9 | 115.0 | 115.1 |
| 115.6 | 115.7 | 115.6 | 115.6 |
| 117.9 | 118.0 | 117.9 | 118.0 |
| 118.4 | 118.4 | 118.4 | 118.4 |
| 118.8 | 119.1 | 118.9 | 118.9 |
| 120.2 | 120.3 | 120.2 | 120.2 |
| 120.8 | 120.9 | 120.8 | 120.9 |
| 122.6 | 122.6 | 122.6 | 122.7 |
| 123.5 | 123.5 | 123.5 | 123.5 |
| 124.5 | 124.6 | 124.7 | 124.5 |
| 125.5 | 125.5 | 125.5 | 125.5 |
| 126.0 | 126.0 | 126.0 | 126.0 |
| 127.6 | 127.6 | 127.6 | 127.6 |
| 128.3 | 128.3 | 128.3 | 128.4 |
| 129.4 | 129.5 | 129.5 | 129.4 |
| 130.8 | 130.9 | 130.8 | 130.8 |
| 132.3 | 132.3 | 132.3 | 132.3 |
| 133.6 | 133.8 | 133.8 | 133.6 |
| 134.7 | 134.9 | 134.8 | 134.7 |
| 136.4 | 136.4 | 136.5 | 136.4 |
| 137.0 | 137.0 | 137.1 | 137.0 |
| 139.7 | 139.7 | 139.7 | 139.7 |
| 141.9 | 141.9 | 141.9 | 141.9 |
| 147.5 | 148.4 | 148.4 | 147.6 |
| 151.0 | 151.0 | 151.2 | 151.0 |
| 151.6 | 151.7 | 151.7 | 151.6 |
| 157.6 | 157.6 | 157.7 | 157.6 |
| 163.7 | 163.7 | 164.0 | 163.7 |
| 165.1 | 165.4 | 165.1 | 165.2 |
| 165.7 | 165.9 | 165.7 | 166.0 |
| 170.6 | 171.1 | 171.2 | 171.2 |
| 171.2 | 171.4 | 172.0 | 173.5 |
| 174.6 | 174.6 | 174.6 | 174.7 |
| 176.4 | 176.5 | 176.4 | 176.6 |
| 181.5 | 181.6 | 181.6 | 181.5 |
| 185.8 | 185.8 | 187.7 | 185.9 |
| 188.4 | 189.2 | 188.6 | 188.4 |
| 190.2 | 190.9 | 190.2 | 190.3 |
| 190.9 | 194.3 | 191.1 | 192.5 |
| 196.9 | 196.9 | 196.9 | 196.9 |
| 199.7 | 200.2 | 199.7 | 200.3 |
| 203.5 | 204.1 | 203.6 | 204.2 |
| 289.1 | 289.1 | 289.2 | 289.1 |
| 290.0 | 290.1 | 290.1 | 290.2 |
| 291.0 | 291.1 | 291.1 | 291.0 |
| 299.6 | 299.6 | 299.6 | 299.6 |
| 301.8 | 301.9 | 301.8 | 301.8 |
| 309.5 | 310.2 | 309.8 | 309.8 |
| 312.9 | 313.9 | 313.0 | 312.9 |
| 314.5 | 316.5 | 315.1 | 316.1 |
| 326.4 | 326.5 | 326.6 | 326.4 |
| 335.9 | 336.0 | 335.9 | 336.3 |
| 337.1 | 337.3 | 337.1 | 338.2 |
| 359.9 | 362.5 | 362.6 | 361.2 |
| 363.9 | 364.8 | 365.3 | 364.2 |
| 382.7 | 382.7 | 382.7 | 382.7 |
| 388.3 | 388.6 | 388.3 | 388.4 |
| 389.1 | 389.8 | 389.2 | 389.7 |
| 391.1 | 391.4 | 391.3 | 395.9 |
| 396.2 | 396.2 | 396.2 | 397.5 |
| 400.8 | 400.9 | 400.8 | 402.2 |
| 415.8 | 418.0 | 416.2 | 416.3 |
| 422.0 | 422.0 | 422.1 | 422.1 |
| 436.1 | 436.1 | 436.5 | 436.1 |
| 440.6 | 441.1 | 440.6 | 443.8 |
| 460.0 | 460.0 | 460.4 | 460.2 |
| 461.1 | 463.2 | 463.3 | 461.2 |
| 464.5 | 465.4 | 464.5 | 464.7 |
| 477.2 | 477.4 | 478.4 | 478.0 |
| 485.8 | 485.8 | 485.8 | 485.8 |
| 487.1 | 488.0 | 488.0 | 487.5 |
| 488.4 | 488.9 | 488.4 | 488.6 |
| 488.9 | 489.8 | 491.2 | 490.2 |
| 491.3 | 491.7 | 492.8 | 492.8 |
| 493.2 | 494.7 | 494.1 | 494.9 |
| 495.1 | 496.8 | 495.1 | 495.2 |
| 497.0 | 499.1 | 497.1 | 497.3 |
| 500.6 | 501.1 | 500.9 | 500.7 |
| 503.7 | 505.0 | 503.9 | 505.2 |
| 506.7 | 510.0 | 506.9 | 507.1 |
| 515.8 | 516.4 | 520.8 | 515.9 |
| 520.9 | 521.2 | 523.0 | 522.1 |
| 524.0 | 524.1 | 528.1 | 525.8 |
| 530.0 | 530.0 | 530.5 | 530.1 |
| 566.9 | 566.9 | 568.1 | 567.9 |
| 572.1 | 572.1 | 572.3 | 572.2 |
| 576.3 | 576.6 | 576.3 | 579.1 |
| 579.2 | 579.2 | 579.2 | 582.6 |
| 587.1 | 587.1 | 587.1 | 587.2 |
| 588.4 | 593.8 | 591.2 | 589.9 |

The Lyddane–Sachs–Teller relation checks the bookkeeping: the product of the squared frequencies with the field, over that without it, has to equal ε(0)/ε∞ along q. Along x the product is 1.353, and 3.674/2.715 = 1.353. Along y the product is 1.337, and 3.619/2.707 = 1.337. Along z the product is 1.386, and 3.812/2.750 = 1.386.

Over all directions the highest polar vibration reaches 597 cm⁻¹, against 588 without the field.

#### Error bars

The mean of ε∞ is 2.72 ± 0.02. Worked out again, it changes by 0.019 with ε∞ raised by the program's estimate of its error.

The mean static permittivity is 3.70 ± 0.06. Worked out again, it changes by 0.003 with every frequency raised by 0.07%, as the tests moved the first frozen mode, with its noise added in quadrature; by 0.048 with the Born charges raised by the program's estimate of their error; by 0.019 with ε∞ raised by the program's estimate of its error. In quadrature those give 0.052.

The error bars are numerical, and rounded up. They leave out the functional's own error, which is usually the larger, and all effects of temperature.

### Ordering F1-533 (P1)

#### The electrons' response

A steady field polarises the electrons while the nuclei stay where they are. Density-functional perturbation theory gives that response, local fields included, here in r²SCAN in our DFT code, starting from a mesh of 2×2×2 k-points. The cell is the one that was relaxed for the vibrations, in r²SCAN+rVV10, and the axes are its Cartesian ones. The gap in this run is 2.94 eV.

It printed the following, with the sites numbered from 0 in the order Na1, Na2, Al1, Al2, Al3, Al4, Al5, Al6, Ti1, Ti2, Ti3, Ti4, Ti5, Ti6, Cl1, Cl2, Cl3, Cl4, Cl5, Cl6, Cl7, Cl8, Cl9, Cl10, Cl11, Cl12, Cl13, Cl14, Cl15, Cl16, Cl17, Cl18, Cl19, Cl20, Cl21, Cl22, Cl23, Cl24, Cl25, Cl26, Cl27, Cl28, Cl29, Cl30, Cl31, Cl32, Cl33, Cl34, Cl35, Cl36, Br1, Br2, Br3, Br4, Br5, Br6, Br7, Br8.

```
  ε∞ (high-frequency dielectric tensor):
        2.743786     0.013448    -0.004033
        0.013448     2.712136    -0.033011
       -0.004033    -0.033011     2.707878
  Born effective charges Z* (e; rows j = field, columns β = displacement):
    site 0:
         1.18454   -0.01796   -0.00542
         0.06865    1.07719   -0.02778
        -0.06979   -0.10577    1.23440
    site 1:
         1.18031   -0.02302    0.00621
         0.06396    1.06937   -0.01912
        -0.06137   -0.10612    1.22482
    site 2:
         2.53409   -0.09753   -0.01486
         0.00136    2.14692   -0.04530
        -0.14362   -0.12698    2.73829
    site 3:
         2.49794    0.33398   -0.21120
        -0.08824    2.39795   -0.05236
         0.08509   -0.07618    2.63461
    site 4:
         2.46585    0.00894   -0.03652
         0.24365    2.45996   -0.01522
         0.05648    0.03929    2.48264
    site 5:
         2.50751   -0.09133   -0.00307
        -0.00138    2.14829   -0.04082
        -0.13804   -0.12476    2.73303
    site 6:
         2.51366    0.33096   -0.21312
        -0.10115    2.43217   -0.00836
         0.09164   -0.02718    2.63273
    site 7:
         2.45898    0.01392   -0.02550
         0.24520    2.42985   -0.01822
         0.07723    0.04184    2.50823
    site 8:
         2.73176    0.00214    0.05903
         0.01984    2.78881   -0.07894
        -0.04024   -0.01670    2.44740
    site 9:
         2.65315   -0.02260    0.07813
        -0.03961    2.62615   -0.14212
        -0.02201   -0.07606    2.54655
    site 10:
         2.67168   -0.00515   -0.17275
         0.03440    2.45946    0.04073
        -0.00729   -0.08036    3.04683
    site 11:
         2.80846   -0.02833    0.10646
        -0.00385    2.89153   -0.09008
         0.00543   -0.00710    2.46559
    site 12:
         2.66407   -0.06633    0.08910
        -0.04105    2.60024   -0.15022
        -0.00259   -0.06141    2.52111
    site 13:
         2.69191   -0.02155   -0.17309
        -0.02042    2.55487    0.05463
         0.02751   -0.08179    3.15100
    site 14:
        -1.40007    0.00562    0.13075
         0.06162   -0.57675    0.06386
         0.06775    0.08102   -0.62264
    site 15:
        -0.37567    0.19735   -0.37833
         0.24765   -0.66433    0.70297
        -0.35896    0.58295   -1.12796
    site 16:
        -0.65864    0.12778    0.23503
         0.07253   -0.74651   -0.24619
         0.19396   -0.24537   -1.01701
    site 17:
        -0.39671    0.21043    0.41445
         0.17740   -0.51619   -0.45472
         0.41628   -0.51383   -1.28550
    site 18:
        -0.65828   -0.22230   -0.03721
        -0.25926   -1.39488   -0.08712
        -0.03826   -0.09367   -0.62635
    site 19:
        -0.75918   -0.20834    0.27044
        -0.11104   -0.68181    0.57566
         0.20533    0.61681   -1.36545
    site 20:
        -0.39265    0.16900   -0.31900
         0.16405   -0.44223    0.53480
        -0.39880    0.65305   -1.58091
    site 21:
        -0.68767    0.17306   -0.24235
         0.13025   -0.78143    0.25346
        -0.24938    0.31432   -1.19910
    site 22:
        -0.37967   -0.39808   -0.30268
        -0.42446   -0.91239   -0.59764
        -0.34943   -0.60506   -0.70480
    site 23:
        -0.88361   -0.16892   -0.24332
        -0.19707   -0.76850   -0.26043
        -0.26790   -0.26635   -0.98125
    site 24:
        -0.95813    0.71460    0.33296
         0.60660   -0.71918   -0.20178
         0.36899   -0.28024   -0.37072
    site 25:
        -1.78497   -0.04039   -0.01284
        -0.03681   -0.20530    0.01628
         0.06919    0.02067   -0.17227
    site 26:
        -0.84656    0.23061   -0.27926
         0.21467   -0.65844    0.24642
        -0.28608    0.34521   -0.99818
    site 27:
        -0.33999   -0.46333   -0.00900
        -0.45470   -1.54840    0.01280
         0.03117    0.10551   -0.20401
    site 28:
        -0.41480    0.18505    0.42259
         0.23710   -0.59029   -0.60755
         0.40798   -0.49900   -1.11188
    site 29:
        -0.64493    0.07219    0.24863
         0.12095   -0.67901   -0.24552
         0.17027   -0.27395   -1.03954
    site 30:
        -0.88662    0.31131    0.13604
         0.26463   -0.88198   -0.15177
         0.20055   -0.24978   -0.77960
    site 31:
        -1.37865   -0.50441   -0.03658
        -0.46891   -1.01935   -0.08838
        -0.08171   -0.05029   -0.38591
    site 32:
        -1.39887    0.00654    0.13330
         0.07056   -0.58718    0.05800
         0.06758    0.07418   -0.62575
    site 33:
        -0.37942    0.24528   -0.42942
         0.28142   -0.69687    0.73526
        -0.34350    0.53502   -1.06617
    site 34:
        -0.65902    0.13149    0.24780
         0.07529   -0.75873   -0.24815
         0.20630   -0.25036   -1.00757
    site 35:
        -0.41877    0.23459    0.43193
         0.19120   -0.51192   -0.44658
         0.41987   -0.52036   -1.24514
    site 36:
        -0.65927   -0.21906   -0.03247
        -0.25320   -1.38780   -0.07437
        -0.03798   -0.09508   -0.63049
    site 37:
        -0.76100   -0.21157    0.27087
        -0.11383   -0.67949    0.58026
         0.20341    0.61985   -1.37028
    site 38:
        -0.41211    0.19541   -0.36874
         0.15956   -0.42977    0.50578
        -0.38483    0.63757   -1.53522
    site 39:
        -0.68604    0.16714   -0.23157
         0.13134   -0.78946    0.25801
        -0.24080    0.31625   -1.19327
    site 40:
        -0.37910   -0.37328   -0.27332
        -0.43180   -0.88105   -0.56229
        -0.37946   -0.62084   -0.71401
    site 41:
        -0.87047   -0.16721   -0.23988
        -0.19602   -0.77502   -0.26803
        -0.26099   -0.26170   -0.96864
    site 42:
        -0.85625    0.66342    0.31476
         0.64933   -0.79712   -0.23833
         0.33478   -0.26791   -0.37188
    site 43:
        -1.74856   -0.03863   -0.03165
        -0.06153   -0.19859    0.00135
        -0.02398    0.00134   -0.17018
    site 44:
        -0.82003    0.21431   -0.27287
         0.21416   -0.66077    0.25082
        -0.29160    0.33775   -1.00320
    site 45:
        -0.34026   -0.44943   -0.00709
        -0.46411   -1.53515    0.01820
         0.02673    0.08982   -0.20453
    site 46:
        -0.97354   -0.48418    0.54243
        -0.41899   -0.37433    0.29226
         0.54400    0.36179   -0.56416
    site 47:
        -0.65313    0.07748    0.25578
         0.12680   -0.68299   -0.28659
         0.18054   -0.31065   -1.05710
    site 48:
        -0.88525    0.31740    0.12880
         0.27028   -0.87623   -0.15247
         0.19169   -0.25073   -0.77494
    site 49:
        -1.36990   -0.50929   -0.02659
        -0.46643   -1.00535   -0.07690
        -0.07645   -0.02769   -0.40377
    site 50:
        -0.25921   -0.37711   -0.03895
        -0.47159   -1.45224   -0.04027
        -0.03966   -0.06049   -0.09844
    site 51:
        -1.54672   -0.05335    0.00028
         0.01337   -0.05703    0.00209
        -0.03948    0.00827   -0.08817
    site 52:
        -0.34289    0.32336   -0.52729
         0.31336   -0.45197    0.59914
        -0.42749    0.52092   -1.02237
    site 53:
        -0.83301   -0.49609    0.51161
        -0.43420   -0.30290    0.27322
         0.51823    0.34189   -0.41983
    site 54:
        -0.26465   -0.36996   -0.03262
        -0.45159   -1.41983   -0.06105
        -0.02381   -0.03851   -0.10434
    site 55:
        -1.54636   -0.03296   -0.01292
         0.02529   -0.05174    0.00306
        -0.07747    0.00810   -0.09976
    site 56:
        -0.35144    0.32851   -0.53455
         0.30560   -0.45185    0.59414
        -0.40195    0.51619   -1.02954
    site 57:
        -0.30185    0.16980    0.40865
         0.20920   -0.48042   -0.58853
         0.39693   -0.49735   -1.02540
  Z* charge neutrality: 8.266e-2 e pre-enforcement
  solved inside a basis spanned on kpoints, on 4×2×2 k-points, taken by the longest dipole's decay: ε∞ is read to err by 1.8e-2, Z* by 7.5e-2 e
```

From the change between its meshes, our DFT code puts the error of ε∞ at 0.018 and that of the charges at 0.075 e.

The principal values of the electronic permittivity ε∞ are 2.676, 2.731 and 2.756, with a mean of 2.721. Their square roots, 1.636, 1.653 and 1.660, are the refractive indices well below the gap and above the vibrations.

#### Born charges

A Born charge Z*(αβ) is the dipole along α that appears for each Å that the atom moves along β, which is also the force along β in a field along α. The charges have to sum to zero over the cell. Our DFT code's raw ones missed that by 0.083 e, which it took off itself. The printed tensors come to the following in e, for one atom of each site:

| Site | Atoms | Mean | Principal values of the symmetric part |
| --- | --- | --- | --- |
| Na1 | 1 | 1.165 | 1.05 1.16 1.28 |
| Na2 | 1 | 1.158 | 1.05 1.17 1.26 |
| Al1 | 1 | 2.473 | 2.13 2.52 2.77 |
| Al2 | 1 | 2.510 | 2.31 2.52 2.70 |
| Al3 | 1 | 2.469 | 2.34 2.48 2.59 |
| Al4 | 1 | 2.463 | 2.13 2.50 2.76 |
| Al5 | 1 | 2.526 | 2.35 2.55 2.68 |
| Al6 | 1 | 2.466 | 2.31 2.50 2.58 |
| Ti1 | 1 | 2.656 | 2.44 2.73 2.80 |
| Ti2 | 1 | 2.609 | 2.47 2.63 2.73 |
| Ti3 | 1 | 2.726 | 2.46 2.65 3.07 |
| Ti4 | 1 | 2.722 | 2.45 2.81 2.90 |
| Ti5 | 1 | 2.595 | 2.45 2.60 2.74 |
| Ti6 | 1 | 2.799 | 2.55 2.68 3.16 |
| Cl1 | 1 | -0.866 | -1.41 -0.67 -0.52 |
| Cl2 | 1 | -0.723 | -1.72 -0.26 -0.19 |
| Cl3 | 1 | -0.807 | -1.26 -0.61 -0.56 |
| Cl4 | 1 | -0.733 | -1.68 -0.28 -0.23 |
| Cl5 | 1 | -0.893 | -1.48 -0.62 -0.58 |
| Cl6 | 1 | -0.935 | -1.79 -0.68 -0.34 |
| Cl7 | 1 | -0.805 | -1.94 -0.29 -0.19 |
| Cl8 | 1 | -0.889 | -1.45 -0.65 -0.57 |
| Cl9 | 1 | -0.666 | -1.64 -0.20 -0.16 |
| Cl10 | 1 | -0.878 | -1.36 -0.68 -0.59 |
| Cl11 | 1 | -0.683 | -1.65 -0.25 -0.15 |
| Cl12 | 1 | -0.721 | -1.79 -0.21 -0.16 |
| Cl13 | 1 | -0.834 | -1.40 -0.63 -0.47 |
| Cl14 | 1 | -0.697 | -1.71 -0.21 -0.18 |
| Cl15 | 1 | -0.706 | -1.64 -0.28 -0.20 |
| Cl16 | 1 | -0.788 | -1.26 -0.56 -0.54 |
| Cl17 | 1 | -0.849 | -1.30 -0.66 -0.59 |
| Cl18 | 1 | -0.928 | -1.72 -0.68 -0.38 |
| Cl19 | 1 | -0.871 | -1.41 -0.67 -0.53 |
| Cl20 | 1 | -0.714 | -1.71 -0.24 -0.20 |
| Cl21 | 1 | -0.808 | -1.26 -0.62 -0.54 |
| Cl22 | 1 | -0.725 | -1.67 -0.27 -0.24 |
| Cl23 | 1 | -0.893 | -1.47 -0.62 -0.59 |
| Cl24 | 1 | -0.937 | -1.80 -0.68 -0.33 |
| Cl25 | 1 | -0.792 | -1.89 -0.30 -0.19 |
| Cl26 | 1 | -0.890 | -1.44 -0.65 -0.58 |
| Cl27 | 1 | -0.658 | -1.61 -0.21 -0.16 |
| Cl28 | 1 | -0.871 | -1.35 -0.67 -0.59 |
| Cl29 | 1 | -0.675 | -1.62 -0.26 -0.15 |
| Cl30 | 1 | -0.706 | -1.75 -0.20 -0.17 |
| Cl31 | 1 | -0.828 | -1.39 -0.61 -0.48 |
| Cl32 | 1 | -0.693 | -1.69 -0.21 -0.18 |
| Cl33 | 1 | -0.637 | -1.60 -0.19 -0.12 |
| Cl34 | 1 | -0.798 | -1.31 -0.57 -0.51 |
| Cl35 | 1 | -0.845 | -1.30 -0.66 -0.58 |
| Cl36 | 1 | -0.926 | -1.71 -0.67 -0.40 |
| Br1 | 1 | -0.603 | -1.59 -0.14 -0.08 |
| Br2 | 1 | -0.564 | -1.55 -0.09 -0.06 |
| Br3 | 1 | -0.606 | -1.62 -0.12 -0.07 |
| Br4 | 1 | -0.519 | -1.45 -0.07 -0.03 |
| Br5 | 1 | -0.596 | -1.55 -0.14 -0.10 |
| Br6 | 1 | -0.566 | -1.55 -0.10 -0.05 |
| Br7 | 1 | -0.611 | -1.62 -0.13 -0.08 |
| Br8 | 1 | -0.603 | -1.52 -0.19 -0.10 |

The mean Born charges are +1.16 on Na (nominally +1), +2.48 on Al (nominally +3), +2.68 on Ti (nominally +4), -0.80 on Cl (nominally -1) and -0.58 on Br (nominally -1). A Born charge differs from the ion's own charge because electrons shift along the bonds as their lengths change. The nominal charges are only those assumed for the formula, and needn't be the ions' own.

#### The lattice's part

In a slow field the ions move too, along the modes that were calculated for the vibrations at Γ. A mode with the mass-weighted eigenvector e has the dipole p(α) = Σ Z*(αβ) e(β)/√m, summed over the atoms, and adds 4π(e²/4πε₀) p(α) p(β)/(V ω²) to the permittivity, where e²/4πε₀ = 14.400 eV Å.

For the mode that adds most, at 189 cm⁻¹ (A), |p|² is 0.22124 e²/amu, ω² is 0.13181 eV/Å²/amu and V is 1743.06 Å³. So it adds 4π × 14.400 × 0.22124/(1743.06 × 0.13181) = 0.174 to the trace, or 0.058 to the mean. All the real modes that carry a dipole follow.

| cm⁻¹ | Symmetry | Dipole p (e/√amu) | Δε xx | yy | zz | yz | xz | xy | Mean |
| --- | --- | --- | --- | --- | --- | --- | --- | --- | --- |
| 14.8 | A | 0.0004 0.0044 0.0055 | 0.000 | 0.003 | 0.004 | 0.003 | 0.000 | 0.000 | 0.002 |
| 18.5 | A | 0.0008 -0.0013 0.0008 | 0.000 | 0.000 | 0.000 | 0.000 | 0.000 | 0.000 | 0.000 |
| 20.5 | A | 0.0016 -0.0345 -0.0374 | 0.000 | 0.080 | 0.094 | 0.086 | -0.004 | -0.004 | 0.058 |
| 23.9 | A | -0.0030 -0.0061 -0.0057 | 0.000 | 0.002 | 0.002 | 0.002 | 0.001 | 0.001 | 0.001 |
| 24.3 | A | 0.0083 0.0235 0.0086 | 0.003 | 0.026 | 0.004 | 0.010 | 0.003 | 0.009 | 0.011 |
| 26.7 | A | -0.0035 0.0108 0.0022 | 0.000 | 0.005 | 0.000 | 0.001 | 0.000 | -0.002 | 0.002 |
| 26.9 | A | 0.0051 -0.0161 -0.0073 | 0.001 | 0.010 | 0.002 | 0.005 | -0.001 | -0.003 | 0.004 |
| 27.3 | A | 0.0024 -0.0146 -0.0040 | 0.000 | 0.008 | 0.001 | 0.002 | 0.000 | -0.001 | 0.003 |
| 29.3 | A | -0.0032 0.0239 -0.0143 | 0.000 | 0.019 | 0.007 | -0.011 | 0.002 | -0.003 | 0.009 |
| 30.9 | A | -0.0051 0.0062 -0.0087 | 0.001 | 0.001 | 0.002 | -0.002 | 0.001 | -0.001 | 0.001 |
| 31.7 | A | -0.0115 0.0166 -0.0217 | 0.004 | 0.008 | 0.013 | -0.010 | 0.007 | -0.005 | 0.008 |
| 32.0 | A | -0.0035 0.0103 -0.0066 | 0.000 | 0.003 | 0.001 | -0.002 | 0.001 | -0.001 | 0.002 |
| 33.6 | A | 0.0014 0.0127 -0.0096 | 0.000 | 0.004 | 0.002 | -0.003 | 0.000 | 0.000 | 0.002 |
| 35.0 | A | 0.0083 0.0000 0.0056 | 0.002 | 0.000 | 0.001 | 0.000 | 0.001 | 0.000 | 0.001 |
| 35.6 | A | -0.0088 -0.0022 -0.0031 | 0.002 | 0.000 | 0.000 | 0.000 | 0.001 | 0.000 | 0.001 |
| 35.9 | A | -0.0007 -0.0003 -0.0077 | 0.000 | 0.000 | 0.001 | 0.000 | 0.000 | 0.000 | 0.000 |
| 36.7 | A | 0.0060 0.0023 0.0023 | 0.001 | 0.000 | 0.000 | 0.000 | 0.000 | 0.000 | 0.000 |
| 37.7 | A | 0.0125 -0.0156 0.0105 | 0.003 | 0.005 | 0.002 | -0.003 | 0.003 | -0.004 | 0.003 |
| 38.2 | A | 0.0055 -0.0050 0.0110 | 0.001 | 0.000 | 0.002 | -0.001 | 0.001 | -0.001 | 0.001 |
| 38.6 | A | -0.0057 0.0055 -0.0080 | 0.001 | 0.001 | 0.001 | -0.001 | 0.001 | -0.001 | 0.001 |
| 40.0 | A | 0.0018 -0.0022 0.0088 | 0.000 | 0.000 | 0.001 | 0.000 | 0.000 | 0.000 | 0.001 |
| 41.0 | A | -0.0050 0.0019 -0.0040 | 0.000 | 0.000 | 0.000 | 0.000 | 0.000 | 0.000 | 0.000 |
| 42.4 | A | 0.0055 0.0117 0.0016 | 0.000 | 0.002 | 0.000 | 0.000 | 0.000 | 0.001 | 0.001 |
| 43.5 | A | 0.0149 0.0195 -0.0075 | 0.003 | 0.006 | 0.001 | -0.002 | -0.002 | 0.004 | 0.003 |
| 43.9 | A | 0.0018 0.0074 -0.0114 | 0.000 | 0.001 | 0.002 | -0.001 | 0.000 | 0.000 | 0.001 |
| 45.1 | A | -0.0096 -0.0078 0.0105 | 0.001 | 0.001 | 0.002 | -0.001 | -0.001 | 0.001 | 0.001 |
| 45.6 | A | -0.0145 -0.0228 -0.0046 | 0.003 | 0.007 | 0.000 | 0.001 | 0.001 | 0.004 | 0.003 |
| 46.3 | A | 0.0206 0.0256 -0.0057 | 0.006 | 0.009 | 0.000 | -0.002 | -0.002 | 0.007 | 0.005 |
| 47.0 | A | -0.0077 -0.0044 -0.0033 | 0.001 | 0.000 | 0.000 | 0.000 | 0.000 | 0.000 | 0.000 |
| 48.6 | A | 0.0059 -0.0001 0.0026 | 0.000 | 0.000 | 0.000 | 0.000 | 0.000 | 0.000 | 0.000 |
| 49.8 | A | 0.0026 -0.0029 -0.0077 | 0.000 | 0.000 | 0.001 | 0.000 | 0.000 | 0.000 | 0.000 |
| 50.0 | A | -0.0070 -0.0023 -0.0013 | 0.001 | 0.000 | 0.000 | 0.000 | 0.000 | 0.000 | 0.000 |
| 50.7 | A | -0.0073 0.0167 0.0004 | 0.001 | 0.003 | 0.000 | 0.000 | 0.000 | -0.001 | 0.001 |
| 51.7 | A | -0.0030 -0.0062 -0.0299 | 0.000 | 0.000 | 0.009 | 0.002 | 0.001 | 0.000 | 0.003 |
| 52.2 | A | -0.0018 0.0066 0.0079 | 0.000 | 0.000 | 0.001 | 0.001 | 0.000 | 0.000 | 0.000 |
| 53.4 | A | -0.0133 0.0420 -0.0262 | 0.002 | 0.017 | 0.007 | -0.011 | 0.003 | -0.006 | 0.009 |
| 54.0 | A | -0.0007 0.0130 -0.0076 | 0.000 | 0.002 | 0.001 | -0.001 | 0.000 | 0.000 | 0.001 |
| 55.5 | A | 0.0023 -0.0035 0.0096 | 0.000 | 0.000 | 0.001 | 0.000 | 0.000 | 0.000 | 0.000 |
| 56.2 | A | 0.0001 -0.0026 0.0007 | 0.000 | 0.000 | 0.000 | 0.000 | 0.000 | 0.000 | 0.000 |
| 57.4 | A | -0.0019 0.0040 0.0240 | 0.000 | 0.000 | 0.005 | 0.001 | 0.000 | 0.000 | 0.002 |
| 58.8 | A | -0.0068 -0.0066 0.0214 | 0.000 | 0.000 | 0.004 | -0.001 | -0.001 | 0.000 | 0.001 |
| 59.2 | A | 0.0110 0.0106 -0.0375 | 0.001 | 0.001 | 0.011 | -0.003 | -0.003 | 0.001 | 0.004 |
| 60.5 | A | 0.0099 0.0025 -0.0286 | 0.001 | 0.000 | 0.006 | -0.001 | -0.002 | 0.000 | 0.002 |
| 61.4 | A | 0.0013 -0.0031 -0.0186 | 0.000 | 0.000 | 0.003 | 0.000 | 0.000 | 0.000 | 0.001 |
| 63.2 | A | 0.0017 -0.0112 -0.0136 | 0.000 | 0.001 | 0.001 | 0.001 | 0.000 | 0.000 | 0.001 |
| 63.9 | A | -0.0221 -0.0266 -0.0047 | 0.003 | 0.005 | 0.000 | 0.001 | 0.001 | 0.004 | 0.003 |
| 64.5 | A | -0.0173 -0.0166 -0.0023 | 0.002 | 0.002 | 0.000 | 0.000 | 0.000 | 0.002 | 0.001 |
| 65.1 | A | -0.0052 -0.0049 -0.0023 | 0.000 | 0.000 | 0.000 | 0.000 | 0.000 | 0.000 | 0.000 |
| 66.4 | A | 0.0157 0.0215 0.0015 | 0.002 | 0.003 | 0.000 | 0.000 | 0.000 | 0.002 | 0.002 |
| 68.9 | A | 0.0114 0.0349 0.0240 | 0.001 | 0.007 | 0.003 | 0.005 | 0.002 | 0.002 | 0.004 |
| 70.9 | A | -0.0195 -0.0219 0.0392 | 0.002 | 0.003 | 0.009 | -0.005 | -0.004 | 0.002 | 0.004 |
| 75.0 | A | -0.0352 -0.0199 -0.0012 | 0.006 | 0.002 | 0.000 | 0.000 | 0.000 | 0.004 | 0.003 |
| 76.5 | A | 0.0037 0.0022 0.0072 | 0.000 | 0.000 | 0.000 | 0.000 | 0.000 | 0.000 | 0.000 |
| 78.1 | A | 0.0010 -0.0329 0.0189 | 0.000 | 0.005 | 0.002 | -0.003 | 0.000 | 0.000 | 0.002 |
| 80.0 | A | 0.0043 0.0006 -0.0036 | 0.000 | 0.000 | 0.000 | 0.000 | 0.000 | 0.000 | 0.000 |
| 82.6 | A | 0.0495 -0.0488 -0.0457 | 0.010 | 0.010 | 0.009 | 0.009 | -0.009 | -0.010 | 0.010 |
| 83.6 | A | 0.0003 0.0199 -0.0110 | 0.000 | 0.002 | 0.000 | -0.001 | 0.000 | 0.000 | 0.001 |
| 84.9 | A | -0.0016 0.0706 -0.0368 | 0.000 | 0.020 | 0.005 | -0.010 | 0.000 | 0.000 | 0.008 |
| 85.3 | A | -0.0019 -0.0214 0.0221 | 0.000 | 0.002 | 0.002 | -0.002 | 0.000 | 0.000 | 0.001 |
| 87.9 | A | 0.0022 -0.0016 0.0021 | 0.000 | 0.000 | 0.000 | 0.000 | 0.000 | 0.000 | 0.000 |
| 88.9 | A | 0.0002 0.0006 0.0069 | 0.000 | 0.000 | 0.000 | 0.000 | 0.000 | 0.000 | 0.000 |
| 90.9 | A | 0.0133 0.0097 0.0244 | 0.001 | 0.000 | 0.002 | 0.001 | 0.001 | 0.000 | 0.001 |
| 95.6 | A | 0.0391 0.0140 -0.0332 | 0.005 | 0.001 | 0.003 | -0.001 | -0.004 | 0.002 | 0.003 |
| 96.2 | A | 0.0133 0.0078 -0.0053 | 0.001 | 0.000 | 0.000 | 0.000 | 0.000 | 0.000 | 0.000 |
| 97.1 | A | -0.0726 -0.0442 0.0448 | 0.016 | 0.006 | 0.006 | -0.006 | -0.010 | 0.010 | 0.009 |
| 100.3 | A | 0.0090 0.0041 0.0377 | 0.000 | 0.000 | 0.004 | 0.000 | 0.001 | 0.000 | 0.001 |
| 101.7 | A | 0.0335 0.0211 0.0227 | 0.003 | 0.001 | 0.001 | 0.001 | 0.002 | 0.002 | 0.002 |
| 102.4 | A | -0.0159 0.0060 -0.0047 | 0.001 | 0.000 | 0.000 | 0.000 | 0.000 | 0.000 | 0.000 |
| 103.7 | A | 0.0332 0.0107 0.0189 | 0.003 | 0.000 | 0.001 | 0.001 | 0.002 | 0.001 | 0.001 |
| 104.1 | A | -0.0090 -0.0129 -0.0201 | 0.000 | 0.000 | 0.001 | 0.001 | 0.000 | 0.000 | 0.001 |
| 105.5 | A | -0.0022 0.0005 -0.0294 | 0.000 | 0.000 | 0.002 | 0.000 | 0.000 | 0.000 | 0.001 |
| 105.8 | A | -0.0299 -0.0094 -0.0579 | 0.002 | 0.000 | 0.008 | 0.001 | 0.004 | 0.001 | 0.004 |
| 107.4 | A | -0.0043 -0.0019 0.0022 | 0.000 | 0.000 | 0.000 | 0.000 | 0.000 | 0.000 | 0.000 |
| 108.5 | A | -0.0090 -0.0053 0.0579 | 0.000 | 0.000 | 0.008 | -0.001 | -0.001 | 0.000 | 0.003 |
| 110.5 | A | -0.0109 -0.0046 -0.0078 | 0.000 | 0.000 | 0.000 | 0.000 | 0.000 | 0.000 | 0.000 |
| 111.4 | A | -0.0019 0.0019 0.0137 | 0.000 | 0.000 | 0.000 | 0.000 | 0.000 | 0.000 | 0.000 |
| 111.7 | A | 0.0051 -0.0028 -0.0209 | 0.000 | 0.000 | 0.001 | 0.000 | 0.000 | 0.000 | 0.000 |
| 113.3 | A | 0.0232 0.0081 0.0247 | 0.001 | 0.000 | 0.001 | 0.000 | 0.001 | 0.000 | 0.001 |
| 113.8 | A | -0.0216 0.0084 -0.0198 | 0.001 | 0.000 | 0.001 | 0.000 | 0.001 | 0.000 | 0.001 |
| 114.4 | A | 0.0242 0.0053 -0.0016 | 0.001 | 0.000 | 0.000 | 0.000 | 0.000 | 0.000 | 0.000 |
| 115.0 | A | -0.0127 0.0085 -0.0095 | 0.000 | 0.000 | 0.000 | 0.000 | 0.000 | 0.000 | 0.000 |
| 115.4 | A | -0.0012 0.0159 -0.0359 | 0.000 | 0.001 | 0.003 | -0.001 | 0.000 | 0.000 | 0.001 |
| 117.2 | A | 0.0641 -0.0080 -0.0443 | 0.008 | 0.000 | 0.004 | 0.001 | -0.006 | -0.001 | 0.004 |
| 118.0 | A | -0.1117 -0.0432 0.0778 | 0.025 | 0.004 | 0.012 | -0.007 | -0.018 | 0.010 | 0.014 |
| 119.3 | A | -0.0593 -0.0248 0.0582 | 0.007 | 0.001 | 0.007 | -0.003 | -0.007 | 0.003 | 0.005 |
| 120.2 | A | 0.0062 0.0187 -0.0223 | 0.000 | 0.001 | 0.001 | -0.001 | 0.000 | 0.000 | 0.001 |
| 120.9 | A | 0.0286 0.0225 0.0405 | 0.002 | 0.001 | 0.003 | 0.002 | 0.002 | 0.001 | 0.002 |
| 121.8 | A | -0.0119 -0.0079 -0.0199 | 0.000 | 0.000 | 0.001 | 0.000 | 0.000 | 0.000 | 0.000 |
| 122.9 | A | 0.0065 0.0141 0.0195 | 0.000 | 0.000 | 0.001 | 0.001 | 0.000 | 0.000 | 0.000 |
| 123.8 | A | 0.0055 -0.0088 -0.0148 | 0.000 | 0.000 | 0.000 | 0.000 | 0.000 | 0.000 | 0.000 |
| 125.0 | A | 0.0019 0.0211 0.0306 | 0.000 | 0.001 | 0.002 | 0.001 | 0.000 | 0.000 | 0.001 |
| 125.5 | A | -0.0841 -0.1037 -0.0015 | 0.013 | 0.019 | 0.000 | 0.000 | 0.000 | 0.016 | 0.011 |
| 126.1 | A | 0.0411 0.0180 0.0318 | 0.003 | 0.001 | 0.002 | 0.001 | 0.002 | 0.001 | 0.002 |
| 127.0 | A | 0.0146 -0.0254 -0.0016 | 0.000 | 0.001 | 0.000 | 0.000 | 0.000 | -0.001 | 0.001 |
| 127.9 | A | -0.0024 0.0149 0.0075 | 0.000 | 0.000 | 0.000 | 0.000 | 0.000 | 0.000 | 0.000 |
| 128.7 | A | -0.0319 -0.0246 -0.0067 | 0.002 | 0.001 | 0.000 | 0.000 | 0.000 | 0.001 | 0.001 |
| 129.4 | A | 0.0190 0.0066 -0.0308 | 0.001 | 0.000 | 0.002 | 0.000 | -0.001 | 0.000 | 0.001 |
| 132.3 | A | 0.0271 -0.0185 0.0231 | 0.001 | 0.001 | 0.001 | -0.001 | 0.001 | -0.001 | 0.001 |
| 134.5 | A | 0.0803 -0.0966 0.0028 | 0.010 | 0.015 | 0.000 | 0.000 | 0.000 | -0.012 | 0.008 |
| 135.4 | A | -0.0272 -0.0707 0.0778 | 0.001 | 0.008 | 0.009 | -0.008 | -0.003 | 0.003 | 0.006 |
| 136.6 | A | 0.0500 0.0525 0.0012 | 0.004 | 0.004 | 0.000 | 0.000 | 0.000 | 0.004 | 0.003 |
| 138.9 | A | 0.0619 0.0599 -0.0291 | 0.006 | 0.005 | 0.001 | -0.003 | -0.003 | 0.005 | 0.004 |
| 140.4 | A | -0.0413 -0.0277 0.0064 | 0.002 | 0.001 | 0.000 | 0.000 | 0.000 | 0.002 | 0.001 |
| 143.2 | A | 0.0322 0.0061 -0.0008 | 0.001 | 0.000 | 0.000 | 0.000 | 0.000 | 0.000 | 0.000 |
| 147.7 | A | -0.2169 -0.1945 0.0683 | 0.061 | 0.049 | 0.006 | -0.017 | -0.019 | 0.055 | 0.039 |
| 150.9 | A | 0.0005 -0.0066 0.0039 | 0.000 | 0.000 | 0.000 | 0.000 | 0.000 | 0.000 | 0.000 |
| 153.0 | A | -0.0317 -0.0827 0.0023 | 0.001 | 0.008 | 0.000 | 0.000 | 0.000 | 0.003 | 0.003 |
| 158.8 | A | -0.0048 0.0135 0.0239 | 0.000 | 0.000 | 0.001 | 0.000 | 0.000 | 0.000 | 0.000 |
| 162.9 | A | 0.0097 -0.1446 -0.0295 | 0.000 | 0.022 | 0.001 | 0.005 | 0.000 | -0.001 | 0.008 |
| 165.4 | A | 0.0608 0.0257 0.0475 | 0.004 | 0.001 | 0.002 | 0.001 | 0.003 | 0.002 | 0.002 |
| 166.2 | A | -0.1766 -0.0170 -0.1177 | 0.032 | 0.000 | 0.014 | 0.002 | 0.021 | 0.003 | 0.015 |
| 170.7 | A | 0.1062 0.1816 -0.2936 | 0.011 | 0.032 | 0.083 | -0.052 | -0.030 | 0.019 | 0.042 |
| 171.7 | A | -0.0484 -0.1420 0.2387 | 0.002 | 0.019 | 0.055 | -0.032 | -0.011 | 0.007 | 0.025 |
| 175.7 | A | 0.1222 0.0918 -0.0330 | 0.014 | 0.008 | 0.001 | -0.003 | -0.004 | 0.010 | 0.007 |
| 176.7 | A | 0.0123 -0.0225 0.0193 | 0.000 | 0.000 | 0.000 | 0.000 | 0.000 | 0.000 | 0.000 |
| 181.0 | A | 0.0586 -0.0045 -0.0047 | 0.003 | 0.000 | 0.000 | 0.000 | 0.000 | 0.000 | 0.001 |
| 184.8 | A | -0.0634 0.2625 0.1089 | 0.003 | 0.057 | 0.010 | 0.024 | -0.006 | -0.014 | 0.023 |
| 189.0 | A | 0.0041 -0.0121 0.0150 | 0.000 | 0.000 | 0.000 | 0.000 | 0.000 | 0.000 | 0.000 |
| 189.3 | A | 0.4581 0.0838 -0.0659 | 0.165 | 0.006 | 0.003 | -0.004 | -0.024 | 0.030 | 0.058 |
| 190.3 | A | -0.0868 0.0441 0.2478 | 0.006 | 0.002 | 0.048 | 0.009 | -0.017 | -0.003 | 0.018 |
| 196.4 | A | 0.0008 -0.0131 -0.0034 | 0.000 | 0.000 | 0.000 | 0.000 | 0.000 | 0.000 | 0.000 |
| 200.1 | A | -0.1371 -0.0119 -0.1706 | 0.013 | 0.000 | 0.021 | 0.001 | 0.016 | 0.001 | 0.011 |
| 202.6 | A | -0.0898 -0.0177 -0.1262 | 0.006 | 0.000 | 0.011 | 0.002 | 0.008 | 0.001 | 0.006 |
| 290.6 | A | 0.0736 0.0507 -0.0942 | 0.002 | 0.001 | 0.003 | -0.002 | -0.002 | 0.001 | 0.002 |
| 291.8 | A | 0.0566 0.0602 -0.0699 | 0.001 | 0.001 | 0.002 | -0.001 | -0.001 | 0.001 | 0.001 |
| 291.9 | A | 0.0564 0.0585 -0.0708 | 0.001 | 0.001 | 0.002 | -0.001 | -0.001 | 0.001 | 0.001 |
| 299.1 | A | 0.0297 0.0037 -0.0046 | 0.000 | 0.000 | 0.000 | 0.000 | 0.000 | 0.000 | 0.000 |
| 301.1 | A | 0.0745 -0.0523 0.0692 | 0.002 | 0.001 | 0.001 | -0.001 | 0.002 | -0.001 | 0.001 |
| 309.3 | A | 0.0368 0.0234 -0.0216 | 0.000 | 0.000 | 0.000 | 0.000 | 0.000 | 0.000 | 0.000 |
| 311.0 | A | -0.5361 -0.2468 0.2870 | 0.084 | 0.018 | 0.024 | -0.021 | -0.045 | 0.039 | 0.042 |
| 324.9 | A | 0.0492 0.1527 0.0026 | 0.001 | 0.006 | 0.000 | 0.000 | 0.000 | 0.002 | 0.002 |
| 328.3 | A | 0.0927 0.0350 -0.0392 | 0.002 | 0.000 | 0.000 | 0.000 | -0.001 | 0.001 | 0.001 |
| 336.7 | A | -0.1253 -0.0478 -0.2406 | 0.004 | 0.001 | 0.014 | 0.003 | 0.008 | 0.001 | 0.006 |
| 337.4 | A | -0.1298 -0.0521 -0.2386 | 0.004 | 0.001 | 0.014 | 0.003 | 0.008 | 0.002 | 0.006 |
| 361.3 | A | 0.5220 0.5440 -0.3290 | 0.059 | 0.064 | 0.023 | -0.039 | -0.037 | 0.061 | 0.049 |
| 364.5 | A | -0.1391 -0.1581 0.0706 | 0.004 | 0.005 | 0.001 | -0.002 | -0.002 | 0.005 | 0.003 |
| 381.7 | A | 0.0430 -0.0350 0.1573 | 0.000 | 0.000 | 0.005 | -0.001 | 0.001 | 0.000 | 0.002 |
| 393.1 | A | -0.1048 -0.3335 -0.3703 | 0.002 | 0.020 | 0.025 | 0.023 | 0.007 | 0.006 | 0.016 |
| 394.3 | A | 0.3651 -0.2861 0.2250 | 0.024 | 0.015 | 0.009 | -0.012 | 0.015 | -0.019 | 0.016 |
| 395.1 | A | -0.4038 0.1056 -0.4186 | 0.029 | 0.002 | 0.032 | -0.008 | 0.031 | -0.008 | 0.021 |
| 396.4 | A | 0.0163 -0.1185 -0.0844 | 0.000 | 0.003 | 0.001 | 0.002 | 0.000 | 0.000 | 0.001 |
| 399.3 | A | -0.1381 -0.1350 0.2834 | 0.003 | 0.003 | 0.014 | -0.007 | -0.007 | 0.003 | 0.007 |
| 416.3 | A | -0.3967 0.2587 -0.2000 | 0.026 | 0.011 | 0.007 | -0.008 | 0.013 | -0.017 | 0.014 |
| 422.6 | A | 0.0154 0.0278 0.0549 | 0.000 | 0.000 | 0.000 | 0.000 | 0.000 | 0.000 | 0.000 |
| 436.5 | A | -0.2937 -0.0864 0.3933 | 0.013 | 0.001 | 0.023 | -0.005 | -0.017 | 0.004 | 0.012 |
| 442.0 | A | 0.2318 0.4867 -0.2005 | 0.008 | 0.034 | 0.006 | -0.014 | -0.007 | 0.016 | 0.016 |
| 457.1 | A | -0.2105 -0.1489 0.5738 | 0.006 | 0.003 | 0.044 | -0.012 | -0.016 | 0.004 | 0.018 |
| 458.1 | A | -0.0609 -0.0074 0.2786 | 0.000 | 0.000 | 0.010 | 0.000 | -0.002 | 0.000 | 0.004 |
| 462.4 | A | -0.2068 -0.1565 0.2566 | 0.006 | 0.003 | 0.009 | -0.005 | -0.007 | 0.004 | 0.006 |
| 473.7 | A | 0.1428 -0.0020 0.4273 | 0.003 | 0.000 | 0.023 | 0.000 | 0.008 | 0.000 | 0.009 |
| 480.2 | A | -0.5380 -0.2312 -0.3538 | 0.035 | 0.007 | 0.015 | 0.010 | 0.023 | 0.015 | 0.019 |
| 484.4 | A | -0.1066 0.4271 -0.2879 | 0.001 | 0.022 | 0.010 | -0.015 | 0.004 | -0.005 | 0.011 |
| 486.5 | A | -0.2635 0.3521 0.0007 | 0.008 | 0.015 | 0.000 | 0.000 | 0.000 | -0.011 | 0.008 |
| 488.0 | A | -0.4642 0.2828 0.0583 | 0.026 | 0.009 | 0.000 | 0.002 | -0.003 | -0.016 | 0.012 |
| 489.7 | A | 0.0794 0.3374 0.3383 | 0.001 | 0.013 | 0.013 | 0.013 | 0.003 | 0.003 | 0.009 |
| 490.9 | A | -0.4443 0.0615 0.0753 | 0.023 | 0.000 | 0.001 | 0.001 | -0.004 | -0.003 | 0.008 |
| 491.7 | A | 0.3633 -0.1273 0.1660 | 0.015 | 0.002 | 0.003 | -0.002 | 0.007 | -0.005 | 0.007 |
| 494.1 | A | 0.0578 -0.0743 -0.3527 | 0.000 | 0.001 | 0.014 | 0.003 | -0.002 | 0.000 | 0.005 |
| 498.9 | A | -0.1717 -0.3846 -0.4714 | 0.003 | 0.017 | 0.025 | 0.021 | 0.009 | 0.007 | 0.015 |
| 502.9 | A | 0.2634 -0.0286 -0.2731 | 0.008 | 0.000 | 0.008 | 0.001 | -0.008 | -0.001 | 0.005 |
| 507.2 | A | 0.2139 0.0524 -0.0871 | 0.005 | 0.000 | 0.001 | -0.001 | -0.002 | 0.001 | 0.002 |
| 516.7 | A | 0.0582 -0.9118 -0.0340 | 0.000 | 0.088 | 0.000 | 0.003 | 0.000 | -0.006 | 0.029 |
| 522.4 | A | 0.0958 0.0665 0.3848 | 0.001 | 0.000 | 0.015 | 0.003 | 0.004 | 0.001 | 0.006 |
| 522.7 | A | -0.0444 -0.0190 -0.2589 | 0.000 | 0.000 | 0.007 | 0.001 | 0.001 | 0.000 | 0.002 |
| 530.4 | A | -0.0105 -0.0110 -0.0025 | 0.000 | 0.000 | 0.000 | 0.000 | 0.000 | 0.000 | 0.000 |
| 566.2 | A | 0.0049 -0.3424 -0.3746 | 0.000 | 0.010 | 0.012 | 0.011 | 0.000 | 0.000 | 0.008 |
| 570.2 | A | -0.0015 -0.0130 -0.0022 | 0.000 | 0.000 | 0.000 | 0.000 | 0.000 | 0.000 | 0.000 |
| 577.4 | A | 0.1338 0.0026 0.7295 | 0.002 | 0.000 | 0.045 | 0.000 | 0.008 | 0.000 | 0.016 |
| 580.0 | A | -0.0103 -0.0094 -0.0066 | 0.000 | 0.000 | 0.000 | 0.000 | 0.000 | 0.000 | 0.000 |
| 586.2 | A | 0.0484 -0.0284 -0.0002 | 0.000 | 0.000 | 0.000 | 0.000 | 0.000 | 0.000 | 0.000 |
| 587.7 | A | 0.7472 -0.4715 -0.1576 | 0.046 | 0.018 | 0.002 | 0.006 | -0.010 | -0.029 | 0.022 |

With ε∞, the static permittivity is:

```
 3.714   0.238  -0.125
 0.238   3.674  -0.118
-0.125  -0.118   3.748
```

Its principal values are 3.45, 3.65 and 4.04, with a mean of 3.71, of which the lattice gives 27%. It is the value at fixed cell shape, harmonic and at 0 K.

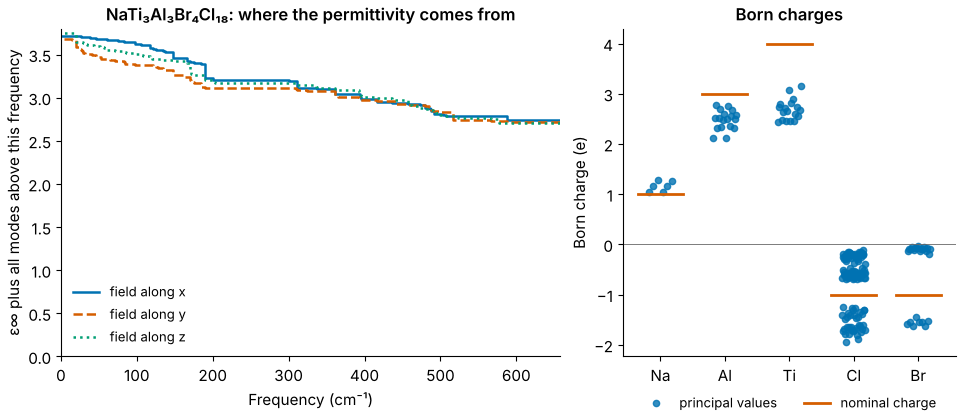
Left: the diagonal entries of the permittivity of ordering F1-533 (P1), as ε∞ plus what each real polar mode adds, summed from the highest mode down, so that they reach the static values at zero frequency. Right: the three principal values of the Born charge of each site, by element.

#### Longitudinal modes

A long longitudinal wave of polarisation carries its own field, which stiffens it. For a wave along the unit vector q, the dynamical matrix gains 4π(e²/4πε₀) (q·p)(q·p)′/(V q·ε∞·q) between any two polar modes. The table has the polar modes' frequencies in cm⁻¹, in order, without that field and for waves along each axis. A row needn't be one mode throughout, since the field mixes them.

| No field | q along x | q along y | q along z |
| --- | --- | --- | --- |
| 14.8 | 14.8 | 14.8 | 14.8 |
| 18.5 | 18.5 | 18.5 | 18.5 |
| 20.5 | 20.5 | 20.7 | 20.8 |
| 23.9 | 23.9 | 23.9 | 23.9 |
| 24.3 | 24.3 | 24.4 | 24.3 |
| 26.7 | 26.7 | 26.7 | 26.7 |
| 26.9 | 26.9 | 26.9 | 26.9 |
| 27.3 | 27.3 | 27.4 | 27.4 |
| 29.3 | 29.3 | 29.4 | 29.3 |
| 30.9 | 30.9 | 30.9 | 30.9 |
| 31.7 | 31.7 | 31.7 | 31.8 |
| 32.0 | 32.0 | 32.0 | 32.0 |
| 33.6 | 33.6 | 33.6 | 33.6 |
| 35.0 | 35.0 | 35.0 | 35.0 |
| 35.6 | 35.6 | 35.6 | 35.6 |
| 35.9 | 35.9 | 35.9 | 35.9 |
| 36.7 | 36.7 | 36.7 | 36.7 |
| 37.7 | 37.7 | 37.7 | 37.7 |
| 38.2 | 38.3 | 38.2 | 38.3 |
| 38.6 | 38.6 | 38.6 | 38.6 |
| 40.0 | 40.0 | 40.0 | 40.0 |
| 41.0 | 41.0 | 41.0 | 41.0 |
| 42.4 | 42.4 | 42.4 | 42.4 |
| 43.5 | 43.5 | 43.5 | 43.5 |
| 43.9 | 43.9 | 43.9 | 43.9 |
| 45.1 | 45.1 | 45.1 | 45.2 |
| 45.6 | 45.6 | 45.7 | 45.6 |
| 46.3 | 46.3 | 46.4 | 46.3 |
| 47.0 | 47.0 | 47.0 | 47.0 |
| 48.6 | 48.6 | 48.6 | 48.6 |
| 49.8 | 49.8 | 49.8 | 49.8 |
| 50.0 | 50.0 | 50.0 | 50.0 |
| 50.7 | 50.7 | 50.7 | 50.7 |
| 51.7 | 51.7 | 51.7 | 51.8 |
| 52.2 | 52.2 | 52.2 | 52.2 |
| 53.4 | 53.4 | 53.6 | 53.5 |
| 54.0 | 54.0 | 54.0 | 54.0 |
| 55.5 | 55.5 | 55.5 | 55.5 |
| 56.2 | 56.2 | 56.2 | 56.2 |
| 57.4 | 57.4 | 57.4 | 57.5 |
| 58.8 | 58.8 | 58.8 | 58.8 |
| 59.2 | 59.3 | 59.3 | 59.3 |
| 60.5 | 60.5 | 60.5 | 60.6 |
| 61.4 | 61.4 | 61.4 | 61.4 |
| 63.2 | 63.2 | 63.2 | 63.2 |
| 63.9 | 63.9 | 63.9 | 63.9 |
| 64.5 | 64.5 | 64.5 | 64.5 |
| 65.1 | 65.1 | 65.1 | 65.1 |
| 66.4 | 66.4 | 66.4 | 66.4 |
| 68.9 | 68.9 | 69.0 | 68.9 |
| 70.9 | 71.0 | 71.0 | 71.0 |
| 75.0 | 75.1 | 75.0 | 75.0 |
| 76.5 | 76.5 | 76.5 | 76.5 |
| 78.1 | 78.1 | 78.2 | 78.1 |
| 80.0 | 80.0 | 80.0 | 80.0 |
| 82.6 | 82.7 | 82.7 | 82.7 |
| 83.6 | 83.6 | 83.6 | 83.6 |
| 84.9 | 84.9 | 85.1 | 85.0 |
| 85.3 | 85.3 | 85.3 | 85.3 |
| 87.9 | 87.9 | 87.9 | 87.9 |
| 88.9 | 88.9 | 88.9 | 88.9 |
| 90.9 | 90.9 | 90.9 | 90.9 |
| 95.6 | 95.6 | 95.6 | 95.6 |
| 96.2 | 96.2 | 96.2 | 96.2 |
| 97.1 | 97.3 | 97.1 | 97.1 |
| 100.3 | 100.3 | 100.3 | 100.3 |
| 101.7 | 101.7 | 101.7 | 101.7 |
| 102.4 | 102.4 | 102.4 | 102.4 |
| 103.7 | 103.8 | 103.7 | 103.7 |
| 104.1 | 104.1 | 104.1 | 104.1 |
| 105.5 | 105.5 | 105.5 | 105.6 |
| 105.8 | 105.9 | 105.8 | 106.0 |
| 107.4 | 107.4 | 107.4 | 107.4 |
| 108.5 | 108.5 | 108.5 | 108.6 |
| 110.5 | 110.6 | 110.5 | 110.6 |
| 111.4 | 111.4 | 111.4 | 111.4 |
| 111.7 | 111.7 | 111.7 | 111.7 |
| 113.3 | 113.3 | 113.3 | 113.3 |
| 113.8 | 113.8 | 113.8 | 113.8 |
| 114.4 | 114.4 | 114.4 | 114.4 |
| 115.0 | 115.0 | 115.0 | 115.0 |
| 115.4 | 115.4 | 115.4 | 115.4 |
| 117.2 | 117.3 | 117.2 | 117.3 |
| 118.0 | 118.3 | 118.0 | 118.1 |
| 119.3 | 119.5 | 119.4 | 119.5 |
| 120.2 | 120.2 | 120.2 | 120.2 |
| 120.9 | 120.9 | 120.9 | 121.0 |
| 121.8 | 121.8 | 121.8 | 121.8 |
| 122.9 | 122.9 | 122.9 | 123.0 |
| 123.8 | 123.8 | 123.8 | 123.8 |
| 125.0 | 125.0 | 125.0 | 125.0 |
| 125.5 | 125.7 | 125.8 | 125.5 |
| 126.1 | 126.1 | 126.1 | 126.1 |
| 127.0 | 127.0 | 127.1 | 127.0 |
| 127.9 | 127.9 | 127.9 | 127.9 |
| 128.7 | 128.8 | 128.7 | 128.7 |
| 129.4 | 129.4 | 129.4 | 129.4 |
| 132.3 | 132.3 | 132.3 | 132.3 |
| 134.5 | 134.6 | 134.7 | 134.5 |
| 135.4 | 135.4 | 135.6 | 135.6 |
| 136.6 | 136.7 | 136.7 | 136.6 |
| 138.9 | 139.0 | 139.0 | 138.9 |
| 140.4 | 140.5 | 140.5 | 140.4 |
| 143.2 | 143.2 | 143.2 | 143.2 |
| 147.7 | 148.9 | 148.8 | 147.9 |
| 150.9 | 150.9 | 150.9 | 150.9 |
| 153.0 | 153.0 | 153.2 | 153.0 |
| 158.8 | 158.8 | 158.8 | 158.8 |
| 162.9 | 162.9 | 163.4 | 163.0 |
| 165.4 | 165.4 | 165.4 | 165.4 |
| 166.2 | 166.9 | 166.2 | 166.4 |
| 170.7 | 171.0 | 171.1 | 171.2 |
| 171.7 | 171.7 | 172.5 | 174.4 |
| 175.7 | 176.0 | 176.0 | 175.8 |
| 176.7 | 176.7 | 176.7 | 176.7 |
| 181.0 | 181.1 | 181.0 | 181.0 |
| 184.8 | 184.8 | 186.6 | 185.0 |
| 189.0 | 189.0 | 189.0 | 189.0 |
| 189.3 | 190.3 | 189.6 | 189.4 |
| 190.3 | 194.3 | 190.4 | 192.0 |
| 196.4 | 196.4 | 196.5 | 196.4 |
| 200.1 | 200.8 | 200.1 | 200.8 |
| 202.6 | 203.0 | 202.6 | 203.2 |
| 290.6 | 290.7 | 290.6 | 290.7 |
| 291.8 | 291.8 | 291.8 | 291.8 |
| 291.9 | 292.0 | 292.0 | 292.0 |
| 299.1 | 299.2 | 299.1 | 299.1 |
| 301.1 | 301.1 | 301.1 | 301.1 |
| 309.3 | 309.3 | 309.3 | 309.3 |
| 311.0 | 314.7 | 311.8 | 312.0 |
| 324.9 | 324.9 | 325.2 | 324.9 |
| 328.3 | 328.4 | 328.3 | 328.3 |
| 336.7 | 336.9 | 336.8 | 337.0 |
| 337.4 | 337.6 | 337.4 | 338.5 |
| 361.3 | 363.8 | 363.7 | 362.5 |
| 364.5 | 365.4 | 365.7 | 364.6 |
| 381.7 | 381.7 | 381.7 | 381.9 |
| 393.1 | 393.1 | 393.6 | 393.6 |
| 394.3 | 394.6 | 394.9 | 394.5 |
| 395.1 | 396.4 | 395.8 | 396.3 |
| 396.4 | 397.8 | 396.9 | 397.3 |
| 399.3 | 399.9 | 399.6 | 401.1 |
| 416.3 | 418.2 | 417.0 | 416.7 |
| 422.6 | 422.6 | 422.6 | 422.7 |
| 436.5 | 437.4 | 436.6 | 437.8 |
| 442.0 | 442.7 | 444.3 | 442.4 |
| 457.1 | 457.5 | 457.4 | 457.9 |
| 458.1 | 458.2 | 458.1 | 460.3 |
| 462.4 | 462.8 | 462.7 | 463.6 |
| 473.7 | 473.9 | 473.7 | 475.3 |
| 480.2 | 481.9 | 480.4 | 481.3 |
| 484.4 | 484.5 | 485.1 | 485.2 |
| 486.5 | 486.7 | 487.1 | 486.5 |
| 488.0 | 489.1 | 488.6 | 488.0 |
| 489.7 | 489.7 | 490.8 | 490.5 |
| 490.9 | 491.4 | 491.2 | 491.0 |
| 491.7 | 494.0 | 492.3 | 492.0 |
| 494.1 | 496.7 | 494.2 | 495.3 |
| 498.9 | 499.8 | 500.5 | 501.4 |
| 502.9 | 504.5 | 502.9 | 505.4 |
| 507.2 | 508.7 | 507.3 | 507.5 |
| 516.7 | 516.7 | 522.3 | 516.7 |
| 522.4 | 522.5 | 522.7 | 522.6 |
| 522.7 | 522.8 | 527.7 | 525.7 |
| 530.4 | 530.4 | 530.4 | 530.4 |
| 566.2 | 566.2 | 567.6 | 567.3 |
| 570.2 | 570.2 | 570.2 | 570.2 |
| 577.4 | 577.5 | 577.4 | 580.0 |
| 580.0 | 580.0 | 580.0 | 583.8 |
| 586.2 | 586.3 | 586.3 | 586.2 |
| 587.7 | 593.8 | 590.5 | 588.5 |

The Lyddane–Sachs–Teller relation checks the bookkeeping: the product of the squared frequencies with the field, over that without it, has to equal ε(0)/ε∞ along q. Along x the product is 1.353, and 3.714/2.744 = 1.353. Along y the product is 1.355, and 3.674/2.712 = 1.355. Along z the product is 1.384, and 3.748/2.708 = 1.384.

Over all directions the highest polar vibration reaches 597 cm⁻¹, against 588 without the field.

#### Error bars

The mean of ε∞ is 2.72 ± 0.02. Worked out again, it changes by 0.018 with ε∞ raised by the program's estimate of its error.

The mean static permittivity is 3.71 ± 0.06. Worked out again, it changes by 0.003 with every frequency raised by 0.05%, as the tests moved the first frozen mode, with its noise added in quadrature; by 0.048 with the Born charges raised by the program's estimate of their error; by 0.018 with ε∞ raised by the program's estimate of its error. In quadrature those give 0.051.

The error bars are numerical, and rounded up. They leave out the functional's own error, which is usually the larger, and all effects of temperature.

### Ordering F1-216 (P1)

#### The electrons' response

A steady field polarises the electrons while the nuclei stay where they are. Density-functional perturbation theory gives that response, local fields included, here in r²SCAN in our DFT code, starting from a mesh of 2×2×2 k-points. The cell is the one that was relaxed for the vibrations, in r²SCAN+rVV10, and the axes are its Cartesian ones. The gap in this run is 2.88 eV.

It printed the following, with the sites numbered from 0 in the order Na1, Na2, Al1, Al2, Al3, Al4, Al5, Al6, Ti1, Ti2, Ti3, Ti4, Ti5, Ti6, Cl1, Cl2, Cl3, Cl4, Cl5, Cl6, Cl7, Cl8, Cl9, Cl10, Cl11, Cl12, Cl13, Cl14, Cl15, Cl16, Cl17, Cl18, Cl19, Cl20, Cl21, Cl22, Cl23, Cl24, Cl25, Cl26, Cl27, Cl28, Cl29, Cl30, Cl31, Cl32, Cl33, Cl34, Cl35, Cl36, Br1, Br2, Br3, Br4, Br5, Br6, Br7, Br8.

```
  ε∞ (high-frequency dielectric tensor):
        2.760268     0.019967     0.000338
        0.019967     2.714547    -0.042419
        0.000338    -0.042419     2.697273
  Born effective charges Z* (e; rows j = field, columns β = displacement):
    site 0:
         1.19370   -0.01943    0.01716
         0.06247    1.07795   -0.02345
        -0.03577   -0.10579    1.21754
    site 1:
         1.18973   -0.02567   -0.00570
         0.05480    1.06441   -0.03096
        -0.05596   -0.11344    1.23288
    site 2:
         2.47514   -0.06925    0.01926
        -0.02081    2.18606   -0.06135
        -0.15923   -0.11395    2.73072
    site 3:
         2.50494    0.31712   -0.19911
        -0.06643    2.38541   -0.07253
         0.06354   -0.04453    2.66922
    site 4:
         2.43032    0.01432   -0.00886
         0.24351    2.44921   -0.03796
         0.04462    0.05638    2.52406
    site 5:
         2.53250   -0.12115   -0.04045
        -0.01527    2.15234   -0.05437
        -0.18316   -0.14499    2.71297
    site 6:
         2.50369    0.33001   -0.21285
        -0.06786    2.40510   -0.04984
         0.05540   -0.02773    2.66381
    site 7:
         2.43821    0.00030   -0.01208
         0.23878    2.47400   -0.01696
         0.06131    0.05558    2.54099
    site 8:
         2.74780   -0.06042    0.09888
         0.00032    2.71530   -0.12379
         0.00901   -0.04081    2.42228
    site 9:
         2.63265   -0.01939    0.07630
        -0.03239    2.62748   -0.09740
         0.01540   -0.06002    2.53696
    site 10:
         2.67046   -0.03472   -0.21092
        -0.02552    2.63978    0.09265
         0.04351   -0.06317    3.08303
    site 11:
         2.82650    0.00290    0.08745
         0.04725    2.77662   -0.14944
        -0.02491   -0.09518    2.43122
    site 12:
         2.71788   -0.03005    0.07452
        -0.06261    2.77866   -0.06757
        -0.01960   -0.04766    2.59607
    site 13:
         2.71967   -0.01581   -0.22293
         0.02828    2.45509    0.07640
        -0.00884   -0.06414    2.99121
    site 14:
        -1.39868    0.01616    0.13876
         0.05944   -0.54934    0.05007
         0.08958    0.07764   -0.63422
    site 15:
        -0.64455    0.13643    0.23876
         0.09618   -0.75381   -0.24990
         0.20198   -0.26502   -1.04767
    site 16:
        -0.41724    0.21846    0.42008
         0.23040   -0.59698   -0.57321
         0.38501   -0.50916   -1.18100
    site 17:
        -0.64958   -0.22157   -0.04034
        -0.25673   -1.38672   -0.06822
        -0.05323   -0.09458   -0.63646
    site 18:
        -0.76228   -0.20933    0.26919
        -0.11968   -0.67429    0.58371
         0.21270    0.60713   -1.38063
    site 19:
        -0.41074    0.20019   -0.36339
         0.17178   -0.44725    0.52289
        -0.39195    0.63708   -1.49573
    site 20:
        -0.68377    0.16825   -0.23682
         0.13047   -0.78602    0.25768
        -0.24608    0.31826   -1.21549
    site 21:
        -0.39146   -0.36946   -0.27117
        -0.44764   -0.89865   -0.59411
        -0.37843   -0.60809   -0.71206
    site 22:
        -0.86400   -0.17502   -0.23269
        -0.19798   -0.78757   -0.26877
        -0.24147   -0.25364   -0.92838
    site 23:
        -0.84107    0.67443    0.32582
         0.67931   -0.84865   -0.27001
         0.32008   -0.27974   -0.35699
    site 24:
        -1.77534   -0.02679   -0.01973
        -0.00831   -0.19173   -0.00616
        -0.06981   -0.00009   -0.16266
    site 25:
        -0.80709    0.19865   -0.27786
         0.22231   -0.67957    0.28318
        -0.29192    0.33925   -1.02460
    site 26:
        -0.43472    0.30208   -0.53412
         0.31460   -0.56254    0.65018
        -0.44246    0.54206   -1.17704
    site 27:
        -0.96208   -0.46761    0.56488
        -0.41714   -0.38206    0.29957
         0.54744    0.34498   -0.57016
    site 28:
        -0.42892    0.22315    0.46462
         0.19045   -0.57248   -0.52280
         0.41546   -0.54166   -1.12976
    site 29:
        -0.63943    0.10227    0.23325
         0.11923   -0.65345   -0.24272
         0.18065   -0.29951   -1.07160
    site 30:
        -0.88437    0.30870    0.10175
         0.27978   -0.90136   -0.15607
         0.17249   -0.25546   -0.78645
    site 31:
        -1.35589   -0.50863   -0.04552
        -0.47485   -1.01117   -0.08257
        -0.07125   -0.04303   -0.39475
    site 32:
        -1.40316   -0.00140    0.12924
         0.05069   -0.55063    0.05171
         0.08069    0.06788   -0.62433
    site 33:
        -0.64647    0.13419    0.23109
         0.09421   -0.75727   -0.23137
         0.20947   -0.26266   -1.03793
    site 34:
        -0.40092    0.24226    0.45833
         0.22612   -0.57934   -0.53040
         0.39480   -0.48160   -1.20654
    site 35:
        -0.37968   -0.49043    0.00500
        -0.50063   -1.64214    0.03390
         0.03687    0.13320   -0.17045
    site 36:
        -0.64744   -0.22164   -0.04207
        -0.26017   -1.41076   -0.08084
        -0.05306   -0.09557   -0.63486
    site 37:
        -0.75499   -0.22051    0.25130
        -0.13000   -0.70521    0.59723
         0.19510    0.63634   -1.35955
    site 38:
        -0.40740    0.17386   -0.32471
         0.16928   -0.43202    0.52394
        -0.40484    0.63756   -1.55856
    site 39:
        -0.67887    0.16510   -0.23345
         0.12761   -0.78537    0.26216
        -0.23450    0.31093   -1.20815
    site 40:
        -0.38933   -0.40974   -0.29933
        -0.43668   -0.91473   -0.59406
        -0.34863   -0.59725   -0.67638
    site 41:
        -0.88532   -0.14948   -0.23961
        -0.18130   -0.74225   -0.24837
        -0.26610   -0.24622   -0.95668
    site 42:
        -0.97202    0.73773    0.35331
         0.62031   -0.75020   -0.21828
         0.36286   -0.28166   -0.36869
    site 43:
        -0.84976    0.25550   -0.26374
         0.23838   -0.70626    0.26519
        -0.26915    0.35967   -0.95569
    site 44:
        -0.44267    0.31176   -0.56303
         0.29060   -0.56935    0.58945
        -0.43478    0.52062   -1.15876
    site 45:
        -0.34345   -0.44832   -0.01818
        -0.43060   -1.56361    0.03434
         0.00512    0.05096   -0.21069
    site 46:
        -0.42384    0.15684    0.39670
         0.17800   -0.53773   -0.55396
         0.42409   -0.53275   -1.17482
    site 47:
        -0.63989    0.09408    0.24912
         0.12698   -0.67793   -0.24987
         0.18966   -0.29939   -1.06031
    site 48:
        -0.89843    0.29993    0.15744
         0.25347   -0.85379   -0.16691
         0.22310   -0.27054   -0.81961
    site 49:
        -1.37029   -0.51215   -0.03581
        -0.47750   -1.00645   -0.07669
        -0.06537   -0.03742   -0.39551
    site 50:
        -0.31440    0.24322   -0.40949
         0.26935   -0.55088    0.70061
        -0.32552    0.52610   -0.95057
    site 51:
        -0.27270   -0.34456   -0.01835
        -0.45763   -1.41740   -0.05080
         0.00846    0.02865   -0.10455
    site 52:
        -1.52341   -0.06009    0.00352
        -0.09805   -0.06568    0.00272
        -0.00698    0.00983   -0.10212
    site 53:
        -0.23665   -0.46060   -0.00605
        -0.42037   -1.36021    0.03484
         0.00209    0.05482   -0.12362
    site 54:
        -0.35730    0.25765   -0.50617
         0.22348   -0.50101    0.61863
        -0.34512    0.49700   -0.99413
    site 55:
        -1.49622   -0.06439   -0.01556
        -0.01832   -0.05478    0.00978
         0.00192    0.01431   -0.08155
    site 56:
        -1.65495   -0.04015    0.00802
         0.00176   -0.09121    0.00688
        -0.04648    0.01859   -0.08757
    site 57:
        -0.84247   -0.48776    0.53631
        -0.41514   -0.27755    0.27400
         0.52217    0.33163   -0.42569
  Z* charge neutrality: 8.047e-2 e pre-enforcement
  solved inside a basis spanned on kpoints, on 4×2×2 k-points, taken by the longest dipole's decay: ε∞ is read to err by 1.9e-2, Z* by 7.5e-2 e
```

From the change between its meshes, our DFT code puts the error of ε∞ at 0.019 and that of the charges at 0.075 e.

The principal values of the electronic permittivity ε∞ are 2.661, 2.739 and 2.772, with a mean of 2.724. Their square roots, 1.631, 1.655 and 1.665, are the refractive indices well below the gap and above the vibrations.

#### Born charges

A Born charge Z*(αβ) is the dipole along α that appears for each Å that the atom moves along β, which is also the force along β in a field along α. The charges have to sum to zero over the cell. Our DFT code's raw ones missed that by 0.08 e, which it took off itself. The printed tensors come to the following in e, for one atom of each site:

| Site | Atoms | Mean | Principal values of the symmetric part |
| --- | --- | --- | --- |
| Na1 | 1 | 1.163 | 1.05 1.19 1.25 |
| Na2 | 1 | 1.162 | 1.04 1.18 1.27 |
| Al1 | 1 | 2.464 | 2.16 2.47 2.76 |
| Al2 | 1 | 2.520 | 2.31 2.53 2.73 |
| Al3 | 1 | 2.468 | 2.31 2.52 2.58 |
| Al4 | 1 | 2.466 | 2.12 2.51 2.77 |
| Al5 | 1 | 2.524 | 2.31 2.54 2.72 |
| Al6 | 1 | 2.484 | 2.34 2.52 2.59 |
| Ti1 | 1 | 2.628 | 2.40 2.70 2.79 |
| Ti2 | 1 | 2.599 | 2.49 2.61 2.70 |
| Ti3 | 1 | 2.798 | 2.62 2.67 3.10 |
| Ti4 | 1 | 2.678 | 2.39 2.81 2.84 |
| Ti5 | 1 | 2.698 | 2.58 2.69 2.82 |
| Ti6 | 1 | 2.722 | 2.45 2.68 3.03 |
| Cl1 | 1 | -0.861 | -1.42 -0.66 -0.51 |
| Cl2 | 1 | -0.815 | -1.29 -0.61 -0.55 |
| Cl3 | 1 | -0.732 | -1.67 -0.28 -0.24 |
| Cl4 | 1 | -0.891 | -1.47 -0.63 -0.57 |
| Cl5 | 1 | -0.939 | -1.80 -0.68 -0.33 |
| Cl6 | 1 | -0.785 | -1.87 -0.29 -0.19 |
| Cl7 | 1 | -0.895 | -1.46 -0.65 -0.57 |
| Cl8 | 1 | -0.667 | -1.63 -0.21 -0.16 |
| Cl9 | 1 | -0.860 | -1.33 -0.67 -0.59 |
| Cl10 | 1 | -0.682 | -1.66 -0.24 -0.15 |
| Cl11 | 1 | -0.710 | -1.78 -0.19 -0.16 |
| Cl12 | 1 | -0.837 | -1.41 -0.61 -0.49 |
| Cl13 | 1 | -0.725 | -1.79 -0.20 -0.18 |
| Cl14 | 1 | -0.638 | -1.60 -0.18 -0.14 |
| Cl15 | 1 | -0.710 | -1.64 -0.29 -0.20 |
| Cl16 | 1 | -0.788 | -1.29 -0.56 -0.52 |
| Cl17 | 1 | -0.857 | -1.30 -0.69 -0.58 |
| Cl18 | 1 | -0.921 | -1.71 -0.66 -0.39 |
| Cl19 | 1 | -0.859 | -1.42 -0.65 -0.51 |
| Cl20 | 1 | -0.814 | -1.28 -0.62 -0.55 |
| Cl21 | 1 | -0.729 | -1.67 -0.30 -0.21 |
| Cl22 | 1 | -0.731 | -1.82 -0.21 -0.16 |
| Cl23 | 1 | -0.898 | -1.49 -0.63 -0.57 |
| Cl24 | 1 | -0.940 | -1.81 -0.68 -0.33 |
| Cl25 | 1 | -0.799 | -1.91 -0.30 -0.18 |
| Cl26 | 1 | -0.891 | -1.45 -0.65 -0.57 |
| Cl27 | 1 | -0.660 | -1.63 -0.20 -0.15 |
| Cl28 | 1 | -0.861 | -1.33 -0.68 -0.58 |
| Cl29 | 1 | -0.697 | -1.69 -0.25 -0.15 |
| Cl30 | 1 | -0.837 | -1.40 -0.63 -0.48 |
| Cl31 | 1 | -0.724 | -1.75 -0.24 -0.18 |
| Cl32 | 1 | -0.706 | -1.71 -0.23 -0.19 |
| Cl33 | 1 | -0.712 | -1.64 -0.30 -0.19 |
| Cl34 | 1 | -0.793 | -1.30 -0.55 -0.53 |
| Cl35 | 1 | -0.857 | -1.32 -0.66 -0.59 |
| Cl36 | 1 | -0.924 | -1.72 -0.66 -0.39 |
| Br1 | 1 | -0.605 | -1.56 -0.15 -0.10 |
| Br2 | 1 | -0.598 | -1.54 -0.15 -0.10 |
| Br3 | 1 | -0.564 | -1.53 -0.10 -0.06 |
| Br4 | 1 | -0.573 | -1.51 -0.13 -0.08 |
| Br5 | 1 | -0.617 | -1.56 -0.18 -0.12 |
| Br6 | 1 | -0.544 | -1.50 -0.09 -0.05 |
| Br7 | 1 | -0.611 | -1.66 -0.10 -0.08 |
| Br8 | 1 | -0.515 | -1.45 -0.07 -0.03 |

The mean Born charges are +1.16 on Na (nominally +1), +2.49 on Al (nominally +3), +2.69 on Ti (nominally +4), -0.80 on Cl (nominally -1) and -0.58 on Br (nominally -1). A Born charge differs from the ion's own charge because electrons shift along the bonds as their lengths change. The nominal charges are only those assumed for the formula, and needn't be the ions' own.

#### The lattice's part

In a slow field the ions move too, along the modes that were calculated for the vibrations at Γ. A mode with the mass-weighted eigenvector e has the dipole p(α) = Σ Z*(αβ) e(β)/√m, summed over the atoms, and adds 4π(e²/4πε₀) p(α) p(β)/(V ω²) to the permittivity, where e²/4πε₀ = 14.400 eV Å.

For the mode that adds most, at 20 cm⁻¹ (A), |p|² is 0.00249 e²/amu, ω² is 0.00142 eV/Å²/amu and V is 1742.63 Å³. So it adds 4π × 14.400 × 0.00249/(1742.63 × 0.00142) = 0.182 to the trace, or 0.061 to the mean. All the real modes that carry a dipole follow.

| cm⁻¹ | Symmetry | Dipole p (e/√amu) | Δε xx | yy | zz | yz | xz | xy | Mean |
| --- | --- | --- | --- | --- | --- | --- | --- | --- | --- |
| 15.1 | A | -0.0018 0.0030 0.0000 | 0.000 | 0.001 | 0.000 | 0.000 | 0.000 | -0.001 | 0.001 |
| 19.7 | A | -0.0006 -0.0364 -0.0341 | 0.000 | 0.097 | 0.085 | 0.091 | 0.001 | 0.002 | 0.061 |
| 21.1 | A | -0.0025 -0.0080 -0.0002 | 0.000 | 0.004 | 0.000 | 0.000 | 0.000 | 0.001 | 0.001 |
| 23.5 | A | -0.0055 -0.0067 0.0016 | 0.002 | 0.002 | 0.000 | -0.001 | 0.000 | 0.002 | 0.001 |
| 24.7 | A | 0.0022 0.0050 -0.0037 | 0.000 | 0.001 | 0.001 | -0.001 | 0.000 | 0.001 | 0.001 |
| 26.1 | A | 0.0039 -0.0176 -0.0078 | 0.001 | 0.013 | 0.002 | 0.006 | -0.001 | -0.003 | 0.005 |
| 26.5 | A | -0.0012 0.0164 -0.0013 | 0.000 | 0.011 | 0.000 | -0.001 | 0.000 | -0.001 | 0.004 |
| 27.3 | A | 0.0009 0.0112 0.0058 | 0.000 | 0.005 | 0.001 | 0.002 | 0.000 | 0.000 | 0.002 |
| 29.3 | A | 0.0005 -0.0199 0.0131 | 0.000 | 0.013 | 0.006 | -0.009 | 0.000 | 0.000 | 0.006 |
| 30.8 | A | 0.0033 -0.0198 0.0069 | 0.000 | 0.012 | 0.001 | -0.004 | 0.001 | -0.002 | 0.004 |
| 31.1 | A | 0.0036 0.0083 -0.0005 | 0.000 | 0.002 | 0.000 | 0.000 | 0.000 | 0.001 | 0.001 |
| 32.1 | A | 0.0078 -0.0192 0.0122 | 0.002 | 0.010 | 0.004 | -0.006 | 0.003 | -0.004 | 0.005 |
| 33.2 | A | 0.0072 -0.0056 0.0102 | 0.001 | 0.001 | 0.003 | -0.001 | 0.002 | -0.001 | 0.002 |
| 34.3 | A | -0.0019 -0.0001 -0.0056 | 0.000 | 0.000 | 0.001 | 0.000 | 0.000 | 0.000 | 0.000 |
| 35.4 | A | -0.0104 0.0104 -0.0206 | 0.002 | 0.002 | 0.010 | -0.005 | 0.005 | -0.002 | 0.005 |
| 36.8 | A | -0.0048 0.0005 -0.0017 | 0.000 | 0.000 | 0.000 | 0.000 | 0.000 | 0.000 | 0.000 |
| 37.6 | A | 0.0007 0.0081 -0.0031 | 0.000 | 0.001 | 0.000 | 0.000 | 0.000 | 0.000 | 0.001 |
| 38.7 | A | -0.0120 0.0010 -0.0114 | 0.003 | 0.000 | 0.002 | 0.000 | 0.003 | 0.000 | 0.002 |
| 39.5 | A | 0.0074 -0.0128 0.0079 | 0.001 | 0.003 | 0.001 | -0.002 | 0.001 | -0.002 | 0.002 |
| 40.3 | A | -0.0197 -0.0028 -0.0069 | 0.007 | 0.000 | 0.001 | 0.000 | 0.002 | 0.001 | 0.003 |
| 40.9 | A | -0.0099 -0.0056 0.0003 | 0.002 | 0.001 | 0.000 | 0.000 | 0.000 | 0.001 | 0.001 |
| 41.2 | A | 0.0062 -0.0009 0.0032 | 0.001 | 0.000 | 0.000 | 0.000 | 0.000 | 0.000 | 0.000 |
| 42.1 | A | 0.0003 -0.0027 0.0013 | 0.000 | 0.000 | 0.000 | 0.000 | 0.000 | 0.000 | 0.000 |
| 43.6 | A | -0.0111 -0.0138 -0.0001 | 0.002 | 0.003 | 0.000 | 0.000 | 0.000 | 0.002 | 0.002 |
| 44.7 | A | 0.0032 0.0163 -0.0228 | 0.000 | 0.004 | 0.007 | -0.005 | -0.001 | 0.001 | 0.004 |
| 45.0 | A | 0.0000 0.0135 -0.0026 | 0.000 | 0.003 | 0.000 | 0.000 | 0.000 | 0.000 | 0.001 |
| 45.4 | A | -0.0158 -0.0281 0.0118 | 0.003 | 0.011 | 0.002 | -0.005 | -0.003 | 0.006 | 0.005 |
| 46.5 | A | 0.0082 0.0130 -0.0065 | 0.001 | 0.002 | 0.001 | -0.001 | -0.001 | 0.001 | 0.001 |
| 48.0 | A | -0.0083 -0.0198 0.0012 | 0.001 | 0.005 | 0.000 | 0.000 | 0.000 | 0.002 | 0.002 |
| 48.6 | A | -0.0045 0.0069 -0.0067 | 0.000 | 0.001 | 0.001 | -0.001 | 0.000 | 0.000 | 0.000 |
| 50.9 | A | 0.0076 -0.0186 0.0163 | 0.001 | 0.004 | 0.003 | -0.003 | 0.001 | -0.002 | 0.002 |
| 51.6 | A | 0.0052 -0.0137 0.0009 | 0.000 | 0.002 | 0.000 | 0.000 | 0.000 | -0.001 | 0.001 |
| 52.0 | A | -0.0106 0.0211 0.0130 | 0.001 | 0.005 | 0.002 | 0.003 | -0.001 | -0.002 | 0.003 |
| 53.3 | A | -0.0042 0.0115 -0.0125 | 0.000 | 0.001 | 0.002 | -0.001 | 0.001 | 0.000 | 0.001 |
| 54.2 | A | 0.0019 -0.0099 0.0110 | 0.000 | 0.001 | 0.001 | -0.001 | 0.000 | 0.000 | 0.001 |
| 54.4 | A | 0.0014 -0.0146 0.0116 | 0.000 | 0.002 | 0.001 | -0.002 | 0.000 | 0.000 | 0.001 |
| 55.2 | A | 0.0115 -0.0081 0.0240 | 0.001 | 0.001 | 0.005 | -0.002 | 0.003 | -0.001 | 0.002 |
| 56.5 | A | -0.0012 -0.0001 0.0152 | 0.000 | 0.000 | 0.002 | 0.000 | 0.000 | 0.000 | 0.001 |
| 58.6 | A | -0.0040 0.0037 0.0128 | 0.000 | 0.000 | 0.001 | 0.000 | 0.000 | 0.000 | 0.001 |
| 59.1 | A | 0.0157 0.0094 -0.0483 | 0.002 | 0.001 | 0.019 | -0.004 | -0.006 | 0.001 | 0.007 |
| 60.1 | A | -0.0038 -0.0054 -0.0044 | 0.000 | 0.000 | 0.000 | 0.000 | 0.000 | 0.000 | 0.000 |
| 61.0 | A | 0.0006 0.0019 0.0353 | 0.000 | 0.000 | 0.009 | 0.001 | 0.000 | 0.000 | 0.003 |
| 61.7 | A | 0.0072 0.0028 0.0013 | 0.000 | 0.000 | 0.000 | 0.000 | 0.000 | 0.000 | 0.000 |
| 62.3 | A | 0.0036 -0.0140 -0.0237 | 0.000 | 0.001 | 0.004 | 0.002 | -0.001 | 0.000 | 0.002 |
| 63.6 | A | -0.0046 0.0133 0.0050 | 0.000 | 0.001 | 0.000 | 0.000 | 0.000 | 0.000 | 0.001 |
| 64.3 | A | 0.0190 0.0214 -0.0185 | 0.002 | 0.003 | 0.002 | -0.003 | -0.002 | 0.003 | 0.003 |
| 65.2 | A | 0.0010 -0.0088 0.0113 | 0.000 | 0.001 | 0.001 | -0.001 | 0.000 | 0.000 | 0.000 |
| 65.8 | A | 0.0214 0.0235 -0.0045 | 0.003 | 0.004 | 0.000 | -0.001 | -0.001 | 0.003 | 0.002 |
| 66.9 | A | 0.0028 -0.0016 -0.0130 | 0.000 | 0.000 | 0.001 | 0.000 | 0.000 | 0.000 | 0.000 |
| 68.4 | A | 0.0067 0.0081 -0.0379 | 0.000 | 0.000 | 0.009 | -0.002 | -0.002 | 0.000 | 0.003 |
| 69.5 | A | 0.0246 0.0452 0.0136 | 0.004 | 0.012 | 0.001 | 0.004 | 0.002 | 0.007 | 0.006 |
| 74.1 | A | -0.0257 -0.0388 0.0063 | 0.003 | 0.008 | 0.000 | -0.001 | -0.001 | 0.005 | 0.004 |
| 75.1 | A | -0.0108 -0.0239 -0.0024 | 0.001 | 0.003 | 0.000 | 0.000 | 0.000 | 0.001 | 0.001 |
| 76.0 | A | 0.0189 -0.0296 0.0149 | 0.002 | 0.004 | 0.001 | -0.002 | 0.001 | -0.003 | 0.002 |
| 80.2 | A | 0.0194 -0.0299 -0.0126 | 0.002 | 0.004 | 0.001 | 0.002 | -0.001 | -0.003 | 0.002 |
| 81.0 | A | -0.0423 0.0497 0.0282 | 0.008 | 0.011 | 0.003 | 0.006 | -0.005 | -0.009 | 0.007 |
| 82.6 | A | 0.0183 -0.0264 -0.0145 | 0.001 | 0.003 | 0.001 | 0.002 | -0.001 | -0.002 | 0.002 |
| 85.4 | A | 0.0173 0.0607 -0.0698 | 0.001 | 0.014 | 0.019 | -0.016 | -0.005 | 0.004 | 0.011 |
| 87.0 | A | -0.0007 -0.0050 0.0049 | 0.000 | 0.000 | 0.000 | 0.000 | 0.000 | 0.000 | 0.000 |
| 87.9 | A | -0.0074 -0.0093 -0.0034 | 0.000 | 0.000 | 0.000 | 0.000 | 0.000 | 0.000 | 0.000 |
| 90.0 | A | -0.0218 -0.0176 0.0086 | 0.002 | 0.001 | 0.000 | -0.001 | -0.001 | 0.001 | 0.001 |
| 91.1 | A | 0.0066 0.0052 -0.0005 | 0.000 | 0.000 | 0.000 | 0.000 | 0.000 | 0.000 | 0.000 |
| 94.6 | A | -0.0193 -0.0015 0.0129 | 0.001 | 0.000 | 0.001 | 0.000 | -0.001 | 0.000 | 0.001 |
| 94.9 | A | -0.0378 -0.0232 0.0147 | 0.004 | 0.002 | 0.001 | -0.001 | -0.002 | 0.003 | 0.002 |
| 96.3 | A | 0.0653 0.0389 -0.0426 | 0.013 | 0.005 | 0.006 | -0.005 | -0.008 | 0.008 | 0.008 |
| 100.0 | A | -0.0045 -0.0001 -0.0170 | 0.000 | 0.000 | 0.001 | 0.000 | 0.000 | 0.000 | 0.000 |
| 100.2 | A | -0.0132 -0.0038 -0.0324 | 0.000 | 0.000 | 0.003 | 0.000 | 0.001 | 0.000 | 0.001 |
| 102.8 | A | 0.0112 0.0203 0.0325 | 0.000 | 0.001 | 0.003 | 0.002 | 0.001 | 0.001 | 0.001 |
| 103.4 | A | 0.0405 0.0124 0.0085 | 0.004 | 0.000 | 0.000 | 0.000 | 0.001 | 0.001 | 0.002 |
| 105.0 | A | -0.0262 -0.0110 -0.0328 | 0.002 | 0.000 | 0.003 | 0.001 | 0.002 | 0.001 | 0.002 |
| 106.0 | A | 0.0047 -0.0042 0.0025 | 0.000 | 0.000 | 0.000 | 0.000 | 0.000 | 0.000 | 0.000 |
| 106.4 | A | -0.0189 -0.0062 -0.0474 | 0.001 | 0.000 | 0.006 | 0.001 | 0.002 | 0.000 | 0.002 |
| 107.5 | A | 0.0038 0.0085 -0.0044 | 0.000 | 0.000 | 0.000 | 0.000 | 0.000 | 0.000 | 0.000 |
| 108.0 | A | -0.0078 -0.0014 -0.0447 | 0.000 | 0.000 | 0.005 | 0.000 | 0.001 | 0.000 | 0.002 |
| 109.5 | A | -0.0021 -0.0038 0.0331 | 0.000 | 0.000 | 0.003 | 0.000 | 0.000 | 0.000 | 0.001 |
| 111.2 | A | 0.0070 0.0086 0.0145 | 0.000 | 0.000 | 0.000 | 0.000 | 0.000 | 0.000 | 0.000 |
| 111.5 | A | -0.0345 -0.0025 0.0150 | 0.003 | 0.000 | 0.001 | 0.000 | -0.001 | 0.000 | 0.001 |
| 112.7 | A | -0.0106 0.0019 0.0147 | 0.000 | 0.000 | 0.000 | 0.000 | 0.000 | 0.000 | 0.000 |
| 113.0 | A | 0.0406 0.0247 -0.0419 | 0.004 | 0.001 | 0.004 | -0.002 | -0.004 | 0.002 | 0.003 |
| 113.4 | A | 0.0314 0.0164 0.0062 | 0.002 | 0.001 | 0.000 | 0.000 | 0.000 | 0.001 | 0.001 |
| 114.1 | A | 0.0022 -0.0175 0.0031 | 0.000 | 0.001 | 0.000 | 0.000 | 0.000 | 0.000 | 0.000 |
| 115.6 | A | -0.0953 -0.0220 0.0447 | 0.019 | 0.001 | 0.004 | -0.002 | -0.009 | 0.004 | 0.008 |
| 116.2 | A | -0.0264 0.0038 0.0393 | 0.001 | 0.000 | 0.003 | 0.000 | -0.002 | 0.000 | 0.002 |
| 117.3 | A | -0.0124 -0.0108 -0.0067 | 0.000 | 0.000 | 0.000 | 0.000 | 0.000 | 0.000 | 0.000 |
| 118.6 | A | 0.0972 0.0321 -0.0508 | 0.019 | 0.002 | 0.005 | -0.003 | -0.010 | 0.006 | 0.009 |
| 119.7 | A | 0.0365 0.0356 -0.0157 | 0.003 | 0.002 | 0.000 | -0.001 | -0.001 | 0.003 | 0.002 |
| 120.2 | A | -0.0163 0.0020 0.0617 | 0.001 | 0.000 | 0.007 | 0.000 | -0.002 | 0.000 | 0.003 |
| 121.7 | A | -0.0119 0.0121 -0.0280 | 0.000 | 0.000 | 0.001 | -0.001 | 0.001 | 0.000 | 0.001 |
| 122.9 | A | -0.0330 -0.0278 0.0004 | 0.002 | 0.001 | 0.000 | 0.000 | 0.000 | 0.002 | 0.001 |
| 123.1 | A | -0.0016 -0.0079 0.0271 | 0.000 | 0.000 | 0.001 | 0.000 | 0.000 | 0.000 | 0.000 |
| 124.2 | A | -0.0943 -0.0970 -0.0141 | 0.016 | 0.017 | 0.000 | 0.003 | 0.002 | 0.017 | 0.011 |
| 125.0 | A | -0.0402 -0.0229 0.0109 | 0.003 | 0.001 | 0.000 | 0.000 | -0.001 | 0.002 | 0.001 |
| 125.6 | A | -0.0154 -0.0224 -0.0437 | 0.000 | 0.001 | 0.003 | 0.002 | 0.001 | 0.001 | 0.002 |
| 126.3 | A | -0.0254 -0.0646 0.0495 | 0.001 | 0.007 | 0.004 | -0.006 | -0.002 | 0.003 | 0.004 |
| 127.7 | A | 0.0050 -0.0018 -0.0298 | 0.000 | 0.000 | 0.002 | 0.000 | 0.000 | 0.000 | 0.001 |
| 129.8 | A | 0.0211 -0.0110 0.0254 | 0.001 | 0.000 | 0.001 | 0.000 | 0.001 | 0.000 | 0.001 |
| 130.3 | A | -0.0181 -0.0104 0.0214 | 0.001 | 0.000 | 0.001 | 0.000 | -0.001 | 0.000 | 0.000 |
| 132.1 | A | -0.0365 0.0081 -0.0197 | 0.002 | 0.000 | 0.001 | 0.000 | 0.001 | 0.000 | 0.001 |
| 134.7 | A | -0.0857 0.1033 -0.0123 | 0.011 | 0.017 | 0.000 | -0.002 | 0.002 | -0.014 | 0.009 |
| 136.1 | A | -0.0442 -0.0392 0.0568 | 0.003 | 0.002 | 0.005 | -0.003 | -0.004 | 0.003 | 0.003 |
| 136.7 | A | -0.0438 -0.0660 -0.0032 | 0.003 | 0.007 | 0.000 | 0.000 | 0.000 | 0.004 | 0.003 |
| 139.0 | A | -0.0651 -0.0677 0.0419 | 0.006 | 0.007 | 0.003 | -0.004 | -0.004 | 0.006 | 0.005 |
| 140.6 | A | -0.0369 -0.0095 0.0017 | 0.002 | 0.000 | 0.000 | 0.000 | 0.000 | 0.001 | 0.001 |
| 142.4 | A | -0.0239 -0.0046 0.0103 | 0.001 | 0.000 | 0.000 | 0.000 | 0.000 | 0.000 | 0.000 |
| 147.5 | A | -0.2039 -0.1812 0.0750 | 0.054 | 0.043 | 0.007 | -0.018 | -0.020 | 0.048 | 0.035 |
| 150.9 | A | -0.0430 -0.0558 0.0265 | 0.002 | 0.004 | 0.001 | -0.002 | -0.001 | 0.003 | 0.002 |
| 152.1 | A | 0.0244 0.0707 -0.0217 | 0.001 | 0.006 | 0.001 | -0.002 | -0.001 | 0.002 | 0.002 |
| 158.1 | A | 0.0042 0.0421 0.0359 | 0.000 | 0.002 | 0.001 | 0.002 | 0.000 | 0.000 | 0.001 |
| 163.3 | A | 0.0133 -0.1547 -0.0111 | 0.000 | 0.025 | 0.000 | 0.002 | 0.000 | -0.002 | 0.009 |
| 165.8 | A | -0.0201 -0.0335 -0.0094 | 0.000 | 0.001 | 0.000 | 0.000 | 0.000 | 0.001 | 0.001 |
| 166.1 | A | 0.1696 0.0100 0.1538 | 0.029 | 0.000 | 0.024 | 0.002 | 0.027 | 0.002 | 0.018 |
| 170.3 | A | -0.1126 -0.1658 0.2689 | 0.012 | 0.027 | 0.070 | -0.043 | -0.029 | 0.018 | 0.036 |
| 171.3 | A | -0.0426 -0.1348 0.2457 | 0.002 | 0.017 | 0.058 | -0.032 | -0.010 | 0.006 | 0.026 |
| 176.1 | A | 0.1413 0.0948 -0.0516 | 0.018 | 0.008 | 0.002 | -0.004 | -0.007 | 0.012 | 0.010 |
| 177.1 | A | 0.0465 -0.0111 0.0213 | 0.002 | 0.000 | 0.000 | 0.000 | 0.001 | 0.000 | 0.001 |
| 181.8 | A | -0.0854 0.0236 0.0203 | 0.006 | 0.000 | 0.000 | 0.000 | -0.001 | -0.002 | 0.002 |
| 184.7 | A | -0.0760 0.2563 0.1070 | 0.005 | 0.054 | 0.009 | 0.023 | -0.007 | -0.016 | 0.023 |
| 188.9 | A | 0.1530 0.0492 -0.0488 | 0.019 | 0.002 | 0.002 | -0.002 | -0.006 | 0.006 | 0.007 |
| 190.1 | A | -0.3938 -0.0399 0.1619 | 0.121 | 0.001 | 0.020 | -0.005 | -0.050 | 0.012 | 0.048 |
| 191.2 | A | 0.1184 0.0765 0.1687 | 0.011 | 0.005 | 0.022 | 0.010 | 0.015 | 0.007 | 0.012 |
| 196.6 | A | -0.0173 0.0180 -0.0027 | 0.000 | 0.000 | 0.000 | 0.000 | 0.000 | 0.000 | 0.000 |
| 201.2 | A | 0.1499 0.0175 0.1661 | 0.016 | 0.000 | 0.019 | 0.002 | 0.017 | 0.002 | 0.012 |
| 205.9 | A | 0.1356 0.0390 0.1489 | 0.012 | 0.001 | 0.015 | 0.004 | 0.013 | 0.004 | 0.009 |
| 291.1 | A | 0.0819 0.0354 0.0494 | 0.002 | 0.000 | 0.001 | 0.001 | 0.001 | 0.001 | 0.001 |
| 291.9 | A | 0.0650 0.0476 -0.0885 | 0.001 | 0.001 | 0.003 | -0.001 | -0.002 | 0.001 | 0.002 |
| 292.6 | A | 0.0410 -0.0849 0.0208 | 0.001 | 0.002 | 0.000 | -0.001 | 0.000 | -0.001 | 0.001 |
| 300.3 | A | 0.0261 0.0253 -0.0220 | 0.000 | 0.000 | 0.000 | 0.000 | 0.000 | 0.000 | 0.000 |
| 302.1 | A | 0.0838 -0.0492 0.0473 | 0.002 | 0.001 | 0.001 | -0.001 | 0.001 | -0.001 | 0.001 |
| 311.1 | A | 0.1627 0.0762 -0.0876 | 0.008 | 0.002 | 0.002 | -0.002 | -0.004 | 0.004 | 0.004 |
| 313.0 | A | 0.5051 0.2506 -0.2743 | 0.074 | 0.018 | 0.022 | -0.020 | -0.040 | 0.036 | 0.038 |
| 325.5 | A | -0.1335 -0.0057 -0.0294 | 0.005 | 0.000 | 0.000 | 0.000 | 0.001 | 0.000 | 0.002 |
| 328.1 | A | 0.1158 0.0219 -0.0314 | 0.004 | 0.000 | 0.000 | 0.000 | -0.001 | 0.001 | 0.001 |
| 337.5 | A | -0.0983 -0.0321 -0.2232 | 0.002 | 0.000 | 0.012 | 0.002 | 0.005 | 0.001 | 0.005 |
| 337.8 | A | 0.1367 0.0498 0.2438 | 0.005 | 0.001 | 0.015 | 0.003 | 0.008 | 0.002 | 0.007 |
| 360.9 | A | 0.5075 0.5949 -0.3643 | 0.056 | 0.077 | 0.029 | -0.047 | -0.040 | 0.065 | 0.054 |
| 364.0 | A | -0.0669 -0.0738 0.0534 | 0.001 | 0.001 | 0.001 | -0.001 | -0.001 | 0.001 | 0.001 |
| 381.8 | A | -0.0267 0.0607 -0.1448 | 0.000 | 0.001 | 0.004 | -0.002 | 0.001 | 0.000 | 0.002 |
| 389.2 | A | -0.5544 0.0834 -0.2683 | 0.057 | 0.001 | 0.013 | -0.004 | 0.028 | -0.009 | 0.024 |
| 392.4 | A | -0.1516 -0.4768 0.2088 | 0.004 | 0.042 | 0.008 | -0.018 | -0.006 | 0.013 | 0.018 |
| 394.4 | A | -0.0289 0.0900 0.0312 | 0.000 | 0.001 | 0.000 | 0.001 | 0.000 | 0.000 | 0.001 |
| 396.8 | A | -0.0241 -0.0107 0.0304 | 0.000 | 0.000 | 0.000 | 0.000 | 0.000 | 0.000 | 0.000 |
| 398.8 | A | -0.0421 -0.0204 -0.5139 | 0.000 | 0.000 | 0.047 | 0.002 | 0.004 | 0.000 | 0.016 |
| 416.2 | A | 0.4137 -0.2068 0.2350 | 0.028 | 0.007 | 0.009 | -0.008 | 0.016 | -0.014 | 0.015 |
| 422.2 | A | 0.0267 0.0269 -0.0477 | 0.000 | 0.000 | 0.000 | 0.000 | 0.000 | 0.000 | 0.000 |
| 436.5 | A | 0.2898 0.2200 -0.4374 | 0.012 | 0.007 | 0.028 | -0.014 | -0.019 | 0.009 | 0.016 |
| 439.9 | A | -0.4661 -0.0417 0.0790 | 0.032 | 0.000 | 0.001 | 0.000 | -0.005 | 0.003 | 0.011 |
| 456.7 | A | 0.3304 -0.1921 0.0561 | 0.015 | 0.005 | 0.000 | -0.001 | 0.003 | -0.009 | 0.007 |
| 459.1 | A | -0.1517 -0.2356 0.1795 | 0.003 | 0.007 | 0.004 | -0.006 | -0.004 | 0.005 | 0.005 |
| 461.9 | A | 0.0431 0.4002 0.3942 | 0.000 | 0.021 | 0.021 | 0.021 | 0.002 | 0.002 | 0.014 |
| 473.4 | A | 0.2228 -0.1749 0.6991 | 0.006 | 0.004 | 0.062 | -0.015 | 0.020 | -0.005 | 0.024 |
| 479.3 | A | 0.5214 -0.0913 0.5052 | 0.033 | 0.001 | 0.031 | -0.006 | 0.032 | -0.006 | 0.022 |
| 483.8 | A | -0.0681 0.0956 -0.1627 | 0.001 | 0.001 | 0.003 | -0.002 | 0.001 | -0.001 | 0.002 |
| 485.8 | A | -0.3354 0.1922 0.0460 | 0.013 | 0.004 | 0.000 | 0.001 | -0.002 | -0.008 | 0.006 |
| 488.4 | A | 0.1385 -0.0987 -0.2819 | 0.002 | 0.001 | 0.009 | 0.003 | -0.005 | -0.002 | 0.004 |
| 489.1 | A | -0.0962 0.3967 0.4060 | 0.001 | 0.019 | 0.019 | 0.019 | -0.005 | -0.005 | 0.013 |
| 492.0 | A | -0.4430 0.0288 0.3277 | 0.023 | 0.000 | 0.013 | 0.001 | -0.017 | -0.001 | 0.012 |
| 492.1 | A | 0.0269 0.0796 0.3494 | 0.000 | 0.001 | 0.014 | 0.003 | 0.001 | 0.000 | 0.005 |
| 494.6 | A | 0.0311 0.5858 0.1904 | 0.000 | 0.040 | 0.004 | 0.013 | 0.001 | 0.002 | 0.015 |
| 499.6 | A | 0.1621 0.2872 0.0393 | 0.003 | 0.009 | 0.000 | 0.001 | 0.001 | 0.005 | 0.004 |
| 502.4 | A | -0.3076 0.1008 0.1105 | 0.011 | 0.001 | 0.001 | 0.001 | -0.004 | -0.003 | 0.004 |
| 505.8 | A | -0.2589 -0.1659 0.0778 | 0.007 | 0.003 | 0.001 | -0.001 | -0.002 | 0.005 | 0.004 |
| 516.6 | A | -0.0692 0.9319 0.0141 | 0.001 | 0.092 | 0.000 | 0.001 | 0.000 | -0.007 | 0.031 |
| 522.3 | A | 0.1004 0.0891 0.3760 | 0.001 | 0.001 | 0.015 | 0.003 | 0.004 | 0.001 | 0.005 |
| 522.9 | A | 0.0426 0.0001 0.2759 | 0.000 | 0.000 | 0.008 | 0.000 | 0.001 | 0.000 | 0.003 |
| 530.1 | A | 0.0008 -0.0598 0.0031 | 0.000 | 0.000 | 0.000 | 0.000 | 0.000 | 0.000 | 0.000 |
| 566.0 | A | 0.0132 -0.3416 -0.3995 | 0.000 | 0.010 | 0.014 | 0.012 | 0.000 | 0.000 | 0.008 |
| 570.7 | A | 0.0000 0.0725 0.0778 | 0.000 | 0.000 | 0.001 | 0.000 | 0.000 | 0.000 | 0.000 |
| 576.5 | A | -0.1811 0.0396 -0.7055 | 0.003 | 0.000 | 0.042 | -0.002 | 0.011 | -0.001 | 0.015 |
| 579.2 | A | 0.0754 -0.0158 0.1519 | 0.000 | 0.000 | 0.002 | 0.000 | 0.001 | 0.000 | 0.001 |
| 586.3 | A | -0.1213 0.0869 0.0185 | 0.001 | 0.001 | 0.000 | 0.000 | 0.000 | -0.001 | 0.001 |
| 588.0 | A | -0.7177 0.4422 0.2189 | 0.042 | 0.016 | 0.004 | 0.008 | -0.013 | -0.026 | 0.021 |

With ε∞, the static permittivity is:

```
 3.730   0.241  -0.125
 0.241   3.685  -0.149
-0.125  -0.149   3.714
```

Its principal values are 3.46, 3.61 and 4.06, with a mean of 3.71, of which the lattice gives 27%. It is the value at fixed cell shape, harmonic and at 0 K.

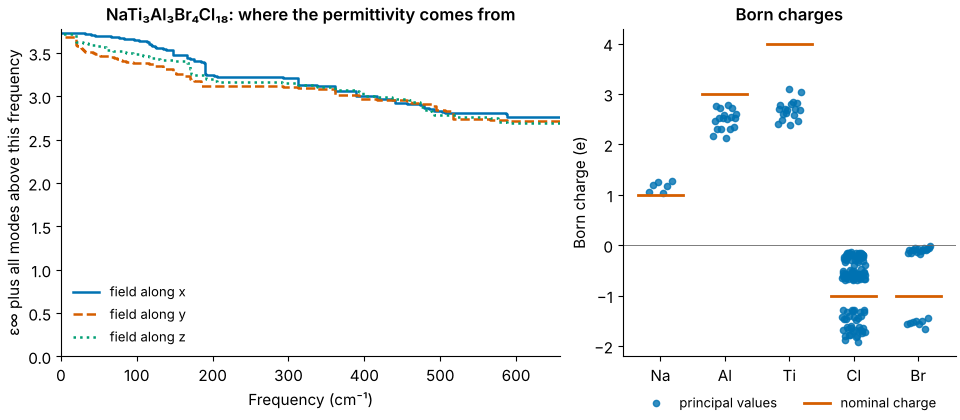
Left: the diagonal entries of the permittivity of ordering F1-216 (P1), as ε∞ plus what each real polar mode adds, summed from the highest mode down, so that they reach the static values at zero frequency. Right: the three principal values of the Born charge of each site, by element.

#### Longitudinal modes

A long longitudinal wave of polarisation carries its own field, which stiffens it. For a wave along the unit vector q, the dynamical matrix gains 4π(e²/4πε₀) (q·p)(q·p)′/(V q·ε∞·q) between any two polar modes. The table has the polar modes' frequencies in cm⁻¹, in order, without that field and for waves along each axis. A row needn't be one mode throughout, since the field mixes them.

| No field | q along x | q along y | q along z |
| --- | --- | --- | --- |
| 15.1 | 15.1 | 15.1 | 15.1 |
| 19.7 | 19.7 | 19.9 | 19.9 |
| 21.1 | 21.1 | 21.1 | 21.1 |
| 23.5 | 23.5 | 23.5 | 23.5 |
| 24.7 | 24.7 | 24.7 | 24.7 |
| 26.1 | 26.1 | 26.2 | 26.1 |
| 26.5 | 26.5 | 26.6 | 26.5 |
| 27.3 | 27.3 | 27.3 | 27.3 |
| 29.3 | 29.3 | 29.4 | 29.3 |
| 30.8 | 30.8 | 30.8 | 30.8 |
| 31.1 | 31.1 | 31.1 | 31.1 |
| 32.1 | 32.1 | 32.1 | 32.1 |
| 33.2 | 33.2 | 33.2 | 33.2 |
| 34.3 | 34.3 | 34.3 | 34.3 |
| 35.4 | 35.4 | 35.4 | 35.5 |
| 36.8 | 36.8 | 36.8 | 36.8 |
| 37.6 | 37.6 | 37.6 | 37.6 |
| 38.7 | 38.7 | 38.7 | 38.7 |
| 39.5 | 39.5 | 39.5 | 39.5 |
| 40.3 | 40.3 | 40.3 | 40.3 |
| 40.9 | 40.9 | 40.9 | 40.9 |
| 41.2 | 41.2 | 41.2 | 41.2 |
| 42.1 | 42.1 | 42.1 | 42.1 |
| 43.6 | 43.6 | 43.6 | 43.6 |
| 44.7 | 44.7 | 44.7 | 44.8 |
| 45.0 | 45.0 | 45.0 | 45.0 |
| 45.4 | 45.4 | 45.4 | 45.4 |
| 46.5 | 46.5 | 46.5 | 46.5 |
| 48.0 | 48.0 | 48.0 | 48.0 |
| 48.6 | 48.6 | 48.6 | 48.6 |
| 50.9 | 50.9 | 51.0 | 51.0 |
| 51.6 | 51.6 | 51.7 | 51.6 |
| 52.0 | 52.0 | 52.0 | 52.0 |
| 53.3 | 53.3 | 53.3 | 53.3 |
| 54.2 | 54.2 | 54.2 | 54.2 |
| 54.4 | 54.4 | 54.4 | 54.4 |
| 55.2 | 55.2 | 55.2 | 55.2 |
| 56.5 | 56.5 | 56.5 | 56.6 |
| 58.6 | 58.6 | 58.6 | 58.6 |
| 59.1 | 59.2 | 59.1 | 59.3 |
| 60.1 | 60.1 | 60.1 | 60.1 |
| 61.0 | 61.0 | 61.0 | 61.1 |
| 61.7 | 61.7 | 61.7 | 61.7 |
| 62.3 | 62.3 | 62.3 | 62.3 |
| 63.6 | 63.6 | 63.6 | 63.6 |
| 64.3 | 64.4 | 64.4 | 64.4 |
| 65.2 | 65.2 | 65.2 | 65.2 |
| 65.8 | 65.8 | 65.8 | 65.8 |
| 66.9 | 66.9 | 66.9 | 66.9 |
| 68.4 | 68.4 | 68.4 | 68.5 |
| 69.5 | 69.5 | 69.6 | 69.5 |
| 74.1 | 74.1 | 74.2 | 74.1 |
| 75.1 | 75.1 | 75.2 | 75.1 |
| 76.0 | 76.0 | 76.0 | 76.0 |
| 80.2 | 80.2 | 80.2 | 80.2 |
| 81.0 | 81.1 | 81.1 | 81.0 |
| 82.6 | 82.6 | 82.7 | 82.6 |
| 85.4 | 85.4 | 85.6 | 85.6 |
| 87.0 | 87.0 | 87.0 | 87.0 |
| 87.9 | 87.9 | 88.0 | 87.9 |
| 90.0 | 90.0 | 90.0 | 90.0 |
| 91.1 | 91.1 | 91.1 | 91.1 |
| 94.6 | 94.7 | 94.6 | 94.7 |
| 94.9 | 94.9 | 94.9 | 94.9 |
| 96.3 | 96.5 | 96.4 | 96.4 |
| 100.0 | 100.0 | 100.0 | 100.0 |
| 100.2 | 100.2 | 100.2 | 100.2 |
| 102.8 | 102.8 | 102.8 | 102.9 |
| 103.4 | 103.5 | 103.4 | 103.4 |
| 105.0 | 105.0 | 105.0 | 105.0 |
| 106.0 | 106.0 | 106.0 | 106.0 |
| 106.4 | 106.4 | 106.4 | 106.4 |
| 107.5 | 107.5 | 107.5 | 107.5 |
| 108.0 | 108.0 | 108.0 | 108.1 |
| 109.5 | 109.5 | 109.5 | 109.5 |
| 111.2 | 111.2 | 111.2 | 111.2 |
| 111.5 | 111.5 | 111.5 | 111.5 |
| 112.7 | 112.7 | 112.7 | 112.7 |
| 113.0 | 113.1 | 113.0 | 113.1 |
| 113.4 | 113.5 | 113.4 | 113.4 |
| 114.1 | 114.1 | 114.1 | 114.1 |
| 115.6 | 115.8 | 115.6 | 115.6 |
| 116.2 | 116.2 | 116.2 | 116.3 |
| 117.3 | 117.3 | 117.3 | 117.3 |
| 118.6 | 118.9 | 118.7 | 118.7 |
| 119.7 | 119.8 | 119.8 | 119.7 |
| 120.2 | 120.2 | 120.2 | 120.3 |
| 121.7 | 121.7 | 121.7 | 121.7 |
| 122.9 | 122.9 | 122.9 | 122.9 |
| 123.1 | 123.1 | 123.1 | 123.1 |
| 124.2 | 124.5 | 124.5 | 124.2 |
| 125.0 | 125.0 | 125.0 | 125.0 |
| 125.6 | 125.6 | 125.6 | 125.7 |
| 126.3 | 126.3 | 126.4 | 126.4 |
| 127.7 | 127.7 | 127.7 | 127.7 |
| 129.8 | 129.8 | 129.8 | 129.8 |
| 130.3 | 130.3 | 130.3 | 130.3 |
| 132.1 | 132.2 | 132.2 | 132.2 |
| 134.7 | 134.9 | 135.0 | 134.8 |
| 136.1 | 136.1 | 136.1 | 136.2 |
| 136.7 | 136.8 | 136.8 | 136.7 |
| 139.0 | 139.1 | 139.1 | 139.1 |
| 140.6 | 140.6 | 140.6 | 140.6 |
| 142.4 | 142.4 | 142.4 | 142.4 |
| 147.5 | 148.6 | 148.4 | 147.7 |
| 150.9 | 151.0 | 151.0 | 150.9 |
| 152.1 | 152.1 | 152.2 | 152.1 |
| 158.1 | 158.1 | 158.2 | 158.1 |
| 163.3 | 163.3 | 163.9 | 163.3 |
| 165.8 | 165.8 | 165.8 | 165.8 |
| 166.1 | 166.7 | 166.1 | 166.4 |
| 170.3 | 170.6 | 170.7 | 170.8 |
| 171.3 | 171.4 | 172.1 | 174.0 |
| 176.1 | 176.5 | 176.3 | 176.2 |
| 177.1 | 177.1 | 177.1 | 177.1 |
| 181.8 | 181.9 | 181.8 | 181.8 |
| 184.7 | 184.7 | 186.4 | 184.9 |
| 188.9 | 189.0 | 189.0 | 189.0 |
| 190.1 | 191.1 | 190.2 | 190.5 |
| 191.2 | 194.5 | 191.4 | 192.3 |
| 196.6 | 196.6 | 196.6 | 196.6 |
| 201.2 | 201.9 | 201.2 | 201.9 |
| 205.9 | 206.5 | 205.9 | 206.6 |
| 291.1 | 291.2 | 291.1 | 291.1 |
| 291.9 | 292.0 | 292.0 | 292.1 |
| 292.6 | 292.6 | 292.7 | 292.6 |
| 300.3 | 300.3 | 300.3 | 300.3 |
| 302.1 | 302.1 | 302.1 | 302.1 |
| 311.1 | 311.2 | 311.2 | 311.2 |
| 313.0 | 316.4 | 313.8 | 313.9 |
| 325.5 | 325.7 | 325.5 | 325.5 |
| 328.1 | 328.3 | 328.1 | 328.1 |
| 337.5 | 337.6 | 337.5 | 337.6 |
| 337.8 | 338.1 | 337.8 | 339.0 |
| 360.9 | 363.6 | 363.9 | 362.4 |
| 364.0 | 364.4 | 365.1 | 364.1 |
| 381.8 | 381.8 | 381.8 | 382.0 |
| 389.2 | 391.8 | 389.3 | 389.8 |
| 392.4 | 393.7 | 394.2 | 392.8 |
| 394.4 | 394.4 | 395.5 | 394.4 |
| 396.8 | 396.9 | 396.8 | 396.9 |
| 398.8 | 398.9 | 398.9 | 401.8 |
| 416.2 | 418.1 | 416.7 | 416.8 |
| 422.2 | 422.2 | 422.2 | 422.2 |
| 436.5 | 437.0 | 436.9 | 438.2 |
| 439.9 | 442.6 | 439.9 | 440.0 |
| 456.7 | 457.7 | 456.9 | 456.7 |
| 459.1 | 459.5 | 459.4 | 459.2 |
| 461.9 | 461.9 | 463.4 | 462.9 |
| 473.4 | 473.7 | 473.6 | 476.0 |
| 479.3 | 481.5 | 479.3 | 481.9 |
| 483.8 | 483.9 | 483.9 | 484.2 |
| 485.8 | 486.9 | 486.0 | 485.8 |
| 488.4 | 488.6 | 488.4 | 488.6 |
| 489.1 | 489.2 | 490.0 | 490.3 |
| 492.0 | 492.1 | 492.0 | 492.0 |
| 492.1 | 494.5 | 492.1 | 494.2 |
| 494.6 | 495.0 | 497.1 | 498.9 |
| 499.6 | 499.9 | 500.7 | 499.8 |
| 502.4 | 503.7 | 502.5 | 502.8 |
| 505.8 | 507.7 | 506.1 | 506.0 |
| 516.6 | 516.7 | 522.2 | 516.6 |
| 522.3 | 522.4 | 522.9 | 522.6 |
| 522.9 | 522.9 | 528.3 | 525.7 |
| 530.1 | 530.1 | 530.4 | 530.1 |
| 566.0 | 566.0 | 567.4 | 567.2 |
| 570.7 | 570.7 | 570.7 | 570.7 |
| 576.5 | 576.7 | 576.5 | 579.0 |
| 579.2 | 579.3 | 579.2 | 582.9 |
| 586.3 | 586.3 | 586.3 | 586.3 |
| 588.0 | 593.7 | 590.5 | 589.3 |

The Lyddane–Sachs–Teller relation checks the bookkeeping: the product of the squared frequencies with the field, over that without it, has to equal ε(0)/ε∞ along q. Along x the product is 1.351, and 3.730/2.760 = 1.351. Along y the product is 1.358, and 3.685/2.715 = 1.358. Along z the product is 1.377, and 3.714/2.697 = 1.377.

Over all directions the highest polar vibration reaches 597 cm⁻¹, against 588 without the field.

#### Error bars

The mean of ε∞ is 2.72 ± 0.02. Worked out again, it changes by 0.019 with ε∞ raised by the program's estimate of its error.

The mean static permittivity is 3.71 ± 0.06. Worked out again, it changes by 0.015 with every frequency raised by 0.68%, as the tests moved the first frozen mode, with its noise added in quadrature; by 0.049 with the Born charges raised by the program's estimate of their error; by 0.019 with ε∞ raised by the program's estimate of its error. In quadrature those give 0.054.

The error bars are numerical, and rounded up. They leave out the functional's own error, which is usually the larger, and all effects of temperature.

Weighted over these orderings, which stand for 77% of the polymorph, the mean of ε∞ is 2.72 ± 0.02, with a spread among them of 0.00, and that of the static permittivity is 3.7 ± 0.1, with a spread among them of 0.0.

```
Our DFT code, r²SCAN, ε∞ and the Born charges: 58 atoms (P1 at rest), 2×2×2 k-points, 500 eV, 116 s on one NVIDIA GB200 GPU
Our DFT code, r²SCAN, ε∞ and the Born charges: 58 atoms (P1 at rest), 2×2×2 k-points, 500 eV, 113 s on one NVIDIA GB200 GPU
Our DFT code, r²SCAN, ε∞ and the Born charges: 58 atoms (P1 at rest), 2×2×2 k-points, 500 eV, 120 s on one NVIDIA GB200 GPU
```

### Limits

The static value is harmonic, at 0 K and fixed cell shape, and leaves out any conduction by ions or electrons.

## Piezoelectricity, polarisation and second harmonics: polymorph F1 of NaTi3Al3Br4Cl18

Polymorph F1 of NaTi3Al3Br4Cl18 has several orderings, and each that is calculated stands for those nearest to it. At 300 K, ordering F1-1070 (P1) stands for 47%, ordering F1-533 (P1) stands for 15% and ordering F1-216 (P1) stands for 15% of the polymorph. Orderings that stand for the other 23% weren't taken further.

### Ordering F1-1070 (P1)

#### Strained cells

The point group 1 has no inversion centre, so a strain can polarise the crystal. The relaxed cell was strained in each of the six ways, in both senses, with the atoms held at their fractional places. Each cell gave its polarisation as a Berry phase, its stress and its forces, in r²SCAN+rVV10 in our DFT code, on a mesh of 3×2×2 k-points. Shears are engineering strains, and a positive stress is a tension. The phases are along the cell's three vectors, in cycles, and only their changes mean anything. For each cell our DFT code printed the axis, the mesh, and the electronic, ionic and total phases, and returned the stress in GPa, as xx, yy, zz, yz, xz and xy, and the forces in eV/Å:

```
strain xx +1%
b1 3×2×2 -0.67794900 175.72137032 175.04342132
b2 3×2×2 0.52887513 219.32379895 219.85267409
b3 3×2×2 -0.08066261 190.16234886 190.08168624
stress 0.7635 0.2363 0.2267 0.0095 -0.0143 0.0019
Na1 0.01646 -0.00162 -0.00194
Na2 0.01813 0.00021 -0.00111
Al1 -0.01692 -0.01364 -0.00179
Al2 -0.19185 0.04852 -0.00424
Al3 -0.06369 -0.02260 -0.00849
Al4 -0.01928 -0.00047 -0.01023
Al5 -0.18887 0.05056 0.01065
Al6 -0.06363 -0.02514 -0.01791
Ti1 0.26438 0.00594 0.00958
Ti2 -0.26586 -0.01443 0.00406
Ti3 -0.03838 -0.08131 0.06155
Ti4 0.26237 0.01753 -0.00878
Ti5 -0.23821 -0.00931 0.00542
Ti6 -0.04915 -0.08172 0.07886
Cl1 0.29051 -0.04464 -0.00139
Cl2 -0.03381 0.02264 0.03785
Cl3 0.01913 0.05094 0.00066
Cl4 -0.01910 -0.01273 0.00625
Cl5 -0.09587 -0.01728 0.00913
Cl6 -0.01895 0.00361 -0.02420
Cl7 -0.06881 -0.06366 -0.06141
Cl8 0.07208 0.05345 0.06409
Cl9 -0.10370 0.09421 0.04722
Cl10 0.33582 0.01174 -0.00110
Cl11 -0.32945 -0.00860 -0.01180
Cl12 -0.06336 0.06240 -0.06438
Cl13 -0.01736 -0.04884 0.00038
Cl14 0.16876 0.08210 -0.09524
Cl15 0.02176 -0.02714 -0.04897
Cl16 -0.03452 0.02171 0.04277
Cl17 0.05056 -0.06318 -0.03630
Cl18 0.10124 -0.03563 -0.00398
Cl19 0.28815 -0.04312 -0.00976
Cl20 0.02802 -0.02962 0.05473
Cl21 -0.03108 0.02104 0.03404
Cl22 0.01670 0.04864 0.00256
Cl23 -0.01755 -0.01391 0.00978
Cl24 -0.10461 -0.01239 0.01839
Cl25 0.03569 -0.02266 0.04487
Cl26 -0.02161 0.00599 -0.02619
Cl27 0.06433 0.05774 0.05268
Cl28 -0.09908 0.09900 0.03035
Cl29 -0.33130 -0.01063 -0.00088
Cl30 -0.04377 0.04148 -0.06320
Cl31 -0.02661 0.03026 -0.05011
Cl32 -0.01783 -0.05062 0.00076
Cl33 0.17538 0.06892 -0.11086
Cl34 -0.03222 0.02155 0.03533
Cl35 0.05465 -0.06943 -0.02419
Cl36 0.10258 -0.03509 -0.00137
Br1 0.01833 -0.02323 0.04314
Br2 -0.02227 0.02526 0.04136
Br3 0.04671 -0.03625 0.04123
Br4 -0.03017 0.02872 -0.04545
Br5 -0.01950 0.02366 0.04020
Br6 -0.06005 -0.06054 -0.04862
Br7 0.30596 0.00464 0.00268
Br8 0.02074 -0.02297 -0.04666

strain xx -1%
b1 3×2×2 -0.68993632 175.72137032 175.03143400
b2 3×2×2 0.52608456 219.32379895 219.84988351
b3 3×2×2 -0.08009704 190.16234886 190.08225182
stress -0.8210 -0.2514 -0.2403 -0.0087 0.0174 -0.0035
Na1 -0.02004 0.00143 0.00336
Na2 -0.01947 0.00068 0.00208
Al1 0.01729 0.01205 0.00379
Al2 0.21909 -0.05076 0.00137
Al3 0.07787 0.02409 0.00717
Al4 0.01872 -0.00008 0.01094
Al5 0.21488 -0.05668 -0.01176
Al6 0.08134 0.02683 0.01825
Ti1 -0.29632 -0.00616 -0.00917
Ti2 0.29891 0.01690 -0.00486
Ti3 0.04274 0.09101 -0.06575
Ti4 -0.29574 -0.01859 0.00945
Ti5 0.26943 0.01084 -0.00428
Ti6 0.05199 0.08911 -0.08401
Cl1 -0.31897 0.04903 0.00174
Cl2 0.03417 -0.02312 -0.03842
Cl3 -0.01797 -0.05194 0.00008
Cl4 0.01808 0.01221 -0.00845
Cl5 0.09873 0.02031 -0.01160
Cl6 0.01932 -0.00406 0.02517
Cl7 0.06749 0.06378 0.06182
Cl8 -0.07396 -0.05384 -0.06553
Cl9 0.10424 -0.09651 -0.04913
Cl10 -0.36810 -0.01378 0.00272
Cl11 0.36136 0.00954 0.01142
Cl12 0.06477 -0.06574 0.06632
Cl13 0.01709 0.04925 -0.00015
Cl14 -0.17638 -0.08638 0.10057
Cl15 -0.02093 0.02750 0.04989
Cl16 0.03493 -0.02192 -0.04268
Cl17 -0.04899 0.06296 0.03691
Cl18 -0.11520 0.03731 0.00440
Cl19 -0.31452 0.04916 0.01107
Cl20 -0.02678 0.03065 -0.05574
Cl21 0.03133 -0.02118 -0.03473
Cl22 -0.01531 -0.04919 -0.00254
Cl23 0.01790 0.01370 -0.01065
Cl24 0.10861 0.01315 -0.01770
Cl25 -0.03535 0.02217 -0.04565
Cl26 0.02229 -0.00680 0.02881
Cl27 -0.06461 -0.05946 -0.05487
Cl28 0.10142 -0.10197 -0.03024
Cl29 0.36463 0.01145 0.00039
Cl30 0.04418 -0.04286 0.06567
Cl31 0.02498 -0.03213 0.04926
Cl32 0.01579 0.05154 -0.00117
Cl33 -0.18408 -0.07386 0.11682
Cl34 0.03344 -0.02160 -0.03631
Cl35 -0.05527 0.07059 0.02448
Cl36 -0.12130 0.03367 0.00064
Br1 -0.01670 0.02464 -0.04506
Br2 0.02196 -0.02657 -0.04180
Br3 -0.04669 0.03464 -0.04101
Br4 0.02884 -0.03028 0.04543
Br5 0.02087 -0.02532 -0.04053
Br6 0.06077 0.06206 0.04886
Br7 -0.33573 -0.00413 -0.00164
Br8 -0.02107 0.02265 0.04657

strain yy +1%
b1 3×2×2 -0.68857211 175.72137032 175.03279821
b2 3×2×2 0.52305855 219.32379895 219.84685751
b3 3×2×2 -0.08066216 190.16234886 190.08168669
stress 0.2373 0.7407 0.2916 0.0492 0.0033 0.0313
Na1 -0.00790 -0.00113 -0.00948
Na2 -0.00856 0.00087 -0.00573
Al1 -0.03899 0.02441 0.05216
Al2 0.06642 0.04902 -0.02642
Al3 0.03889 0.16170 -0.01958
Al4 -0.07937 0.04872 0.02431
Al5 0.06789 0.04557 -0.02735
Al6 0.04169 0.15850 -0.02085
Ti1 -0.12265 -0.19341 0.00766
Ti2 0.12423 0.19699 -0.00339
Ti3 0.08459 -0.01025 0.00637
Ti4 -0.12641 -0.19231 0.00013
Ti5 0.13080 0.18868 0.00999
Ti6 0.12553 -0.03099 0.00950
Cl1 0.01894 0.00056 0.00537
Cl2 -0.02558 0.06271 0.06637
Cl3 0.08792 0.28475 -0.00254
Cl4 -0.02926 -0.26898 0.00881
Cl5 -0.03029 0.00901 -0.01528
Cl6 -0.00055 0.02103 -0.04633
Cl7 -0.07762 -0.11595 -0.08035
Cl8 0.03540 0.07633 0.05411
Cl9 -0.09780 0.13045 0.05750
Cl10 0.02290 -0.00246 -0.00360
Cl11 -0.02283 0.00272 0.00125
Cl12 -0.05914 0.08040 -0.06696
Cl13 -0.08375 -0.28767 0.00053
Cl14 0.05958 0.05582 -0.04067
Cl15 0.03222 -0.05046 -0.07303
Cl16 -0.03011 0.06375 0.06984
Cl17 0.07454 -0.14480 -0.06760
Cl18 -0.02164 -0.13675 -0.00986
Cl19 0.01931 0.00185 0.00546
Cl20 0.03535 -0.05047 0.07453
Cl21 -0.02132 0.06129 0.06453
Cl22 0.08394 0.29253 0.00080
Cl23 -0.02836 -0.26883 0.01235
Cl24 -0.02644 0.01860 -0.01848
Cl25 0.02471 -0.04010 0.05276
Cl26 -0.00308 0.02190 -0.04109
Cl27 0.04401 0.10214 0.06177
Cl28 -0.11285 0.15782 0.04667
Cl29 -0.02220 0.00223 0.00197
Cl30 -0.04112 0.05653 -0.05735
Cl31 -0.03436 0.05304 -0.07376
Cl32 -0.08712 -0.28411 0.00078
Cl33 0.04385 0.03483 -0.03104
Cl34 -0.02771 0.06279 0.07049
Cl35 0.08555 -0.17136 -0.05305
Cl36 -0.02255 -0.13620 -0.01186
Br1 0.02802 -0.04256 0.06240
Br2 -0.03107 0.04386 0.05930
Br3 0.03317 -0.05450 0.05760
Br4 -0.03154 0.04467 -0.06078
Br5 -0.02852 0.04520 0.06038
Br6 -0.07717 -0.12667 -0.07404
Br7 0.01695 -0.00124 -0.00089
Br8 0.03152 -0.05006 -0.06432

strain yy -1%
b1 3×2×2 -0.67926286 175.72137032 175.04210746
b2 3×2×2 0.53192666 219.32379895 219.85572561
b3 3×2×2 -0.08011655 190.16234886 190.08223231
stress -0.2504 -0.7933 -0.3092 -0.0518 -0.0027 -0.0381
Na1 0.00545 0.00044 0.01150
Na2 0.00856 -0.00039 0.00697
Al1 0.04414 -0.03039 -0.05655
Al2 -0.07376 -0.05792 0.02297
Al3 -0.04527 -0.18720 0.02010
Al4 0.08824 -0.05551 -0.02882
Al5 -0.07608 -0.05845 0.02770
Al6 -0.04467 -0.18366 0.02251
Ti1 0.13383 0.21815 -0.00678
Ti2 -0.13467 -0.22066 0.00306
Ti3 -0.09001 0.01356 -0.00596
Ti4 0.13633 0.21768 0.00016
Ti5 -0.14117 -0.21232 -0.00937
Ti6 -0.13740 0.03417 -0.00927
Cl1 -0.01867 -0.00109 -0.00573
Cl2 0.02637 -0.06353 -0.06843
Cl3 -0.09677 -0.30936 0.00345
Cl4 0.03198 0.29535 -0.01121
Cl5 0.03148 -0.00848 0.01577
Cl6 -0.00008 -0.02054 0.04747
Cl7 0.07894 0.11682 0.08262
Cl8 -0.03651 -0.07569 -0.05450
Cl9 0.10098 -0.13205 -0.06004
Cl10 -0.02242 0.00217 0.00515
Cl11 0.02245 -0.00331 -0.00284
Cl12 0.06261 -0.08247 0.06942
Cl13 0.09326 0.31240 -0.00038
Cl14 -0.06163 -0.05543 0.04060
Cl15 -0.03278 0.05062 0.07489
Cl16 0.03119 -0.06454 -0.07027
Cl17 -0.07868 0.14863 0.07070
Cl18 0.02937 0.15148 0.01097
Cl19 -0.01725 -0.00073 -0.00605
Cl20 -0.03546 0.05110 -0.07633
Cl21 0.02178 -0.06162 -0.06650
Cl22 -0.09224 -0.31794 -0.00086
Cl23 0.03251 0.29547 -0.01349
Cl24 0.02743 -0.02065 0.02361
Cl25 -0.02545 0.03932 -0.05367
Cl26 0.00275 -0.02186 0.04342
Cl27 -0.04467 -0.10398 -0.06453
Cl28 0.12008 -0.16244 -0.04805
Cl29 0.02303 -0.00292 -0.00232
Cl30 0.04337 -0.05731 0.05973
Cl31 0.03384 -0.05445 0.07386
Cl32 0.09516 0.30884 -0.00117
Cl33 -0.04569 -0.03527 0.02980
Cl34 0.02945 -0.06312 -0.07261
Cl35 -0.09325 0.17898 0.05566
Cl36 0.02563 0.14781 0.01279
Br1 -0.02788 0.04361 -0.06491
Br2 0.03209 -0.04457 -0.06015
Br3 -0.03416 0.05231 -0.05849
Br4 0.03088 -0.04562 0.06142
Br5 0.03123 -0.04654 -0.06119
Br6 0.08164 0.13065 0.07721
Br7 -0.01601 0.00246 0.00223
Br8 -0.03336 0.04999 0.06477

strain zz +1%
b1 3×2×2 -0.68566322 175.72137032 175.03570710
b2 3×2×2 0.53016082 219.32379895 219.85395977
b3 3×2×2 -0.08028377 190.16234886 190.08206509
stress 0.2267 0.2895 0.7394 -0.0094 0.0283 -0.0910
Na1 -0.00498 0.00006 0.00666
Na2 -0.00335 -0.00214 0.01041
Al1 0.01625 -0.05675 -0.00133
Al2 0.09181 -0.13319 -0.06228
Al3 0.10354 -0.14957 0.00213
Al4 0.05401 -0.08309 0.04026
Al5 0.08926 -0.13695 -0.06531
Al6 0.10409 -0.14554 0.01715
Ti1 -0.11932 0.15779 -0.01396
Ti2 0.12234 -0.15145 -0.00334
Ti3 -0.03148 0.07504 -0.03085
Ti4 -0.13814 0.17744 0.00601
Ti5 0.12795 -0.16184 0.01746
Ti6 -0.08753 0.08114 -0.08491
Cl1 0.00570 -0.01043 0.00919
Cl2 -0.06528 0.09643 0.18805
Cl3 0.01224 0.02497 0.00448
Cl4 0.00838 -0.01190 0.00332
Cl5 -0.06734 0.02303 -0.08184
Cl6 -0.04519 0.07018 -0.21626
Cl7 -0.06172 -0.07878 -0.08382
Cl8 0.06462 0.06150 0.08936
Cl9 -0.04354 0.04414 0.04008
Cl10 0.02275 0.00307 0.00430
Cl11 -0.02121 -0.00404 -0.00047
Cl12 -0.07440 0.06952 -0.10055
Cl13 -0.01103 -0.02401 0.00276
Cl14 0.07163 0.04347 -0.05643
Cl15 0.07527 -0.10106 -0.20139
Cl16 -0.07505 0.09739 0.19200
Cl17 0.01953 -0.04909 -0.04832
Cl18 0.01486 -0.01733 -0.00202
Cl19 0.00898 -0.00954 0.00371
Cl20 0.07640 -0.09832 0.19640
Cl21 -0.06134 0.09990 0.19761
Cl22 0.01197 0.02673 0.00515
Cl23 0.00844 -0.01213 0.00266
Cl24 -0.06691 0.02613 -0.07578
Cl25 0.08166 -0.08011 0.18398
Cl26 -0.05084 0.06473 -0.20240
Cl27 0.05553 0.05649 0.06905
Cl28 -0.02766 0.03526 0.02702
Cl29 -0.02400 -0.00358 0.00371
Cl30 -0.08734 0.08192 -0.15447
Cl31 -0.07266 0.09947 -0.18504
Cl32 -0.01156 -0.02535 -0.00092
Cl33 0.08399 0.03734 -0.07289
Cl34 -0.07143 0.09915 0.19518
Cl35 0.00640 -0.03181 -0.02761
Cl36 0.01156 -0.01884 -0.00375
Br1 0.06377 -0.08745 0.18315
Br2 -0.06782 0.08559 0.16834
Br3 0.07232 -0.07524 0.12608
Br4 -0.07013 0.08640 -0.16508
Br5 -0.06559 0.08436 0.16742
Br6 -0.04437 -0.06304 -0.05957
Br7 0.01838 0.00396 0.00289
Br8 0.06762 -0.09005 -0.16535

strain zz -1%
b1 3×2×2 -0.68221203 175.72137032 175.03915829
b2 3×2×2 0.52483564 219.32379895 219.84863459
b3 3×2×2 -0.08053581 190.16234886 190.08181304
stress -0.2404 -0.3114 -0.7857 0.0130 -0.0310 0.0997
Na1 0.00227 -0.00038 -0.00557
Na2 0.00300 0.00315 -0.00964
Al1 -0.01538 0.05966 0.00295
Al2 -0.10109 0.14714 0.06069
Al3 -0.11416 0.16399 -0.00678
Al4 -0.05741 0.08980 -0.04518
Al5 -0.09943 0.14718 0.06737
Al6 -0.11105 0.15978 -0.02275
Ti1 0.12974 -0.17056 0.01672
Ti2 -0.13227 0.16522 0.00352
Ti3 0.03549 -0.07810 0.03497
Ti4 0.14897 -0.19217 -0.00732
Ti5 -0.13783 0.17637 -0.01656
Ti6 0.09286 -0.08713 0.09583
Cl1 -0.00524 0.01055 -0.00967
Cl2 0.06998 -0.10366 -0.19769
Cl3 -0.01209 -0.02561 -0.00436
Cl4 -0.01044 0.01113 -0.00492
Cl5 0.07242 -0.02517 0.08976
Cl6 0.04986 -0.07807 0.23206
Cl7 0.06182 0.07979 0.08353
Cl8 -0.06875 -0.06232 -0.09066
Cl9 0.04266 -0.04277 -0.04004
Cl10 -0.02247 -0.00393 -0.00376
Cl11 0.02114 0.00424 -0.00120
Cl12 0.07851 -0.07369 0.10280
Cl13 0.01168 0.02396 -0.00287
Cl14 -0.07444 -0.04417 0.05547
Cl15 -0.08089 0.10896 0.21308
Cl16 0.08096 -0.10422 -0.20051
Cl17 -0.01809 0.04755 0.04790
Cl18 -0.01319 0.01926 0.00279
Cl19 -0.00674 0.01133 -0.00378
Cl20 -0.08112 0.10628 -0.20700
Cl21 0.06582 -0.10731 -0.20854
Cl22 -0.01163 -0.02706 -0.00563
Cl23 -0.00902 0.01160 -0.00224
Cl24 0.07218 -0.03033 0.08723
Cl25 -0.08852 0.08615 -0.19506
Cl26 0.05610 -0.07225 0.21851
Cl27 -0.05751 -0.05782 -0.07055
Cl28 0.02832 -0.03437 -0.02607
Cl29 0.02531 0.00353 -0.00440
Cl30 0.09365 -0.08782 0.16183
Cl31 0.07651 -0.10808 0.19309
Cl32 0.01054 0.02576 0.00065
Cl33 -0.08799 -0.03935 0.07238
Cl34 0.07788 -0.10600 -0.20563
Cl35 -0.00612 0.03090 0.02723
Cl36 -0.01432 0.01771 0.00429
Br1 -0.06774 0.09539 -0.19516
Br2 0.07322 -0.09317 -0.17753
Br3 -0.07703 0.07768 -0.13051
Br4 0.07387 -0.09373 0.17327
Br5 0.07268 -0.09248 -0.17671
Br6 0.04602 0.06446 0.05907
Br7 -0.01774 -0.00320 -0.00188
Br8 -0.07370 0.09637 0.17318

strain yz +2%
b1 3×2×2 -0.68668865 175.72137032 175.03468167
b2 3×2×2 0.52775539 219.32379895 219.85155435
b3 3×2×2 -0.07601973 190.16234886 190.08632913
stress 0.0104 0.0877 -0.0432 0.5795 -0.1842 0.0144
Na1 -0.01025 -0.01868 -0.00673
Na2 -0.00958 -0.00568 -0.01228
Al1 -0.31806 0.10248 -0.12154
Al2 0.07121 -0.02240 -0.29162
Al3 0.01300 -0.03919 -0.34103
Al4 -0.28242 0.05974 -0.17514
Al5 0.05932 -0.03631 -0.29754
Al6 0.02077 -0.04174 -0.32414
Ti1 -0.00325 -0.00091 0.34244
Ti2 -0.01140 0.00819 -0.32526
Ti3 0.41378 -0.00213 0.18711
Ti4 0.00602 -0.01675 0.37793
Ti5 -0.01432 0.03403 -0.34841
Ti6 0.35262 0.00405 0.20839
Cl1 0.00878 0.00937 -0.02590
Cl2 -0.08141 0.14426 0.20586
Cl3 0.00341 -0.00002 0.02138
Cl4 0.01291 0.01230 -0.02153
Cl5 0.08785 -0.03274 0.05703
Cl6 0.05666 -0.10808 0.16739
Cl7 -0.12585 -0.13914 -0.15023
Cl8 0.09088 0.11440 0.12789
Cl9 -0.09291 0.09987 0.05930
Cl10 -0.00073 -0.00720 0.00647
Cl11 -0.00229 0.00528 -0.01091
Cl12 0.12535 -0.14349 0.15692
Cl13 0.00013 -0.00120 -0.01801
Cl14 -0.11146 -0.06442 0.07423
Cl15 0.06812 -0.11520 -0.18697
Cl16 -0.10647 0.13028 0.20766
Cl17 0.06638 -0.14048 -0.10478
Cl18 -0.00519 -0.02361 -0.04131
Cl19 0.01253 0.01124 -0.02396
Cl20 -0.08045 0.13233 -0.20067
Cl21 -0.07561 0.14357 0.21337
Cl22 0.00522 0.00744 0.02164
Cl23 0.01155 0.02100 -0.02264
Cl24 0.08274 -0.04876 0.06560
Cl25 -0.08548 0.09196 -0.17110
Cl26 0.06168 -0.09737 0.16390
Cl27 0.09344 0.12829 0.12026
Cl28 -0.07152 0.08486 0.04138
Cl29 -0.00088 0.00424 -0.00935
Cl30 0.10953 -0.12567 0.18173
Cl31 0.07871 -0.12714 0.20196
Cl32 -0.00275 -0.00268 -0.01594
Cl33 -0.09768 -0.04437 0.06457
Cl34 -0.10139 0.13761 0.21191
Cl35 0.04382 -0.11542 -0.07345
Cl36 -0.00974 -0.03032 -0.04189
Br1 -0.06771 0.11341 -0.18202
Br2 -0.06319 0.09417 0.15857
Br3 -0.09426 0.10733 -0.14923
Br4 0.07525 -0.10613 0.17722
Br5 -0.06126 0.09381 0.15417
Br6 -0.10952 -0.13147 -0.12131
Br7 -0.00246 -0.00326 0.00776
Br8 0.06783 -0.10356 -0.16909

strain yz -2%
b1 3×2×2 -0.68119721 175.72137032 175.04017311
b2 3×2×2 0.52715797 219.32379895 219.85095692
b3 3×2×2 -0.08478077 190.16234886 190.07756808
stress -0.0261 -0.1142 0.0015 -0.5802 0.1818 -0.0061
Na1 0.00753 0.01838 0.00930
Na2 0.00954 0.00685 0.01358
Al1 0.31825 -0.10041 0.12006
Al2 -0.08337 0.03563 0.29478
Al3 -0.02691 0.05423 0.34664
Al4 0.28234 -0.05059 0.17112
Al5 -0.07194 0.04618 0.30512
Al6 -0.03134 0.05681 0.32936
Ti1 0.01467 -0.01466 -0.34148
Ti2 -0.00016 0.00885 0.32425
Ti3 -0.41601 -0.00686 -0.18382
Ti4 0.00517 0.00071 -0.37842
Ti5 0.00287 -0.01617 0.34671
Ti6 -0.35583 -0.01468 -0.20339
Cl1 -0.00784 -0.00917 0.02544
Cl2 0.09002 -0.15398 -0.22107
Cl3 -0.00169 0.00118 -0.02042
Cl4 -0.01592 -0.01375 0.01814
Cl5 -0.08067 0.03225 -0.05256
Cl6 -0.05254 0.10314 -0.15596
Cl7 0.13397 0.14982 0.15854
Cl8 -0.09848 -0.11851 -0.13506
Cl9 0.09706 -0.10339 -0.06146
Cl10 0.00123 0.00638 -0.00514
Cl11 0.00193 -0.00488 0.00964
Cl12 -0.11493 0.13426 -0.14708
Cl13 -0.00099 -0.00054 0.01839
Cl14 0.10528 0.06220 -0.07141
Cl15 -0.07452 0.12281 0.20174
Cl16 0.11523 -0.13944 -0.22108
Cl17 -0.06991 0.14691 0.10758
Cl18 0.00747 0.02715 0.04088
Cl19 -0.00970 -0.00972 0.02327
Cl20 0.07398 -0.12523 0.18689
Cl21 0.08349 -0.15235 -0.22985
Cl22 -0.00336 -0.00576 -0.02143
Cl23 -0.01304 -0.02218 0.02104
Cl24 -0.07615 0.04407 -0.05568
Cl25 0.07886 -0.08832 0.15903
Cl26 -0.05662 0.09248 -0.15233
Cl27 -0.10066 -0.13594 -0.12800
Cl28 0.07481 -0.08652 -0.03964
Cl29 0.00185 -0.00428 0.00902
Cl30 -0.10008 0.11878 -0.16877
Cl31 -0.07263 0.11761 -0.18842
Cl32 0.00022 0.00112 0.01585
Cl33 0.09245 0.04307 -0.06358
Cl34 0.11079 -0.14619 -0.22763
Cl35 -0.04569 0.11837 0.07259
Cl36 0.00772 0.03115 0.04095
Br1 0.06226 -0.10625 0.16835
Br2 0.06968 -0.10183 -0.17185
Br3 0.08691 -0.10310 0.13824
Br4 -0.06965 0.09818 -0.16491
Br5 0.06920 -0.10166 -0.16735
Br6 0.11839 0.14273 0.12650
Br7 0.00326 0.00361 -0.00679
Br8 -0.07570 0.11140 0.18165

strain xz +2%
b1 3×2×2 -0.68465598 175.72137032 175.03671435
b2 3×2×2 0.52494990 219.32379895 219.84874886
b3 3×2×2 -0.08395977 190.16234886 190.07838908
stress -0.0402 -0.0032 0.0457 -0.1819 0.4415 0.0233
Na1 -0.00566 -0.01829 0.00584
Na2 0.00092 -0.01960 0.01150
Al1 0.01477 -0.27160 0.00148
Al2 -0.03220 0.08108 0.19717
Al3 0.00546 0.03729 0.22776
Al4 -0.00711 -0.23896 0.08021
Al5 -0.00433 0.06446 0.19665
Al6 -0.01397 0.04801 0.22185
Ti1 0.01501 -0.00717 -0.24549
Ti2 0.01178 -0.00451 0.24934
Ti3 0.10931 0.40376 -0.09424
Ti4 -0.02496 -0.00035 -0.28171
Ti5 0.00632 -0.00902 0.25221
Ti6 0.15438 0.33312 -0.20003
Cl1 -0.00166 0.01361 0.01417
Cl2 0.06922 -0.09725 -0.14828
Cl3 0.00230 -0.00412 0.01665
Cl4 0.00351 0.00882 0.01412
Cl5 0.02058 0.06976 -0.13514
Cl6 -0.05843 0.05254 -0.10371
Cl7 -0.09818 -0.11795 -0.10115
Cl8 0.12271 0.08462 0.13855
Cl9 0.08612 -0.09594 -0.06078
Cl10 -0.01009 -0.00051 0.02032
Cl11 -0.01556 0.00110 -0.02394
Cl12 -0.13416 0.09580 -0.13721
Cl13 0.00030 0.00256 -0.01231
Cl14 -0.17813 -0.11429 0.14143
Cl15 -0.07708 0.07274 0.14518
Cl16 0.10676 -0.10568 -0.16153
Cl17 -0.08379 0.06626 0.05065
Cl18 -0.01016 -0.01049 0.03125
Cl19 -0.01743 0.01804 0.01655
Cl20 0.09063 -0.07660 0.14453
Cl21 0.06061 -0.09017 -0.14046
Cl22 0.00749 -0.00102 0.01548
Cl23 0.01069 0.00401 0.01453
Cl24 0.03877 0.06268 -0.13418
Cl25 0.07249 -0.06555 0.14434
Cl26 -0.06400 0.05655 -0.11861
Cl27 0.10490 0.08750 0.11633
Cl28 0.05375 -0.06689 -0.03087
Cl29 0.00786 0.00293 -0.02574
Cl30 -0.13170 0.08294 -0.16054
Cl31 -0.07472 0.07550 -0.13867
Cl32 0.00087 -0.00199 -0.01004
Cl33 -0.21353 -0.09789 0.16578
Cl34 0.09212 -0.09986 -0.15612
Cl35 -0.05834 0.04287 0.02086
Cl36 -0.00620 -0.01653 0.02955
Br1 0.07450 -0.06460 0.12204
Br2 0.07052 -0.06734 -0.13013
Br3 0.06908 -0.07874 0.12702
Br4 -0.07083 0.07017 -0.13260
Br5 0.07057 -0.06597 -0.12543
Br6 -0.07898 -0.10366 -0.07464
Br7 -0.00197 0.00056 0.01926
Br8 -0.08108 0.07326 0.13100

strain xz -2%
b1 3×2×2 -0.68307052 175.72137032 175.03829981
b2 3×2×2 0.53005801 219.32379895 219.85385696
b3 3×2×2 -0.07683476 190.16234886 190.08551409
stress 0.0232 -0.0154 -0.0729 0.1840 -0.4418 -0.0194
Na1 0.00156 0.01796 -0.00559
Na2 -0.00317 0.02056 -0.01132
Al1 -0.01552 0.27920 0.00366
Al2 0.02626 -0.06825 -0.19421
Al3 -0.00712 -0.03055 -0.22811
Al4 0.00141 0.24942 -0.08068
Al5 -0.00147 -0.05572 -0.19185
Al6 0.01532 -0.04091 -0.21908
Ti1 -0.00830 0.00046 0.24706
Ti2 -0.01928 0.01450 -0.25178
Ti3 -0.09957 -0.39996 0.09229
Ti4 0.03080 -0.00787 0.28310
Ti5 -0.01216 0.01821 -0.25303
Ti6 -0.14097 -0.33128 0.19574
Cl1 0.00352 -0.01198 -0.01585
Cl2 -0.06744 0.09163 0.14256
Cl3 -0.00205 0.00354 -0.01595
Cl4 -0.00645 -0.01168 -0.01733
Cl5 -0.01110 -0.06838 0.13321
Cl6 0.05927 -0.05564 0.10748
Cl7 0.10138 0.12354 0.10722
Cl8 -0.13258 -0.09025 -0.14931
Cl9 -0.08265 0.09257 0.05996
Cl10 0.01169 0.00088 -0.01926
Cl11 0.01304 -0.00208 0.02267
Cl12 0.14264 -0.10541 0.14608
Cl13 0.00045 -0.00278 0.01222
Cl14 0.16256 0.10634 -0.13457
Cl15 0.07512 -0.06826 -0.13829
Cl16 -0.10373 0.09912 0.15381
Cl17 0.08281 -0.06426 -0.04778
Cl18 0.00928 0.01243 -0.03159
Cl19 0.02084 -0.01458 -0.01885
Cl20 -0.09204 0.08255 -0.15215
Cl21 -0.05931 0.08577 0.13506
Cl22 -0.00685 0.00088 -0.01569
Cl23 -0.01215 -0.00651 -0.01616
Cl24 -0.02746 -0.06330 0.13507
Cl25 -0.07577 0.06869 -0.15209
Cl26 0.06524 -0.06049 0.12512
Cl27 -0.11070 -0.09381 -0.12563
Cl28 -0.05099 0.06550 0.03326
Cl29 -0.00853 -0.00413 0.02563
Cl30 0.13884 -0.09125 0.17370
Cl31 0.07661 -0.08219 0.14468
Cl32 -0.00254 0.00248 0.00944
Cl33 0.19441 0.08847 -0.15576
Cl34 -0.08859 0.09393 0.14788
Cl35 0.05752 -0.04112 -0.02067
Cl36 0.00081 0.01553 -0.03085
Br1 -0.07493 0.06978 -0.12928
Br2 -0.06711 0.06193 0.12348
Br3 -0.07350 0.08186 -0.13276
Br4 0.07360 -0.07698 0.14024
Br5 -0.06574 0.06049 0.11938
Br6 0.08333 0.10915 0.07860
Br7 0.00364 0.00120 -0.01794
Br8 0.07787 -0.06894 -0.12516

strain xy +2%
b1 3×2×2 -0.68311523 175.72137032 175.03825509
b2 3×2×2 0.52139000 219.32379895 219.84518895
b3 3×2×2 -0.08267943 190.16234886 190.07966943
stress -0.0044 0.0565 -0.1997 0.0078 0.0224 0.4564
Na1 -0.00978 -0.01017 -0.02611
Na2 -0.00677 -0.01483 -0.02445
Al1 -0.01564 -0.08023 -0.29745
Al2 0.06402 0.12781 0.06745
Al3 -0.07074 0.13277 0.00433
Al4 0.01297 -0.16618 -0.25528
Al5 0.07077 0.12957 0.06060
Al6 -0.07195 0.13697 0.01540
Ti1 0.02810 -0.24299 -0.00164
Ti2 -0.04280 0.24986 -0.01306
Ti3 -0.17906 0.15527 0.42059
Ti4 0.04008 -0.24423 0.01009
Ti5 -0.02631 0.25606 -0.01855
Ti6 -0.18563 0.25899 0.34049
Cl1 -0.08291 0.03811 0.01443
Cl2 0.05146 -0.06502 -0.08898
Cl3 0.07567 0.16487 0.00044
Cl4 -0.01947 -0.07923 0.01743
Cl5 -0.03559 -0.06592 0.06866
Cl6 0.01445 -0.01199 0.07004
Cl7 -0.10341 -0.13515 -0.12337
Cl8 0.10628 0.07536 0.09492
Cl9 0.17950 -0.18050 -0.10057
Cl10 0.02774 0.02085 0.00250
Cl11 -0.02388 -0.01933 0.00060
Cl12 0.13108 -0.12946 0.11011
Cl13 -0.07276 -0.16205 0.00269
Cl14 0.15376 0.09992 -0.10874
Cl15 -0.04017 0.05023 0.06887
Cl16 0.05477 -0.05750 -0.10658
Cl17 -0.13560 0.16337 0.06668
Cl18 -0.05188 -0.05306 -0.00262
Cl19 -0.08206 0.03858 0.01681
Cl20 -0.04919 0.06178 -0.08574
Cl21 0.04665 -0.05388 -0.08032
Cl22 0.07160 0.15831 0.00120
Cl23 -0.02208 -0.07923 0.01530
Cl24 -0.02388 -0.06014 0.06757
Cl25 -0.03597 0.04256 -0.06980
Cl26 0.02036 -0.01723 0.07696
Cl27 0.11587 0.08963 0.09430
Cl28 0.19501 -0.22210 -0.07488
Cl29 -0.02252 -0.02080 0.00264
Cl30 0.08592 -0.09245 0.09317
Cl31 0.05047 -0.06080 0.08198
Cl32 -0.08097 -0.16724 -0.00032
Cl33 0.13081 0.06952 -0.09248
Cl34 0.05539 -0.05516 -0.10240
Cl35 -0.15136 0.19353 0.03899
Cl36 -0.05145 -0.05199 -0.00602
Br1 -0.03878 0.04974 -0.07025
Br2 0.04385 -0.05360 -0.06568
Br3 -0.06299 0.06478 -0.08767
Br4 0.05018 -0.05486 0.07668
Br5 0.04244 -0.05073 -0.06418
Br6 -0.09997 -0.13984 -0.10416
Br7 0.01135 0.01541 0.00127
Br8 -0.03494 0.05407 0.06818

strain xy -2%
b1 3×2×2 -0.68452734 175.72137032 175.03684298
b2 3×2×2 0.53343566 219.32379895 219.85723461
b3 3×2×2 -0.07807227 190.16234886 190.08427659
stress -0.0155 -0.0818 0.1813 -0.0126 -0.0203 -0.4595
Na1 0.00672 0.00976 0.02953
Na2 0.00631 0.01554 0.02620
Al1 0.01978 0.07184 0.29241
Al2 -0.06840 -0.13144 -0.06824
Al3 0.07102 -0.13145 -0.00429
Al4 -0.00229 0.15621 0.25292
Al5 -0.07589 -0.13732 -0.05844
Al6 0.07537 -0.13523 -0.01355
Ti1 -0.02177 0.24960 0.00272
Ti2 0.03780 -0.25499 0.01237
Ti3 0.17283 -0.14152 -0.42360
Ti4 -0.03524 0.24921 -0.00923
Ti5 0.02195 -0.26186 0.01922
Ti6 0.16910 -0.24603 -0.34317
Cl1 0.07930 -0.04035 -0.01514
Cl2 -0.05104 0.06377 0.08635
Cl3 -0.07685 -0.17419 0.00031
Cl4 0.01911 0.07975 -0.02050
Cl5 0.04204 0.07024 -0.07040
Cl6 -0.01667 0.01516 -0.06857
Cl7 0.10785 0.14241 0.13079
Cl8 -0.11144 -0.08010 -0.10073
Cl9 -0.16677 0.16649 0.09206
Cl10 -0.02590 -0.02195 -0.00119
Cl11 0.02173 0.01982 -0.00217
Cl12 -0.12421 0.12108 -0.10171
Cl13 0.07457 0.17050 -0.00259
Cl14 -0.16563 -0.10425 0.11575
Cl15 0.03984 -0.04954 -0.06602
Cl16 -0.05329 0.05690 0.10359
Cl17 0.12861 -0.15189 -0.06136
Cl18 0.05730 0.06095 0.00373
Cl19 0.08036 -0.03917 -0.01759
Cl20 0.04890 -0.06035 0.08246
Cl21 -0.04674 0.05333 0.07787
Cl22 -0.07228 -0.16589 -0.00112
Cl23 0.02305 0.08010 -0.01665
Cl24 0.02923 0.06110 -0.06510
Cl25 0.03437 -0.04223 0.06717
Cl26 -0.02238 0.01987 -0.07404
Cl27 -0.12052 -0.09761 -0.10200
Cl28 -0.17889 0.20398 0.06965
Cl29 0.02154 0.02135 -0.00293
Cl30 -0.08141 0.08863 -0.08661
Cl31 -0.05119 0.05895 -0.08078
Cl32 0.08139 0.17654 -0.00004
Cl33 -0.13947 -0.07193 0.09644
Cl34 -0.05346 0.05473 0.09860
Cl35 0.14163 -0.17794 -0.03547
Cl36 0.05224 0.05651 0.00687
Br1 0.03898 -0.04825 0.06640
Br2 -0.04315 0.05195 0.06316
Br3 0.06178 -0.06425 0.08378
Br4 -0.05052 0.05323 -0.07435
Br5 -0.04048 0.04866 0.06190
Br6 0.10716 0.15013 0.11129
Br7 -0.00876 -0.01468 0.00000
Br8 0.03284 -0.05385 -0.06594
```

A change of one cycle is a polarisation of one electron's charge times that vector over the volume. For the strain yy the phases change by -0.00931, -0.00887, -0.00055 over 2%. Multiplying by the unstrained vectors, dividing by 1742.58 Å³ and by the strain, and taking 1 e/Å² as 16.022 C/m² gives -0.037, -0.052, -0.004 C/m² along x, y and z. Here and below a 3×6 matrix has the polarisation along x, y and z as rows and the strains xx, yy, zz, yz, xz and xy as columns. With the atoms held, and averaged over the symmetry, the piezoelectric tensor e in C/m² is:

```
 0.051  -0.037  -0.016  -0.014  -0.001   0.006
 0.017  -0.052   0.032  -0.001  -0.013  -0.034
-0.004  -0.004   0.002   0.029  -0.024  -0.015
```

Real atoms don't stay put. The strain's forces on them, Λ, shift them by Φ⁻¹Λ, where Φ is the force constants, and the Born charges turn those shifts into a polarisation. The shifts, in Å for a strain of 1, are the following for one atom of each site, along x, y and z:

| Site | xx | yy | zz | yz | xz | xy |
| --- | --- | --- | --- | --- | --- | --- |
| Na1 | 2.23 0.18 -3.90 | -0.54 -1.11 -2.29 | -0.21 -0.23 -0.18 | -0.05 -1.03 -1.29 | -0.59 -0.26 0.86 | -0.38 -1.29 -0.13 |
| Na2 | 2.44 -0.37 -1.61 | -0.81 -0.09 -2.31 | 0.03 -0.45 0.16 | -0.14 -0.85 -1.12 | 0.22 0.11 0.28 | -0.14 -1.24 -1.30 |
| Al1 | -1.20 3.12 1.46 | -0.71 0.96 -0.24 | 0.10 -0.75 -1.95 | -0.33 -0.07 0.52 | -0.89 -0.45 -0.22 | 0.98 -1.69 -0.88 |
| Al2 | 1.30 -0.21 0.83 | 0.21 0.17 0.12 | -0.18 -0.13 0.43 | 0.28 0.07 -0.45 | 1.13 0.17 -0.25 | -0.13 0.47 0.05 |
| Al3 | 0.40 -0.51 0.35 | 0.62 -1.81 0.40 | 0.22 -0.49 0.89 | 0.48 -0.04 -0.72 | 0.52 0.27 0.23 | -0.98 -0.46 0.32 |
| Al4 | -0.22 -0.28 0.35 | -1.03 2.98 0.34 | 0.39 -0.59 -2.10 | -0.47 -0.18 0.68 | -0.65 -0.37 -0.33 | 0.60 -0.28 -0.31 |
| Al5 | 1.83 0.03 0.54 | 0.17 0.16 0.58 | -0.09 -0.49 0.55 | 0.47 0.06 -0.85 | 0.52 0.45 0.26 | -0.46 0.52 0.26 |
| Al6 | 0.48 -1.10 0.05 | 0.27 -1.84 0.83 | 0.15 -0.22 -0.39 | 0.19 -0.09 -0.23 | 0.70 0.18 0.00 | -0.76 -0.51 0.31 |
| Ti1 | -1.07 -0.11 0.67 | 0.05 0.66 0.00 | -0.19 0.44 0.60 | -0.27 0.55 0.50 | 0.26 -0.54 0.49 | -0.02 0.60 -0.50 |
| Ti2 | -0.35 0.53 -0.11 | 0.42 -0.51 -0.30 | -0.38 0.08 0.43 | 0.27 0.04 -0.07 | 0.54 -0.07 -0.47 | -0.14 0.44 0.23 |
| Ti3 | 0.02 -2.22 -1.61 | 0.28 0.37 -0.29 | 0.01 0.74 -0.65 | 0.24 -0.70 0.55 | -1.43 0.62 0.17 | 0.06 0.72 0.39 |
| Ti4 | -1.04 -0.32 -0.13 | -0.02 0.49 0.32 | -0.20 0.51 1.62 | -0.25 0.56 -0.18 | 0.40 -0.48 0.09 | -0.29 0.83 0.31 |
| Ti5 | -0.23 0.63 0.06 | -0.21 -0.31 -0.26 | -0.33 0.13 0.02 | 0.17 0.30 0.07 | 0.43 0.02 -0.40 | -0.38 -0.02 0.16 |
| Ti6 | -1.19 0.60 -0.64 | 0.63 -0.74 -0.43 | 0.58 0.87 -0.59 | -0.20 -0.34 0.62 | -1.25 0.58 0.10 | 1.15 0.27 -0.04 |
| Cl1 | 3.53 1.31 0.29 | 0.28 0.63 -0.46 | -0.26 -0.48 0.61 | 0.30 0.23 -1.07 | 1.06 0.14 -0.28 | -0.37 0.68 0.26 |
| Cl2 | -0.08 -0.27 -0.46 | 0.75 -1.26 1.26 | 0.03 -0.01 1.08 | 0.34 0.71 0.34 | 1.54 0.25 -0.37 | 0.02 -0.86 0.39 |
| Cl3 | -0.21 -0.19 1.31 | 0.04 2.64 -0.69 | -0.08 0.40 0.81 | 0.12 0.41 2.07 | 0.70 -0.68 1.78 | 0.76 1.00 -0.62 |
| Cl4 | -0.39 -0.36 1.40 | -0.55 -3.67 0.26 | 0.52 -0.50 0.78 | 0.46 -0.02 -1.08 | 0.91 0.24 0.75 | -1.37 -0.73 0.31 |
| Cl5 | -0.72 0.07 1.30 | -0.29 0.28 0.39 | -0.23 -0.61 -1.16 | 0.35 -1.08 -0.48 | -0.31 0.61 -0.07 | -0.18 -0.18 0.12 |
| Cl6 | 1.59 -1.66 -0.67 | 0.59 -1.27 0.63 | -0.06 -0.31 -2.17 | 0.18 -1.12 0.12 | -0.66 -0.05 -0.25 | -0.51 -0.48 0.46 |
| Cl7 | -3.87 0.61 -2.21 | -0.48 -0.52 -0.09 | -0.02 0.35 -1.37 | -0.57 0.57 -1.44 | -0.19 -0.84 -0.36 | -0.79 0.13 0.61 |
| Cl8 | 1.92 0.54 1.55 | 0.44 1.53 -0.98 | -0.49 -0.16 -0.57 | 0.27 -0.67 1.43 | 0.34 0.15 -0.57 | 1.25 -0.40 -1.16 |
| Cl9 | 1.31 -1.58 1.72 | 0.52 1.54 0.59 | -0.44 -0.26 1.05 | 0.28 -0.83 2.17 | -2.42 0.29 -2.21 | 1.24 0.78 -0.17 |
| Cl10 | 1.80 0.15 -0.13 | 0.39 -0.27 -0.43 | -0.41 0.40 1.32 | 0.29 -0.31 0.13 | 0.55 -0.41 1.11 | -0.07 0.92 0.00 |
| Cl11 | -3.16 0.11 -0.19 | 0.08 0.30 0.19 | -0.16 0.23 0.15 | -0.26 0.92 -0.23 | 0.18 0.03 0.38 | -0.06 0.02 -0.84 |
| Cl12 | -3.83 6.18 5.59 | -1.17 2.48 0.51 | 0.26 -1.53 -4.02 | -0.63 0.53 2.48 | -1.52 -0.66 -0.94 | 2.76 -3.34 -2.91 |
| Cl13 | -1.00 0.56 -0.30 | 0.20 -2.44 -0.70 | -0.23 0.05 0.70 | -0.16 0.18 -1.42 | 0.15 0.05 -1.03 | -0.84 0.02 0.15 |
| Cl14 | 1.39 -2.17 -1.78 | 0.14 1.63 -0.17 | 0.07 1.69 -0.72 | -0.31 0.11 1.40 | -1.02 0.08 1.84 | 0.68 0.54 -0.19 |
| Cl15 | 0.07 -0.32 0.09 | -0.22 -0.27 0.14 | 0.23 0.27 0.13 | 0.18 -0.39 -0.45 | -0.60 -0.06 0.15 | -1.00 0.99 0.32 |
| Cl16 | 0.31 -0.96 1.17 | 0.44 0.86 0.41 | -0.21 -0.02 1.96 | 0.32 0.74 0.16 | 2.17 -0.08 -0.38 | -0.20 0.19 -0.30 |
| Cl17 | -1.75 4.09 -2.74 | -1.62 -0.93 -0.83 | 0.51 -0.94 -1.67 | -0.42 0.30 -1.87 | -1.77 -0.86 0.53 | -0.43 -2.55 0.91 |
| Cl18 | 2.56 -0.58 0.75 | 0.63 -2.05 0.88 | 0.16 -0.53 0.46 | 0.48 -0.09 -1.30 | 0.44 0.42 0.32 | -1.00 0.02 0.40 |
| Cl19 | 3.95 1.22 -0.75 | 0.33 1.22 0.71 | -0.14 -0.54 0.18 | 0.49 0.10 -0.98 | 0.41 0.45 0.49 | -0.69 0.68 0.86 |
| Cl20 | -1.57 -0.60 0.29 | 0.46 0.12 0.42 | -0.72 0.13 3.30 | -0.86 1.51 -0.35 | 1.10 -1.49 -0.04 | -0.18 1.32 0.10 |
| Cl21 | -0.13 0.35 -0.21 | 0.57 -0.81 0.34 | 0.30 -0.41 2.53 | 0.56 0.59 -0.07 | 1.23 0.36 -0.18 | -0.26 -0.58 0.29 |
| Cl22 | -0.13 -0.43 0.45 | -0.19 2.54 0.10 | -0.01 0.44 2.23 | -0.14 0.53 0.60 | 1.13 -0.70 1.04 | 0.30 1.26 0.07 |
| Cl23 | -0.65 -0.88 0.71 | -0.75 -3.73 0.36 | 0.55 -0.25 -0.07 | 0.21 -0.07 -0.78 | 0.80 0.20 0.60 | -1.00 -0.78 0.36 |
| Cl24 | -0.93 -0.48 1.23 | -0.37 0.67 0.11 | -0.19 0.45 -1.06 | 0.07 -1.15 -0.06 | 0.10 0.15 -0.57 | 0.04 0.32 0.26 |
| Cl25 | 0.59 -0.14 -1.38 | 1.08 -2.56 -1.10 | 1.47 0.69 0.70 | -0.33 -1.43 -0.74 | -0.91 1.35 1.12 | 0.50 0.31 -0.08 |
| Cl26 | 0.96 -1.51 -0.47 | 1.35 -1.56 -0.07 | -0.15 -0.33 -0.68 | 0.48 -0.86 -0.29 | -0.90 -0.03 -0.05 | -0.40 -0.25 0.50 |
| Cl27 | 1.21 -0.11 -0.14 | -0.07 2.73 0.76 | 0.26 -0.12 -1.24 | 0.10 -0.60 1.72 | 0.13 0.14 -0.39 | 1.99 -0.40 -0.40 |
| Cl28 | -1.80 0.91 0.22 | 0.17 0.10 0.56 | 1.27 1.03 0.95 | -0.61 -0.74 2.22 | -2.12 -0.08 -1.36 | 2.75 0.33 -0.12 |
| Cl29 | -3.18 0.18 -1.24 | 0.00 0.26 0.76 | -0.20 0.69 1.14 | -0.26 0.61 -0.61 | 0.39 0.28 -0.57 | -0.33 0.07 0.93 |
| Cl30 | -1.10 -0.10 0.41 | -1.69 5.64 1.90 | 1.38 -1.20 -4.64 | -0.98 0.51 2.42 | -1.61 -0.82 -0.94 | 1.66 -0.39 -0.44 |
| Cl31 | -1.09 1.48 0.68 | -0.42 0.67 -0.19 | -0.25 0.31 -1.58 | 0.69 0.10 0.75 | 0.26 0.42 -0.84 | 0.35 -0.21 0.17 |
| Cl32 | -0.54 0.53 -0.44 | -0.50 -2.20 0.04 | -0.14 0.09 -0.14 | -0.13 0.39 -1.20 | 0.42 0.02 -0.62 | -1.86 -0.20 0.37 |
| Cl33 | 0.10 0.32 -1.21 | 0.34 1.00 -0.11 | 0.35 0.50 -2.23 | -0.49 0.76 1.62 | -1.67 0.96 1.37 | 1.75 -0.03 -0.39 |
| Cl34 | 0.93 -0.75 0.94 | -0.23 0.74 0.65 | -0.13 -0.13 1.94 | 0.26 0.71 -0.34 | 1.24 0.17 0.01 | -0.37 0.59 -0.21 |
| Cl35 | 0.25 -0.58 -0.02 | -1.46 1.65 -1.73 | 0.02 -1.34 -0.74 | -0.43 0.11 -1.82 | -0.85 -0.29 0.10 | -1.60 -0.68 -0.29 |
| Cl36 | 2.60 -1.04 1.18 | 0.32 -1.91 0.56 | 0.04 -0.09 -0.64 | 0.23 -0.10 -0.73 | 0.75 0.18 0.07 | -0.75 0.06 -0.22 |
| Br1 | -1.39 -0.61 0.82 | 0.30 0.66 0.43 | -0.44 0.57 2.53 | -1.22 0.63 -0.07 | 1.43 -1.99 -0.07 | -0.79 1.25 -0.25 |
| Br2 | -0.85 0.17 0.20 | 0.39 -0.25 0.10 | -1.41 0.59 1.46 | 0.16 0.22 0.82 | 0.55 -0.11 -1.27 | 0.69 -0.02 0.42 |
| Br3 | 2.24 -6.47 -5.12 | 0.53 -1.62 -1.01 | 0.82 0.35 0.24 | 0.12 -1.97 -1.33 | -2.02 1.85 2.28 | -0.71 1.55 0.76 |
| Br4 | -1.15 1.26 0.35 | 0.06 0.63 0.01 | -0.18 -0.03 -1.52 | 0.86 0.16 0.79 | 0.83 0.51 -1.10 | -0.09 0.20 0.59 |
| Br5 | -0.13 0.24 0.68 | -0.07 0.14 0.08 | -0.99 0.36 1.47 | -0.18 0.59 0.76 | 0.66 -0.05 -1.08 | 0.53 0.09 0.04 |
| Br6 | -3.12 1.00 -0.27 | 0.66 -1.74 -1.08 | -0.55 0.68 -0.33 | -0.54 0.40 -1.53 | -0.29 -0.57 -0.45 | -0.19 0.10 0.01 |
| Br7 | 1.99 0.23 -0.55 | -0.27 -0.37 -0.15 | -0.39 0.47 0.52 | 0.18 0.17 0.50 | 0.43 -0.15 1.04 | -0.33 -0.28 0.09 |
| Br8 | 0.04 0.30 0.64 | -0.03 -0.63 0.17 | 0.33 -0.35 -0.53 | 0.13 0.35 -0.28 | -0.97 0.41 0.18 | 0.02 0.57 0.01 |

They add this to e, in C/m²:

```
-0.032   0.041   0.014   0.011   0.002  -0.017
-0.030   0.040  -0.020  -0.012   0.016   0.041
-0.057  -0.040  -0.004  -0.050   0.039   0.004
```

So the whole tensor is:

```
 0.019   0.003  -0.002  -0.003   0.001  -0.012
-0.013  -0.013   0.012  -0.013   0.003   0.006
-0.061  -0.043  -0.002  -0.021   0.015  -0.011
```

Its largest entry has a size of 0.06 ± 0.01 C/m². Worked out again, it changes by 0.001 with the Born charges raised by the program's estimate of their error.

The same shifts lower the elastic constants by ΛᵀΦ⁻¹Λ/V, from a mean of 77.4 GPa for C₁₁, C₂₂ and C₃₃ with the atoms held to 13.9. At zero field, in GPa, they are:

```
14.3   4.5   4.8  -0.1   0.1   2.0
 4.5  13.8   5.6   0.2   0.1   0.1
 4.8   5.6  13.6  -1.0   0.4  -0.6
-0.1   0.2  -1.0   5.0  -0.3  -0.3
 0.1   0.1   0.4  -0.3   3.8   0.1
 2.0   0.1  -0.6  -0.3   0.1   5.3
```

The response to a stress is d = e C⁻¹, in pC/N:

```
 2.10   0.05  -1.13  -0.93   0.37  -3.16
-1.42  -1.17   1.76  -2.18   0.56   1.81
-4.04  -2.58   1.92  -3.57   3.76  -0.62
```

Over all directions, the largest longitudinal coefficient, the charge on two faces for a force across them, is 4.4 ± 0.2 pC/N, along (0.77, -0.53, -0.34). Worked out again, it changes by 0.12 with every frequency raised by 0.07%, as the tests moved the first frozen mode, with its noise added in quadrature; by 0.15 with the Born charges raised by the program's estimate of their error. In quadrature those give 0.19. The strained cells' mesh, cutoff and step weren't tested, and aren't in these error bars. In Kelvin's form, which doubles the shear constants, the lowest eigenvalue of the elastic constants is 6.6 GPa.

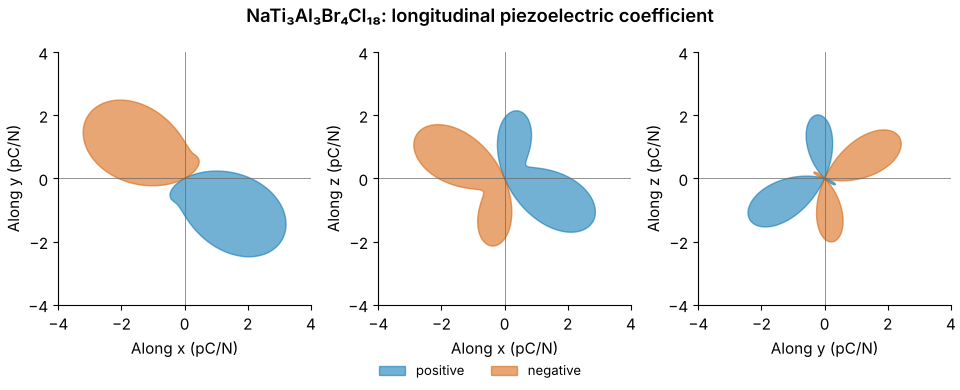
The longitudinal piezoelectric coefficient of ordering F1-1070 (P1) in the three Cartesian planes. The distance from the centre is its size along that direction, and the colour its sign. A plane that looks empty has almost none.

#### Polarisation

The point group 1 is polar. A polarisation has a meaning only against a non-polar reference, and the nearest centrosymmetric arrangement that was found in this cell needs an atom to move by 2.05 Å, so none is given.

#### Second harmonics

Third-order perturbation theory in r²SCAN gives the electrons' static second-order susceptibility, half of which is the second-harmonic tensor. In pm/V, with the harmonic's polarisation as rows and the pump's pairs xx, yy, zz, yz, xz and xy as columns, it returned the susceptibility:

```
 0.1044   0.7644   0.3398   1.5164   0.5402  -0.7358
-0.7358   0.3881  -0.1215   0.7433   1.5164   0.7644
 0.5402   0.7433   0.2500  -0.1215   0.3398   1.5164
```

Halved and averaged over the symmetry, that is:

```
 0.052   0.382   0.170   0.758   0.270  -0.368
-0.368   0.194  -0.061   0.372   0.758   0.382
 0.270   0.372   0.125  -0.061   0.170   0.758
```

The largest static second-harmonic coefficient is d₁₄ = 0.76 ± 0.03 pm/V, and the root mean square for a powder is 0.817. That error bar is the program's own bound. These are the limits at long wavelength. The indices' dispersion, which decides whether the phases can be matched, isn't included.

### Ordering F1-533 (P1)

#### Strained cells

The point group 1 has no inversion centre, so a strain can polarise the crystal. The relaxed cell was strained in each of the six ways, in both senses, with the atoms held at their fractional places. Each cell gave its polarisation as a Berry phase, its stress and its forces, in r²SCAN+rVV10 in our DFT code, on a mesh of 3×2×2 k-points. Shears are engineering strains, and a positive stress is a tension. The phases are along the cell's three vectors, in cycles, and only their changes mean anything. For each cell our DFT code printed the axis, the mesh, and the electronic, ionic and total phases, and returned the stress in GPa, as xx, yy, zz, yz, xz and xy, and the forces in eV/Å:

```
strain xx +1%
b1 3×2×2 -0.64106476 175.66017511 175.01911035
b2 3×2×2 0.48360345 219.35171362 219.83531706
b3 3×2×2 0.14028894 189.95601588 190.09630482
stress 0.7651 0.2340 0.2198 0.0077 -0.0156 -0.0091
Na1 0.01706 -0.00185 -0.00178
Na2 0.01794 -0.00038 -0.00176
Al1 -0.01714 -0.00919 0.00216
Al2 -0.18872 0.04776 0.00092
Al3 -0.06318 -0.02308 -0.01567
Al4 -0.01882 -0.00558 0.00467
Al5 -0.19024 0.04882 0.00187
Al6 -0.06322 -0.02459 -0.01380
Ti1 0.26247 0.00530 0.00554
Ti2 -0.23569 -0.01691 0.00486
Ti3 -0.01063 -0.12282 0.03382
Ti4 0.26265 0.00908 0.01144
Ti5 -0.23619 -0.01162 -0.00101
Ti6 -0.02748 -0.11769 0.05394
Cl1 0.28872 -0.04349 -0.00559
Cl2 0.02368 -0.02564 0.04558
Cl3 -0.03225 0.02232 0.03507
Cl4 -0.02257 0.03064 0.04542
Cl5 -0.01792 -0.01361 0.00760
Cl6 -0.09895 -0.01571 0.01210
Cl7 0.04434 -0.02125 0.04660
Cl8 -0.01955 0.00345 -0.02526
Cl9 -0.04260 -0.04961 -0.04094
Cl10 0.06887 0.05294 0.05727
Cl11 -0.13775 0.11130 0.03815
Cl12 -0.32766 -0.00484 -0.01303
Cl13 -0.06415 0.05385 -0.06623
Cl14 -0.01519 -0.04599 -0.00044
Cl15 0.02544 -0.02521 -0.05219
Cl16 -0.03399 0.02157 0.03873
Cl17 0.05627 -0.06732 -0.03089
Cl18 0.10064 -0.03608 -0.00132
Cl19 0.28834 -0.04247 -0.00609
Cl20 0.02160 -0.02626 0.04622
Cl21 -0.03230 0.02308 0.03735
Cl22 -0.02653 0.03134 0.04052
Cl23 -0.01664 -0.01268 0.00987
Cl24 -0.09916 -0.01573 0.01151
Cl25 0.04030 -0.02263 0.04661
Cl26 -0.02008 0.00518 -0.02491
Cl27 -0.04823 -0.05515 -0.04717
Cl28 0.06633 0.05279 0.05595
Cl29 -0.12963 0.10894 0.03649
Cl30 -0.33095 -0.00604 -0.01269
Cl31 -0.05964 0.05406 -0.06507
Cl32 -0.01582 -0.05064 -0.00109
Cl33 0.16935 0.08760 -0.09644
Cl34 -0.03286 0.02109 0.03916
Cl35 0.05800 -0.06844 -0.03231
Cl36 0.10049 -0.03384 -0.00298
Br1 0.01619 0.04616 0.00465
Br2 0.30265 0.01078 -0.00402
Br3 -0.02759 0.02853 -0.04479
Br4 0.15610 0.08199 -0.07903
Br5 0.01715 0.04626 0.00395
Br6 0.30273 0.00662 -0.00366
Br7 -0.02454 0.02605 -0.04325
Br8 0.02051 -0.02115 -0.04466

strain xx -1%
b1 3×2×2 -0.65308144 175.66017511 175.00709367
b2 3×2×2 0.48012274 219.35171362 219.83183635
b3 3×2×2 0.13957012 189.95601588 190.09558600
stress -0.8300 -0.2528 -0.2382 -0.0045 0.0187 0.0085
Na1 -0.01770 0.00086 0.00075
Na2 -0.01819 0.00187 0.00118
Al1 0.01524 0.00918 -0.00077
Al2 0.21743 -0.05414 -0.00553
Al3 0.08057 0.02429 0.01529
Al4 0.01576 0.00384 0.00293
Al5 0.21583 -0.05365 -0.00797
Al6 0.07794 0.02441 0.01209
Ti1 -0.29721 -0.00682 -0.00313
Ti2 0.26825 0.01605 -0.00557
Ti3 0.01138 0.12833 -0.04016
Ti4 -0.29742 -0.01174 -0.01161
Ti5 0.26717 0.01590 0.00197
Ti6 0.03150 0.12690 -0.05541
Cl1 -0.31695 0.04856 0.00453
Cl2 -0.02390 0.02899 -0.04843
Cl3 0.03312 -0.02244 -0.03673
Cl4 0.02396 -0.03223 -0.04242
Cl5 0.01867 0.01374 -0.01003
Cl6 0.10301 0.01676 -0.01070
Cl7 -0.04136 0.02192 -0.04746
Cl8 0.02232 -0.00654 0.02774
Cl9 0.04147 0.05175 0.04479
Cl10 -0.06981 -0.05844 -0.06076
Cl11 0.14043 -0.11756 -0.03880
Cl12 0.36277 0.00439 0.01296
Cl13 0.06104 -0.05571 0.06385
Cl14 0.01497 0.04948 0.00199
Cl15 -0.02544 0.02695 0.05397
Cl16 0.03324 -0.02018 -0.03957
Cl17 -0.05588 0.07019 0.03575
Cl18 -0.11843 0.03639 0.00139
Cl19 -0.31693 0.04849 0.00655
Cl20 -0.02229 0.03026 -0.04819
Cl21 0.03298 -0.02221 -0.03663
Cl22 0.02019 -0.03327 -0.04892
Cl23 0.01796 0.01400 -0.00892
Cl24 0.10456 0.01843 -0.01279
Cl25 -0.04174 0.02361 -0.04772
Cl26 0.01965 -0.00302 0.02585
Cl27 0.04871 0.05699 0.04612
Cl28 -0.06878 -0.05660 -0.06025
Cl29 0.13419 -0.11652 -0.04085
Cl30 0.36554 0.00355 0.01324
Cl31 0.05970 -0.05410 0.06763
Cl32 0.01592 0.04921 0.00025
Cl33 -0.18149 -0.09166 0.10037
Cl34 0.03477 -0.02012 -0.03831
Cl35 -0.05735 0.07194 0.03491
Cl36 -0.11610 0.03635 0.00273
Br1 -0.01517 -0.04756 -0.00443
Br2 -0.33623 -0.01019 0.00840
Br3 0.02733 -0.03045 0.04604
Br4 -0.15535 -0.08719 0.09143
Br5 -0.01419 -0.04529 -0.00558
Br6 -0.33407 -0.00684 0.00198
Br7 0.02305 -0.02835 0.04598
Br8 -0.01864 0.01926 0.04494

strain yy +1%
b1 3×2×2 -0.65176745 175.66017511 175.00840766
b2 3×2×2 0.47729837 219.35171362 219.82901198
b3 3×2×2 0.13961014 189.95601588 190.09562602
stress 0.2336 0.7316 0.2907 0.0559 0.0036 0.0357
Na1 -0.00796 -0.00140 -0.00800
Na2 -0.00772 0.00062 -0.00828
Al1 -0.05617 0.03206 0.04050
Al2 0.06797 0.04570 -0.02711
Al3 0.04320 0.15864 -0.02387
Al4 -0.05852 0.03179 0.04171
Al5 0.06611 0.04763 -0.02565
Al6 0.03954 0.15927 -0.02725
Ti1 -0.11964 -0.16134 -0.02057
Ti2 0.12992 0.19137 -0.00647
Ti3 0.09591 0.00785 0.05035
Ti4 -0.12124 -0.15943 -0.01983
Ti5 0.13132 0.19054 -0.00864
Ti6 0.10110 0.00453 0.04730
Cl1 0.01839 0.00246 0.00398
Cl2 0.03359 -0.05186 0.07807
Cl3 -0.02442 0.06377 0.06654
Cl4 -0.03221 0.04969 0.07174
Cl5 -0.02979 -0.26838 0.01120
Cl6 -0.02787 0.01321 -0.01577
Cl7 0.02592 -0.03772 0.04979
Cl8 -0.00047 0.02056 -0.04240
Cl9 -0.07037 -0.14654 -0.09960
Cl10 0.03926 0.08516 0.05728
Cl11 -0.10762 0.12106 0.03478
Cl12 -0.02083 0.00404 0.00140
Cl13 -0.05446 0.07009 -0.06673
Cl14 -0.08288 -0.28848 0.00129
Cl15 0.03215 -0.04454 -0.06664
Cl16 -0.02986 0.06430 0.07013
Cl17 0.07998 -0.15161 -0.06096
Cl18 -0.02287 -0.13732 -0.01087
Cl19 0.01758 0.00333 0.00423
Cl20 0.03241 -0.05149 0.08002
Cl21 -0.02476 0.06475 0.06694
Cl22 -0.03703 0.05204 0.06823
Cl23 -0.02740 -0.26881 0.01491
Cl24 -0.02743 0.01352 -0.01672
Cl25 0.02435 -0.03967 0.05182
Cl26 -0.00191 0.02358 -0.04411
Cl27 -0.07481 -0.14808 -0.09884
Cl28 0.03839 0.08598 0.05753
Cl29 -0.10860 0.12738 0.03734
Cl30 -0.02187 0.00254 0.00354
Cl31 -0.05143 0.06875 -0.06356
Cl32 -0.08525 -0.28899 0.00167
Cl33 0.05984 0.05646 -0.04087
Cl34 -0.02723 0.06080 0.06933
Cl35 0.08077 -0.14974 -0.06073
Cl36 -0.02163 -0.13593 -0.01073
Br1 0.08229 0.25330 0.00668
Br2 0.01610 -0.00133 -0.00305
Br3 -0.03056 0.04478 -0.06163
Br4 0.06160 0.05422 -0.03241
Br5 0.08158 0.25548 0.00952
Br6 0.01645 -0.00163 -0.00455
Br7 -0.02943 0.04545 -0.06175
Br8 0.02848 -0.04242 -0.06026

strain yy -1%
b1 3×2×2 -0.64231683 175.66017511 175.01785828
b2 3×2×2 0.48648321 219.35171362 219.83819683
b3 3×2×2 0.14023767 189.95601588 190.09625355
stress -0.2533 -0.7869 -0.3138 -0.0570 -0.0034 -0.0433
Na1 0.00852 -0.00002 0.00735
Na2 0.00873 0.00033 0.00810
Al1 0.06096 -0.03677 -0.04448
Al2 -0.07371 -0.05873 0.02275
Al3 -0.04670 -0.18401 0.02505
Al4 0.06224 -0.03794 -0.03932
Al5 -0.07497 -0.05924 0.01991
Al6 -0.04530 -0.18631 0.02773
Ti1 0.12748 0.18203 0.02539
Ti2 -0.13851 -0.21849 0.00635
Ti3 -0.10350 -0.01417 -0.05791
Ti4 0.12922 0.17930 0.02245
Ti5 -0.14167 -0.21195 0.01004
Ti6 -0.10726 -0.00639 -0.04836
Cl1 -0.01799 -0.00238 -0.00616
Cl2 -0.03491 0.05486 -0.08244
Cl3 0.02567 -0.06416 -0.06972
Cl4 0.03491 -0.05048 -0.06951
Cl5 0.03448 0.29524 -0.01399
Cl6 0.02964 -0.01491 0.02069
Cl7 -0.02347 0.03803 -0.05057
Cl8 0.00216 -0.02275 0.04468
Cl9 0.07295 0.15272 0.10874
Cl10 -0.03995 -0.09010 -0.06044
Cl11 0.11057 -0.12366 -0.03459
Cl12 0.02357 -0.00555 -0.00282
Cl13 0.05291 -0.07101 0.06468
Cl14 0.09243 0.31668 0.00017
Cl15 -0.03338 0.04605 0.06903
Cl16 0.02980 -0.06354 -0.07192
Cl17 -0.08547 0.15872 0.06806
Cl18 0.02684 0.15044 0.01242
Cl19 -0.01753 -0.00219 -0.00501
Cl20 -0.03430 0.05498 -0.08355
Cl21 0.02587 -0.06424 -0.06758
Cl22 0.03211 -0.05326 -0.07754
Cl23 0.03249 0.29708 -0.01460
Cl24 0.03047 -0.01361 0.01902
Cl25 -0.02650 0.04028 -0.05299
Cl26 0.00045 -0.02059 0.04495
Cl27 0.07918 0.15382 0.10270
Cl28 -0.04068 -0.08928 -0.06166
Cl29 0.11443 -0.13222 -0.04133
Cl30 0.02388 -0.00593 -0.00450
Cl31 0.05317 -0.06774 0.06627
Cl32 0.09533 0.31177 -0.00274
Cl33 -0.06640 -0.05545 0.03913
Cl34 0.02973 -0.06018 -0.06928
Cl35 -0.08591 0.15722 0.06539
Cl36 0.02760 0.15140 0.01169
Br1 -0.09094 -0.27602 -0.00694
Br2 -0.01917 0.00339 0.00695
Br3 0.03103 -0.04600 0.06360
Br4 -0.05613 -0.05462 0.03974
Br5 -0.08804 -0.27613 -0.01210
Br6 -0.01731 0.00243 0.00270
Br7 0.02879 -0.04727 0.06512
Br8 -0.02793 0.04054 0.06114

strain zz +1%
b1 3×2×2 -0.64918101 175.66017511 175.01099410
b2 3×2×2 0.48358698 219.35171362 219.83530060
b3 3×2×2 0.14022706 189.95601588 190.09624294
stress 0.2189 0.2895 0.7438 -0.0067 0.0304 -0.0901
Na1 -0.00455 -0.00308 0.01151
Na2 -0.00380 -0.00158 0.01060
Al1 0.03239 -0.06602 0.01075
Al2 0.09233 -0.13630 -0.06274
Al3 0.10323 -0.14794 0.01652
Al4 0.03335 -0.06965 0.01627
Al5 0.09128 -0.13627 -0.06582
Al6 0.10305 -0.14805 0.01386
Ti1 -0.12621 0.16934 -0.00962
Ti2 0.13093 -0.16257 -0.02000
Ti3 -0.05696 0.10776 -0.07865
Ti4 -0.13592 0.17752 0.00291
Ti5 0.12830 -0.16072 -0.01126
Ti6 -0.06446 0.09989 -0.07509
Cl1 0.00728 -0.00964 0.00594
Cl2 0.06698 -0.09975 0.19012
Cl3 -0.06237 0.09779 0.18963
Cl4 -0.07183 0.09453 0.18874
Cl5 0.00887 -0.01108 0.00243
Cl6 -0.06710 0.02466 -0.08084
Cl7 0.08653 -0.07825 0.17862
Cl8 -0.04763 0.06655 -0.21455
Cl9 -0.04664 -0.08715 -0.08325
Cl10 0.06024 0.05821 0.07778
Cl11 -0.03310 0.02780 0.02163
Cl12 -0.01995 -0.00273 -0.00056
Cl13 -0.08156 0.07440 -0.11833
Cl14 -0.01025 -0.02348 -0.00014
Cl15 0.07883 -0.09448 -0.19958
Cl16 -0.07404 0.09923 0.19393
Cl17 0.01569 -0.03982 -0.03636
Cl18 0.01173 -0.01868 0.00006
Cl19 0.00693 -0.00863 0.00575
Cl20 0.06759 -0.10077 0.19416
Cl21 -0.06263 0.09807 0.18975
Cl22 -0.07682 0.09498 0.17891
Cl23 0.00906 -0.01073 0.00507
Cl24 -0.06605 0.02473 -0.08276
Cl25 0.08317 -0.07963 0.18146
Cl26 -0.04721 0.07037 -0.21600
Cl27 -0.04766 -0.08373 -0.08085
Cl28 0.05953 0.05980 0.07996
Cl29 -0.03286 0.02927 0.02351
Cl30 -0.02145 -0.00380 0.00009
Cl31 -0.08228 0.07641 -0.12075
Cl32 -0.01000 -0.02633 -0.00037
Cl33 0.06801 0.04145 -0.05614
Cl34 -0.07368 0.09781 0.19670
Cl35 0.01488 -0.03889 -0.03695
Cl36 0.01274 -0.01757 -0.00304
Br1 0.01126 0.02133 0.00543
Br2 0.01645 0.00390 0.00439
Br3 -0.06901 0.08789 -0.16390
Br4 0.06158 0.03622 -0.04034
Br5 0.01232 0.02348 0.00580
Br6 0.01773 0.00368 -0.00062
Br7 -0.06656 0.08863 -0.16494
Br8 0.07025 -0.08839 -0.17887

strain zz -1%
b1 3×2×2 -0.64493813 175.66017511 175.01523698
b2 3×2×2 0.48019380 219.35171362 219.83190742
b3 3×2×2 0.13957008 189.95601588 190.09558595
stress -0.2391 -0.3151 -0.7960 0.0124 -0.0334 0.0987
Na1 0.00477 0.00214 -0.01306
Na2 0.00442 0.00308 -0.01163
Al1 -0.03500 0.07150 -0.01095
Al2 -0.10014 0.14625 0.05998
Al3 -0.11043 0.16197 -0.02259
Al4 -0.03725 0.07398 -0.01051
Al5 -0.10234 0.14778 0.06211
Al6 -0.11295 0.16054 -0.02075
Ti1 0.13443 -0.18490 0.01233
Ti2 -0.13941 0.17408 0.02163
Ti3 0.06189 -0.12078 0.08415
Ti4 0.14515 -0.19488 -0.00317
Ti5 -0.13814 0.17765 0.01305
Ti6 0.07187 -0.10844 0.08677
Cl1 -0.00673 0.01049 -0.00805
Cl2 -0.07221 0.11046 -0.20259
Cl3 0.06741 -0.10477 -0.20073
Cl4 0.07914 -0.10274 -0.19556
Cl5 -0.00909 0.01089 -0.00387
Cl6 0.07294 -0.02886 0.09291
Cl7 -0.09057 0.08512 -0.18905
Cl8 0.05493 -0.07674 0.23162
Cl9 0.04711 0.09146 0.08763
Cl10 -0.06309 -0.06382 -0.08066
Cl11 0.03163 -0.02781 -0.01998
Cl12 0.02312 0.00202 -0.00088
Cl13 0.08192 -0.07864 0.11743
Cl14 0.01103 0.02655 0.00166
Cl15 -0.08556 0.10342 0.21207
Cl16 0.07877 -0.10464 -0.20391
Cl17 -0.01482 0.04061 0.04023
Cl18 -0.01375 0.01916 0.00072
Cl19 -0.00672 0.01050 -0.00643
Cl20 -0.07359 0.11221 -0.20597
Cl21 0.06754 -0.10401 -0.19824
Cl22 0.07640 -0.10341 -0.19668
Cl23 -0.00858 0.01175 -0.00319
Cl24 0.07313 -0.02728 0.09233
Cl25 -0.09166 0.08691 -0.19238
Cl26 0.05118 -0.07550 0.23163
Cl27 0.04960 0.08718 0.07992
Cl28 -0.06407 -0.06387 -0.08400
Cl29 0.03392 -0.03103 -0.02590
Cl30 0.02391 0.00112 -0.00091
Cl31 0.08630 -0.07902 0.12502
Cl32 0.01110 0.02436 -0.00058
Cl33 -0.07503 -0.04144 0.05371
Cl34 0.08113 -0.10361 -0.20526
Cl35 -0.01361 0.04022 0.03850
Cl36 -0.01267 0.02031 0.00370
Br1 -0.01143 -0.02244 -0.00534
Br2 -0.01981 -0.00240 -0.00136
Br3 0.07384 -0.09577 0.17306
Br4 -0.05608 -0.03754 0.04666
Br5 -0.01047 -0.02227 -0.00769
Br6 -0.01893 -0.00337 -0.00162
Br7 0.07019 -0.09724 0.17573
Br8 -0.07468 0.09352 0.18891

strain yz +2%
b1 3×2×2 -0.64894903 175.66017511 175.01122609
b2 3×2×2 0.48121429 219.35171362 219.83292791
b3 3×2×2 0.14386117 189.95601588 190.09987705
stress 0.0013 0.0977 -0.0426 0.5821 -0.1829 0.0134
Na1 -0.00870 -0.01085 -0.01310
Na2 -0.00842 -0.01054 -0.01271
Al1 -0.31049 0.08100 -0.14300
Al2 0.06713 -0.02911 -0.29735
Al3 0.02048 -0.04470 -0.33096
Al4 -0.30875 0.07652 -0.14623
Al5 0.06469 -0.02502 -0.29947
Al6 0.01727 -0.05202 -0.33113
Ti1 0.00248 -0.05404 0.36517
Ti2 -0.00160 0.01294 -0.34389
Ti3 0.34791 0.09063 0.25375
Ti4 -0.00528 -0.05605 0.37894
Ti5 0.00214 0.00873 -0.34716
Ti6 0.36955 0.07540 0.24421
Cl1 0.01024 0.00911 -0.02450
Cl2 -0.07635 0.14490 -0.20950
Cl3 -0.07974 0.14629 0.20827
Cl4 -0.06607 0.10895 0.17422
Cl5 0.01346 0.01860 -0.02188
Cl6 0.08711 -0.04057 0.06427
Cl7 -0.08498 0.08488 -0.16464
Cl8 0.05885 -0.10318 0.16596
Cl9 -0.10671 -0.18178 -0.16406
Cl10 0.09251 0.12019 0.12608
Cl11 -0.07062 0.05832 0.03112
Cl12 -0.00088 0.00524 -0.00845
Cl13 0.11811 -0.13755 0.16454
Cl14 -0.00336 -0.00313 -0.01637
Cl15 0.06908 -0.10603 -0.17737
Cl16 -0.10520 0.13530 0.21028
Cl17 0.05999 -0.13049 -0.08615
Cl18 -0.00863 -0.02738 -0.04306
Cl19 0.01053 0.00856 -0.02307
Cl20 -0.07639 0.14746 -0.21053
Cl21 -0.08098 0.14498 0.20873
Cl22 -0.07324 0.11331 0.17009
Cl23 0.01398 0.02436 -0.02044
Cl24 0.08644 -0.03894 0.06138
Cl25 -0.08841 0.09018 -0.16822
Cl26 0.05614 -0.10259 0.16730
Cl27 -0.11089 -0.17460 -0.16008
Cl28 0.09120 0.12229 0.12742
Cl29 -0.07307 0.06678 0.03263
Cl30 -0.00069 0.00782 -0.00866
Cl31 0.11929 -0.13467 0.16913
Cl32 -0.00200 -0.00166 -0.01676
Cl33 -0.10989 -0.06325 0.06678
Cl34 -0.10211 0.13281 0.20880
Cl35 0.05929 -0.12745 -0.08649
Cl36 -0.00816 -0.02570 -0.04272
Br1 0.00857 0.01598 0.01979
Br2 -0.00436 -0.00849 0.00773
Br3 0.07657 -0.11012 0.18034
Br4 -0.09297 -0.05937 0.06774
Br5 0.01241 0.02538 0.01943
Br6 -0.00307 -0.00686 0.00503
Br7 0.07331 -0.11142 0.18399
Br8 0.06321 -0.09935 -0.16523

strain yz -2%
b1 3×2×2 -0.64523332 175.66017511 175.01494179
b2 3×2×2 0.48247591 219.35171362 219.83418953
b3 3×2×2 0.13596602 189.95601588 190.09198190
stress -0.0232 -0.1280 -0.0046 -0.5812 0.1799 -0.0065
Na1 0.00922 0.01000 0.01253
Na2 0.00937 0.01220 0.01271
Al1 0.30879 -0.07469 0.14168
Al2 -0.07746 0.03821 0.29977
Al3 -0.03136 0.05998 0.33606
Al4 0.30588 -0.07128 0.15109
Al5 -0.07802 0.03536 0.30033
Al6 -0.03070 0.06555 0.33544
Ti1 0.00642 0.03675 -0.35911
Ti2 -0.00843 0.00181 0.34430
Ti3 -0.35008 -0.11180 -0.26026
Ti4 0.01490 0.03803 -0.37583
Ti5 -0.01389 0.01192 0.34855
Ti6 -0.36956 -0.09163 -0.24283
Cl1 -0.00911 -0.00844 0.02235
Cl2 0.06853 -0.13407 0.19207
Cl3 0.08871 -0.15552 -0.22510
Cl4 0.07448 -0.11656 -0.18523
Cl5 -0.01463 -0.01944 0.01848
Cl6 -0.07946 0.03716 -0.05500
Cl7 0.08198 -0.08062 0.15337
Cl8 -0.05219 0.09558 -0.15356
Cl9 0.11509 0.19954 0.17935
Cl10 -0.09992 -0.13086 -0.13566
Cl11 0.07134 -0.05999 -0.02929
Cl12 0.00378 -0.00613 0.00721
Cl13 -0.11236 0.12973 -0.15769
Cl14 0.00265 0.00441 0.01762
Cl15 -0.07592 0.11404 0.19156
Cl16 0.11273 -0.14291 -0.22522
Cl17 -0.06310 0.13780 0.09157
Cl18 0.00729 0.02966 0.04288
Cl19 -0.00971 -0.00699 0.02219
Cl20 0.06794 -0.13647 0.19388
Cl21 0.08986 -0.15337 -0.22296
Cl22 0.07429 -0.12172 -0.19266
Cl23 -0.01443 -0.02390 0.02062
Cl24 -0.07762 0.03724 -0.05477
Cl25 0.08061 -0.08537 0.15618
Cl26 -0.05271 0.10009 -0.15616
Cl27 0.12090 0.19112 0.16903
Cl28 -0.10019 -0.13133 -0.13800
Cl29 0.07668 -0.07062 -0.03475
Cl30 0.00282 -0.01063 0.00783
Cl31 -0.11018 0.12889 -0.15728
Cl32 0.00160 -0.00215 0.01563
Cl33 0.09958 0.06220 -0.06614
Cl34 0.11202 -0.14003 -0.22189
Cl35 -0.06194 0.13504 0.08951
Cl36 0.00892 0.03047 0.04195
Br1 -0.00731 -0.01536 -0.01921
Br2 0.00131 0.00992 -0.00423
Br3 -0.06982 0.10179 -0.16644
Br4 0.09516 0.05686 -0.05803
Br5 -0.00920 -0.02250 -0.02066
Br6 0.00218 0.00683 -0.00734
Br7 -0.06783 0.10228 -0.16822
Br8 -0.06795 0.10392 0.17767

strain xz +2%
b1 3×2×2 -0.64756641 175.66017511 175.01260870
b2 3×2×2 0.48076903 219.35171362 219.83248265
b3 3×2×2 0.13702032 189.95601588 190.09303620
stress -0.0458 -0.0037 0.0479 -0.1790 0.4330 0.0162
Na1 -0.00085 -0.01958 0.00746
Na2 -0.00088 -0.01816 0.00862
Al1 0.01549 -0.26474 0.03556
Al2 -0.01908 0.07318 0.19704
Al3 -0.00972 0.04419 0.22134
Al4 0.01490 -0.26261 0.04142
Al5 -0.01800 0.07376 0.19839
Al6 -0.00651 0.04193 0.22331
Ti1 0.00803 -0.00274 -0.25642
Ti2 0.01650 0.00244 0.26045
Ti3 0.06854 0.33564 -0.14582
Ti4 0.01615 -0.01255 -0.27649
Ti5 0.00305 0.00923 0.25779
Ti6 0.09956 0.35559 -0.15635
Cl1 -0.00787 0.01538 0.01547
Cl2 0.07352 -0.07113 0.12855
Cl3 0.06502 -0.09516 -0.14364
Cl4 0.07133 -0.07227 -0.14028
Cl5 0.00703 0.00722 0.01369
Cl6 0.02529 0.06792 -0.13354
Cl7 0.07888 -0.06842 0.14990
Cl8 -0.06024 0.05217 -0.11185
Cl9 -0.06407 -0.10139 -0.07587
Cl10 0.11624 0.08449 0.12614
Cl11 0.07014 -0.06909 -0.03651
Cl12 -0.01675 0.00076 -0.02383
Cl13 -0.13358 0.09112 -0.14569
Cl14 -0.00271 0.00071 -0.01051
Cl15 -0.08513 0.07461 0.15368
Cl16 0.09814 -0.10224 -0.15912
Cl17 -0.07675 0.06043 0.04335
Cl18 -0.00605 -0.01416 0.02945
Cl19 -0.01067 0.01594 0.01590
Cl20 0.07341 -0.07051 0.13052
Cl21 0.06711 -0.09617 -0.14230
Cl22 0.06912 -0.07525 -0.14810
Cl23 0.00862 0.00777 0.01548
Cl24 0.02712 0.06743 -0.13387
Cl25 0.07507 -0.06841 0.14704
Cl26 -0.06006 0.05424 -0.10877
Cl27 -0.06937 -0.10592 -0.08089
Cl28 0.11255 0.08459 0.12618
Cl29 0.07184 -0.07403 -0.04043
Cl30 -0.01667 0.00150 -0.02339
Cl31 -0.13545 0.09229 -0.14872
Cl32 -0.00156 -0.00102 -0.01060
Cl33 -0.18505 -0.10984 0.13511
Cl34 0.09920 -0.10086 -0.16092
Cl35 -0.07706 0.05980 0.04017
Cl36 -0.00813 -0.01323 0.02900
Br1 0.01156 0.00363 0.01526
Br2 -0.01743 -0.00075 0.01954
Br3 -0.07203 0.07184 -0.13203
Br4 -0.15769 -0.10051 0.11934
Br5 0.01209 0.00704 0.01429
Br6 -0.01037 -0.00119 0.01682
Br7 -0.07163 0.06989 -0.12589
Br8 -0.07422 0.06522 0.13552

strain xz -2%
b1 3×2×2 -0.64643856 175.66017511 175.01373655
b2 3×2×2 0.48304408 219.35171362 219.83475770
b3 3×2×2 0.14278895 189.95601588 190.09880483
stress 0.0229 -0.0178 -0.0795 0.1836 -0.4343 -0.0119
Na1 -0.00048 0.01875 -0.00990
Na2 -0.00011 0.01979 -0.01047
Al1 -0.02108 0.27513 -0.03308
Al2 0.01520 -0.06471 -0.19577
Al3 0.01098 -0.03751 -0.22001
Al4 -0.02162 0.27149 -0.03287
Al5 0.01105 -0.06389 -0.19826
Al6 0.00515 -0.03668 -0.22347
Ti1 -0.00442 -0.00609 0.25966
Ti2 -0.02098 0.00434 -0.26205
Ti3 -0.05839 -0.33989 0.14319
Ti4 -0.01209 0.00226 0.27601
Ti5 -0.00891 0.00276 -0.25746
Ti6 -0.08627 -0.35482 0.15799
Cl1 0.00978 -0.01291 -0.01917
Cl2 -0.07548 0.07883 -0.13650
Cl3 -0.06298 0.09028 0.13720
Cl4 -0.06593 0.06672 0.13766
Cl5 -0.00827 -0.00948 -0.01690
Cl6 -0.01434 -0.06835 0.13561
Cl7 -0.07995 0.07347 -0.15822
Cl8 0.06351 -0.05805 0.11780
Cl9 0.06472 0.10734 0.08364
Cl10 -0.12404 -0.09503 -0.13804
Cl11 -0.06893 0.06682 0.03899
Cl12 0.01765 -0.00263 0.02236
Cl13 0.13737 -0.09986 0.15163
Cl14 0.00303 0.00227 0.01187
Cl15 0.08202 -0.06827 -0.14484
Cl16 -0.09650 0.09750 0.15071
Cl17 0.07560 -0.05634 -0.03746
Cl18 0.00168 0.01467 -0.02983
Cl19 0.01220 -0.01236 -0.01832
Cl20 -0.07594 0.07860 -0.13744
Cl21 -0.06537 0.09224 0.13810
Cl22 -0.07130 0.06910 0.13419
Cl23 -0.00916 -0.00875 -0.01504
Cl24 -0.01496 -0.06621 0.13336
Cl25 -0.08029 0.07354 -0.15537
Cl26 0.06009 -0.05479 0.11285
Cl27 0.07217 0.11177 0.08392
Cl28 -0.12171 -0.09342 -0.13892
Cl29 -0.06801 0.06962 0.03905
Cl30 0.01684 -0.00529 0.02276
Cl31 0.14271 -0.09934 0.16013
Cl32 0.00197 -0.00096 0.00959
Cl33 0.16613 0.10247 -0.13032
Cl34 -0.09485 0.09575 0.15409
Cl35 0.07638 -0.05516 -0.03663
Cl36 0.00573 0.01602 -0.02990
Br1 -0.01129 -0.00470 -0.01513
Br2 0.01538 0.00322 -0.01638
Br3 0.07559 -0.07873 0.14062
Br4 0.15315 0.09232 -0.10638
Br5 -0.00976 -0.00576 -0.01598
Br6 0.01045 0.00245 -0.01936
Br7 0.07359 -0.07678 0.13544
Br8 0.07330 -0.06276 -0.12899

strain xy +2%
b1 3×2×2 -0.64349728 175.66017511 175.01667783
b2 3×2×2 0.47727602 219.35171362 219.82898964
b3 3×2×2 0.13834611 189.95601588 190.09436199
stress -0.0317 0.0647 -0.2001 0.0090 0.0156 0.4568
Na1 -0.00917 -0.01459 -0.02555
Na2 -0.00872 -0.01366 -0.02525
Al1 -0.00291 -0.11419 -0.28864
Al2 0.06810 0.12680 0.06546
Al3 -0.06908 0.13974 0.01304
Al4 0.00368 -0.11853 -0.28196
Al5 0.06607 0.12747 0.06275
Al6 -0.07152 0.13382 0.01081
Ti1 0.02050 -0.23334 0.01049
Ti2 -0.03966 0.24873 -0.00643
Ti3 -0.26923 0.18239 0.34565
Ti4 0.02533 -0.23348 0.00027
Ti5 -0.03329 0.25469 -0.00132
Ti6 -0.26026 0.19739 0.36552
Cl1 -0.08239 0.03740 0.01421
Cl2 -0.04508 0.06062 -0.08211
Cl3 0.05046 -0.06223 -0.08747
Cl4 0.05388 -0.05375 -0.06861
Cl5 -0.02128 -0.08226 0.01652
Cl6 -0.03087 -0.06303 0.07056
Cl7 -0.03384 0.04375 -0.07478
Cl8 0.01778 -0.01526 0.07157
Cl9 -0.07601 -0.12420 -0.10369
Cl10 0.10954 0.07987 0.09472
Cl11 0.22644 -0.20137 -0.07440
Cl12 -0.01367 -0.02060 -0.00007
Cl13 0.10703 -0.11465 0.10163
Cl14 -0.07331 -0.15734 0.00124
Cl15 -0.03938 0.05113 0.07044
Cl16 0.05222 -0.05610 -0.10555
Cl17 -0.14891 0.17885 0.06155
Cl18 -0.05403 -0.05276 -0.00367
Cl19 -0.08137 0.03666 0.01531
Cl20 -0.04790 0.05863 -0.08173
Cl21 0.05159 -0.06245 -0.08760
Cl22 0.05049 -0.05539 -0.07633
Cl23 -0.01988 -0.07730 0.01821
Cl24 -0.03174 -0.06269 0.06760
Cl25 -0.03754 0.04509 -0.07481
Cl26 0.01474 -0.01264 0.07016
Cl27 -0.08435 -0.13395 -0.11109
Cl28 0.10718 0.08013 0.09358
Cl29 0.22191 -0.20694 -0.07907
Cl30 -0.01406 -0.02201 0.00193
Cl31 0.10850 -0.11106 0.10394
Cl32 -0.07758 -0.16385 0.00070
Cl33 0.16070 0.10373 -0.10370
Cl34 0.05376 -0.05402 -0.10198
Cl35 -0.15109 0.18081 0.05939
Cl36 -0.05129 -0.05098 -0.00519
Br1 0.07202 0.15456 0.00531
Br2 0.02210 0.01841 0.00148
Br3 0.05224 -0.05571 0.07993
Br4 0.16018 0.09975 -0.08931
Br5 0.07104 0.15224 0.00734
Br6 0.01571 0.01592 -0.00159
Br7 0.04632 -0.05295 0.07827
Br8 -0.03010 0.04468 0.06230

strain xy -2%
b1 3×2×2 -0.65041010 175.66017511 175.00976501
b2 3×2×2 0.48632610 219.35171362 219.83803971
b3 3×2×2 0.14152467 189.95601588 190.09754055
stress 0.0033 -0.0928 0.1771 -0.0108 -0.0126 -0.4591
Na1 0.00939 0.01347 0.02580
Na2 0.00929 0.01491 0.02603
Al1 0.00809 0.10609 0.28467
Al2 -0.07109 -0.13487 -0.06751
Al3 0.07230 -0.13854 -0.01206
Al4 0.00075 0.10838 0.28438
Al5 -0.07230 -0.13417 -0.06626
Al6 0.07224 -0.13387 -0.01098
Ti1 -0.01673 0.23784 -0.00605
Ti2 0.03725 -0.25648 0.00620
Ti3 0.25876 -0.16887 -0.35320
Ti4 -0.02141 0.23658 0.00139
Ti5 0.02908 -0.25743 0.00287
Ti6 0.25145 -0.18147 -0.36769
Cl1 0.07911 -0.03889 -0.01674
Cl2 0.04337 -0.05694 0.07701
Cl3 -0.04968 0.06141 0.08386
Cl4 -0.05186 0.05199 0.06971
Cl5 0.02265 0.08360 -0.01962
Cl6 0.03750 0.06490 -0.06815
Cl7 0.03525 -0.04232 0.07183
Cl8 -0.01761 0.01566 -0.06870
Cl9 0.07769 0.13282 0.11287
Cl10 -0.11438 -0.09059 -0.10317
Cl11 -0.20807 0.18342 0.06898
Cl12 0.01513 0.02090 -0.00124
Cl13 -0.10485 0.10874 -0.09831
Cl14 0.07507 0.16837 0.00024
Cl15 0.03780 -0.04932 -0.06672
Cl16 -0.05192 0.05717 0.10177
Cl17 0.13994 -0.16297 -0.05215
Cl18 0.05569 0.05916 0.00516
Cl19 0.07784 -0.03710 -0.01653
Cl20 0.04594 -0.05424 0.07758
Cl21 -0.05092 0.06254 0.08641
Cl22 -0.05631 0.05307 0.06580
Cl23 0.02199 0.07949 -0.01800
Cl24 0.03980 0.06630 -0.06790
Cl25 0.03450 -0.04323 0.07157
Cl26 -0.01769 0.01832 -0.06875
Cl27 0.08849 0.14302 0.11608
Cl28 -0.11346 -0.08914 -0.10287
Cl29 -0.20182 0.18686 0.06958
Cl30 0.01471 0.02042 -0.00248
Cl31 -0.10333 0.10731 -0.09590
Cl32 0.07999 0.17041 -0.00162
Cl33 -0.17758 -0.10822 0.10898
Cl34 -0.05096 0.05482 0.09994
Cl35 0.14211 -0.16417 -0.05230
Cl36 0.05505 0.05962 0.00621
Br1 -0.07358 -0.16437 -0.00550
Br2 -0.02401 -0.01704 0.00204
Br3 -0.05173 0.05361 -0.07654
Br4 -0.16467 -0.10631 0.10364
Br5 -0.07056 -0.15920 -0.00949
Br6 -0.01504 -0.01564 -0.00062
Br7 -0.04714 0.05047 -0.07361
Br8 0.03043 -0.04630 -0.06004
```

A change of one cycle is a polarisation of one electron's charge times that vector over the volume. For the strain yy the phases change by -0.00945, -0.00918, -0.00063 over 2%. Multiplying by the unstrained vectors, dividing by 1743.06 Å³ and by the strain, and taking 1 e/Å² as 16.022 C/m² gives -0.038, -0.054, -0.004 C/m² along x, y and z. Here and below a 3×6 matrix has the polarisation along x, y and z as rows and the strains xx, yy, zz, yz, xz and xy as columns. With the atoms held, and averaged over the symmetry, the piezoelectric tensor e in C/m² is:

```
 0.050  -0.038  -0.019  -0.010  -0.001   0.017
 0.020  -0.054   0.020  -0.007  -0.005  -0.026
 0.005  -0.004   0.004   0.026  -0.019  -0.011
```

Real atoms don't stay put. The strain's forces on them, Λ, shift them by Φ⁻¹Λ, where Φ is the force constants, and the Born charges turn those shifts into a polarisation. The shifts, in Å for a strain of 1, are the following for one atom of each site, along x, y and z:

| Site | xx | yy | zz | yz | xz | xy |
| --- | --- | --- | --- | --- | --- | --- |
| Na1 | 2.10 -0.96 -2.84 | -0.81 -0.98 -2.51 | -0.03 -0.36 0.58 | 0.03 -1.01 -1.08 | 0.34 0.08 0.80 | -0.48 -1.41 -1.03 |
| Na2 | 2.42 -0.88 -2.60 | -0.71 -0.87 -2.22 | 0.02 -0.20 0.49 | 0.01 -1.06 -1.26 | 0.08 0.05 0.76 | -0.24 -1.31 -0.99 |
| Al1 | -0.66 2.92 1.69 | -0.74 2.73 0.31 | 0.41 -0.73 -1.87 | -0.30 -0.53 0.59 | -0.16 -1.22 -0.43 | 0.41 -0.71 -0.29 |
| Al2 | 1.57 -0.20 0.65 | 0.11 0.12 0.51 | -0.15 -0.28 0.53 | 0.41 0.07 -0.70 | 0.88 0.44 0.19 | -0.25 0.31 0.17 |
| Al3 | 0.56 -1.16 -0.10 | 0.47 -1.91 0.36 | 0.21 -0.30 0.37 | 0.36 -0.25 -0.47 | 0.80 0.33 0.27 | -0.88 -0.66 0.31 |
| Al4 | -0.35 1.71 1.07 | -0.78 2.06 0.28 | 0.46 -0.49 -1.85 | -0.27 -0.06 0.63 | -0.47 -0.83 -0.31 | 0.65 -0.68 -0.29 |
| Al5 | 1.65 -0.23 0.83 | 0.16 0.21 0.25 | -0.16 -0.32 0.62 | 0.45 -0.10 -0.61 | 0.91 0.48 0.13 | -0.36 0.40 0.33 |
| Al6 | 0.51 -1.18 -0.50 | 0.47 -2.00 0.42 | 0.11 -0.25 0.06 | 0.31 -0.16 -0.57 | 0.69 0.38 0.33 | -0.81 -0.71 0.21 |
| Ti1 | -1.34 -0.48 0.43 | 0.02 0.27 0.08 | -0.24 0.42 0.62 | -0.29 0.59 0.11 | 0.06 -0.28 0.23 | -0.10 0.83 -0.24 |
| Ti2 | -0.53 0.36 -0.13 | 0.21 -0.53 -0.15 | -0.47 -0.05 0.39 | 0.10 0.40 0.04 | 0.15 0.32 -0.53 | 0.31 0.24 0.13 |
| Ti3 | -0.77 -1.16 -0.99 | 0.15 -0.25 -0.53 | 0.22 0.65 -0.12 | -0.06 -0.29 0.50 | -0.90 0.34 0.06 | 0.39 0.27 -0.08 |
| Ti4 | -1.23 -0.56 -0.09 | -0.08 0.11 0.07 | -0.25 0.41 0.19 | -0.24 0.67 0.15 | -0.18 -0.09 0.25 | -0.58 0.83 0.12 |
| Ti5 | -0.42 0.37 0.02 | 0.03 -0.45 -0.06 | -0.44 0.00 0.50 | 0.09 0.48 0.16 | -0.06 0.34 -0.56 | -0.13 0.29 0.09 |
| Ti6 | -0.58 -0.09 -1.12 | 0.29 0.01 -0.43 | 0.44 0.77 -0.30 | 0.01 -0.43 0.34 | -1.16 -0.06 0.12 | 0.82 0.57 -0.02 |
| Cl1 | 3.75 1.17 -0.11 | 0.24 0.97 0.40 | -0.20 -0.45 0.55 | 0.41 0.09 -1.04 | 0.80 0.47 0.28 | -0.47 0.65 0.54 |
| Cl2 | -0.94 -0.85 0.34 | 0.29 0.21 0.52 | -1.01 0.28 2.52 | -0.72 1.19 -0.39 | 0.38 -1.10 0.27 | -0.53 1.62 -0.01 |
| Cl3 | -0.22 -0.22 -1.18 | 0.53 -1.35 0.65 | 0.06 0.03 1.52 | 0.39 0.73 -0.09 | 1.39 0.40 -0.06 | 0.06 -1.01 0.32 |
| Cl4 | -0.79 0.13 0.23 | 0.47 0.26 0.06 | -1.39 0.15 1.63 | 0.04 0.58 0.89 | 0.27 0.42 -1.32 | 1.75 0.05 0.44 |
| Cl5 | -0.30 -0.97 0.92 | -0.50 -3.79 0.08 | 0.61 -0.32 0.66 | 0.35 -0.22 -0.88 | 1.01 0.33 0.79 | -1.20 -0.94 0.22 |
| Cl6 | -0.59 0.30 1.73 | -0.16 0.79 0.21 | -0.10 -0.57 -1.25 | 0.27 -1.34 -0.27 | 0.10 0.64 -0.22 | -0.27 -0.05 0.42 |
| Cl7 | 1.70 -2.88 -2.53 | 0.62 -2.40 -1.39 | 1.14 0.35 1.03 | -0.08 -1.84 -1.10 | -0.86 1.69 1.53 | -0.24 -0.17 -0.37 |
| Cl8 | 1.53 -2.13 -1.40 | 1.19 -1.42 0.12 | -0.27 -0.40 -1.70 | 0.21 -1.35 -0.29 | -0.69 0.13 0.07 | -0.47 -0.52 0.42 |
| Cl9 | -3.38 0.18 -1.38 | -0.57 -0.85 -1.08 | 0.42 0.44 -1.21 | -0.35 0.59 -1.82 | -0.02 -1.04 0.31 | -1.41 0.53 -0.19 |
| Cl10 | 2.68 0.28 1.81 | 0.78 2.11 0.31 | -0.34 -0.08 -0.52 | 0.16 -0.86 1.53 | 0.61 0.17 -1.11 | 1.42 -0.43 -0.46 |
| Cl11 | -0.64 -0.05 0.93 | 0.46 1.13 0.50 | -0.27 -0.18 1.03 | -0.53 -1.00 2.31 | -1.74 -0.36 -2.13 | 2.18 0.61 0.21 |
| Cl12 | -3.45 -0.70 -0.20 | 0.02 0.49 0.39 | -0.20 0.80 -0.22 | -0.29 0.67 -0.07 | 0.00 0.36 -0.55 | -0.13 -0.11 -0.36 |
| Cl13 | -2.96 6.52 5.57 | -1.35 5.77 2.38 | 0.68 -1.60 -4.07 | -0.66 -0.15 2.24 | -0.44 -2.34 -2.15 | 1.55 -1.42 -0.90 |
| Cl14 | -1.23 0.42 -0.63 | 0.08 -2.49 0.14 | -0.19 -0.12 -0.01 | -0.58 0.62 -1.42 | -0.35 0.47 -0.78 | -0.95 0.01 0.18 |
| Cl15 | 0.37 -0.23 0.16 | -0.22 -0.76 -0.03 | 0.07 -0.01 -1.27 | 0.01 -0.35 -0.14 | -1.04 0.13 0.51 | -0.50 1.17 0.37 |
| Cl16 | 0.63 -1.27 1.19 | -0.06 0.68 0.68 | -0.17 -0.02 1.98 | 0.37 0.78 -0.16 | 1.62 0.02 0.03 | -0.20 0.17 -0.20 |
| Cl17 | -1.49 3.26 -2.31 | -1.87 1.20 -1.70 | 1.02 -0.81 -1.25 | -0.24 -0.27 -1.49 | -0.72 -1.86 1.29 | -1.42 -1.11 0.12 |
| Cl18 | 2.69 -0.92 0.53 | 0.48 -1.93 0.41 | 0.12 -0.36 0.41 | 0.39 -0.24 -1.05 | 0.81 0.42 0.20 | -0.90 -0.08 0.22 |
| Cl19 | 3.80 1.00 -0.19 | 0.27 0.95 0.16 | -0.19 -0.38 0.65 | 0.47 0.05 -0.81 | 0.84 0.61 0.34 | -0.59 0.65 0.64 |
| Cl20 | -1.84 -0.93 0.19 | 0.26 0.21 0.56 | -0.83 0.06 1.89 | -0.92 1.57 -0.06 | 0.33 -0.72 0.33 | -1.22 1.06 0.10 |
| Cl21 | 0.10 -0.26 -0.64 | 0.57 -1.17 0.54 | 0.08 -0.03 1.79 | 0.49 0.51 0.12 | 1.60 0.28 -0.03 | -0.10 -0.90 0.33 |
| Cl22 | -0.61 0.27 0.36 | 0.29 0.36 0.17 | -1.30 0.12 1.79 | -0.11 0.75 0.91 | 0.18 0.36 -1.28 | 1.38 0.24 0.35 |
| Cl23 | -0.31 -0.98 0.67 | -0.61 -3.88 -0.01 | 0.57 -0.26 0.57 | 0.38 -0.12 -0.78 | 0.98 0.38 0.93 | -1.26 -0.96 0.06 |
| Cl24 | -0.65 0.17 1.42 | -0.25 0.55 0.41 | -0.07 -0.20 -1.21 | 0.30 -1.09 -0.35 | -0.01 0.64 -0.09 | -0.12 -0.08 0.27 |
| Cl25 | 1.45 -2.13 -2.64 | 0.59 -2.06 -1.18 | 1.31 0.53 0.90 | -0.08 -1.84 -1.17 | -1.10 1.44 1.65 | 0.06 0.26 -0.20 |
| Cl26 | 1.36 -2.15 -0.94 | 1.03 -1.53 0.02 | -0.03 -0.40 -1.41 | 0.29 -1.26 -0.11 | -0.60 0.14 0.04 | -0.54 -0.55 0.49 |
| Cl27 | -3.70 1.39 -1.26 | -0.35 -0.82 -0.73 | 0.31 0.49 -1.04 | -0.56 0.52 -1.87 | 0.09 -1.50 0.12 | -0.78 0.67 -0.07 |
| Cl28 | 2.36 0.14 0.92 | 0.51 2.02 0.04 | -0.23 0.12 -0.51 | 0.38 -0.73 1.67 | 0.50 0.24 -0.88 | 1.58 -0.39 -0.39 |
| Cl29 | -0.13 1.12 1.00 | 0.51 1.31 0.57 | 0.15 0.05 1.14 | -0.11 -0.70 2.01 | -2.25 -0.86 -2.25 | 2.52 0.81 0.19 |
| Cl30 | -3.30 -0.35 -1.48 | -0.08 0.17 0.56 | -0.22 0.81 -0.24 | -0.23 0.96 -0.26 | -0.23 0.52 -0.45 | -0.60 0.03 -0.13 |
| Cl31 | -2.01 4.02 3.36 | -1.31 4.39 1.71 | 0.77 -1.35 -4.09 | -0.62 0.76 2.58 | -1.09 -1.65 -1.52 | 1.90 -1.33 -0.93 |
| Cl32 | -0.94 0.34 -0.37 | -0.27 -2.36 0.10 | -0.03 -0.12 0.14 | -0.53 0.68 -1.24 | -0.42 0.45 -0.70 | -1.65 0.13 0.21 |
| Cl33 | 0.98 -0.78 -1.71 | 0.31 1.27 -0.09 | 0.20 1.53 -0.95 | -0.32 0.40 1.50 | -1.67 0.21 1.16 | 1.84 0.20 -0.21 |
| Cl34 | 0.79 -1.35 1.43 | -0.02 0.64 0.48 | -0.25 0.11 1.95 | 0.31 0.66 -0.14 | 1.49 0.07 -0.13 | -0.30 0.30 -0.05 |
| Cl35 | -0.77 1.71 -1.51 | -1.65 0.46 -1.16 | 1.01 -0.63 -1.16 | -0.35 0.26 -1.86 | -1.11 -1.34 0.98 | -1.13 -1.05 0.15 |
| Cl36 | 2.66 -0.92 0.49 | 0.50 -2.08 0.76 | 0.02 -0.24 -0.23 | 0.32 -0.07 -1.14 | 0.68 0.43 0.28 | -0.81 -0.16 0.03 |
| Br1 | -0.95 -0.43 1.35 | 0.49 2.14 -0.51 | 0.05 0.28 0.78 | -0.07 0.55 1.27 | 0.91 -0.57 1.29 | 0.52 1.35 -0.66 |
| Br2 | 1.72 -0.39 -0.47 | 0.14 -0.39 -0.54 | -0.52 0.44 0.99 | 0.14 -0.28 0.40 | 0.17 -0.21 0.99 | 0.37 0.16 -0.47 |
| Br3 | -1.02 1.24 0.33 | -0.14 0.23 -0.09 | -0.25 0.13 -1.34 | 0.79 0.48 0.85 | 0.40 0.82 -1.18 | 0.24 0.20 0.64 |
| Br4 | 0.74 -1.71 -1.61 | 0.19 1.02 -0.13 | -0.11 1.80 -0.37 | -0.62 1.09 1.95 | -1.52 0.51 0.89 | 1.51 -0.14 -0.32 |
| Br5 | -0.55 -0.61 1.07 | 0.18 2.08 -0.38 | 0.00 0.26 0.95 | 0.04 0.64 0.89 | 0.61 -0.34 1.00 | 0.19 1.27 0.27 |
| Br6 | 1.80 -0.23 -0.53 | -0.02 -0.44 -0.33 | -0.50 0.65 0.75 | 0.12 -0.15 0.67 | -0.05 -0.11 0.83 | -0.07 -0.02 -0.48 |
| Br7 | -0.96 1.13 0.46 | -0.18 0.43 0.01 | -0.37 0.23 -1.13 | 0.88 0.41 0.86 | -0.07 0.90 -1.04 | 0.03 0.30 0.51 |
| Br8 | -0.30 0.17 0.30 | -0.19 -0.67 0.01 | 0.28 -0.38 -0.61 | -0.11 0.00 -0.49 | -0.76 0.08 0.46 | -0.02 0.70 0.28 |

They add this to e, in C/m²:

```
-0.031   0.040   0.021   0.009   0.005  -0.027
-0.048   0.044  -0.007  -0.005   0.015   0.031
-0.068  -0.045  -0.002  -0.045   0.047  -0.008
```

So the whole tensor is:

```
 0.019   0.002   0.002  -0.001   0.004  -0.010
-0.027  -0.010   0.013  -0.012   0.010   0.005
-0.063  -0.049   0.002  -0.019   0.028  -0.018
```

Its largest entry has a size of 0.06 ± 0.01 C/m². Worked out again, it changes by 0.001 with every frequency raised by 0.05%, as the tests moved the first frozen mode, with its noise added in quadrature; by 0.002 with the Born charges raised by the program's estimate of their error. In quadrature those give 0.002.

The same shifts lower the elastic constants by ΛᵀΦ⁻¹Λ/V, from a mean of 77.6 GPa for C₁₁, C₂₂ and C₃₃ with the atoms held to 14.5. At zero field, in GPa, they are:

```
15.2   4.2   5.3  -0.3   0.0   1.4
 4.2  14.1   5.5   0.3   0.3   0.0
 5.3   5.5  14.0  -1.2   0.3  -0.2
-0.3   0.3  -1.2   4.7  -0.3  -0.4
 0.0   0.3   0.3  -0.3   4.3  -0.2
 1.4   0.0  -0.2  -0.4  -0.2   4.9
```

The response to a stress is d = e C⁻¹, in pC/N:

```
 1.75  -0.20  -0.53  -0.41   0.82  -2.58
-2.47  -0.75   1.99  -1.77   2.14   1.76
-3.91  -3.29   2.52  -3.23   6.08  -2.52
```

Over all directions, the largest longitudinal coefficient, the charge on two faces for a force across them, is 4.4 ± 0.2 pC/N, along (0.76, -0.50, -0.42). Worked out again, it changes by 0.10 with every frequency raised by 0.05%, as the tests moved the first frozen mode, with its noise added in quadrature; by 0.17 with the Born charges raised by the program's estimate of their error. In quadrature those give 0.19. The strained cells' mesh, cutoff and step weren't tested, and aren't in these error bars. In Kelvin's form, which doubles the shear constants, the lowest eigenvalue of the elastic constants is 6.8 GPa.

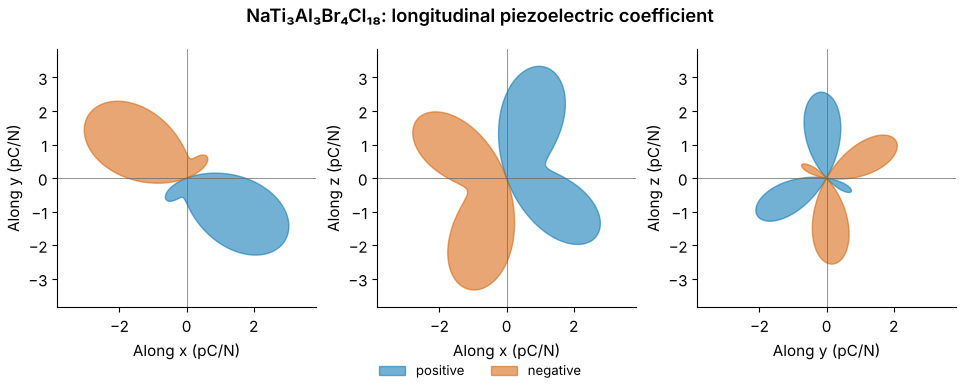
The longitudinal piezoelectric coefficient of ordering F1-533 (P1) in the three Cartesian planes. The distance from the centre is its size along that direction, and the colour its sign. A plane that looks empty has almost none.

#### Polarisation

The point group 1 is polar. A polarisation has a meaning only against a non-polar reference, and the nearest centrosymmetric arrangement that was found in this cell needs an atom to move by 2.67 Å, so none is given.

#### Second harmonics

Third-order perturbation theory in r²SCAN gives the electrons' static second-order susceptibility, half of which is the second-harmonic tensor. In pm/V, with the harmonic's polarisation as rows and the pump's pairs xx, yy, zz, yz, xz and xy as columns, it returned the susceptibility:

```
-0.6542   0.2104   0.0377   0.6854   0.3629  -0.3725
-0.3725  -0.4437   0.0403   0.6792   0.6854   0.2104
 0.3629   0.6792   0.1598   0.0403   0.0377   0.6854
```

Halved and averaged over the symmetry, that is:

```
-0.327   0.105   0.019   0.343   0.181  -0.186
-0.186  -0.222   0.020   0.340   0.343   0.105
 0.181   0.340   0.080   0.020   0.019   0.343
```

The largest static second-harmonic coefficient is d₁₄ = 0.343 ± 0.012 pm/V, and the root mean square for a powder is 0.455. That error bar is the program's own bound. These are the limits at long wavelength. The indices' dispersion, which decides whether the phases can be matched, isn't included.

### Ordering F1-216 (P1)

#### Strained cells

The point group 1 has no inversion centre, so a strain can polarise the crystal. The relaxed cell was strained in each of the six ways, in both senses, with the atoms held at their fractional places. Each cell gave its polarisation as a Berry phase, its stress and its forces, in r²SCAN+rVV10 in our DFT code, on a mesh of 3×2×2 k-points. Shears are engineering strains, and a positive stress is a tension. The phases are along the cell's three vectors, in cycles, and only their changes mean anything. For each cell our DFT code printed the axis, the mesh, and the electronic, ionic and total phases, and returned the stress in GPa, as xx, yy, zz, yz, xz and xy, and the forces in eV/Å:

```
strain xx +1%
b1 3×2×2 -0.65794070 175.67774180 175.01980109
b2 3×2×2 0.53407920 219.32247992 219.85655912
b3 3×2×2 -0.03591737 190.10894512 190.07302775
stress 0.7647 0.2335 0.2243 0.0071 -0.0167 -0.0098
Na1 0.01768 -0.00109 -0.00249
Na2 0.01671 -0.00161 -0.00261
Al1 -0.01701 0.00034 -0.00013
Al2 -0.18751 0.05401 0.00885
Al3 -0.06462 -0.02416 -0.01806
Al4 -0.01495 -0.00924 -0.00195
Al5 -0.19112 0.04892 0.00388
Al6 -0.06528 -0.02272 -0.01550
Ti1 0.26511 0.00584 0.01042
Ti2 -0.23417 -0.02100 0.00922
Ti3 -0.02629 -0.11010 0.05382
Ti4 0.23727 0.00696 0.00630
Ti5 -0.23885 -0.02204 0.00815
Ti6 -0.01283 -0.11411 0.03851
Cl1 0.28656 -0.04702 -0.00759
Cl2 -0.03188 0.02083 0.03641
Cl3 -0.02431 0.02887 0.04364
Cl4 -0.01801 -0.01302 0.00990
Cl5 -0.10403 -0.01718 0.01104
Cl6 0.04010 -0.02452 0.04837
Cl7 -0.01980 0.00443 -0.02572
Cl8 -0.05010 -0.05508 -0.04768
Cl9 0.06562 0.05205 0.05583
Cl10 -0.12456 0.10804 0.03958
Cl11 -0.32969 -0.00269 -0.00760
Cl12 -0.05802 0.05080 -0.06641
Cl13 -0.03057 0.03127 -0.05289
Cl14 0.16759 0.08363 -0.09870
Cl15 0.02268 -0.02806 -0.04867
Cl16 -0.03163 0.02149 0.03590
Cl17 0.05909 -0.06852 -0.02996
Cl18 0.10258 -0.03630 -0.00014
Cl19 0.29048 -0.04337 -0.00362
Cl20 -0.03328 0.02326 0.03850
Cl21 -0.02331 0.02859 0.04491
Cl22 0.01590 0.04950 0.00309
Cl23 -0.01833 -0.01373 0.01102
Cl24 -0.10118 -0.01905 0.00952
Cl25 0.04447 -0.02223 0.04723
Cl26 -0.01901 0.00286 -0.02448
Cl27 -0.04417 -0.05277 -0.04424
Cl28 0.07064 0.04994 0.06112
Cl29 -0.13108 0.10785 0.03740
Cl30 -0.06466 0.05935 -0.06211
Cl31 -0.02959 0.03176 -0.05296
Cl32 -0.01532 -0.04664 -0.00083
Cl33 0.02348 -0.02654 -0.05143
Cl34 -0.03327 0.02288 0.03813
Cl35 0.05552 -0.06263 -0.03401
Cl36 0.10155 -0.03801 -0.00099
Br1 0.01977 -0.02390 0.04123
Br2 0.01653 0.04608 0.00595
Br3 0.30355 0.00843 -0.00404
Br4 -0.01274 -0.04157 0.00031
Br5 0.01840 -0.02344 0.04172
Br6 0.30842 0.01265 -0.00279
Br7 -0.30012 -0.00698 -0.00734
Br8 0.15152 0.07871 -0.08502

strain xx -1%
b1 3×2×2 -0.66840004 175.67774180 175.00934175
b2 3×2×2 0.52983855 219.32247992 219.85231847
b3 3×2×2 -0.03566267 190.10894512 190.07328245
stress -0.8231 -0.2480 -0.2361 -0.0081 0.0192 0.0091
Na1 -0.01930 -0.00005 0.00106
Na2 -0.01811 0.00207 0.00165
Al1 0.01740 0.00234 0.00182
Al2 0.21784 -0.05773 -0.00751
Al3 0.07930 0.02522 0.01982
Al4 0.01755 0.01003 -0.00024
Al5 0.21958 -0.05308 0.00003
Al6 0.08012 0.02619 0.01636
Ti1 -0.29730 -0.00527 -0.00993
Ti2 0.26448 0.02138 -0.00913
Ti3 0.03160 0.11896 -0.05907
Ti4 -0.26725 -0.00693 -0.00669
Ti5 0.26977 0.02386 -0.00845
Ti6 0.01813 0.12238 -0.04095
Cl1 -0.31508 0.05207 0.00854
Cl2 0.03365 -0.02219 -0.03757
Cl3 0.02321 -0.02909 -0.04414
Cl4 0.01823 0.01433 -0.01044
Cl5 0.10374 0.01828 -0.01479
Cl6 -0.04219 0.02463 -0.04917
Cl7 0.02059 -0.00374 0.02543
Cl8 0.05113 0.05504 0.04739
Cl9 -0.06691 -0.05826 -0.05844
Cl10 0.12731 -0.11266 -0.04150
Cl11 0.36130 0.00383 0.00883
Cl12 0.05774 -0.05146 0.06773
Cl13 0.02985 -0.03201 0.05366
Cl14 -0.17598 -0.08807 0.10352
Cl15 -0.02144 0.02797 0.04914
Cl16 0.03231 -0.02216 -0.03582
Cl17 -0.05884 0.07443 0.03479
Cl18 -0.11839 0.03513 -0.00138
Cl19 -0.31799 0.04879 0.00445
Cl20 0.03407 -0.02303 -0.03924
Cl21 0.02196 -0.02972 -0.04506
Cl22 -0.01378 -0.05059 -0.00304
Cl23 0.01974 0.01135 -0.00928
Cl24 0.10037 0.01984 -0.01122
Cl25 -0.04735 0.02324 -0.04918
Cl26 0.01952 -0.00290 0.02448
Cl27 0.04377 0.05151 0.04458
Cl28 -0.07099 -0.05644 -0.06520
Cl29 0.13372 -0.11552 -0.03978
Cl30 0.06572 -0.05965 0.06317
Cl31 0.02863 -0.03340 0.05319
Cl32 0.01373 0.04681 0.00165
Cl33 -0.02247 0.02745 0.05105
Cl34 0.03296 -0.02240 -0.04026
Cl35 -0.05458 0.06914 0.03872
Cl36 -0.11899 0.03498 0.00032
Br1 -0.01968 0.02401 -0.04274
Br2 -0.01593 -0.04686 -0.00668
Br3 -0.33378 -0.00862 0.00615
Br4 0.01105 0.04323 0.00122
Br5 -0.01741 0.02375 -0.04267
Br6 -0.33938 -0.01394 0.00375
Br7 0.33032 0.00764 0.00733
Br8 -0.15740 -0.08414 0.08972

strain yy +1%
b1 3×2×2 -0.66793556 175.67774180 175.00980624
b2 3×2×2 0.52732699 219.32247992 219.84980691
b3 3×2×2 -0.03637623 190.10894512 190.07256889
stress 0.2342 0.7341 0.2958 0.0517 0.0006 0.0335
Na1 -0.00951 -0.00098 -0.00862
Na2 -0.00819 -0.00070 -0.00922
Al1 -0.06159 0.03578 0.03243
Al2 0.06963 0.04385 -0.02663
Al3 0.04148 0.15896 -0.02528
Al4 -0.04003 0.02488 0.04597
Al5 0.06968 0.04581 -0.02745
Al6 0.04119 0.16053 -0.02484
Ti1 -0.11751 -0.15781 -0.01045
Ti2 0.12194 0.16591 -0.00699
Ti3 0.10231 -0.00165 0.03902
Ti4 -0.12759 -0.18946 0.01356
Ti5 0.12688 0.19536 -0.00413
Ti6 0.10286 0.00871 0.04971
Cl1 0.01917 0.00073 0.00859
Cl2 -0.02501 0.06332 0.06602
Cl3 -0.03330 0.05095 0.07191
Cl4 -0.02921 -0.26840 0.01356
Cl5 -0.02940 0.01260 -0.01683
Cl6 0.02578 -0.04209 0.05391
Cl7 -0.00124 0.02190 -0.04348
Cl8 -0.07428 -0.14418 -0.09617
Cl9 0.04020 0.08768 0.05958
Cl10 -0.10921 0.13098 0.04213
Cl11 -0.02287 0.00514 0.00424
Cl12 -0.04847 0.06238 -0.05996
Cl13 -0.03369 0.04827 -0.06823
Cl14 0.05847 0.05508 -0.04044
Cl15 0.03527 -0.05594 -0.07467
Cl16 -0.02872 0.06521 0.07344
Cl17 0.08194 -0.14821 -0.05720
Cl18 -0.02186 -0.13812 -0.00938
Cl19 0.01862 0.00277 0.00726
Cl20 -0.02637 0.06501 0.06686
Cl21 -0.03300 0.04703 0.07151
Cl22 0.08695 0.28466 -0.00411
Cl23 -0.02846 -0.26891 0.01441
Cl24 -0.03179 0.00870 -0.01476
Cl25 0.02288 -0.03678 0.04863
Cl26 -0.00100 0.02226 -0.04434
Cl27 -0.07247 -0.14768 -0.10105
Cl28 0.03617 0.07518 0.05388
Cl29 -0.10654 0.12446 0.03484
Cl30 -0.05767 0.08016 -0.06830
Cl31 -0.03383 0.04805 -0.07054
Cl32 -0.08013 -0.29452 0.00177
Cl33 0.03199 -0.04698 -0.06781
Cl34 -0.03079 0.06655 0.07208
Cl35 0.07620 -0.14030 -0.06295
Cl36 -0.02318 -0.13758 -0.00951
Br1 0.03010 -0.04945 0.07070
Br2 0.08140 0.25096 0.00699
Br3 0.01766 -0.00482 -0.00440
Br4 -0.07637 -0.26186 0.00443
Br5 0.02717 -0.03927 0.06659
Br6 0.01635 0.00024 -0.00640
Br7 -0.01544 0.00441 0.00522
Br8 0.05629 0.05122 -0.03509

strain yy -1%
b1 3×2×2 -0.65836647 175.67774180 175.01937533
b2 3×2×2 0.53663971 219.32247992 219.85911964
b3 3×2×2 -0.03521766 190.10894512 190.07372746
stress -0.2472 -0.7856 -0.3123 -0.0565 -0.0007 -0.0411
Na1 0.00922 -0.00062 0.00754
Na2 0.00797 0.00068 0.00871
Al1 0.06924 -0.03729 -0.03558
Al2 -0.07353 -0.05360 0.02900
Al3 -0.04768 -0.18464 0.02852
Al4 0.04786 -0.02798 -0.05406
Al5 -0.07597 -0.05665 0.03178
Al6 -0.04727 -0.18373 0.02736
Ti1 0.12790 0.18014 0.01308
Ti2 -0.13202 -0.19005 0.00831
Ti3 -0.10726 0.00079 -0.04323
Ti4 0.13867 0.21463 -0.01428
Ti5 -0.13713 -0.22128 0.00460
Ti6 -0.10668 -0.01142 -0.05285
Cl1 -0.01945 -0.00089 -0.00953
Cl2 0.02727 -0.06513 -0.06857
Cl3 0.03342 -0.05073 -0.07349
Cl4 0.03331 0.29656 -0.01449
Cl5 0.02654 -0.01433 0.01671
Cl6 -0.02870 0.04181 -0.05473
Cl7 0.00099 -0.02036 0.04301
Cl8 0.07917 0.14796 0.10048
Cl9 -0.04154 -0.09346 -0.06219
Cl10 0.11384 -0.13333 -0.04389
Cl11 0.02209 -0.00474 -0.00390
Cl12 0.04977 -0.06195 0.06105
Cl13 0.03382 -0.04841 0.06960
Cl14 -0.06150 -0.05491 0.03946
Cl15 -0.03547 0.05581 0.07623
Cl16 0.03007 -0.06637 -0.07471
Cl17 -0.08756 0.15797 0.06396
Cl18 0.02787 0.14982 0.00949
Cl19 -0.01743 -0.00228 -0.00770
Cl20 0.02766 -0.06518 -0.06895
Cl21 0.03297 -0.04730 -0.07262
Cl22 -0.09490 -0.30976 0.00474
Cl23 0.03365 0.29331 -0.01303
Cl24 0.02890 -0.01066 0.01619
Cl25 -0.02610 0.03734 -0.05047
Cl26 0.00049 -0.02159 0.04429
Cl27 0.07591 0.15042 0.10663
Cl28 -0.03596 -0.08080 -0.05706
Cl29 0.11014 -0.12929 -0.03657
Cl30 0.06050 -0.07957 0.07010
Cl31 0.03380 -0.04885 0.07152
Cl32 0.08792 0.32033 -0.00129
Cl33 -0.03224 0.04761 0.06796
Cl34 0.03122 -0.06657 -0.07530
Cl35 -0.08062 0.15035 0.06970
Cl36 0.02760 0.14718 0.01022
Br1 -0.03125 0.04954 -0.07357
Br2 -0.09018 -0.27288 -0.00828
Br3 -0.01736 0.00601 0.00625
Br4 0.08391 0.28649 -0.00344
Br5 -0.02742 0.03880 -0.06865
Br6 -0.01640 0.00013 0.00745
Br7 0.01524 -0.00512 -0.00607
Br8 -0.05745 -0.05196 0.03454

strain zz +1%
b1 3×2×2 -0.66455337 175.67774180 175.01318843
b2 3×2×2 0.53400262 219.32247992 219.85648254
b3 3×2×2 -0.03554374 190.10894512 190.07340138
stress 0.2233 0.2933 0.7502 -0.0060 0.0330 -0.0900
Na1 -0.00275 -0.00265 0.01011
Na2 -0.00507 -0.00243 0.01076
Al1 0.04005 -0.07028 0.01856
Al2 0.09056 -0.13678 -0.06008
Al3 0.10174 -0.14620 0.02244
Al4 0.02111 -0.05935 -0.00375
Al5 0.09002 -0.13520 -0.05408
Al6 0.10310 -0.14625 0.01723
Ti1 -0.12543 0.16981 0.02187
Ti2 0.13630 -0.17236 0.00555
Ti3 -0.06471 0.09738 -0.07071
Ti4 -0.12683 0.16851 0.00356
Ti5 0.13951 -0.17054 -0.00202
Ti6 -0.05825 0.10367 -0.07501
Cl1 0.00699 -0.01026 0.00188
Cl2 -0.06202 0.09700 0.18746
Cl3 -0.07295 0.09504 0.18574
Cl4 0.00817 -0.01050 0.00217
Cl5 -0.06990 0.02239 -0.08414
Cl6 0.08256 -0.08146 0.17932
Cl7 -0.04681 0.06907 -0.21669
Cl8 -0.05107 -0.08370 -0.08163
Cl9 0.05912 0.05918 0.08304
Cl10 -0.03396 0.03251 0.02437
Cl11 -0.02099 -0.00169 0.00124
Cl12 -0.08493 0.07563 -0.13025
Cl13 -0.07790 0.09675 -0.18671
Cl14 0.07298 0.04300 -0.06033
Cl15 0.07253 -0.10112 -0.18716
Cl16 -0.07109 0.10002 0.19264
Cl17 0.01412 -0.03541 -0.03249
Cl18 0.01254 -0.01903 -0.00031
Cl19 0.00739 -0.00971 0.00612
Cl20 -0.06376 0.09650 0.18278
Cl21 -0.07528 0.09485 0.19248
Cl22 0.01193 0.02625 0.00577
Cl23 0.00906 -0.01212 0.00305
Cl24 -0.06933 0.02256 -0.08632
Cl25 0.08480 -0.07707 0.17744
Cl26 -0.04509 0.06888 -0.21913
Cl27 -0.04608 -0.08669 -0.08134
Cl28 0.06560 0.05956 0.08871
Cl29 -0.03331 0.02795 0.02176
Cl30 -0.07473 0.07278 -0.10297
Cl31 -0.07766 0.09684 -0.18835
Cl32 -0.01074 -0.02566 0.00326
Cl33 0.07576 -0.09583 -0.19781
Cl34 -0.07241 0.09891 0.18665
Cl35 0.01881 -0.04258 -0.04087
Cl36 0.01209 -0.02003 -0.00093
Br1 0.06074 -0.09244 0.17285
Br2 0.01034 0.02243 0.00772
Br3 0.01800 0.00198 0.00321
Br4 -0.00835 -0.01986 0.00312
Br5 0.06277 -0.08932 0.18182
Br6 0.01830 0.00296 0.00549
Br7 -0.01641 -0.00236 0.00198
Br8 0.06067 0.03644 -0.04909

strain zz -1%
b1 3×2×2 -0.66179321 175.67774180 175.01594858
b2 3×2×2 0.52998056 219.32247992 219.85246048
b3 3×2×2 -0.03609703 190.10894512 190.07284809
stress -0.2371 -0.3149 -0.7959 0.0076 -0.0372 0.0986
Na1 0.00192 0.00153 -0.01201
Na2 0.00451 0.00291 -0.01224
Al1 -0.04089 0.07971 -0.01937
Al2 -0.09627 0.14984 0.06376
Al3 -0.11158 0.15980 -0.02739
Al4 -0.01792 0.06542 0.00114
Al5 -0.09808 0.14721 0.05898
Al6 -0.11303 0.16244 -0.02216
Ti1 0.13634 -0.18351 -0.02294
Ti2 -0.14770 0.18626 -0.00463
Ti3 0.07337 -0.10543 0.07816
Ti4 0.13761 -0.18224 -0.00310
Ti5 -0.15086 0.18514 0.00299
Ti6 0.06769 -0.11285 0.08448
Cl1 -0.00701 0.01080 -0.00173
Cl2 0.06804 -0.10527 -0.19781
Cl3 0.07776 -0.10222 -0.19618
Cl4 -0.00887 0.01152 -0.00138
Cl5 0.07122 -0.02647 0.09154
Cl6 -0.09162 0.08780 -0.18935
Cl7 0.05200 -0.07566 0.23115
Cl8 0.05386 0.08545 0.08156
Cl9 -0.06259 -0.06570 -0.08588
Cl10 0.03370 -0.03175 -0.02406
Cl11 0.02060 0.00280 -0.00083
Cl12 0.08906 -0.07919 0.13409
Cl13 0.08305 -0.10409 0.19648
Cl14 -0.07682 -0.04393 0.05890
Cl15 -0.07714 0.10819 0.19680
Cl16 0.07702 -0.10752 -0.20165
Cl17 -0.01323 0.03889 0.03607
Cl18 -0.01251 0.01805 -0.00008
Cl19 -0.00596 0.01099 -0.00605
Cl20 0.06879 -0.10289 -0.19191
Cl21 0.08016 -0.10291 -0.20288
Cl22 -0.01100 -0.02708 -0.00629
Cl23 -0.00869 0.00950 -0.00001
Cl24 0.07031 -0.02723 0.09557
Cl25 -0.09455 0.08412 -0.18880
Cl26 0.04991 -0.07632 0.23425
Cl27 0.04716 0.08740 0.08177
Cl28 -0.06840 -0.06663 -0.09283
Cl29 0.03238 -0.02978 -0.02194
Cl30 0.07843 -0.07459 0.10469
Cl31 0.08255 -0.10505 0.19775
Cl32 0.01005 0.02543 -0.00301
Cl33 -0.08126 0.10385 0.20794
Cl34 0.07736 -0.10504 -0.19715
Cl35 -0.01756 0.04726 0.04432
Cl36 -0.01370 0.01714 0.00121
Br1 -0.06549 0.09944 -0.18327
Br2 -0.01077 -0.02290 -0.00888
Br3 -0.01802 -0.00156 -0.00225
Br4 0.00771 0.02106 -0.00196
Br5 -0.06705 0.09660 -0.19277
Br6 -0.01876 -0.00296 -0.00583
Br7 0.01671 0.00247 -0.00290
Br8 -0.06207 -0.03828 0.04794

strain yz +2%
b1 3×2×2 -0.66616333 175.67774180 175.01157847
b2 3×2×2 0.53175691 219.32247992 219.85423683
b3 3×2×2 -0.03227974 190.10894512 190.07666538
stress 0.0074 0.0950 -0.0339 0.5816 -0.1818 0.0079
Na1 -0.01007 -0.01086 -0.01336
Na2 -0.00956 -0.01243 -0.01319
Al1 -0.30273 0.06863 -0.15646
Al2 0.06511 -0.03338 -0.29864
Al3 0.02106 -0.04776 -0.32699
Al4 -0.31477 0.09560 -0.13413
Al5 0.06916 -0.03476 -0.29330
Al6 0.01954 -0.04613 -0.33050
Ti1 -0.00896 -0.04284 0.36226
Ti2 -0.01127 0.00292 -0.35689
Ti3 0.37890 0.06498 0.23333
Ti4 -0.01204 0.01008 0.36230
Ti5 -0.00996 0.00963 -0.35782
Ti6 0.35386 0.08906 0.24316
Cl1 0.01147 0.01642 -0.02455
Cl2 -0.07965 0.14322 0.20808
Cl3 -0.06652 0.11476 0.17270
Cl4 0.01263 0.02193 -0.02055
Cl5 0.08282 -0.03847 0.05753
Cl6 -0.09128 0.09241 -0.16990
Cl7 0.05671 -0.10129 0.16591
Cl8 -0.11219 -0.17116 -0.15702
Cl9 0.09248 0.12227 0.13063
Cl10 -0.07781 0.07524 0.03879
Cl11 -0.00204 0.00963 -0.00743
Cl12 0.11697 -0.12689 0.16842
Cl13 0.08030 -0.11787 0.19523
Cl14 -0.10775 -0.06392 0.07142
Cl15 0.07136 -0.12018 -0.18658
Cl16 -0.10172 0.14116 0.21407
Cl17 0.05618 -0.12271 -0.08078
Cl18 -0.00636 -0.02451 -0.04262
Cl19 0.01068 0.01412 -0.02396
Cl20 -0.08253 0.14459 0.20548
Cl21 -0.06657 0.11048 0.17099
Cl22 0.00443 -0.00240 0.01913
Cl23 0.01433 0.01939 -0.01897
Cl24 0.08481 -0.03490 0.05934
Cl25 -0.08854 0.08320 -0.16203
Cl26 0.05469 -0.10409 0.16662
Cl27 -0.10761 -0.18287 -0.16118
Cl28 0.09119 0.11293 0.13044
Cl29 -0.07128 0.05821 0.03104
Cl30 0.12320 -0.14384 0.16134
Cl31 0.07971 -0.12012 0.19521
Cl32 -0.00062 0.00015 -0.01755
Cl33 0.06890 -0.10652 -0.18106
Cl34 -0.10441 0.13966 0.20905
Cl35 0.06679 -0.13193 -0.09484
Cl36 -0.00746 -0.02589 -0.04229
Br1 -0.07339 0.13160 -0.18995
Br2 0.01118 0.02133 0.02010
Br3 -0.00356 -0.00976 0.00412
Br4 -0.00017 0.00470 -0.01475
Br5 -0.06755 0.11831 -0.18385
Br6 -0.00254 -0.01296 0.00641
Br7 0.00035 0.01118 -0.00731
Br8 -0.09800 -0.05738 0.06534

strain yz -2%
b1 3×2×2 -0.66023742 175.67774180 175.01750438
b2 3×2×2 0.53212236 219.32247992 219.85460229
b3 3×2×2 -0.03935081 190.10894512 190.06959431
stress -0.0231 -0.1213 -0.0067 -0.5854 0.1785 -0.0009
Na1 0.00974 0.01001 0.01238
Na2 0.00932 0.01301 0.01287
Al1 0.30364 -0.05824 0.15552
Al2 -0.07354 0.04628 0.30823
Al3 -0.03470 0.06273 0.33350
Al4 0.31751 -0.08973 0.12900
Al5 -0.07998 0.04646 0.30468
Al6 -0.03306 0.06329 0.33683
Ti1 0.02067 0.02766 -0.36070
Ti2 -0.00110 0.01247 0.35750
Ti3 -0.37750 -0.07982 -0.23547
Ti4 0.02368 -0.02638 -0.36421
Ti5 -0.00205 0.00657 0.35741
Ti6 -0.35190 -0.10592 -0.24557
Cl1 -0.01103 -0.01618 0.02366
Cl2 0.08965 -0.15392 -0.22412
Cl3 0.07230 -0.12135 -0.18725
Cl4 -0.01430 -0.02158 0.01917
Cl5 -0.08009 0.03512 -0.05354
Cl6 0.08247 -0.08819 0.15812
Cl7 -0.05212 0.09749 -0.15625
Cl8 0.12299 0.18553 0.16639
Cl9 -0.10056 -0.13417 -0.13971
Cl10 0.08038 -0.07669 -0.03853
Cl11 0.00136 -0.00865 0.00800
Cl12 -0.10834 0.12113 -0.15806
Cl13 -0.07375 0.11080 -0.18146
Cl14 0.10076 0.06189 -0.06985
Cl15 -0.07792 0.12855 0.20154
Cl16 0.11081 -0.15106 -0.22903
Cl17 -0.05876 0.13192 0.08558
Cl18 0.00706 0.02535 0.04099
Cl19 -0.00882 -0.01304 0.02355
Cl20 0.09173 -0.15377 -0.22072
Cl21 0.07214 -0.11745 -0.18480
Cl22 -0.00194 0.00403 -0.01833
Cl23 -0.01495 -0.02267 0.01980
Cl24 -0.08189 0.03182 -0.05362
Cl25 0.07993 -0.07893 0.14999
Cl26 -0.05052 0.09938 -0.15632
Cl27 0.11681 0.19662 0.17236
Cl28 -0.09763 -0.12371 -0.14065
Cl29 0.07255 -0.06200 -0.03106
Cl30 -0.11327 0.13708 -0.15169
Cl31 -0.07331 0.11211 -0.18178
Cl32 -0.00148 -0.00205 0.01828
Cl33 -0.07492 0.11414 0.19364
Cl34 0.11272 -0.14839 -0.22564
Cl35 -0.07044 0.14401 0.10096
Cl36 0.00655 0.02479 0.04137
Br1 0.06617 -0.12498 0.17517
Br2 -0.01027 -0.02025 -0.01999
Br3 0.00375 0.01051 -0.00270
Br4 -0.00173 -0.00496 0.01624
Br5 0.06178 -0.11271 0.17060
Br6 0.00248 0.01283 -0.00582
Br7 -0.00053 -0.01128 0.00689
Br8 0.09329 0.05446 -0.06337

strain xz +2%
b1 3×2×2 -0.66327737 175.67774180 175.01446442
b2 3×2×2 0.53011178 219.32247992 219.85259170
b3 3×2×2 -0.03824782 190.10894512 190.07069730
stress -0.0441 -0.0076 0.0576 -0.1798 0.4349 0.0191
Na1 -0.00103 -0.02072 0.01174
Na2 -0.00307 -0.01972 0.00696
Al1 0.01437 -0.25630 0.04900
Al2 -0.00620 0.07117 0.19617
Al3 -0.01779 0.04797 0.22193
Al4 0.01603 -0.27119 0.00510
Al5 -0.02138 0.07804 0.19832
Al6 -0.01231 0.04605 0.22592
Ti1 0.01011 -0.01600 -0.25765
Ti2 0.01939 -0.00555 0.27653
Ti3 0.10432 0.36276 -0.15991
Ti4 0.00367 -0.01461 -0.25426
Ti5 0.01494 -0.00369 0.27418
Ti6 0.07787 0.34181 -0.15130
Cl1 -0.01546 0.01707 0.01511
Cl2 0.06778 -0.09602 -0.14400
Cl3 0.06772 -0.06989 -0.14123
Cl4 0.00972 0.00678 0.01392
Cl5 0.02565 0.06637 -0.13761
Cl6 0.07743 -0.07103 0.14669
Cl7 -0.06007 0.05364 -0.11035
Cl8 -0.07084 -0.10885 -0.08596
Cl9 0.10985 0.08409 0.12545
Cl10 0.07417 -0.07599 -0.04110
Cl11 -0.00887 0.00359 -0.02067
Cl12 -0.13809 0.08969 -0.15519
Cl13 -0.08149 0.07636 -0.14855
Cl14 -0.18758 -0.10932 0.14258
Cl15 -0.07875 0.07620 0.13896
Cl16 0.09150 -0.10073 -0.15446
Cl17 -0.07482 0.05766 0.03979
Cl18 -0.00102 -0.01462 0.02848
Cl19 -0.00681 0.01517 0.01547
Cl20 0.07122 -0.09818 -0.14579
Cl21 0.07298 -0.07019 -0.14261
Cl22 0.00863 -0.00463 0.01437
Cl23 0.01044 0.00668 0.01525
Cl24 0.01912 0.06845 -0.13461
Cl25 0.07756 -0.06902 0.15038
Cl26 -0.05822 0.05096 -0.10590
Cl27 -0.06717 -0.10426 -0.07711
Cl28 0.12274 0.08256 0.13719
Cl29 0.07049 -0.07188 -0.03728
Cl30 -0.12753 0.09521 -0.13481
Cl31 -0.08115 0.07506 -0.14714
Cl32 -0.00371 0.00209 -0.01099
Cl33 -0.08077 0.07372 0.14703
Cl34 0.09861 -0.10363 -0.15731
Cl35 -0.08375 0.06947 0.04979
Cl36 -0.00416 -0.01484 0.02939
Br1 0.06867 -0.06895 0.11577
Br2 0.01447 0.00473 0.01353
Br3 -0.01433 -0.00166 0.01659
Br4 -0.00312 0.00256 -0.00787
Br5 0.07094 -0.06394 0.12018
Br6 -0.01140 -0.00115 0.01938
Br7 -0.00497 0.00300 -0.01875
Br8 -0.16466 -0.10237 0.12128

strain xz -2%
b1 3×2×2 -0.66291740 175.67774180 175.01482440
b2 3×2×2 0.53387392 219.32247992 219.85635384
b3 3×2×2 -0.03339762 190.10894512 190.07554750
stress 0.0277 -0.0101 -0.0828 0.1803 -0.4370 -0.0149
Na1 -0.00165 0.01962 -0.01440
Na2 0.00102 0.02041 -0.00940
Al1 -0.01826 0.26995 -0.04717
Al2 0.00472 -0.05984 -0.18927
Al3 0.01619 -0.04134 -0.21816
Al4 -0.01498 0.28175 -0.00462
Al5 0.01705 -0.06738 -0.18910
Al6 0.01082 -0.03704 -0.22334
Ti1 -0.00370 0.00904 0.25762
Ti2 -0.02635 0.01406 -0.27828
Ti3 -0.08973 -0.36180 0.15690
Ti4 0.00196 0.00811 0.25410
Ti5 -0.02137 0.01258 -0.27599
Ti6 -0.06258 -0.34265 0.15230
Cl1 0.01675 -0.01491 -0.01725
Cl2 -0.06510 0.08975 0.13799
Cl3 -0.06513 0.06552 0.13531
Cl4 -0.01131 -0.00784 -0.01510
Cl5 -0.01898 -0.06667 0.13483
Cl6 -0.08343 0.07546 -0.15490
Cl7 0.06126 -0.05571 0.11324
Cl8 0.07506 0.11338 0.08979
Cl9 -0.11747 -0.09528 -0.13622
Cl10 -0.07161 0.07412 0.04199
Cl11 0.00579 -0.00353 0.02152
Cl12 0.14537 -0.09748 0.16620
Cl13 0.08474 -0.08235 0.15722
Cl14 0.17132 0.10085 -0.13631
Cl15 0.07744 -0.07206 -0.13282
Cl16 -0.08853 0.09419 0.14756
Cl17 0.07406 -0.05093 -0.03422
Cl18 -0.00145 0.01367 -0.03029
Cl19 0.00960 -0.01234 -0.01721
Cl20 -0.06932 0.09334 0.14005
Cl21 -0.07062 0.06520 0.13670
Cl22 -0.00706 0.00382 -0.01437
Cl23 -0.01083 -0.01150 -0.01419
Cl24 -0.01346 -0.06933 0.13410
Cl25 -0.08456 0.07454 -0.16015
Cl26 0.05914 -0.05361 0.10886
Cl27 0.06883 0.10699 0.08153
Cl28 -0.13075 -0.09433 -0.15058
Cl29 -0.06885 0.06775 0.03775
Cl30 0.13499 -0.10206 0.14280
Cl31 0.08409 -0.08175 0.15498
Cl32 0.00284 -0.00237 0.01150
Cl33 0.07873 -0.06845 -0.14086
Cl34 -0.09660 0.09803 0.14791
Cl35 0.08262 -0.06124 -0.04371
Cl36 0.00007 0.01199 -0.03048
Br1 -0.07013 0.07316 -0.12201
Br2 -0.01442 -0.00517 -0.01433
Br3 0.01573 0.00296 -0.01539
Br4 0.00201 -0.00113 0.00901
Br5 -0.07182 0.06792 -0.12606
Br6 0.01186 0.00217 -0.01923
Br7 0.00321 -0.00388 0.01885
Br8 0.15270 0.09362 -0.11525

strain xy +2%
b1 3×2×2 -0.65965361 175.67774180 175.01808818
b2 3×2×2 0.52657021 219.32247992 219.84905013
b3 3×2×2 -0.03774578 190.10894512 190.07119934
stress -0.0296 0.0625 -0.1967 0.0014 0.0182 0.4542
Na1 -0.00813 -0.01715 -0.02697
Na2 -0.01034 -0.01332 -0.02638
Al1 0.01319 -0.12657 -0.28109
Al2 0.07844 0.12917 0.06726
Al3 -0.07245 0.13999 0.01687
Al4 -0.00457 -0.08232 -0.29882
Al5 0.06719 0.13066 0.07179
Al6 -0.07212 0.14000 0.01321
Ti1 0.01828 -0.22959 -0.00488
Ti2 -0.04009 0.23436 -0.01490
Ti3 -0.24378 0.19961 0.37071
Ti4 0.02419 -0.23973 -0.00819
Ti5 -0.05447 0.23975 -0.01271
Ti6 -0.25262 0.19282 0.35186
Cl1 -0.08940 0.04057 0.01602
Cl2 0.04939 -0.06503 -0.08679
Cl3 0.04725 -0.05393 -0.06944
Cl4 -0.02164 -0.08044 0.01713
Cl5 -0.03572 -0.06229 0.06655
Cl6 -0.04008 0.04685 -0.07610
Cl7 0.01560 -0.01339 0.07029
Cl8 -0.08242 -0.13480 -0.11207
Cl9 0.10828 0.08150 0.09564
Cl10 0.21525 -0.20614 -0.08205
Cl11 -0.01406 -0.01972 0.00332
Cl12 0.10302 -0.10472 0.10131
Cl13 0.05324 -0.05920 0.08416
Cl14 0.15502 0.09859 -0.10296
Cl15 -0.04201 0.05606 0.07260
Cl16 0.05516 -0.05690 -0.10294
Cl17 -0.15457 0.18536 0.05717
Cl18 -0.05251 -0.05349 -0.00401
Cl19 -0.08117 0.03849 0.01494
Cl20 0.05256 -0.06672 -0.09029
Cl21 0.05002 -0.05217 -0.07033
Cl22 0.07737 0.16129 -0.00058
Cl23 -0.01891 -0.08142 0.01977
Cl24 -0.03888 -0.06650 0.06808
Cl25 -0.03826 0.04344 -0.07620
Cl26 0.01289 -0.01267 0.06774
Cl27 -0.07808 -0.12947 -0.10646
Cl28 0.10535 0.07250 0.09355
Cl29 0.21926 -0.20149 -0.07673
Cl30 0.12006 -0.12521 0.10776
Cl31 0.05533 -0.05743 0.08280
Cl32 -0.06950 -0.15248 0.00393
Cl33 -0.03991 0.04963 0.06770
Cl34 0.05622 -0.05829 -0.10635
Cl35 -0.14235 0.17050 0.06855
Cl36 -0.05421 -0.05526 -0.00382
Br1 -0.04103 0.05518 -0.07683
Br2 0.07250 0.15202 0.00655
Br3 0.01733 0.01890 0.00032
Br4 -0.06891 -0.14482 0.00373
Br5 -0.04012 0.04732 -0.07109
Br6 0.02964 0.01639 0.00095
Br7 -0.02036 -0.01416 0.00213
Br8 0.15054 0.09586 -0.09546

strain xy -2%
b1 3×2×2 -0.66644038 175.67774180 175.01130142
b2 3×2×2 0.53723360 219.32247992 219.85971352
b3 3×2×2 -0.03381813 190.10894512 190.07512699
stress 0.0079 -0.0861 0.1801 -0.0074 -0.0159 -0.4563
Na1 0.00755 0.01583 0.02681
Na2 0.00973 0.01360 0.02702
Al1 -0.00432 0.12043 0.27823
Al2 -0.07914 -0.13436 -0.06303
Al3 0.07287 -0.13877 -0.01374
Al4 0.01175 0.07586 0.29013
Al5 -0.07073 -0.13651 -0.06516
Al6 0.07273 -0.13654 -0.01100
Ti1 -0.01178 0.23589 0.00669
Ti2 0.03526 -0.23972 0.01562
Ti3 0.23571 -0.18419 -0.37641
Ti4 -0.01884 0.24563 0.00786
Ti5 0.05040 -0.24443 0.01270
Ti6 0.24602 -0.17673 -0.35528
Cl1 0.08507 -0.04228 -0.01691
Cl2 -0.04740 0.06297 0.08355
Cl3 -0.04742 0.05355 0.06696
Cl4 0.02246 0.08287 -0.01823
Cl5 0.03774 0.06422 -0.06935
Cl6 0.03612 -0.04583 0.07309
Cl7 -0.01734 0.01757 -0.07017
Cl8 0.08757 0.14234 0.11814
Cl9 -0.11363 -0.09307 -0.10348
Cl10 -0.19738 0.18874 0.07474
Cl11 0.01189 0.02190 -0.00260
Cl12 -0.09842 0.10085 -0.09509
Cl13 -0.05300 0.05850 -0.08132
Cl14 -0.16756 -0.10343 0.10903
Cl15 0.04191 -0.05571 -0.06995
Cl16 -0.05364 0.05580 0.10006
Cl17 0.14492 -0.16619 -0.04803
Cl18 0.05619 0.05847 0.00411
Cl19 0.07880 -0.03960 -0.01542
Cl20 -0.05157 0.06610 0.08744
Cl21 -0.05079 0.05081 0.06830
Cl22 -0.07745 -0.16985 0.00073
Cl23 0.02080 0.08015 -0.01871
Cl24 0.04138 0.06849 -0.06912
Cl25 0.03413 -0.04152 0.07206
Cl26 -0.01484 0.01615 -0.06729
Cl27 0.08089 0.13507 0.11233
Cl28 -0.10910 -0.08340 -0.10214
Cl29 -0.20093 0.18135 0.06935
Cl30 -0.11327 0.11999 -0.10026
Cl31 -0.05549 0.05572 -0.08051
Cl32 0.06980 0.15919 -0.00332
Cl33 0.03948 -0.04860 -0.06614
Cl34 -0.05563 0.05824 0.10107
Cl35 0.13422 -0.15190 -0.05910
Cl36 0.05644 0.05852 0.00455
Br1 0.03975 -0.05450 0.07320
Br2 -0.07465 -0.16108 -0.00768
Br3 -0.01599 -0.01910 0.00120
Br4 0.06937 0.15361 -0.00254
Br5 0.04005 -0.04695 0.06835
Br6 -0.02870 -0.01677 -0.00034
Br7 0.01907 0.01489 -0.00280
Br8 -0.16123 -0.10229 0.10178
```

A change of one cycle is a polarisation of one electron's charge times that vector over the volume. For the strain yy the phases change by -0.00957, -0.00931, -0.00116 over 2%. Multiplying by the unstrained vectors, dividing by 1742.63 Å³ and by the strain, and taking 1 e/Å² as 16.022 C/m² gives -0.038, -0.055, -0.008 C/m² along x, y and z. Here and below a 3×6 matrix has the polarisation along x, y and z as rows and the strains xx, yy, zz, yz, xz and xy as columns. With the atoms held, and averaged over the symmetry, the piezoelectric tensor e in C/m² is:

```
 0.044  -0.038  -0.013  -0.014   0.001   0.017
 0.026  -0.055   0.024  -0.004  -0.010  -0.030
-0.002  -0.008   0.004   0.023  -0.016  -0.013
```

Real atoms don't stay put. The strain's forces on them, Λ, shift them by Φ⁻¹Λ, where Φ is the force constants, and the Born charges turn those shifts into a polarisation. The shifts, in Å for a strain of 1, are the following for one atom of each site, along x, y and z:

| Site | xx | yy | zz | yz | xz | xy |
| --- | --- | --- | --- | --- | --- | --- |
| Na1 | 2.52 -0.63 -2.55 | -0.64 -0.69 -2.33 | 0.10 -0.48 1.00 | -0.04 -0.67 -1.29 | 0.14 0.19 0.87 | -0.45 -1.19 -0.96 |
| Na2 | 1.85 -0.56 -3.26 | -0.62 -1.38 -2.04 | -0.05 -0.34 0.53 | -0.04 -0.91 -1.14 | 0.18 0.20 0.59 | -0.56 -0.98 -0.82 |
| Al1 | -0.34 1.21 0.87 | -0.79 3.22 0.93 | 0.53 -1.94 -2.36 | -0.35 0.61 0.84 | -0.50 -1.42 -0.67 | 0.45 -0.24 -0.28 |
| Al2 | 1.63 -0.28 0.57 | 0.08 0.37 0.78 | -0.05 -0.39 0.42 | 0.33 0.29 -0.55 | 0.88 0.53 0.01 | -0.48 0.56 0.25 |
| Al3 | 0.46 -1.39 -0.20 | 0.55 -1.92 0.48 | 0.04 -0.20 -0.33 | 0.24 -0.11 -0.46 | 0.81 0.27 0.44 | -0.99 -0.50 0.18 |
| Al4 | -1.12 3.13 1.71 | -0.43 1.48 0.03 | 0.47 -0.15 -1.53 | -0.33 -0.39 0.56 | -0.28 -0.34 -0.21 | 0.46 -0.85 -0.55 |
| Al5 | 1.45 -0.29 0.59 | 0.36 0.04 0.52 | -0.42 -0.25 0.58 | 0.43 0.13 -0.80 | 0.92 0.42 0.04 | -0.32 0.58 0.21 |
| Al6 | 0.52 -1.16 0.40 | 0.56 -1.92 0.20 | 0.19 -0.14 0.20 | 0.43 -0.14 -0.48 | 0.64 0.43 0.48 | -1.14 -0.49 0.44 |
| Ti1 | -0.68 -0.71 -0.13 | -0.19 0.22 -0.20 | -0.01 0.72 0.22 | -0.15 0.17 0.23 | -0.10 -0.29 0.05 | -0.30 0.56 -0.06 |
| Ti2 | -0.34 0.56 -0.01 | -0.19 -0.14 -0.15 | -0.34 0.36 0.59 | 0.13 0.24 0.21 | 0.03 0.40 -0.42 | 0.25 -0.10 0.10 |
| Ti3 | -0.48 0.29 -1.06 | 0.42 -0.85 -0.38 | 0.04 1.10 -0.37 | -0.26 -0.45 0.30 | -1.22 0.38 0.35 | 0.66 0.43 0.12 |
| Ti4 | -1.35 -0.56 0.58 | 0.21 0.48 -0.65 | -0.14 0.59 0.78 | -0.12 0.12 0.10 | -0.14 -0.40 0.33 | 0.12 0.71 -0.18 |
| Ti5 | -0.50 0.50 -0.37 | -0.20 -0.56 -0.15 | -0.57 0.27 0.46 | 0.33 0.13 -0.15 | 0.05 0.33 -0.64 | 0.51 -0.15 0.28 |
| Ti6 | -0.80 -1.11 -1.09 | 0.20 0.31 -0.32 | 0.44 0.12 -0.11 | -0.20 -0.30 0.52 | -0.63 -0.13 -0.03 | 0.22 0.55 -0.01 |
| Cl1 | 3.78 0.90 -0.59 | 0.25 1.37 1.15 | -0.14 -0.82 0.28 | 0.38 0.63 -0.70 | 0.76 0.44 0.10 | -0.74 0.77 0.52 |
| Cl2 | 0.39 -0.44 0.10 | 0.06 -1.08 0.07 | 0.22 0.26 1.59 | 0.45 0.44 0.18 | 1.45 0.37 0.18 | -0.41 -0.90 0.56 |
| Cl3 | -0.86 -0.18 0.55 | 0.25 0.41 0.29 | -1.02 0.50 1.97 | 0.06 0.84 0.83 | 0.18 0.63 -1.25 | 1.01 -0.29 0.12 |
| Cl4 | -0.48 -1.20 0.71 | -0.51 -3.78 0.09 | 0.50 -0.21 0.38 | 0.32 -0.08 -0.78 | 1.05 0.27 0.82 | -1.22 -0.79 0.18 |
| Cl5 | -0.80 0.04 1.31 | -0.02 0.73 0.61 | -0.33 -0.60 -1.41 | 0.30 -0.89 -0.36 | -0.09 0.31 -0.38 | -0.23 0.36 0.40 |
| Cl6 | 1.28 -2.14 -2.68 | 1.07 -2.85 -1.29 | 0.74 1.11 1.02 | -0.19 -1.82 -1.31 | -1.06 1.27 1.55 | -0.20 0.84 0.34 |
| Cl7 | 1.03 -2.05 -0.30 | 1.45 -1.71 -0.30 | -0.16 -0.37 -1.58 | 0.33 -1.08 -0.09 | -0.87 0.16 0.23 | -0.86 -0.28 0.68 |
| Cl8 | -4.42 2.32 -1.18 | 0.67 -1.78 -1.19 | -0.54 0.76 -0.71 | -0.64 0.49 -1.99 | -0.21 -0.69 -0.05 | -0.03 -0.05 0.14 |
| Cl9 | 2.07 0.13 0.58 | 0.76 2.42 1.12 | -0.72 -0.30 -1.39 | 0.35 -0.40 2.17 | 0.06 0.11 -1.29 | 1.59 -0.08 -0.45 |
| Cl10 | 0.75 2.10 1.26 | -0.05 -0.30 0.77 | -0.03 0.73 0.72 | -0.49 -0.83 2.08 | -2.14 -0.48 -1.38 | 1.77 0.40 -0.52 |
| Cl11 | -2.78 -0.56 -0.89 | -0.20 0.18 0.74 | 0.03 1.08 -0.46 | -0.15 0.78 -0.28 | -0.12 0.61 -0.65 | -0.33 -0.32 0.54 |
| Cl12 | -1.69 3.00 2.43 | -2.00 6.37 3.43 | 1.38 -4.33 -6.13 | -0.85 1.90 3.16 | -0.96 -2.90 -2.47 | 1.50 -0.75 -0.66 |
| Cl13 | -1.21 1.51 0.63 | -0.45 0.72 -0.08 | -0.38 0.42 -1.02 | 0.74 0.06 0.81 | -0.02 0.60 -1.07 | 0.58 -0.33 0.27 |
| Cl14 | 1.26 -1.17 -1.99 | 0.04 1.36 0.23 | -0.13 1.45 -1.32 | -0.62 0.53 1.55 | -1.86 1.04 1.57 | 1.61 0.23 0.04 |
| Cl15 | -0.16 -0.21 0.61 | -0.02 -1.32 -0.27 | 0.07 0.58 -0.92 | -0.04 -0.61 -0.45 | -1.67 -0.09 0.22 | -0.48 0.94 -0.14 |
| Cl16 | 0.84 -1.06 1.01 | -0.42 0.88 0.85 | -0.01 0.17 1.70 | 0.08 0.90 -0.03 | 1.49 0.23 -0.26 | -0.25 0.51 -0.09 |
| Cl17 | -0.49 1.13 -1.17 | -1.65 2.05 -1.70 | 1.39 -2.46 -0.05 | -0.40 1.10 -2.08 | -0.81 -1.94 1.24 | -1.51 -0.66 -0.02 |
| Cl18 | 2.59 -1.04 0.54 | 0.59 -2.05 0.52 | -0.09 -0.29 0.18 | 0.29 0.04 -1.32 | 0.87 0.34 0.30 | -1.01 0.16 -0.06 |
| Cl19 | 3.64 1.20 -0.31 | 0.47 0.84 0.21 | -0.46 -0.38 0.97 | 0.44 0.20 -1.27 | 0.86 0.54 0.27 | -0.58 0.69 0.45 |
| Cl20 | 0.11 -0.53 -0.66 | 0.69 -1.28 0.75 | -0.38 0.36 0.78 | 0.49 0.57 0.23 | 1.69 0.18 0.20 | -0.25 -0.82 0.23 |
| Cl21 | -0.58 0.50 -0.09 | 0.24 -0.37 0.48 | -1.55 0.67 1.55 | 0.23 0.73 0.44 | 0.25 0.37 -1.35 | 1.63 -0.10 0.33 |
| Cl22 | -0.89 -0.50 1.52 | 0.18 2.45 -1.93 | -0.12 0.57 2.06 | 0.52 -0.09 1.00 | 1.03 -0.77 0.85 | 1.13 1.02 -0.04 |
| Cl23 | -0.34 -0.98 1.21 | -0.29 -3.81 0.08 | 0.49 -0.13 0.68 | 0.60 -0.14 -0.99 | 0.99 0.41 0.91 | -1.31 -0.80 0.30 |
| Cl24 | -0.79 -0.09 1.37 | -0.09 0.71 0.57 | 0.00 -0.47 -1.35 | 0.22 -1.00 -0.26 | 0.08 0.69 -0.35 | -0.39 0.01 0.29 |
| Cl25 | 1.72 -3.73 -3.07 | 0.35 -1.81 -1.03 | 1.39 0.29 1.23 | -0.13 -1.39 -0.88 | -0.55 1.20 1.41 | -0.41 0.28 -0.21 |
| Cl26 | 1.22 -2.30 -0.98 | 1.10 -1.39 0.22 | 0.02 -0.48 -2.24 | -0.03 -1.17 -0.07 | -0.69 0.17 0.28 | -0.75 -0.45 0.35 |
| Cl27 | -3.46 0.84 -2.14 | -0.62 -0.37 -0.71 | 0.81 -0.35 -0.96 | -0.32 0.15 -1.40 | -0.05 -1.42 0.29 | -1.23 0.62 -0.12 |
| Cl28 | 2.17 0.23 1.92 | 0.94 1.78 -0.66 | -0.20 0.04 0.16 | 0.20 -0.68 1.33 | 0.73 0.33 -0.42 | 1.10 -0.08 -0.79 |
| Cl29 | -0.54 -0.14 1.37 | 0.62 1.85 0.60 | -0.20 -0.73 0.72 | -0.76 -0.97 2.09 | -1.23 -0.61 -2.00 | 1.78 0.70 0.08 |
| Cl30 | -3.65 6.72 6.15 | -0.79 3.38 1.03 | 0.55 -0.62 -3.24 | -0.61 -0.10 2.18 | -0.66 -0.53 -1.12 | 1.70 -2.05 -1.68 |
| Cl31 | -0.81 1.30 -0.07 | -0.76 0.45 0.16 | -0.06 0.10 -1.59 | 0.83 -0.08 0.51 | 0.16 0.74 -1.25 | 0.85 -0.27 0.52 |
| Cl32 | -1.46 0.62 -0.68 | -0.01 -2.64 -0.32 | -0.32 0.23 0.77 | -0.19 0.29 -1.36 | -0.34 0.44 -0.85 | -0.76 -0.37 0.41 |
| Cl33 | 0.51 -0.37 -0.09 | -0.66 -0.86 -0.32 | 0.48 0.11 -1.07 | 0.10 -0.35 -0.33 | -1.01 0.23 0.13 | -0.85 0.87 -0.07 |
| Cl34 | 0.65 -1.27 1.17 | 0.15 0.46 0.79 | -0.54 0.33 1.76 | 0.45 0.66 -0.10 | 1.64 0.16 -0.23 | -0.08 0.41 -0.07 |
| Cl35 | -1.79 3.97 -2.68 | -1.53 -0.50 -0.76 | 1.06 -0.14 -1.39 | -0.35 -0.21 -1.39 | -0.99 -0.67 0.58 | -1.07 -1.32 0.33 |
| Cl36 | 2.66 -1.01 0.66 | 0.55 -1.85 0.88 | 0.08 -0.35 0.04 | 0.45 0.07 -1.03 | 0.66 0.53 0.22 | -1.14 0.11 0.24 |
| Br1 | -0.83 -1.07 -0.03 | 0.63 0.22 0.05 | -0.96 0.45 2.16 | -1.01 0.54 -0.27 | 0.19 -1.51 -0.11 | -0.02 0.99 -0.36 |
| Br2 | -0.04 -0.76 0.95 | -0.03 2.25 -0.91 | 0.30 0.54 1.17 | 0.35 0.03 1.52 | 1.03 -0.69 1.31 | 0.36 1.05 -0.29 |
| Br3 | 1.90 0.19 -0.31 | -0.25 -0.67 -0.42 | -0.38 0.78 0.83 | 0.15 -0.37 0.43 | 0.02 0.08 0.90 | 0.30 0.14 0.00 |
| Br4 | -0.43 0.43 -0.97 | -0.67 -2.07 0.10 | 0.06 0.27 0.39 | -0.48 0.45 -0.93 | -0.18 0.47 -0.39 | -0.86 -0.41 0.15 |
| Br5 | -1.83 -1.06 0.76 | 0.28 1.18 0.22 | -0.43 -0.30 2.15 | -0.89 0.75 -0.26 | 0.85 -1.36 0.09 | -0.23 0.76 -0.42 |
| Br6 | 1.77 -0.52 -0.36 | -0.31 -0.04 -0.79 | -0.61 0.50 1.43 | 0.36 -0.34 0.07 | 0.07 -0.13 0.89 | 0.60 -0.18 -0.01 |
| Br7 | -3.56 -0.50 -0.36 | 0.29 0.41 -0.19 | -0.10 0.62 0.69 | -0.12 0.77 -0.24 | -0.19 0.58 0.53 | 0.08 0.25 0.07 |
| Br8 | 0.72 -1.25 -1.26 | 0.40 1.38 0.11 | 0.08 1.12 -0.63 | -0.81 0.96 1.71 | -1.20 -0.28 0.60 | 1.20 0.31 -0.25 |

They add this to e, in C/m²:

```
-0.030   0.045   0.017   0.009   0.004  -0.027
-0.049   0.038  -0.014  -0.005   0.017   0.039
-0.060  -0.032   0.014  -0.048   0.043  -0.005
```

So the whole tensor is:

```
 0.014   0.006   0.004  -0.006   0.005  -0.010
-0.024  -0.017   0.010  -0.009   0.008   0.008
-0.062  -0.039   0.017  -0.024   0.027  -0.018
```

Its largest entry has a size of 0.06 ± 0.01 C/m². Worked out again, it changes by 0.001 with every frequency raised by 0.68%, as the tests moved the first frozen mode, with its noise added in quadrature; by 0.001 with the Born charges raised by the program's estimate of their error. In quadrature those give 0.002.

The same shifts lower the elastic constants by ΛᵀΦ⁻¹Λ/V, from a mean of 77.6 GPa for C₁₁, C₂₂ and C₃₃ with the atoms held to 14.3. At zero field, in GPa, they are:

```
15.0   4.4   5.3  -0.3   0.1   1.6
 4.4  13.8   6.0  -0.1   0.3   0.0
 5.3   6.0  14.0  -1.1   0.3  -0.1
-0.3  -0.1  -1.1   4.9  -0.3  -0.3
 0.1   0.3   0.3  -0.3   4.3  -0.1
 1.6   0.0  -0.1  -0.3  -0.1   5.1
```

The response to a stress is d = e C⁻¹, in pC/N:

```
 1.24   0.23  -0.43  -1.30   0.91  -2.50
-2.14  -1.46   2.03  -1.21   1.82   2.31
-4.43  -3.29   3.85  -4.16   6.06  -2.09
```

Over all directions, the largest longitudinal coefficient, the charge on two faces for a force across them, is 4.8 ± 0.6 pC/N, along (0.29, -0.12, 0.95). Worked out again, it changes by 0.49 with every frequency raised by 0.68%, as the tests moved the first frozen mode, with its noise added in quadrature; by 0.14 with the Born charges raised by the program's estimate of their error. In quadrature those give 0.51. The strained cells' mesh, cutoff and step weren't tested, and aren't in these error bars. In Kelvin's form, which doubles the shear constants, the lowest eigenvalue of the elastic constants is 7.0 GPa.

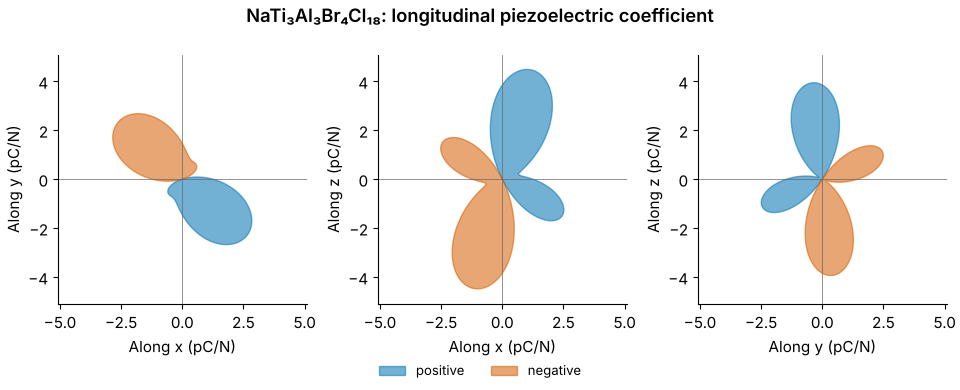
The longitudinal piezoelectric coefficient of ordering F1-216 (P1) in the three Cartesian planes. The distance from the centre is its size along that direction, and the colour its sign. A plane that looks empty has almost none.

#### Polarisation

The point group 1 is polar. A polarisation has a meaning only against a non-polar reference, and the nearest centrosymmetric arrangement that was found in this cell needs an atom to move by 2.53 Å, so none is given.

#### Second harmonics

Third-order perturbation theory in r²SCAN gives the electrons' static second-order susceptibility, half of which is the second-harmonic tensor. In pm/V, with the harmonic's polarisation as rows and the pump's pairs xx, yy, zz, yz, xz and xy as columns, it returned the susceptibility:

```
 0.9931   0.3986  -0.3022   1.6429   0.8078  -1.1684
-1.1684  -1.4764   0.0951   0.4639   1.6429   0.3986
 0.8078   0.4639  -0.1345   0.0951  -0.3022   1.6429
```

Halved and averaged over the symmetry, that is:

```
 0.497   0.199  -0.151   0.821   0.404  -0.584
-0.584  -0.738   0.048   0.232   0.821   0.199
 0.404   0.232  -0.067   0.048  -0.151   0.821
```

The largest static second-harmonic coefficient is d₁₄ = 0.82 ± 0.03 pm/V, and the root mean square for a powder is 0.969. That error bar is the program's own bound. These are the limits at long wavelength. The indices' dispersion, which decides whether the phases can be matched, isn't included.

These values belong to single orderings and aren't averaged. A disordered crystal that holds each ordering and its inverse equally has no net piezoelectricity, polarisation or second harmonic.

The error bars are numerical, and rounded up. They leave out the functional's own error, which is usually the larger, and all effects of temperature.

```
Our DFT code, r²SCAN+rVV10, the stress and forces of a strained cell: 58 atoms (P1 at rest), 3×2×2 k-points, 500 eV, 17 s (median of 12 runs) on one NVIDIA GB200 GPU
Our DFT code, r²SCAN+rVV10, the stress and forces of a strained cell: 58 atoms (P1 at rest), 3×2×2 k-points, 500 eV, 17 s (median of 12 runs) on one NVIDIA GB200 GPU
Our DFT code, r²SCAN+rVV10, the stress and forces of a strained cell: 58 atoms (P1 at rest), 3×2×2 k-points, 500 eV, 17 s (median of 12 runs) on one NVIDIA GB200 GPU
```

### Limits

All values are at 0 K, for a single domain.

Further known sources of error: the PAW files or their frozen cores.

## Infrared spectrum and reflectivity: polymorph F1 of NaTi3Al3Br4Cl18

Polymorph F1 of NaTi3Al3Br4Cl18 has several orderings, and each that is calculated stands for those nearest to it. At 300 K, ordering F1-1070 (P1) stands for 47%, ordering F1-533 (P1) stands for 15% and ordering F1-216 (P1) stands for 15% of the polymorph. Orderings that stand for the other 23% weren't taken further.

### Ordering F1-1070 (P1)

#### The lines

A vibration absorbs infrared light if it moves charge. Its dipole p is the sum over the atoms of the Born charge times the mass-weighted eigenvector over the root of the mass. The modes are from r²SCAN+rVV10 and the Born charges from r²SCAN, both in our DFT code. A line's strength, averaged over directions, is 974.88 |p|² in km/mol of cells, with p in e/√amu. For the strongest, at 487 cm⁻¹ (A), that is 974.88 × 0.84801 = 826.7 km/mol, or 413.4 for each of the cell's 2 formula units.

| cm⁻¹ | µm | Symmetry | Strength (km/mol per formula unit) | Share of all (%) | Share along x, y, z (%) | Kinetic energy and motion |
| --- | --- | --- | --- | --- | --- | --- |
| 17.7 | 565.4 | A | 0.0549 | 0.0 | 28 7 65 | Cl 50%, Br 39% |
| 21.1 | 474.6 | A | 0.191 | 0.0 | 41 54 5 | Cl 51%, Br 38% |
| 22.2 | 451.4 | A | 0.0633 | 0.0 | 4 54 42 | Cl 49%, Br 43% |
| 24.5 | 408.8 | A | 0.647 | 0.0 | 0 28 72 | Cl 65%, Br 25% |
| 25.3 | 395.5 | A | 0.351 | 0.0 | 4 94 2 | Cl 57%, Br 30% |
| 26.2 | 381.4 | A | 0.162 | 0.0 | 1 98 1 | Cl 60%, Br 24% |
| 27.7 | 360.6 | A | 0.180 | 0.0 | 2 7 92 | Cl 45%, Br 40% |
| 28.9 | 346.5 | A | 0.0830 | 0.0 | 2 39 60 | Cl 53%, Br 31% |
| 29.3 | 341.7 | A | 0.348 | 0.0 | 0 78 22 | Cl 54%, Br 32% |
| 30.4 | 329.2 | A | 0.262 | 0.0 | 2 75 24 | Cl 51%, Br 37% |
| 31.7 | 315.1 | A | 0.101 | 0.0 | 19 39 42 | Cl 61%, Br 25% |
| 33.7 | 296.7 | A | 0.0667 | 0.0 | 25 72 2 | Cl 57%, Br 33% |
| 34.6 | 289.4 | A | 0.0468 | 0.0 | 8 85 6 | Br 48%, Cl 40% |
| 35.3 | 282.9 | A | 0.562 | 0.0 | 21 50 30 | Cl 62%, Br 24% |
| 36.4 | 274.8 | A | 0.0231 | 0.0 | 35 65 0 | Cl 81% |
| 37.9 | 263.8 | A | 0.0218 | 0.0 | 39 1 60 | Cl 63%, Br 24% |
| 38.9 | 257.1 | A | 0.165 | 0.0 | 35 23 42 | Cl 55%, Br 29% |
| 39.2 | 255.3 | A | 0.219 | 0.0 | 42 5 53 | Cl 55%, Br 31% |
| 40.1 | 249.1 | A | 0.0214 | 0.0 | 69 4 27 | Cl 56%, Br 30% |
| 40.4 | 247.3 | A | 0.194 | 0.0 | 3 17 80 | Cl 57%, Br 34% |
| 41.3 | 242.2 | A | 0.0659 | 0.0 | 21 58 21 | Cl 66%, Br 20% |
| 43.0 | 232.5 | A | 0.0158 | 0.0 | 0 0 100 | Cl 59%, Br 24% |
| 43.8 | 228.4 | A | 0.160 | 0.0 | 19 47 34 | Cl 59%, Br 34% |
| 44.6 | 224.1 | A | 0.164 | 0.0 | 1 4 95 | Cl 61%, Br 26% |
| 45.1 | 221.7 | A | 0.115 | 0.0 | 81 15 4 | Cl 67%, Br 25% |
| 46.2 | 216.3 | A | 0.0542 | 0.0 | 41 53 6 | Cl 51%, Br 42% |
| 46.8 | 213.9 | A | 0.0173 | 0.0 | 4 3 92 | Cl 60%, Br 29% |
| 47.5 | 210.5 | A | 0.309 | 0.0 | 14 77 9 | Br 46%, Cl 44% |
| 48.8 | 204.8 | A | 0.121 | 0.0 | 8 0 92 | Cl 67%, Br 21% |
| 49.1 | 203.6 | A | 0.136 | 0.0 | 3 24 73 | Cl 50%, Br 42% |
| 49.9 | 200.5 | A | 0.0509 | 0.0 | 82 9 9 | Cl 52%, Br 36% |
| 50.3 | 198.8 | A | 0.535 | 0.0 | 6 18 76 | Cl 51%, Br 40% |
| 51.1 | 195.5 | A | 0.131 | 0.0 | 16 77 7 | Cl 61%, Br 29% |
| 52.1 | 192.0 | A | 0.115 | 0.0 | 9 91 0 | Cl 70%, Br 18% |
| 52.4 | 190.8 | A | 0.579 | 0.0 | 3 58 39 | Cl 59%, Br 32% |
| 53.6 | 186.7 | A | 0.621 | 0.0 | 8 0 92 | Cl 67%, Br 20% |
| 55.0 | 182.0 | A | 0.358 | 0.0 | 2 73 25 | Cl 65%, Br 24% |
| 55.9 | 179.0 | A | 0.0920 | 0.0 | 35 6 58 | Cl 74%, Br 16% |
| 56.6 | 176.6 | A | 0.812 | 0.0 | 12 5 83 | Cl 65%, Br 20% |
| 58.0 | 172.5 | A | 0.138 | 0.0 | 2 78 20 | Cl 61%, Br 23% |
| 58.3 | 171.5 | A | 0.153 | 0.0 | 2 20 78 | Cl 62%, Br 28% |
| 59.9 | 166.9 | A | 0.0985 | 0.0 | 32 68 0 | Cl 81% |
| 60.5 | 165.3 | A | 0.420 | 0.0 | 2 17 81 | Cl 57%, Br 29% |
| 61.3 | 163.0 | A | 0.446 | 0.0 | 10 10 80 | Cl 63%, Br 26% |
| 62.9 | 159.0 | A | 0.479 | 0.0 | 7 80 13 | Cl 77% |
| 63.8 | 156.7 | A | 0.0412 | 0.0 | 36 8 56 | Cl 76% |
| 64.7 | 154.7 | A | 0.309 | 0.0 | 50 32 18 | Cl 72%, Br 16% |
| 65.4 | 153.0 | A | 0.512 | 0.0 | 30 24 46 | Cl 82% |
| 66.5 | 150.3 | A | 1.35 | 0.0 | 30 68 2 | Cl 74% |
| 67.6 | 148.0 | A | 0.362 | 0.0 | 9 32 59 | Cl 79% |
| 69.1 | 144.7 | A | 0.642 | 0.0 | 0 65 34 | Cl 81% |
| 73.9 | 135.2 | A | 0.698 | 0.0 | 68 29 3 | Cl 90% |
| 76.1 | 131.5 | A | 0.580 | 0.0 | 66 33 1 | Cl 88% |
| 78.5 | 127.4 | A | 1.16 | 0.0 | 0 64 36 | Cl 82% |
| 79.5 | 125.9 | A | 0.0421 | 0.0 | 3 32 65 | Cl 86% |
| 81.7 | 122.4 | A | 3.07 | 0.1 | 29 43 28 | Cl 86% |
| 84.2 | 118.8 | A | 2.69 | 0.1 | 2 27 71 | Cl 81% |
| 85.8 | 116.6 | A | 0.889 | 0.0 | 8 85 7 | Cl 51%, Br 40% |
| 87.0 | 114.9 | A | 0.583 | 0.0 | 1 87 12 | Cl 73%, Br 20% |
| 89.0 | 112.4 | A | 1.05 | 0.0 | 0 29 71 | Cl 65%, Br 24% |
| 89.4 | 111.9 | A | 0.200 | 0.0 | 43 42 16 | Br 65%, Cl 24% |
| 90.8 | 110.1 | A | 0.153 | 0.0 | 12 77 11 | Br 47%, Cl 44% |
| 95.3 | 104.9 | A | 0.280 | 0.0 | 60 6 34 | Cl 73%, Na 17% |
| 95.5 | 104.7 | A | 1.57 | 0.0 | 78 20 1 | Cl 84% |
| 97.6 | 102.5 | A | 3.24 | 0.1 | 60 25 15 | Cl 73%, Br 15% |
| 99.0 | 101.0 | A | 1.78 | 0.0 | 49 14 37 | Cl 75%, Br 15% |
| 101.1 | 99.0 | A | 0.322 | 0.0 | 3 96 0 | Cl 75%, Br 16% |
| 101.4 | 98.7 | A | 0.980 | 0.0 | 4 2 95 | Cl 78%, Br 15% |
| 102.7 | 97.3 | A | 0.742 | 0.0 | 24 0 76 | Cl 80% |
| 103.3 | 96.8 | A | 0.161 | 0.0 | 49 42 10 | Cl 79% |
| 103.9 | 96.2 | A | 1.12 | 0.0 | 22 1 78 | Cl 74% |
| 105.7 | 94.6 | A | 0.0710 | 0.0 | 70 17 13 | Cl 79% |
| 106.6 | 93.8 | A | 0.560 | 0.0 | 31 12 58 | Cl 79% |
| 107.7 | 92.9 | A | 2.34 | 0.0 | 2 4 94 | Cl 82% |
| 109.5 | 91.3 | A | 0.255 | 0.0 | 32 19 50 | Cl 72%, Br 17% |
| 110.5 | 90.5 | A | 1.16 | 0.0 | 0 1 99 | Cl 70%, Br 17% |
| 110.9 | 90.2 | A | 0.476 | 0.0 | 83 15 2 | Cl 61%, Br 22% |
| 111.8 | 89.4 | A | 2.04 | 0.0 | 42 6 52 | Cl 69%, Br 19% |
| 112.2 | 89.1 | A | 0.973 | 0.0 | 8 0 92 | Cl 63%, Br 22% |
| 113.2 | 88.4 | A | 2.03 | 0.0 | 60 2 38 | Cl 70%, Br 21% |
| 113.6 | 88.0 | A | 1.06 | 0.0 | 29 36 35 | Cl 69%, Br 21% |
| 114.9 | 87.0 | A | 1.62 | 0.0 | 1 6 94 | Cl 62%, Br 19%, Ti 17% |
| 115.6 | 86.5 | A | 2.52 | 0.0 | 69 27 4 | Cl 63%, Br 20%, Ti 16% |
| 117.9 | 84.8 | A | 1.23 | 0.0 | 53 0 47 | Cl 85% |
| 118.4 | 84.5 | A | 1.26 | 0.0 | 50 6 44 | Cl 87% |
| 118.8 | 84.2 | A | 6.50 | 0.1 | 69 14 17 | Cl 82% |
| 120.2 | 83.2 | A | 1.81 | 0.0 | 65 2 33 | Cl 72%, Br 19% |
| 120.8 | 82.8 | A | 1.70 | 0.0 | 65 4 31 | Cl 84% |
| 122.6 | 81.6 | A | 1.48 | 0.0 | 1 6 93 | Cl 81% |
| 123.5 | 81.0 | A | 0.611 | 0.0 | 59 16 25 | Cl 72%, Br 19% |
| 124.5 | 80.3 | A | 4.51 | 0.1 | 35 62 3 | Cl 85% |
| 125.5 | 79.7 | A | 0.0547 | 0.0 | 97 0 3 | Cl 82% |
| 126.0 | 79.4 | A | 1.28 | 0.0 | 18 70 13 | Cl 77% |
| 127.6 | 78.4 | A | 1.56 | 0.0 | 4 17 79 | Cl 81%, Ti 16% |
| 128.3 | 77.9 | A | 0.742 | 0.0 | 1 2 96 | Cl 80% |
| 129.4 | 77.3 | A | 3.24 | 0.1 | 53 47 0 | Cl 80% |
| 130.8 | 76.5 | A | 3.74 | 0.1 | 39 30 30 | Cl 77% |
| 132.3 | 75.6 | A | 0.417 | 0.0 | 50 3 48 | Cl 81%, Ti 17% |
| 133.6 | 74.8 | A | 6.73 | 0.1 | 53 47 0 | Cl 69%, Na 17% |
| 134.7 | 74.2 | A | 4.84 | 0.1 | 71 24 5 | Cl 79%, Ti 18% |
| 136.4 | 73.3 | A | 4.24 | 0.1 | 17 64 19 | Cl 77% |
| 137.0 | 73.0 | A | 2.20 | 0.0 | 23 76 1 | Cl 82%, Ti 16% |
| 139.7 | 71.6 | A | 0.813 | 0.0 | 30 70 0 | Cl 69%, Na 19% |
| 141.9 | 70.4 | A | 0.0939 | 0.0 | 33 58 9 | Cl 71%, Na 18% |
| 147.5 | 67.8 | A | 35.3 | 0.7 | 49 45 6 | Cl 80% |
| 151.0 | 66.2 | A | 5.81 | 0.1 | 19 62 19 | Cl 73%, Na 19% |
| 151.6 | 66.0 | A | 0.885 | 0.0 | 68 29 3 | Cl 78%, Al 17% |
| 157.6 | 63.4 | A | 1.15 | 0.0 | 1 63 36 | Cl 63%, Na 27% |
| 163.7 | 61.1 | A | 9.32 | 0.2 | 1 79 20 | Cl 80% |
| 165.1 | 60.6 | A | 16.3 | 0.3 | 62 0 37 | Cl 74%, Al 18% |
| 165.7 | 60.4 | A | 11.2 | 0.2 | 30 1 69 | Cl 76%, Al 16% |
| 170.6 | 58.6 | A | 101 | 2.0 | 14 25 60 | Cl 70%, Al 19% |
| 171.2 | 58.4 | A | 1.28 | 0.0 | 63 3 34 | Cl 74%, Al 18% |
| 174.6 | 57.3 | A | 2.42 | 0.0 | 59 7 34 | Cl 79% |
| 176.4 | 56.7 | A | 4.61 | 0.1 | 57 0 42 | Cl 80%, Al 15% |
| 181.5 | 55.1 | A | 7.11 | 0.1 | 64 26 10 | Cl 63%, Na 26% |
| 185.8 | 53.8 | A | 38.6 | 0.8 | 0 96 4 | Cl 63%, Na 24% |
| 188.4 | 53.1 | A | 53.2 | 1.0 | 98 2 0 | Cl 58%, Na 27% |
| 190.2 | 52.6 | A | 56.2 | 1.1 | 86 0 13 | Cl 61%, Na 24% |
| 190.9 | 52.4 | A | 29.0 | 0.6 | 4 7 89 | Cl 68%, Na 19% |
| 196.9 | 50.8 | A | 0.182 | 0.0 | 14 71 16 | Cl 74%, Al 17% |
| 199.7 | 50.1 | A | 18.3 | 0.4 | 36 1 63 | Cl 61%, Na 23%, Al 16% |
| 203.5 | 49.1 | A | 18.2 | 0.4 | 38 5 57 | Cl 48%, Na 42% |
| 289.1 | 34.6 | A | 6.90 | 0.1 | 40 60 0 | Br 48%, Cl 35%, Ti 17% |
| 290.0 | 34.5 | A | 8.22 | 0.2 | 9 20 70 | Br 48%, Cl 34%, Ti 17% |
| 291.0 | 34.4 | A | 4.90 | 0.1 | 52 47 0 | Br 48%, Cl 35%, Ti 17% |
| 299.6 | 33.4 | A | 0.353 | 0.0 | 36 28 36 | Cl 76%, Al 23% |
| 301.8 | 33.1 | A | 5.02 | 0.1 | 97 2 1 | Cl 78%, Al 22% |
| 309.5 | 32.3 | A | 65.1 | 1.3 | 63 15 22 | Cl 73%, Al 26%; stretches Al–Cl |
| 312.9 | 32.0 | A | 74.3 | 1.5 | 95 4 1 | Cl 59% |
| 314.5 | 31.8 | A | 108 | 2.1 | 21 21 58 | Cl 53%, Br 19%, Ti 17% |
| 326.4 | 30.6 | A | 9.47 | 0.2 | 20 72 8 | Cl 50%, Br 30%, Ti 19% |
| 335.9 | 29.8 | A | 39.0 | 0.8 | 14 2 84 | Cl 89%; stretches Al–Cl |
| 337.1 | 29.7 | A | 37.9 | 0.7 | 19 2 80 | Cl 89%; stretches Al–Cl |
| 359.9 | 27.8 | A | 328 | 6.4 | 37 44 19 | Cl 59%, Al 40%; stretches Al–Cl |
| 363.9 | 27.5 | A | 41.6 | 0.8 | 30 45 25 | Cl 62%, Al 37%; stretches Al–Cl |
| 382.7 | 26.1 | A | 0.0560 | 0.0 | 10 78 13 | Cl 100%; stretches Ti–Cl |
| 388.3 | 25.8 | A | 46.1 | 0.9 | 51 3 46 | Ti 69%, Br 24% |
| 389.1 | 25.7 | A | 117 | 2.3 | 17 1 82 | Ti 71%, Br 25% |
| 391.1 | 25.6 | A | 226 | 4.4 | 4 4 92 | Ti 65%, Br 23% |
| 396.2 | 25.2 | A | 6.83 | 0.1 | 33 7 60 | Cl 65%, Al 33%; stretches Al–Cl |
| 400.8 | 24.9 | A | 26.7 | 0.5 | 15 2 83 | Cl 53%, Al 32%; stretches Al–Cl |
| 415.8 | 24.0 | A | 134 | 2.6 | 74 14 13 | Al 51%, Cl 47%; stretches Al–Cl |
| 422.0 | 23.7 | A | 2.35 | 0.0 | 1 58 41 | Al 54%, Cl 44%; stretches Al–Cl |
| 436.1 | 22.9 | A | 34.6 | 0.7 | 2 82 16 | Cl 52%, Ti 42%; stretches Ti–Cl |
| 440.6 | 22.7 | A | 169 | 3.3 | 17 1 82 | Ti 49%, Cl 44%; stretches Ti–Cl |
| 460.0 | 21.7 | A | 105 | 2.1 | 5 81 14 | Ti 50%, Cl 47%; stretches Ti–Cl |
| 461.1 | 21.7 | A | 238 | 4.7 | 61 37 1 | Ti 50%, Cl 48%; stretches Ti–Cl |
| 464.5 | 21.5 | A | 29.7 | 0.6 | 72 2 26 | Ti 50%, Cl 47%; stretches Ti–Cl |
| 477.2 | 21.0 | A | 164 | 3.2 | 10 56 34 | Ti 50%, Cl 47%; stretches Ti–Cl |
| 485.8 | 20.6 | A | 9.07 | 0.2 | 16 79 5 | Al 56%, Cl 40%; stretches Al–Cl |
| 487.1 | 20.5 | A | 413 | 8.1 | 44 42 14 | Ti 51%, Cl 46%; stretches Ti–Cl |
| 488.4 | 20.5 | A | 92.9 | 1.8 | 54 2 44 | Cl 44%, Ti 33%, Al 23%; stretches Ti–Cl |
| 488.9 | 20.5 | A | 219 | 4.3 | 3 57 40 | Cl 45%, Ti 41%; stretches Ti–Cl |
| 491.3 | 20.4 | A | 95.2 | 1.9 | 34 3 64 | Cl 44%, Ti 39%, Al 17%; stretches Ti–Cl |
| 493.2 | 20.3 | A | 153 | 3.0 | 88 3 9 | Ti 48%, Cl 45%; stretches Ti–Cl |
| 495.1 | 20.2 | A | 32.8 | 0.6 | 98 1 1 | Ti 52%, Cl 46%; stretches Ti–Cl |
| 497.0 | 20.1 | A | 14.2 | 0.3 | 63 6 32 | Ti 53%, Cl 46%; stretches Ti–Cl |
| 500.6 | 20.0 | A | 29.6 | 0.6 | 29 52 18 | Ti 51%, Cl 46%; stretches Ti–Cl |
| 503.7 | 19.9 | A | 106 | 2.1 | 41 8 51 | Ti 51%, Cl 46%; stretches Ti–Cl |
| 506.7 | 19.7 | A | 60.0 | 1.2 | 70 17 12 | Ti 51%, Cl 46%; stretches Ti–Cl |
| 515.8 | 19.4 | A | 393 | 7.7 | 3 97 0 | Al 64%, Cl 34%; stretches Al–Cl |
| 520.9 | 19.2 | A | 77.8 | 1.5 | 7 5 88 | Al 62%, Cl 35%; stretches Al–Cl |
| 524.0 | 19.1 | A | 66.5 | 1.3 | 2 32 66 | Al 62%, Cl 35%; stretches Al–Cl |
| 530.0 | 18.9 | A | 7.01 | 0.1 | 19 44 37 | Al 60%, Cl 35%; stretches Al–Cl |
| 566.9 | 17.6 | A | 123 | 2.4 | 0 39 61 | Al 66%, Cl 34%; stretches Al–Cl |
| 572.1 | 17.5 | A | 10.6 | 0.2 | 1 55 44 | Al 66%, Cl 33%; stretches Al–Cl |
| 576.3 | 17.4 | A | 284 | 5.6 | 7 0 93 | Al 67%, Cl 33%; stretches Al–Cl |
| 579.2 | 17.3 | A | 11.0 | 0.2 | 37 3 59 | Al 67%, Cl 32%; stretches Al–Cl |
| 587.1 | 17.0 | A | 13.5 | 0.3 | 34 40 27 | Al 68%, Cl 32%; stretches Al–Cl |
| 588.4 | 17.0 | A | 361 | 7.1 | 63 29 8 | Al 68%, Cl 32%; stretches Al–Cl |

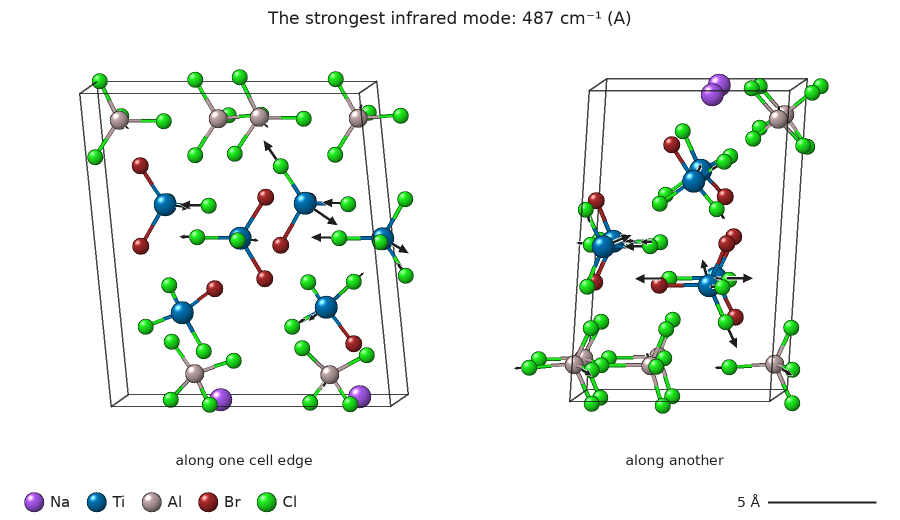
The strongest infrared mode of ordering F1-1070 (P1), at 487 cm⁻¹ (A). Its kinetic energy and motion: Ti 51%, Cl 46%; stretches Ti–Cl. The arrows give the atoms' displacements, much enlarged and seen along two edges of the cell. Those under 15% of the largest are left out.

#### The spectrum

A line's oscillator tensor is S(αβ) = 4π(e²/4πε₀) p(α) p(β)/V, with e²/4πε₀ = 14.400 eV Å and V = 1742.58 Å³, times 521.47² to put it in cm⁻². With ε∞, from the permittivity's run, in the last row:

| cm⁻¹ | S xx | yy | zz | yz | xz | xy |
| --- | --- | --- | --- | --- | --- | --- |
| 17.7 | 1 | 0 | 2 | 1 | -1 | 0 |
| 21.1 | 5 | 6 | 1 | 2 | 2 | 5 |
| 22.2 | 0 | 2 | 2 | 2 | 0 | -1 |
| 24.5 | 0 | 11 | 27 | 17 | -1 | 0 |
| 25.3 | 1 | 19 | 0 | 3 | -1 | -4 |
| 26.2 | 0 | 9 | 0 | -1 | 0 | -1 |
| 27.7 | 0 | 1 | 10 | -3 | -1 | 0 |
| 28.9 | 0 | 2 | 3 | 2 | 1 | 0 |
| 29.3 | 0 | 16 | 4 | 8 | 0 | -1 |
| 30.4 | 0 | 11 | 4 | 6 | 1 | 2 |
| 31.7 | 1 | 2 | 2 | -2 | 2 | -2 |
| 33.7 | 1 | 3 | 0 | -1 | 0 | -2 |
| 34.6 | 0 | 2 | 0 | -1 | 0 | -1 |
| 35.3 | 7 | 16 | 10 | -12 | 8 | -10 |
| 36.4 | 0 | 1 | 0 | 0 | 0 | -1 |
| 37.9 | 0 | 0 | 1 | 0 | 1 | 0 |
| 38.9 | 3 | 2 | 4 | -3 | -4 | 3 |
| 39.2 | 5 | 1 | 7 | -2 | 6 | -2 |
| 40.1 | 1 | 0 | 0 | 0 | -1 | 0 |
| 40.4 | 0 | 2 | 9 | -4 | 2 | -1 |
| 41.3 | 1 | 2 | 1 | -1 | -1 | 1 |
| 43.0 | 0 | 0 | 1 | 0 | 0 | 0 |
| 43.8 | 2 | 4 | 3 | -4 | -2 | 3 |
| 44.6 | 0 | 0 | 9 | -2 | 1 | 0 |
| 45.1 | 5 | 1 | 0 | -1 | -1 | 2 |
| 46.2 | 1 | 2 | 0 | -1 | 0 | 1 |
| 46.8 | 0 | 0 | 1 | 0 | 0 | 0 |
| 47.5 | 3 | 14 | 2 | -5 | -2 | 6 |
| 48.8 | 1 | 0 | 7 | 0 | 2 | 0 |
| 49.1 | 0 | 2 | 6 | 3 | 1 | 1 |
| 49.9 | 2 | 0 | 0 | 0 | -1 | -1 |
| 50.3 | 2 | 6 | 24 | 11 | 7 | 3 |
| 51.1 | 1 | 6 | 1 | -2 | -1 | 3 |
| 52.1 | 1 | 6 | 0 | 0 | 0 | -2 |
| 52.4 | 1 | 19 | 13 | -16 | 4 | -5 |
| 53.6 | 3 | 0 | 33 | 0 | 10 | 0 |
| 55.0 | 0 | 15 | 5 | -9 | 1 | -2 |
| 55.9 | 2 | 0 | 3 | -1 | -2 | 1 |
| 56.6 | 6 | 2 | 39 | 10 | -15 | -4 |
| 58.0 | 0 | 6 | 2 | -3 | 0 | -1 |
| 58.3 | 0 | 2 | 7 | -3 | 1 | -1 |
| 59.9 | 2 | 4 | 0 | 0 | 0 | 3 |
| 60.5 | 0 | 4 | 20 | -9 | -3 | 1 |
| 61.3 | 3 | 2 | 21 | 7 | -7 | -3 |
| 62.9 | 2 | 22 | 4 | -9 | -3 | 7 |
| 63.8 | 1 | 0 | 1 | -1 | -1 | 0 |
| 64.7 | 9 | 6 | 3 | -4 | -5 | 7 |
| 65.4 | 9 | 7 | 14 | 10 | 11 | 8 |
| 66.5 | 23 | 53 | 2 | -9 | -6 | 35 |
| 67.6 | 2 | 7 | 12 | -9 | -5 | 4 |
| 69.1 | 0 | 24 | 13 | 18 | 1 | 2 |
| 73.9 | 28 | 12 | 1 | 4 | 6 | 18 |
| 76.1 | 22 | 11 | 0 | -2 | -3 | 16 |
| 78.5 | 0 | 43 | 24 | -32 | 2 | -3 |
| 79.5 | 0 | 1 | 2 | -1 | 0 | 0 |
| 81.7 | 52 | 77 | 49 | 61 | -50 | -63 |
| 84.2 | 4 | 42 | 110 | -68 | -20 | 12 |
| 85.8 | 4 | 44 | 4 | -13 | 4 | -13 |
| 87.0 | 0 | 29 | 4 | -11 | 1 | -3 |
| 89.0 | 0 | 18 | 43 | -28 | -2 | 1 |
| 89.4 | 5 | 5 | 2 | -3 | -3 | 5 |
| 90.8 | 1 | 7 | 1 | 3 | 1 | 3 |
| 95.3 | 10 | 1 | 6 | -2 | -7 | 3 |
| 95.5 | 71 | 19 | 1 | -4 | -9 | 36 |
| 97.6 | 112 | 47 | 29 | -37 | -57 | 72 |
| 99.0 | 50 | 15 | 38 | -24 | -44 | 27 |
| 101.1 | 1 | 18 | 0 | 1 | 0 | 3 |
| 101.4 | 2 | 1 | 54 | 7 | 11 | 1 |
| 102.7 | 10 | 0 | 33 | 0 | 18 | 0 |
| 103.3 | 5 | 4 | 1 | 2 | 2 | 4 |
| 103.9 | 14 | 0 | 50 | 4 | 27 | 2 |
| 105.7 | 3 | 1 | 1 | -1 | 1 | -1 |
| 106.6 | 10 | 4 | 19 | 8 | 14 | 6 |
| 107.7 | 3 | 6 | 127 | 27 | 19 | 4 |
| 109.5 | 5 | 3 | 7 | -4 | -6 | 4 |
| 110.5 | 0 | 0 | 67 | -5 | 0 | 0 |
| 110.9 | 23 | 4 | 1 | -1 | -4 | 10 |
| 111.8 | 49 | 7 | 62 | -20 | -55 | 18 |
| 112.2 | 4 | 0 | 52 | 0 | 15 | 0 |
| 113.2 | 70 | 2 | 45 | -11 | -56 | 13 |
| 113.6 | 18 | 22 | 22 | -22 | -20 | 20 |
| 114.9 | 0 | 6 | 88 | -22 | -6 | 2 |
| 115.6 | 100 | 39 | 7 | -16 | -26 | 63 |
| 117.9 | 38 | 0 | 34 | -2 | 36 | -2 |
| 118.4 | 36 | 5 | 32 | 12 | -34 | -13 |
| 118.8 | 260 | 52 | 64 | -58 | -129 | 117 |
| 120.2 | 68 | 2 | 35 | 8 | -49 | -11 |
| 120.8 | 64 | 4 | 30 | -11 | -44 | 16 |
| 122.6 | 1 | 5 | 80 | -20 | -9 | 2 |
| 123.5 | 21 | 6 | 9 | 7 | 14 | 11 |
| 124.5 | 92 | 161 | 7 | 35 | 26 | 122 |
| 125.5 | 3 | 0 | 0 | 0 | -1 | 0 |
| 126.0 | 13 | 52 | 9 | -22 | -11 | 26 |
| 127.6 | 4 | 15 | 71 | 33 | 17 | 8 |
| 128.3 | 0 | 1 | 41 | -7 | -4 | 1 |
| 129.4 | 99 | 88 | 0 | -1 | -1 | 94 |
| 130.8 | 86 | 66 | 65 | -66 | -75 | 75 |
| 132.3 | 12 | 1 | 12 | -3 | 12 | -3 |
| 133.6 | 206 | 182 | 2 | -18 | 19 | -194 |
| 134.7 | 199 | 68 | 14 | -30 | -52 | 116 |
| 136.4 | 41 | 157 | 47 | -86 | -44 | 81 |
| 137.0 | 29 | 97 | 1 | -10 | -6 | 53 |
| 139.7 | 14 | 33 | 0 | 3 | -2 | -21 |
| 141.9 | 2 | 3 | 1 | 1 | 1 | 2 |
| 147.5 | 994 | 928 | 120 | -334 | -346 | 960 |
| 151.0 | 64 | 208 | 64 | -116 | -64 | 115 |
| 151.6 | 35 | 15 | 2 | -5 | -8 | 23 |
| 157.6 | 1 | 42 | 24 | 32 | 4 | 5 |
| 163.7 | 8 | 425 | 107 | 213 | -29 | -57 |
| 165.1 | 591 | 2 | 353 | 30 | 456 | 38 |
| 165.7 | 196 | 8 | 446 | 61 | 296 | 41 |
| 170.6 | 831 | 1492 | 3553 | -2302 | -1719 | 1114 |
| 171.2 | 47 | 3 | 25 | -8 | 34 | -11 |
| 174.6 | 82 | 10 | 48 | 22 | 62 | 29 |
| 176.4 | 153 | 1 | 113 | 9 | 132 | 10 |
| 181.5 | 263 | 108 | 41 | 67 | 104 | 168 |
| 185.8 | 1 | 2151 | 84 | 426 | 9 | 46 |
| 188.4 | 3032 | 49 | 0 | 0 | -2 | 385 |
| 190.2 | 2805 | 11 | 439 | 68 | -1109 | -173 |
| 190.9 | 71 | 114 | 1497 | 413 | -326 | -90 |
| 196.9 | 1 | 7 | 2 | 3 | -2 | -3 |
| 199.7 | 382 | 8 | 671 | -75 | 506 | -56 |
| 203.5 | 405 | 50 | 602 | 173 | 494 | 142 |
| 289.1 | 161 | 238 | 0 | -11 | 9 | -196 |
| 290.0 | 44 | 97 | 336 | 180 | 122 | 65 |
| 291.0 | 149 | 134 | 1 | -13 | 13 | -141 |
| 299.6 | 7 | 6 | 7 | -6 | 7 | -7 |
| 301.8 | 282 | 7 | 2 | -3 | 21 | -43 |
| 309.5 | 2388 | 566 | 814 | -679 | -1394 | 1163 |
| 312.9 | 4090 | 174 | 41 | -84 | -410 | 844 |
| 314.5 | 1329 | 1303 | 3597 | -2165 | -2186 | 1316 |
| 326.4 | 111 | 395 | 42 | 129 | 68 | 210 |
| 335.9 | 327 | 35 | 1900 | 259 | 788 | 107 |
| 337.1 | 409 | 41 | 1748 | 269 | 845 | 130 |
| 359.9 | 6973 | 8432 | 3625 | -5529 | -5027 | 7668 |
| 363.9 | 731 | 1087 | 590 | -801 | -657 | 891 |
| 382.7 | 0 | 3 | 0 | -1 | 0 | -1 |
| 388.3 | 1373 | 70 | 1228 | -293 | 1298 | -310 |
| 389.1 | 1135 | 62 | 5558 | -589 | 2512 | -266 |
| 391.1 | 536 | 532 | 12048 | 2531 | -2542 | -534 |
| 396.2 | 129 | 30 | 236 | -84 | 175 | -62 |
| 400.8 | 234 | 32 | 1280 | -203 | 547 | -87 |
| 415.8 | 5722 | 1053 | 979 | -1015 | 2367 | -2455 |
| 422.0 | 1 | 80 | 56 | -66 | 8 | -9 |
| 436.1 | 43 | 1642 | 320 | -725 | 117 | -265 |
| 440.6 | 1682 | 76 | 8026 | 782 | 3675 | 358 |
| 460.0 | 276 | 4964 | 867 | 2074 | 489 | 1170 |
| 461.1 | 8448 | 5137 | 203 | -1021 | 1309 | -6588 |
| 464.5 | 1244 | 31 | 447 | -117 | 746 | -195 |
| 477.2 | 916 | 5355 | 3257 | -4176 | 1727 | -2214 |
| 485.8 | 86 | 414 | 25 | -103 | 47 | -189 |
| 487.1 | 10555 | 10100 | 3291 | -5765 | -5894 | 10325 |
| 488.4 | 2905 | 86 | 2388 | -454 | 2634 | -501 |
| 488.9 | 388 | 7235 | 5066 | 6054 | 1402 | 1675 |
| 491.3 | 1860 | 142 | 3516 | 706 | 2557 | 513 |
| 493.2 | 7787 | 301 | 797 | 490 | -2492 | -1531 |
| 495.1 | 1864 | 22 | 12 | -16 | 151 | -203 |
| 497.0 | 518 | 47 | 261 | 110 | -368 | -155 |
| 500.6 | 501 | 897 | 316 | 532 | 398 | 670 |
| 503.7 | 2485 | 514 | 3128 | 1268 | -2788 | -1130 |
| 506.7 | 2446 | 598 | 434 | -509 | -1030 | 1209 |
| 515.8 | 617 | 22064 | 88 | -1397 | 234 | -3690 |
| 520.9 | 325 | 238 | 3947 | 970 | 1132 | 278 |
| 524.0 | 88 | 1235 | 2527 | 1767 | 472 | 330 |
| 530.0 | 77 | 178 | 151 | 164 | 108 | 117 |
| 566.9 | 4 | 2805 | 4312 | 3478 | 126 | 102 |
| 572.1 | 7 | 336 | 271 | 302 | 42 | 47 |
| 576.3 | 1112 | 54 | 15277 | -906 | 4122 | -244 |
| 579.2 | 236 | 21 | 378 | -90 | 299 | -71 |
| 587.1 | 262 | 309 | 208 | 254 | -234 | -285 |
| 588.4 | 13168 | 6064 | 1692 | 3204 | -4721 | -8936 |
| ε∞ | 2.715 | 2.707 | 2.750 | -0.012 | 0.008 | 0.000 |

Each line is a damped oscillator, which adds S/(ω₀² − ω² − iγω) to ε∞. A harmonic calculation gives no γ, so for drawing and tabulating the curves it is set to 3 cm⁻¹ plus 2% of ω₀, which is a setting and not a result. The peaks' heights rest on that, and their areas don't. With the complex index N = √ε, the reflectivity at normal incidence is |(N − 1)/(N + 1)|² and the absorption coefficient is 4πω Im N, with ω in cm⁻¹. Where a line is strong enough for its longitudinal frequency to lie well above it compared with the damping, the real part of the permittivity along its polarisation is negative over much of the range between the two, so light of that polarisation is strongly reflected there (a reststrahlen band), with a peak reflectivity that depends on the assumed damping. The permittivity has off-diagonal entries, which mix the polarisations, so these curves from its diagonal are approximate.

| cm⁻¹ | ε xx (real, imaginary) | ε yy (real, imaginary) | ε zz (real, imaginary) | Reflectivity along x, y, z (%) | Mean absorption (cm⁻¹) |
| --- | --- | --- | --- | --- | --- |
| 8 | 3.68, 0.00 | 3.63, 0.01 | 3.83, 0.01 | 9.9 9.7 10.5 | 0.168 |
| 16 | 3.71, 0.02 | 3.71, 0.04 | 3.89, 0.04 | 10.0 10.0 10.7 | 1.71 |
| 24 | 3.67, 0.03 | 3.79, 0.38 | 3.92, 0.36 | 9.9 10.5 10.9 | 19.6 |
| 32 | 3.72, 0.04 | 3.39, 0.22 | 3.70, 0.13 | 10.1 8.8 10.0 | 14.0 |
| 40 | 3.67, 0.09 | 3.45, 0.10 | 3.76, 0.18 | 9.9 9.0 10.2 | 16.3 |
| 48 | 3.70, 0.07 | 3.54, 0.17 | 3.86, 0.20 | 10.0 9.4 10.6 | 22.8 |
| 56 | 3.73, 0.07 | 3.47, 0.17 | 3.68, 0.35 | 10.1 9.1 10.0 | 36.2 |
| 64 | 3.80, 0.13 | 3.56, 0.25 | 3.61, 0.19 | 10.4 9.5 9.7 | 40.1 |
| 72 | 3.81, 0.11 | 3.46, 0.15 | 3.69, 0.09 | 10.4 9.1 10.0 | 28.0 |
| 80 | 3.82, 0.16 | 3.55, 0.31 | 3.88, 0.25 | 10.5 9.5 10.7 | 62.6 |
| 88 | 3.87, 0.11 | 3.31, 0.27 | 3.66, 0.25 | 10.6 8.5 9.9 | 61.1 |
| 96 | 3.99, 0.43 | 3.46, 0.19 | 3.88, 0.20 | 11.2 9.1 10.7 | 85.1 |
| 104 | 3.86, 0.22 | 3.47, 0.11 | 3.86, 0.41 | 10.6 9.1 10.7 | 83.2 |
| 112 | 4.14, 0.48 | 3.65, 0.16 | 3.71, 0.62 | 11.8 9.8 10.4 | 150 |
| 120 | 3.69, 0.83 | 3.72, 0.27 | 3.54, 0.48 | 10.6 10.1 9.6 | 207 |
| 128 | 3.86, 0.50 | 3.71, 0.47 | 3.58, 0.35 | 10.8 10.2 9.6 | 183 |
| 136 | 3.56, 0.67 | 3.51, 0.71 | 3.66, 0.21 | 9.9 9.8 9.9 | 241 |
| 144 | 4.14, 0.65 | 3.85, 0.64 | 3.95, 0.19 | 12.0 10.9 10.9 | 222 |
| 152 | 3.33, 0.59 | 2.98, 0.67 | 4.11, 0.29 | 8.9 7.7 11.6 | 272 |
| 160 | 4.06, 0.45 | 3.56, 0.45 | 4.77, 0.59 | 11.5 9.7 14.0 | 246 |
| 168 | 3.92, 1.11 | 3.72, 1.09 | 4.82, 2.54 | 11.9 11.2 17.4 | 786 |
| 176 | 3.80, 0.85 | 2.88, 0.63 | 2.11, 1.18 | 11.0 7.3 6.4 | 586 |
| 184 | 4.87, 1.68 | 3.40, 1.54 | 3.18, 0.65 | 15.8 11.2 8.5 | 744 |
| 192 | 0.97, 2.99 | 2.05, 0.56 | 2.54, 1.55 | 18.2 3.9 8.9 | 1369 |
| 200 | 1.81, 0.88 | 2.50, 0.17 | 2.59, 0.93 | 4.3 5.1 6.9 | 552 |
| 208 | 2.06, 0.33 | 2.69, 0.09 | 2.38, 0.34 | 3.5 5.9 4.8 | 217 |
| 216 | 2.47, 0.14 | 2.83, 0.05 | 2.73, 0.12 | 5.0 6.5 6.1 | 84.8 |
| 224 | 2.70, 0.09 | 2.92, 0.04 | 2.92, 0.07 | 5.9 6.9 6.8 | 54.4 |
| 232 | 2.85, 0.06 | 2.99, 0.03 | 3.05, 0.05 | 6.6 7.1 7.4 | 42.8 |
| 240 | 2.98, 0.06 | 3.05, 0.03 | 3.15, 0.05 | 7.1 7.4 7.8 | 38.2 |
| 248 | 3.08, 0.05 | 3.11, 0.03 | 3.24, 0.05 | 7.5 7.6 8.2 | 37.3 |
| 256 | 3.19, 0.05 | 3.16, 0.03 | 3.32, 0.05 | 7.9 7.9 8.5 | 39.4 |
| 264 | 3.29, 0.06 | 3.22, 0.03 | 3.41, 0.05 | 8.4 8.1 8.9 | 45.0 |
| 272 | 3.41, 0.08 | 3.29, 0.04 | 3.51, 0.06 | 8.9 8.4 9.2 | 56.8 |
| 280 | 3.57, 0.11 | 3.37, 0.07 | 3.63, 0.09 | 9.5 8.7 9.7 | 86.4 |
| 288 | 3.75, 0.26 | 3.44, 0.21 | 3.76, 0.20 | 10.2 9.0 10.3 | 212 |
| 296 | 3.94, 0.34 | 3.40, 0.15 | 3.84, 0.21 | 11.0 8.8 10.6 | 223 |
| 304 | 4.37, 0.86 | 3.60, 0.23 | 4.18, 0.41 | 13.0 9.6 11.9 | 465 |
| 312 | 3.41, 2.45 | 3.52, 0.63 | 4.10, 1.30 | 14.3 9.7 12.8 | 1452 |
| 320 | 2.26, 0.84 | 3.20, 0.34 | 3.18, 0.72 | 5.5 8.1 8.5 | 766 |
| 328 | 2.83, 0.39 | 3.33, 0.27 | 3.72, 0.52 | 6.7 8.6 10.3 | 446 |
| 336 | 3.13, 0.45 | 3.53, 0.21 | 3.62, 1.27 | 8.0 9.4 11.2 | 720 |
| 344 | 3.36, 0.36 | 3.82, 0.29 | 3.30, 0.55 | 8.8 10.5 8.8 | 464 |
| 352 | 3.88, 0.70 | 4.31, 0.77 | 3.86, 0.55 | 11.1 12.7 10.9 | 737 |
| 360 | 3.15, 2.12 | 3.32, 2.53 | 3.74, 1.32 | 12.6 14.4 11.7 | 2350 |
| 368 | 2.29, 0.78 | 2.11, 0.88 | 3.54, 0.70 | 5.4 5.1 9.9 | 1135 |
| 376 | 2.82, 0.39 | 2.60, 0.32 | 4.29, 0.76 | 6.6 5.7 12.6 | 626 |
| 384 | 3.23, 0.58 | 2.92, 0.24 | 5.21, 2.09 | 8.5 6.9 17.4 | 1095 |
| 392 | 2.83, 0.76 | 3.02, 0.28 | 2.05, 4.21 | 7.3 7.4 21.5 | 2386 |
| 400 | 3.04, 0.45 | 3.16, 0.19 | 1.34, 1.51 | 7.6 7.9 7.6 | 1279 |
| 408 | 3.44, 0.60 | 3.36, 0.21 | 1.98, 0.68 | 9.4 8.7 4.0 | 780 |
| 416 | 3.02, 1.37 | 3.42, 0.37 | 2.44, 0.59 | 9.6 9.1 5.5 | 1170 |
| 424 | 2.71, 0.57 | 3.52, 0.29 | 2.81, 0.46 | 6.5 9.4 6.7 | 682 |
| 432 | 3.14, 0.41 | 3.77, 0.43 | 3.32, 0.73 | 8.0 10.4 9.1 | 769 |
| 440 | 3.36, 0.63 | 3.75, 0.52 | 2.91, 1.75 | 9.1 10.4 10.6 | 1468 |
| 448 | 3.59, 0.60 | 4.17, 0.59 | 2.26, 0.82 | 9.9 12.0 5.4 | 1071 |
| 456 | 4.08, 1.25 | 4.60, 1.45 | 2.76, 0.57 | 12.6 14.6 6.7 | 1546 |
| 464 | 2.97, 1.82 | 3.37, 1.82 | 3.00, 0.63 | 11.0 12.0 7.7 | 2271 |
| 472 | 3.25, 1.11 | 3.88, 1.46 | 3.42, 0.84 | 9.6 12.5 9.7 | 1767 |
| 480 | 3.99, 1.72 | 3.90, 2.24 | 3.49, 1.44 | 13.4 14.6 11.2 | 2706 |
| 488 | 3.08, 3.62 | 2.71, 3.41 | 2.89, 2.57 | 18.5 17.5 13.9 | 5153 |
| 496 | 0.97, 2.80 | 1.87, 1.80 | 1.67, 1.64 | 17.1 9.2 8.2 | 4532 |
| 504 | 0.88, 1.66 | 2.66, 1.57 | 1.81, 1.18 | 10.1 9.3 5.8 | 3353 |
| 512 | 0.96, 0.88 | 2.97, 2.87 | 2.04, 0.80 | 3.9 15.3 4.6 | 3106 |
| 520 | 1.31, 0.49 | 0.42, 2.68 | 2.16, 1.10 | 1.5 19.5 6.2 | 3591 |
| 528 | 1.59, 0.29 | 0.54, 1.05 | 1.74, 0.75 | 1.6 8.1 3.5 | 2124 |
| 536 | 1.82, 0.20 | 1.09, 0.50 | 2.02, 0.38 | 2.3 1.4 3.4 | 984 |
| 544 | 2.02, 0.16 | 1.49, 0.32 | 2.34, 0.30 | 3.1 1.4 4.5 | 643 |
| 552 | 2.20, 0.16 | 1.79, 0.27 | 2.66, 0.37 | 3.8 2.3 6.0 | 613 |
| 560 | 2.38, 0.19 | 2.04, 0.36 | 3.01, 0.68 | 4.6 3.4 7.9 | 895 |
| 568 | 2.59, 0.30 | 2.00, 0.55 | 2.99, 1.44 | 5.6 3.7 9.7 | 1639 |
| 576 | 2.77, 0.61 | 2.03, 0.44 | 2.03, 2.19 | 6.8 3.5 11.5 | 2475 |
| 584 | 2.73, 1.26 | 2.14, 0.67 | 1.14, 1.17 | 8.4 4.6 5.6 | 2686 |
| 592 | 1.50, 1.30 | 1.64, 0.67 | 1.27, 0.58 | 6.2 2.9 1.8 | 2484 |
| 600 | 1.46, 0.48 | 1.67, 0.27 | 1.52, 0.28 | 1.8 1.9 1.4 | 1037 |
| 608 | 1.70, 0.22 | 1.83, 0.14 | 1.71, 0.16 | 1.9 2.3 1.9 | 503 |
| 616 | 1.86, 0.13 | 1.94, 0.09 | 1.85, 0.11 | 2.4 2.7 2.4 | 305 |
| 624 | 1.96, 0.09 | 2.02, 0.06 | 1.95, 0.08 | 2.8 3.0 2.8 | 211 |
| 632 | 2.04, 0.06 | 2.08, 0.05 | 2.03, 0.06 | 3.1 3.3 3.1 | 158 |
| 640 | 2.10, 0.05 | 2.13, 0.04 | 2.09, 0.05 | 3.4 3.5 3.3 | 125 |
| 648 | 2.15, 0.04 | 2.17, 0.03 | 2.14, 0.04 | 3.6 3.7 3.5 | 103 |
| 656 | 2.19, 0.03 | 2.21, 0.03 | 2.18, 0.03 | 3.8 3.8 3.7 | 86.6 |
| 664 | 2.23, 0.03 | 2.24, 0.02 | 2.22, 0.03 | 3.9 3.9 3.9 | 74.6 |
| 672 | 2.26, 0.02 | 2.26, 0.02 | 2.25, 0.03 | 4.0 4.1 4.0 | 65.2 |
| 680 | 2.28, 0.02 | 2.29, 0.02 | 2.28, 0.02 | 4.1 4.2 4.1 | 57.8 |
| 688 | 2.31, 0.02 | 2.31, 0.02 | 2.30, 0.02 | 4.2 4.3 4.2 | 51.8 |

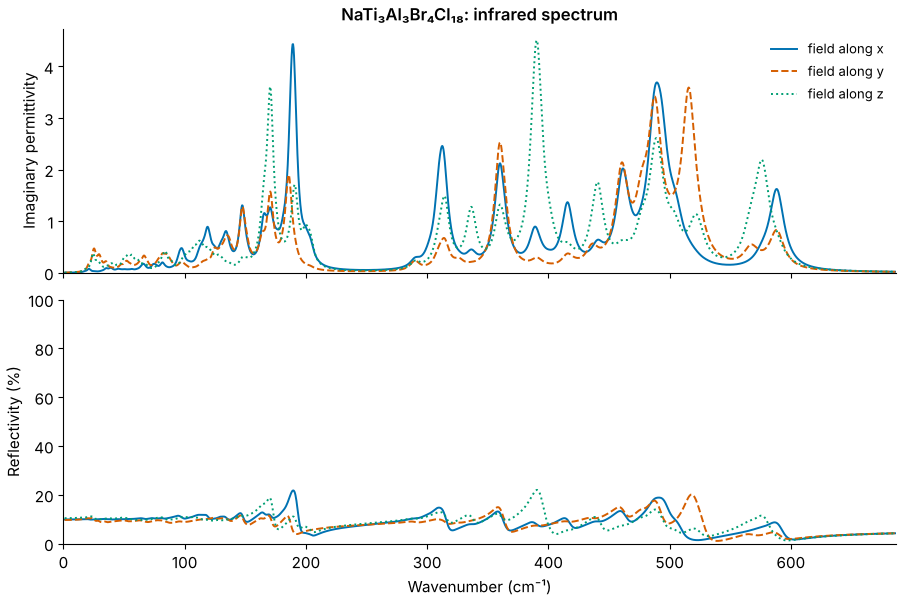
The imaginary permittivity (top) and the reflectivity at normal incidence (bottom) of ordering F1-1070 (P1), for light polarised along each Cartesian axis. Each line has an assumed width of 3 cm⁻¹ plus 2% of its frequency.

Without damping, the widest bands of negative permittivity are 589–594 cm⁻¹ along x; 516–523 cm⁻¹ along y; 391–397 cm⁻¹ along z.

#### Error bars

The whole strength is 5111 ± 251 km/mol per formula unit. Worked out again, it changes by 250.6 with the Born charges raised by the program's estimate of their error.

The error bars are numerical, and rounded up. They leave out the functional's own error, which is usually the larger, and all effects of temperature.

### Ordering F1-533 (P1)

#### The lines

A vibration absorbs infrared light if it moves charge. Its dipole p is the sum over the atoms of the Born charge times the mass-weighted eigenvector over the root of the mass. The modes are from r²SCAN+rVV10 and the Born charges from r²SCAN, both in our DFT code. A line's strength, averaged over directions, is 974.88 |p|² in km/mol of cells, with p in e/√amu. For the strongest, at 517 cm⁻¹ (A), that is 974.88 × 0.83584 = 814.8 km/mol, or 407.4 for each of the cell's 2 formula units.

| cm⁻¹ | µm | Symmetry | Strength (km/mol per formula unit) | Share of all (%) | Share along x, y, z (%) | Kinetic energy and motion |
| --- | --- | --- | --- | --- | --- | --- |
| 14.8 | 677.3 | A | 0.0245 | 0.0 | 0 39 61 | Cl 82% |
| 18.5 | 539.4 | A | 0.0014 | 0.0 | 20 59 21 | Br 59%, Cl 32% |
| 20.5 | 487.4 | A | 1.26 | 0.0 | 0 46 54 | Cl 78% |
| 23.9 | 418.5 | A | 0.0381 | 0.0 | 11 47 42 | Cl 58%, Br 26% |
| 24.3 | 411.8 | A | 0.339 | 0.0 | 10 79 11 | Cl 61%, Br 25% |
| 26.7 | 374.9 | A | 0.0653 | 0.0 | 9 87 3 | Cl 59%, Br 23% |
| 26.9 | 371.7 | A | 0.165 | 0.0 | 8 76 16 | Cl 48%, Br 40% |
| 27.3 | 365.7 | A | 0.114 | 0.0 | 2 91 7 | Cl 56%, Br 27% |
| 29.3 | 341.4 | A | 0.383 | 0.0 | 1 73 26 | Cl 52%, Br 38% |
| 30.9 | 323.5 | A | 0.0684 | 0.0 | 19 27 54 | Cl 53%, Br 35% |
| 31.7 | 315.3 | A | 0.429 | 0.0 | 15 31 54 | Cl 62%, Br 28% |
| 32.0 | 312.3 | A | 0.0798 | 0.0 | 8 65 27 | Cl 75%, Br 15% |
| 33.6 | 297.4 | A | 0.124 | 0.0 | 1 63 36 | Cl 68%, Br 21% |
| 35.0 | 285.5 | A | 0.0489 | 0.0 | 69 0 31 | Cl 44%, Br 44% |
| 35.6 | 281.2 | A | 0.0453 | 0.0 | 84 5 11 | Cl 50%, Br 40% |
| 35.9 | 278.6 | A | 0.0294 | 0.0 | 1 0 99 | Cl 66%, Br 23% |
| 36.7 | 272.8 | A | 0.0229 | 0.0 | 77 12 11 | Cl 50%, Br 35% |
| 37.7 | 265.2 | A | 0.248 | 0.0 | 31 48 21 | Cl 60%, Br 26% |
| 38.2 | 261.5 | A | 0.0860 | 0.0 | 17 14 69 | Cl 56%, Br 34% |
| 38.6 | 259.3 | A | 0.0623 | 0.0 | 26 24 50 | Cl 70%, Br 16% |
| 40.0 | 250.2 | A | 0.0415 | 0.0 | 4 6 90 | Cl 64%, Br 20% |
| 41.0 | 243.7 | A | 0.0214 | 0.0 | 56 8 36 | Cl 50%, Br 38% |
| 42.4 | 235.7 | A | 0.0830 | 0.0 | 18 81 2 | Cl 69%, Br 24% |
| 43.5 | 230.0 | A | 0.320 | 0.0 | 34 58 9 | Cl 58%, Br 29% |
| 43.9 | 227.8 | A | 0.0914 | 0.0 | 2 29 69 | Cl 65%, Br 27% |
| 45.1 | 221.5 | A | 0.129 | 0.0 | 35 23 42 | Cl 50%, Br 44% |
| 45.6 | 219.2 | A | 0.365 | 0.0 | 28 69 3 | Cl 58%, Br 29% |
| 46.3 | 216.0 | A | 0.544 | 0.0 | 38 59 3 | Cl 59%, Br 30% |
| 47.0 | 212.8 | A | 0.0439 | 0.0 | 67 22 12 | Cl 55%, Br 36% |
| 48.6 | 206.0 | A | 0.0201 | 0.0 | 83 0 17 | Cl 54%, Br 34% |
| 49.8 | 200.9 | A | 0.0361 | 0.0 | 9 11 79 | Cl 56%, Br 32% |
| 50.0 | 199.9 | A | 0.0274 | 0.0 | 88 9 3 | Cl 65%, Br 24% |
| 50.7 | 197.2 | A | 0.162 | 0.0 | 16 84 0 | Cl 65%, Br 27% |
| 51.7 | 193.3 | A | 0.459 | 0.0 | 1 4 95 | Cl 52%, Br 35% |
| 52.2 | 191.5 | A | 0.0532 | 0.0 | 3 40 57 | Cl 53%, Br 34% |
| 53.4 | 187.2 | A | 1.28 | 0.0 | 7 67 26 | Cl 65%, Br 29% |
| 54.0 | 185.1 | A | 0.111 | 0.0 | 0 74 25 | Br 44%, Cl 40% |
| 55.5 | 180.1 | A | 0.0538 | 0.0 | 5 11 84 | Cl 49%, Br 40% |
| 56.2 | 177.8 | A | 0.0034 | 0.0 | 0 93 7 | Cl 46%, Br 43% |
| 57.4 | 174.1 | A | 0.290 | 0.0 | 1 3 97 | Cl 65%, Br 21% |
| 58.8 | 170.1 | A | 0.266 | 0.0 | 8 8 84 | Cl 71%, Br 15% |
| 59.2 | 168.8 | A | 0.799 | 0.0 | 7 7 86 | Cl 60%, Br 24% |
| 60.5 | 165.2 | A | 0.449 | 0.0 | 11 1 89 | Cl 75% |
| 61.4 | 162.8 | A | 0.175 | 0.0 | 0 3 97 | Cl 74% |
| 63.2 | 158.2 | A | 0.153 | 0.0 | 1 40 59 | Cl 64%, Br 20% |
| 63.9 | 156.5 | A | 0.594 | 0.0 | 40 58 2 | Cl 71%, Br 16% |
| 64.5 | 155.0 | A | 0.283 | 0.0 | 51 48 1 | Cl 61%, Br 26% |
| 65.1 | 153.5 | A | 0.0271 | 0.0 | 48 43 10 | Cl 67%, Br 19% |
| 66.4 | 150.6 | A | 0.347 | 0.0 | 35 65 0 | Cl 64%, Br 23% |
| 68.9 | 145.2 | A | 0.938 | 0.0 | 7 63 30 | Cl 79% |
| 70.9 | 141.0 | A | 1.17 | 0.0 | 16 20 64 | Cl 85% |
| 75.0 | 133.3 | A | 0.796 | 0.0 | 76 24 0 | Cl 89% |
| 76.5 | 130.7 | A | 0.0339 | 0.0 | 19 7 74 | Cl 91% |
| 78.1 | 128.0 | A | 0.703 | 0.0 | 0 75 25 | Cl 78% |
| 80.0 | 125.0 | A | 0.0155 | 0.0 | 59 1 40 | Cl 88% |
| 82.6 | 121.1 | A | 3.37 | 0.1 | 35 34 30 | Cl 82% |
| 83.6 | 119.6 | A | 0.251 | 0.0 | 0 77 23 | Cl 78% |
| 84.9 | 117.8 | A | 3.09 | 0.1 | 0 79 21 | Cl 76% |
| 85.3 | 117.3 | A | 0.465 | 0.0 | 0 48 51 | Br 60%, Cl 31% |
| 87.9 | 113.8 | A | 0.0057 | 0.0 | 41 20 39 | Cl 46%, Br 44% |
| 88.9 | 112.4 | A | 0.0231 | 0.0 | 0 1 99 | Cl 70%, Br 23% |
| 90.9 | 110.0 | A | 0.424 | 0.0 | 20 11 69 | Br 49%, Cl 42% |
| 95.6 | 104.6 | A | 1.38 | 0.0 | 54 7 39 | Cl 67%, Na 19% |
| 96.2 | 104.0 | A | 0.130 | 0.0 | 67 23 10 | Cl 90% |
| 97.1 | 103.0 | A | 4.50 | 0.1 | 57 21 22 | Cl 79% |
| 100.3 | 99.7 | A | 0.742 | 0.0 | 5 1 94 | Cl 80% |
| 101.7 | 98.3 | A | 1.02 | 0.0 | 54 21 25 | Cl 76%, Br 16% |
| 102.4 | 97.7 | A | 0.152 | 0.0 | 81 11 7 | Cl 84% |
| 103.7 | 96.4 | A | 0.766 | 0.0 | 70 7 23 | Cl 81% |
| 104.1 | 96.1 | A | 0.317 | 0.0 | 13 25 62 | Cl 78%, Br 16% |
| 105.5 | 94.7 | A | 0.423 | 0.0 | 1 0 99 | Cl 77%, Br 16% |
| 105.8 | 94.5 | A | 2.11 | 0.0 | 21 2 77 | Cl 78% |
| 107.4 | 93.1 | A | 0.0130 | 0.0 | 69 13 18 | Cl 78%, Br 16% |
| 108.5 | 92.2 | A | 1.69 | 0.0 | 2 1 97 | Cl 83% |
| 110.5 | 90.5 | A | 0.0981 | 0.0 | 59 11 30 | Cl 72%, Br 18% |
| 111.4 | 89.8 | A | 0.0949 | 0.0 | 2 2 96 | Cl 86% |
| 111.7 | 89.5 | A | 0.229 | 0.0 | 6 2 93 | Cl 66%, Br 22% |
| 113.3 | 88.3 | A | 0.592 | 0.0 | 44 5 50 | Cl 63%, Br 23% |
| 113.8 | 87.9 | A | 0.453 | 0.0 | 50 8 42 | Cl 65%, Br 19% |
| 114.4 | 87.4 | A | 0.301 | 0.0 | 95 4 0 | Cl 63%, Br 20%, Ti 16% |
| 115.0 | 87.0 | A | 0.158 | 0.0 | 49 22 28 | Cl 72%, Br 20% |
| 115.4 | 86.7 | A | 0.751 | 0.0 | 0 16 84 | Cl 60%, Br 24%, Ti 15% |
| 117.2 | 85.3 | A | 2.99 | 0.1 | 67 1 32 | Cl 84% |
| 118.0 | 84.8 | A | 9.94 | 0.2 | 61 9 30 | Cl 82% |
| 119.3 | 83.8 | A | 3.66 | 0.1 | 47 8 45 | Cl 84% |
| 120.2 | 83.2 | A | 0.432 | 0.0 | 4 40 56 | Cl 78% |
| 120.9 | 82.7 | A | 1.45 | 0.0 | 28 17 55 | Cl 82% |
| 121.8 | 82.1 | A | 0.292 | 0.0 | 23 10 66 | Cl 81% |
| 122.9 | 81.3 | A | 0.304 | 0.0 | 7 32 61 | Cl 82% |
| 123.8 | 80.8 | A | 0.159 | 0.0 | 9 24 67 | Cl 74% |
| 125.0 | 80.0 | A | 0.676 | 0.0 | 0 32 68 | Cl 78% |
| 125.5 | 79.7 | A | 8.69 | 0.2 | 40 60 0 | Cl 76% |
| 126.1 | 79.3 | A | 1.47 | 0.0 | 56 11 33 | Cl 83% |
| 127.0 | 78.7 | A | 0.421 | 0.0 | 25 75 0 | Cl 78% |
| 127.9 | 78.2 | A | 0.140 | 0.0 | 2 78 20 | Cl 79%, Ti 17% |
| 128.7 | 77.7 | A | 0.813 | 0.0 | 61 36 3 | Cl 80% |
| 129.4 | 77.3 | A | 0.659 | 0.0 | 27 3 70 | Cl 84% |
| 132.3 | 75.6 | A | 0.787 | 0.0 | 46 21 33 | Cl 75%, Ti 16% |
| 134.5 | 74.4 | A | 7.70 | 0.2 | 41 59 0 | Cl 68%, Na 15% |
| 135.4 | 73.9 | A | 5.75 | 0.1 | 6 42 51 | Cl 80% |
| 136.6 | 73.2 | A | 2.56 | 0.1 | 48 52 0 | Cl 81% |
| 138.9 | 72.0 | A | 4.03 | 0.1 | 46 43 10 | Cl 74% |
| 140.4 | 71.2 | A | 1.22 | 0.0 | 68 31 2 | Cl 73%, Na 16% |
| 143.2 | 69.8 | A | 0.525 | 0.0 | 96 4 0 | Cl 71%, Na 16% |
| 147.7 | 67.7 | A | 43.7 | 0.9 | 53 42 5 | Cl 80% |
| 150.9 | 66.3 | A | 0.0289 | 0.0 | 0 74 26 | Cl 79%, Al 18% |
| 153.0 | 65.4 | A | 3.83 | 0.1 | 13 87 0 | Cl 74%, Na 17% |
| 158.8 | 63.0 | A | 0.379 | 0.0 | 3 23 74 | Cl 64%, Na 26% |
| 162.9 | 61.4 | A | 10.7 | 0.2 | 0 96 4 | Cl 82% |
| 165.4 | 60.5 | A | 3.22 | 0.1 | 56 10 34 | Cl 77%, Al 16% |
| 166.2 | 60.2 | A | 22.1 | 0.4 | 69 1 31 | Cl 72%, Al 19% |
| 170.7 | 58.6 | A | 63.6 | 1.3 | 9 25 66 | Cl 69%, Al 18% |
| 171.7 | 58.3 | A | 38.7 | 0.8 | 3 25 72 | Cl 68%, Al 17% |
| 175.7 | 56.9 | A | 11.9 | 0.2 | 61 34 4 | Cl 81% |
| 176.7 | 56.6 | A | 0.501 | 0.0 | 15 49 36 | Cl 80% |
| 181.0 | 55.2 | A | 1.70 | 0.0 | 99 1 1 | Cl 62%, Na 29% |
| 184.8 | 54.1 | A | 41.3 | 0.8 | 5 81 14 | Cl 61%, Na 28% |
| 189.0 | 52.9 | A | 0.190 | 0.0 | 4 38 58 | Cl 65%, Na 17%, Al 17% |
| 189.3 | 52.8 | A | 108 | 2.1 | 95 3 2 | Cl 51%, Na 35% |
| 190.3 | 52.5 | A | 34.5 | 0.7 | 11 3 87 | Cl 71% |
| 196.4 | 50.9 | A | 0.0895 | 0.0 | 0 93 6 | Cl 74%, Al 16% |
| 200.1 | 50.0 | A | 23.4 | 0.5 | 39 0 61 | Cl 61%, Na 22%, Al 16% |
| 202.6 | 49.4 | A | 11.8 | 0.2 | 33 1 66 | Cl 50%, Na 39% |
| 290.6 | 34.4 | A | 8.22 | 0.2 | 32 15 53 | Br 49%, Cl 35%, Ti 17% |
| 291.8 | 34.3 | A | 5.72 | 0.1 | 27 31 42 | Br 48%, Cl 36%, Ti 16% |
| 291.9 | 34.3 | A | 5.66 | 0.1 | 27 29 43 | Br 48%, Cl 36%, Ti 16% |
| 299.1 | 33.4 | A | 0.448 | 0.0 | 96 1 2 | Cl 76%, Al 23% |
| 301.1 | 33.2 | A | 6.38 | 0.1 | 42 21 37 | Cl 77%, Al 23% |
| 309.3 | 32.3 | A | 1.16 | 0.0 | 57 23 20 | Cl 74%, Al 26%; stretches Al–Cl |
| 311.0 | 32.2 | A | 210 | 4.1 | 67 14 19 | Cl 74%, Al 25%; stretches Al–Cl |
| 324.9 | 30.8 | A | 12.5 | 0.2 | 9 91 0 | Cl 48%, Br 31%, Ti 21% |
| 328.3 | 30.5 | A | 5.53 | 0.1 | 76 11 14 | Cl 51%, Br 30%, Ti 19% |
| 336.7 | 29.7 | A | 37.0 | 0.7 | 21 3 76 | Cl 89%; stretches Al–Cl |
| 337.4 | 29.6 | A | 37.3 | 0.7 | 22 4 74 | Cl 90%; stretches Al–Cl |
| 361.3 | 27.7 | A | 330 | 6.5 | 40 44 16 | Cl 61%, Al 39%; stretches Al–Cl |
| 364.5 | 27.4 | A | 24.0 | 0.5 | 39 51 10 | Cl 63%, Al 36%; stretches Al–Cl |
| 381.7 | 26.2 | A | 13.6 | 0.3 | 7 4 89 | Cl 99%; stretches Ti–Cl |
| 393.1 | 25.4 | A | 126 | 2.5 | 4 43 53 | Ti 59%, Br 20% |
| 394.3 | 25.4 | A | 130 | 2.5 | 50 31 19 | Ti 72%, Br 25% |
| 395.1 | 25.3 | A | 170 | 3.4 | 47 3 50 | Ti 64%, Br 23% |
| 396.4 | 25.2 | A | 10.5 | 0.2 | 1 65 33 | Cl 62%, Al 32%; stretches Al–Cl |
| 399.3 | 25.0 | A | 57.3 | 1.1 | 16 15 68 | Cl 48%, Al 27%, Ti 19%; stretches Al–Cl |
| 416.3 | 24.0 | A | 129 | 2.5 | 60 25 15 | Al 52%, Cl 47%; stretches Al–Cl |
| 422.6 | 23.7 | A | 1.96 | 0.0 | 6 19 75 | Al 55%, Cl 43%; stretches Al–Cl |
| 436.5 | 22.9 | A | 121 | 2.4 | 35 3 62 | Ti 51%, Cl 42%; stretches Ti–Cl |
| 442.0 | 22.6 | A | 161 | 3.2 | 16 72 12 | Ti 50%, Cl 44%; stretches Ti–Cl |
| 457.1 | 21.9 | A | 193 | 3.8 | 11 6 83 | Ti 50%, Cl 47%; stretches Ti–Cl |
| 458.1 | 21.8 | A | 39.7 | 0.8 | 5 0 95 | Ti 51%, Cl 46%; stretches Ti–Cl |
| 462.4 | 21.6 | A | 64.9 | 1.3 | 32 18 49 | Ti 50%, Cl 47%; stretches Ti–Cl |
| 473.7 | 21.1 | A | 98.9 | 1.9 | 10 0 90 | Ti 50%, Cl 47%; stretches Ti–Cl |
| 480.2 | 20.8 | A | 228 | 4.5 | 62 11 27 | Ti 48%, Cl 47%; stretches Ti–Cl |
| 484.4 | 20.6 | A | 135 | 2.7 | 4 66 30 | Ti 51%, Cl 46%; stretches Ti–Cl |
| 486.5 | 20.6 | A | 94.3 | 1.9 | 36 64 0 | Cl 43%, Al 35%, Ti 23%; stretches Al–Cl and Ti–Cl |
| 488.0 | 20.5 | A | 146 | 2.9 | 72 27 1 | Cl 44%, Ti 38%, Al 17%; stretches Ti–Cl |
| 489.7 | 20.4 | A | 114 | 2.2 | 3 49 49 | Cl 44%, Ti 32%, Al 24%; stretches Ti–Cl and Al–Cl |
| 490.9 | 20.4 | A | 101 | 2.0 | 95 2 3 | Cl 43%, Al 30%, Ti 27%; stretches Ti–Cl and Al–Cl |
| 491.7 | 20.3 | A | 85.7 | 1.7 | 75 9 16 | Ti 50%, Cl 46%; stretches Ti–Cl |
| 494.1 | 20.2 | A | 64.9 | 1.3 | 3 4 93 | Ti 49%, Cl 45%; stretches Ti–Cl |
| 498.9 | 20.0 | A | 195 | 3.8 | 7 37 56 | Ti 51%, Cl 46%; stretches Ti–Cl |
| 502.9 | 19.9 | A | 70.6 | 1.4 | 48 1 52 | Ti 51%, Cl 46%; stretches Ti–Cl |
| 507.2 | 19.7 | A | 27.3 | 0.5 | 82 5 14 | Ti 47%, Cl 45%; stretches Ti–Cl |
| 516.7 | 19.4 | A | 407 | 8.0 | 0 99 0 | Al 63%, Cl 34%; stretches Al–Cl |
| 522.4 | 19.1 | A | 78.8 | 1.6 | 6 3 92 | Al 61%, Cl 35%; stretches Al–Cl |
| 522.7 | 19.1 | A | 33.8 | 0.7 | 3 1 97 | Al 63%, Cl 35%; stretches Al–Cl |
| 530.4 | 18.9 | A | 0.116 | 0.0 | 46 51 3 | Al 58%, Cl 35%; stretches Al–Cl |
| 566.2 | 17.7 | A | 126 | 2.5 | 0 46 54 | Al 66%, Cl 34%; stretches Al–Cl |
| 570.2 | 17.5 | A | 0.0859 | 0.0 | 1 96 3 | Al 66%, Cl 33%; stretches Al–Cl |
| 577.4 | 17.3 | A | 268 | 5.3 | 3 0 97 | Al 67%, Cl 33%; stretches Al–Cl |
| 580.0 | 17.2 | A | 0.115 | 0.0 | 45 37 18 | Al 67%, Cl 32%; stretches Al–Cl |
| 586.2 | 17.1 | A | 1.54 | 0.0 | 74 26 0 | Al 68%, Cl 32%; stretches Al–Cl |
| 587.7 | 17.0 | A | 393 | 7.7 | 69 28 3 | Al 68%, Cl 32%; stretches Al–Cl |

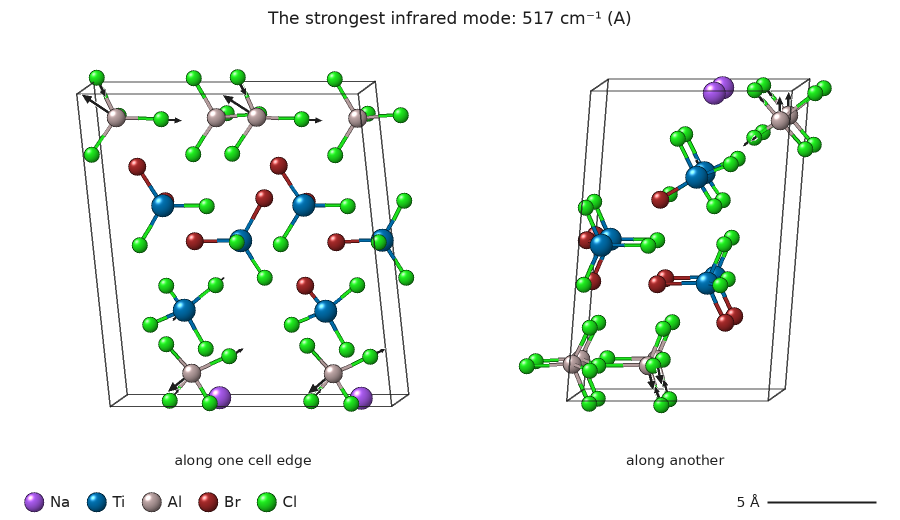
The strongest infrared mode of ordering F1-533 (P1), at 517 cm⁻¹ (A). Its kinetic energy and motion: Al 63%, Cl 34%; stretches Al–Cl. The arrows give the atoms' displacements, much enlarged and seen along two edges of the cell. Those under 15% of the largest are left out.

#### The spectrum

A line's oscillator tensor is S(αβ) = 4π(e²/4πε₀) p(α) p(β)/V, with e²/4πε₀ = 14.400 eV Å and V = 1743.06 Å³, times 521.47² to put it in cm⁻². With ε∞, from the permittivity's run, in the last row:

| cm⁻¹ | S xx | yy | zz | yz | xz | xy |
| --- | --- | --- | --- | --- | --- | --- |
| 14.8 | 0 | 1 | 1 | 1 | 0 | 0 |
| 18.5 | 0 | 0 | 0 | 0 | 0 | 0 |
| 20.5 | 0 | 34 | 39 | 36 | -2 | -2 |
| 23.9 | 0 | 1 | 1 | 1 | 0 | 1 |
| 24.3 | 2 | 16 | 2 | 6 | 2 | 6 |
| 26.7 | 0 | 3 | 0 | 1 | 0 | -1 |
| 26.9 | 1 | 7 | 2 | 3 | -1 | -2 |
| 27.3 | 0 | 6 | 0 | 2 | 0 | -1 |
| 29.3 | 0 | 16 | 6 | -10 | 1 | -2 |
| 30.9 | 1 | 1 | 2 | -2 | 1 | -1 |
| 31.7 | 4 | 8 | 13 | -10 | 7 | -5 |
| 32.0 | 0 | 3 | 1 | -2 | 1 | -1 |
| 33.6 | 0 | 5 | 3 | -3 | 0 | 0 |
| 35.0 | 2 | 0 | 1 | 0 | 1 | 0 |
| 35.6 | 2 | 0 | 0 | 0 | 1 | 1 |
| 35.9 | 0 | 0 | 2 | 0 | 0 | 0 |
| 36.7 | 1 | 0 | 0 | 0 | 0 | 0 |
| 37.7 | 4 | 7 | 3 | -5 | 4 | -6 |
| 38.2 | 1 | 1 | 3 | -2 | 2 | -1 |
| 38.6 | 1 | 1 | 2 | -1 | 1 | -1 |
| 40.0 | 0 | 0 | 2 | -1 | 0 | 0 |
| 41.0 | 1 | 0 | 0 | 0 | 1 | 0 |
| 42.4 | 1 | 4 | 0 | 1 | 0 | 2 |
| 43.5 | 6 | 11 | 2 | -4 | -3 | 8 |
| 43.9 | 0 | 2 | 4 | -2 | -1 | 0 |
| 45.1 | 3 | 2 | 3 | -2 | -3 | 2 |
| 45.6 | 6 | 15 | 1 | 3 | 2 | 9 |
| 46.3 | 12 | 19 | 1 | -4 | -3 | 15 |
| 47.0 | 2 | 1 | 0 | 0 | 1 | 1 |
| 48.6 | 1 | 0 | 0 | 0 | 0 | 0 |
| 49.8 | 0 | 0 | 2 | 1 | -1 | 0 |
| 50.0 | 1 | 0 | 0 | 0 | 0 | 0 |
| 50.7 | 2 | 8 | 0 | 0 | 0 | -3 |
| 51.7 | 0 | 1 | 25 | 5 | 3 | 1 |
| 52.2 | 0 | 1 | 2 | 1 | 0 | 0 |
| 53.4 | 5 | 50 | 19 | -31 | 10 | -16 |
| 54.0 | 0 | 5 | 2 | -3 | 0 | 0 |
| 55.5 | 0 | 0 | 3 | -1 | 1 | 0 |
| 56.2 | 0 | 0 | 0 | 0 | 0 | 0 |
| 57.4 | 0 | 0 | 16 | 3 | -1 | 0 |
| 58.8 | 1 | 1 | 13 | -4 | -4 | 1 |
| 59.2 | 3 | 3 | 40 | -11 | -12 | 3 |
| 60.5 | 3 | 0 | 23 | -2 | -8 | 1 |
| 61.4 | 0 | 0 | 10 | 2 | -1 | 0 |
| 63.2 | 0 | 4 | 5 | 4 | -1 | -1 |
| 63.9 | 14 | 20 | 1 | 4 | 3 | 17 |
| 64.5 | 8 | 8 | 0 | 1 | 1 | 8 |
| 65.1 | 1 | 1 | 0 | 0 | 0 | 1 |
| 66.4 | 7 | 13 | 0 | 1 | 1 | 10 |
| 68.9 | 4 | 34 | 16 | 24 | 8 | 11 |
| 70.9 | 11 | 14 | 43 | -24 | -22 | 12 |
| 75.0 | 35 | 11 | 0 | 1 | 1 | 20 |
| 76.5 | 0 | 0 | 1 | 0 | 1 | 0 |
| 78.1 | 0 | 31 | 10 | -18 | 1 | -1 |
| 80.0 | 1 | 0 | 0 | 0 | 0 | 0 |
| 82.6 | 69 | 67 | 59 | 63 | -64 | -68 |
| 83.6 | 0 | 11 | 3 | -6 | 0 | 0 |
| 84.9 | 0 | 141 | 38 | -73 | 2 | -3 |
| 85.3 | 0 | 13 | 14 | -13 | -1 | 1 |
| 87.9 | 0 | 0 | 0 | 0 | 0 | 0 |
| 88.9 | 0 | 0 | 1 | 0 | 0 | 0 |
| 90.9 | 5 | 3 | 17 | 7 | 9 | 4 |
| 95.6 | 43 | 6 | 31 | -13 | -37 | 15 |
| 96.2 | 5 | 2 | 1 | -1 | -2 | 3 |
| 97.1 | 149 | 55 | 57 | -56 | -92 | 91 |
| 100.3 | 2 | 0 | 40 | 4 | 10 | 1 |
| 101.7 | 32 | 13 | 15 | 14 | 21 | 20 |
| 102.4 | 7 | 1 | 1 | -1 | 2 | -3 |
| 103.7 | 31 | 3 | 10 | 6 | 18 | 10 |
| 104.1 | 2 | 5 | 11 | 7 | 5 | 3 |
| 105.5 | 0 | 0 | 24 | 0 | 2 | 0 |
| 105.8 | 25 | 3 | 95 | 15 | 49 | 8 |
| 107.4 | 1 | 0 | 0 | 0 | 0 | 0 |
| 108.5 | 2 | 1 | 95 | -9 | -15 | 1 |
| 110.5 | 3 | 1 | 2 | 1 | 2 | 1 |
| 111.4 | 0 | 0 | 5 | 1 | -1 | 0 |
| 111.7 | 1 | 0 | 12 | 2 | -3 | 0 |
| 113.3 | 15 | 2 | 17 | 6 | 16 | 5 |
| 113.8 | 13 | 2 | 11 | -5 | 12 | -5 |
| 114.4 | 17 | 1 | 0 | 0 | -1 | 4 |
| 115.0 | 5 | 2 | 3 | -2 | 3 | -3 |
| 115.4 | 0 | 7 | 36 | -16 | 1 | -1 |
| 117.2 | 116 | 2 | 55 | 10 | -80 | -14 |
| 118.0 | 352 | 53 | 171 | -95 | -245 | 136 |
| 119.3 | 99 | 17 | 96 | -41 | -97 | 41 |
| 120.2 | 1 | 10 | 14 | -12 | -4 | 3 |
| 120.9 | 23 | 14 | 46 | 26 | 33 | 18 |
| 121.8 | 4 | 2 | 11 | 4 | 7 | 3 |
| 122.9 | 1 | 6 | 11 | 8 | 4 | 3 |
| 123.8 | 1 | 2 | 6 | 4 | -2 | -1 |
| 125.0 | 0 | 13 | 26 | 18 | 2 | 1 |
| 125.5 | 200 | 303 | 0 | 4 | 4 | 246 |
| 126.1 | 48 | 9 | 29 | 16 | 37 | 21 |
| 127.0 | 6 | 18 | 0 | 1 | -1 | -11 |
| 127.9 | 0 | 6 | 2 | 3 | -1 | -1 |
| 128.7 | 29 | 17 | 1 | 5 | 6 | 22 |
| 129.4 | 10 | 1 | 27 | -6 | -16 | 4 |
| 132.3 | 21 | 10 | 15 | -12 | 18 | -14 |
| 134.5 | 182 | 264 | 0 | -8 | 6 | -219 |
| 135.4 | 21 | 141 | 171 | -155 | -60 | 54 |
| 136.6 | 70 | 78 | 0 | 2 | 2 | 74 |
| 138.9 | 108 | 101 | 24 | -49 | -51 | 105 |
| 140.4 | 48 | 22 | 1 | -5 | -7 | 32 |
| 143.2 | 29 | 1 | 0 | 0 | -1 | 6 |
| 147.7 | 1328 | 1068 | 132 | -375 | -418 | 1191 |
| 150.9 | 0 | 1 | 0 | -1 | 0 | 0 |
| 153.0 | 28 | 193 | 0 | -5 | -2 | 74 |
| 158.8 | 1 | 5 | 16 | 9 | -3 | -2 |
| 162.9 | 3 | 590 | 25 | 120 | -8 | -40 |
| 165.4 | 104 | 19 | 64 | 34 | 82 | 44 |
| 166.2 | 880 | 8 | 391 | 57 | 587 | 85 |
| 170.7 | 318 | 931 | 2433 | -1505 | -880 | 544 |
| 171.7 | 66 | 569 | 1609 | -957 | -326 | 194 |
| 175.7 | 422 | 238 | 31 | -86 | -114 | 317 |
| 176.7 | 4 | 14 | 10 | -12 | 7 | -8 |
| 181.0 | 97 | 1 | 1 | 1 | -8 | -7 |
| 184.8 | 113 | 1945 | 335 | 807 | -195 | -470 |
| 189.0 | 0 | 4 | 6 | -5 | 2 | -1 |
| 189.3 | 5924 | 198 | 123 | -156 | -853 | 1084 |
| 190.3 | 213 | 55 | 1733 | 308 | -607 | -108 |
| 196.4 | 0 | 5 | 0 | 1 | 0 | 0 |
| 200.1 | 531 | 4 | 821 | 57 | 660 | 46 |
| 202.6 | 228 | 9 | 450 | 63 | 320 | 45 |
| 290.6 | 153 | 72 | 250 | -135 | -196 | 105 |
| 291.8 | 91 | 102 | 138 | -119 | -112 | 96 |
| 291.9 | 90 | 97 | 141 | -117 | -113 | 93 |
| 299.1 | 25 | 0 | 1 | 0 | -4 | 3 |
| 301.1 | 157 | 77 | 135 | -102 | 146 | -110 |
| 309.3 | 38 | 15 | 13 | -14 | -22 | 24 |
| 311.0 | 8115 | 1720 | 2325 | -2000 | -4343 | 3736 |
| 324.9 | 68 | 658 | 0 | 11 | 4 | 212 |
| 328.3 | 243 | 35 | 43 | -39 | -102 | 92 |
| 336.7 | 443 | 64 | 1634 | 324 | 851 | 169 |
| 337.4 | 476 | 77 | 1607 | 351 | 874 | 191 |
| 361.3 | 7692 | 8354 | 3056 | -5053 | -4848 | 8016 |
| 364.5 | 546 | 706 | 141 | -315 | -277 | 621 |
| 381.7 | 52 | 35 | 699 | -156 | 191 | -43 |
| 393.1 | 310 | 3140 | 3870 | 3486 | 1095 | 986 |
| 394.3 | 3764 | 2311 | 1429 | -1818 | 2319 | -2950 |
| 395.1 | 4603 | 315 | 4946 | -1248 | 4771 | -1204 |
| 396.4 | 8 | 396 | 201 | 283 | -39 | -55 |
| 399.3 | 538 | 514 | 2267 | -1080 | -1105 | 526 |
| 416.3 | 4443 | 1889 | 1129 | -1461 | 2240 | -2897 |
| 422.6 | 7 | 22 | 85 | 43 | 24 | 12 |
| 436.5 | 2435 | 211 | 4367 | -959 | -3261 | 716 |
| 442.0 | 1517 | 6687 | 1135 | -2755 | -1312 | 3185 |
| 457.1 | 1251 | 626 | 9295 | -2411 | -3411 | 885 |
| 458.1 | 105 | 2 | 2191 | -58 | -479 | 13 |
| 462.4 | 1207 | 692 | 1858 | -1134 | -1498 | 914 |
| 473.7 | 576 | 0 | 5154 | -24 | 1723 | -8 |
| 480.2 | 8170 | 1509 | 3533 | 2309 | 5372 | 3511 |
| 484.4 | 321 | 5148 | 2340 | -3471 | 867 | -1286 |
| 486.5 | 1960 | 3500 | 0 | 7 | -5 | -2619 |
| 488.0 | 6082 | 2258 | 96 | 465 | -764 | -3706 |
| 489.7 | 178 | 3214 | 3232 | 3223 | 759 | 756 |
| 490.9 | 5574 | 107 | 160 | 131 | -945 | -771 |
| 491.7 | 3727 | 457 | 778 | -597 | 1703 | -1305 |
| 494.1 | 94 | 156 | 3511 | 739 | -575 | -121 |
| 498.9 | 832 | 4177 | 6274 | 5119 | 2285 | 1864 |
| 502.9 | 1959 | 23 | 2106 | 221 | -2031 | -213 |
| 507.2 | 1291 | 77 | 214 | -129 | -526 | 316 |
| 516.7 | 96 | 23468 | 33 | 874 | -56 | -1498 |
| 522.4 | 259 | 125 | 4180 | 722 | 1041 | 180 |
| 522.7 | 56 | 10 | 1893 | 139 | 324 | 24 |
| 530.4 | 3 | 3 | 0 | 1 | 1 | 3 |
| 566.2 | 1 | 3309 | 3962 | 3621 | -52 | -48 |
| 570.2 | 0 | 5 | 0 | 1 | 0 | 1 |
| 577.4 | 506 | 0 | 15024 | 53 | 2756 | 10 |
| 580.0 | 3 | 2 | 1 | 2 | 2 | 3 |
| 586.2 | 66 | 23 | 0 | 0 | 0 | -39 |
| 587.7 | 15760 | 6276 | 701 | 2097 | -3324 | -9946 |
| ε∞ | 2.744 | 2.712 | 2.708 | -0.033 | -0.004 | 0.013 |

Each line is a damped oscillator, which adds S/(ω₀² − ω² − iγω) to ε∞. A harmonic calculation gives no γ, so for drawing and tabulating the curves it is set to 3 cm⁻¹ plus 2% of ω₀, which is a setting and not a result. The peaks' heights rest on that, and their areas don't. With the complex index N = √ε, the reflectivity at normal incidence is |(N − 1)/(N + 1)|² and the absorption coefficient is 4πω Im N, with ω in cm⁻¹. Where a line is strong enough for its longitudinal frequency to lie well above it compared with the damping, the real part of the permittivity along its polarisation is negative over much of the range between the two, so light of that polarisation is strongly reflected there (a reststrahlen band), with a peak reflectivity that depends on the assumed damping. The permittivity has off-diagonal entries, which mix the polarisations, so these curves from its diagonal are approximate.

| cm⁻¹ | ε xx (real, imaginary) | ε yy (real, imaginary) | ε zz (real, imaginary) | Reflectivity along x, y, z (%) | Mean absorption (cm⁻¹) |
| --- | --- | --- | --- | --- | --- |
| 8 | 3.72, 0.00 | 3.70, 0.01 | 3.77, 0.01 | 10.0 10.0 10.3 | 0.250 |
| 16 | 3.73, 0.01 | 3.83, 0.09 | 3.89, 0.09 | 10.1 10.5 10.7 | 3.18 |
| 24 | 3.75, 0.04 | 3.57, 0.36 | 3.52, 0.17 | 10.2 9.6 9.3 | 15.2 |
| 32 | 3.76, 0.07 | 3.39, 0.22 | 3.58, 0.20 | 10.2 8.8 9.6 | 17.6 |
| 40 | 3.75, 0.07 | 3.52, 0.11 | 3.61, 0.09 | 10.2 9.3 9.6 | 11.7 |
| 48 | 3.69, 0.10 | 3.45, 0.18 | 3.72, 0.10 | 9.9 9.0 10.1 | 20.0 |
| 56 | 3.76, 0.05 | 3.37, 0.15 | 3.70, 0.23 | 10.2 8.7 10.0 | 26.7 |
| 64 | 3.81, 0.13 | 3.53, 0.20 | 3.50, 0.15 | 10.4 9.4 9.2 | 33.4 |
| 72 | 3.83, 0.11 | 3.47, 0.15 | 3.54, 0.18 | 10.5 9.1 9.4 | 34.7 |
| 80 | 3.89, 0.14 | 3.63, 0.25 | 3.72, 0.16 | 10.7 9.8 10.1 | 47.0 |
| 88 | 3.89, 0.10 | 3.24, 0.22 | 3.61, 0.15 | 10.7 8.2 9.7 | 46.0 |
| 96 | 4.03, 0.44 | 3.47, 0.17 | 3.77, 0.27 | 11.4 9.1 10.3 | 89.8 |
| 104 | 3.89, 0.26 | 3.50, 0.10 | 3.80, 0.35 | 10.7 9.2 10.5 | 79.1 |
| 112 | 4.21, 0.30 | 3.69, 0.10 | 3.70, 0.32 | 12.0 9.9 10.1 | 86.4 |
| 120 | 3.66, 0.78 | 3.82, 0.29 | 3.43, 0.56 | 10.4 10.5 9.3 | 215 |
| 128 | 3.73, 0.47 | 3.61, 0.49 | 3.54, 0.22 | 10.3 9.9 9.4 | 167 |
| 136 | 3.94, 0.59 | 3.58, 0.77 | 3.62, 0.33 | 11.2 10.1 9.8 | 248 |
| 144 | 4.33, 0.80 | 3.92, 0.67 | 3.83, 0.18 | 12.8 11.2 10.5 | 245 |
| 152 | 3.22, 0.67 | 3.07, 0.73 | 4.01, 0.22 | 8.6 8.2 11.2 | 284 |
| 160 | 4.01, 0.43 | 3.65, 0.59 | 4.61, 0.46 | 11.3 10.1 13.4 | 247 |
| 168 | 3.75, 1.13 | 3.71, 1.05 | 5.19, 2.34 | 11.3 11.0 17.9 | 745 |
| 176 | 3.94, 0.93 | 2.78, 0.90 | 1.96, 1.33 | 11.6 7.5 6.8 | 701 |
| 184 | 5.07, 1.66 | 2.97, 1.70 | 3.15, 0.87 | 16.3 10.6 8.7 | 835 |
| 192 | 0.82, 3.10 | 2.09, 0.47 | 2.30, 1.41 | 19.5 3.8 7.8 | 1370 |
| 200 | 1.78, 0.97 | 2.51, 0.14 | 2.51, 1.02 | 4.6 5.1 6.9 | 597 |
| 208 | 2.11, 0.30 | 2.71, 0.07 | 2.31, 0.29 | 3.6 6.0 4.4 | 190 |
| 216 | 2.51, 0.13 | 2.84, 0.05 | 2.64, 0.11 | 5.2 6.5 5.7 | 81.8 |
| 224 | 2.75, 0.09 | 2.93, 0.04 | 2.83, 0.07 | 6.1 6.9 6.5 | 53.6 |
| 232 | 2.91, 0.07 | 3.00, 0.03 | 2.95, 0.05 | 6.8 7.2 7.0 | 42.5 |
| 240 | 3.03, 0.06 | 3.06, 0.03 | 3.05, 0.04 | 7.3 7.4 7.4 | 37.8 |
| 248 | 3.15, 0.06 | 3.12, 0.03 | 3.13, 0.04 | 7.8 7.7 7.7 | 36.8 |
| 256 | 3.25, 0.06 | 3.17, 0.03 | 3.21, 0.04 | 8.2 7.9 8.0 | 38.7 |
| 264 | 3.36, 0.06 | 3.23, 0.03 | 3.29, 0.05 | 8.7 8.1 8.3 | 43.9 |
| 272 | 3.49, 0.08 | 3.29, 0.04 | 3.37, 0.06 | 9.2 8.4 8.7 | 54.8 |
| 280 | 3.65, 0.12 | 3.37, 0.06 | 3.48, 0.08 | 9.8 8.7 9.1 | 80.4 |
| 288 | 3.87, 0.24 | 3.47, 0.13 | 3.61, 0.21 | 10.7 9.1 9.7 | 181 |
| 296 | 4.08, 0.38 | 3.48, 0.16 | 3.57, 0.24 | 11.5 9.1 9.5 | 247 |
| 304 | 4.62, 0.98 | 3.65, 0.27 | 3.78, 0.36 | 13.9 9.9 10.4 | 497 |
| 312 | 2.81, 2.79 | 3.34, 0.66 | 3.36, 0.87 | 14.8 9.1 9.5 | 1532 |
| 320 | 2.42, 0.71 | 3.37, 0.30 | 3.37, 0.30 | 5.7 8.8 8.8 | 522 |
| 328 | 2.96, 0.44 | 3.37, 0.30 | 3.74, 0.36 | 7.3 8.8 10.2 | 413 |
| 336 | 3.23, 0.51 | 3.57, 0.23 | 3.68, 1.06 | 8.5 9.5 11.0 | 670 |
| 344 | 3.42, 0.38 | 3.84, 0.27 | 3.21, 0.47 | 9.0 10.6 8.3 | 438 |
| 352 | 3.96, 0.63 | 4.30, 0.62 | 3.64, 0.39 | 11.3 12.5 9.9 | 604 |
| 360 | 3.78, 2.16 | 4.01, 2.31 | 3.74, 0.96 | 14.1 15.1 11.0 | 2021 |
| 368 | 2.34, 1.02 | 2.33, 1.07 | 3.36, 0.54 | 6.3 6.5 9.0 | 1251 |
| 376 | 2.96, 0.49 | 2.92, 0.45 | 3.84, 0.47 | 7.4 7.1 10.7 | 621 |
| 384 | 3.56, 0.64 | 3.44, 0.54 | 4.27, 0.87 | 9.8 9.3 12.6 | 839 |
| 392 | 3.78, 1.85 | 3.46, 1.46 | 4.28, 2.40 | 13.1 11.2 15.9 | 2312 |
| 400 | 2.15, 1.35 | 2.47, 0.90 | 2.15, 1.81 | 7.2 6.4 9.5 | 2175 |
| 408 | 2.71, 0.73 | 2.87, 0.46 | 2.56, 0.69 | 6.8 6.9 6.2 | 973 |
| 416 | 2.70, 1.21 | 3.03, 0.63 | 3.01, 0.63 | 8.1 7.8 7.7 | 1253 |
| 424 | 2.54, 0.61 | 3.11, 0.40 | 3.33, 0.52 | 5.9 7.8 8.9 | 791 |
| 432 | 2.98, 0.64 | 3.52, 0.53 | 3.81, 0.90 | 7.7 9.6 11.1 | 999 |
| 440 | 2.80, 0.84 | 3.51, 1.34 | 3.40, 1.24 | 7.4 11.0 10.4 | 1718 |
| 448 | 2.89, 0.55 | 2.71, 0.85 | 3.81, 1.14 | 7.2 7.1 11.6 | 1321 |
| 456 | 3.24, 0.68 | 3.09, 0.57 | 3.74, 2.50 | 8.7 8.0 15.1 | 1847 |
| 464 | 3.35, 0.79 | 3.36, 0.56 | 2.50, 1.81 | 9.3 9.0 10.0 | 1767 |
| 472 | 3.89, 1.13 | 3.85, 0.72 | 2.96, 1.78 | 11.8 11.0 10.8 | 1902 |
| 480 | 3.74, 2.49 | 4.26, 1.68 | 2.66, 1.94 | 15.0 14.1 10.9 | 3166 |
| 488 | 2.40, 3.24 | 2.99, 2.59 | 2.49, 2.05 | 16.8 14.1 11.1 | 4502 |
| 496 | 0.88, 2.00 | 2.53, 1.78 | 1.90, 2.22 | 12.5 10.0 11.6 | 4273 |
| 504 | 1.07, 1.15 | 2.76, 1.51 | 1.18, 1.51 | 5.6 9.4 7.9 | 3269 |
| 512 | 1.27, 0.59 | 3.27, 2.63 | 1.60, 0.83 | 1.9 14.7 3.6 | 2690 |
| 520 | 1.60, 0.34 | 0.56, 2.91 | 1.89, 1.08 | 1.8 19.8 5.4 | 3504 |
| 528 | 1.83, 0.22 | 0.61, 1.01 | 1.48, 0.74 | 2.4 7.1 2.9 | 2014 |
| 536 | 2.03, 0.16 | 1.19, 0.48 | 1.80, 0.37 | 3.1 1.3 2.5 | 912 |
| 544 | 2.20, 0.14 | 1.58, 0.31 | 2.12, 0.29 | 3.8 1.7 3.7 | 612 |
| 552 | 2.36, 0.15 | 1.88, 0.27 | 2.43, 0.35 | 4.5 2.7 5.0 | 597 |
| 560 | 2.53, 0.18 | 2.12, 0.40 | 2.76, 0.63 | 5.3 3.8 6.8 | 897 |
| 568 | 2.74, 0.29 | 1.99, 0.56 | 2.72, 1.20 | 6.2 3.7 8.2 | 1524 |
| 576 | 3.00, 0.62 | 2.08, 0.42 | 2.15, 1.97 | 7.7 3.7 10.3 | 2269 |
| 584 | 2.90, 1.53 | 2.17, 0.69 | 1.05, 1.15 | 9.8 4.7 5.7 | 2870 |
| 592 | 1.42, 1.39 | 1.66, 0.61 | 1.25, 0.48 | 6.7 2.8 1.4 | 2432 |
| 600 | 1.46, 0.51 | 1.73, 0.25 | 1.51, 0.24 | 1.9 2.0 1.3 | 1002 |
| 608 | 1.71, 0.24 | 1.87, 0.13 | 1.69, 0.15 | 1.9 2.5 1.8 | 490 |
| 616 | 1.87, 0.14 | 1.98, 0.08 | 1.82, 0.10 | 2.5 2.9 2.2 | 298 |
| 624 | 1.99, 0.09 | 2.05, 0.06 | 1.91, 0.07 | 2.9 3.2 2.6 | 207 |
| 632 | 2.07, 0.06 | 2.11, 0.05 | 1.99, 0.06 | 3.2 3.4 2.9 | 155 |
| 640 | 2.13, 0.05 | 2.16, 0.04 | 2.05, 0.05 | 3.5 3.6 3.1 | 123 |
| 648 | 2.18, 0.04 | 2.20, 0.03 | 2.10, 0.04 | 3.7 3.8 3.3 | 101 |
| 656 | 2.22, 0.03 | 2.23, 0.03 | 2.14, 0.03 | 3.9 3.9 3.5 | 85.1 |
| 664 | 2.26, 0.03 | 2.26, 0.02 | 2.17, 0.03 | 4.0 4.0 3.7 | 73.2 |
| 672 | 2.29, 0.02 | 2.29, 0.02 | 2.20, 0.02 | 4.2 4.2 3.8 | 64.1 |
| 680 | 2.32, 0.02 | 2.31, 0.02 | 2.23, 0.02 | 4.3 4.3 3.9 | 56.8 |
| 688 | 2.34, 0.02 | 2.33, 0.02 | 2.26, 0.02 | 4.4 4.3 4.0 | 50.9 |

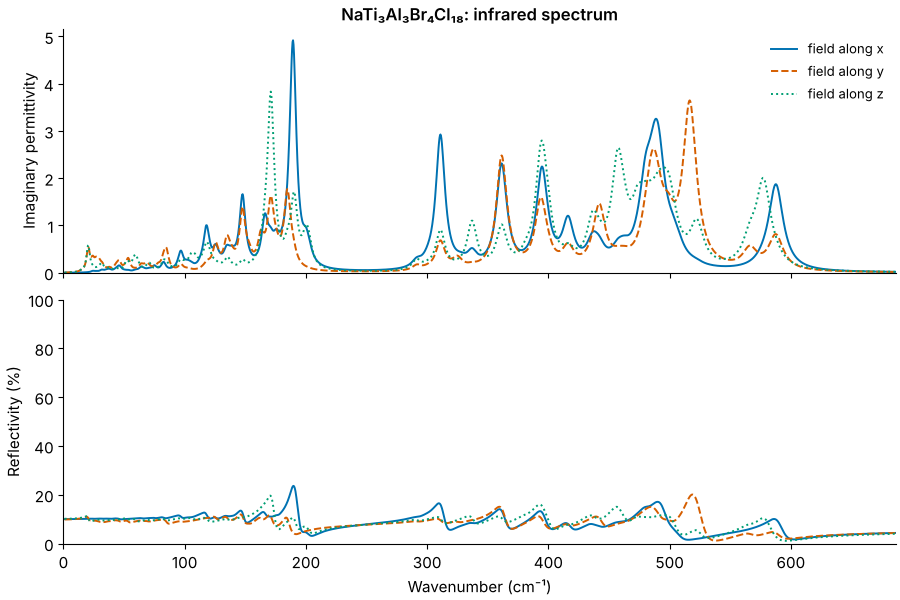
The imaginary permittivity (top) and the reflectivity at normal incidence (bottom) of ordering F1-533 (P1), for light polarised along each Cartesian axis. Each line has an assumed width of 3 cm⁻¹ plus 2% of its frequency.

Without damping, the widest bands of negative permittivity are 588–594 cm⁻¹ along x; 517–527 cm⁻¹ along y; 578–584 cm⁻¹ along z.

#### Error bars

The whole strength is 5083 ± 245 km/mol per formula unit. Worked out again, it changes by 244.8 with the Born charges raised by the program's estimate of their error.

The error bars are numerical, and rounded up. They leave out the functional's own error, which is usually the larger, and all effects of temperature.

### Ordering F1-216 (P1)

#### The lines

A vibration absorbs infrared light if it moves charge. Its dipole p is the sum over the atoms of the Born charge times the mass-weighted eigenvector over the root of the mass. The modes are from r²SCAN+rVV10 and the Born charges from r²SCAN, both in our DFT code. A line's strength, averaged over directions, is 974.88 |p|² in km/mol of cells, with p in e/√amu. For the strongest, at 517 cm⁻¹ (A), that is 974.88 × 0.87336 = 851.4 km/mol, or 425.7 for each of the cell's 2 formula units.

| cm⁻¹ | µm | Symmetry | Strength (km/mol per formula unit) | Share of all (%) | Share along x, y, z (%) | Kinetic energy and motion |
| --- | --- | --- | --- | --- | --- | --- |
| 15.1 | 660.9 | A | 0.0060 | 0.0 | 26 74 0 | Cl 76% |
| 19.7 | 508.2 | A | 1.21 | 0.0 | 0 53 47 | Cl 79% |
| 21.1 | 474.0 | A | 0.0346 | 0.0 | 9 91 0 | Br 61%, Cl 32% |
| 23.5 | 425.5 | A | 0.0380 | 0.0 | 39 58 3 | Cl 61%, Br 27% |
| 24.7 | 405.6 | A | 0.0214 | 0.0 | 11 58 32 | Cl 66%, Br 16% |
| 26.1 | 382.7 | A | 0.188 | 0.0 | 4 80 16 | Br 45%, Cl 43% |
| 26.5 | 376.9 | A | 0.133 | 0.0 | 1 99 1 | Cl 44%, Br 42% |
| 27.3 | 366.5 | A | 0.0783 | 0.0 | 1 78 21 | Cl 62%, Br 22% |
| 29.3 | 341.3 | A | 0.277 | 0.0 | 0 70 30 | Cl 55%, Br 35% |
| 30.8 | 325.2 | A | 0.220 | 0.0 | 2 87 11 | Cl 69%, Br 22% |
| 31.1 | 322.0 | A | 0.0402 | 0.0 | 16 84 0 | Cl 63%, Br 28% |
| 32.1 | 312.0 | A | 0.282 | 0.0 | 10 64 26 | Br 48%, Cl 42% |
| 33.2 | 301.2 | A | 0.0913 | 0.0 | 28 17 56 | Cl 58%, Br 27% |
| 34.3 | 291.5 | A | 0.0168 | 0.0 | 10 0 90 | Cl 48%, Br 43% |
| 35.4 | 282.2 | A | 0.312 | 0.0 | 17 17 66 | Cl 46%, Br 43% |
| 36.8 | 271.6 | A | 0.0129 | 0.0 | 89 1 11 | Br 50%, Cl 37% |
| 37.6 | 266.2 | A | 0.0370 | 0.0 | 1 87 12 | Cl 58%, Br 31% |
| 38.7 | 258.5 | A | 0.134 | 0.0 | 52 0 47 | Cl 66%, Br 23% |
| 39.5 | 253.3 | A | 0.137 | 0.0 | 19 59 22 | Cl 54%, Br 34% |
| 40.3 | 248.4 | A | 0.216 | 0.0 | 87 2 11 | Cl 68% |
| 40.9 | 244.4 | A | 0.0633 | 0.0 | 76 24 0 | Cl 64%, Br 24% |
| 41.2 | 242.8 | A | 0.0239 | 0.0 | 78 1 21 | Cl 67%, Br 20% |
| 42.1 | 237.7 | A | 0.0045 | 0.0 | 1 82 17 | Br 51%, Cl 35% |
| 43.6 | 229.4 | A | 0.152 | 0.0 | 39 61 0 | Cl 69%, Br 20% |
| 44.7 | 223.7 | A | 0.387 | 0.0 | 1 33 65 | Cl 53%, Br 34% |
| 45.0 | 222.3 | A | 0.0926 | 0.0 | 0 97 3 | Br 47%, Cl 46% |
| 45.4 | 220.4 | A | 0.575 | 0.0 | 21 67 12 | Cl 61%, Br 27% |
| 46.5 | 215.1 | A | 0.136 | 0.0 | 24 61 15 | Cl 66%, Br 20% |
| 48.0 | 208.4 | A | 0.226 | 0.0 | 15 85 0 | Cl 65%, Br 28% |
| 48.6 | 205.9 | A | 0.0549 | 0.0 | 18 43 39 | Cl 63%, Br 24% |
| 50.9 | 196.3 | A | 0.325 | 0.0 | 9 52 40 | Cl 74%, Br 19% |
| 51.6 | 193.7 | A | 0.105 | 0.0 | 12 87 0 | Cl 54%, Br 34% |
| 52.0 | 192.3 | A | 0.355 | 0.0 | 15 61 23 | Cl 59%, Br 26% |
| 53.3 | 187.6 | A | 0.149 | 0.0 | 6 43 51 | Cl 68%, Br 18% |
| 54.2 | 184.5 | A | 0.108 | 0.0 | 2 44 54 | Br 52%, Cl 39% |
| 54.4 | 183.8 | A | 0.170 | 0.0 | 1 61 38 | Cl 57%, Br 29% |
| 55.2 | 181.2 | A | 0.378 | 0.0 | 17 8 74 | Cl 75% |
| 56.5 | 176.9 | A | 0.113 | 0.0 | 1 0 99 | Cl 59%, Br 34% |
| 58.6 | 170.5 | A | 0.0949 | 0.0 | 8 7 85 | Cl 66%, Br 24% |
| 59.1 | 169.1 | A | 1.30 | 0.0 | 9 3 87 | Cl 62%, Br 22% |
| 60.1 | 166.5 | A | 0.0311 | 0.0 | 23 47 31 | Cl 69%, Br 18% |
| 61.0 | 163.9 | A | 0.608 | 0.0 | 0 0 100 | Cl 71% |
| 61.7 | 162.1 | A | 0.0299 | 0.0 | 84 13 3 | Cl 79% |
| 62.3 | 160.5 | A | 0.376 | 0.0 | 2 25 73 | Cl 66%, Br 23% |
| 63.6 | 157.3 | A | 0.109 | 0.0 | 10 79 11 | Cl 63%, Br 23% |
| 64.3 | 155.4 | A | 0.566 | 0.0 | 31 39 30 | Cl 74% |
| 65.2 | 153.4 | A | 0.100 | 0.0 | 0 38 62 | Cl 59%, Br 32% |
| 65.8 | 152.0 | A | 0.503 | 0.0 | 44 54 2 | Cl 78% |
| 66.9 | 149.6 | A | 0.0873 | 0.0 | 4 2 94 | Cl 53%, Br 36% |
| 68.4 | 146.2 | A | 0.753 | 0.0 | 3 4 93 | Cl 87% |
| 69.5 | 143.9 | A | 1.38 | 0.0 | 21 72 7 | Cl 81% |
| 74.1 | 134.9 | A | 1.07 | 0.0 | 30 68 2 | Cl 90% |
| 75.1 | 133.1 | A | 0.339 | 0.0 | 17 82 1 | Cl 91% |
| 76.0 | 131.6 | A | 0.710 | 0.0 | 24 60 15 | Cl 83% |
| 80.2 | 124.7 | A | 0.697 | 0.0 | 26 63 11 | Cl 87% |
| 81.0 | 123.5 | A | 2.46 | 0.0 | 35 49 16 | Cl 89% |
| 82.6 | 121.0 | A | 0.604 | 0.0 | 27 56 17 | Cl 89% |
| 85.4 | 117.1 | A | 4.32 | 0.1 | 3 42 55 | Cl 84% |
| 87.0 | 115.0 | A | 0.0239 | 0.0 | 1 51 48 | Cl 67%, Br 24% |
| 87.9 | 113.7 | A | 0.0750 | 0.0 | 36 57 7 | Br 63%, Cl 28% |
| 90.0 | 111.1 | A | 0.420 | 0.0 | 55 36 9 | Br 49%, Cl 40% |
| 91.1 | 109.8 | A | 0.0348 | 0.0 | 61 38 0 | Br 68%, Cl 23% |
| 94.6 | 105.7 | A | 0.264 | 0.0 | 69 0 31 | Cl 64%, Na 21% |
| 94.9 | 105.4 | A | 1.07 | 0.0 | 65 25 10 | Cl 88% |
| 96.3 | 103.8 | A | 3.70 | 0.1 | 56 20 24 | Cl 81% |
| 100.0 | 100.0 | A | 0.151 | 0.0 | 7 0 93 | Cl 76%, Br 20% |
| 100.2 | 99.8 | A | 0.604 | 0.0 | 14 1 85 | Cl 77% |
| 102.8 | 97.3 | A | 0.778 | 0.0 | 8 26 66 | Cl 76% |
| 103.4 | 96.7 | A | 0.912 | 0.0 | 88 8 4 | Cl 80%, Br 16% |
| 105.0 | 95.3 | A | 0.917 | 0.0 | 36 6 57 | Cl 78% |
| 106.0 | 94.4 | A | 0.0227 | 0.0 | 48 38 14 | Cl 81% |
| 106.4 | 94.0 | A | 1.29 | 0.0 | 14 1 85 | Cl 80% |
| 107.5 | 93.0 | A | 0.0519 | 0.0 | 14 68 18 | Cl 75%, Br 18% |
| 108.0 | 92.6 | A | 1.00 | 0.0 | 3 0 97 | Cl 78% |
| 109.5 | 91.4 | A | 0.544 | 0.0 | 0 1 98 | Cl 75%, Br 17% |
| 111.2 | 89.9 | A | 0.163 | 0.0 | 15 22 63 | Cl 72%, Br 19% |
| 111.5 | 89.7 | A | 0.692 | 0.0 | 84 0 16 | Cl 63%, Br 26% |
| 112.7 | 88.7 | A | 0.162 | 0.0 | 34 1 65 | Cl 63%, Br 18%, Ti 17% |
| 113.0 | 88.5 | A | 1.96 | 0.0 | 41 15 44 | Cl 72% |
| 113.4 | 88.2 | A | 0.630 | 0.0 | 76 21 3 | Cl 59%, Br 23%, Ti 17% |
| 114.1 | 87.6 | A | 0.157 | 0.0 | 2 95 3 | Cl 64%, Br 24% |
| 115.6 | 86.5 | A | 5.64 | 0.1 | 79 4 17 | Cl 66%, Br 18% |
| 116.2 | 86.1 | A | 1.10 | 0.0 | 31 1 68 | Cl 96% |
| 117.3 | 85.2 | A | 0.154 | 0.0 | 49 37 14 | Cl 74% |
| 118.6 | 84.3 | A | 6.36 | 0.1 | 72 8 20 | Cl 84% |
| 119.7 | 83.5 | A | 1.38 | 0.0 | 47 44 9 | Cl 76%, Br 15% |
| 120.2 | 83.2 | A | 1.99 | 0.0 | 6 0 93 | Cl 85% |
| 121.7 | 82.2 | A | 0.522 | 0.0 | 13 14 73 | Cl 80% |
| 122.9 | 81.4 | A | 0.907 | 0.0 | 58 42 0 | Cl 77% |
| 123.1 | 81.2 | A | 0.391 | 0.0 | 0 8 92 | Cl 78% |
| 124.2 | 80.5 | A | 9.02 | 0.2 | 48 51 1 | Cl 82% |
| 125.0 | 80.0 | A | 1.10 | 0.0 | 72 23 5 | Cl 78% |
| 125.6 | 79.6 | A | 1.29 | 0.0 | 9 19 72 | Cl 81% |
| 126.3 | 79.2 | A | 3.54 | 0.1 | 9 57 34 | Cl 79% |
| 127.7 | 78.3 | A | 0.447 | 0.0 | 3 0 97 | Cl 79% |
| 129.8 | 77.0 | A | 0.592 | 0.0 | 37 10 53 | Cl 81% |
| 130.3 | 76.7 | A | 0.435 | 0.0 | 37 12 51 | Cl 85% |
| 132.1 | 75.7 | A | 0.869 | 0.0 | 75 4 22 | Cl 76%, Ti 17% |
| 134.7 | 74.2 | A | 8.85 | 0.2 | 40 59 1 | Cl 65%, Na 18% |
| 136.1 | 73.5 | A | 3.28 | 0.1 | 29 23 48 | Cl 82% |
| 136.7 | 73.2 | A | 3.07 | 0.1 | 31 69 0 | Cl 81% |
| 139.0 | 71.9 | A | 5.15 | 0.1 | 40 43 17 | Cl 81% |
| 140.6 | 71.1 | A | 0.710 | 0.0 | 94 6 0 | Cl 70%, Na 19% |
| 142.4 | 70.2 | A | 0.340 | 0.0 | 82 3 15 | Cl 68%, Na 19% |
| 147.5 | 67.8 | A | 39.0 | 0.8 | 52 41 7 | Cl 80% |
| 150.9 | 66.3 | A | 2.76 | 0.1 | 33 55 12 | Cl 78%, Al 17% |
| 152.1 | 65.8 | A | 2.95 | 0.1 | 10 82 8 | Cl 74%, Na 17% |
| 158.1 | 63.2 | A | 1.50 | 0.0 | 1 58 42 | Cl 65%, Na 24% |
| 163.3 | 61.2 | A | 11.8 | 0.2 | 1 99 1 | Cl 82% |
| 165.8 | 60.3 | A | 0.788 | 0.0 | 25 69 5 | Cl 78%, Al 16% |
| 166.1 | 60.2 | A | 25.6 | 0.5 | 55 0 45 | Cl 73%, Al 18% |
| 170.3 | 58.7 | A | 54.8 | 1.1 | 11 24 64 | Cl 70%, Al 19% |
| 171.3 | 58.4 | A | 39.2 | 0.8 | 2 23 75 | Cl 69%, Al 18% |
| 176.1 | 56.8 | A | 15.4 | 0.3 | 63 28 8 | Cl 80% |
| 177.1 | 56.5 | A | 1.34 | 0.0 | 79 4 17 | Cl 80% |
| 181.8 | 55.0 | A | 4.03 | 0.1 | 88 7 5 | Cl 62%, Na 28% |
| 184.7 | 54.2 | A | 40.4 | 0.8 | 7 79 14 | Cl 60%, Na 29% |
| 188.9 | 52.9 | A | 13.8 | 0.3 | 83 9 8 | Cl 66%, Al 18%, Na 16% |
| 190.1 | 52.6 | A | 89.2 | 1.7 | 85 1 14 | Cl 63%, Na 20%, Al 16% |
| 191.2 | 52.3 | A | 23.6 | 0.5 | 29 12 59 | Cl 64%, Na 22% |
| 196.6 | 50.9 | A | 0.307 | 0.0 | 47 51 1 | Cl 76%, Al 17% |
| 201.2 | 49.7 | A | 24.5 | 0.5 | 45 1 55 | Cl 58%, Na 27% |
| 205.9 | 48.6 | A | 20.5 | 0.4 | 44 4 53 | Cl 46%, Na 45% |
| 291.1 | 34.4 | A | 5.07 | 0.1 | 65 12 23 | Br 48%, Cl 36%, Ti 16% |
| 291.9 | 34.3 | A | 6.98 | 0.1 | 30 16 55 | Br 48%, Cl 36%, Ti 16% |
| 292.6 | 34.2 | A | 4.54 | 0.1 | 18 77 5 | Br 48%, Cl 37%, Ti 16% |
| 300.3 | 33.3 | A | 0.878 | 0.0 | 38 35 27 | Cl 77%, Al 23% |
| 302.1 | 33.1 | A | 5.69 | 0.1 | 60 21 19 | Cl 78%, Al 22% |
| 311.1 | 32.1 | A | 19.5 | 0.4 | 66 15 19 | Cl 74%, Al 26%; stretches Al–Cl |
| 313.0 | 32.0 | A | 192 | 3.8 | 65 16 19 | Cl 75%, Al 24%; stretches Al–Cl |
| 325.5 | 30.7 | A | 9.13 | 0.2 | 95 0 5 | Cl 48%, Br 31%, Ti 21% |
| 328.1 | 30.5 | A | 7.24 | 0.1 | 90 3 7 | Cl 51%, Br 30%, Ti 19% |
| 337.5 | 29.6 | A | 29.5 | 0.6 | 16 2 82 | Cl 90%; stretches Al–Cl |
| 337.8 | 29.6 | A | 39.3 | 0.8 | 23 3 74 | Cl 89%; stretches Al–Cl |
| 360.9 | 27.7 | A | 363 | 7.1 | 35 48 18 | Cl 60%, Al 40%; stretches Al–Cl |
| 364.0 | 27.5 | A | 6.23 | 0.1 | 35 43 22 | Cl 62%, Al 37%; stretches Al–Cl |
| 381.8 | 26.2 | A | 12.4 | 0.2 | 3 15 83 | Cl 99%; stretches Ti–Cl |
| 389.2 | 25.7 | A | 188 | 3.7 | 80 2 19 | Ti 71%, Br 26% |
| 392.4 | 25.5 | A | 143 | 2.8 | 8 77 15 | Ti 72%, Br 26% |
| 394.4 | 25.4 | A | 4.83 | 0.1 | 8 82 10 | Ti 66%, Br 24% |
| 396.8 | 25.2 | A | 0.788 | 0.0 | 36 7 57 | Cl 60%, Al 32%; stretches Al–Cl |
| 398.8 | 25.1 | A | 130 | 2.5 | 1 0 99 | Cl 60%, Al 34%; stretches Al–Cl |
| 416.2 | 24.0 | A | 131 | 2.6 | 64 16 21 | Al 52%, Cl 47%; stretches Al–Cl |
| 422.2 | 23.7 | A | 1.81 | 0.0 | 19 19 61 | Al 55%, Cl 44%; stretches Al–Cl |
| 436.5 | 22.9 | A | 158 | 3.1 | 26 15 59 | Ti 51%, Cl 42%; stretches Ti–Cl |
| 439.9 | 22.7 | A | 110 | 2.2 | 96 1 3 | Ti 50%, Cl 44%; stretches Ti–Cl |
| 456.7 | 21.9 | A | 72.7 | 1.4 | 73 25 2 | Ti 51%, Cl 46%; stretches Ti–Cl |
| 459.1 | 21.8 | A | 54.0 | 1.1 | 21 50 29 | Ti 51%, Cl 46%; stretches Ti–Cl |
| 461.9 | 21.7 | A | 155 | 3.0 | 1 50 49 | Ti 51%, Cl 45%; stretches Ti–Cl |
| 473.4 | 21.1 | A | 277 | 5.4 | 9 5 86 | Ti 49%, Cl 47%; stretches Ti–Cl |
| 479.3 | 20.9 | A | 261 | 5.1 | 51 2 48 | Ti 48%, Cl 46%; stretches Ti–Cl |
| 483.8 | 20.7 | A | 19.6 | 0.4 | 12 23 66 | Cl 45%, Ti 44%; stretches Ti–Cl |
| 485.8 | 20.6 | A | 73.9 | 1.4 | 74 24 1 | Ti 53%, Cl 46%; stretches Ti–Cl |
| 488.4 | 20.5 | A | 52.8 | 1.0 | 18 9 73 | Cl 42%, Al 35%, Ti 23%; stretches Al–Cl and Ti–Cl |
| 489.1 | 20.4 | A | 162 | 3.2 | 3 47 50 | Cl 44%, Ti 32%, Al 25%; stretches Ti–Cl and Al–Cl |
| 492.0 | 20.3 | A | 148 | 2.9 | 64 0 35 | Al 44%, Cl 41%; stretches Al–Cl |
| 492.1 | 20.3 | A | 63.0 | 1.2 | 1 5 95 | Ti 51%, Cl 46%; stretches Ti–Cl |
| 494.6 | 20.2 | A | 185 | 3.6 | 0 90 10 | Ti 53%, Cl 46%; stretches Ti–Cl |
| 499.6 | 20.0 | A | 53.8 | 1.1 | 24 75 1 | Ti 51%, Cl 46%; stretches Ti–Cl |
| 502.4 | 19.9 | A | 57.0 | 1.1 | 81 9 10 | Ti 51%, Cl 46%; stretches Ti–Cl |
| 505.8 | 19.8 | A | 49.0 | 1.0 | 67 27 6 | Ti 49%, Cl 45%; stretches Ti–Cl |
| 516.6 | 19.4 | A | 426 | 8.4 | 1 99 0 | Al 63%, Cl 35%; stretches Al–Cl |
| 522.3 | 19.1 | A | 77.7 | 1.5 | 6 5 89 | Al 61%, Cl 35%; stretches Al–Cl |
| 522.9 | 19.1 | A | 38.0 | 0.7 | 2 0 98 | Al 62%, Cl 35%; stretches Al–Cl |
| 530.1 | 18.9 | A | 1.75 | 0.0 | 0 100 0 | Al 59%, Cl 35%; stretches Al–Cl |
| 566.0 | 17.7 | A | 135 | 2.6 | 0 42 58 | Al 66%, Cl 34%; stretches Al–Cl |
| 570.7 | 17.5 | A | 5.52 | 0.1 | 0 46 54 | Al 66%, Cl 33%; stretches Al–Cl |
| 576.5 | 17.3 | A | 259 | 5.1 | 6 0 94 | Al 67%, Cl 33%; stretches Al–Cl |
| 579.2 | 17.3 | A | 14.1 | 0.3 | 20 1 80 | Al 67%, Cl 32%; stretches Al–Cl |
| 586.3 | 17.1 | A | 11.0 | 0.2 | 65 33 2 | Al 68%, Cl 32%; stretches Al–Cl |
| 588.0 | 17.0 | A | 370 | 7.3 | 68 26 6 | Al 68%, Cl 32%; stretches Al–Cl |

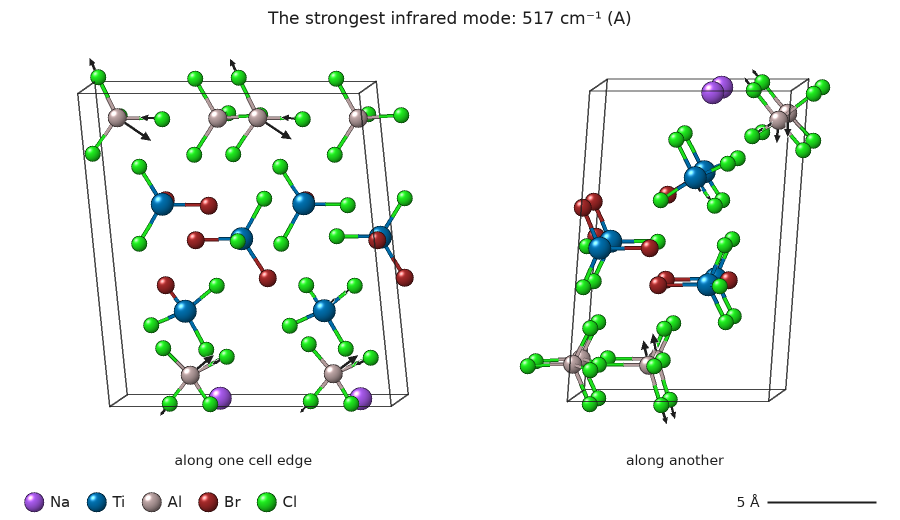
The strongest infrared mode of ordering F1-216 (P1), at 517 cm⁻¹ (A). Its kinetic energy and motion: Al 63%, Cl 35%; stretches Al–Cl. The arrows give the atoms' displacements, much enlarged and seen along two edges of the cell. Those under 15% of the largest are left out.

#### The spectrum

A line's oscillator tensor is S(αβ) = 4π(e²/4πε₀) p(α) p(β)/V, with e²/4πε₀ = 14.400 eV Å and V = 1742.63 Å³, times 521.47² to put it in cm⁻². With ε∞, from the permittivity's run, in the last row:

| cm⁻¹ | S xx | yy | zz | yz | xz | xy |
| --- | --- | --- | --- | --- | --- | --- |
| 15.1 | 0 | 0 | 0 | 0 | 0 | 0 |
| 19.7 | 0 | 37 | 33 | 35 | 1 | 1 |
| 21.1 | 0 | 2 | 0 | 0 | 0 | 1 |
| 23.5 | 1 | 1 | 0 | 0 | 0 | 1 |
| 24.7 | 0 | 1 | 0 | -1 | 0 | 0 |
| 26.1 | 0 | 9 | 2 | 4 | -1 | -2 |
| 26.5 | 0 | 8 | 0 | -1 | 0 | -1 |
| 27.3 | 0 | 4 | 1 | 2 | 0 | 0 |
| 29.3 | 0 | 11 | 5 | -7 | 0 | 0 |
| 30.8 | 0 | 11 | 1 | -4 | 1 | -2 |
| 31.1 | 0 | 2 | 0 | 0 | 0 | 1 |
| 32.1 | 2 | 10 | 4 | -7 | 3 | -4 |
| 33.2 | 1 | 1 | 3 | -2 | 2 | -1 |
| 34.3 | 0 | 0 | 1 | 0 | 0 | 0 |
| 35.4 | 3 | 3 | 12 | -6 | 6 | -3 |
| 36.8 | 1 | 0 | 0 | 0 | 0 | 0 |
| 37.6 | 0 | 2 | 0 | -1 | 0 | 0 |
| 38.7 | 4 | 0 | 4 | 0 | 4 | 0 |
| 39.5 | 2 | 5 | 2 | -3 | 2 | -3 |
| 40.3 | 11 | 0 | 1 | 1 | 4 | 2 |
| 40.9 | 3 | 1 | 0 | 0 | 0 | 2 |
| 41.2 | 1 | 0 | 0 | 0 | 1 | 0 |
| 42.1 | 0 | 0 | 0 | 0 | 0 | 0 |
| 43.6 | 3 | 5 | 0 | 0 | 0 | 4 |
| 44.7 | 0 | 7 | 15 | -10 | -2 | 1 |
| 45.0 | 0 | 5 | 0 | -1 | 0 | 0 |
| 45.4 | 7 | 22 | 4 | -9 | -5 | 13 |
| 46.5 | 2 | 5 | 1 | -2 | -1 | 3 |
| 48.0 | 2 | 11 | 0 | -1 | 0 | 5 |
| 48.6 | 1 | 1 | 1 | -1 | 1 | -1 |
| 50.9 | 2 | 10 | 7 | -9 | 3 | -4 |
| 51.6 | 1 | 5 | 0 | 0 | 0 | -2 |
| 52.0 | 3 | 13 | 5 | 8 | -4 | -6 |
| 53.3 | 1 | 4 | 4 | -4 | 1 | -1 |
| 54.2 | 0 | 3 | 3 | -3 | 1 | -1 |
| 54.4 | 0 | 6 | 4 | -5 | 0 | -1 |
| 55.2 | 4 | 2 | 16 | -6 | 8 | -3 |
| 56.5 | 0 | 0 | 7 | 0 | 0 | 0 |
| 58.6 | 0 | 0 | 5 | 1 | -1 | 0 |
| 59.1 | 7 | 2 | 66 | -13 | -21 | 4 |
| 60.1 | 0 | 1 | 1 | 1 | 0 | 1 |
| 61.0 | 0 | 0 | 35 | 2 | 1 | 0 |
| 61.7 | 1 | 0 | 0 | 0 | 0 | 1 |
| 62.3 | 0 | 6 | 16 | 9 | -2 | -1 |
| 63.6 | 1 | 5 | 1 | 2 | -1 | -2 |
| 64.3 | 10 | 13 | 10 | -11 | -10 | 11 |
| 65.2 | 0 | 2 | 4 | -3 | 0 | 0 |
| 65.8 | 13 | 16 | 1 | -3 | -3 | 14 |
| 66.9 | 0 | 0 | 5 | 1 | -1 | 0 |
| 68.4 | 1 | 2 | 40 | -9 | -7 | 2 |
| 69.5 | 17 | 58 | 5 | 17 | 9 | 31 |
| 74.1 | 19 | 42 | 1 | -7 | -5 | 28 |
| 75.1 | 3 | 16 | 0 | 2 | 1 | 7 |
| 76.0 | 10 | 25 | 6 | -12 | 8 | -16 |
| 80.2 | 11 | 25 | 4 | 11 | -7 | -16 |
| 81.0 | 51 | 70 | 22 | 39 | -34 | -59 |
| 82.6 | 9 | 20 | 6 | 11 | -7 | -14 |
| 85.4 | 8 | 104 | 138 | -120 | -34 | 30 |
| 87.0 | 0 | 1 | 1 | -1 | 0 | 0 |
| 87.9 | 2 | 2 | 0 | 1 | 1 | 2 |
| 90.0 | 13 | 9 | 2 | -4 | -5 | 11 |
| 91.1 | 1 | 1 | 0 | 0 | 0 | 1 |
| 94.6 | 11 | 0 | 5 | -1 | -7 | 1 |
| 94.9 | 40 | 15 | 6 | -10 | -16 | 25 |
| 96.3 | 121 | 43 | 51 | -47 | -79 | 72 |
| 100.0 | 1 | 0 | 8 | 0 | 2 | 0 |
| 100.2 | 5 | 0 | 30 | 3 | 12 | 1 |
| 102.8 | 4 | 12 | 30 | 19 | 10 | 6 |
| 103.4 | 46 | 4 | 2 | 3 | 10 | 14 |
| 105.0 | 19 | 3 | 30 | 10 | 24 | 8 |
| 106.0 | 1 | 1 | 0 | 0 | 0 | -1 |
| 106.4 | 10 | 1 | 63 | 8 | 25 | 3 |
| 107.5 | 0 | 2 | 1 | -1 | 0 | 1 |
| 108.0 | 2 | 0 | 56 | 2 | 10 | 0 |
| 109.5 | 0 | 0 | 31 | -4 | -2 | 0 |
| 111.2 | 1 | 2 | 6 | 4 | 3 | 2 |
| 111.5 | 34 | 0 | 6 | -1 | -15 | 2 |
| 112.7 | 3 | 0 | 6 | 1 | -4 | -1 |
| 113.0 | 47 | 17 | 50 | -29 | -48 | 28 |
| 113.4 | 28 | 8 | 1 | 3 | 5 | 15 |
| 114.1 | 0 | 9 | 0 | -2 | 0 | -1 |
| 115.6 | 257 | 14 | 56 | -28 | -120 | 59 |
| 116.2 | 20 | 0 | 44 | 4 | -29 | -3 |
| 117.3 | 4 | 3 | 1 | 2 | 2 | 4 |
| 118.6 | 267 | 29 | 73 | -46 | -139 | 88 |
| 119.7 | 38 | 36 | 7 | -16 | -16 | 37 |
| 120.2 | 7 | 0 | 108 | 4 | -28 | -1 |
| 121.7 | 4 | 4 | 22 | -10 | 9 | -4 |
| 122.9 | 31 | 22 | 0 | 0 | 0 | 26 |
| 123.1 | 0 | 2 | 21 | -6 | -1 | 0 |
| 124.2 | 251 | 266 | 6 | 39 | 38 | 258 |
| 125.0 | 46 | 15 | 3 | -7 | -12 | 26 |
| 125.6 | 7 | 14 | 54 | 28 | 19 | 10 |
| 126.3 | 18 | 118 | 69 | -90 | -35 | 46 |
| 127.7 | 1 | 0 | 25 | 2 | -4 | 0 |
| 129.8 | 13 | 3 | 18 | -8 | 15 | -7 |
| 130.3 | 9 | 3 | 13 | -6 | -11 | 5 |
| 132.1 | 38 | 2 | 11 | -5 | 20 | -8 |
| 134.7 | 207 | 301 | 4 | -36 | 30 | -250 |
| 136.1 | 55 | 43 | 91 | -63 | -71 | 49 |
| 136.7 | 54 | 123 | 0 | 6 | 4 | 82 |
| 139.0 | 120 | 129 | 50 | -80 | -77 | 124 |
| 140.6 | 39 | 3 | 0 | 0 | -2 | 10 |
| 142.4 | 16 | 1 | 3 | -1 | -7 | 3 |
| 147.5 | 1174 | 927 | 159 | -384 | -432 | 1043 |
| 150.9 | 52 | 88 | 20 | -42 | -32 | 68 |
| 152.1 | 17 | 141 | 13 | -43 | -15 | 49 |
| 158.1 | 0 | 50 | 36 | 43 | 4 | 5 |
| 163.3 | 5 | 676 | 3 | 48 | -4 | -58 |
| 165.8 | 11 | 32 | 3 | 9 | 5 | 19 |
| 166.1 | 813 | 3 | 668 | 43 | 737 | 48 |
| 170.3 | 358 | 776 | 2042 | -1259 | -855 | 527 |
| 171.3 | 51 | 513 | 1705 | -935 | -296 | 162 |
| 176.1 | 564 | 254 | 75 | -138 | -206 | 378 |
| 177.1 | 61 | 3 | 13 | -7 | 28 | -15 |
| 181.8 | 206 | 16 | 12 | 14 | -49 | -57 |
| 184.7 | 163 | 1856 | 323 | 774 | -230 | -550 |
| 188.9 | 661 | 68 | 67 | -68 | -211 | 213 |
| 190.1 | 4380 | 45 | 740 | -183 | -1801 | 444 |
| 191.2 | 396 | 165 | 804 | 365 | 564 | 256 |
| 196.6 | 8 | 9 | 0 | -1 | 1 | -9 |
| 201.2 | 634 | 9 | 779 | 82 | 703 | 74 |
| 205.9 | 519 | 43 | 626 | 164 | 570 | 149 |
| 291.1 | 189 | 35 | 69 | 49 | 114 | 82 |
| 291.9 | 119 | 64 | 221 | -119 | -162 | 87 |
| 292.6 | 47 | 203 | 12 | -50 | 24 | -98 |
| 300.3 | 19 | 18 | 14 | -16 | -16 | 19 |
| 302.1 | 198 | 68 | 63 | -66 | 112 | -116 |
| 311.1 | 748 | 164 | 217 | -189 | -403 | 350 |
| 313.0 | 7204 | 1774 | 2125 | -1941 | -3912 | 3575 |
| 325.5 | 503 | 1 | 24 | 5 | 111 | 21 |
| 328.1 | 378 | 14 | 28 | -19 | -103 | 71 |
| 337.5 | 273 | 29 | 1407 | 202 | 620 | 89 |
| 337.8 | 528 | 70 | 1678 | 343 | 941 | 192 |
| 360.9 | 7272 | 9992 | 3747 | -6119 | -5220 | 8524 |
| 364.0 | 126 | 154 | 81 | -111 | -101 | 139 |
| 381.8 | 20 | 104 | 592 | -248 | 109 | -46 |
| 389.2 | 8678 | 196 | 2033 | -632 | 4200 | -1306 |
| 392.4 | 649 | 6419 | 1231 | -2811 | -894 | 2041 |
| 394.4 | 24 | 229 | 27 | 79 | -25 | -73 |
| 396.8 | 16 | 3 | 26 | -9 | -21 | 7 |
| 398.8 | 50 | 12 | 7457 | 295 | 610 | 24 |
| 416.2 | 4834 | 1208 | 1559 | -1372 | 2745 | -2416 |
| 422.2 | 20 | 20 | 64 | -36 | -36 | 20 |
| 436.5 | 2372 | 1366 | 5403 | -2717 | -3580 | 1800 |
| 439.9 | 6135 | 49 | 176 | -93 | -1039 | 549 |
| 456.7 | 3083 | 1042 | 89 | -304 | 523 | -1792 |
| 459.1 | 649 | 1567 | 910 | -1194 | -769 | 1009 |
| 461.9 | 52 | 4524 | 4387 | 4455 | 480 | 487 |
| 473.4 | 1401 | 864 | 13799 | -3453 | 4398 | -1100 |
| 479.3 | 7675 | 235 | 7207 | -1302 | 7437 | -1344 |
| 483.8 | 131 | 258 | 748 | -439 | 313 | -184 |
| 485.8 | 3177 | 1043 | 60 | 250 | -436 | -1821 |
| 488.4 | 542 | 275 | 2245 | 786 | -1103 | -386 |
| 489.1 | 261 | 4444 | 4653 | 4548 | -1103 | -1078 |
| 492.0 | 5542 | 23 | 3032 | 266 | -4099 | -360 |
| 492.1 | 20 | 179 | 3447 | 785 | 266 | 60 |
| 494.6 | 27 | 9691 | 1023 | 3149 | 167 | 514 |
| 499.6 | 742 | 2329 | 44 | 319 | 180 | 1315 |
| 502.4 | 2672 | 287 | 345 | 314 | -960 | -875 |
| 505.8 | 1892 | 777 | 171 | -365 | -569 | 1213 |
| 516.6 | 135 | 24520 | 6 | 370 | -27 | -1821 |
| 522.3 | 285 | 224 | 3992 | 946 | 1066 | 253 |
| 522.9 | 51 | 0 | 2149 | 1 | 332 | 0 |
| 530.1 | 0 | 101 | 0 | -5 | 0 | -1 |
| 566.0 | 5 | 3294 | 4507 | 3853 | -149 | -127 |
| 570.7 | 0 | 149 | 171 | 159 | 0 | 0 |
| 576.5 | 926 | 44 | 14056 | -788 | 3607 | -202 |
| 579.2 | 160 | 7 | 652 | -68 | 323 | -34 |
| 586.3 | 415 | 213 | 10 | 45 | -63 | -298 |
| 588.0 | 14545 | 5522 | 1354 | 2734 | -4437 | -8962 |
| ε∞ | 2.760 | 2.715 | 2.697 | -0.042 | 0.000 | 0.020 |

Each line is a damped oscillator, which adds S/(ω₀² − ω² − iγω) to ε∞. A harmonic calculation gives no γ, so for drawing and tabulating the curves it is set to 3 cm⁻¹ plus 2% of ω₀, which is a setting and not a result. The peaks' heights rest on that, and their areas don't. With the complex index N = √ε, the reflectivity at normal incidence is |(N − 1)/(N + 1)|² and the absorption coefficient is 4πω Im N, with ω in cm⁻¹. Where a line is strong enough for its longitudinal frequency to lie well above it compared with the damping, the real part of the permittivity along its polarisation is negative over much of the range between the two, so light of that polarisation is strongly reflected there (a reststrahlen band), with a peak reflectivity that depends on the assumed damping. The permittivity has off-diagonal entries, which mix the polarisations, so these curves from its diagonal are approximate.

| cm⁻¹ | ε xx (real, imaginary) | ε yy (real, imaginary) | ε zz (real, imaginary) | Reflectivity along x, y, z (%) | Mean absorption (cm⁻¹) |
| --- | --- | --- | --- | --- | --- |
| 8 | 3.73, 0.00 | 3.71, 0.02 | 3.74, 0.01 | 10.1 10.0 10.1 | 0.251 |
| 16 | 3.74, 0.01 | 3.88, 0.12 | 3.87, 0.10 | 10.1 10.7 10.6 | 3.85 |
| 24 | 3.76, 0.02 | 3.57, 0.21 | 3.55, 0.10 | 10.2 9.5 9.4 | 8.71 |
| 32 | 3.79, 0.05 | 3.39, 0.26 | 3.64, 0.13 | 10.3 8.8 9.8 | 15.6 |
| 40 | 3.77, 0.15 | 3.54, 0.12 | 3.62, 0.09 | 10.3 9.4 9.7 | 15.6 |
| 48 | 3.73, 0.07 | 3.45, 0.21 | 3.67, 0.10 | 10.1 9.1 9.9 | 20.4 |
| 56 | 3.79, 0.06 | 3.44, 0.11 | 3.75, 0.27 | 10.3 9.0 10.2 | 26.6 |
| 64 | 3.85, 0.11 | 3.60, 0.19 | 3.47, 0.24 | 10.6 9.6 9.1 | 37.7 |
| 72 | 3.86, 0.11 | 3.55, 0.24 | 3.51, 0.11 | 10.6 9.5 9.2 | 36.4 |
| 80 | 3.91, 0.21 | 3.55, 0.37 | 3.71, 0.17 | 10.8 9.5 10.0 | 65.2 |
| 88 | 3.93, 0.12 | 3.28, 0.21 | 3.47, 0.21 | 10.9 8.4 9.1 | 53.6 |
| 96 | 3.95, 0.41 | 3.43, 0.17 | 3.68, 0.22 | 11.1 9.0 10.0 | 83.7 |
| 104 | 4.00, 0.26 | 3.53, 0.10 | 3.74, 0.30 | 11.2 9.3 10.2 | 73.7 |
| 112 | 4.31, 0.49 | 3.71, 0.15 | 3.68, 0.33 | 12.4 10.0 10.0 | 113 |
| 120 | 3.74, 0.77 | 3.87, 0.34 | 3.56, 0.46 | 10.7 10.7 9.7 | 206 |
| 128 | 3.68, 0.43 | 3.53, 0.45 | 3.50, 0.31 | 10.1 9.5 9.3 | 167 |
| 136 | 3.89, 0.65 | 3.60, 0.76 | 3.67, 0.26 | 11.1 10.2 9.9 | 247 |
| 144 | 4.23, 0.77 | 3.86, 0.65 | 3.85, 0.21 | 12.4 11.0 10.6 | 244 |
| 152 | 3.25, 0.62 | 3.07, 0.71 | 3.99, 0.27 | 8.6 8.1 11.1 | 281 |
| 160 | 3.99, 0.39 | 3.66, 0.60 | 4.58, 0.50 | 11.2 10.2 13.4 | 250 |
| 168 | 3.84, 1.06 | 3.55, 1.07 | 4.91, 2.53 | 11.5 10.5 17.6 | 775 |
| 176 | 3.96, 1.05 | 2.87, 0.83 | 2.00, 1.21 | 11.9 7.6 6.2 | 673 |
| 184 | 4.69, 1.45 | 2.96, 1.64 | 3.05, 0.79 | 14.8 10.4 8.2 | 784 |
| 192 | 1.37, 3.34 | 2.17, 0.50 | 2.44, 1.29 | 18.7 4.2 7.6 | 1307 |
| 200 | 2.06, 1.00 | 2.54, 0.15 | 2.75, 0.83 | 5.4 5.3 7.2 | 529 |
| 208 | 2.05, 0.54 | 2.72, 0.09 | 2.28, 0.52 | 3.8 6.0 4.7 | 337 |
| 216 | 2.47, 0.17 | 2.85, 0.05 | 2.59, 0.14 | 5.0 6.5 5.5 | 99.2 |
| 224 | 2.74, 0.10 | 2.94, 0.04 | 2.80, 0.07 | 6.1 6.9 6.3 | 58.0 |
| 232 | 2.91, 0.07 | 3.01, 0.03 | 2.93, 0.05 | 6.8 7.2 6.9 | 43.9 |
| 240 | 3.05, 0.06 | 3.07, 0.03 | 3.02, 0.04 | 7.4 7.5 7.3 | 38.2 |
| 248 | 3.16, 0.06 | 3.12, 0.03 | 3.11, 0.04 | 7.8 7.7 7.6 | 36.7 |
| 256 | 3.27, 0.06 | 3.18, 0.03 | 3.18, 0.04 | 8.3 7.9 7.9 | 38.0 |
| 264 | 3.38, 0.06 | 3.23, 0.03 | 3.25, 0.04 | 8.7 8.1 8.2 | 42.5 |
| 272 | 3.50, 0.08 | 3.30, 0.04 | 3.33, 0.05 | 9.2 8.4 8.5 | 51.9 |
| 280 | 3.66, 0.11 | 3.37, 0.06 | 3.43, 0.07 | 9.8 8.7 8.9 | 73.3 |
| 288 | 3.87, 0.23 | 3.47, 0.12 | 3.54, 0.14 | 10.7 9.1 9.4 | 152 |
| 296 | 4.03, 0.34 | 3.47, 0.16 | 3.56, 0.17 | 11.3 9.1 9.5 | 218 |
| 304 | 4.50, 0.75 | 3.62, 0.23 | 3.76, 0.27 | 13.3 9.7 10.3 | 388 |
| 312 | 3.92, 2.75 | 3.54, 0.71 | 3.67, 0.86 | 16.2 9.9 10.6 | 1398 |
| 320 | 2.42, 0.99 | 3.23, 0.27 | 3.33, 0.36 | 6.5 8.2 8.7 | 652 |
| 328 | 2.86, 0.62 | 3.47, 0.16 | 3.68, 0.34 | 7.2 9.1 10.0 | 432 |
| 336 | 3.19, 0.51 | 3.70, 0.20 | 3.77, 0.97 | 8.3 10.0 11.1 | 622 |
| 344 | 3.40, 0.40 | 3.98, 0.30 | 3.23, 0.51 | 9.0 11.1 8.4 | 465 |
| 352 | 3.95, 0.64 | 4.49, 0.74 | 3.68, 0.44 | 11.3 13.3 10.1 | 663 |
| 360 | 3.67, 2.09 | 3.90, 2.73 | 3.64, 1.15 | 13.6 16.1 11.0 | 2231 |
| 368 | 2.61, 0.90 | 2.23, 1.07 | 3.19, 0.55 | 6.9 6.2 8.3 | 1195 |
| 376 | 3.30, 0.60 | 2.89, 0.50 | 3.67, 0.44 | 8.8 7.1 10.0 | 666 |
| 384 | 3.94, 1.31 | 3.44, 0.68 | 4.03, 0.79 | 12.3 9.5 11.7 | 1132 |
| 392 | 2.25, 1.97 | 3.01, 1.72 | 3.91, 1.50 | 10.4 10.8 12.6 | 2394 |
| 400 | 2.42, 0.71 | 2.33, 0.67 | 2.75, 1.98 | 5.7 5.2 11.2 | 1691 |
| 408 | 3.05, 0.64 | 2.76, 0.36 | 2.69, 0.76 | 7.9 6.4 6.8 | 889 |
| 416 | 2.96, 1.30 | 2.93, 0.45 | 3.06, 0.71 | 9.2 7.2 8.1 | 1223 |
| 424 | 2.81, 0.72 | 3.04, 0.29 | 3.33, 0.54 | 7.2 7.5 8.9 | 791 |
| 432 | 3.39, 0.99 | 3.31, 0.37 | 3.77, 0.95 | 9.8 8.6 11.1 | 1101 |
| 440 | 2.67, 1.77 | 3.31, 0.44 | 3.12, 1.11 | 10.2 8.7 9.2 | 1742 |
| 448 | 2.48, 0.89 | 3.64, 0.46 | 3.58, 0.70 | 6.4 10.0 10.0 | 1092 |
| 456 | 2.76, 1.06 | 3.90, 1.04 | 4.24, 1.13 | 7.8 11.7 12.9 | 1616 |
| 464 | 2.79, 0.81 | 3.16, 1.25 | 4.18, 1.93 | 7.3 9.7 14.4 | 2027 |
| 472 | 3.31, 1.19 | 3.42, 0.83 | 3.98, 3.35 | 10.0 9.6 18.3 | 2620 |
| 480 | 2.77, 2.08 | 3.93, 1.04 | 2.14, 3.17 | 11.7 11.8 16.6 | 3556 |
| 488 | 2.10, 1.92 | 4.06, 2.10 | 1.76, 2.90 | 10.0 14.6 15.5 | 4127 |
| 496 | 1.55, 1.46 | 2.83, 2.62 | 0.62, 1.89 | 7.1 14.1 13.3 | 4320 |
| 504 | 1.43, 1.15 | 2.71, 1.86 | 1.14, 0.87 | 5.2 10.6 3.5 | 2890 |
| 512 | 1.44, 0.55 | 3.20, 2.88 | 1.73, 0.65 | 2.0 15.6 3.1 | 2598 |
| 520 | 1.73, 0.32 | 0.40, 3.09 | 1.96, 1.03 | 2.2 21.6 5.3 | 3572 |
| 528 | 1.93, 0.20 | 0.48, 1.09 | 1.52, 0.72 | 2.8 9.0 2.9 | 2114 |
| 536 | 2.11, 0.15 | 1.09, 0.51 | 1.83, 0.37 | 3.5 1.4 2.6 | 954 |
| 544 | 2.27, 0.13 | 1.51, 0.33 | 2.16, 0.30 | 4.1 1.4 3.8 | 633 |
| 552 | 2.42, 0.14 | 1.82, 0.29 | 2.48, 0.37 | 4.7 2.4 5.2 | 622 |
| 560 | 2.58, 0.18 | 2.06, 0.41 | 2.82, 0.71 | 5.5 3.6 7.2 | 956 |
| 568 | 2.79, 0.30 | 1.93, 0.57 | 2.71, 1.36 | 6.4 3.5 8.7 | 1645 |
| 576 | 2.99, 0.64 | 2.01, 0.41 | 1.92, 2.03 | 7.7 3.4 10.6 | 2387 |
| 584 | 2.90, 1.44 | 2.11, 0.64 | 1.05, 1.10 | 9.5 4.4 5.3 | 2721 |
| 592 | 1.50, 1.37 | 1.66, 0.58 | 1.22, 0.52 | 6.6 2.7 1.5 | 2395 |
| 600 | 1.51, 0.50 | 1.73, 0.24 | 1.47, 0.25 | 2.0 2.0 1.2 | 993 |
| 608 | 1.75, 0.23 | 1.87, 0.13 | 1.66, 0.15 | 2.1 2.5 1.7 | 486 |
| 616 | 1.92, 0.13 | 1.97, 0.08 | 1.79, 0.10 | 2.6 2.8 2.1 | 297 |
| 624 | 2.03, 0.09 | 2.05, 0.06 | 1.88, 0.08 | 3.1 3.1 2.5 | 206 |
| 632 | 2.11, 0.06 | 2.11, 0.05 | 1.96, 0.06 | 3.4 3.4 2.8 | 155 |
| 640 | 2.17, 0.05 | 2.15, 0.04 | 2.02, 0.05 | 3.6 3.6 3.0 | 123 |
| 648 | 2.21, 0.04 | 2.19, 0.03 | 2.07, 0.04 | 3.9 3.8 3.2 | 101 |
| 656 | 2.25, 0.03 | 2.23, 0.03 | 2.11, 0.03 | 4.0 3.9 3.4 | 85.1 |
| 664 | 2.29, 0.03 | 2.26, 0.02 | 2.15, 0.03 | 4.2 4.0 3.6 | 73.3 |
| 672 | 2.32, 0.02 | 2.28, 0.02 | 2.18, 0.03 | 4.3 4.1 3.7 | 64.2 |
| 680 | 2.34, 0.02 | 2.31, 0.02 | 2.21, 0.02 | 4.4 4.2 3.8 | 56.9 |
| 688 | 2.36, 0.02 | 2.33, 0.02 | 2.24, 0.02 | 4.5 4.3 4.0 | 51.0 |

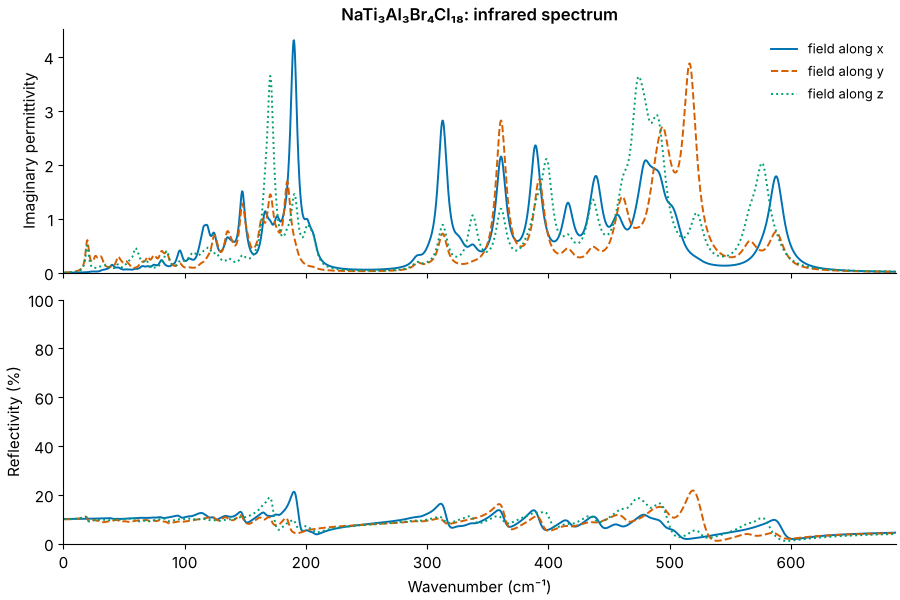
The imaginary permittivity (top) and the reflectivity at normal incidence (bottom) of ordering F1-216 (P1), for light polarised along each Cartesian axis. Each line has an assumed width of 3 cm⁻¹ plus 2% of its frequency.

Without damping, the widest bands of negative permittivity are 588–593 cm⁻¹ along x; 523–528 cm⁻¹ along y; 577–583 cm⁻¹ along z.

#### Error bars

The whole strength is 5098 ± 252 km/mol per formula unit. Worked out again, it changes by 251.0 with the Born charges raised by the program's estimate of their error.

The error bars are numerical, and rounded up. They leave out the functional's own error, which is usually the larger, and all effects of temperature.

### The polymorph's average

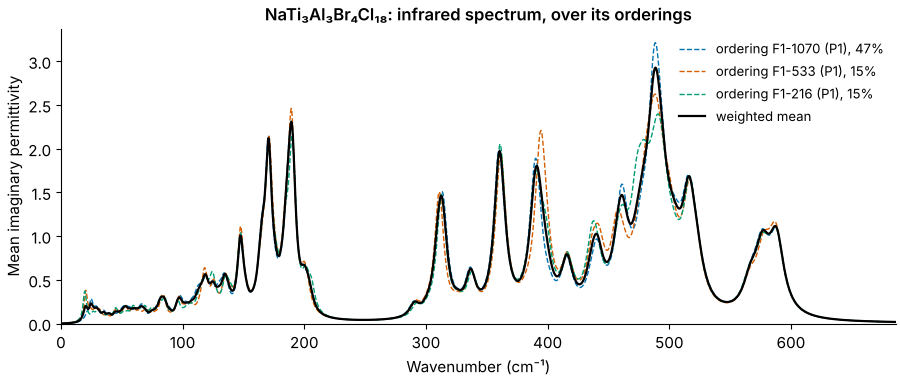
The infrared spectrum of each ordering that was calculated, with the share of the polymorph that it stands for at 300 K, and their mean, weighted by those shares alone. Real disorder would also widen the lines.

### Limits

Widths are assumed. Overtones, combinations, free carriers and the shifts that a powder's grains cause are left out.

## Raman spectrum: polymorph F1 of NaTi3Al3Br4Cl18

Polymorph F1 of NaTi3Al3Br4Cl18 has several orderings, and each that is calculated stands for those nearest to it. At 300 K, ordering F1-1070 (P1) stands for 47%, ordering F1-533 (P1) stands for 15% and ordering F1-216 (P1) stands for 15% of the polymorph. Orderings that stand for the other 23% weren't taken further.

### Ordering F1-1070 (P1)

#### The Raman tensors

A vibration scatters light if it changes the polarisability. The modes are from r²SCAN+rVV10. Third-order perturbation theory in r²SCAN, in our DFT code, gives how a shift of each atom changes the cell's polarisability. It bounds its own error by the change between its k-meshes and by a sum rule.

It returned these slopes of the polarisability in Å², for a shift of each atom along each axis, and 0.434 Å² as the bound on any one's error. They were then made to sum to zero over the atoms, and averaged over the symmetry.

| Atom | Shift | xx | yy | zz | yz | xz | xy |
| --- | --- | --- | --- | --- | --- | --- | --- |
| Na1 | x | -0.2943 | -0.2101 | -0.2778 | -0.2055 | 0.1395 | 0.0351 |
| Na1 | y | 0.0350 | 0.2497 | -0.1223 | 0.0032 | -0.0319 | -0.0812 |
| Na1 | z | 0.2820 | 0.4111 | 0.2763 | 0.0920 | -0.2569 | 0.3839 |
| Na2 | x | -0.3328 | -0.3903 | -0.1828 | -0.1307 | 0.0821 | 0.0540 |
| Na2 | y | -0.0350 | 0.0623 | -0.0406 | -0.1468 | 0.0910 | -0.1155 |
| Na2 | z | 0.2437 | 0.4021 | -0.1410 | 0.0438 | -0.2231 | 0.3190 |
| Al1 | x | -0.5177 | 0.6129 | -0.1092 | 1.7333 | -0.1550 | -0.5767 |
| Al1 | y | 0.5519 | -0.1842 | 1.1073 | -0.8989 | 1.2239 | 0.5349 |
| Al1 | z | -0.3947 | -0.8935 | 0.2946 | 0.2540 | -0.0259 | 0.9057 |
| Al2 | x | 0.8704 | 0.3753 | -0.1817 | -0.5462 | 0.3406 | -0.2881 |
| Al2 | y | -0.1113 | -0.0483 | 0.9943 | -0.2357 | -0.3834 | -0.3242 |
| Al2 | z | 0.6610 | 1.2542 | 0.3659 | 1.1743 | -0.7169 | 0.1486 |
| Al3 | x | -0.2798 | -0.5549 | -1.0520 | 0.1841 | -0.3972 | 0.3186 |
| Al3 | y | -0.3003 | -0.8181 | 0.3342 | 0.0331 | -0.0891 | -0.3444 |
| Al3 | z | 0.8672 | 0.0200 | -0.7519 | 1.6939 | -0.8566 | 0.3600 |
| Al4 | x | -0.2465 | 0.9582 | 0.4474 | 1.3900 | -0.1225 | -0.5109 |
| Al4 | y | 0.0224 | -0.7122 | 1.2014 | -0.7012 | 0.9725 | 0.5289 |
| Al4 | z | -0.6308 | -0.5646 | 0.0274 | 0.5343 | -0.1664 | 0.6670 |
| Al5 | x | 0.8070 | 0.3193 | -0.1621 | -0.7060 | 0.2678 | -0.2649 |
| Al5 | y | 0.0084 | -0.0973 | 0.9006 | 0.1063 | -0.2062 | -0.3617 |
| Al5 | z | 0.3127 | 0.9688 | 0.6969 | 1.2790 | -0.9694 | 0.2234 |
| Al6 | x | -0.2163 | -0.3651 | -0.8757 | 0.2141 | -0.1763 | 0.2472 |
| Al6 | y | 0.0359 | -0.4443 | 0.3355 | 0.1255 | -0.1651 | -0.3663 |
| Al6 | z | 0.9711 | 0.3883 | -0.5360 | 1.1289 | -0.7748 | 0.2667 |
| Ti1 | x | 1.8876 | 1.7075 | 1.4898 | 0.0384 | 0.1097 | 0.0330 |
| Ti1 | y | -1.9357 | -1.9642 | -0.8950 | 0.0243 | -0.0980 | -0.5572 |
| Ti1 | z | 0.3353 | -0.0213 | 0.2853 | -0.5712 | 0.2436 | -0.0258 |
| Ti2 | x | -0.1272 | -2.1773 | -1.3171 | -0.5162 | -0.5113 | 0.4507 |
| Ti2 | y | 0.4405 | 1.9335 | 0.8051 | 0.0067 | -0.1557 | -0.2486 |
| Ti2 | z | 0.7949 | 1.1581 | -0.6897 | 1.0644 | -0.2997 | 1.4877 |
| Ti3 | x | 2.0025 | -0.6444 | 1.2967 | -2.0435 | 0.9445 | 0.7351 |
| Ti3 | y | 0.5309 | -0.4907 | -1.9202 | 1.1495 | -1.3058 | 0.5882 |
| Ti3 | z | -0.5935 | 0.5983 | 4.0963 | -2.4814 | 1.8411 | -1.6131 |
| Ti4 | x | -0.4685 | 0.8260 | 0.7480 | 0.1367 | 0.3706 | -0.1934 |
| Ti4 | y | 0.2147 | 0.0125 | 0.0571 | 0.0088 | 0.0538 | -0.0234 |
| Ti4 | z | 0.1630 | -0.2410 | -0.2439 | -0.2241 | -0.0655 | -0.3799 |
| Ti5 | x | 2.0124 | -0.8014 | 0.0890 | -0.5267 | -0.2911 | 0.3081 |
| Ti5 | y | 1.0718 | 1.8908 | 0.3625 | -0.0177 | -0.2160 | 0.0159 |
| Ti5 | z | 1.3822 | 2.5028 | 0.3653 | 0.6493 | 0.3166 | 1.2171 |
| Ti6 | x | 0.3360 | -1.8484 | -0.0552 | -2.0536 | 0.3907 | 0.4069 |
| Ti6 | y | -0.8165 | -1.3720 | -1.4420 | 0.1704 | -0.4986 | -0.0878 |
| Ti6 | z | -1.3411 | -1.0793 | 2.6436 | -2.6664 | 1.3762 | -1.2379 |
| Cl1 | x | -5.5716 | -2.4537 | -2.4486 | 0.2286 | -0.4792 | 0.6156 |
| Cl1 | y | 1.4129 | 1.5407 | 0.6368 | -0.4852 | 0.1143 | -1.3978 |
| Cl1 | z | -0.7302 | -0.4720 | -0.6516 | -0.0663 | -1.5502 | -0.1539 |
| Cl2 | x | 2.0967 | 1.4843 | 1.1197 | 0.2532 | -1.0656 | -0.8461 |
| Cl2 | y | -1.6802 | -3.1059 | -1.2719 | -1.4415 | 0.3237 | 1.0244 |
| Cl2 | z | -2.0473 | -2.2948 | -4.5055 | -1.0562 | 0.7908 | 0.1981 |
| Cl3 | x | -3.4695 | -1.1312 | -1.5685 | 0.3878 | 0.2014 | -4.9704 |
| Cl3 | y | -4.9650 | -10.2762 | -3.1617 | 0.1476 | 0.4222 | 0.2435 |
| Cl3 | z | -0.0267 | 0.4365 | 0.1809 | -2.5690 | -1.1857 | 0.1044 |
| Cl4 | x | 0.0997 | -0.3112 | 0.5814 | -0.1133 | -0.2743 | 1.1161 |
| Cl4 | y | 2.1763 | 5.8602 | 2.3462 | -0.1678 | -0.1467 | -0.0214 |
| Cl4 | z | -0.5062 | -0.5546 | 0.1726 | 1.2488 | 0.8644 | -0.2221 |
| Cl5 | x | 4.1510 | 1.3638 | 2.3651 | -0.4549 | 0.9468 | -0.2011 |
| Cl5 | y | -0.0652 | -0.2233 | -0.9304 | 0.1269 | -0.1508 | 1.1007 |
| Cl5 | z | 1.2243 | 0.4771 | 2.3025 | -1.0382 | 1.5369 | -0.1398 |
| Cl6 | x | 0.9715 | 0.5059 | 1.0235 | -0.0490 | 0.7329 | -0.2967 |
| Cl6 | y | -0.6654 | -1.8270 | -1.0935 | 2.1380 | -0.2718 | 0.4922 |
| Cl6 | z | 1.2591 | 2.4807 | 5.8635 | -0.6262 | 1.0191 | -0.3489 |
| Cl7 | x | 6.0282 | 2.3455 | 2.3733 | 0.4369 | 2.5667 | 2.2335 |
| Cl7 | y | 2.6891 | 9.7774 | 4.8851 | 3.0100 | 0.1938 | 1.3406 |
| Cl7 | z | 2.6957 | 3.0172 | 8.0623 | 2.4718 | 0.8027 | 0.0262 |
| Cl8 | x | -2.4251 | -0.6950 | -2.1963 | -0.1487 | -0.8495 | -1.1120 |
| Cl8 | y | -1.7380 | -3.2914 | -2.3800 | -1.2992 | 0.1085 | -0.3564 |
| Cl8 | z | -1.5708 | -1.7256 | -4.8676 | -0.6700 | -1.5715 | -0.1985 |
| Cl9 | x | 7.3469 | 3.1756 | 4.2266 | -0.1345 | -1.4044 | -2.3195 |
| Cl9 | y | -2.2112 | -9.8745 | -3.9223 | -0.9984 | 0.0552 | 2.5605 |
| Cl9 | z | -1.9071 | -1.4263 | -6.2118 | -2.0208 | 2.4200 | 0.4268 |
| Cl10 | x | -9.1677 | -3.9797 | -4.2516 | 0.5155 | -0.0595 | 0.5373 |
| Cl10 | y | 0.3227 | 0.6693 | -0.7255 | -0.0809 | -0.1312 | -4.5686 |
| Cl10 | z | -0.1813 | -0.2377 | 0.4960 | -0.3958 | -3.5087 | 0.2221 |
| Cl11 | x | 9.0597 | 4.2282 | 3.3654 | 0.1103 | -0.3118 | -1.2135 |
| Cl11 | y | -0.1410 | -0.0583 | 0.4452 | 0.1225 | 0.2998 | 5.5156 |
| Cl11 | z | 0.1831 | 0.2831 | 0.2343 | 0.3090 | 3.7415 | 0.1845 |
| Cl12 | x | 3.5306 | 0.9858 | 2.2404 | -0.5780 | 2.0583 | -0.3225 |
| Cl12 | y | -1.6402 | -3.5025 | -2.9268 | 1.8235 | -0.0765 | 0.5190 |
| Cl12 | z | 2.9912 | 1.7516 | 4.2245 | -1.8588 | 1.3496 | -0.1501 |
| Cl13 | x | 2.9988 | 0.7922 | 1.9095 | -0.5042 | -0.2246 | 4.7253 |
| Cl13 | y | 4.4329 | 10.9404 | 3.7615 | -0.8535 | 0.0820 | 0.1356 |
| Cl13 | z | -0.2200 | -0.5285 | -0.4140 | 2.9532 | 1.0791 | 0.1477 |
| Cl14 | x | -8.8760 | -3.5868 | -4.0564 | 1.0086 | 0.9909 | -2.0781 |
| Cl14 | y | -2.5721 | -5.9416 | -1.6875 | 2.5915 | 0.8307 | -3.4267 |
| Cl14 | z | 1.2599 | 2.2235 | 6.5501 | -1.2232 | -2.3248 | 0.2948 |
| Cl15 | x | -4.5611 | -2.7701 | -0.3552 | 0.3990 | 2.9637 | 1.9861 |
| Cl15 | y | 2.8680 | 6.3214 | 0.8548 | 2.6085 | 0.4091 | -1.6165 |
| Cl15 | z | 4.1297 | 3.8819 | 6.9827 | 0.5918 | -0.4159 | 0.9990 |
| Cl16 | x | 2.1334 | 1.3169 | 1.3389 | 0.0578 | -1.5575 | -1.1500 |
| Cl16 | y | -2.2493 | -2.9365 | -1.7208 | -1.5468 | 0.0911 | 0.7024 |
| Cl16 | z | -2.7976 | -2.4707 | -5.1513 | -0.7482 | 1.1489 | -0.2124 |
| Cl17 | x | -2.3941 | -2.2208 | -0.8204 | -0.4875 | 1.7767 | 1.4282 |
| Cl17 | y | 2.1306 | 5.3396 | 2.6559 | 1.9580 | -0.6275 | -2.2550 |
| Cl17 | z | 2.0659 | 1.9918 | 2.6988 | 1.4556 | -0.8908 | -0.5144 |
| Cl18 | x | -2.0062 | -0.8854 | -1.0819 | -0.0752 | 0.0273 | 1.2249 |
| Cl18 | y | 1.7515 | 4.0142 | 1.9315 | 0.1802 | 0.0733 | -0.5031 |
| Cl18 | z | 0.1463 | 0.3421 | -0.4720 | 0.9304 | -0.6831 | -0.1612 |
| Cl19 | x | -5.4989 | -2.6630 | -2.5846 | 0.4236 | -0.2535 | 0.6451 |
| Cl19 | y | 1.2930 | 1.9185 | 0.8468 | -0.6550 | 0.1922 | -1.5397 |
| Cl19 | z | -0.3758 | -0.3369 | -0.7808 | 0.1531 | -1.6899 | -0.1112 |
| Cl20 | x | -5.0408 | -2.0798 | -1.3562 | -1.2024 | -2.8472 | 2.2053 |
| Cl20 | y | 2.6463 | 6.9922 | 1.1755 | -2.7947 | -1.2984 | -1.4077 |
| Cl20 | z | -4.0359 | -3.7500 | -7.3750 | 1.4566 | -1.4760 | -0.8742 |
| Cl21 | x | 1.7774 | 1.5019 | 1.0265 | 0.2668 | -1.0650 | -0.6210 |
| Cl21 | y | -1.4116 | -3.1344 | -1.7070 | -1.8349 | 0.5459 | 1.1463 |
| Cl21 | z | -2.0127 | -2.5146 | -4.6174 | -1.4692 | 0.8028 | 0.2014 |
| Cl22 | x | -3.9652 | -1.1470 | -1.0634 | 0.2810 | 0.0757 | -5.2579 |
| Cl22 | y | -5.9027 | -11.1840 | -2.6935 | 0.1440 | 0.3367 | -0.5532 |
| Cl22 | z | 0.1446 | 0.5649 | 0.1272 | -2.6614 | -1.1242 | 0.0766 |
| Cl23 | x | 0.1566 | -0.2987 | 0.4999 | -0.1646 | -0.0468 | 1.0527 |
| Cl23 | y | 1.9876 | 5.2792 | 2.2679 | -0.0963 | -0.0549 | 0.1204 |
| Cl23 | z | -0.3776 | -0.5226 | -0.5453 | 1.4011 | 0.8333 | -0.2749 |
| Cl24 | x | 4.1558 | 1.4349 | 2.0312 | -0.3858 | 0.6466 | -0.3629 |
| Cl24 | y | -0.3690 | -0.3992 | -1.1632 | 0.1101 | -0.2117 | 1.2038 |
| Cl24 | z | 0.8758 | 0.2722 | 2.1567 | -1.0588 | 1.1973 | -0.0716 |
| Cl25 | x | -4.9004 | -0.5760 | -1.6833 | 0.5693 | -3.5061 | 0.8355 |
| Cl25 | y | 1.1423 | 3.8575 | 1.6461 | -3.2112 | 0.3642 | -0.4430 |
| Cl25 | z | -2.6139 | -3.1395 | -9.8357 | 0.7213 | -1.2475 | 0.0841 |
| Cl26 | x | 1.0907 | 0.6493 | 1.2130 | -0.0661 | 0.4591 | -0.2118 |
| Cl26 | y | -0.5237 | -2.0849 | -1.6229 | 2.6304 | -0.2665 | 0.5946 |
| Cl26 | z | 0.9294 | 3.1650 | 6.9549 | -1.6094 | 1.3414 | -0.3654 |
| Cl27 | x | -2.2257 | -0.7048 | -2.2122 | -0.1448 | -0.6623 | -1.2442 |
| Cl27 | y | -1.8066 | -3.5691 | -2.6761 | -1.2486 | 0.0845 | -0.4660 |
| Cl27 | z | -1.2321 | -1.6483 | -4.7381 | -0.9218 | -1.5568 | -0.1632 |
| Cl28 | x | 6.1966 | 2.7254 | 3.8236 | 0.5323 | -0.9256 | -2.2118 |
| Cl28 | y | -2.0651 | -10.5628 | -3.9071 | -1.6061 | -0.1766 | 2.0604 |
| Cl28 | z | -1.1229 | -1.1330 | -4.8904 | -2.6402 | 1.8627 | 0.4577 |
| Cl29 | x | 9.1216 | 4.9016 | 2.7773 | 0.2216 | -0.4975 | 0.1599 |
| Cl29 | y | 0.2711 | 0.2469 | 0.1866 | -0.1904 | 0.2940 | 5.4336 |
| Cl29 | z | 0.0506 | -0.0993 | -0.0492 | 0.3702 | 3.7291 | -0.0062 |
| Cl30 | x | 3.2823 | 0.7337 | 1.9611 | -0.5694 | 2.2003 | -0.7486 |
| Cl30 | y | -1.9396 | -2.5615 | -1.7847 | 1.7072 | -0.3602 | 0.5385 |
| Cl30 | z | 3.2873 | 1.6688 | 4.5408 | -0.9767 | 1.3223 | -0.2766 |
| Cl31 | x | 4.3044 | 2.0350 | 1.0870 | 1.2657 | 2.7890 | -2.1634 |
| Cl31 | y | -2.3351 | -6.0687 | -1.7205 | 2.6691 | 1.1053 | 2.3878 |
| Cl31 | z | 3.3339 | 2.8210 | 9.3076 | -1.0789 | 1.5943 | 0.1925 |
| Cl32 | x | 3.6389 | 0.4073 | 1.7456 | -0.2284 | 0.0950 | 3.8777 |
| Cl32 | y | 4.2153 | 11.1677 | 3.3630 | 0.4130 | -0.1534 | 0.2502 |
| Cl32 | z | -0.2012 | 0.0750 | -0.0759 | 2.8478 | 1.5310 | 0.1536 |
| Cl33 | x | -8.8835 | -2.9975 | -3.5545 | 0.2425 | 0.6745 | -1.3192 |
| Cl33 | y | -0.9603 | -4.8076 | -1.0538 | 2.5026 | 0.5275 | -3.4805 |
| Cl33 | z | 1.3510 | 2.8115 | 5.3091 | -0.3400 | -2.6153 | 0.4850 |
| Cl34 | x | 2.2984 | 1.3276 | 1.3045 | 0.3108 | -1.9812 | -1.0361 |
| Cl34 | y | -2.1385 | -3.2222 | -2.2974 | -1.9897 | 0.4308 | 0.7779 |
| Cl34 | z | -3.1982 | -2.6212 | -5.2466 | -1.3307 | 1.2656 | -0.0053 |
| Cl35 | x | -2.3198 | -2.1735 | -0.8791 | -0.4548 | 1.3849 | 1.5665 |
| Cl35 | y | 2.5840 | 5.8990 | 2.7762 | 1.8307 | -0.6441 | -2.2539 |
| Cl35 | z | 1.6197 | 1.6601 | 2.4137 | 1.2305 | -0.8363 | -0.3601 |
| Cl36 | x | -1.9761 | -0.9279 | -1.1476 | -0.2509 | 0.2424 | 1.0874 |
| Cl36 | y | 1.5995 | 3.5382 | 1.9741 | 0.2800 | -0.0855 | -0.4362 |
| Cl36 | z | 0.2925 | 0.3124 | -0.7071 | 0.8820 | -0.6716 | -0.2324 |
| Br1 | x | -6.8706 | -2.0701 | -1.9532 | -1.9873 | -4.3178 | 1.9504 |
| Br1 | y | 3.1766 | 7.9833 | 2.0248 | -4.1603 | -1.8369 | -1.3121 |
| Br1 | z | -5.0587 | -4.5897 | -10.9802 | 1.7985 | -1.9914 | -1.4082 |
| Br2 | x | 5.3122 | 3.6730 | -0.2531 | -0.0101 | -3.4092 | -1.6972 |
| Br2 | y | -2.8065 | -9.4758 | -1.1001 | -5.0561 | -0.6412 | 1.0120 |
| Br2 | z | -3.6991 | -5.7971 | -10.6181 | -0.8114 | -0.6730 | -1.1951 |
| Br3 | x | -6.3585 | -0.8055 | -2.8463 | 0.4834 | -3.9913 | 1.1105 |
| Br3 | y | 0.7507 | 7.0805 | 3.1798 | -3.8000 | -0.0571 | -1.0062 |
| Br3 | z | -3.0753 | -3.1745 | -11.6884 | 2.4643 | -1.6345 | 0.2856 |
| Br4 | x | 4.8879 | 2.6346 | 1.5643 | 1.1856 | 3.8373 | -2.5463 |
| Br4 | y | -1.7991 | -8.4524 | -2.0723 | 3.8344 | 0.9373 | 2.5961 |
| Br4 | z | 3.0747 | 3.1451 | 11.6647 | -1.7758 | 1.9993 | 0.0166 |
| Br5 | x | 7.3164 | 3.7711 | -0.5859 | 0.3497 | -3.4427 | -2.2579 |
| Br5 | y | -3.4998 | -10.3943 | -0.7657 | -4.8906 | -0.2454 | 1.8950 |
| Br5 | z | -4.2245 | -6.4175 | -9.7428 | -1.1480 | -0.5239 | -1.3206 |
| Br6 | x | 8.0487 | 3.1562 | 2.8099 | 0.9403 | 3.3564 | 4.3305 |
| Br6 | y | 4.4032 | 12.4629 | 4.9240 | 4.0324 | 0.0798 | 2.0352 |
| Br6 | z | 3.2077 | 3.6706 | 7.5924 | 4.1097 | 1.3479 | -0.2989 |
| Br7 | x | -13.2702 | -5.5842 | -4.6936 | -0.2424 | 0.2383 | -0.3033 |
| Br7 | y | -0.6878 | 0.4989 | -0.2902 | 0.3268 | -0.5145 | -6.2442 |
| Br7 | z | -0.1734 | -0.3536 | 0.2830 | 0.0935 | -4.5090 | 0.3189 |
| Br8 | x | -5.6560 | -2.8952 | -0.6528 | 0.8138 | 3.9162 | 3.0484 |
| Br8 | y | 4.6065 | 7.5490 | 1.1150 | 3.5925 | 0.8576 | -1.5557 |
| Br8 | z | 4.2133 | 3.8517 | 9.3574 | 0.6351 | -0.3221 | 1.4668 |

Summing over the atoms with a mode's eigenvector, over the roots of the masses, gives its Raman tensor, in Å²/√amu. A degenerate mode has one for each partner.

| cm⁻¹ | Symmetry | xx | yy | zz | yz | xz | xy |
| --- | --- | --- | --- | --- | --- | --- | --- |
| 17.7 | A | -0.071 | 0.078 | -0.088 | -0.022 | -0.052 | 0.049 |
| 21.1 | A | -0.068 | -0.034 | -0.099 | -0.021 | -0.037 | 0.003 |
| 22.2 | A | -0.004 | 0.022 | -0.086 | 0.020 | 0.070 | 0.060 |
| 24.5 | A | 0.018 | 0.068 | -0.064 | 0.066 | 0.008 | -0.059 |
| 25.3 | A | -0.026 | 0.016 | -0.028 | 0.043 | 0.019 | -0.035 |
| 26.2 | A | 0.062 | 0.030 | -0.035 | 0.027 | -0.025 | -0.002 |
| 27.7 | A | 0.049 | 0.066 | -0.081 | -0.072 | -0.101 | -0.016 |
| 28.9 | A | -0.011 | 0.070 | -0.001 | 0.018 | 0.008 | -0.012 |
| 29.3 | A | -0.054 | -0.105 | 0.007 | 0.080 | -0.037 | -0.092 |
| 30.4 | A | -0.008 | -0.080 | 0.098 | -0.026 | -0.156 | -0.026 |
| 31.7 | A | 0.011 | 0.009 | -0.049 | -0.051 | -0.125 | -0.011 |
| 33.7 | A | -0.129 | 0.102 | 0.018 | 0.015 | -0.062 | 0.014 |
| 34.6 | A | 0.047 | -0.020 | 0.022 | -0.106 | -0.006 | 0.027 |
| 35.3 | A | -0.030 | -0.069 | -0.020 | -0.094 | -0.024 | 0.006 |
| 36.4 | A | -0.127 | 0.027 | 0.051 | 0.041 | -0.020 | 0.001 |
| 37.9 | A | -0.020 | -0.112 | 0.030 | -0.011 | 0.030 | 0.028 |
| 38.9 | A | -0.143 | 0.095 | -0.133 | 0.048 | -0.021 | -0.098 |
| 39.2 | A | 0.170 | 0.173 | -0.061 | 0.004 | -0.042 | 0.015 |
| 40.1 | A | 0.028 | 0.119 | -0.015 | 0.063 | -0.044 | 0.062 |
| 40.4 | A | -0.175 | 0.073 | 0.013 | -0.031 | -0.050 | -0.011 |
| 41.3 | A | -0.031 | 0.060 | -0.066 | -0.006 | 0.025 | -0.059 |
| 43.0 | A | -0.005 | 0.049 | -0.017 | -0.030 | -0.006 | -0.032 |
| 43.8 | A | 0.185 | 0.058 | -0.084 | 0.083 | 0.126 | 0.075 |
| 44.6 | A | -0.023 | 0.056 | -0.021 | -0.200 | 0.011 | 0.019 |
| 45.1 | A | 0.134 | -0.003 | -0.019 | -0.007 | -0.148 | 0.102 |
| 46.2 | A | 0.041 | -0.071 | -0.115 | -0.026 | -0.103 | 0.152 |
| 46.8 | A | -0.109 | 0.103 | -0.039 | 0.017 | -0.071 | 0.044 |
| 47.5 | A | -0.174 | 0.043 | 0.056 | 0.065 | 0.018 | -0.040 |
| 48.8 | A | -0.072 | -0.090 | 0.071 | -0.071 | -0.074 | -0.043 |
| 49.1 | A | -0.013 | -0.035 | 0.061 | 0.096 | 0.037 | 0.065 |
| 49.9 | A | 0.066 | -0.132 | 0.022 | 0.012 | -0.020 | -0.021 |
| 50.3 | A | 0.096 | 0.087 | 0.022 | -0.064 | 0.016 | -0.021 |
| 51.1 | A | -0.093 | 0.133 | -0.031 | 0.035 | 0.070 | 0.001 |
| 52.1 | A | -0.015 | 0.170 | 0.000 | -0.043 | 0.030 | -0.064 |
| 52.4 | A | -0.032 | 0.085 | 0.001 | -0.068 | -0.115 | -0.141 |
| 53.6 | A | -0.006 | -0.164 | 0.122 | 0.070 | 0.047 | 0.074 |
| 55.0 | A | -0.002 | 0.058 | -0.050 | -0.145 | -0.125 | 0.036 |
| 55.9 | A | 0.017 | -0.047 | 0.038 | 0.125 | -0.019 | -0.033 |
| 56.6 | A | 0.117 | 0.113 | -0.027 | 0.156 | 0.001 | -0.050 |
| 58.0 | A | -0.062 | -0.072 | 0.073 | 0.109 | 0.127 | -0.094 |
| 58.3 | A | 0.301 | 0.046 | -0.122 | 0.053 | 0.023 | 0.006 |
| 59.9 | A | -0.110 | 0.036 | 0.050 | -0.064 | 0.029 | 0.184 |
| 60.5 | A | 0.111 | -0.076 | -0.074 | -0.094 | -0.026 | -0.067 |
| 61.3 | A | 0.234 | 0.051 | 0.061 | 0.193 | 0.124 | 0.076 |
| 62.9 | A | 0.056 | -0.116 | -0.069 | 0.081 | 0.048 | -0.202 |
| 63.8 | A | -0.029 | -0.052 | -0.001 | 0.146 | 0.046 | -0.130 |
| 64.7 | A | 0.057 | -0.051 | 0.043 | -0.023 | -0.042 | 0.005 |
| 65.4 | A | -0.073 | 0.072 | -0.051 | 0.058 | 0.002 | -0.064 |
| 66.5 | A | -0.101 | 0.038 | -0.014 | -0.039 | -0.048 | 0.114 |
| 67.6 | A | -0.008 | 0.125 | -0.016 | -0.046 | -0.137 | -0.093 |
| 69.1 | A | -0.011 | 0.179 | -0.024 | -0.025 | -0.144 | 0.027 |
| 73.9 | A | 0.178 | -0.025 | 0.019 | 0.048 | -0.013 | 0.042 |
| 76.1 | A | -0.237 | 0.021 | 0.019 | -0.077 | -0.020 | -0.046 |
| 78.5 | A | -0.014 | 0.152 | 0.092 | 0.240 | 0.111 | -0.038 |
| 79.5 | A | -0.147 | 0.076 | 0.067 | 0.073 | 0.037 | 0.038 |
| 81.7 | A | 0.007 | -0.081 | 0.137 | -0.091 | -0.179 | -0.044 |
| 84.2 | A | -0.103 | 0.195 | -0.154 | 0.066 | 0.118 | -0.060 |
| 85.8 | A | 0.033 | 0.067 | -0.115 | 0.135 | 0.201 | -0.151 |
| 87.0 | A | -0.040 | -0.276 | 0.201 | 0.073 | 0.177 | 0.124 |
| 89.0 | A | -0.103 | 0.182 | -0.181 | 0.000 | 0.297 | 0.049 |
| 89.4 | A | -0.409 | -0.671 | 1.025 | -0.021 | 0.340 | 0.719 |
| 90.8 | A | -0.064 | 0.040 | -0.277 | 0.031 | 0.231 | 0.088 |
| 95.3 | A | 0.121 | -0.461 | 0.155 | 0.201 | 0.278 | 0.212 |
| 95.5 | A | 0.186 | -0.169 | -0.245 | 0.009 | -0.107 | 0.025 |
| 97.6 | A | 0.438 | 0.177 | -0.789 | -0.374 | -0.407 | -0.203 |
| 99.0 | A | -0.255 | 0.101 | 0.173 | -0.466 | -0.419 | 0.222 |
| 101.1 | A | -0.372 | 0.603 | -0.303 | -0.246 | 0.126 | 0.346 |
| 101.4 | A | -0.072 | -0.435 | 0.294 | 0.669 | 0.539 | -0.053 |
| 102.7 | A | -0.057 | 0.612 | -0.677 | 0.260 | 0.206 | -0.585 |
| 103.3 | A | -0.227 | -0.238 | 0.792 | 0.040 | -0.174 | 0.007 |
| 103.9 | A | -0.445 | -0.136 | 0.548 | -0.245 | -0.682 | -0.214 |
| 105.7 | A | -0.118 | 0.903 | -0.478 | -0.332 | 0.263 | -0.347 |
| 106.6 | A | 0.227 | -0.323 | -0.094 | -0.064 | 0.314 | -0.158 |
| 107.7 | A | 0.250 | -0.505 | 0.402 | 0.111 | 0.171 | 0.263 |
| 109.5 | A | -0.132 | 0.262 | 0.179 | 0.184 | 0.304 | 0.029 |
| 110.5 | A | -0.195 | 0.017 | 0.299 | -0.178 | -0.089 | 0.120 |
| 110.9 | A | 0.212 | -0.331 | 0.052 | 0.442 | -0.378 | -0.109 |
| 111.8 | A | -0.157 | -0.085 | 0.232 | 0.005 | 0.043 | 0.200 |
| 112.2 | A | 1.384 | -1.063 | -0.439 | 0.035 | 0.410 | -0.019 |
| 113.2 | A | -0.245 | 0.047 | 0.064 | -0.398 | -0.242 | 0.001 |
| 113.6 | A | 0.645 | -0.744 | 0.057 | -0.691 | 0.317 | -0.183 |
| 114.9 | A | -0.036 | 0.461 | -0.411 | -0.383 | 0.323 | 0.092 |
| 115.6 | A | 0.253 | -0.609 | 0.446 | 0.006 | 0.238 | 0.463 |
| 117.9 | A | 0.034 | -0.347 | 0.253 | 0.146 | 0.542 | -0.139 |
| 118.4 | A | -0.117 | 0.128 | 0.174 | 0.649 | 0.607 | -0.368 |
| 118.8 | A | -0.076 | 0.395 | -0.267 | -0.280 | -0.062 | -0.200 |
| 120.2 | A | -0.237 | -0.451 | -0.083 | -0.455 | -0.462 | 0.283 |
| 120.8 | A | 0.164 | -0.287 | 0.554 | -0.090 | 0.260 | 0.647 |
| 122.6 | A | 0.321 | 0.596 | -0.472 | -0.033 | -0.360 | 0.195 |
| 123.5 | A | -0.382 | -0.182 | 0.408 | -0.244 | 0.147 | -0.664 |
| 124.5 | A | 0.462 | 0.361 | -0.342 | 0.486 | 0.079 | -0.034 |
| 125.5 | A | -0.018 | 0.420 | 0.113 | 0.156 | 0.047 | -0.964 |
| 126.0 | A | -0.654 | -0.230 | 0.479 | -0.034 | 0.108 | 1.128 |
| 127.6 | A | 0.202 | -0.076 | 0.015 | 0.403 | 0.168 | 0.758 |
| 128.3 | A | 0.383 | -0.554 | 0.360 | 0.039 | -0.558 | -0.618 |
| 129.4 | A | 0.404 | -0.813 | 0.009 | 0.054 | 0.065 | 0.626 |
| 130.8 | A | 0.375 | -0.500 | -0.159 | -0.197 | -0.315 | 0.462 |
| 132.3 | A | 0.235 | -0.418 | 0.136 | -0.436 | 0.434 | 0.003 |
| 133.6 | A | 0.130 | 0.150 | 0.002 | -0.104 | -0.195 | 0.066 |
| 134.7 | A | -0.370 | 0.052 | 0.300 | -0.392 | -0.168 | 0.034 |
| 136.4 | A | 0.498 | 0.071 | -0.446 | 0.056 | 0.578 | 0.071 |
| 137.0 | A | 0.016 | -0.452 | 0.377 | 0.338 | -0.022 | -0.999 |
| 139.7 | A | -0.082 | -0.089 | -0.068 | 0.037 | 0.007 | 0.063 |
| 141.9 | A | 0.181 | 0.036 | -0.123 | 0.050 | 0.091 | -0.061 |
| 147.5 | A | 0.073 | 0.361 | -0.344 | 0.093 | -0.007 | -0.005 |
| 151.0 | A | 0.205 | -0.097 | -0.221 | 0.044 | 0.268 | -0.071 |
| 151.6 | A | -0.068 | 0.225 | -0.015 | 0.066 | -0.152 | 0.052 |
| 157.6 | A | -0.004 | -0.024 | -0.160 | -0.022 | -0.012 | -0.037 |
| 163.7 | A | 0.047 | 0.586 | -0.462 | 0.230 | -0.388 | -0.479 |
| 165.1 | A | 0.096 | 0.039 | -0.322 | 0.025 | -0.300 | -0.102 |
| 165.7 | A | -0.107 | -0.010 | 0.126 | 0.024 | 0.188 | 0.011 |
| 170.6 | A | -0.102 | 0.048 | -0.159 | 0.403 | -0.418 | -0.127 |
| 171.2 | A | 0.047 | -0.017 | -0.117 | 0.021 | -0.091 | -0.011 |
| 174.6 | A | -0.424 | 0.282 | 0.107 | 0.308 | -0.006 | -0.052 |
| 176.4 | A | 0.212 | -0.189 | -0.085 | -0.072 | -0.042 | -0.010 |
| 181.5 | A | -0.009 | 0.032 | 0.043 | -0.071 | -0.097 | -0.008 |
| 185.8 | A | -0.074 | 0.196 | -0.148 | -0.484 | -0.125 | -0.044 |
| 188.4 | A | 0.072 | -0.195 | -0.204 | -0.172 | -0.092 | 0.038 |
| 190.2 | A | 0.116 | -0.305 | -0.202 | -0.065 | 0.009 | 0.077 |
| 190.9 | A | -0.050 | -0.103 | -0.039 | 0.127 | -0.040 | 0.059 |
| 196.9 | A | -0.008 | 0.052 | 0.029 | 0.034 | -0.022 | -0.017 |
| 199.7 | A | -0.074 | 0.079 | 0.270 | -0.006 | -0.018 | -0.116 |
| 203.5 | A | -0.001 | -0.061 | -0.107 | 0.117 | -0.007 | 0.084 |
| 289.1 | A | 2.011 | 1.951 | 1.534 | -0.054 | 0.007 | 0.061 |
| 290.0 | A | 2.197 | 2.559 | 1.893 | 0.057 | 0.096 | 0.013 |
| 291.0 | A | 1.472 | 1.934 | 1.576 | -0.078 | 0.123 | -0.023 |
| 299.6 | A | -0.482 | -0.462 | -0.503 | -0.021 | 0.019 | 0.089 |
| 301.8 | A | 1.921 | 1.793 | 1.910 | 0.136 | 0.005 | -0.409 |
| 309.5 | A | 0.290 | 0.116 | 0.092 | 0.033 | 0.000 | 0.085 |
| 312.9 | A | -0.721 | -1.108 | -1.565 | 0.242 | -0.103 | 0.100 |
| 314.5 | A | -1.606 | -1.681 | -2.059 | 0.170 | -0.203 | 0.038 |
| 326.4 | A | 1.827 | 2.194 | 2.019 | 0.368 | 0.079 | 0.148 |
| 335.9 | A | 0.032 | -0.039 | 0.074 | -0.055 | 0.032 | -0.009 |
| 337.1 | A | 0.301 | 0.238 | 0.289 | 0.000 | 0.066 | -0.048 |
| 359.9 | A | 0.324 | -0.416 | 0.058 | -0.056 | 0.185 | -0.147 |
| 363.9 | A | -0.198 | 0.163 | -0.030 | -0.001 | -0.093 | 0.050 |
| 382.7 | A | -2.393 | -2.530 | -1.609 | 0.033 | 0.038 | -0.096 |
| 388.3 | A | 0.126 | -0.426 | -0.124 | -0.333 | 0.080 | 0.004 |
| 389.1 | A | 0.071 | -0.191 | -0.371 | 0.192 | -0.142 | 0.238 |
| 391.1 | A | 0.610 | 0.362 | 0.645 | -0.102 | 0.025 | -0.113 |
| 396.2 | A | -0.287 | -0.714 | -0.689 | -0.034 | -0.121 | 0.083 |
| 400.8 | A | 0.801 | 1.508 | 1.672 | 0.073 | 0.304 | -0.174 |
| 415.8 | A | 0.051 | 0.099 | 0.355 | -0.264 | -0.006 | 0.066 |
| 422.0 | A | -0.292 | -0.359 | -0.416 | -0.023 | -0.009 | 0.019 |
| 436.1 | A | 1.551 | 1.735 | 1.615 | 0.131 | -0.302 | 0.063 |
| 440.6 | A | 0.145 | 0.431 | -0.545 | 0.774 | -0.309 | 0.352 |
| 460.0 | A | -0.553 | -0.897 | -0.663 | 0.324 | -0.135 | 0.013 |
| 461.1 | A | -0.327 | -0.601 | -0.202 | 0.067 | -0.032 | 0.149 |
| 464.5 | A | 0.962 | 0.758 | 0.003 | 0.091 | -0.165 | 0.177 |
| 477.2 | A | 0.195 | 0.504 | -0.298 | 0.328 | -0.486 | -0.023 |
| 485.8 | A | 0.341 | 0.317 | 0.477 | 0.031 | -0.086 | -0.136 |
| 487.1 | A | 0.336 | 0.096 | 0.447 | -0.104 | 0.021 | -0.076 |
| 488.4 | A | -0.864 | -0.496 | -0.750 | -0.069 | 0.052 | 0.289 |
| 488.9 | A | 0.732 | 0.824 | 0.269 | 0.089 | -0.235 | -0.114 |
| 491.3 | A | 0.637 | 0.238 | 0.516 | 0.184 | -0.074 | -0.245 |
| 493.2 | A | 0.064 | 0.890 | 0.162 | 0.056 | -0.147 | 0.419 |
| 495.1 | A | -0.042 | -0.220 | -0.390 | 0.242 | -0.088 | -0.098 |
| 497.0 | A | 0.054 | 0.227 | 0.118 | -0.036 | 0.169 | 0.162 |
| 500.6 | A | -0.056 | -0.087 | 0.236 | -0.204 | -0.146 | -0.430 |
| 503.7 | A | -0.433 | 0.505 | 0.169 | 0.198 | 0.085 | -0.522 |
| 506.7 | A | -0.416 | 0.578 | 0.449 | 0.537 | 0.349 | -0.287 |
| 515.8 | A | 0.361 | 0.518 | -0.706 | 0.400 | -0.418 | -0.012 |
| 520.9 | A | 0.137 | -0.193 | 0.061 | 0.084 | 0.148 | 0.519 |
| 524.0 | A | -0.153 | 0.190 | -0.143 | 0.178 | -0.164 | -0.419 |
| 530.0 | A | 0.155 | -0.102 | 0.056 | -0.088 | 0.024 | 0.051 |
| 566.9 | A | 0.496 | 0.032 | 0.019 | 0.331 | -0.209 | -0.058 |
| 572.1 | A | -0.107 | 0.093 | 0.080 | -0.102 | 0.036 | -0.008 |
| 576.3 | A | 0.227 | -0.366 | -0.103 | -1.049 | 0.628 | 0.067 |
| 579.2 | A | -0.024 | -0.049 | -0.015 | 0.345 | -0.118 | -0.035 |
| 587.1 | A | 0.058 | 0.039 | 0.110 | 0.120 | -0.070 | 0.018 |
| 588.4 | A | -0.291 | -0.194 | -0.593 | -0.156 | 0.261 | -0.078 |

#### The lines of a powder

A powder sees only a tensor's mean a and its anisotropy γ, summed in squares over any partners. The activity, here for each primitive cell, is 45a² + 7γ², and the depolarisation ratio is 3γ²/(45a² + 4γ²), which is 0.75 unless the mode keeps the whole symmetry. For the strongest line, at 89 cm⁻¹ (A), a² = 0.0003 and γ² = 4.3963 Å⁴/amu, so 45a² + 7γ² = 30.79. A line's area is the activity times (ν₀ − ν)⁴ (n + 1)/ν, where ν₀ is the laser's 18,797 cm⁻¹ and n is the mode's occupation, here 1.868 at 300 K. These modes include polar ones. Light that is sent straight back makes a wave along its own path, whose field mixes those modes and moves some of their scattering to other frequencies. So the waves were found for 300 directions, and each one's scattering was shared among the modes that it is made of, with a weight of 1/(1 + (Δ/15 cm⁻¹)⁴) for its distance Δ from each. That usually lowers a polar line's activity, and mixing can raise it. The depolarisation ratios are those of the plain tensors. For this line the activity that is seen becomes 30.59. As the share of the light that is sent straight back, this line's is 40.3 × 10⁻⁹ per cm and steradian.

| cm⁻¹ | Symmetry | a² | γ² | Activity (Å⁴/amu) | Activity seen | Depolarisation | Area (strongest = 100) | Kinetic energy and motion |
| --- | --- | --- | --- | --- | --- | --- | --- | --- |
| 17.7 | A | 0.0007 | 0.0419 | 0.326 | 0.326 | 0.63 | 23.4 | Cl 50%, Br 39% |
| 21.1 | A | 0.0045 | 0.0086 | 0.262 | 0.262 | 0.11 | 13.4 | Cl 51%, Br 38% |
| 22.2 | A | 0.0005 | 0.0359 | 0.275 | 0.277 | 0.64 | 12.8 | Cl 49%, Br 43% |
| 24.5 | A | 0.0001 | 0.0371 | 0.262 | 0.265 | 0.74 | 10.1 | Cl 65%, Br 25% |
| 25.3 | A | 0.0002 | 0.0123 | 0.0931 | 0.0848 | 0.65 | 3.0 | Cl 57%, Br 30% |
| 26.2 | A | 0.0004 | 0.0115 | 0.0965 | 0.0974 | 0.56 | 3.2 | Cl 60%, Br 24% |
| 27.7 | A | 0.0001 | 0.0663 | 0.470 | 0.471 | 0.73 | 14.1 | Cl 45%, Br 40% |
| 28.9 | A | 0.0004 | 0.0074 | 0.0692 | 0.0751 | 0.47 | 2.1 | Cl 53%, Br 31% |
| 29.3 | A | 0.0026 | 0.0584 | 0.524 | 0.515 | 0.50 | 13.9 | Cl 54%, Br 32% |
| 30.4 | A | 0 | 0.101 | 0.705 | 0.711 | 0.75 | 17.8 | Cl 51%, Br 37% |
| 31.7 | A | 0.0001 | 0.0582 | 0.411 | 0.404 | 0.74 | 9.3 | Cl 61%, Br 25% |
| 33.7 | A | 0 | 0.0541 | 0.379 | 0.376 | 0.75 | 7.7 | Cl 57%, Br 33% |
| 34.6 | A | 0.0003 | 0.0393 | 0.287 | 0.295 | 0.70 | 5.8 | Br 48%, Cl 40% |
| 35.3 | A | 0.0016 | 0.0302 | 0.283 | 0.275 | 0.47 | 5.2 | Cl 62%, Br 24% |
| 36.4 | A | 0.0003 | 0.0341 | 0.251 | 0.251 | 0.69 | 4.4 | Cl 81% |
| 37.9 | A | 0.0012 | 0.0209 | 0.199 | 0.198 | 0.46 | 3.2 | Cl 63%, Br 24% |
| 38.9 | A | 0.0037 | 0.0915 | 0.806 | 0.821 | 0.52 | 12.8 | Cl 55%, Br 29% |
| 39.2 | A | 0.0088 | 0.0601 | 0.817 | 0.810 | 0.28 | 12.4 | Cl 55%, Br 31% |
| 40.1 | A | 0.0020 | 0.0433 | 0.391 | 0.392 | 0.50 | 5.7 | Cl 56%, Br 30% |
| 40.4 | A | 0.0009 | 0.0608 | 0.465 | 0.470 | 0.65 | 6.8 | Cl 57%, Br 34% |
| 41.3 | A | 0.0002 | 0.0251 | 0.183 | 0.181 | 0.70 | 2.5 | Cl 66%, Br 20% |
| 43.0 | A | 0.0001 | 0.0096 | 0.0709 | 0.0709 | 0.69 | 0.9 | Cl 59%, Br 24% |
| 43.8 | A | 0.0028 | 0.140 | 1.11 | 1.10 | 0.61 | 13.6 | Cl 59%, Br 34% |
| 44.6 | A | 0 | 0.127 | 0.892 | 0.890 | 0.75 | 10.7 | Cl 61%, Br 26% |
| 45.1 | A | 0.0014 | 0.118 | 0.891 | 0.890 | 0.66 | 10.4 | Cl 67%, Br 25% |
| 46.2 | A | 0.0023 | 0.123 | 0.962 | 0.961 | 0.62 | 10.8 | Cl 51%, Br 42% |
| 46.8 | A | 0.0002 | 0.0569 | 0.408 | 0.407 | 0.72 | 4.5 | Cl 60%, Br 29% |
| 47.5 | A | 0.0006 | 0.0685 | 0.507 | 0.508 | 0.68 | 5.4 | Br 46%, Cl 44% |
| 48.8 | A | 0.0009 | 0.0606 | 0.465 | 0.467 | 0.64 | 4.7 | Cl 67%, Br 21% |
| 49.1 | A | 0 | 0.0518 | 0.364 | 0.354 | 0.75 | 3.5 | Cl 50%, Br 42% |
| 49.9 | A | 0.0002 | 0.0352 | 0.256 | 0.257 | 0.70 | 2.5 | Cl 52%, Br 36% |
| 50.3 | A | 0.0046 | 0.0194 | 0.345 | 0.343 | 0.20 | 3.3 | Cl 51%, Br 40% |
| 51.1 | A | 0 | 0.0590 | 0.413 | 0.416 | 0.75 | 3.8 | Cl 61%, Br 29% |
| 52.1 | A | 0.0027 | 0.0518 | 0.482 | 0.484 | 0.48 | 4.3 | Cl 70%, Br 18% |
| 52.4 | A | 0.0003 | 0.125 | 0.886 | 0.902 | 0.73 | 7.9 | Cl 59%, Br 32% |
| 53.6 | A | 0.0003 | 0.0992 | 0.705 | 0.695 | 0.73 | 5.9 | Cl 67%, Br 20% |
| 55.0 | A | 0 | 0.123 | 0.862 | 0.862 | 0.75 | 7.0 | Cl 65%, Br 24% |
| 55.9 | A | 0 | 0.0571 | 0.400 | 0.398 | 0.75 | 3.1 | Cl 74%, Br 16% |
| 56.6 | A | 0.0046 | 0.100 | 0.908 | 0.923 | 0.50 | 7.0 | Cl 65%, Br 20% |
| 58.0 | A | 0.0004 | 0.130 | 0.926 | 0.952 | 0.72 | 6.9 | Cl 61%, Br 23% |
| 58.3 | A | 0.0056 | 0.146 | 1.28 | 1.28 | 0.52 | 9.2 | Cl 62%, Br 28% |
| 59.9 | A | 0.0001 | 0.139 | 0.977 | 0.982 | 0.75 | 6.7 | Cl 81% |
| 60.5 | A | 0.0002 | 0.0765 | 0.543 | 0.525 | 0.73 | 3.5 | Cl 57%, Br 29% |
| 61.3 | A | 0.0133 | 0.207 | 2.05 | 2.03 | 0.44 | 13.3 | Cl 63%, Br 26% |
| 62.9 | A | 0.0018 | 0.172 | 1.29 | 1.28 | 0.67 | 8.0 | Cl 77% |
| 63.8 | A | 0.0007 | 0.124 | 0.898 | 0.896 | 0.70 | 5.5 | Cl 76% |
| 64.7 | A | 0.0003 | 0.0172 | 0.133 | 0.130 | 0.63 | 0.8 | Cl 72%, Br 16% |
| 65.4 | A | 0.0003 | 0.0409 | 0.300 | 0.309 | 0.69 | 1.8 | Cl 82% |
| 66.5 | A | 0.0007 | 0.0653 | 0.487 | 0.497 | 0.67 | 2.8 | Cl 74% |
| 67.6 | A | 0.0011 | 0.107 | 0.801 | 0.804 | 0.67 | 4.4 | Cl 79% |
| 69.1 | A | 0.0023 | 0.104 | 0.835 | 0.828 | 0.60 | 4.4 | Cl 81% |
| 73.9 | A | 0.0033 | 0.0471 | 0.478 | 0.464 | 0.42 | 2.1 | Cl 90% |
| 76.1 | A | 0.0043 | 0.0913 | 0.832 | 0.825 | 0.49 | 3.6 | Cl 88% |
| 78.5 | A | 0.0059 | 0.235 | 1.91 | 1.89 | 0.58 | 7.9 | Cl 82% |
| 79.5 | A | 0 | 0.0723 | 0.506 | 0.518 | 0.75 | 2.1 | Cl 86% |
| 81.7 | A | 0.0004 | 0.163 | 1.16 | 1.20 | 0.73 | 4.6 | Cl 86% |
| 84.2 | A | 0.0004 | 0.172 | 1.23 | 1.25 | 0.73 | 4.6 | Cl 81% |
| 85.8 | A | 0 | 0.273 | 1.91 | 1.95 | 0.75 | 6.9 | Cl 51%, Br 40% |
| 87.0 | A | 0.0015 | 0.327 | 2.35 | 2.35 | 0.71 | 8.1 | Cl 73%, Br 20% |
| 89.0 | A | 0.0012 | 0.381 | 2.72 | 2.91 | 0.73 | 9.6 | Cl 65%, Br 24% |
| 89.4 | A | 0.0003 | 4.40 | 30.8 | 30.6 | 0.75 | 100.0 | Br 65%, Cl 24% |
| 90.8 | A | 0.0101 | 0.264 | 2.30 | 2.29 | 0.52 | 7.3 | Br 47%, Cl 44% |
| 95.3 | A | 0.0038 | 0.850 | 6.12 | 6.18 | 0.71 | 18.0 | Cl 73%, Na 17% |
| 95.5 | A | 0.0058 | 0.195 | 1.63 | 1.56 | 0.56 | 4.5 | Cl 84% |
| 97.6 | A | 0.0034 | 2.29 | 16.2 | 16.4 | 0.74 | 45.6 | Cl 73%, Br 15% |
| 99.0 | A | 0 | 1.48 | 10.4 | 10.3 | 0.75 | 27.9 | Cl 75%, Br 15% |
| 101.1 | A | 0.0006 | 1.48 | 10.4 | 10.7 | 0.75 | 28.0 | Cl 75%, Br 16% |
| 101.4 | A | 0.0050 | 2.62 | 18.6 | 18.3 | 0.73 | 47.7 | Cl 78%, Br 15% |
| 102.7 | A | 0.0017 | 2.60 | 18.3 | 18.8 | 0.74 | 47.8 | Cl 80% |
| 103.3 | A | 0.0119 | 1.15 | 8.56 | 8.05 | 0.67 | 20.3 | Cl 79% |
| 103.9 | A | 0.0001 | 2.49 | 17.4 | 17.2 | 0.75 | 42.9 | Cl 74% |
| 105.7 | A | 0.0105 | 2.44 | 17.5 | 17.6 | 0.72 | 42.4 | Cl 79% |
| 106.6 | A | 0.0040 | 0.611 | 4.46 | 4.46 | 0.70 | 10.6 | Cl 79% |
| 107.7 | A | 0.0024 | 1.04 | 7.39 | 7.41 | 0.73 | 17.3 | Cl 82% |
| 109.5 | A | 0.0106 | 0.510 | 4.05 | 4.09 | 0.61 | 9.3 | Cl 72%, Br 17% |
| 110.5 | A | 0.0016 | 0.346 | 2.49 | 2.42 | 0.71 | 5.4 | Cl 70%, Br 17% |
| 110.9 | A | 0.0005 | 1.29 | 9.02 | 8.96 | 0.75 | 19.9 | Cl 61%, Br 22% |
| 111.8 | A | 0 | 0.254 | 1.78 | 2.17 | 0.75 | 4.7 | Cl 69%, Br 19% |
| 112.2 | A | 0.0015 | 5.36 | 37.6 | 38.0 | 0.75 | 82.6 | Cl 63%, Br 22% |
| 113.2 | A | 0.0020 | 0.742 | 5.28 | 5.87 | 0.73 | 12.6 | Cl 70%, Br 21% |
| 113.6 | A | 0.0002 | 3.29 | 23.1 | 21.5 | 0.75 | 45.7 | Cl 69%, Br 21% |
| 114.9 | A | 0 | 1.35 | 9.47 | 9.33 | 0.75 | 19.4 | Cl 62%, Br 19%, Ti 17% |
| 115.6 | A | 0.0009 | 1.76 | 12.4 | 12.7 | 0.75 | 26.1 | Cl 63%, Br 20%, Ti 16% |
| 117.9 | A | 0.0004 | 1.28 | 8.97 | 9.00 | 0.75 | 17.9 | Cl 85% |
| 118.4 | A | 0.0039 | 2.85 | 20.1 | 21.0 | 0.74 | 41.4 | Cl 87% |
| 118.8 | A | 0.0003 | 0.713 | 5.01 | 6.06 | 0.75 | 11.9 | Cl 82% |
| 120.2 | A | 0.0660 | 1.60 | 14.2 | 13.9 | 0.51 | 26.6 | Cl 72%, Br 19% |
| 120.8 | A | 0.0206 | 2.01 | 15.0 | 13.6 | 0.67 | 25.8 | Cl 84% |
| 122.6 | A | 0.0220 | 1.43 | 11.0 | 10.7 | 0.64 | 19.8 | Cl 81% |
| 123.5 | A | 0.0027 | 2.07 | 14.6 | 14.8 | 0.74 | 27.1 | Cl 72%, Br 19% |
| 124.5 | A | 0.0257 | 1.31 | 10.3 | 10.1 | 0.61 | 18.2 | Cl 85% |
| 125.5 | A | 0.0295 | 3.02 | 22.5 | 22.7 | 0.68 | 40.4 | Cl 82% |
| 126.0 | A | 0.0182 | 4.84 | 34.7 | 34.8 | 0.72 | 61.6 | Cl 77% |
| 127.6 | A | 0.0022 | 2.35 | 16.6 | 17.1 | 0.74 | 29.6 | Cl 81%, Ti 16% |
| 128.3 | A | 0.0040 | 2.94 | 20.8 | 20.1 | 0.74 | 34.5 | Cl 80% |
| 129.4 | A | 0.0178 | 2.35 | 17.3 | 18.9 | 0.69 | 31.9 | Cl 80% |
| 130.8 | A | 0.0090 | 1.64 | 11.9 | 11.1 | 0.71 | 18.5 | Cl 77% |
| 132.3 | A | 0.0002 | 1.51 | 10.6 | 10.4 | 0.75 | 16.8 | Cl 81%, Ti 17% |
| 133.6 | A | 0.0088 | 0.180 | 1.65 | 2.03 | 0.48 | 3.2 | Cl 69%, Na 17% |
| 134.7 | A | 0 | 0.893 | 6.26 | 5.33 | 0.75 | 8.4 | Cl 79%, Ti 18% |
| 136.4 | A | 0.0017 | 1.70 | 11.9 | 12.9 | 0.74 | 19.9 | Cl 77% |
| 137.0 | A | 0.0004 | 3.86 | 27.0 | 26.2 | 0.75 | 40.1 | Cl 82%, Ti 16% |
| 139.7 | A | 0.0063 | 0.0165 | 0.400 | 0.417 | 0.14 | 0.6 | Cl 69%, Na 19% |
| 141.9 | A | 0.0010 | 0.113 | 0.836 | 0.837 | 0.68 | 1.2 | Cl 71%, Na 18% |
| 147.5 | A | 0.0009 | 0.404 | 2.86 | 2.60 | 0.73 | 3.5 | Cl 80% |
| 151.0 | A | 0.0014 | 0.380 | 2.72 | 3.13 | 0.72 | 4.1 | Cl 73%, Na 19% |
| 151.6 | A | 0.0023 | 0.163 | 1.25 | 1.16 | 0.65 | 1.5 | Cl 78%, Al 17% |
| 157.6 | A | 0.0039 | 0.0276 | 0.369 | 0.371 | 0.29 | 0.4 | Cl 63%, Na 27% |
| 163.7 | A | 0.0033 | 2.12 | 15.0 | 14.8 | 0.74 | 16.6 | Cl 80% |
| 165.1 | A | 0.0039 | 0.458 | 3.38 | 2.86 | 0.68 | 3.2 | Cl 74%, Al 18% |
| 165.7 | A | 0 | 0.149 | 1.04 | 1.48 | 0.75 | 1.6 | Cl 76%, Al 16% |
| 170.6 | A | 0.0051 | 1.09 | 7.88 | 6.87 | 0.71 | 7.2 | Cl 70%, Al 19% |
| 171.2 | A | 0.0008 | 0.0471 | 0.368 | 0.948 | 0.62 | 1.0 | Cl 74%, Al 18% |
| 174.6 | A | 0.0001 | 0.698 | 4.89 | 5.16 | 0.75 | 5.2 | Cl 79% |
| 176.4 | A | 0.0004 | 0.151 | 1.07 | 1.33 | 0.73 | 1.3 | Cl 80%, Al 15% |
| 181.5 | A | 0.0005 | 0.0458 | 0.342 | 0.375 | 0.67 | 0.4 | Cl 63%, Na 26% |
| 185.8 | A | 0.0001 | 0.855 | 5.99 | 5.58 | 0.75 | 5.1 | Cl 63%, Na 24% |
| 188.4 | A | 0.0118 | 0.192 | 1.88 | 1.41 | 0.44 | 1.3 | Cl 58%, Na 27% |
| 190.2 | A | 0.0170 | 0.175 | 1.99 | 2.00 | 0.36 | 1.8 | Cl 61%, Na 24% |
| 190.9 | A | 0.0041 | 0.0672 | 0.655 | 1.15 | 0.45 | 1.0 | Cl 68%, Na 19% |
| 196.9 | A | 0.0006 | 0.0083 | 0.0848 | 0.0830 | 0.42 | 0.1 | Cl 74%, Al 17% |
| 199.7 | A | 0.0085 | 0.130 | 1.29 | 1.10 | 0.43 | 0.9 | Cl 61%, Na 23%, Al 16% |
| 203.5 | A | 0.0032 | 0.0708 | 0.638 | 0.746 | 0.50 | 0.6 | Cl 48%, Na 42% |
| 289.1 | A | 3.36 | 0.223 | 153 | 161 | 0.00 | 72.7 | Br 48%, Cl 35%, Ti 17% |
| 290.0 | A | 4.91 | 0.371 | 224 | 218 | 0.01 | 97.7 | Br 48%, Cl 34%, Ti 17% |
| 291.0 | A | 2.76 | 0.241 | 126 | 121 | 0.01 | 53.9 | Br 48%, Cl 35%, Ti 17% |
| 299.6 | A | 0.232 | 0.0277 | 10.7 | 10.3 | 0.01 | 4.4 | Cl 76%, Al 23% |
| 301.8 | A | 3.51 | 0.573 | 162 | 162 | 0.01 | 68.4 | Cl 78%, Al 22% |
| 309.5 | A | 0.0275 | 0.0600 | 1.66 | 3.83 | 0.12 | 1.6 | Cl 73%, Al 26%; stretches Al–Cl |
| 312.9 | A | 1.28 | 0.773 | 63.0 | 91.7 | 0.04 | 36.6 | Cl 59% |
| 314.5 | A | 3.18 | 0.391 | 146 | 119 | 0.01 | 47.4 | Cl 53%, Br 19%, Ti 17% |
| 326.4 | A | 4.05 | 0.592 | 187 | 186 | 0.01 | 69.9 | Cl 50%, Br 30%, Ti 19% |
| 335.9 | A | 0.0005 | 0.0220 | 0.176 | 0.636 | 0.60 | 0.2 | Cl 89%; stretches Al–Cl |
| 337.1 | A | 0.0761 | 0.0233 | 3.59 | 2.73 | 0.02 | 1.0 | Cl 89%; stretches Al–Cl |
| 359.9 | A | 0.0001 | 0.598 | 4.19 | 3.33 | 0.75 | 1.1 | Cl 59%, Al 40%; stretches Al–Cl |
| 363.9 | A | 0.0005 | 0.131 | 0.942 | 1.84 | 0.72 | 0.6 | Cl 62%, Al 37%; stretches Al–Cl |
| 382.7 | A | 4.74 | 0.776 | 219 | 219 | 0.01 | 65.2 | Cl 100%; stretches Ti–Cl |
| 388.3 | A | 0.0200 | 0.581 | 4.97 | 4.32 | 0.54 | 1.3 | Ti 69%, Br 24% |
| 389.1 | A | 0.0269 | 0.490 | 4.64 | 5.05 | 0.46 | 1.5 | Ti 71%, Br 25% |
| 391.1 | A | 0.291 | 0.143 | 14.1 | 11.1 | 0.03 | 3.2 | Ti 65%, Br 23% |
| 396.2 | A | 0.318 | 0.240 | 16.0 | 13.7 | 0.05 | 3.9 | Cl 65%, Al 33%; stretches Al–Cl |
| 400.8 | A | 1.76 | 1.03 | 86.4 | 87.1 | 0.04 | 24.3 | Cl 53%, Al 32%; stretches Al–Cl |
| 415.8 | A | 0.0284 | 0.303 | 3.39 | 3.53 | 0.37 | 0.9 | Al 51%, Cl 47%; stretches Al–Cl |
| 422.0 | A | 0.126 | 0.0146 | 5.79 | 5.62 | 0.01 | 1.5 | Al 54%, Cl 44%; stretches Al–Cl |
| 436.1 | A | 2.67 | 0.363 | 123 | 119 | 0.01 | 29.4 | Cl 52%, Ti 42%; stretches Ti–Cl |
| 440.6 | A | 0.0001 | 3.21 | 22.5 | 26.0 | 0.75 | 6.3 | Ti 49%, Cl 44%; stretches Ti–Cl |
| 460.0 | A | 0.497 | 0.462 | 25.6 | 23.1 | 0.06 | 5.3 | Ti 50%, Cl 47%; stretches Ti–Cl |
| 461.1 | A | 0.142 | 0.208 | 7.84 | 16.9 | 0.09 | 3.9 | Ti 50%, Cl 48%; stretches Ti–Cl |
| 464.5 | A | 0.330 | 0.967 | 21.6 | 16.1 | 0.16 | 3.6 | Ti 50%, Cl 47%; stretches Ti–Cl |
| 477.2 | A | 0.0179 | 1.52 | 11.5 | 13.7 | 0.66 | 3.0 | Ti 50%, Cl 47%; stretches Ti–Cl |
| 485.8 | A | 0.143 | 0.103 | 7.16 | 7.12 | 0.05 | 1.5 | Al 56%, Cl 40%; stretches Al–Cl |
| 487.1 | A | 0.0858 | 0.147 | 4.89 | 8.68 | 0.10 | 1.8 | Ti 51%, Cl 46%; stretches Ti–Cl |
| 488.4 | A | 0.495 | 0.379 | 24.9 | 18.2 | 0.05 | 3.8 | Cl 44%, Ti 33%, Al 23%; stretches Ti–Cl |
| 488.9 | A | 0.370 | 0.495 | 20.1 | 16.5 | 0.08 | 3.5 | Cl 45%, Ti 41%; stretches Ti–Cl |
| 491.3 | A | 0.215 | 0.423 | 12.6 | 17.8 | 0.11 | 3.7 | Cl 44%, Ti 39%, Al 17%; stretches Ti–Cl |
| 493.2 | A | 0.139 | 1.21 | 14.7 | 9.26 | 0.33 | 1.9 | Ti 48%, Cl 45%; stretches Ti–Cl |
| 495.1 | A | 0.0474 | 0.319 | 4.36 | 5.76 | 0.28 | 1.2 | Ti 52%, Cl 46%; stretches Ti–Cl |
| 497.0 | A | 0.0177 | 0.191 | 2.13 | 5.32 | 0.37 | 1.1 | Ti 53%, Cl 46%; stretches Ti–Cl |
| 500.6 | A | 0.0009 | 0.838 | 5.91 | 8.09 | 0.74 | 1.7 | Ti 51%, Cl 46%; stretches Ti–Cl |
| 503.7 | A | 0.0064 | 1.64 | 11.7 | 9.75 | 0.72 | 2.0 | Ti 51%, Cl 46%; stretches Ti–Cl |
| 506.7 | A | 0.0413 | 2.35 | 18.3 | 17.0 | 0.63 | 3.4 | Ti 51%, Cl 46%; stretches Ti–Cl |
| 515.8 | A | 0.0033 | 2.34 | 16.5 | 12.1 | 0.74 | 2.4 | Al 64%, Cl 34%; stretches Al–Cl |
| 520.9 | A | 0 | 0.985 | 6.90 | 5.83 | 0.75 | 1.1 | Al 62%, Cl 35%; stretches Al–Cl |
| 524.0 | A | 0.0013 | 0.815 | 5.76 | 7.99 | 0.74 | 1.5 | Al 62%, Cl 35%; stretches Al–Cl |
| 530.0 | A | 0.0013 | 0.0832 | 0.641 | 1.67 | 0.64 | 0.3 | Al 60%, Cl 35%; stretches Al–Cl |
| 566.9 | A | 0.0333 | 0.691 | 6.33 | 4.82 | 0.49 | 0.8 | Al 66%, Cl 34%; stretches Al–Cl |
| 572.1 | A | 0.0005 | 0.0728 | 0.531 | 0.578 | 0.70 | 0.1 | Al 66%, Cl 33%; stretches Al–Cl |
| 576.3 | A | 0.0065 | 4.76 | 33.6 | 28.4 | 0.74 | 4.8 | Al 67%, Cl 33%; stretches Al–Cl |
| 579.2 | A | 0.0009 | 0.403 | 2.86 | 7.63 | 0.73 | 1.3 | Al 67%, Cl 32%; stretches Al–Cl |
| 587.1 | A | 0.0048 | 0.0630 | 0.655 | 0.629 | 0.40 | 0.1 | Al 68%, Cl 32%; stretches Al–Cl |
| 588.4 | A | 0.129 | 0.425 | 8.78 | 8.48 | 0.17 | 1.4 | Al 68%, Cl 32%; stretches Al–Cl |

The Raman tensors are static ones, which hold for a laser well below the crystal's electronic transitions. On its k-mesh, r²SCAN+rVV10 gives 2.99 eV for both the gap and the smallest direct gap. The r²SCAN run for the field gives a gap of 2.98 eV on its own mesh. The laser's 2.33 eV is 0.65 eV below the smallest calculated gap, where the approach to resonance can already strengthen some lines more than others.

These gaps are only a guide to where absorption starts, since semilocal functionals tend to make gaps too small, a k-mesh can miss the band edges, and excitons are left out. The modes' frequencies and symmetries don't depend on the laser, but the strengths are those of scattering far from resonance, and a spectrum measured with this laser may have different ones.

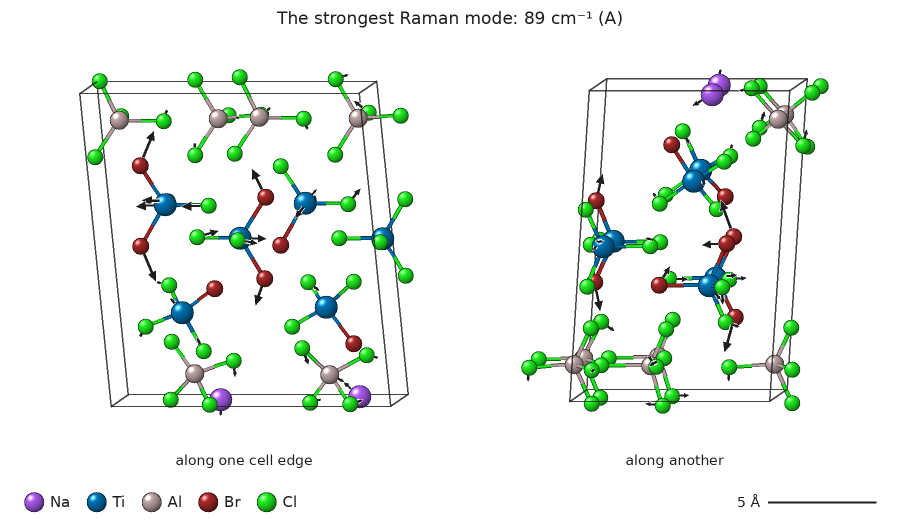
The strongest Raman mode of ordering F1-1070 (P1), at 89 cm⁻¹ (A). Its kinetic energy and motion: Br 65%, Cl 24%. The arrows give the atoms' displacements, much enlarged and seen along two edges of the cell. Those under 15% of the largest are left out.

With each line a Lorentzian of 6 cm⁻¹, an assumed width, the spectrum's peaks are as follows, in % of the tallest.

| cm⁻¹ | Height |
| --- | --- |
| 30 | 28.3 |
| 40 | 28.5 |
| 45 | 30.1 |
| 58 | 23.9 |
| 90 | 61.2 |
| 103 | 98.8 |
| 113 | 100.0 |
| 119 | 85.8 |
| 126 | 97.5 |
| 164 | 11.0 |
| 170 | 7.3 |
| 186 | 4.2 |
| 199 | 1.6 |
| 290 | 84.0 |
| 302 | 35.3 |
| 314 | 35.1 |
| 326 | 29.8 |
| 360 | 1.7 |
| 364 | 1.7 |
| 383 | 26.1 |
| 401 | 11.0 |
| 416 | 1.6 |
| 422 | 1.8 |
| 436 | 12.4 |
| 461 | 4.4 |
| 477 | 2.0 |
| 489 | 5.3 |
| 506 | 2.4 |
| 516 | 1.5 |
| 521 | 1.3 |
| 568 | 0.7 |
| 576 | 2.3 |
| 588 | 0.8 |

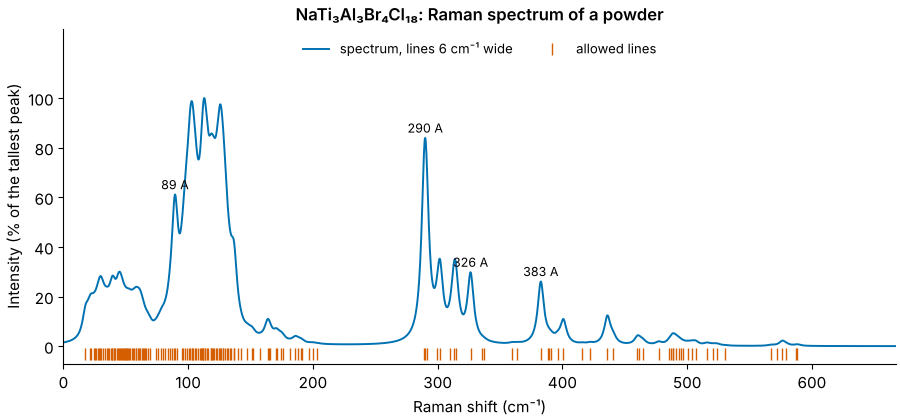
The Stokes Raman spectrum of a powder of ordering F1-1070 (P1), for a laser at 532 nm and 300 K, with resonance left out, with an assumed width of 6 cm⁻¹. The ticks mark every real line that symmetry allows.

#### Error bars

The program's bound of 0.434 Å² is 3% of the largest slope, 13.3 Å². An area goes as a slope's square, so the strongest lines' areas are within about 7%, and weak lines' less well.

The error bars are numerical, and rounded up. They leave out the functional's own error, which is usually the larger, and all effects of temperature.

### Ordering F1-533 (P1)

#### The Raman tensors

A vibration scatters light if it changes the polarisability. The modes are from r²SCAN+rVV10. Third-order perturbation theory in r²SCAN, in our DFT code, gives how a shift of each atom changes the cell's polarisability. It bounds its own error by the change between its k-meshes and by a sum rule.

It returned these slopes of the polarisability in Å², for a shift of each atom along each axis, and 0.507 Å² as the bound on any one's error. They were then made to sum to zero over the atoms, and averaged over the symmetry.

| Atom | Shift | xx | yy | zz | yz | xz | xy |
| --- | --- | --- | --- | --- | --- | --- | --- |
| Na1 | x | -0.3772 | -0.2954 | -0.1391 | -0.0999 | 0.1461 | 0.1086 |
| Na1 | y | -0.0057 | 0.1670 | 0.0057 | -0.0748 | 0.0701 | -0.1113 |
| Na1 | z | 0.3318 | 0.3247 | -0.0566 | 0.0801 | -0.3090 | 0.2456 |
| Na2 | x | -0.3425 | -0.3172 | -0.1844 | -0.1086 | 0.1271 | 0.1121 |
| Na2 | y | -0.0188 | 0.1432 | -0.0661 | -0.0769 | 0.0590 | -0.0960 |
| Na2 | z | 0.2651 | 0.3550 | 0.0226 | 0.0897 | -0.2843 | 0.2182 |
| Al1 | x | -0.9797 | 0.8269 | 0.2394 | 1.4998 | 0.0766 | -0.6793 |
| Al1 | y | 0.6350 | -0.4905 | 1.1251 | -0.6726 | 1.1652 | 0.3356 |
| Al1 | z | -0.9565 | -0.6923 | 0.5082 | 0.3746 | -0.2101 | 0.8046 |
| Al2 | x | 0.6334 | 0.3974 | -0.1037 | -0.6069 | 0.2496 | -0.3940 |
| Al2 | y | 0.0561 | -0.0381 | 0.8887 | -0.1480 | -0.3089 | -0.3590 |
| Al2 | z | 0.6399 | 1.0229 | 0.3929 | 1.2464 | -0.7917 | 0.0406 |
| Al3 | x | -0.2705 | -0.4957 | -0.9128 | 0.1044 | -0.2155 | 0.2252 |
| Al3 | y | -0.2191 | -0.6551 | 0.0854 | 0.0771 | -0.1896 | -0.3622 |
| Al3 | z | 0.9557 | 0.2065 | -0.4674 | 1.4081 | -0.8045 | 0.1199 |
| Al4 | x | -0.6615 | 0.7607 | 0.2238 | 1.5112 | -0.0158 | -0.6290 |
| Al4 | y | 0.3623 | -0.3646 | 1.0291 | -0.6755 | 1.0179 | 0.3800 |
| Al4 | z | -0.7879 | -0.7477 | 0.4047 | 0.5098 | -0.1166 | 0.7147 |
| Al5 | x | 0.6679 | 0.4625 | -0.0890 | -0.7476 | 0.2588 | -0.3916 |
| Al5 | y | 0.0443 | -0.0179 | 0.8844 | 0.0061 | -0.4085 | -0.4132 |
| Al5 | z | 0.5200 | 0.8872 | 0.6133 | 1.3416 | -0.9381 | 0.0291 |
| Al6 | x | -0.2501 | -0.4134 | -0.9332 | 0.1236 | -0.2616 | 0.2617 |
| Al6 | y | -0.0905 | -0.5989 | 0.0159 | 0.0546 | -0.1256 | -0.2622 |
| Al6 | z | 1.0005 | 0.3932 | -0.4522 | 1.3511 | -0.8787 | 0.1541 |
| Ti1 | x | 1.5150 | 1.8731 | 0.9891 | 0.2005 | 0.1718 | 0.0759 |
| Ti1 | y | 1.1063 | 0.8617 | 0.3152 | -0.2861 | 0.1538 | -0.3429 |
| Ti1 | z | -1.5070 | -1.3366 | -1.1301 | -0.3030 | 0.2182 | -0.6609 |
| Ti2 | x | 2.4634 | -0.5705 | 0.3036 | -0.5344 | -0.5620 | 0.7325 |
| Ti2 | y | 0.1145 | 1.0952 | 0.3287 | -0.4497 | -0.1694 | -0.1068 |
| Ti2 | z | -0.3828 | -0.4669 | -2.6091 | 0.6117 | -0.0374 | 1.4785 |
| Ti3 | x | 2.5528 | -0.3811 | 0.5341 | -1.4813 | -0.2303 | 1.4324 |
| Ti3 | y | 1.1314 | 0.6424 | -0.0699 | -0.4266 | -0.7649 | 0.7092 |
| Ti3 | z | -1.1499 | -0.6967 | 0.8183 | -1.1531 | 1.6764 | -1.2335 |
| Ti4 | x | 0.4326 | 1.5892 | 0.8713 | 0.0501 | 0.3290 | 0.0331 |
| Ti4 | y | 2.1901 | 1.7043 | 0.7106 | 0.0748 | -0.1998 | -0.2508 |
| Ti4 | z | -0.1530 | 0.3063 | -0.0974 | -0.1129 | 0.1623 | -0.5195 |
| Ti5 | x | 2.1122 | -0.4505 | 0.6488 | -0.6516 | -0.4579 | 0.7059 |
| Ti5 | y | 0.6853 | 1.3047 | 0.4648 | -0.3642 | -0.3126 | -0.1850 |
| Ti5 | z | -0.4738 | -0.4759 | -2.6736 | 0.4564 | 0.1758 | 1.5990 |
| Ti6 | x | 1.3776 | -1.0629 | 0.0655 | -1.4847 | 0.1807 | 1.0825 |
| Ti6 | y | 0.4586 | 0.1609 | -0.6770 | 0.1609 | -0.6015 | 0.1932 |
| Ti6 | z | -0.8076 | -0.2229 | 2.1490 | -1.5999 | 1.2905 | -1.1916 |
| Cl1 | x | -5.4808 | -2.6102 | -2.4003 | 0.4050 | -0.3215 | 0.6648 |
| Cl1 | y | 1.3193 | 1.7891 | 0.7745 | -0.6648 | 0.1811 | -1.5423 |
| Cl1 | z | -0.5390 | -0.4932 | -0.5803 | 0.0695 | -1.5249 | -0.0326 |
| Cl2 | x | -3.4126 | -2.1573 | -1.4712 | -1.4212 | -3.3627 | 2.4834 |
| Cl2 | y | 2.5147 | 8.3036 | 1.2644 | -2.7999 | -1.1826 | -1.0238 |
| Cl2 | z | -3.8428 | -3.8592 | -8.2360 | 1.4497 | -1.4841 | -0.6747 |
| Cl3 | x | 1.9363 | 1.5042 | 0.9813 | 0.1946 | -1.0316 | -0.6709 |
| Cl3 | y | -1.5347 | -3.1646 | -1.3717 | -1.5903 | 0.4270 | 1.0532 |
| Cl3 | z | -2.0458 | -2.4649 | -4.2508 | -1.2870 | 0.8710 | 0.2385 |
| Cl4 | x | 4.6704 | 2.8414 | -0.2958 | -0.4998 | -2.6669 | -0.8300 |
| Cl4 | y | -1.8949 | -6.8322 | -0.6450 | -3.5072 | -0.8976 | 1.4350 |
| Cl4 | z | -3.6200 | -4.4124 | -7.5984 | -0.3360 | -0.3290 | -1.4158 |
| Cl5 | x | 0.1155 | -0.2869 | 0.5509 | -0.1148 | -0.1538 | 1.0483 |
| Cl5 | y | 2.0830 | 5.6271 | 2.3334 | -0.1917 | -0.0932 | 0.0548 |
| Cl5 | z | -0.4661 | -0.5679 | -0.0748 | 1.2964 | 0.9042 | -0.1984 |
| Cl6 | x | 4.0439 | 1.4150 | 1.8717 | -0.3610 | 0.5638 | -0.2286 |
| Cl6 | y | -0.2295 | -0.3187 | -1.1384 | 0.2270 | -0.1422 | 1.1545 |
| Cl6 | z | 0.9468 | 0.5562 | 2.1787 | -1.1349 | 1.1050 | 0.0094 |
| Cl7 | x | -4.8501 | -0.8135 | -1.7713 | 0.6116 | -3.1404 | 0.6750 |
| Cl7 | y | 0.7653 | 4.2031 | 1.7129 | -3.2717 | 0.0790 | -0.5381 |
| Cl7 | z | -3.2551 | -2.6199 | -9.6051 | 1.2400 | -0.3596 | 0.1981 |
| Cl8 | x | 1.0103 | 0.5528 | 0.9477 | -0.1531 | 0.6179 | -0.2891 |
| Cl8 | y | -0.6690 | -1.9436 | -0.9481 | 2.2611 | -0.2593 | 0.4809 |
| Cl8 | z | 1.1470 | 2.5908 | 5.7558 | -0.8809 | 1.0950 | -0.3131 |
| Cl9 | x | 5.3550 | 1.3813 | 1.5773 | 0.4543 | 2.5406 | 2.6314 |
| Cl9 | y | 2.7496 | 9.1221 | 4.0713 | 2.2231 | -0.8076 | 0.9503 |
| Cl9 | z | 3.5093 | 2.1099 | 7.1243 | 2.5483 | 0.1103 | -0.1026 |
| Cl10 | x | -2.2365 | -0.6839 | -2.4462 | -0.1227 | -0.8166 | -1.1366 |
| Cl10 | y | -1.8069 | -3.3056 | -2.6712 | -1.2381 | 0.0666 | -0.3532 |
| Cl10 | z | -1.3635 | -1.6123 | -5.3429 | -0.7236 | -1.7288 | -0.0728 |
| Cl11 | x | 8.7464 | 3.1499 | 4.4542 | -0.1829 | -1.3972 | -1.7184 |
| Cl11 | y | -1.9357 | -8.3117 | -3.4337 | -0.8344 | 0.1730 | 2.8307 |
| Cl11 | z | -1.2296 | -0.8736 | -4.6286 | -1.7282 | 3.2859 | 0.2842 |
| Cl12 | x | 8.0046 | 5.0625 | 3.2490 | 0.2743 | -0.9412 | -0.6041 |
| Cl12 | y | -0.0979 | 0.3034 | 0.3738 | -0.2438 | -0.1962 | 5.6673 |
| Cl12 | z | 0.0605 | 0.1183 | -0.0410 | 0.7630 | 3.9975 | -0.1976 |
| Cl13 | x | 3.6816 | 0.7932 | 2.2807 | -0.6434 | 2.5658 | -0.7597 |
| Cl13 | y | -2.8183 | -2.7707 | -2.1506 | 1.3750 | -0.3213 | 0.4549 |
| Cl13 | z | 4.1942 | 1.2989 | 4.2442 | -1.1466 | 1.6660 | -0.2486 |
| Cl14 | x | 3.9762 | 0.9148 | 1.6019 | -0.5880 | -0.4547 | 4.5149 |
| Cl14 | y | 5.1267 | 10.5847 | 3.3947 | -0.5192 | 0.2576 | 0.6129 |
| Cl14 | z | -0.3846 | 0.6471 | -0.6237 | 2.7692 | 1.4796 | -0.1275 |
| Cl15 | x | -4.1866 | -3.2012 | -0.5580 | 0.5601 | 3.2640 | 2.3162 |
| Cl15 | y | 2.5437 | 6.9934 | 0.7117 | 2.6165 | 0.5665 | -1.3910 |
| Cl15 | z | 4.2035 | 4.1568 | 6.7284 | 0.7576 | -0.5263 | 1.0214 |
| Cl16 | x | 2.4501 | 1.2197 | 1.2627 | 0.1565 | -1.8266 | -1.1968 |
| Cl16 | y | -2.5782 | -2.8112 | -1.6805 | -1.4556 | 0.1994 | 0.6741 |
| Cl16 | z | -3.3589 | -2.2990 | -5.0360 | -0.8276 | 1.3223 | -0.0493 |
| Cl17 | x | -2.3082 | -2.2069 | -0.8374 | -0.2847 | 1.4480 | 1.2274 |
| Cl17 | y | 2.1130 | 5.4697 | 2.6853 | 1.7704 | -0.4017 | -2.1697 |
| Cl17 | z | 1.8781 | 1.8497 | 2.6993 | 1.2497 | -0.7024 | -0.3206 |
| Cl18 | x | -2.0497 | -0.8967 | -1.0164 | -0.0933 | 0.0715 | 1.3017 |
| Cl18 | y | 1.8141 | 3.8907 | 1.8924 | 0.1512 | 0.0475 | -0.4642 |
| Cl18 | z | 0.0926 | 0.2462 | -0.4659 | 0.9134 | -0.6945 | -0.1517 |
| Cl19 | x | -5.4480 | -2.7350 | -2.4281 | 0.4073 | -0.3262 | 0.7075 |
| Cl19 | y | 1.3274 | 1.8838 | 0.7590 | -0.7341 | 0.2498 | -1.5763 |
| Cl19 | z | -0.5075 | -0.5081 | -0.5376 | 0.0793 | -1.5284 | 0.0156 |
| Cl20 | x | -3.8360 | -2.7022 | -1.3563 | -1.0331 | -3.0273 | 2.2685 |
| Cl20 | y | 2.1137 | 9.4781 | 1.1953 | -2.7713 | -0.7501 | -1.2896 |
| Cl20 | z | -3.6813 | -4.1207 | -7.9464 | 1.9181 | -1.8796 | -0.5844 |
| Cl21 | x | 1.9356 | 1.4990 | 1.0547 | 0.1759 | -0.9695 | -0.7302 |
| Cl21 | y | -1.5461 | -3.1576 | -1.4557 | -1.7137 | 0.4619 | 1.0822 |
| Cl21 | z | -1.9363 | -2.5292 | -4.2689 | -1.3758 | 0.9417 | 0.2353 |
| Cl22 | x | 5.3010 | 2.8247 | -0.6121 | -0.3937 | -2.8100 | -0.9808 |
| Cl22 | y | -2.2542 | -6.6435 | -0.6742 | -3.2394 | -0.8825 | 1.6322 |
| Cl22 | z | -3.5588 | -4.0862 | -7.3804 | -0.3045 | -0.5686 | -1.5663 |
| Cl23 | x | 0.1005 | -0.3317 | 0.5579 | -0.1338 | -0.1830 | 1.0162 |
| Cl23 | y | 2.0306 | 5.5043 | 2.4098 | -0.1564 | -0.1127 | 0.0025 |
| Cl23 | z | -0.5300 | -0.6113 | -0.0668 | 1.2948 | 0.9305 | -0.2339 |
| Cl24 | x | 4.0724 | 1.4169 | 1.9444 | -0.3800 | 0.6353 | -0.2401 |
| Cl24 | y | -0.2289 | -0.2532 | -1.0446 | 0.2273 | -0.1729 | 1.1269 |
| Cl24 | z | 0.9967 | 0.4655 | 2.1798 | -1.1209 | 1.1610 | 0.0009 |
| Cl25 | x | -4.9783 | -0.7234 | -1.7779 | 0.5372 | -3.2639 | 0.8020 |
| Cl25 | y | 0.7292 | 4.0183 | 1.8568 | -3.1516 | 0.1153 | -0.7472 |
| Cl25 | z | -2.9399 | -2.6768 | -9.6266 | 1.1147 | -0.7713 | 0.3764 |
| Cl26 | x | 0.9569 | 0.5634 | 0.9810 | -0.1500 | 0.6301 | -0.2894 |
| Cl26 | y | -0.6222 | -2.0528 | -1.0966 | 2.3184 | -0.2380 | 0.4922 |
| Cl26 | z | 1.1613 | 2.7530 | 5.7472 | -0.9521 | 1.0836 | -0.2736 |
| Cl27 | x | 5.1882 | 1.5256 | 1.7531 | 0.4479 | 2.7850 | 2.6365 |
| Cl27 | y | 2.7458 | 8.6913 | 3.9580 | 2.3086 | -0.6352 | 0.7325 |
| Cl27 | z | 3.2592 | 2.1492 | 7.2217 | 2.5880 | 0.2936 | -0.2235 |
| Cl28 | x | -2.1987 | -0.6762 | -2.2772 | -0.1491 | -0.7847 | -1.1333 |
| Cl28 | y | -1.7133 | -3.4096 | -2.5589 | -1.2898 | 0.0902 | -0.3592 |
| Cl28 | z | -1.3431 | -1.6537 | -5.0282 | -0.7919 | -1.6016 | -0.0896 |
| Cl29 | x | 7.8661 | 3.1211 | 4.3519 | 0.0318 | -1.1180 | -2.1458 |
| Cl29 | y | -1.7764 | -9.0318 | -3.5445 | -1.0100 | 0.0022 | 2.8115 |
| Cl29 | z | -1.2097 | -0.8734 | -4.4565 | -2.0824 | 2.8490 | 0.3521 |
| Cl30 | x | 8.0757 | 5.3912 | 2.8226 | 0.1237 | -0.3960 | -0.2117 |
| Cl30 | y | -0.1286 | 0.3876 | 0.1609 | 0.1841 | 0.2476 | 5.5890 |
| Cl30 | z | 0.3285 | 0.2723 | 0.3194 | 0.6562 | 3.8611 | 0.2419 |
| Cl31 | x | 3.4553 | 0.8454 | 2.0391 | -0.5852 | 2.1457 | -0.6318 |
| Cl31 | y | -2.2157 | -3.0405 | -2.1062 | 1.6141 | -0.2034 | 0.5057 |
| Cl31 | z | 3.3995 | 1.6089 | 4.4200 | -1.2132 | 1.3895 | -0.1896 |
| Cl32 | x | 3.7303 | 0.5194 | 1.6850 | -0.5061 | -0.3792 | 3.9971 |
| Cl32 | y | 4.6021 | 10.5809 | 3.4090 | -0.3283 | 0.5077 | 0.1496 |
| Cl32 | z | -0.5257 | 0.7677 | -0.5226 | 2.8144 | 1.5455 | -0.1483 |
| Cl33 | x | -8.9256 | -2.4840 | -3.5989 | 0.2492 | 1.1267 | -1.2217 |
| Cl33 | y | -1.5748 | -5.0598 | -1.5012 | 2.3633 | 0.5053 | -3.0307 |
| Cl33 | z | 0.9783 | 2.0984 | 6.2318 | -1.0158 | -3.0646 | 0.2138 |
| Cl34 | x | 2.4884 | 1.2509 | 1.3192 | 0.3316 | -1.8286 | -1.1012 |
| Cl34 | y | -2.3661 | -3.0902 | -2.0013 | -1.8709 | 0.3747 | 0.7517 |
| Cl34 | z | -3.2615 | -2.4973 | -5.1951 | -1.2619 | 1.4269 | 0.0482 |
| Cl35 | x | -2.2783 | -2.0889 | -0.7287 | -0.2875 | 1.4359 | 1.2675 |
| Cl35 | y | 2.2357 | 5.3604 | 2.7655 | 1.8026 | -0.4804 | -2.2280 |
| Cl35 | z | 1.8324 | 1.7910 | 2.7428 | 1.2705 | -0.6603 | -0.3265 |
| Cl36 | x | -1.9958 | -0.8704 | -1.0374 | -0.1570 | 0.1121 | 1.2665 |
| Cl36 | y | 1.7884 | 3.6224 | 1.9859 | 0.2338 | -0.0258 | -0.4635 |
| Cl36 | z | 0.1933 | 0.3842 | -0.6378 | 0.8742 | -0.6787 | -0.1748 |
| Br1 | x | -4.8853 | -0.9090 | -1.3927 | 0.2535 | 0.0823 | -6.3803 |
| Br1 | y | -6.5881 | -14.8109 | -3.2985 | -0.2836 | 0.5529 | 0.1827 |
| Br1 | z | 0.5065 | 0.0976 | -0.7785 | -3.5866 | -1.4707 | -0.0333 |
| Br2 | x | -13.0781 | -5.2737 | -4.8398 | 0.6874 | -0.7851 | 0.3789 |
| Br2 | y | 0.2298 | 0.0739 | -0.5008 | -0.3023 | -0.3831 | -6.1458 |
| Br2 | z | -0.4755 | -0.3514 | 0.0198 | -0.1105 | -4.6928 | 0.2156 |
| Br3 | x | 5.7696 | 2.5993 | 1.4483 | 1.1125 | 3.5123 | -2.7068 |
| Br3 | y | -2.2015 | -8.9657 | -1.9855 | 3.7291 | 0.9022 | 2.9544 |
| Br3 | z | 3.7503 | 3.2254 | 10.9541 | -2.0662 | 2.4223 | 0.1578 |
| Br4 | x | -11.2972 | -3.2090 | -4.0423 | 0.4977 | 1.9259 | -1.9602 |
| Br4 | y | -2.1648 | -6.6614 | -2.1619 | 3.2327 | 1.0154 | -4.2694 |
| Br4 | z | 1.1412 | 2.6540 | 7.7233 | -1.9182 | -3.9905 | 0.4865 |
| Br5 | x | -4.8909 | -0.9942 | -1.1266 | 0.5340 | 0.0115 | -6.4002 |
| Br5 | y | -6.9302 | -14.7124 | -3.2150 | 0.4669 | 0.6576 | -0.0591 |
| Br5 | z | 0.0364 | 0.8859 | -0.6097 | -3.6450 | -1.3850 | 0.1932 |
| Br6 | x | -13.8813 | -5.4412 | -5.0610 | 0.5967 | -0.9244 | -0.3151 |
| Br6 | y | -0.3670 | 0.1795 | -0.4316 | -0.1836 | -0.4375 | -6.2597 |
| Br6 | z | -0.2020 | -0.1599 | -0.5772 | 0.1961 | -4.7265 | 0.2931 |
| Br7 | x | 6.2640 | 2.5589 | 1.3720 | 1.3729 | 3.1873 | -3.1697 |
| Br7 | y | -2.9337 | -8.5573 | -1.9902 | 3.5343 | 1.0932 | 3.0581 |
| Br7 | z | 3.5734 | 3.1951 | 11.5992 | -1.8589 | 2.4360 | 0.3555 |
| Br8 | x | -5.8496 | -3.5783 | -0.5444 | 0.4504 | 4.4507 | 3.1731 |
| Br8 | y | 3.8947 | 8.9233 | 0.8512 | 3.5131 | 0.4643 | -1.6577 |
| Br8 | z | 5.5929 | 4.4910 | 8.8032 | 1.2048 | -0.9618 | 1.0125 |

Summing over the atoms with a mode's eigenvector, over the roots of the masses, gives its Raman tensor, in Å²/√amu. A degenerate mode has one for each partner.

| cm⁻¹ | Symmetry | xx | yy | zz | yz | xz | xy |
| --- | --- | --- | --- | --- | --- | --- | --- |
| 14.8 | A | 0.006 | 0.021 | 0.011 | 0.002 | -0.001 | 0.024 |
| 18.5 | A | -0.015 | -0.031 | 0.052 | 0.002 | -0.009 | 0.018 |
| 20.5 | A | -0.016 | -0.109 | 0.027 | 0.098 | 0.036 | -0.029 |
| 23.9 | A | -0.008 | -0.008 | 0.039 | 0.042 | -0.049 | -0.051 |
| 24.3 | A | 0.132 | -0.054 | -0.006 | 0.007 | 0.051 | 0.096 |
| 26.7 | A | -0.043 | -0.065 | -0.008 | -0.035 | 0.047 | -0.006 |
| 26.9 | A | 0.018 | 0.044 | -0.057 | -0.031 | -0.006 | -0.074 |
| 27.3 | A | 0.016 | 0.056 | 0.029 | 0.028 | -0.017 | 0.042 |
| 29.3 | A | 0.020 | 0.001 | 0.007 | 0.168 | -0.003 | -0.112 |
| 30.9 | A | -0.048 | -0.015 | 0.001 | 0.035 | 0.001 | -0.027 |
| 31.7 | A | -0.042 | 0.094 | 0.006 | 0.063 | -0.006 | -0.023 |
| 32.0 | A | 0.014 | 0.041 | -0.004 | 0.051 | 0.021 | -0.008 |
| 33.6 | A | -0.035 | 0.058 | -0.078 | -0.072 | -0.094 | -0.044 |
| 35.0 | A | -0.058 | -0.091 | 0.019 | 0.021 | -0.065 | -0.155 |
| 35.6 | A | 0.020 | 0.024 | 0.001 | -0.044 | 0.009 | 0.158 |
| 35.9 | A | -0.034 | -0.072 | 0.084 | -0.021 | 0.003 | -0.042 |
| 36.7 | A | -0.081 | -0.165 | 0.116 | 0.010 | 0.038 | -0.102 |
| 37.7 | A | -0.121 | -0.119 | 0.065 | 0.032 | 0.058 | -0.068 |
| 38.2 | A | -0.015 | -0.006 | -0.024 | 0.017 | -0.123 | 0.063 |
| 38.6 | A | 0.008 | -0.074 | 0.103 | 0.023 | -0.141 | -0.070 |
| 40.0 | A | 0.039 | -0.024 | -0.031 | 0.047 | -0.075 | 0.057 |
| 41.0 | A | 0.062 | 0.042 | -0.007 | -0.017 | 0.027 | -0.032 |
| 42.4 | A | 0.060 | -0.044 | 0.027 | 0.089 | 0.023 | 0.032 |
| 43.5 | A | -0.181 | -0.003 | 0.036 | -0.018 | 0.092 | -0.081 |
| 43.9 | A | -0.053 | -0.064 | 0.028 | 0.041 | 0.006 | 0.066 |
| 45.1 | A | 0.110 | 0.216 | -0.105 | -0.119 | -0.107 | -0.210 |
| 45.6 | A | -0.001 | -0.142 | 0.045 | -0.058 | 0.036 | 0.264 |
| 46.3 | A | -0.102 | 0.120 | 0.006 | 0.121 | -0.030 | -0.195 |
| 47.0 | A | 0.004 | -0.015 | -0.001 | -0.022 | -0.042 | -0.003 |
| 48.6 | A | 0.100 | 0.065 | -0.058 | -0.014 | 0.061 | -0.004 |
| 49.8 | A | -0.102 | -0.029 | 0.043 | 0.076 | -0.074 | 0.000 |
| 50.0 | A | 0.003 | -0.043 | 0.019 | -0.021 | -0.025 | 0.028 |
| 50.7 | A | 0.224 | 0.073 | -0.093 | -0.046 | -0.054 | -0.140 |
| 51.7 | A | -0.074 | -0.185 | 0.124 | 0.017 | -0.132 | 0.037 |
| 52.2 | A | 0.009 | 0.157 | 0.026 | -0.066 | -0.001 | -0.008 |
| 53.4 | A | -0.054 | -0.071 | 0.199 | -0.034 | 0.083 | 0.131 |
| 54.0 | A | -0.139 | 0.050 | 0.078 | -0.031 | -0.029 | 0.029 |
| 55.5 | A | -0.039 | -0.029 | -0.047 | -0.005 | 0.012 | 0.098 |
| 56.2 | A | 0.257 | -0.166 | 0.042 | -0.023 | 0.030 | 0.062 |
| 57.4 | A | -0.180 | -0.064 | -0.008 | -0.140 | -0.018 | 0.165 |
| 58.8 | A | -0.153 | 0.166 | 0.100 | 0.015 | -0.046 | -0.121 |
| 59.2 | A | 0.125 | -0.114 | -0.050 | 0.071 | 0.106 | 0.045 |
| 60.5 | A | 0.060 | 0.003 | -0.037 | 0.022 | 0.014 | 0.031 |
| 61.4 | A | -0.007 | 0.006 | 0.037 | 0.000 | -0.009 | -0.013 |
| 63.2 | A | 0.013 | -0.020 | -0.036 | 0.007 | -0.023 | 0.030 |
| 63.9 | A | -0.061 | -0.007 | 0.013 | 0.056 | -0.033 | -0.105 |
| 64.5 | A | 0.092 | -0.221 | -0.061 | 0.098 | 0.051 | 0.004 |
| 65.1 | A | 0.054 | -0.053 | -0.053 | 0.108 | 0.078 | -0.021 |
| 66.4 | A | 0.133 | -0.191 | -0.083 | 0.075 | 0.166 | 0.019 |
| 68.9 | A | 0.079 | 0.185 | -0.080 | -0.057 | -0.161 | 0.000 |
| 70.9 | A | 0.043 | 0.098 | 0.021 | -0.090 | -0.211 | 0.020 |
| 75.0 | A | 0.291 | 0.052 | -0.023 | 0.037 | -0.057 | -0.027 |
| 76.5 | A | -0.122 | 0.052 | 0.002 | 0.021 | -0.042 | 0.049 |
| 78.1 | A | -0.126 | 0.014 | 0.084 | 0.164 | 0.026 | 0.151 |
| 80.0 | A | -0.033 | 0.008 | 0.015 | 0.028 | -0.003 | -0.001 |
| 82.6 | A | -0.138 | -0.018 | 0.116 | -0.079 | -0.229 | 0.152 |
| 83.6 | A | -0.109 | 0.091 | 0.069 | 0.041 | -0.049 | 0.023 |
| 84.9 | A | -0.211 | 0.245 | 0.053 | -0.019 | -0.303 | 0.152 |
| 85.3 | A | -0.120 | 0.414 | -0.087 | 0.540 | 0.322 | -0.151 |
| 87.9 | A | 0.062 | -0.081 | -0.006 | -0.121 | -0.010 | 0.000 |
| 88.9 | A | -0.064 | 0.028 | -0.014 | 0.034 | -0.062 | 0.099 |
| 90.9 | A | -0.405 | -0.201 | 0.225 | -0.440 | -0.867 | 0.667 |
| 95.6 | A | -0.348 | 0.101 | 0.251 | -0.206 | -0.122 | -0.046 |
| 96.2 | A | -0.033 | 0.025 | 0.130 | 0.171 | 0.127 | -0.131 |
| 97.1 | A | 0.242 | -0.108 | -0.464 | -0.118 | -0.092 | 0.271 |
| 100.3 | A | 0.335 | -0.421 | 0.327 | 0.204 | -0.027 | 0.101 |
| 101.7 | A | -0.060 | 0.387 | -0.337 | -0.237 | 0.187 | 0.202 |
| 102.4 | A | 0.365 | -0.881 | 0.224 | 0.341 | 0.129 | 0.463 |
| 103.7 | A | 0.073 | 0.834 | -0.726 | -0.431 | -0.063 | -0.186 |
| 104.1 | A | 0.038 | 0.170 | 0.059 | 0.041 | 0.090 | -0.037 |
| 105.5 | A | -0.045 | 0.161 | -0.217 | -0.700 | -0.905 | -0.363 |
| 105.8 | A | -0.107 | -0.204 | 0.221 | -0.010 | -0.292 | -0.150 |
| 107.4 | A | 0.012 | -0.209 | 0.433 | -0.286 | -0.051 | 0.715 |
| 108.5 | A | 0.601 | -0.891 | 0.664 | 0.258 | -0.043 | 0.434 |
| 110.5 | A | 0.092 | -0.879 | 0.388 | 0.349 | 0.302 | 1.075 |
| 111.4 | A | 0.117 | -0.330 | 0.102 | 0.181 | -0.077 | 0.076 |
| 111.7 | A | 0.054 | -0.145 | -0.241 | 0.164 | 0.109 | 0.384 |
| 113.3 | A | -0.729 | 0.185 | 0.750 | -0.523 | 0.341 | 0.618 |
| 113.8 | A | -0.290 | 0.453 | -0.084 | -0.033 | -0.278 | -0.781 |
| 114.4 | A | 0.103 | -0.156 | -0.219 | -0.023 | -0.194 | 0.336 |
| 115.0 | A | 0.126 | -0.090 | -0.297 | -0.188 | -0.067 | 0.413 |
| 115.4 | A | -0.056 | 0.674 | -0.855 | -0.136 | 0.177 | 0.469 |
| 117.2 | A | -0.304 | 0.365 | -0.154 | -0.239 | 0.237 | 0.126 |
| 118.0 | A | 0.542 | -0.063 | -0.297 | -0.379 | -0.105 | 0.059 |
| 119.3 | A | -0.181 | 0.016 | 0.073 | 0.043 | 0.112 | -0.061 |
| 120.2 | A | 1.095 | -0.186 | -0.623 | 0.156 | 0.135 | -0.064 |
| 120.9 | A | 0.649 | -0.942 | 0.453 | -0.210 | -0.185 | 0.003 |
| 121.8 | A | -0.291 | 0.608 | -0.565 | 0.403 | 0.569 | -0.299 |
| 122.9 | A | 0.039 | -0.442 | 0.527 | 0.021 | -0.141 | 0.232 |
| 123.8 | A | -0.613 | 0.258 | 0.291 | 0.128 | 0.094 | -0.275 |
| 125.0 | A | -0.571 | 0.425 | 0.331 | 0.249 | -0.275 | 0.949 |
| 125.5 | A | 0.663 | 0.917 | -0.570 | -0.392 | -0.534 | 0.243 |
| 126.1 | A | -0.428 | 0.748 | -0.271 | 0.100 | -0.794 | 0.458 |
| 127.0 | A | 0.159 | -0.293 | -0.049 | -0.171 | -0.044 | -0.249 |
| 127.9 | A | -0.206 | -0.665 | 0.494 | -0.190 | -0.452 | 0.029 |
| 128.7 | A | -0.327 | 0.183 | 0.349 | 0.251 | 0.079 | -0.325 |
| 129.4 | A | 0.480 | -0.382 | 0.037 | -0.662 | 0.910 | 0.753 |
| 132.3 | A | -0.290 | 0.409 | -0.004 | 0.247 | 0.150 | 0.313 |
| 134.5 | A | -0.100 | 0.210 | 0.147 | -0.208 | -0.457 | -0.343 |
| 135.4 | A | 0.444 | 0.290 | -0.397 | 0.123 | -0.482 | 0.145 |
| 136.6 | A | 0.296 | 0.293 | -0.506 | 0.357 | 0.125 | -0.212 |
| 138.9 | A | 0.255 | 0.248 | -0.318 | 0.349 | 0.235 | -0.355 |
| 140.4 | A | -0.188 | -0.149 | 0.209 | -0.162 | -0.101 | 0.121 |
| 143.2 | A | 0.279 | 0.207 | -0.205 | 0.203 | 0.044 | -0.156 |
| 147.7 | A | -0.006 | -0.337 | 0.282 | -0.023 | -0.004 | -0.065 |
| 150.9 | A | -0.051 | 0.024 | 0.033 | -0.015 | -0.058 | 0.011 |
| 153.0 | A | -0.331 | 0.107 | 0.322 | -0.025 | -0.478 | 0.150 |
| 158.8 | A | -0.045 | 0.010 | -0.022 | -0.054 | 0.048 | -0.010 |
| 162.9 | A | 0.070 | -0.618 | 0.502 | -0.265 | 0.492 | 0.446 |
| 165.4 | A | -0.113 | 0.059 | 0.073 | 0.048 | 0.020 | -0.008 |
| 166.2 | A | 0.238 | 0.013 | -0.304 | -0.017 | -0.159 | -0.100 |
| 170.7 | A | 0.094 | -0.026 | -0.126 | 0.224 | -0.284 | -0.030 |
| 171.7 | A | -0.146 | 0.006 | 0.153 | -0.151 | 0.250 | 0.034 |
| 175.7 | A | -0.467 | 0.279 | 0.125 | 0.361 | -0.009 | -0.068 |
| 176.7 | A | 0.094 | -0.047 | -0.024 | -0.070 | 0.018 | 0.010 |
| 181.0 | A | 0.044 | -0.056 | -0.029 | -0.015 | -0.010 | 0.007 |
| 184.8 | A | -0.033 | 0.260 | -0.147 | -0.509 | -0.120 | -0.046 |
| 189.0 | A | -0.010 | -0.008 | -0.005 | -0.002 | -0.002 | -0.001 |
| 189.3 | A | 0.147 | -0.257 | -0.351 | -0.208 | -0.083 | 0.076 |
| 190.3 | A | -0.059 | 0.136 | 0.026 | -0.113 | 0.000 | -0.091 |
| 196.4 | A | 0.007 | -0.003 | 0.043 | 0.040 | 0.025 | -0.007 |
| 200.1 | A | 0.039 | -0.048 | -0.213 | 0.047 | 0.004 | 0.138 |
| 202.6 | A | 0.011 | -0.044 | -0.098 | 0.067 | 0.011 | 0.088 |
| 290.6 | A | 2.097 | 2.443 | 1.575 | 0.014 | -0.042 | -0.046 |
| 291.8 | A | 1.804 | 1.929 | 1.565 | -0.156 | 0.180 | -0.028 |
| 291.9 | A | 1.891 | 1.927 | 1.639 | -0.128 | 0.195 | -0.042 |
| 299.1 | A | 0.241 | 0.211 | 0.241 | 0.002 | -0.009 | -0.054 |
| 301.1 | A | 2.099 | 1.963 | 2.032 | 0.118 | 0.005 | -0.413 |
| 309.3 | A | -0.111 | -0.105 | -0.108 | -0.010 | -0.006 | 0.019 |
| 311.0 | A | 0.544 | 0.219 | 0.132 | 0.092 | 0.080 | 0.129 |
| 324.9 | A | 1.825 | 2.315 | 1.237 | -0.075 | -0.008 | -0.029 |
| 328.3 | A | 2.277 | 2.087 | 2.281 | -0.115 | -0.287 | 0.164 |
| 336.7 | A | 0.110 | 0.035 | 0.120 | -0.041 | 0.026 | -0.020 |
| 337.4 | A | 0.063 | 0.072 | 0.113 | -0.007 | 0.016 | -0.032 |
| 361.3 | A | 0.328 | -0.489 | 0.076 | -0.072 | 0.207 | -0.148 |
| 364.5 | A | -0.097 | 0.138 | 0.008 | 0.013 | -0.083 | 0.054 |
| 381.7 | A | 2.102 | 2.097 | 2.494 | -0.016 | -0.075 | -0.052 |
| 393.1 | A | 0.439 | 0.609 | 0.980 | 0.114 | 0.040 | -0.107 |
| 394.3 | A | 0.411 | -0.225 | -0.232 | 0.065 | -0.115 | 0.269 |
| 395.1 | A | 0.029 | 0.846 | 1.032 | -0.030 | 0.209 | -0.288 |
| 396.4 | A | 0.228 | 0.186 | 0.274 | 0.043 | 0.044 | -0.008 |
| 399.3 | A | -0.999 | -1.291 | -1.331 | -0.082 | -0.298 | 0.081 |
| 416.3 | A | -0.040 | 0.028 | 0.181 | -0.309 | -0.087 | 0.070 |
| 422.6 | A | 0.020 | -0.010 | 0.039 | 0.013 | 0.063 | -0.030 |
| 436.5 | A | 0.480 | 0.797 | 1.255 | 0.046 | 0.328 | -0.373 |
| 442.0 | A | -1.054 | -1.289 | -1.269 | 0.035 | -0.167 | 0.184 |
| 457.1 | A | 0.428 | 1.024 | 0.395 | 0.078 | 0.048 | 0.226 |
| 458.1 | A | 0.078 | 0.543 | -0.100 | 0.130 | -0.004 | 0.246 |
| 462.4 | A | 0.597 | 0.578 | 0.446 | -0.133 | 0.006 | -0.020 |
| 473.7 | A | -0.350 | -0.640 | 0.274 | -0.313 | 0.364 | -0.275 |
| 480.2 | A | 0.148 | 0.617 | -0.123 | 0.281 | -0.111 | 0.003 |
| 484.4 | A | 0.139 | 0.171 | -0.052 | 0.575 | -0.352 | 0.020 |
| 486.5 | A | 0.216 | 0.133 | -0.056 | 0.286 | -0.173 | -0.090 |
| 488.0 | A | 0.182 | -0.066 | -0.188 | 0.152 | -0.139 | -0.197 |
| 489.7 | A | 1.036 | 0.948 | 0.724 | 0.212 | -0.145 | -0.216 |
| 490.9 | A | -0.832 | -0.908 | -0.739 | -0.069 | 0.148 | 0.187 |
| 491.7 | A | -0.250 | 0.507 | 0.468 | 0.068 | 0.226 | 0.168 |
| 494.1 | A | 0.221 | 0.046 | 0.028 | 0.109 | -0.184 | -0.140 |
| 498.9 | A | 0.084 | 0.171 | 0.072 | 0.491 | 0.185 | 0.517 |
| 502.9 | A | 0.212 | -0.514 | -0.333 | -0.318 | -0.200 | 0.451 |
| 507.2 | A | 0.135 | -0.187 | -0.158 | -0.213 | -0.192 | 0.152 |
| 516.7 | A | 0.286 | 0.690 | -0.571 | 0.443 | -0.400 | -0.105 |
| 522.4 | A | 0.116 | -0.267 | 0.028 | 0.055 | 0.103 | 0.478 |
| 522.7 | A | -0.078 | 0.161 | -0.043 | -0.036 | -0.069 | -0.292 |
| 530.4 | A | 0.017 | -0.038 | 0.029 | 0.001 | 0.025 | 0.007 |
| 566.2 | A | -0.465 | -0.033 | 0.035 | -0.392 | 0.236 | 0.085 |
| 570.2 | A | -0.012 | 0.031 | 0.005 | -0.005 | -0.004 | 0.014 |
| 577.4 | A | -0.338 | 0.344 | 0.210 | 1.073 | -0.687 | -0.063 |
| 580.0 | A | 0.093 | -0.042 | -0.034 | -0.025 | 0.054 | -0.003 |
| 586.2 | A | -0.060 | 0.043 | -0.038 | -0.047 | -0.001 | 0.009 |
| 587.7 | A | -0.531 | -0.100 | -0.505 | -0.088 | 0.205 | -0.061 |

#### The lines of a powder

A powder sees only a tensor's mean a and its anisotropy γ, summed in squares over any partners. The activity, here for each primitive cell, is 45a² + 7γ², and the depolarisation ratio is 3γ²/(45a² + 4γ²), which is 0.75 unless the mode keeps the whole symmetry. For the strongest line, at 91 cm⁻¹ (A), a² = 0.0161 and γ² = 4.4830 Å⁴/amu, so 45a² + 7γ² = 32.10. A line's area is the activity times (ν₀ − ν)⁴ (n + 1)/ν, where ν₀ is the laser's 18,797 cm⁻¹ and n is the mode's occupation, here 1.831 at 300 K. These modes include polar ones. Light that is sent straight back makes a wave along its own path, whose field mixes those modes and moves some of their scattering to other frequencies. So the waves were found for 300 directions, and each one's scattering was shared among the modes that it is made of, with a weight of 1/(1 + (Δ/15 cm⁻¹)⁴) for its distance Δ from each. That usually lowers a polar line's activity, and mixing can raise it. The depolarisation ratios are those of the plain tensors. For this line the activity that is seen becomes 32.02. As the share of the light that is sent straight back, this line's is 40.9 × 10⁻⁹ per cm and steradian.

| cm⁻¹ | Symmetry | a² | γ² | Activity (Å⁴/amu) | Activity seen | Depolarisation | Area (strongest = 100) | Kinetic energy and motion |
| --- | --- | --- | --- | --- | --- | --- | --- | --- |
| 14.8 | A | 0.0002 | 0.0020 | 0.0210 | 0.0204 | 0.39 | 2.1 | Cl 82% |
| 18.5 | A | 0 | 0.0070 | 0.0489 | 0.0489 | 0.75 | 3.2 | Br 59%, Cl 32% |
| 20.5 | A | 0.0011 | 0.0496 | 0.395 | 0.397 | 0.60 | 21.0 | Cl 78% |
| 23.9 | A | 0.0001 | 0.0225 | 0.160 | 0.156 | 0.73 | 6.1 | Cl 58%, Br 26% |
| 24.3 | A | 0.0006 | 0.0635 | 0.470 | 0.476 | 0.68 | 18.1 | Cl 61%, Br 25% |
| 26.7 | A | 0.0015 | 0.0128 | 0.157 | 0.157 | 0.32 | 5.0 | Cl 59%, Br 23% |
| 26.9 | A | 0 | 0.0279 | 0.195 | 0.198 | 0.75 | 6.2 | Cl 48%, Br 40% |
| 27.3 | A | 0.0011 | 0.0099 | 0.120 | 0.117 | 0.33 | 3.5 | Cl 56%, Br 27% |
| 29.3 | A | 0.0001 | 0.123 | 0.862 | 0.845 | 0.74 | 22.4 | Cl 52%, Br 38% |
| 30.9 | A | 0.0004 | 0.0076 | 0.0724 | 0.0726 | 0.46 | 1.7 | Cl 53%, Br 35% |
| 31.7 | A | 0.0004 | 0.0279 | 0.212 | 0.205 | 0.65 | 4.7 | Cl 62%, Br 28% |
| 32.0 | A | 0.0003 | 0.0108 | 0.0887 | 0.111 | 0.58 | 2.5 | Cl 75%, Br 15% |
| 33.6 | A | 0.0003 | 0.0621 | 0.449 | 0.447 | 0.71 | 9.1 | Cl 68%, Br 21% |
| 35.0 | A | 0.0019 | 0.0956 | 0.754 | 0.744 | 0.61 | 13.9 | Cl 44%, Br 44% |
| 35.6 | A | 0.0002 | 0.0811 | 0.578 | 0.582 | 0.73 | 10.6 | Cl 50%, Br 40% |
| 35.9 | A | 0.0001 | 0.0266 | 0.189 | 0.188 | 0.73 | 3.4 | Cl 66%, Br 23% |
| 36.7 | A | 0.0019 | 0.0989 | 0.777 | 0.778 | 0.62 | 13.3 | Cl 50%, Br 35% |
| 37.7 | A | 0.0034 | 0.0613 | 0.581 | 0.604 | 0.46 | 9.8 | Cl 60%, Br 26% |
| 38.2 | A | 0.0002 | 0.0588 | 0.422 | 0.422 | 0.72 | 6.7 | Cl 56%, Br 34% |
| 38.6 | A | 0.0001 | 0.0998 | 0.705 | 0.691 | 0.74 | 10.7 | Cl 70%, Br 16% |
| 40.0 | A | 0 | 0.0378 | 0.266 | 0.266 | 0.74 | 3.9 | Cl 64%, Br 20% |
| 41.0 | A | 0.0010 | 0.0099 | 0.116 | 0.117 | 0.34 | 1.6 | Cl 50%, Br 38% |
| 42.4 | A | 0.0002 | 0.0369 | 0.267 | 0.271 | 0.71 | 3.5 | Cl 69%, Br 24% |
| 43.5 | A | 0.0024 | 0.0862 | 0.713 | 0.701 | 0.57 | 8.7 | Cl 58%, Br 29% |
| 43.9 | A | 0.0009 | 0.0257 | 0.219 | 0.217 | 0.54 | 2.6 | Cl 65%, Br 27% |
| 45.1 | A | 0.0054 | 0.289 | 2.27 | 2.35 | 0.62 | 27.0 | Cl 50%, Br 44% |
| 45.6 | A | 0.0011 | 0.251 | 1.81 | 1.66 | 0.72 | 18.7 | Cl 58%, Br 29% |
| 46.3 | A | 0.0001 | 0.198 | 1.39 | 1.46 | 0.75 | 16.0 | Cl 59%, Br 30% |
| 47.0 | A | 0 | 0.0072 | 0.0508 | 0.0533 | 0.73 | 0.6 | Cl 55%, Br 36% |
| 48.6 | A | 0.0013 | 0.0326 | 0.285 | 0.284 | 0.52 | 2.9 | Cl 54%, Br 34% |
| 49.8 | A | 0.0009 | 0.0495 | 0.385 | 0.382 | 0.63 | 3.7 | Cl 56%, Br 32% |
| 50.0 | A | 0 | 0.0087 | 0.0628 | 0.0631 | 0.70 | 0.6 | Cl 65%, Br 24% |
| 50.7 | A | 0.0046 | 0.149 | 1.25 | 1.26 | 0.56 | 11.6 | Cl 65%, Br 27% |
| 51.7 | A | 0.0020 | 0.131 | 1.01 | 1.01 | 0.64 | 9.0 | Cl 52%, Br 35% |
| 52.2 | A | 0.0041 | 0.0328 | 0.414 | 0.427 | 0.31 | 3.7 | Cl 53%, Br 34% |
| 53.4 | A | 0.0006 | 0.144 | 1.04 | 1.02 | 0.72 | 8.5 | Cl 65%, Br 29% |
| 54.0 | A | 0 | 0.0499 | 0.350 | 0.371 | 0.75 | 3.0 | Br 44%, Cl 40% |
| 55.5 | A | 0.0015 | 0.0294 | 0.272 | 0.265 | 0.48 | 2.1 | Cl 49%, Br 40% |
| 56.2 | A | 0.0020 | 0.150 | 1.14 | 1.14 | 0.65 | 8.7 | Cl 46%, Br 43% |
| 57.4 | A | 0.0071 | 0.165 | 1.47 | 1.46 | 0.51 | 10.6 | Cl 65%, Br 21% |
| 58.8 | A | 0.0014 | 0.135 | 1.01 | 0.939 | 0.67 | 6.6 | Cl 71%, Br 15% |
| 59.2 | A | 0.0002 | 0.101 | 0.715 | 0.787 | 0.74 | 5.4 | Cl 60%, Br 24% |
| 60.5 | A | 0.0001 | 0.0119 | 0.0868 | 0.107 | 0.70 | 0.7 | Cl 75% |
| 61.4 | A | 0.0002 | 0.0023 | 0.0226 | 0.0211 | 0.43 | 0.1 | Cl 74% |
| 63.2 | A | 0.0002 | 0.0063 | 0.0536 | 0.0572 | 0.55 | 0.3 | Cl 64%, Br 20% |
| 63.9 | A | 0.0003 | 0.0500 | 0.365 | 0.359 | 0.70 | 2.1 | Cl 71%, Br 16% |
| 64.5 | A | 0.0040 | 0.110 | 0.951 | 0.951 | 0.53 | 5.6 | Cl 61%, Br 26% |
| 65.1 | A | 0.0003 | 0.0660 | 0.476 | 0.486 | 0.71 | 2.8 | Cl 67%, Br 19% |
| 66.4 | A | 0.0022 | 0.183 | 1.38 | 1.39 | 0.66 | 7.7 | Cl 64%, Br 23% |
| 68.9 | A | 0.0038 | 0.141 | 1.16 | 1.15 | 0.58 | 6.0 | Cl 79% |
| 70.9 | A | 0.0029 | 0.163 | 1.27 | 1.31 | 0.63 | 6.4 | Cl 85% |
| 75.0 | A | 0.0114 | 0.0962 | 1.19 | 1.18 | 0.32 | 5.2 | Cl 89% |
| 76.5 | A | 0.0005 | 0.0376 | 0.286 | 0.287 | 0.65 | 1.2 | Cl 91% |
| 78.1 | A | 0.0001 | 0.186 | 1.30 | 1.30 | 0.75 | 5.4 | Cl 78% |
| 80.0 | A | 0 | 0.0044 | 0.0316 | 0.0309 | 0.73 | 0.1 | Cl 88% |
| 82.6 | A | 0.0002 | 0.294 | 2.06 | 2.23 | 0.74 | 8.3 | Cl 82% |
| 83.6 | A | 0.0003 | 0.0497 | 0.361 | 0.329 | 0.70 | 1.2 | Cl 78% |
| 84.9 | A | 0.0008 | 0.502 | 3.55 | 3.84 | 0.74 | 13.6 | Cl 76% |
| 85.3 | A | 0.0048 | 1.52 | 10.9 | 10.5 | 0.72 | 36.8 | Br 60%, Cl 31% |
| 87.9 | A | 0.0001 | 0.0593 | 0.419 | 0.415 | 0.74 | 1.4 | Cl 46%, Br 44% |
| 88.9 | A | 0.0003 | 0.0512 | 0.371 | 0.359 | 0.71 | 1.2 | Cl 70%, Br 23% |
| 90.9 | A | 0.0161 | 4.48 | 32.1 | 32.0 | 0.72 | 100.0 | Br 49%, Cl 42% |
| 95.6 | A | 0 | 0.469 | 3.28 | 3.16 | 0.75 | 9.0 | Cl 67%, Na 19% |
| 96.2 | A | 0.0017 | 0.209 | 1.54 | 1.46 | 0.69 | 4.1 | Cl 90% |
| 97.1 | A | 0.0121 | 0.661 | 5.17 | 5.35 | 0.62 | 14.8 | Cl 79% |
| 100.3 | A | 0.0064 | 0.724 | 5.35 | 5.51 | 0.68 | 14.4 | Cl 80% |
| 101.7 | A | 0 | 0.796 | 5.57 | 5.08 | 0.75 | 12.9 | Cl 76%, Br 16% |
| 102.4 | A | 0.0095 | 2.44 | 17.5 | 17.5 | 0.72 | 44.0 | Cl 84% |
| 103.7 | A | 0.0036 | 2.50 | 17.6 | 17.9 | 0.74 | 44.1 | Cl 81% |
| 104.1 | A | 0.0079 | 0.0487 | 0.696 | 0.640 | 0.27 | 1.6 | Cl 78%, Br 16% |
| 105.5 | A | 0.0011 | 4.43 | 31.1 | 30.2 | 0.75 | 72.0 | Cl 77%, Br 16% |
| 105.8 | A | 0.0009 | 0.473 | 3.35 | 4.41 | 0.73 | 10.5 | Cl 78% |
| 107.4 | A | 0.0062 | 2.11 | 15.0 | 15.0 | 0.73 | 34.7 | Cl 78%, Br 16% |
| 108.5 | A | 0.0156 | 3.10 | 22.4 | 22.5 | 0.71 | 51.1 | Cl 83% |
| 110.5 | A | 0.0177 | 5.42 | 38.8 | 38.8 | 0.72 | 85.2 | Cl 72%, Br 18% |
| 111.4 | A | 0.0014 | 0.328 | 2.36 | 2.43 | 0.72 | 5.3 | Cl 86% |
| 111.7 | A | 0.0122 | 0.626 | 4.93 | 4.87 | 0.61 | 10.5 | Cl 66%, Br 22% |
| 113.3 | A | 0.0047 | 3.99 | 28.1 | 27.7 | 0.74 | 58.1 | Cl 63%, Br 23% |
| 113.8 | A | 0.0007 | 2.51 | 17.6 | 18.2 | 0.75 | 37.8 | Cl 65%, Br 19% |
| 114.4 | A | 0.0082 | 0.540 | 4.15 | 4.27 | 0.64 | 8.8 | Cl 63%, Br 20%, Ti 16% |
| 115.0 | A | 0.0076 | 0.766 | 5.70 | 5.35 | 0.67 | 10.9 | Cl 72%, Br 20% |
| 115.4 | A | 0.0062 | 2.57 | 18.2 | 18.1 | 0.73 | 36.8 | Cl 60%, Br 24%, Ti 15% |
| 117.2 | A | 0.0010 | 0.759 | 5.35 | 5.78 | 0.74 | 11.4 | Cl 84% |
| 118.0 | A | 0.0037 | 1.04 | 7.43 | 7.33 | 0.72 | 14.3 | Cl 82% |
| 119.3 | A | 0.0010 | 0.107 | 0.795 | 0.957 | 0.68 | 1.8 | Cl 84% |
| 120.2 | A | 0.0091 | 2.53 | 18.1 | 18.1 | 0.72 | 34.2 | Cl 78% |
| 120.9 | A | 0.0028 | 2.49 | 17.6 | 16.8 | 0.74 | 31.4 | Cl 82% |
| 121.8 | A | 0.0069 | 2.86 | 20.3 | 20.8 | 0.73 | 38.5 | Cl 81% |
| 122.9 | A | 0.0017 | 0.927 | 6.57 | 6.73 | 0.73 | 12.2 | Cl 82% |
| 123.8 | A | 0.0005 | 1.09 | 7.65 | 7.88 | 0.75 | 14.1 | Cl 74% |
| 125.0 | A | 0.0038 | 4.02 | 28.3 | 28.1 | 0.74 | 49.6 | Cl 78% |
| 125.5 | A | 0.113 | 3.39 | 28.8 | 31.1 | 0.55 | 54.4 | Cl 76% |
| 126.1 | A | 0.0003 | 3.77 | 26.4 | 24.2 | 0.75 | 42.0 | Cl 83% |
| 127.0 | A | 0.0038 | 0.433 | 3.20 | 3.44 | 0.68 | 5.9 | Cl 78% |
| 127.9 | A | 0.0158 | 1.75 | 12.9 | 13.1 | 0.68 | 22.3 | Cl 79%, Ti 17% |
| 128.7 | A | 0.0046 | 0.897 | 6.49 | 6.44 | 0.71 | 10.8 | Cl 80% |
| 129.4 | A | 0.0021 | 6.06 | 42.5 | 42.4 | 0.75 | 70.5 | Cl 84% |
| 132.3 | A | 0.0015 | 0.914 | 6.47 | 6.57 | 0.74 | 10.5 | Cl 75%, Ti 16% |
| 134.5 | A | 0.0074 | 1.19 | 8.66 | 8.08 | 0.70 | 12.6 | Cl 68%, Na 15% |
| 135.4 | A | 0.0127 | 1.41 | 10.4 | 12.0 | 0.68 | 18.4 | Cl 80% |
| 136.6 | A | 0.0008 | 1.20 | 8.46 | 7.29 | 0.74 | 11.0 | Cl 81% |
| 138.9 | A | 0.0038 | 1.23 | 8.80 | 8.46 | 0.72 | 12.4 | Cl 74% |
| 140.4 | A | 0.0018 | 0.297 | 2.16 | 2.28 | 0.70 | 3.3 | Cl 73%, Na 16% |
| 143.2 | A | 0.0088 | 0.407 | 3.24 | 3.23 | 0.60 | 4.5 | Cl 71%, Na 16% |
| 147.7 | A | 0.0004 | 0.303 | 2.14 | 2.13 | 0.74 | 2.8 | Cl 80% |
| 150.9 | A | 0 | 0.0176 | 0.123 | 0.121 | 0.75 | 0.2 | Cl 79%, Al 18% |
| 153.0 | A | 0.0011 | 1.09 | 7.66 | 8.01 | 0.74 | 10.0 | Cl 74%, Na 17% |
| 158.8 | A | 0.0004 | 0.0184 | 0.145 | 0.144 | 0.62 | 0.2 | Cl 64%, Na 26% |
| 162.9 | A | 0.0002 | 2.49 | 17.4 | 16.8 | 0.75 | 18.8 | Cl 82% |
| 165.4 | A | 0 | 0.0405 | 0.285 | 0.260 | 0.74 | 0.3 | Cl 77%, Al 16% |
| 166.2 | A | 0.0003 | 0.328 | 2.31 | 2.20 | 0.74 | 2.4 | Cl 72%, Al 19% |
| 170.7 | A | 0.0004 | 0.431 | 3.03 | 2.16 | 0.74 | 2.2 | Cl 69%, Al 18% |
| 171.7 | A | 0 | 0.327 | 2.29 | 2.84 | 0.75 | 2.9 | Cl 68%, Al 17% |
| 175.7 | A | 0.0004 | 0.870 | 6.11 | 5.96 | 0.75 | 5.9 | Cl 81% |
| 176.7 | A | 0.0001 | 0.0329 | 0.233 | 1.05 | 0.73 | 1.0 | Cl 80% |
| 181.0 | A | 0.0002 | 0.0092 | 0.0725 | 0.0666 | 0.62 | 0.1 | Cl 62%, Na 29% |
| 184.8 | A | 0.0007 | 0.958 | 6.74 | 6.43 | 0.74 | 5.8 | Cl 61%, Na 28% |
| 189.0 | A | 0.0001 | 0.0001 | 0.0030 | 0.0159 | 0.06 | 0.0 | Cl 65%, Na 17%, Al 17% |
| 189.3 | A | 0.0236 | 0.378 | 3.71 | 3.10 | 0.44 | 2.7 | Cl 51%, Na 35% |
| 190.3 | A | 0.0012 | 0.0921 | 0.698 | 1.46 | 0.66 | 1.3 | Cl 71% |
| 196.4 | A | 0.0002 | 0.0086 | 0.0713 | 0.0801 | 0.57 | 0.1 | Cl 74%, Al 16% |
| 200.1 | A | 0.0055 | 0.113 | 1.03 | 0.821 | 0.49 | 0.7 | Cl 61%, Na 22%, Al 16% |
| 202.6 | A | 0.0019 | 0.0461 | 0.409 | 0.555 | 0.51 | 0.4 | Cl 50%, Na 39% |
| 290.6 | A | 4.16 | 0.584 | 191 | 164 | 0.01 | 72.3 | Br 49%, Cl 35%, Ti 17% |
| 291.8 | A | 3.12 | 0.276 | 142 | 107 | 0.01 | 46.9 | Br 48%, Cl 36%, Ti 16% |
| 291.9 | A | 3.31 | 0.243 | 151 | 214 | 0.00 | 93.3 | Br 48%, Cl 36%, Ti 16% |
| 299.1 | A | 0.0534 | 0.0100 | 2.47 | 2.51 | 0.01 | 1.1 | Cl 76%, Al 23% |
| 301.1 | A | 4.13 | 0.567 | 190 | 188 | 0.01 | 78.2 | Cl 77%, Al 23% |
| 309.3 | A | 0.0117 | 0.0015 | 0.535 | 0.449 | 0.01 | 0.2 | Cl 74%, Al 26%; stretches Al–Cl |
| 311.0 | A | 0.0890 | 0.236 | 5.66 | 5.76 | 0.14 | 2.3 | Cl 74%, Al 25%; stretches Al–Cl |
| 324.9 | A | 3.21 | 0.894 | 151 | 147 | 0.02 | 54.6 | Cl 48%, Br 31%, Ti 21% |
| 328.3 | A | 4.91 | 0.404 | 224 | 229 | 0.01 | 83.8 | Cl 51%, Br 30%, Ti 19% |
| 336.7 | A | 0.0078 | 0.0147 | 0.454 | 0.369 | 0.11 | 0.1 | Cl 89%; stretches Al–Cl |
| 337.4 | A | 0.0068 | 0.0063 | 0.352 | 0.502 | 0.06 | 0.2 | Cl 90%; stretches Al–Cl |
| 361.3 | A | 0.0008 | 0.735 | 5.18 | 5.01 | 0.74 | 1.6 | Cl 61%, Al 39%; stretches Al–Cl |
| 364.5 | A | 0.0003 | 0.0716 | 0.513 | 1.64 | 0.72 | 0.5 | Cl 63%, Al 36%; stretches Al–Cl |
| 381.7 | A | 4.98 | 0.182 | 225 | 227 | 0.00 | 66.8 | Cl 99%; stretches Ti–Cl |
| 393.1 | A | 0.457 | 0.307 | 22.7 | 19.2 | 0.04 | 5.4 | Ti 59%, Br 20% |
| 394.3 | A | 0.0002 | 0.678 | 4.76 | 11.3 | 0.75 | 3.2 | Ti 72%, Br 25% |
| 395.1 | A | 0.404 | 1.24 | 26.8 | 23.5 | 0.16 | 6.6 | Ti 64%, Br 23% |
| 396.4 | A | 0.0524 | 0.0174 | 2.48 | 6.64 | 0.02 | 1.8 | Cl 62%, Al 32%; stretches Al–Cl |
| 399.3 | A | 1.46 | 0.405 | 68.4 | 62.8 | 0.02 | 17.3 | Cl 48%, Al 27%, Ti 19%; stretches Al–Cl |
| 416.3 | A | 0.0032 | 0.362 | 2.68 | 3.11 | 0.68 | 0.8 | Al 52%, Cl 47%; stretches Al–Cl |
| 422.6 | A | 0.0003 | 0.0169 | 0.130 | 0.145 | 0.64 | 0.0 | Al 55%, Cl 43%; stretches Al–Cl |
| 436.5 | A | 0.712 | 1.20 | 40.4 | 28.6 | 0.10 | 6.9 | Ti 51%, Cl 42%; stretches Ti–Cl |
| 442.0 | A | 1.45 | 0.239 | 66.9 | 65.2 | 0.01 | 15.6 | Ti 50%, Cl 44%; stretches Ti–Cl |
| 457.1 | A | 0.379 | 0.553 | 20.9 | 15.7 | 0.09 | 3.6 | Ti 50%, Cl 47%; stretches Ti–Cl |
| 458.1 | A | 0.0301 | 0.562 | 5.29 | 8.42 | 0.47 | 1.9 | Ti 51%, Cl 46%; stretches Ti–Cl |
| 462.4 | A | 0.292 | 0.0749 | 13.7 | 23.5 | 0.02 | 5.3 | Ti 50%, Cl 47%; stretches Ti–Cl |
| 473.7 | A | 0.0571 | 1.57 | 13.6 | 10.9 | 0.53 | 2.4 | Ti 50%, Cl 47%; stretches Ti–Cl |
| 480.2 | A | 0.0458 | 0.695 | 6.92 | 9.91 | 0.43 | 2.1 | Ti 48%, Cl 47%; stretches Ti–Cl |
| 484.4 | A | 0.0074 | 1.41 | 10.2 | 9.87 | 0.71 | 2.1 | Ti 51%, Cl 46%; stretches Ti–Cl |
| 486.5 | A | 0.0095 | 0.418 | 3.35 | 5.93 | 0.60 | 1.2 | Cl 43%, Al 35%, Ti 23%; stretches Al–Cl and Ti–Cl |
| 488.0 | A | 0.0006 | 0.351 | 2.48 | 10.6 | 0.74 | 2.2 | Cl 44%, Ti 38%, Al 17%; stretches Ti–Cl |
| 489.7 | A | 0.815 | 0.415 | 39.6 | 25.8 | 0.03 | 5.4 | Cl 44%, Ti 32%, Al 24%; stretches Ti–Cl and Al–Cl |
| 490.9 | A | 0.683 | 0.207 | 32.2 | 22.8 | 0.02 | 4.7 | Cl 43%, Al 30%, Ti 27%; stretches Ti–Cl and Al–Cl |
| 491.7 | A | 0.0585 | 0.796 | 8.20 | 12.2 | 0.41 | 2.5 | Ti 50%, Cl 46%; stretches Ti–Cl |
| 494.1 | A | 0.0096 | 0.231 | 2.05 | 6.70 | 0.51 | 1.4 | Ti 49%, Cl 45%; stretches Ti–Cl |
| 498.9 | A | 0.0119 | 1.64 | 12.0 | 12.9 | 0.69 | 2.6 | Ti 51%, Cl 46%; stretches Ti–Cl |
| 502.9 | A | 0.0449 | 1.46 | 12.2 | 9.35 | 0.56 | 1.9 | Ti 51%, Cl 46%; stretches Ti–Cl |
| 507.2 | A | 0.0049 | 0.412 | 3.10 | 4.99 | 0.66 | 1.0 | Ti 47%, Cl 45%; stretches Ti–Cl |
| 516.7 | A | 0.0183 | 2.34 | 17.2 | 14.7 | 0.69 | 2.8 | Al 63%, Cl 34%; stretches Al–Cl |
| 522.4 | A | 0.0017 | 0.846 | 6.00 | 6.04 | 0.73 | 1.2 | Al 61%, Cl 35%; stretches Al–Cl |
| 522.7 | A | 0.0002 | 0.325 | 2.28 | 3.13 | 0.75 | 0.6 | Al 63%, Cl 35%; stretches Al–Cl |
| 530.4 | A | 0 | 0.0058 | 0.0407 | 0.0414 | 0.74 | 0.0 | Al 58%, Cl 35%; stretches Al–Cl |
| 566.2 | A | 0.0238 | 0.872 | 7.17 | 5.67 | 0.57 | 1.0 | Al 66%, Cl 34%; stretches Al–Cl |
| 570.2 | A | 0.0001 | 0.0021 | 0.0178 | 0.0207 | 0.56 | 0.0 | Al 66%, Cl 33%; stretches Al–Cl |
| 577.4 | A | 0.0052 | 5.27 | 37.1 | 36.3 | 0.74 | 6.1 | Al 67%, Cl 33%; stretches Al–Cl |
| 580.0 | A | 0 | 0.0280 | 0.197 | 0.806 | 0.74 | 0.1 | Al 67%, Cl 32%; stretches Al–Cl |
| 586.2 | A | 0.0003 | 0.0158 | 0.125 | 0.112 | 0.61 | 0.0 | Al 68%, Cl 32%; stretches Al–Cl |
| 587.7 | A | 0.143 | 0.336 | 8.81 | 8.49 | 0.13 | 1.4 | Al 68%, Cl 32%; stretches Al–Cl |

The Raman tensors are static ones, which hold for a laser well below the crystal's electronic transitions. On its k-mesh, r²SCAN+rVV10 gives 2.96 eV for both the gap and the smallest direct gap. The r²SCAN run for the field gives a gap of 2.94 eV on its own mesh. The laser's 2.33 eV is 0.61 eV below the smallest calculated gap, where the approach to resonance can already strengthen some lines more than others.

These gaps are only a guide to where absorption starts, since semilocal functionals tend to make gaps too small, a k-mesh can miss the band edges, and excitons are left out. The modes' frequencies and symmetries don't depend on the laser, but the strengths are those of scattering far from resonance, and a spectrum measured with this laser may have different ones.

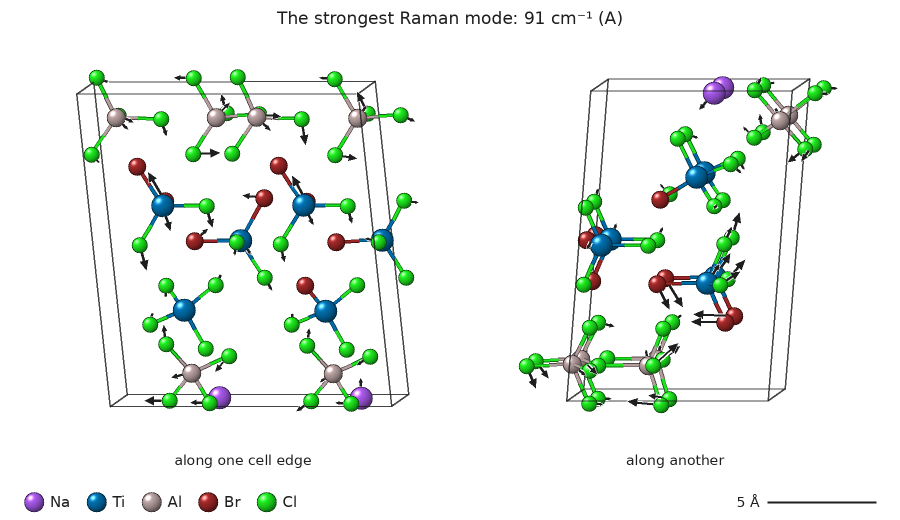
The strongest Raman mode of ordering F1-533 (P1), at 91 cm⁻¹ (A). Its kinetic energy and motion: Br 49%, Cl 42%. The arrows give the atoms' displacements, much enlarged and seen along two edges of the cell. Those under 15% of the largest are left out.

With each line a Lorentzian of 6 cm⁻¹, an assumed width, the spectrum's peaks are as follows, in % of the tallest.

| cm⁻¹ | Height |
| --- | --- |
| 30 | 23.0 |
| 36 | 31.0 |
| 46 | 34.4 |
| 65 | 13.6 |
| 91 | 50.9 |
| 111 | 100.0 |
| 125 | 97.3 |
| 153 | 8.4 |
| 163 | 10.0 |
| 171 | 5.3 |
| 175 | 5.1 |
| 185 | 4.0 |
| 199 | 1.4 |
| 292 | 75.3 |
| 301 | 35.6 |
| 328 | 39.8 |
| 362 | 1.9 |
| 382 | 24.5 |
| 395 | 8.8 |
| 399 | 9.1 |
| 416 | 1.1 |
| 442 | 6.5 |
| 458 | 3.0 |
| 462 | 2.9 |
| 474 | 1.7 |
| 490 | 5.6 |
| 517 | 1.4 |
| 522 | 1.1 |
| 566 | 0.6 |
| 578 | 2.3 |
| 587 | 0.7 |

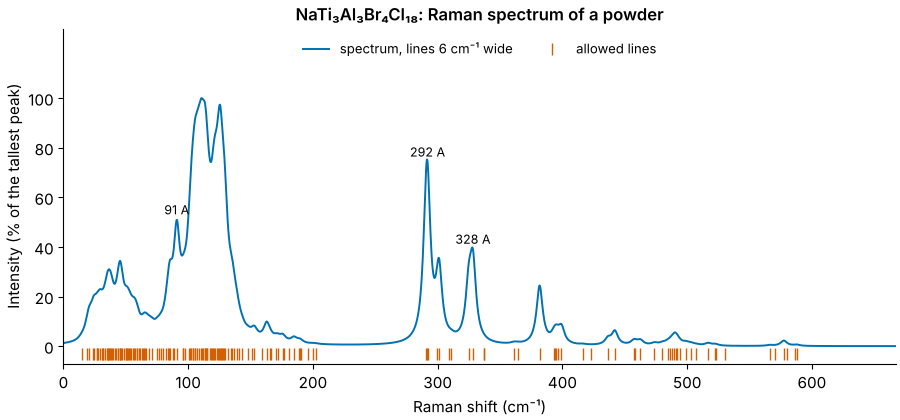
The Stokes Raman spectrum of a powder of ordering F1-533 (P1), for a laser at 532 nm and 300 K, with resonance left out, with an assumed width of 6 cm⁻¹. The ticks mark every real line that symmetry allows.

#### Error bars

The program's bound of 0.507 Å² is 3% of the largest slope, 14.8 Å². An area goes as a slope's square, so the strongest lines' areas are within about 7%, and weak lines' less well.

The error bars are numerical, and rounded up. They leave out the functional's own error, which is usually the larger, and all effects of temperature.

### Ordering F1-216 (P1)

#### The Raman tensors

A vibration scatters light if it changes the polarisability. The modes are from r²SCAN+rVV10. Third-order perturbation theory in r²SCAN, in our DFT code, gives how a shift of each atom changes the cell's polarisability. It bounds its own error by the change between its k-meshes and by a sum rule.

It returned these slopes of the polarisability in Å², for a shift of each atom along each axis, and 0.49 Å² as the bound on any one's error. They were then made to sum to zero over the atoms, and averaged over the symmetry.

| Atom | Shift | xx | yy | zz | yz | xz | xy |
| --- | --- | --- | --- | --- | --- | --- | --- |
| Na1 | x | -0.3839 | -0.3389 | -0.2388 | -0.1294 | 0.1088 | 0.0678 |
| Na1 | y | -0.0452 | 0.1232 | -0.0506 | -0.0915 | 0.0502 | -0.1018 |
| Na1 | z | 0.3266 | 0.3266 | 0.0016 | 0.1094 | -0.3517 | 0.3820 |
| Na2 | x | -0.4475 | -0.3008 | -0.1661 | -0.1286 | 0.1687 | 0.0542 |
| Na2 | y | -0.0338 | 0.1668 | -0.0060 | -0.0494 | 0.0808 | -0.1267 |
| Na2 | z | 0.4188 | 0.3388 | 0.0710 | 0.1037 | -0.3549 | 0.3702 |
| Al1 | x | -0.6248 | 0.6645 | 0.1533 | 1.7008 | 0.0256 | -0.6403 |
| Al1 | y | 0.2451 | -0.3622 | 0.9171 | -0.7685 | 0.8602 | 0.3910 |
| Al1 | z | -0.6989 | -0.9321 | -0.0249 | 0.7853 | -0.1856 | 0.9652 |
| Al2 | x | 0.7722 | 0.3346 | -0.0949 | -0.4820 | 0.2465 | -0.2675 |
| Al2 | y | 0.1059 | -0.0479 | 0.9586 | 0.0870 | -0.2649 | -0.3551 |
| Al2 | z | 0.6221 | 0.9601 | 0.5472 | 1.1418 | -1.0437 | 0.1130 |
| Al3 | x | -0.2366 | -0.4263 | -0.9879 | 0.2106 | -0.1365 | 0.2146 |
| Al3 | y | -0.0951 | -0.5716 | 0.0449 | 0.0525 | -0.1790 | -0.3813 |
| Al3 | z | 1.0670 | 0.2701 | -0.3681 | 1.3502 | -0.8569 | 0.3512 |
| Al4 | x | -0.9535 | 0.6376 | 0.0667 | 1.5454 | 0.0943 | -0.6215 |
| Al4 | y | 0.5591 | -0.3962 | 0.9234 | -0.7182 | 1.2185 | 0.2250 |
| Al4 | z | -0.7378 | -0.9593 | 0.4300 | 0.3835 | -0.1220 | 1.0061 |
| Al5 | x | 0.7980 | 0.2966 | -0.1158 | -0.5153 | 0.3450 | -0.2750 |
| Al5 | y | 0.0476 | -0.0403 | 0.9291 | -0.0316 | -0.3385 | -0.2697 |
| Al5 | z | 0.5705 | 0.9897 | 0.4550 | 1.2297 | -0.9637 | 0.1779 |
| Al6 | x | -0.2302 | -0.4630 | -1.0282 | 0.2094 | -0.1370 | 0.1818 |
| Al6 | y | -0.1021 | -0.6014 | 0.1187 | 0.1601 | -0.1418 | -0.3856 |
| Al6 | z | 1.1953 | 0.2445 | -0.4376 | 1.4195 | -0.9115 | 0.3684 |
| Ti1 | x | 1.5710 | 1.8679 | 1.1491 | 0.0328 | 0.3502 | 0.0829 |
| Ti1 | y | 1.2842 | 0.4534 | 0.1857 | 0.6310 | -0.2410 | -0.3446 |
| Ti1 | z | 1.2659 | 1.5832 | 1.1641 | -0.4218 | 0.1575 | -0.6221 |
| Ti2 | x | 2.0934 | -0.4782 | 0.7379 | -0.4644 | -0.3512 | 0.1099 |
| Ti2 | y | -1.3349 | -1.5163 | -1.0025 | -0.0989 | -0.3534 | 0.0566 |
| Ti2 | z | 0.6975 | 0.8751 | -1.4572 | 0.1171 | -0.0002 | 1.2519 |
| Ti3 | x | 1.4027 | -1.0429 | 0.0061 | -1.3523 | 0.1187 | 1.1024 |
| Ti3 | y | 0.3353 | 0.3639 | -0.4746 | 0.0272 | -0.4454 | 0.2876 |
| Ti3 | z | -1.3399 | -0.4804 | 1.6598 | -1.3798 | 1.2193 | -1.1917 |
| Ti4 | x | -2.0335 | -0.1002 | 0.0231 | 0.5079 | 0.7426 | -0.2778 |
| Ti4 | y | -0.9913 | -1.3313 | -0.3487 | -0.0174 | -0.0715 | -1.0135 |
| Ti4 | z | 1.7873 | 1.9334 | 1.0537 | -0.3667 | 0.0744 | -0.0535 |
| Ti5 | x | 3.5321 | -0.0550 | 0.7476 | -0.5410 | -0.2105 | 0.4283 |
| Ti5 | y | -0.4348 | -0.1629 | -0.0169 | 0.0167 | -0.3206 | 0.5567 |
| Ti5 | z | 0.0753 | 0.6058 | -1.2204 | 0.3810 | 0.1372 | 1.0745 |
| Ti6 | x | 2.8802 | -0.3448 | 0.6493 | -1.2723 | -0.3719 | 1.5858 |
| Ti6 | y | 1.2474 | 0.7238 | 0.2013 | -0.4540 | -0.7046 | 0.7595 |
| Ti6 | z | -1.6939 | -0.9792 | 0.3040 | -0.9397 | 1.6674 | -1.2430 |
| Cl1 | x | -5.5312 | -2.3628 | -2.5047 | 0.2787 | -0.3258 | 0.6270 |
| Cl1 | y | 1.3695 | 1.7579 | 0.6568 | -0.2000 | 0.0937 | -1.3334 |
| Cl1 | z | -0.5774 | -0.0934 | -0.9094 | -0.0618 | -1.6404 | -0.1430 |
| Cl2 | x | 2.0405 | 1.3792 | 1.2310 | 0.4457 | -1.0974 | -0.8828 |
| Cl2 | y | -1.6440 | -2.9352 | -1.5575 | -1.7046 | 0.5397 | 0.9897 |
| Cl2 | z | -2.1176 | -2.4469 | -4.6246 | -1.3934 | 1.0429 | 0.2406 |
| Cl3 | x | 5.0499 | 2.7732 | -0.4472 | -0.2710 | -3.1506 | -1.6902 |
| Cl3 | y | -2.3893 | -7.3995 | -0.4373 | -3.0997 | -0.5596 | 1.3032 |
| Cl3 | z | -4.1366 | -4.2037 | -6.2711 | -0.8585 | 0.0487 | -1.4247 |
| Cl4 | x | 0.0980 | -0.2748 | 0.5601 | -0.1575 | -0.0445 | 1.0437 |
| Cl4 | y | 1.9893 | 5.4367 | 2.4609 | -0.1974 | -0.0721 | 0.0803 |
| Cl4 | z | -0.4539 | -0.6219 | -0.3178 | 1.4142 | 0.9471 | -0.3255 |
| Cl5 | x | 4.0484 | 1.4652 | 1.8808 | -0.3804 | 0.5354 | -0.1850 |
| Cl5 | y | -0.1981 | -0.2408 | -1.0514 | 0.2378 | -0.1795 | 1.2011 |
| Cl5 | z | 0.9640 | 0.5526 | 2.2241 | -1.1049 | 1.1629 | -0.1015 |
| Cl6 | x | -5.0682 | -0.8713 | -1.6690 | 0.5262 | -3.1465 | 0.7384 |
| Cl6 | y | 1.0213 | 4.3382 | 1.7957 | -3.1018 | 0.1008 | -0.5829 |
| Cl6 | z | -3.1509 | -3.0020 | -9.3598 | 1.1319 | -0.7472 | 0.0945 |
| Cl7 | x | 0.9181 | 0.5441 | 1.0095 | -0.0987 | 0.6276 | -0.3166 |
| Cl7 | y | -0.5967 | -2.0198 | -1.1331 | 2.3223 | -0.2366 | 0.5135 |
| Cl7 | z | 1.0219 | 2.7282 | 5.8931 | -0.9704 | 1.1284 | -0.3813 |
| Cl8 | x | 6.1894 | 2.0199 | 1.6247 | 0.4627 | 3.1913 | 3.7734 |
| Cl8 | y | 4.1393 | 8.9248 | 3.7490 | 2.3499 | -0.2213 | 1.4291 |
| Cl8 | z | 3.6461 | 2.5436 | 6.6976 | 2.6001 | -0.0669 | -0.2515 |
| Cl9 | x | -2.2255 | -0.6607 | -2.0301 | -0.1570 | -0.8496 | -1.1898 |
| Cl9 | y | -1.7452 | -3.4526 | -2.3830 | -1.3993 | 0.1463 | -0.4087 |
| Cl9 | z | -1.4505 | -1.7763 | -4.2792 | -0.8935 | -1.4404 | -0.2131 |
| Cl10 | x | 8.2959 | 3.5782 | 3.9245 | -0.2219 | -0.7842 | -2.2895 |
| Cl10 | y | -2.2376 | -9.5884 | -3.3193 | -0.8728 | -0.2630 | 2.6260 |
| Cl10 | z | -1.0024 | -0.6733 | -4.4337 | -2.1977 | 2.7151 | -0.0642 |
| Cl11 | x | 8.1135 | 4.9468 | 3.0316 | -0.2885 | 0.2170 | -0.7770 |
| Cl11 | y | -0.3408 | 0.1423 | 0.2825 | 0.2076 | 0.2580 | 5.4555 |
| Cl11 | z | 0.5403 | 0.1144 | 0.5004 | 0.5728 | 3.9326 | 0.2763 |
| Cl12 | x | 3.3386 | 0.9721 | 2.0519 | -0.6709 | 1.9881 | -0.6294 |
| Cl12 | y | -2.0297 | -3.1222 | -2.4278 | 2.1597 | -0.1743 | 0.5792 |
| Cl12 | z | 3.1790 | 2.2207 | 4.3918 | -1.7423 | 1.3234 | -0.2978 |
| Cl13 | x | 4.2311 | 2.1251 | 1.1024 | 0.9359 | 2.8009 | -2.1420 |
| Cl13 | y | -1.8473 | -6.5004 | -1.5041 | 2.8087 | 0.7932 | 2.1317 |
| Cl13 | z | 3.2907 | 2.8973 | 9.0885 | -1.8139 | 1.8724 | 0.3598 |
| Cl14 | x | -9.2708 | -3.3620 | -3.2893 | 0.6650 | 1.2304 | -2.3299 |
| Cl14 | y | -2.3731 | -5.4175 | -1.4845 | 2.6870 | 0.7818 | -3.7210 |
| Cl14 | z | 1.4965 | 2.5665 | 5.9934 | -0.8324 | -2.8282 | 0.4974 |
| Cl15 | x | -4.3070 | -2.4977 | -0.6061 | 0.8024 | 2.9635 | 2.0096 |
| Cl15 | y | 2.9561 | 6.1318 | 0.9318 | 2.4978 | 0.9036 | -1.7036 |
| Cl15 | z | 4.1804 | 3.2474 | 7.2954 | 0.3629 | -0.3981 | 1.0002 |
| Cl16 | x | 2.3895 | 1.1859 | 1.2704 | 0.1757 | -1.9884 | -1.0246 |
| Cl16 | y | -2.3913 | -2.9187 | -1.9241 | -1.4090 | 0.4568 | 0.7543 |
| Cl16 | z | -3.4043 | -2.0553 | -5.5282 | -0.8435 | 1.3696 | -0.0103 |
| Cl17 | x | -2.2959 | -2.0864 | -0.6155 | -0.2869 | 1.3792 | 1.3668 |
| Cl17 | y | 2.2165 | 5.4434 | 2.8980 | 1.8256 | -0.3481 | -2.2266 |
| Cl17 | z | 1.7577 | 1.8770 | 2.9845 | 1.3681 | -0.4186 | -0.3401 |
| Cl18 | x | -1.9413 | -0.8773 | -1.0298 | -0.1920 | 0.2026 | 1.2003 |
| Cl18 | y | 1.6984 | 3.7437 | 1.9558 | 0.1546 | -0.0493 | -0.4503 |
| Cl18 | z | 0.1815 | 0.1877 | -0.6627 | 0.9195 | -0.6225 | -0.2336 |
| Cl19 | x | -5.6490 | -2.4623 | -2.4150 | 0.3059 | -0.4424 | 0.6315 |
| Cl19 | y | 1.3156 | 1.7024 | 0.6066 | -0.3955 | 0.1023 | -1.4496 |
| Cl19 | z | -0.7514 | -0.3215 | -0.7430 | -0.0667 | -1.5673 | -0.1310 |
| Cl20 | x | 2.0748 | 1.4521 | 1.1618 | 0.2486 | -0.8531 | -0.7879 |
| Cl20 | y | -1.5815 | -3.1118 | -1.4499 | -1.6107 | 0.3860 | 0.9938 |
| Cl20 | z | -1.7976 | -2.3987 | -4.8289 | -1.1865 | 0.8584 | 0.1244 |
| Cl21 | x | 5.0240 | 2.9070 | -0.2126 | -0.1720 | -2.8284 | -1.4328 |
| Cl21 | y | -1.9929 | -7.5315 | -0.5279 | -3.1633 | -0.5208 | 1.5980 |
| Cl21 | z | -3.5817 | -4.0472 | -6.9885 | -0.7319 | 0.1686 | -0.9724 |
| Cl22 | x | -4.0311 | -0.5779 | -1.3849 | 0.3525 | 0.6205 | -4.8430 |
| Cl22 | y | -5.1994 | -11.6505 | -2.8573 | 0.4285 | -0.1970 | -0.1143 |
| Cl22 | z | 0.4230 | -0.6836 | 0.5398 | -2.6786 | -1.5993 | 0.1589 |
| Cl23 | x | 0.0859 | -0.2751 | 0.5439 | -0.1409 | -0.0619 | 1.0728 |
| Cl23 | y | 1.9942 | 5.6351 | 2.3584 | -0.2223 | -0.1008 | 0.0533 |
| Cl23 | z | -0.4433 | -0.6457 | -0.3041 | 1.3435 | 0.9252 | -0.2917 |
| Cl24 | x | 4.0203 | 1.4047 | 1.9900 | -0.4137 | 0.6243 | -0.1541 |
| Cl24 | y | -0.1021 | -0.2108 | -1.0061 | 0.2706 | -0.2097 | 1.1909 |
| Cl24 | z | 0.9779 | 0.5730 | 2.2072 | -1.0674 | 1.1971 | -0.0883 |
| Cl25 | x | -5.0781 | -0.9064 | -1.9304 | 0.6152 | -3.0329 | 0.4743 |
| Cl25 | y | 0.8650 | 4.2718 | 1.8260 | -3.3056 | 0.0309 | -0.4665 |
| Cl25 | z | -3.6002 | -2.8128 | -9.6677 | 1.3662 | -0.3367 | 0.0294 |
| Cl26 | x | 0.9148 | 0.4980 | 0.9247 | -0.1804 | 0.7068 | -0.3406 |
| Cl26 | y | -0.6623 | -1.9807 | -0.9590 | 2.2626 | -0.2801 | 0.4949 |
| Cl26 | z | 1.1459 | 2.6384 | 5.7492 | -0.8965 | 1.0951 | -0.4612 |
| Cl27 | x | 5.9444 | 1.6632 | 1.6813 | 0.4534 | 2.4863 | 2.9755 |
| Cl27 | y | 3.4300 | 9.2482 | 3.8976 | 1.7926 | -0.8197 | 1.2679 |
| Cl27 | z | 3.7215 | 2.0689 | 7.5831 | 2.3725 | 0.0757 | -0.0569 |
| Cl28 | x | -2.3247 | -0.6354 | -2.2319 | -0.1075 | -0.9751 | -1.1104 |
| Cl28 | y | -1.6917 | -3.1903 | -2.3210 | -1.2903 | 0.0276 | -0.3258 |
| Cl28 | z | -1.5925 | -1.6368 | -4.9141 | -0.6048 | -1.5769 | -0.1472 |
| Cl29 | x | 9.3339 | 3.4353 | 4.3903 | -0.3674 | -1.2412 | -2.0384 |
| Cl29 | y | -2.7844 | -8.6033 | -3.7157 | -0.6395 | 0.1851 | 2.8104 |
| Cl29 | z | -1.0237 | -0.9239 | -4.5944 | -1.8509 | 3.2876 | 0.0608 |
| Cl30 | x | 3.5207 | 0.8600 | 2.2427 | -0.5519 | 2.3439 | -0.6120 |
| Cl30 | y | -2.4521 | -3.1168 | -2.4949 | 1.5234 | -0.2558 | 0.5358 |
| Cl30 | z | 3.8419 | 1.4972 | 4.0258 | -1.4834 | 1.6286 | -0.2687 |
| Cl31 | x | 4.3548 | 2.2289 | 1.1290 | 0.9473 | 2.7819 | -1.9313 |
| Cl31 | y | -1.7089 | -6.7403 | -1.3566 | 2.6698 | 0.8590 | 2.3248 |
| Cl31 | z | 3.3972 | 2.6523 | 8.8491 | -1.3453 | 1.9261 | 0.1611 |
| Cl32 | x | 3.5834 | 0.4684 | 1.2933 | -0.2502 | -0.5165 | 4.6268 |
| Cl32 | y | 5.2217 | 10.3888 | 3.1526 | -0.3674 | 0.1099 | 0.0981 |
| Cl32 | z | -0.5268 | -0.0908 | -0.1054 | 2.9296 | 1.5163 | 0.0956 |
| Cl33 | x | -3.8954 | -2.7707 | -0.4529 | 0.9662 | 3.2011 | 1.6743 |
| Cl33 | y | 2.1922 | 6.2892 | 0.8517 | 2.6120 | 0.9153 | -1.3190 |
| Cl33 | z | 3.8491 | 3.9599 | 7.3047 | 0.4536 | -0.1022 | 1.2690 |
| Cl34 | x | 2.2996 | 1.2736 | 1.3030 | 0.1556 | -1.8997 | -1.1222 |
| Cl34 | y | -2.3939 | -3.0862 | -1.9107 | -1.5731 | 0.3349 | 0.6954 |
| Cl34 | z | -3.1761 | -2.2973 | -5.3545 | -0.8566 | 1.4320 | -0.1167 |
| Cl35 | x | -2.3081 | -2.1012 | -0.6770 | -0.1839 | 1.5838 | 1.1607 |
| Cl35 | y | 1.9931 | 5.1417 | 2.8465 | 1.7426 | -0.3091 | -2.0527 |
| Cl35 | z | 2.0085 | 1.8942 | 2.9946 | 1.2778 | -0.6452 | -0.2585 |
| Cl36 | x | -2.0208 | -0.8903 | -1.0402 | -0.2349 | 0.2198 | 1.2090 |
| Cl36 | y | 1.6536 | 3.8081 | 1.9189 | 0.1408 | -0.0320 | -0.4130 |
| Cl36 | z | 0.1606 | 0.2393 | -0.6119 | 0.8772 | -0.6390 | -0.2314 |
| Br1 | x | -5.7687 | -2.7206 | -1.7502 | -1.3384 | -4.0984 | 3.2954 |
| Br1 | y | 3.4085 | 11.0248 | 2.0116 | -4.0841 | -1.1385 | -1.3861 |
| Br1 | z | -5.0231 | -5.0380 | -9.9123 | 2.8194 | -2.3893 | -0.7196 |
| Br2 | x | -4.8938 | -0.9976 | -1.2643 | 0.6630 | 0.4324 | -6.3490 |
| Br2 | y | -6.6290 | -13.9870 | -3.3097 | 0.0163 | 0.3050 | 0.6060 |
| Br2 | z | 0.5379 | -0.6221 | -0.0596 | -3.4746 | -1.3363 | 0.4603 |
| Br3 | x | -12.4697 | -5.2594 | -4.8086 | 0.3747 | -0.2565 | 0.0835 |
| Br3 | y | 0.0864 | -0.8356 | -0.4159 | -0.2941 | -0.4322 | -6.0873 |
| Br3 | z | -0.4623 | -0.4928 | 0.2785 | -0.6083 | -4.9650 | 0.1410 |
| Br4 | x | 5.4773 | 0.7385 | 1.4911 | -0.5929 | -0.6707 | 5.5033 |
| Br4 | y | 5.8061 | 13.1204 | 3.8618 | -0.2284 | 0.2152 | 0.3117 |
| Br4 | z | -1.1417 | 0.0330 | -0.6274 | 3.6674 | 1.7225 | -0.0783 |
| Br5 | x | -7.0736 | -2.7214 | -1.8973 | -1.7106 | -4.5383 | 2.4068 |
| Br5 | y | 3.4882 | 10.4301 | 1.3305 | -3.7799 | -1.2694 | -1.9139 |
| Br5 | z | -6.2296 | -4.8623 | -10.2663 | 1.7461 | -2.9547 | -1.0975 |
| Br6 | x | -12.3417 | -5.4986 | -4.5649 | 0.2470 | -0.2136 | -0.0353 |
| Br6 | y | 0.2484 | 0.2404 | -0.2610 | -0.6117 | -0.0200 | -6.6989 |
| Br6 | z | -0.4511 | -0.8378 | 0.6270 | -0.2498 | -4.7292 | 0.3171 |
| Br7 | x | 10.8517 | 6.3816 | 4.1626 | -0.4798 | -0.2944 | -1.0902 |
| Br7 | y | -0.0651 | 0.7878 | 0.3392 | 0.3551 | -0.1853 | 8.2618 |
| Br7 | z | 0.3131 | 0.1980 | 0.3564 | 0.4298 | 5.2427 | -0.0998 |
| Br8 | x | -11.8434 | -3.7427 | -4.0802 | 0.5060 | 2.1801 | -2.3148 |
| Br8 | y | -2.8250 | -7.1687 | -2.3035 | 3.7401 | 1.1801 | -4.9509 |
| Br8 | z | 1.9045 | 3.1179 | 7.6022 | -1.7520 | -4.0816 | 0.5691 |

Summing over the atoms with a mode's eigenvector, over the roots of the masses, gives its Raman tensor, in Å²/√amu. A degenerate mode has one for each partner.

| cm⁻¹ | Symmetry | xx | yy | zz | yz | xz | xy |
| --- | --- | --- | --- | --- | --- | --- | --- |
| 15.1 | A | 0.029 | -0.059 | 0.035 | -0.043 | 0.011 | 0.009 |
| 19.7 | A | -0.065 | -0.037 | 0.027 | 0.062 | 0.030 | -0.042 |
| 21.1 | A | 0.004 | -0.055 | 0.025 | -0.002 | -0.037 | -0.032 |
| 23.5 | A | -0.149 | -0.066 | 0.005 | 0.025 | 0.043 | 0.012 |
| 24.7 | A | 0.046 | 0.029 | 0.006 | 0.007 | 0.031 | -0.009 |
| 26.1 | A | 0.123 | 0.017 | -0.073 | 0.060 | 0.013 | -0.136 |
| 26.5 | A | -0.089 | -0.128 | -0.017 | -0.005 | 0.063 | 0.023 |
| 27.3 | A | -0.043 | 0.022 | -0.007 | -0.057 | 0.019 | 0.064 |
| 29.3 | A | 0.055 | 0.050 | -0.022 | -0.100 | 0.013 | 0.116 |
| 30.8 | A | 0.043 | -0.122 | -0.037 | -0.024 | -0.024 | 0.058 |
| 31.1 | A | 0.019 | -0.100 | 0.046 | -0.030 | -0.109 | -0.023 |
| 32.1 | A | 0.018 | 0.039 | -0.026 | -0.136 | 0.028 | 0.018 |
| 33.2 | A | 0.004 | -0.057 | -0.003 | -0.052 | 0.001 | 0.043 |
| 34.3 | A | 0.019 | -0.014 | 0.000 | 0.052 | -0.027 | -0.057 |
| 35.4 | A | 0.102 | 0.251 | -0.148 | -0.071 | -0.108 | 0.023 |
| 36.8 | A | 0.018 | 0.165 | -0.086 | -0.040 | -0.117 | -0.022 |
| 37.6 | A | 0.019 | 0.107 | -0.056 | 0.022 | -0.045 | 0.106 |
| 38.7 | A | 0.148 | 0.021 | -0.056 | 0.011 | 0.072 | 0.023 |
| 39.5 | A | -0.155 | 0.024 | 0.013 | -0.061 | -0.009 | 0.079 |
| 40.3 | A | 0.135 | -0.033 | 0.036 | -0.032 | -0.087 | 0.102 |
| 40.9 | A | -0.017 | -0.104 | 0.033 | 0.041 | 0.060 | 0.021 |
| 41.2 | A | 0.083 | -0.040 | 0.027 | 0.006 | 0.047 | -0.130 |
| 42.1 | A | 0.063 | -0.139 | 0.063 | 0.061 | 0.010 | -0.023 |
| 43.6 | A | 0.111 | 0.007 | -0.018 | -0.089 | 0.020 | 0.088 |
| 44.7 | A | -0.100 | -0.015 | -0.023 | -0.055 | 0.087 | -0.067 |
| 45.0 | A | 0.172 | -0.092 | -0.024 | 0.109 | 0.098 | 0.002 |
| 45.4 | A | 0.002 | -0.098 | 0.013 | -0.101 | -0.080 | 0.191 |
| 46.5 | A | -0.057 | 0.175 | 0.017 | -0.013 | -0.029 | -0.009 |
| 48.0 | A | -0.052 | -0.091 | 0.115 | -0.174 | -0.112 | 0.067 |
| 48.6 | A | 0.024 | -0.021 | 0.009 | 0.017 | 0.048 | -0.042 |
| 50.9 | A | -0.078 | 0.001 | -0.007 | 0.053 | 0.090 | 0.021 |
| 51.6 | A | -0.079 | -0.029 | -0.041 | -0.005 | -0.166 | 0.064 |
| 52.0 | A | 0.185 | 0.203 | -0.046 | -0.102 | 0.072 | -0.016 |
| 53.3 | A | -0.035 | 0.090 | 0.067 | -0.076 | -0.001 | 0.040 |
| 54.2 | A | -0.061 | 0.201 | -0.080 | -0.035 | 0.020 | -0.197 |
| 54.4 | A | 0.297 | -0.092 | -0.096 | 0.007 | -0.008 | 0.048 |
| 55.2 | A | 0.113 | 0.164 | -0.171 | 0.018 | 0.013 | -0.118 |
| 56.5 | A | -0.003 | 0.003 | -0.133 | 0.028 | 0.030 | -0.102 |
| 58.6 | A | -0.198 | 0.148 | -0.020 | 0.109 | -0.007 | -0.092 |
| 59.1 | A | 0.178 | -0.160 | -0.041 | 0.040 | 0.079 | -0.014 |
| 60.1 | A | -0.023 | -0.030 | 0.082 | -0.010 | -0.066 | -0.195 |
| 61.0 | A | -0.045 | -0.131 | -0.054 | -0.083 | -0.064 | 0.067 |
| 61.7 | A | -0.033 | -0.049 | -0.018 | -0.111 | -0.075 | 0.013 |
| 62.3 | A | -0.027 | 0.100 | -0.044 | -0.023 | -0.022 | 0.060 |
| 63.6 | A | -0.043 | 0.093 | 0.016 | -0.102 | -0.030 | 0.018 |
| 64.3 | A | 0.063 | 0.004 | 0.019 | 0.132 | 0.232 | 0.017 |
| 65.2 | A | -0.137 | 0.169 | 0.075 | -0.042 | -0.168 | -0.141 |
| 65.8 | A | 0.041 | -0.054 | 0.012 | 0.034 | 0.065 | -0.017 |
| 66.9 | A | 0.044 | -0.081 | -0.061 | 0.034 | 0.025 | -0.160 |
| 68.4 | A | -0.015 | -0.115 | -0.055 | 0.020 | 0.062 | -0.019 |
| 69.5 | A | 0.003 | 0.129 | 0.038 | -0.094 | -0.150 | 0.154 |
| 74.1 | A | 0.169 | 0.048 | 0.032 | 0.079 | -0.017 | 0.051 |
| 75.1 | A | 0.069 | -0.008 | 0.043 | 0.085 | -0.020 | -0.016 |
| 76.0 | A | -0.168 | 0.109 | 0.057 | 0.032 | 0.118 | 0.019 |
| 80.2 | A | 0.049 | -0.021 | -0.038 | 0.008 | -0.005 | -0.049 |
| 81.0 | A | -0.040 | 0.138 | 0.001 | -0.033 | -0.106 | 0.040 |
| 82.6 | A | 0.016 | -0.121 | 0.081 | 0.091 | 0.066 | -0.023 |
| 85.4 | A | -0.133 | 0.022 | 0.198 | -0.048 | -0.128 | 0.024 |
| 87.0 | A | -0.023 | 0.136 | -0.055 | -0.012 | 0.181 | -0.424 |
| 87.9 | A | -0.174 | 0.597 | -0.179 | -0.469 | -0.381 | -0.266 |
| 90.0 | A | -0.118 | 0.021 | -0.033 | -0.287 | -0.652 | 0.481 |
| 91.1 | A | -0.350 | -0.230 | 0.070 | 0.200 | -0.050 | -0.253 |
| 94.6 | A | 0.279 | -0.062 | -0.220 | 0.185 | 0.288 | -0.190 |
| 94.9 | A | 0.150 | -0.077 | -0.292 | -0.038 | -0.062 | 0.068 |
| 96.3 | A | -0.384 | 0.199 | 0.408 | -0.166 | -0.209 | -0.067 |
| 100.0 | A | -0.111 | 0.375 | -0.207 | -0.426 | -0.313 | -0.501 |
| 100.2 | A | -0.358 | 0.191 | -0.123 | -0.141 | 0.050 | 0.217 |
| 102.8 | A | 0.383 | -0.677 | 0.054 | -0.162 | -0.086 | 0.871 |
| 103.4 | A | -0.206 | 0.999 | -0.618 | -0.739 | -0.426 | -0.524 |
| 105.0 | A | 0.121 | -0.538 | 0.421 | -0.061 | -0.371 | -0.422 |
| 106.0 | A | -0.044 | -0.079 | 0.283 | -0.371 | -0.182 | 0.671 |
| 106.4 | A | -0.114 | -0.213 | 0.108 | 0.080 | 0.006 | 0.025 |
| 107.5 | A | -0.202 | -0.473 | 0.543 | -0.406 | -1.249 | 0.303 |
| 108.0 | A | -0.575 | -0.013 | 0.011 | -0.135 | -0.024 | 0.737 |
| 109.5 | A | 0.059 | -0.348 | 0.374 | 0.203 | 0.155 | 1.043 |
| 111.2 | A | -0.396 | 0.260 | 0.259 | 0.207 | -0.063 | 0.189 |
| 111.5 | A | 0.072 | -0.102 | 0.511 | -0.181 | 0.352 | -0.294 |
| 112.7 | A | -0.571 | 0.585 | 0.238 | -0.273 | 0.131 | 0.098 |
| 113.0 | A | -0.534 | 0.664 | -0.086 | 0.175 | 0.205 | 0.038 |
| 113.4 | A | 0.142 | -0.061 | 0.024 | -0.379 | 0.393 | 0.107 |
| 114.1 | A | 0.688 | -0.284 | -0.435 | -0.104 | -0.246 | 0.288 |
| 115.6 | A | 0.222 | -0.457 | 0.241 | 0.196 | 0.152 | -0.568 |
| 116.2 | A | 0.485 | -1.020 | 0.727 | 0.397 | -0.214 | -0.097 |
| 117.3 | A | 0.153 | 0.136 | -0.149 | 0.061 | 0.051 | 0.165 |
| 118.6 | A | -0.369 | -0.332 | 0.585 | 0.297 | 0.291 | -0.321 |
| 119.7 | A | 0.313 | -0.792 | 0.784 | -0.490 | 0.154 | 0.298 |
| 120.2 | A | -0.553 | 0.473 | -0.111 | -0.090 | 0.066 | 0.074 |
| 121.7 | A | 0.740 | -0.240 | -0.430 | 0.091 | -0.315 | -0.334 |
| 122.9 | A | 0.137 | -0.070 | 0.123 | 0.012 | -0.118 | 0.607 |
| 123.1 | A | 0.404 | -0.297 | -0.152 | -0.294 | -0.245 | -0.264 |
| 124.2 | A | 0.619 | 0.390 | -0.496 | -0.013 | 0.280 | -0.416 |
| 125.0 | A | 0.677 | 0.101 | -0.184 | 0.122 | 0.696 | 0.544 |
| 125.6 | A | 0.174 | -0.228 | -0.201 | -0.343 | 0.458 | -0.519 |
| 126.3 | A | -0.681 | -0.435 | 0.891 | 0.474 | -0.315 | -0.236 |
| 127.7 | A | -0.491 | -0.033 | 0.358 | 0.119 | 0.329 | 0.140 |
| 129.8 | A | 0.550 | -1.010 | 0.326 | -0.662 | 0.326 | 0.579 |
| 130.3 | A | -0.015 | 0.637 | -0.335 | -0.265 | -0.565 | -0.605 |
| 132.1 | A | 0.119 | -0.311 | -0.042 | -0.030 | -0.208 | -0.428 |
| 134.7 | A | 0.031 | -0.282 | -0.067 | 0.215 | 0.490 | 0.329 |
| 136.1 | A | 0.363 | 0.545 | -0.470 | 0.135 | -0.378 | 0.357 |
| 136.7 | A | -0.404 | -0.512 | 0.661 | -0.427 | -0.113 | 0.168 |
| 139.0 | A | -0.303 | -0.276 | 0.353 | -0.408 | -0.248 | 0.435 |
| 140.6 | A | -0.146 | -0.128 | 0.137 | -0.102 | -0.042 | 0.081 |
| 142.4 | A | -0.152 | -0.172 | 0.138 | -0.099 | -0.007 | 0.115 |
| 147.5 | A | -0.079 | -0.290 | 0.298 | -0.057 | -0.062 | -0.074 |
| 150.9 | A | -0.109 | -0.002 | 0.134 | -0.067 | -0.138 | 0.003 |
| 152.1 | A | 0.263 | -0.144 | -0.278 | -0.023 | 0.394 | -0.150 |
| 158.1 | A | 0.035 | 0.045 | -0.113 | -0.015 | 0.117 | -0.071 |
| 163.3 | A | 0.052 | -0.575 | 0.483 | -0.301 | 0.516 | 0.454 |
| 165.8 | A | 0.021 | -0.030 | 0.007 | -0.072 | -0.007 | 0.033 |
| 166.1 | A | -0.175 | -0.037 | 0.347 | 0.017 | 0.242 | 0.115 |
| 170.3 | A | -0.023 | 0.053 | 0.042 | -0.180 | 0.213 | 0.026 |
| 171.3 | A | -0.142 | 0.020 | 0.169 | -0.129 | 0.251 | 0.056 |
| 176.1 | A | -0.453 | 0.276 | 0.095 | 0.380 | -0.022 | -0.087 |
| 177.1 | A | -0.003 | 0.002 | 0.026 | -0.005 | 0.006 | 0.016 |
| 181.8 | A | -0.010 | 0.079 | -0.006 | -0.045 | 0.036 | -0.012 |
| 184.7 | A | -0.050 | 0.300 | -0.106 | -0.525 | -0.126 | -0.035 |
| 188.9 | A | 0.049 | -0.062 | -0.151 | -0.085 | -0.037 | 0.023 |
| 190.1 | A | -0.133 | 0.291 | 0.354 | 0.174 | 0.063 | -0.087 |
| 191.2 | A | 0.048 | -0.026 | -0.142 | -0.137 | -0.049 | -0.001 |
| 196.6 | A | -0.013 | 0.005 | -0.066 | -0.033 | -0.013 | 0.020 |
| 201.2 | A | -0.037 | 0.085 | 0.218 | -0.086 | -0.039 | -0.127 |
| 205.9 | A | 0.002 | 0.041 | 0.091 | -0.120 | -0.054 | -0.087 |
| 291.1 | A | 1.614 | 1.900 | 1.244 | -0.127 | 0.057 | -0.082 |
| 291.9 | A | -2.030 | -2.259 | -1.418 | 0.129 | -0.070 | 0.034 |
| 292.6 | A | 2.283 | 2.337 | 1.768 | -0.110 | 0.132 | 0.017 |
| 300.3 | A | -0.165 | -0.091 | -0.148 | -0.008 | 0.001 | 0.005 |
| 302.1 | A | 2.061 | 1.924 | 2.077 | 0.109 | 0.000 | -0.402 |
| 311.1 | A | 0.016 | 0.149 | 0.115 | 0.002 | -0.024 | -0.083 |
| 313.0 | A | -0.389 | -0.090 | -0.011 | -0.075 | -0.059 | -0.124 |
| 325.5 | A | -1.779 | -1.706 | -1.247 | 0.053 | -0.132 | 0.023 |
| 328.1 | A | 2.655 | 2.293 | 2.437 | -0.177 | -0.296 | 0.245 |
| 337.5 | A | 0.197 | 0.137 | 0.188 | -0.041 | 0.023 | -0.030 |
| 337.8 | A | -0.174 | -0.149 | -0.193 | 0.044 | -0.033 | 0.032 |
| 360.9 | A | 0.379 | -0.418 | 0.058 | -0.057 | 0.238 | -0.160 |
| 364.0 | A | -0.019 | 0.130 | 0.022 | -0.005 | -0.083 | 0.032 |
| 381.8 | A | -2.332 | -2.290 | -2.367 | 0.062 | 0.028 | -0.158 |
| 389.2 | A | 0.162 | 0.414 | 0.022 | 0.117 | -0.131 | -0.028 |
| 392.4 | A | -0.502 | -0.292 | -0.224 | -0.167 | 0.101 | -0.010 |
| 394.4 | A | 0.100 | -0.624 | -0.253 | -0.077 | -0.155 | -0.074 |
| 396.8 | A | -0.139 | 0.046 | -0.129 | -0.001 | -0.033 | 0.046 |
| 398.8 | A | 1.005 | 1.706 | 1.973 | -0.014 | 0.380 | -0.260 |
| 416.2 | A | -0.041 | -0.049 | -0.318 | 0.264 | 0.078 | -0.083 |
| 422.2 | A | -0.066 | -0.047 | -0.081 | 0.007 | -0.040 | 0.011 |
| 436.5 | A | -0.610 | -0.872 | -1.330 | -0.020 | -0.362 | 0.375 |
| 439.9 | A | 0.385 | 1.253 | 0.829 | 0.014 | 0.090 | -0.090 |
| 456.7 | A | -0.503 | -0.517 | -0.605 | -0.087 | 0.014 | 0.083 |
| 459.1 | A | -0.482 | -1.078 | -0.629 | -0.144 | 0.046 | 0.008 |
| 461.9 | A | -0.388 | -0.079 | 0.080 | -0.156 | 0.159 | -0.055 |
| 473.4 | A | -0.365 | -0.506 | 0.076 | -0.170 | 0.211 | -0.135 |
| 479.3 | A | -0.102 | -0.504 | -0.283 | -0.155 | -0.058 | 0.231 |
| 483.8 | A | -0.046 | -0.127 | 0.205 | 0.208 | -0.059 | -0.060 |
| 485.8 | A | -0.028 | -0.332 | 0.036 | -0.424 | 0.301 | -0.241 |
| 488.4 | A | -0.091 | 0.066 | 0.375 | -0.080 | 0.119 | -0.035 |
| 489.1 | A | 1.025 | 0.783 | 0.301 | 0.397 | -0.395 | -0.281 |
| 492.0 | A | -0.996 | -0.905 | -1.176 | 0.065 | -0.026 | 0.160 |
| 492.1 | A | 0.294 | 0.706 | -0.159 | -0.019 | -0.189 | -0.032 |
| 494.6 | A | 0.051 | 0.497 | 0.012 | 0.132 | -0.045 | -0.024 |
| 499.6 | A | -0.101 | -0.359 | 0.172 | -0.652 | -0.120 | -0.575 |
| 502.4 | A | -0.215 | 0.281 | 0.349 | 0.168 | 0.171 | -0.664 |
| 505.8 | A | -0.109 | 0.208 | 0.178 | 0.239 | 0.240 | -0.287 |
| 516.6 | A | -0.295 | -0.628 | 0.600 | -0.470 | 0.428 | 0.018 |
| 522.3 | A | 0.179 | -0.140 | 0.155 | -0.034 | 0.131 | 0.467 |
| 522.9 | A | 0.166 | -0.073 | 0.218 | -0.021 | 0.156 | 0.287 |
| 530.1 | A | 0.041 | -0.007 | 0.025 | -0.017 | 0.043 | -0.018 |
| 566.0 | A | -0.516 | -0.044 | -0.067 | -0.401 | 0.250 | 0.051 |
| 570.7 | A | 0.118 | -0.019 | -0.011 | 0.122 | -0.060 | -0.009 |
| 576.5 | A | 0.264 | -0.270 | -0.218 | -1.068 | 0.603 | 0.010 |
| 579.2 | A | -0.115 | 0.091 | 0.096 | 0.190 | -0.187 | 0.003 |
| 586.3 | A | 0.005 | 0.076 | 0.099 | -0.029 | -0.073 | 0.032 |
| 588.0 | A | 0.426 | 0.192 | 0.569 | 0.055 | -0.301 | 0.039 |

#### The lines of a powder

A powder sees only a tensor's mean a and its anisotropy γ, summed in squares over any partners. The activity, here for each primitive cell, is 45a² + 7γ², and the depolarisation ratio is 3γ²/(45a² + 4γ²), which is 0.75 unless the mode keeps the whole symmetry. For the strongest line, at 328 cm⁻¹ (A), a² = 6.0596 and γ² = 0.6365 Å⁴/amu, so 45a² + 7γ² = 277.14. A line's area is the activity times (ν₀ − ν)⁴ (n + 1)/ν, where ν₀ is the laser's 18,797 cm⁻¹ and n is the mode's occupation, here 0.262 at 300 K. These modes include polar ones. Light that is sent straight back makes a wave along its own path, whose field mixes those modes and moves some of their scattering to other frequencies. So the waves were found for 300 directions, and each one's scattering was shared among the modes that it is made of, with a weight of 1/(1 + (Δ/15 cm⁻¹)⁴) for its distance Δ from each. That usually lowers a polar line's activity, and mixing can raise it. The depolarisation ratios are those of the plain tensors. For this line the activity that is seen becomes 285.11. As the share of the light that is sent straight back, this line's is 42.7 × 10⁻⁹ per cm and steradian.

| cm⁻¹ | Symmetry | a² | γ² | Activity (Å⁴/amu) | Activity seen | Depolarisation | Area (strongest = 100) | Kinetic energy and motion |
| --- | --- | --- | --- | --- | --- | --- | --- | --- |
| 15.1 | A | 0 | 0.0145 | 0.102 | 0.102 | 0.75 | 9.4 | Cl 76% |
| 19.7 | A | 0.0006 | 0.0260 | 0.210 | 0.206 | 0.59 | 11.3 | Cl 79% |
| 21.1 | A | 0.0001 | 0.0123 | 0.0893 | 0.0897 | 0.70 | 4.3 | Br 61%, Cl 32% |
| 23.5 | A | 0.0049 | 0.0257 | 0.400 | 0.403 | 0.24 | 15.7 | Cl 61%, Br 27% |
| 24.7 | A | 0.0007 | 0.0045 | 0.0640 | 0.0652 | 0.27 | 2.3 | Cl 66%, Br 16% |
| 26.1 | A | 0.0005 | 0.0959 | 0.694 | 0.679 | 0.71 | 21.5 | Br 45%, Cl 43% |
| 26.5 | A | 0.0061 | 0.0228 | 0.434 | 0.438 | 0.19 | 13.4 | Cl 44%, Br 42% |
| 27.3 | A | 0.0001 | 0.0263 | 0.188 | 0.198 | 0.72 | 5.8 | Cl 62%, Br 22% |
| 29.3 | A | 0.0008 | 0.0766 | 0.571 | 0.555 | 0.67 | 14.0 | Cl 55%, Br 35% |
| 30.8 | A | 0.0015 | 0.0340 | 0.304 | 0.308 | 0.50 | 7.1 | Cl 69%, Br 22% |
| 31.1 | A | 0.0001 | 0.0580 | 0.412 | 0.408 | 0.73 | 9.2 | Cl 63%, Br 28% |
| 32.1 | A | 0.0001 | 0.0619 | 0.438 | 0.447 | 0.74 | 9.5 | Br 48%, Cl 42% |
| 33.2 | A | 0.0003 | 0.0171 | 0.135 | 0.141 | 0.62 | 2.8 | Cl 58%, Br 27% |
| 34.3 | A | 0 | 0.0209 | 0.147 | 0.149 | 0.75 | 2.8 | Cl 48%, Br 43% |
| 35.4 | A | 0.0046 | 0.174 | 1.43 | 1.42 | 0.58 | 24.8 | Cl 46%, Br 43% |
| 36.8 | A | 0.0010 | 0.0955 | 0.716 | 0.720 | 0.67 | 11.7 | Br 50%, Cl 37% |
| 37.6 | A | 0.0006 | 0.0613 | 0.454 | 0.456 | 0.68 | 7.2 | Cl 58%, Br 31% |
| 38.7 | A | 0.0014 | 0.0493 | 0.409 | 0.413 | 0.57 | 6.1 | Cl 66%, Br 23% |
| 39.5 | A | 0.0015 | 0.0605 | 0.493 | 0.495 | 0.58 | 7.1 | Cl 54%, Br 34% |
| 40.3 | A | 0.0021 | 0.0789 | 0.647 | 0.645 | 0.58 | 8.9 | Cl 68% |
| 40.9 | A | 0.0009 | 0.0312 | 0.257 | 0.256 | 0.57 | 3.4 | Cl 64%, Br 24% |
| 41.2 | A | 0.0005 | 0.0690 | 0.508 | 0.508 | 0.69 | 6.7 | Cl 67%, Br 20% |
| 42.1 | A | 0 | 0.0538 | 0.378 | 0.379 | 0.75 | 4.8 | Br 51%, Cl 35% |
| 43.6 | A | 0.0011 | 0.0622 | 0.487 | 0.486 | 0.62 | 5.7 | Cl 69%, Br 20% |
| 44.7 | A | 0.0021 | 0.0516 | 0.456 | 0.455 | 0.51 | 5.1 | Cl 53%, Br 34% |
| 45.0 | A | 0.0003 | 0.121 | 0.864 | 0.840 | 0.73 | 9.3 | Br 47%, Cl 46% |
| 45.4 | A | 0.0008 | 0.170 | 1.23 | 1.23 | 0.71 | 13.5 | Cl 61%, Br 27% |
| 46.5 | A | 0.0021 | 0.0455 | 0.411 | 0.420 | 0.50 | 4.4 | Cl 66%, Br 20% |
| 48.0 | A | 0.0001 | 0.178 | 1.25 | 1.27 | 0.75 | 12.5 | Cl 65%, Br 28% |
| 48.6 | A | 0 | 0.0148 | 0.104 | 0.107 | 0.74 | 1.0 | Cl 63%, Br 24% |
| 50.9 | A | 0.0008 | 0.0397 | 0.313 | 0.323 | 0.61 | 2.8 | Cl 74%, Br 19% |
| 51.6 | A | 0.0025 | 0.0971 | 0.791 | 0.767 | 0.58 | 6.6 | Cl 54%, Br 34% |
| 52.0 | A | 0.0130 | 0.105 | 1.32 | 1.35 | 0.31 | 11.4 | Cl 59%, Br 26% |
| 53.3 | A | 0.0016 | 0.0357 | 0.324 | 0.323 | 0.49 | 2.6 | Cl 68%, Br 18% |
| 54.2 | A | 0.0004 | 0.196 | 1.39 | 1.41 | 0.73 | 11.0 | Br 52%, Cl 39% |
| 54.4 | A | 0.0013 | 0.160 | 1.18 | 1.14 | 0.69 | 8.8 | Cl 57%, Br 29% |
| 55.2 | A | 0.0012 | 0.142 | 1.05 | 1.07 | 0.68 | 8.0 | Cl 75% |
| 56.5 | A | 0.0020 | 0.0539 | 0.466 | 0.477 | 0.53 | 3.4 | Cl 59%, Br 34% |
| 58.6 | A | 0.0006 | 0.151 | 1.08 | 1.06 | 0.72 | 7.1 | Cl 66%, Br 24% |
| 59.1 | A | 0.0001 | 0.112 | 0.789 | 0.817 | 0.75 | 5.4 | Cl 62%, Br 22% |
| 60.1 | A | 0.0001 | 0.140 | 0.985 | 0.978 | 0.74 | 6.3 | Cl 69%, Br 18% |
| 61.0 | A | 0.0059 | 0.0530 | 0.636 | 0.624 | 0.33 | 3.9 | Cl 71% |
| 61.7 | A | 0.0011 | 0.0552 | 0.437 | 0.438 | 0.61 | 2.7 | Cl 79% |
| 62.3 | A | 0.0001 | 0.0324 | 0.231 | 0.236 | 0.73 | 1.4 | Cl 66%, Br 23% |
| 63.6 | A | 0.0005 | 0.0489 | 0.365 | 0.361 | 0.67 | 2.1 | Cl 63%, Br 23% |
| 64.3 | A | 0.0008 | 0.217 | 1.55 | 1.56 | 0.72 | 8.8 | Cl 74% |
| 65.2 | A | 0.0013 | 0.223 | 1.62 | 1.64 | 0.70 | 9.1 | Cl 59%, Br 32% |
| 65.8 | A | 0 | 0.0242 | 0.169 | 0.202 | 0.75 | 1.1 | Cl 78% |
| 66.9 | A | 0.0011 | 0.0953 | 0.716 | 0.699 | 0.67 | 3.7 | Cl 53%, Br 36% |
| 68.4 | A | 0.0038 | 0.0212 | 0.320 | 0.313 | 0.25 | 1.6 | Cl 87% |
| 69.5 | A | 0.0032 | 0.178 | 1.39 | 1.38 | 0.62 | 6.7 | Cl 81% |
| 74.1 | A | 0.0069 | 0.0444 | 0.620 | 0.598 | 0.27 | 2.6 | Cl 90% |
| 75.1 | A | 0.0012 | 0.0281 | 0.251 | 0.266 | 0.51 | 1.1 | Cl 91% |
| 76.0 | A | 0 | 0.111 | 0.779 | 0.771 | 0.75 | 3.2 | Cl 83% |
| 80.2 | A | 0 | 0.0137 | 0.0966 | 0.0907 | 0.74 | 0.3 | Cl 87% |
| 81.0 | A | 0.0011 | 0.0678 | 0.524 | 0.527 | 0.63 | 1.9 | Cl 89% |
| 82.6 | A | 0.0001 | 0.0715 | 0.503 | 0.557 | 0.74 | 2.0 | Cl 89% |
| 85.4 | A | 0.0009 | 0.140 | 1.02 | 0.990 | 0.70 | 3.3 | Cl 84% |
| 87.0 | A | 0.0004 | 0.668 | 4.69 | 4.71 | 0.75 | 15.2 | Cl 67%, Br 24% |
| 87.9 | A | 0.0067 | 1.91 | 13.6 | 13.7 | 0.72 | 43.3 | Br 63%, Cl 28% |
| 90.0 | A | 0.0019 | 2.23 | 15.7 | 15.8 | 0.74 | 48.0 | Br 49%, Cl 40% |
| 91.1 | A | 0.0290 | 0.459 | 4.52 | 4.53 | 0.44 | 13.5 | Br 68%, Cl 23% |
| 94.6 | A | 0 | 0.655 | 4.58 | 4.45 | 0.75 | 12.4 | Cl 64%, Na 21% |
| 94.9 | A | 0.0053 | 0.177 | 1.48 | 1.43 | 0.56 | 4.0 | Cl 88% |
| 96.3 | A | 0.0055 | 0.732 | 5.37 | 5.39 | 0.69 | 14.5 | Cl 81% |
| 100.0 | A | 0.0004 | 1.88 | 13.2 | 13.2 | 0.75 | 33.2 | Cl 76%, Br 20% |
| 100.2 | A | 0.0094 | 0.436 | 3.47 | 3.55 | 0.60 | 8.9 | Cl 77% |
| 102.8 | A | 0.0064 | 3.26 | 23.1 | 23.6 | 0.73 | 56.5 | Cl 76% |
| 103.4 | A | 0.0034 | 5.12 | 36.0 | 35.2 | 0.74 | 83.3 | Cl 80%, Br 16% |
| 105.0 | A | 0 | 1.68 | 11.8 | 11.9 | 0.75 | 27.3 | Cl 78% |
| 106.0 | A | 0.0029 | 1.98 | 14.0 | 14.0 | 0.74 | 31.8 | Cl 81% |
| 106.4 | A | 0.0053 | 0.102 | 0.953 | 1.07 | 0.47 | 2.4 | Cl 80% |
| 107.5 | A | 0.0020 | 6.28 | 44.1 | 44.1 | 0.75 | 97.3 | Cl 75%, Br 18% |
| 108.0 | A | 0.0370 | 2.02 | 15.8 | 16.0 | 0.62 | 35.0 | Cl 78% |
| 109.5 | A | 0.0008 | 3.85 | 27.0 | 26.7 | 0.75 | 57.0 | Cl 75%, Br 17% |
| 111.2 | A | 0.0017 | 0.677 | 4.81 | 4.87 | 0.73 | 10.1 | Cl 72%, Br 19% |
| 111.5 | A | 0.0258 | 1.03 | 8.36 | 8.22 | 0.58 | 17.0 | Cl 63%, Br 26% |
| 112.7 | A | 0.0070 | 1.36 | 9.82 | 10.2 | 0.71 | 20.8 | Cl 63%, Br 18%, Ti 17% |
| 113.0 | A | 0.0002 | 1.32 | 9.25 | 8.92 | 0.75 | 18.0 | Cl 72% |
| 113.4 | A | 0.0012 | 0.962 | 6.79 | 6.45 | 0.74 | 12.9 | Cl 59%, Br 23%, Ti 17% |
| 114.1 | A | 0.0001 | 1.58 | 11.0 | 11.1 | 0.75 | 22.1 | Cl 64%, Br 24% |
| 115.6 | A | 0 | 1.63 | 11.4 | 11.0 | 0.75 | 21.3 | Cl 66%, Br 18% |
| 116.2 | A | 0.0041 | 3.33 | 23.5 | 26.1 | 0.74 | 50.2 | Cl 96% |
| 117.3 | A | 0.0022 | 0.187 | 1.41 | 1.37 | 0.66 | 2.6 | Cl 74% |
| 118.6 | A | 0.0015 | 1.70 | 12.0 | 10.6 | 0.74 | 19.7 | Cl 84% |
| 119.7 | A | 0.0104 | 3.02 | 21.6 | 20.7 | 0.72 | 37.7 | Cl 76%, Br 15% |
| 120.2 | A | 0.0041 | 0.848 | 6.12 | 6.48 | 0.71 | 11.7 | Cl 85% |
| 121.7 | A | 0.0005 | 1.84 | 12.9 | 13.1 | 0.75 | 23.2 | Cl 80% |
| 122.9 | A | 0.0040 | 1.19 | 8.50 | 9.22 | 0.72 | 16.1 | Cl 77% |
| 123.1 | A | 0.0002 | 1.06 | 7.43 | 7.10 | 0.75 | 12.3 | Cl 78% |
| 124.2 | A | 0.0293 | 1.79 | 13.9 | 12.9 | 0.63 | 22.1 | Cl 82% |
| 125.0 | A | 0.0392 | 2.96 | 22.5 | 24.1 | 0.65 | 40.8 | Cl 78% |
| 125.6 | A | 0.0072 | 1.94 | 13.9 | 16.0 | 0.72 | 26.7 | Cl 81% |
| 126.3 | A | 0.0056 | 3.28 | 23.2 | 20.7 | 0.74 | 34.3 | Cl 79% |
| 127.7 | A | 0.0030 | 0.966 | 6.90 | 6.73 | 0.72 | 11.0 | Cl 79% |
| 129.8 | A | 0.0020 | 4.77 | 33.5 | 34.0 | 0.75 | 53.7 | Cl 81% |
| 130.3 | A | 0.0092 | 3.00 | 21.4 | 21.3 | 0.73 | 33.4 | Cl 85% |
| 132.1 | A | 0.0061 | 0.823 | 6.04 | 6.18 | 0.69 | 9.5 | Cl 76%, Ti 17% |
| 134.7 | A | 0.0113 | 1.26 | 9.33 | 9.11 | 0.68 | 13.5 | Cl 65%, Na 18% |
| 136.1 | A | 0.0213 | 1.74 | 13.2 | 14.7 | 0.66 | 21.4 | Cl 82% |
| 136.7 | A | 0.0072 | 1.93 | 13.8 | 11.7 | 0.72 | 17.0 | Cl 81% |
| 139.0 | A | 0.0057 | 1.66 | 11.9 | 11.6 | 0.72 | 16.4 | Cl 81% |
| 140.6 | A | 0.0021 | 0.131 | 1.01 | 1.08 | 0.64 | 1.5 | Cl 70%, Na 19% |
| 142.4 | A | 0.0038 | 0.159 | 1.29 | 1.30 | 0.59 | 1.7 | Cl 68%, Na 19% |
| 147.5 | A | 0.0006 | 0.304 | 2.15 | 2.10 | 0.73 | 2.7 | Cl 80% |
| 150.9 | A | 0.0001 | 0.115 | 0.807 | 0.809 | 0.75 | 1.0 | Cl 78%, Al 17% |
| 152.1 | A | 0.0028 | 0.772 | 5.53 | 5.96 | 0.72 | 7.2 | Cl 74%, Na 17% |
| 158.1 | A | 0.0001 | 0.0807 | 0.570 | 0.627 | 0.74 | 0.7 | Cl 65%, Na 24% |
| 163.3 | A | 0.0002 | 2.54 | 17.8 | 17.1 | 0.75 | 18.2 | Cl 82% |
| 165.8 | A | 0 | 0.0208 | 0.146 | 0.248 | 0.75 | 0.3 | Cl 78%, Al 16% |
| 166.1 | A | 0.0020 | 0.437 | 3.15 | 2.88 | 0.71 | 3.0 | Cl 73%, Al 18% |
| 170.3 | A | 0.0006 | 0.241 | 1.71 | 1.45 | 0.73 | 1.4 | Cl 70%, Al 19% |
| 171.3 | A | 0.0003 | 0.322 | 2.26 | 2.53 | 0.74 | 2.5 | Cl 69%, Al 18% |
| 176.1 | A | 0.0007 | 0.889 | 6.26 | 6.17 | 0.74 | 5.8 | Cl 80% |
| 177.1 | A | 0.0001 | 0.0017 | 0.0148 | 0.787 | 0.50 | 0.7 | Cl 80% |
| 181.8 | A | 0.0004 | 0.0180 | 0.146 | 0.176 | 0.59 | 0.2 | Cl 62%, Na 28% |
| 184.7 | A | 0.0023 | 1.03 | 7.28 | 7.05 | 0.73 | 6.1 | Cl 60%, Na 29% |
| 188.9 | A | 0.0030 | 0.0572 | 0.536 | 0.370 | 0.47 | 0.3 | Cl 66%, Al 18%, Na 16% |
| 190.1 | A | 0.0291 | 0.336 | 3.67 | 3.16 | 0.38 | 2.6 | Cl 63%, Na 20%, Al 16% |
| 191.2 | A | 0.0016 | 0.0907 | 0.708 | 1.30 | 0.62 | 1.1 | Cl 64%, Na 22% |
| 196.6 | A | 0.0006 | 0.0090 | 0.0906 | 0.0884 | 0.42 | 0.1 | Cl 76%, Al 17% |
| 201.2 | A | 0.0078 | 0.124 | 1.22 | 1.00 | 0.44 | 0.8 | Cl 58%, Na 27% |
| 205.9 | A | 0.0020 | 0.0805 | 0.653 | 0.768 | 0.59 | 0.6 | Cl 46%, Na 45% |
| 291.1 | A | 2.52 | 0.402 | 116 | 116 | 0.01 | 48.9 | Br 48%, Cl 36%, Ti 16% |
| 291.9 | A | 3.62 | 0.636 | 167 | 158 | 0.01 | 66.1 | Br 48%, Cl 36%, Ti 16% |
| 292.6 | A | 4.53 | 0.385 | 207 | 213 | 0.01 | 88.7 | Br 48%, Cl 37%, Ti 16% |
| 300.3 | A | 0.0181 | 0.0047 | 0.849 | 0.920 | 0.02 | 0.4 | Cl 77%, Al 23% |
| 302.1 | A | 4.08 | 0.542 | 187 | 189 | 0.01 | 75.1 | Cl 78%, Al 22% |
| 311.1 | A | 0.0087 | 0.0369 | 0.651 | 0.786 | 0.20 | 0.3 | Cl 74%, Al 26%; stretches Al–Cl |
| 313.0 | A | 0.0267 | 0.193 | 2.55 | 5.04 | 0.29 | 1.9 | Cl 75%, Al 24%; stretches Al–Cl |
| 325.5 | A | 2.49 | 0.311 | 114 | 106 | 0.01 | 37.8 | Cl 48%, Br 31%, Ti 21% |
| 328.1 | A | 6.06 | 0.637 | 277 | 285 | 0.01 | 100.0 | Cl 51%, Br 30%, Ti 19% |
| 337.5 | A | 0.0302 | 0.0125 | 1.45 | 0.795 | 0.03 | 0.3 | Cl 90%; stretches Al–Cl |
| 337.8 | A | 0.0295 | 0.0135 | 1.42 | 1.40 | 0.03 | 0.5 | Cl 89%; stretches Al–Cl |
| 360.9 | A | 0 | 0.739 | 5.17 | 4.46 | 0.75 | 1.4 | Cl 60%, Al 40%; stretches Al–Cl |
| 364.0 | A | 0.0020 | 0.0417 | 0.380 | 0.858 | 0.49 | 0.3 | Cl 62%, Al 37%; stretches Al–Cl |
| 381.8 | A | 5.43 | 0.0931 | 245 | 250 | 0.00 | 70.3 | Cl 99%; stretches Ti–Cl |
| 389.2 | A | 0.0397 | 0.213 | 3.27 | 4.79 | 0.24 | 1.3 | Ti 71%, Br 26% |
| 392.4 | A | 0.115 | 0.177 | 6.43 | 8.33 | 0.09 | 2.3 | Ti 72%, Br 26% |
| 394.4 | A | 0.0672 | 0.500 | 6.52 | 6.46 | 0.30 | 1.7 | Ti 66%, Br 24% |
| 396.8 | A | 0.0055 | 0.0421 | 0.542 | 0.689 | 0.30 | 0.2 | Cl 60%, Al 32%; stretches Al–Cl |
| 398.8 | A | 2.44 | 1.39 | 119 | 109 | 0.04 | 28.9 | Cl 60%, Al 34%; stretches Al–Cl |
| 416.2 | A | 0.0185 | 0.323 | 3.10 | 2.93 | 0.46 | 0.7 | Al 52%, Cl 47%; stretches Al–Cl |
| 422.2 | A | 0.0042 | 0.0062 | 0.231 | 0.158 | 0.09 | 0.0 | Al 55%, Cl 44%; stretches Al–Cl |
| 436.5 | A | 0.879 | 1.21 | 48.0 | 36.9 | 0.08 | 8.6 | Ti 51%, Cl 42%; stretches Ti–Cl |
| 439.9 | A | 0.676 | 0.614 | 34.7 | 43.0 | 0.06 | 9.9 | Ti 50%, Cl 44%; stretches Ti–Cl |
| 456.7 | A | 0.293 | 0.0532 | 13.6 | 15.3 | 0.01 | 3.3 | Ti 51%, Cl 46%; stretches Ti–Cl |
| 459.1 | A | 0.532 | 0.357 | 26.5 | 22.0 | 0.04 | 4.8 | Ti 51%, Cl 46%; stretches Ti–Cl |
| 461.9 | A | 0.0167 | 0.328 | 3.05 | 3.26 | 0.48 | 0.7 | Ti 51%, Cl 45%; stretches Ti–Cl |
| 473.4 | A | 0.0702 | 0.553 | 7.03 | 6.61 | 0.31 | 1.4 | Ti 49%, Cl 47%; stretches Ti–Cl |
| 479.3 | A | 0.0880 | 0.365 | 6.51 | 9.95 | 0.20 | 2.0 | Ti 48%, Cl 46%; stretches Ti–Cl |
| 483.8 | A | 0.0001 | 0.241 | 1.69 | 5.26 | 0.75 | 1.1 | Cl 45%, Ti 44%; stretches Ti–Cl |
| 485.8 | A | 0.0117 | 1.10 | 8.24 | 10.9 | 0.67 | 2.2 | Ti 53%, Cl 46%; stretches Ti–Cl |
| 488.4 | A | 0.0136 | 0.233 | 2.25 | 6.41 | 0.45 | 1.3 | Cl 42%, Al 35%, Ti 23%; stretches Al–Cl and Ti–Cl |
| 489.1 | A | 0.494 | 1.58 | 33.3 | 24.4 | 0.17 | 4.9 | Cl 44%, Ti 32%, Al 25%; stretches Ti–Cl and Al–Cl |
| 492.0 | A | 1.05 | 0.148 | 48.4 | 30.3 | 0.01 | 6.0 | Al 44%, Cl 41%; stretches Al–Cl |
| 492.1 | A | 0.0787 | 0.673 | 8.25 | 17.0 | 0.32 | 3.4 | Ti 51%, Cl 46%; stretches Ti–Cl |
| 494.6 | A | 0.0349 | 0.277 | 3.51 | 12.5 | 0.31 | 2.5 | Ti 53%, Cl 46%; stretches Ti–Cl |
| 499.6 | A | 0.0092 | 2.52 | 18.1 | 16.7 | 0.72 | 3.2 | Ti 51%, Cl 46%; stretches Ti–Cl |
| 502.4 | A | 0.0192 | 1.78 | 13.3 | 10.2 | 0.67 | 2.0 | Ti 51%, Cl 46%; stretches Ti–Cl |
| 505.8 | A | 0.0085 | 0.683 | 5.16 | 6.01 | 0.66 | 1.1 | Ti 49%, Cl 45%; stretches Ti–Cl |
| 516.6 | A | 0.0116 | 2.42 | 17.5 | 13.8 | 0.71 | 2.6 | Al 63%, Cl 35%; stretches Al–Cl |
| 522.3 | A | 0.0042 | 0.805 | 5.82 | 5.99 | 0.71 | 1.1 | Al 61%, Cl 35%; stretches Al–Cl |
| 522.9 | A | 0.0108 | 0.394 | 3.24 | 4.20 | 0.57 | 0.8 | Al 62%, Cl 35%; stretches Al–Cl |
| 530.1 | A | 0.0004 | 0.0092 | 0.0822 | 0.302 | 0.51 | 0.1 | Al 59%, Cl 35%; stretches Al–Cl |
| 566.0 | A | 0.0438 | 0.889 | 8.19 | 6.36 | 0.48 | 1.0 | Al 66%, Cl 34%; stretches Al–Cl |
| 570.7 | A | 0.0009 | 0.0737 | 0.554 | 0.652 | 0.66 | 0.1 | Al 66%, Cl 33%; stretches Al–Cl |
| 576.5 | A | 0.0056 | 4.77 | 33.7 | 28.2 | 0.74 | 4.5 | Al 67%, Cl 33%; stretches Al–Cl |
| 579.2 | A | 0.0006 | 0.256 | 1.82 | 7.46 | 0.73 | 1.2 | Al 67%, Cl 32%; stretches Al–Cl |
| 586.3 | A | 0.0036 | 0.0290 | 0.366 | 0.309 | 0.31 | 0.0 | Al 68%, Cl 32%; stretches Al–Cl |
| 588.0 | A | 0.157 | 0.394 | 9.80 | 9.32 | 0.14 | 1.5 | Al 68%, Cl 32%; stretches Al–Cl |

The Raman tensors are static ones, which hold for a laser well below the crystal's electronic transitions. On its k-mesh, r²SCAN+rVV10 gives a gap of 2.88 eV and a smallest direct gap of 2.89 eV. The r²SCAN run for the field gives a gap of 2.88 eV on its own mesh. The laser's 2.33 eV is 0.55 eV below the smallest calculated gap, where the approach to resonance can already strengthen some lines more than others.

These gaps are only a guide to where absorption starts, since semilocal functionals tend to make gaps too small, a k-mesh can miss the band edges, and excitons are left out. The modes' frequencies and symmetries don't depend on the laser, but the strengths are those of scattering far from resonance, and a spectrum measured with this laser may have different ones.

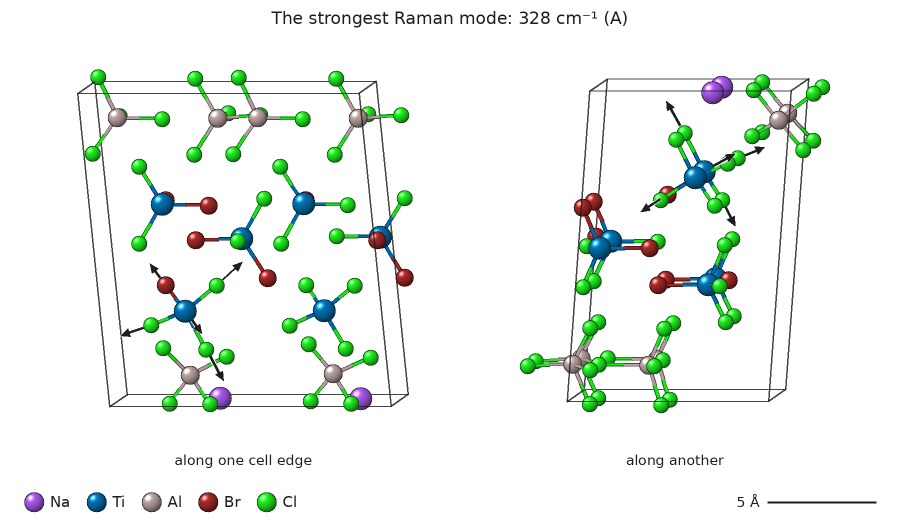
The strongest Raman mode of ordering F1-216 (P1), at 328 cm⁻¹ (A). Its kinetic energy and motion: Cl 51%, Br 30%, Ti 19%. The arrows give the atoms' displacements, much enlarged and seen along two edges of the cell. Those under 15% of the largest are left out.

With each line a Lorentzian of 6 cm⁻¹, an assumed width, the spectrum's peaks are as follows, in % of the tallest.

| cm⁻¹ | Height |
| --- | --- |
| 27 | 24.6 |
| 30 | 23.7 |
| 36 | 25.6 |
| 45 | 23.1 |
| 54 | 21.2 |
| 64 | 15.0 |
| 90 | 41.6 |
| 108 | 100.0 |
| 125 | 70.1 |
| 151 | 7.0 |
| 164 | 8.6 |
| 176 | 4.2 |
| 184 | 3.6 |
| 200 | 1.2 |
| 292 | 64.0 |
| 302 | 29.8 |
| 328 | 39.5 |
| 361 | 1.6 |
| 382 | 22.8 |
| 399 | 10.4 |
| 415 | 1.0 |
| 439 | 4.8 |
| 458 | 2.7 |
| 474 | 1.1 |
| 492 | 4.9 |
| 499 | 2.4 |
| 517 | 1.2 |
| 522 | 1.0 |
| 566 | 0.6 |
| 577 | 1.8 |
| 588 | 0.7 |

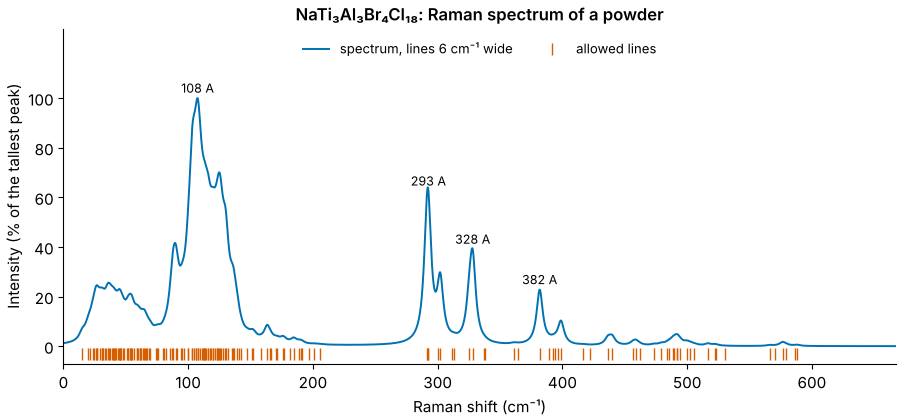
The Stokes Raman spectrum of a powder of ordering F1-216 (P1), for a laser at 532 nm and 300 K, with resonance left out, with an assumed width of 6 cm⁻¹. The ticks mark every real line that symmetry allows.

#### Error bars

The program's bound of 0.49 Å² is 4% of the largest slope, 14 Å². An area goes as a slope's square, so the strongest lines' areas are within about 8%, and weak lines' less well.

The error bars are numerical, and rounded up. They leave out the functional's own error, which is usually the larger, and all effects of temperature.

### The polymorph's average

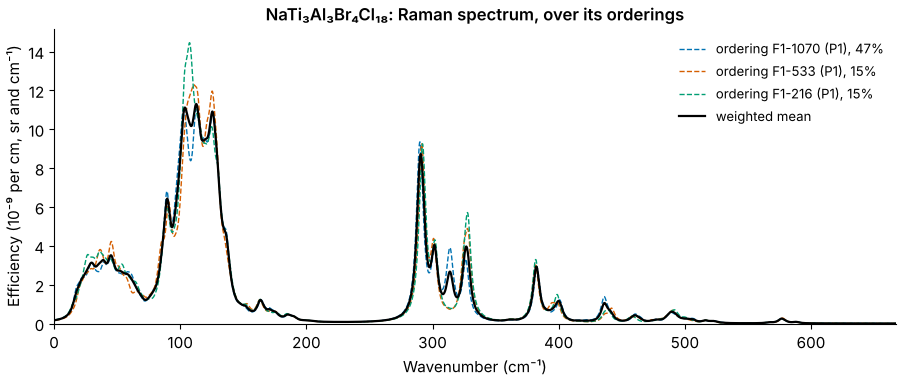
The Raman spectrum of each ordering that was calculated, with the share of the polymorph that it stands for at 300 K, and their mean, weighted by those shares alone. Real disorder would also widen the lines.

```
Our DFT code, r²SCAN, the Raman tensors by third-order perturbation theory: 58 atoms (P1 at rest), 3×2×2 k-points, 500 eV, 6.7 min on one NVIDIA GB200 GPU
Our DFT code, r²SCAN, the Raman tensors by third-order perturbation theory: 58 atoms (P1 at rest), 3×2×2 k-points, 500 eV, 6.3 min on one NVIDIA GB200 GPU
Our DFT code, r²SCAN, the Raman tensors by third-order perturbation theory: 58 atoms (P1 at rest), 3×2×2 k-points, 500 eV, 6.5 min on one NVIDIA GB200 GPU
```

### Limits

The polarisability is the static one. Widths are assumed, and overtones and longitudinal lines are left out.

Further known sources of error: a numerical error that none of the above covers.

## Raman spectra of a single crystal: polymorph F1 of NaTi3Al3Br4Cl18

### Ordering F1-1070 (P1)

It stands for 47% of the polymorph at 300 K. Its modes are its own, so what follows isn't averaged with other orderings.

The modes are from r²SCAN+rVV10, and the response to a field from r²SCAN, in our DFT code.

A single crystal shows a mode's Raman tensor entry by entry. With the laser polarised along i and the analyser along j, a line's area goes as the square of the entry ij, summed over a degenerate mode's partners, times (ν₀ − ν)⁴ (n + 1)/ν, as in a powder. The tensors are those calculated for the Raman spectrum, in the Cartesian axes of the relaxed cell, and are printed in its log.

The largest area is that of the mode at 112 cm⁻¹ (A) in the geometry xx, where the squared entry is 1.9154 Å⁴/amu. With that as 100, at 532 nm and 300 K, the areas are:

| cm⁻¹ | Symmetry | xx | yy | zz | yz | xz | xy |
| --- | --- | --- | --- | --- | --- | --- | --- |
| 17.7 | A | 8.7 | 10.4 | 13.5 | 0.8 | 4.8 | 4.2 |
| 21.1 | A | 5.6 | 1.5 | 12.0 | 0.5 | 1.7 | 0.0 |
| 22.2 | A | 0.0 | 0.5 | 8.3 | 0.5 | 5.4 | 4.0 |
| 24.5 | A | 0.3 | 4.3 | 3.8 | 4.0 | 0.1 | 3.2 |
| 25.3 | A | 0.6 | 0.2 | 0.7 | 1.6 | 0.3 | 1.1 |
| 26.2 | A | 3.1 | 0.7 | 1.0 | 0.6 | 0.5 | 0.0 |
| 27.7 | A | 1.8 | 3.1 | 4.7 | 3.7 | 7.3 | 0.2 |
| 28.9 | A | 0.1 | 3.3 | 0.0 | 0.2 | 0.0 | 0.1 |
| 29.3 | A | 1.9 | 7.2 | 0.0 | 4.2 | 0.9 | 5.5 |
| 30.4 | A | 0.0 | 3.8 | 5.7 | 0.4 | 14.6 | 0.4 |
| 31.7 | A | 0.1 | 0.0 | 1.3 | 1.4 | 8.6 | 0.1 |
| 33.7 | A | 8.2 | 5.1 | 0.2 | 0.1 | 1.9 | 0.1 |
| 34.6 | A | 1.1 | 0.2 | 0.2 | 5.3 | 0.0 | 0.3 |
| 35.3 | A | 0.4 | 2.2 | 0.2 | 3.9 | 0.3 | 0.0 |
| 36.4 | A | 6.8 | 0.3 | 1.1 | 0.7 | 0.2 | 0.0 |
| 37.9 | A | 0.2 | 4.9 | 0.3 | 0.1 | 0.4 | 0.3 |
| 38.9 | A | 7.7 | 3.3 | 6.6 | 0.8 | 0.2 | 3.6 |
| 39.2 | A | 10.7 | 11.0 | 1.4 | 0.0 | 0.6 | 0.1 |
| 40.1 | A | 0.3 | 5.0 | 0.1 | 1.4 | 0.7 | 1.4 |
| 40.4 | A | 10.6 | 1.8 | 0.1 | 0.3 | 0.9 | 0.0 |
| 41.3 | A | 0.3 | 1.2 | 1.4 | 0.0 | 0.2 | 1.2 |
| 43.0 | A | 0.0 | 0.7 | 0.1 | 0.3 | 0.0 | 0.3 |
| 43.8 | A | 10.2 | 1.0 | 2.1 | 2.1 | 4.8 | 1.7 |
| 44.6 | A | 0.2 | 0.9 | 0.1 | 11.5 | 0.0 | 0.1 |
| 45.1 | A | 5.1 | 0.0 | 0.1 | 0.0 | 6.2 | 2.9 |
| 46.2 | A | 0.5 | 1.4 | 3.5 | 0.2 | 2.9 | 6.2 |
| 46.8 | A | 3.1 | 2.8 | 0.4 | 0.1 | 1.3 | 0.5 |
| 47.5 | A | 7.7 | 0.5 | 0.8 | 1.1 | 0.1 | 0.4 |
| 48.8 | A | 1.3 | 2.0 | 1.2 | 1.2 | 1.3 | 0.4 |
| 49.1 | A | 0.0 | 0.3 | 0.9 | 2.2 | 0.3 | 1.0 |
| 49.9 | A | 1.0 | 4.0 | 0.1 | 0.0 | 0.1 | 0.1 |
| 50.3 | A | 2.1 | 1.7 | 0.1 | 1.0 | 0.1 | 0.1 |
| 51.1 | A | 1.9 | 3.9 | 0.2 | 0.3 | 1.1 | 0.0 |
| 52.1 | A | 0.0 | 6.2 | 0.0 | 0.4 | 0.2 | 0.9 |
| 52.4 | A | 0.2 | 1.5 | 0.0 | 1.0 | 2.8 | 4.2 |
| 53.6 | A | 0.0 | 5.4 | 3.0 | 1.0 | 0.4 | 1.1 |
| 55.0 | A | 0.0 | 0.6 | 0.5 | 4.1 | 3.1 | 0.3 |
| 55.9 | A | 0.1 | 0.4 | 0.3 | 2.9 | 0.1 | 0.2 |
| 56.6 | A | 2.5 | 2.3 | 0.1 | 4.4 | 0.0 | 0.5 |
| 58.0 | A | 0.7 | 0.9 | 0.9 | 2.1 | 2.8 | 1.5 |
| 58.3 | A | 15.7 | 0.4 | 2.6 | 0.5 | 0.1 | 0.0 |
| 59.9 | A | 2.0 | 0.2 | 0.4 | 0.7 | 0.1 | 5.6 |
| 60.5 | A | 2.0 | 0.9 | 0.9 | 1.4 | 0.1 | 0.7 |
| 61.3 | A | 8.6 | 0.4 | 0.6 | 5.9 | 2.4 | 0.9 |
| 62.9 | A | 0.5 | 2.0 | 0.7 | 1.0 | 0.3 | 6.1 |
| 63.8 | A | 0.1 | 0.4 | 0.0 | 3.1 | 0.3 | 2.5 |
| 64.7 | A | 0.5 | 0.4 | 0.3 | 0.1 | 0.3 | 0.0 |
| 65.4 | A | 0.7 | 0.7 | 0.4 | 0.5 | 0.0 | 0.6 |
| 66.5 | A | 1.4 | 0.2 | 0.0 | 0.2 | 0.3 | 1.8 |
| 67.6 | A | 0.0 | 2.0 | 0.0 | 0.3 | 2.5 | 1.1 |
| 69.1 | A | 0.0 | 4.0 | 0.1 | 0.1 | 2.6 | 0.1 |
| 73.9 | A | 3.5 | 0.1 | 0.0 | 0.3 | 0.0 | 0.2 |
| 76.1 | A | 5.9 | 0.0 | 0.0 | 0.6 | 0.0 | 0.2 |
| 78.5 | A | 0.0 | 2.3 | 0.8 | 5.7 | 1.2 | 0.1 |
| 79.5 | A | 2.1 | 0.6 | 0.4 | 0.5 | 0.1 | 0.1 |
| 81.7 | A | 0.0 | 0.6 | 1.7 | 0.8 | 3.0 | 0.2 |
| 84.2 | A | 0.9 | 3.3 | 2.1 | 0.4 | 1.2 | 0.3 |
| 85.8 | A | 0.1 | 0.4 | 1.1 | 1.6 | 3.4 | 1.9 |
| 87.0 | A | 0.1 | 6.3 | 3.4 | 0.4 | 2.6 | 1.3 |
| 89.0 | A | 0.8 | 2.6 | 2.6 | 0.0 | 7.0 | 0.2 |
| 89.4 | A | 13.1 | 35.4 | 82.6 | 0.0 | 9.1 | 40.7 |
| 90.8 | A | 0.3 | 0.1 | 5.8 | 0.1 | 4.1 | 0.6 |
| 95.3 | A | 1.0 | 14.9 | 1.7 | 2.8 | 5.4 | 3.2 |
| 95.5 | A | 2.4 | 2.0 | 4.2 | 0.0 | 0.8 | 0.0 |
| 97.6 | A | 12.8 | 2.1 | 41.8 | 9.4 | 11.1 | 2.8 |
| 99.0 | A | 4.2 | 0.7 | 1.9 | 14.2 | 11.5 | 3.2 |
| 101.1 | A | 8.7 | 22.9 | 5.8 | 3.8 | 1.0 | 7.6 |
| 101.4 | A | 0.3 | 11.8 | 5.4 | 28.1 | 18.2 | 0.2 |
| 102.7 | A | 0.2 | 22.9 | 28.0 | 4.1 | 2.6 | 21.0 |
| 103.3 | A | 3.1 | 3.4 | 38.0 | 0.1 | 1.8 | 0.0 |
| 103.9 | A | 11.8 | 1.1 | 18.0 | 3.6 | 27.9 | 2.7 |
| 105.7 | A | 0.8 | 47.4 | 13.3 | 6.4 | 4.0 | 7.0 |
| 106.6 | A | 2.9 | 6.0 | 0.5 | 0.2 | 5.6 | 1.4 |
| 107.7 | A | 3.5 | 14.3 | 9.1 | 0.7 | 1.6 | 3.9 |
| 109.5 | A | 1.0 | 3.8 | 1.7 | 1.8 | 5.0 | 0.0 |
| 110.5 | A | 2.0 | 0.0 | 4.8 | 1.7 | 0.4 | 0.8 |
| 110.9 | A | 2.4 | 5.9 | 0.1 | 10.4 | 7.6 | 0.6 |
| 111.8 | A | 1.3 | 0.4 | 2.8 | 0.0 | 0.1 | 2.1 |
| 112.2 | A | 100.0 | 59.0 | 10.0 | 0.1 | 8.8 | 0.0 |
| 113.2 | A | 3.1 | 0.1 | 0.2 | 8.2 | 3.0 | 0.0 |
| 113.6 | A | 21.3 | 28.3 | 0.2 | 24.4 | 5.1 | 1.7 |
| 114.9 | A | 0.1 | 10.7 | 8.4 | 7.3 | 5.2 | 0.4 |
| 115.6 | A | 3.2 | 18.4 | 9.9 | 0.0 | 2.8 | 10.6 |
| 117.9 | A | 0.1 | 5.7 | 3.1 | 1.0 | 14.0 | 0.9 |
| 118.4 | A | 0.6 | 0.8 | 1.4 | 20.0 | 17.5 | 6.4 |
| 118.8 | A | 0.3 | 7.3 | 3.4 | 3.7 | 0.2 | 1.9 |
| 120.2 | A | 2.6 | 9.4 | 0.3 | 9.6 | 9.9 | 3.7 |
| 120.8 | A | 1.2 | 3.8 | 14.0 | 0.4 | 3.1 | 19.2 |
| 122.6 | A | 4.6 | 15.9 | 9.9 | 0.0 | 5.8 | 1.7 |
| 123.5 | A | 6.4 | 1.5 | 7.3 | 2.6 | 0.9 | 19.4 |
| 124.5 | A | 9.3 | 5.7 | 5.1 | 10.3 | 0.3 | 0.1 |
| 125.5 | A | 0.0 | 7.6 | 0.5 | 1.0 | 0.1 | 39.8 |
| 126.0 | A | 18.2 | 2.2 | 9.8 | 0.1 | 0.5 | 54.2 |
| 127.6 | A | 1.7 | 0.2 | 0.0 | 6.8 | 1.2 | 23.9 |
| 128.3 | A | 6.1 | 12.7 | 5.3 | 0.1 | 12.8 | 15.8 |
| 129.4 | A | 6.6 | 26.8 | 0.0 | 0.1 | 0.2 | 15.9 |
| 130.8 | A | 5.6 | 10.0 | 1.0 | 1.6 | 4.0 | 8.5 |
| 132.3 | A | 2.2 | 6.8 | 0.7 | 7.4 | 7.3 | 0.0 |
| 133.6 | A | 0.6 | 0.9 | 0.0 | 0.4 | 1.5 | 0.2 |
| 134.7 | A | 5.2 | 0.1 | 3.4 | 5.8 | 1.1 | 0.0 |
| 136.4 | A | 9.2 | 0.2 | 7.4 | 0.1 | 12.4 | 0.2 |
| 137.0 | A | 0.0 | 7.5 | 5.2 | 4.2 | 0.0 | 36.7 |
| 139.7 | A | 0.2 | 0.3 | 0.2 | 0.0 | 0.0 | 0.1 |
| 141.9 | A | 1.1 | 0.0 | 0.5 | 0.1 | 0.3 | 0.1 |
| 147.5 | A | 0.2 | 4.2 | 3.8 | 0.3 | 0.0 | 0.0 |
| 151.0 | A | 1.3 | 0.3 | 1.5 | 0.1 | 2.2 | 0.2 |
| 151.6 | A | 0.1 | 1.6 | 0.0 | 0.1 | 0.7 | 0.1 |
| 157.6 | A | 0.0 | 0.0 | 0.7 | 0.0 | 0.0 | 0.0 |
| 163.7 | A | 0.1 | 9.3 | 5.8 | 1.4 | 4.1 | 6.2 |
| 165.1 | A | 0.2 | 0.0 | 2.8 | 0.0 | 2.4 | 0.3 |
| 165.7 | A | 0.3 | 0.0 | 0.4 | 0.0 | 0.9 | 0.0 |
| 170.6 | A | 0.3 | 0.1 | 0.6 | 4.1 | 4.4 | 0.4 |
| 171.2 | A | 0.1 | 0.0 | 0.3 | 0.0 | 0.2 | 0.0 |
| 174.6 | A | 4.4 | 1.9 | 0.3 | 2.3 | 0.0 | 0.1 |
| 176.4 | A | 1.1 | 0.9 | 0.2 | 0.1 | 0.0 | 0.0 |
| 181.5 | A | 0.0 | 0.0 | 0.0 | 0.1 | 0.2 | 0.0 |
| 185.8 | A | 0.1 | 0.8 | 0.5 | 5.1 | 0.3 | 0.0 |
| 188.4 | A | 0.1 | 0.8 | 0.9 | 0.6 | 0.2 | 0.0 |
| 190.2 | A | 0.3 | 2.0 | 0.9 | 0.1 | 0.0 | 0.1 |
| 190.9 | A | 0.1 | 0.2 | 0.0 | 0.3 | 0.0 | 0.1 |
| 196.9 | A | 0.0 | 0.1 | 0.0 | 0.0 | 0.0 | 0.0 |
| 199.7 | A | 0.1 | 0.1 | 1.4 | 0.0 | 0.0 | 0.3 |
| 203.5 | A | 0.0 | 0.1 | 0.2 | 0.3 | 0.0 | 0.1 |
| 289.1 | A | 43.8 | 41.2 | 25.5 | 0.0 | 0.0 | 0.0 |
| 290.0 | A | 52.0 | 70.5 | 38.6 | 0.0 | 0.1 | 0.0 |
| 291.0 | A | 23.2 | 40.1 | 26.6 | 0.1 | 0.2 | 0.0 |
| 299.6 | A | 2.4 | 2.2 | 2.6 | 0.0 | 0.0 | 0.1 |
| 301.8 | A | 37.4 | 32.6 | 37.0 | 0.2 | 0.0 | 1.7 |
| 309.5 | A | 0.8 | 0.1 | 0.1 | 0.0 | 0.0 | 0.1 |
| 312.9 | A | 5.0 | 11.8 | 23.5 | 0.6 | 0.1 | 0.1 |
| 314.5 | A | 24.6 | 26.9 | 40.4 | 0.3 | 0.4 | 0.0 |
| 326.4 | A | 30.1 | 43.4 | 36.8 | 1.2 | 0.1 | 0.2 |
| 335.9 | A | 0.0 | 0.0 | 0.0 | 0.0 | 0.0 | 0.0 |
| 337.1 | A | 0.8 | 0.5 | 0.7 | 0.0 | 0.0 | 0.0 |
| 359.9 | A | 0.8 | 1.3 | 0.0 | 0.0 | 0.3 | 0.2 |
| 363.9 | A | 0.3 | 0.2 | 0.0 | 0.0 | 0.1 | 0.0 |
| 382.7 | A | 41.0 | 45.8 | 18.5 | 0.0 | 0.0 | 0.1 |
| 388.3 | A | 0.1 | 1.3 | 0.1 | 0.8 | 0.0 | 0.0 |
| 389.1 | A | 0.0 | 0.3 | 1.0 | 0.3 | 0.1 | 0.4 |
| 391.1 | A | 2.6 | 0.9 | 2.9 | 0.1 | 0.0 | 0.1 |
| 396.2 | A | 0.6 | 3.5 | 3.2 | 0.0 | 0.1 | 0.0 |
| 400.8 | A | 4.3 | 15.2 | 18.7 | 0.0 | 0.6 | 0.2 |
| 415.8 | A | 0.0 | 0.1 | 0.8 | 0.4 | 0.0 | 0.0 |
| 422.0 | A | 0.5 | 0.8 | 1.1 | 0.0 | 0.0 | 0.0 |
| 436.1 | A | 14.3 | 17.9 | 15.5 | 0.1 | 0.5 | 0.0 |
| 440.6 | A | 0.1 | 1.1 | 1.7 | 3.5 | 0.6 | 0.7 |
| 460.0 | A | 1.7 | 4.5 | 2.4 | 0.6 | 0.1 | 0.0 |
| 461.1 | A | 0.6 | 2.0 | 0.2 | 0.0 | 0.0 | 0.1 |
| 464.5 | A | 5.0 | 3.1 | 0.0 | 0.0 | 0.1 | 0.2 |
| 477.2 | A | 0.2 | 1.3 | 0.5 | 0.6 | 1.2 | 0.0 |
| 485.8 | A | 0.6 | 0.5 | 1.2 | 0.0 | 0.0 | 0.1 |
| 487.1 | A | 0.6 | 0.0 | 1.0 | 0.1 | 0.0 | 0.0 |
| 488.4 | A | 3.8 | 1.3 | 2.9 | 0.0 | 0.0 | 0.4 |
| 488.9 | A | 2.7 | 3.5 | 0.4 | 0.0 | 0.3 | 0.1 |
| 491.3 | A | 2.0 | 0.3 | 1.3 | 0.2 | 0.0 | 0.3 |
| 493.2 | A | 0.0 | 4.0 | 0.1 | 0.0 | 0.1 | 0.9 |
| 495.1 | A | 0.0 | 0.2 | 0.8 | 0.3 | 0.0 | 0.0 |
| 497.0 | A | 0.0 | 0.3 | 0.1 | 0.0 | 0.1 | 0.1 |
| 500.6 | A | 0.0 | 0.0 | 0.3 | 0.2 | 0.1 | 0.9 |
| 503.7 | A | 0.9 | 1.2 | 0.1 | 0.2 | 0.0 | 1.3 |
| 506.7 | A | 0.8 | 1.6 | 1.0 | 1.4 | 0.6 | 0.4 |
| 515.8 | A | 0.6 | 1.3 | 2.4 | 0.8 | 0.8 | 0.0 |
| 520.9 | A | 0.1 | 0.2 | 0.0 | 0.0 | 0.1 | 1.3 |
| 524.0 | A | 0.1 | 0.2 | 0.1 | 0.1 | 0.1 | 0.8 |
| 530.0 | A | 0.1 | 0.0 | 0.0 | 0.0 | 0.0 | 0.0 |
| 566.9 | A | 1.0 | 0.0 | 0.0 | 0.5 | 0.2 | 0.0 |
| 572.1 | A | 0.0 | 0.0 | 0.0 | 0.0 | 0.0 | 0.0 |
| 576.3 | A | 0.2 | 0.5 | 0.0 | 4.5 | 1.6 | 0.0 |
| 579.2 | A | 0.0 | 0.0 | 0.0 | 0.5 | 0.1 | 0.0 |
| 587.1 | A | 0.0 | 0.0 | 0.0 | 0.1 | 0.0 | 0.0 |
| 588.4 | A | 0.3 | 0.1 | 1.4 | 0.1 | 0.3 | 0.0 |

The polar modes' values are for transverse waves, and a geometry that makes a longitudinal or an oblique wave would shift them.

The Raman tensors are static ones, which hold for a laser well below the crystal's electronic transitions. On its k-mesh, r²SCAN+rVV10 gives 2.99 eV for both the gap and the smallest direct gap. The r²SCAN run for the field gives a gap of 2.98 eV on its own mesh. The laser's 2.33 eV is 0.65 eV below the smallest calculated gap, where the approach to resonance can already strengthen some lines more than others.

These gaps are only a guide to where absorption starts, since semilocal functionals tend to make gaps too small, a k-mesh can miss the band edges, and excitons are left out. The modes' frequencies and symmetries don't depend on the laser, but the strengths are those of scattering far from resonance, and a spectrum measured with this laser may have different ones.

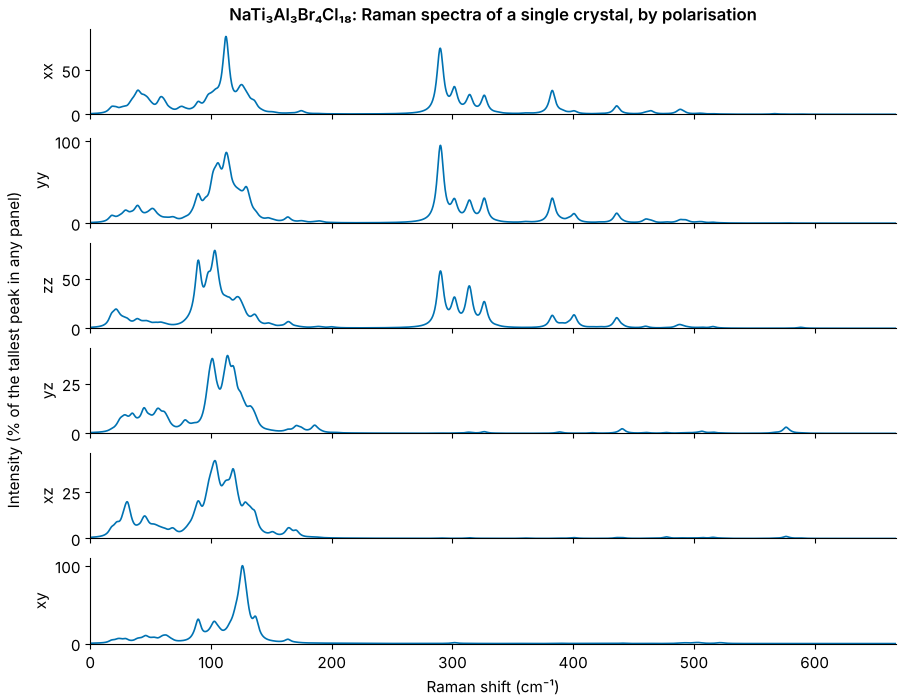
The Raman spectra of a single crystal of ordering F1-1070 (P1) at 532 nm and 300 K, with resonance left out. Each panel's two letters are the Cartesian axes along which the incoming and the scattered light are polarised, and each has its own scale. Lines are drawn 6 cm⁻¹ wide.

### Ordering F1-533 (P1)

It stands for 15% of the polymorph at 300 K. Its modes are its own, so what follows isn't averaged with other orderings.

The modes are from r²SCAN+rVV10, and the response to a field from r²SCAN, in our DFT code.

A single crystal shows a mode's Raman tensor entry by entry. With the laser polarised along i and the analyser along j, a line's area goes as the square of the entry ij, summed over a degenerate mode's partners, times (ν₀ − ν)⁴ (n + 1)/ν, as in a powder. The tensors are those calculated for the Raman spectrum, in the Cartesian axes of the relaxed cell, and are printed in its log.

The largest area is that of the mode at 291 cm⁻¹ (A) in the geometry yy, where the squared entry is 5.9664 Å⁴/amu. With that as 100, at 532 nm and 300 K, the areas are:

| cm⁻¹ | Symmetry | xx | yy | zz | yz | xz | xy |
| --- | --- | --- | --- | --- | --- | --- | --- |
| 14.8 | A | 0.1 | 1.7 | 0.4 | 0.0 | 0.0 | 2.3 |
| 18.5 | A | 0.5 | 2.3 | 6.6 | 0.0 | 0.2 | 0.8 |
| 20.5 | A | 0.5 | 23.9 | 1.4 | 19.4 | 2.5 | 1.7 |
| 23.9 | A | 0.1 | 0.1 | 2.2 | 2.6 | 3.6 | 3.9 |
| 24.3 | A | 25.3 | 4.2 | 0.1 | 0.1 | 3.8 | 13.3 |
| 26.7 | A | 2.3 | 5.1 | 0.1 | 1.5 | 2.7 | 0.0 |
| 26.9 | A | 0.4 | 2.4 | 3.9 | 1.1 | 0.0 | 6.6 |
| 27.3 | A | 0.3 | 3.6 | 0.9 | 0.9 | 0.3 | 2.1 |
| 29.3 | A | 0.4 | 0.0 | 0.1 | 28.5 | 0.0 | 12.7 |
| 30.9 | A | 2.1 | 0.2 | 0.0 | 1.1 | 0.0 | 0.6 |
| 31.7 | A | 1.5 | 7.6 | 0.0 | 3.4 | 0.0 | 0.4 |
| 32.0 | A | 0.2 | 1.4 | 0.0 | 2.2 | 0.4 | 0.0 |
| 33.6 | A | 0.9 | 2.6 | 4.7 | 4.0 | 6.8 | 1.5 |
| 35.0 | A | 2.4 | 5.9 | 0.3 | 0.3 | 3.0 | 17.1 |
| 35.6 | A | 0.3 | 0.4 | 0.0 | 1.3 | 0.1 | 17.3 |
| 35.9 | A | 0.8 | 3.6 | 4.8 | 0.3 | 0.0 | 1.2 |
| 36.7 | A | 4.3 | 17.9 | 8.8 | 0.1 | 1.0 | 6.9 |
| 37.7 | A | 9.0 | 8.8 | 2.6 | 0.6 | 2.1 | 2.9 |
| 38.2 | A | 0.1 | 0.0 | 0.3 | 0.2 | 9.2 | 2.4 |
| 38.6 | A | 0.0 | 3.3 | 6.3 | 0.3 | 11.8 | 2.9 |
| 40.0 | A | 0.8 | 0.3 | 0.5 | 1.2 | 3.2 | 1.8 |
| 41.0 | A | 2.0 | 0.9 | 0.0 | 0.1 | 0.4 | 0.5 |
| 42.4 | A | 1.8 | 1.0 | 0.4 | 3.9 | 0.3 | 0.5 |
| 43.5 | A | 15.5 | 0.0 | 0.6 | 0.2 | 4.0 | 3.1 |
| 43.9 | A | 1.3 | 1.9 | 0.4 | 0.8 | 0.0 | 2.0 |
| 45.1 | A | 5.3 | 20.5 | 4.8 | 6.2 | 5.0 | 19.3 |
| 45.6 | A | 0.0 | 8.6 | 0.9 | 1.5 | 0.6 | 30.0 |
| 46.3 | A | 4.4 | 6.0 | 0.0 | 6.2 | 0.4 | 15.9 |
| 47.0 | A | 0.0 | 0.1 | 0.0 | 0.2 | 0.7 | 0.0 |
| 48.6 | A | 3.8 | 1.6 | 1.3 | 0.1 | 1.4 | 0.0 |
| 49.8 | A | 3.8 | 0.3 | 0.7 | 2.1 | 2.0 | 0.0 |
| 50.0 | A | 0.0 | 0.7 | 0.1 | 0.2 | 0.2 | 0.3 |
| 50.7 | A | 17.7 | 1.9 | 3.0 | 0.8 | 1.0 | 6.9 |
| 51.7 | A | 1.8 | 11.6 | 5.2 | 0.1 | 5.9 | 0.5 |
| 52.2 | A | 0.0 | 8.2 | 0.2 | 1.4 | 0.0 | 0.0 |
| 53.4 | A | 0.9 | 1.6 | 12.7 | 0.4 | 2.2 | 5.5 |
| 54.0 | A | 6.1 | 0.8 | 1.9 | 0.3 | 0.3 | 0.3 |
| 55.5 | A | 0.5 | 0.3 | 0.7 | 0.0 | 0.0 | 2.8 |
| 56.2 | A | 19.2 | 8.0 | 0.5 | 0.1 | 0.3 | 1.1 |
| 57.4 | A | 9.0 | 1.1 | 0.0 | 5.5 | 0.1 | 7.6 |
| 58.8 | A | 6.2 | 7.3 | 2.7 | 0.1 | 0.6 | 3.9 |
| 59.2 | A | 4.1 | 3.4 | 0.7 | 1.3 | 3.0 | 0.5 |
| 60.5 | A | 0.9 | 0.0 | 0.3 | 0.1 | 0.1 | 0.2 |
| 61.4 | A | 0.0 | 0.0 | 0.3 | 0.0 | 0.0 | 0.0 |
| 63.2 | A | 0.0 | 0.1 | 0.3 | 0.0 | 0.1 | 0.2 |
| 63.9 | A | 0.8 | 0.0 | 0.0 | 0.7 | 0.3 | 2.5 |
| 64.5 | A | 1.9 | 10.9 | 0.8 | 2.1 | 0.6 | 0.0 |
| 65.1 | A | 0.6 | 0.6 | 0.6 | 2.6 | 1.3 | 0.1 |
| 66.4 | A | 3.8 | 7.8 | 1.5 | 1.2 | 5.9 | 0.1 |
| 68.9 | A | 1.2 | 6.8 | 1.3 | 0.6 | 5.1 | 0.0 |
| 70.9 | A | 0.3 | 1.8 | 0.1 | 1.5 | 8.3 | 0.1 |
| 75.0 | A | 14.3 | 0.5 | 0.1 | 0.2 | 0.5 | 0.1 |
| 76.5 | A | 2.4 | 0.4 | 0.0 | 0.1 | 0.3 | 0.4 |
| 78.1 | A | 2.5 | 0.0 | 1.1 | 4.2 | 0.1 | 3.6 |
| 80.0 | A | 0.2 | 0.0 | 0.0 | 0.1 | 0.0 | 0.0 |
| 82.6 | A | 2.7 | 0.0 | 1.9 | 0.9 | 7.4 | 3.3 |
| 83.6 | A | 1.6 | 1.1 | 0.7 | 0.2 | 0.3 | 0.1 |
| 84.9 | A | 6.0 | 8.1 | 0.4 | 0.0 | 12.3 | 3.1 |
| 85.3 | A | 1.9 | 22.9 | 1.0 | 38.9 | 13.8 | 3.0 |
| 87.9 | A | 0.5 | 0.8 | 0.0 | 1.8 | 0.0 | 0.0 |
| 88.9 | A | 0.5 | 0.1 | 0.0 | 0.1 | 0.5 | 1.2 |
| 90.9 | A | 19.5 | 4.8 | 6.1 | 23.0 | 89.6 | 53.0 |
| 95.6 | A | 13.2 | 1.1 | 6.8 | 4.6 | 1.6 | 0.2 |
| 96.2 | A | 0.1 | 0.1 | 1.8 | 3.1 | 1.7 | 1.9 |
| 97.1 | A | 6.2 | 1.2 | 22.7 | 1.5 | 0.9 | 7.8 |
| 100.3 | A | 11.2 | 17.7 | 10.6 | 4.2 | 0.1 | 1.0 |
| 101.7 | A | 0.3 | 14.6 | 11.0 | 5.5 | 3.4 | 4.0 |
| 102.4 | A | 12.8 | 74.6 | 4.8 | 11.2 | 1.6 | 20.6 |
| 103.7 | A | 0.5 | 65.2 | 49.4 | 17.4 | 0.4 | 3.3 |
| 104.1 | A | 0.1 | 2.7 | 0.3 | 0.2 | 0.8 | 0.1 |
| 105.5 | A | 0.2 | 2.4 | 4.3 | 44.5 | 74.5 | 12.0 |
| 105.8 | A | 1.0 | 3.8 | 4.4 | 0.0 | 7.7 | 2.0 |
| 107.4 | A | 0.0 | 3.8 | 16.5 | 7.2 | 0.2 | 45.1 |
| 108.5 | A | 31.3 | 68.6 | 38.2 | 5.8 | 0.2 | 16.3 |
| 110.5 | A | 0.7 | 64.6 | 12.6 | 10.2 | 7.6 | 96.7 |
| 111.4 | A | 1.1 | 9.0 | 0.9 | 2.7 | 0.5 | 0.5 |
| 111.7 | A | 0.2 | 1.7 | 4.8 | 2.2 | 1.0 | 12.1 |
| 113.3 | A | 42.6 | 2.7 | 45.1 | 21.9 | 9.3 | 30.6 |
| 113.8 | A | 6.7 | 16.3 | 0.6 | 0.1 | 6.1 | 48.5 |
| 114.4 | A | 0.8 | 1.9 | 3.8 | 0.0 | 3.0 | 8.9 |
| 115.0 | A | 1.2 | 0.6 | 6.9 | 2.8 | 0.3 | 13.3 |
| 115.4 | A | 0.2 | 35.3 | 56.6 | 1.4 | 2.4 | 17.1 |
| 117.2 | A | 7.0 | 10.1 | 1.8 | 4.3 | 4.2 | 1.2 |
| 118.0 | A | 21.9 | 0.3 | 6.6 | 10.7 | 0.8 | 0.3 |
| 119.3 | A | 2.4 | 0.0 | 0.4 | 0.1 | 0.9 | 0.3 |
| 120.2 | A | 86.5 | 2.5 | 28.0 | 1.8 | 1.3 | 0.3 |
| 120.9 | A | 30.0 | 63.4 | 14.7 | 3.2 | 2.4 | 0.0 |
| 121.8 | A | 6.0 | 26.1 | 22.5 | 11.4 | 22.8 | 6.3 |
| 122.9 | A | 0.1 | 13.5 | 19.3 | 0.0 | 1.4 | 3.7 |
| 123.8 | A | 25.7 | 4.6 | 5.8 | 1.1 | 0.6 | 5.2 |
| 125.0 | A | 21.9 | 12.1 | 7.4 | 4.2 | 5.1 | 60.7 |
| 125.5 | A | 29.4 | 56.1 | 21.7 | 10.2 | 19.1 | 3.9 |
| 126.1 | A | 12.2 | 37.1 | 4.9 | 0.7 | 41.8 | 13.9 |
| 127.0 | A | 1.7 | 5.6 | 0.2 | 1.9 | 0.1 | 4.1 |
| 127.9 | A | 2.8 | 28.6 | 15.8 | 2.3 | 13.2 | 0.1 |
| 128.7 | A | 6.9 | 2.1 | 7.8 | 4.0 | 0.4 | 6.8 |
| 129.4 | A | 14.6 | 9.2 | 0.1 | 27.7 | 52.4 | 36.0 |
| 132.3 | A | 5.1 | 10.2 | 0.0 | 3.7 | 1.4 | 6.0 |
| 134.5 | A | 0.6 | 2.6 | 1.3 | 2.6 | 12.4 | 7.0 |
| 135.4 | A | 11.6 | 4.9 | 9.2 | 0.9 | 13.6 | 1.2 |
| 136.6 | A | 5.0 | 4.9 | 14.7 | 7.3 | 0.9 | 2.6 |
| 138.9 | A | 3.6 | 3.5 | 5.7 | 6.8 | 3.1 | 7.0 |
| 140.4 | A | 1.9 | 1.2 | 2.4 | 1.4 | 0.6 | 0.8 |
| 143.2 | A | 4.1 | 2.3 | 2.2 | 2.2 | 0.1 | 1.3 |
| 147.7 | A | 0.0 | 5.7 | 4.0 | 0.0 | 0.0 | 0.2 |
| 150.9 | A | 0.1 | 0.0 | 0.1 | 0.0 | 0.2 | 0.0 |
| 153.0 | A | 5.2 | 0.5 | 4.9 | 0.0 | 10.8 | 1.1 |
| 158.8 | A | 0.1 | 0.0 | 0.0 | 0.1 | 0.1 | 0.0 |
| 162.9 | A | 0.2 | 16.3 | 10.7 | 3.0 | 10.3 | 8.5 |
| 165.4 | A | 0.5 | 0.1 | 0.2 | 0.1 | 0.0 | 0.0 |
| 166.2 | A | 2.3 | 0.0 | 3.8 | 0.0 | 1.0 | 0.4 |
| 170.7 | A | 0.3 | 0.0 | 0.6 | 2.0 | 3.2 | 0.0 |
| 171.7 | A | 0.8 | 0.0 | 0.9 | 0.9 | 2.4 | 0.0 |
| 175.7 | A | 8.2 | 2.9 | 0.6 | 4.9 | 0.0 | 0.2 |
| 176.7 | A | 0.3 | 0.1 | 0.0 | 0.2 | 0.0 | 0.0 |
| 181.0 | A | 0.1 | 0.1 | 0.0 | 0.0 | 0.0 | 0.0 |
| 184.8 | A | 0.0 | 2.3 | 0.7 | 8.9 | 0.5 | 0.1 |
| 189.0 | A | 0.0 | 0.0 | 0.0 | 0.0 | 0.0 | 0.0 |
| 189.3 | A | 0.7 | 2.2 | 4.1 | 1.4 | 0.2 | 0.2 |
| 190.3 | A | 0.1 | 0.6 | 0.0 | 0.4 | 0.0 | 0.3 |
| 196.4 | A | 0.0 | 0.0 | 0.1 | 0.1 | 0.0 | 0.0 |
| 200.1 | A | 0.0 | 0.1 | 1.4 | 0.1 | 0.0 | 0.6 |
| 202.6 | A | 0.0 | 0.1 | 0.3 | 0.1 | 0.0 | 0.2 |
| 290.6 | A | 73.7 | 100.0 | 41.6 | 0.0 | 0.0 | 0.0 |
| 291.8 | A | 54.2 | 62.0 | 40.8 | 0.4 | 0.5 | 0.0 |
| 291.9 | A | 59.5 | 61.8 | 44.7 | 0.3 | 0.6 | 0.0 |
| 299.1 | A | 0.9 | 0.7 | 0.9 | 0.0 | 0.0 | 0.0 |
| 301.1 | A | 70.0 | 61.2 | 65.6 | 0.2 | 0.0 | 2.7 |
| 309.3 | A | 0.2 | 0.2 | 0.2 | 0.0 | 0.0 | 0.0 |
| 311.0 | A | 4.5 | 0.7 | 0.3 | 0.1 | 0.1 | 0.3 |
| 324.9 | A | 47.2 | 76.0 | 21.7 | 0.1 | 0.0 | 0.0 |
| 328.3 | A | 72.4 | 60.8 | 72.6 | 0.2 | 1.1 | 0.4 |
| 336.7 | A | 0.2 | 0.0 | 0.2 | 0.0 | 0.0 | 0.0 |
| 337.4 | A | 0.1 | 0.1 | 0.2 | 0.0 | 0.0 | 0.0 |
| 361.3 | A | 1.3 | 2.9 | 0.1 | 0.1 | 0.5 | 0.3 |
| 364.5 | A | 0.1 | 0.2 | 0.0 | 0.0 | 0.1 | 0.0 |
| 381.7 | A | 49.5 | 49.3 | 69.7 | 0.0 | 0.1 | 0.0 |
| 393.1 | A | 2.1 | 4.0 | 10.3 | 0.1 | 0.0 | 0.1 |
| 394.3 | A | 1.8 | 0.5 | 0.6 | 0.0 | 0.1 | 0.8 |
| 395.1 | A | 0.0 | 7.6 | 11.4 | 0.0 | 0.5 | 0.9 |
| 396.4 | A | 0.6 | 0.4 | 0.8 | 0.0 | 0.0 | 0.0 |
| 399.3 | A | 10.5 | 17.5 | 18.6 | 0.1 | 0.9 | 0.1 |
| 416.3 | A | 0.0 | 0.0 | 0.3 | 0.9 | 0.1 | 0.0 |
| 422.6 | A | 0.0 | 0.0 | 0.0 | 0.0 | 0.0 | 0.0 |
| 436.5 | A | 2.1 | 5.9 | 14.6 | 0.0 | 1.0 | 1.3 |
| 442.0 | A | 10.1 | 15.1 | 14.7 | 0.0 | 0.3 | 0.3 |
| 457.1 | A | 1.6 | 9.1 | 1.4 | 0.1 | 0.0 | 0.4 |
| 458.1 | A | 0.1 | 2.6 | 0.1 | 0.1 | 0.0 | 0.5 |
| 462.4 | A | 3.1 | 2.9 | 1.7 | 0.2 | 0.0 | 0.0 |
| 473.7 | A | 1.0 | 3.4 | 0.6 | 0.8 | 1.1 | 0.6 |
| 480.2 | A | 0.2 | 3.1 | 0.1 | 0.6 | 0.1 | 0.0 |
| 484.4 | A | 0.2 | 0.2 | 0.0 | 2.7 | 1.0 | 0.0 |
| 486.5 | A | 0.4 | 0.1 | 0.0 | 0.7 | 0.2 | 0.1 |
| 488.0 | A | 0.3 | 0.0 | 0.3 | 0.2 | 0.2 | 0.3 |
| 489.7 | A | 8.5 | 7.1 | 4.1 | 0.4 | 0.2 | 0.4 |
| 490.9 | A | 5.5 | 6.5 | 4.3 | 0.0 | 0.2 | 0.3 |
| 491.7 | A | 0.5 | 2.0 | 1.7 | 0.0 | 0.4 | 0.2 |
| 494.1 | A | 0.4 | 0.0 | 0.0 | 0.1 | 0.3 | 0.2 |
| 498.9 | A | 0.1 | 0.2 | 0.0 | 1.9 | 0.3 | 2.1 |
| 502.9 | A | 0.3 | 2.0 | 0.8 | 0.8 | 0.3 | 1.6 |
| 507.2 | A | 0.1 | 0.3 | 0.2 | 0.3 | 0.3 | 0.2 |
| 516.7 | A | 0.6 | 3.5 | 2.4 | 1.4 | 1.2 | 0.1 |
| 522.4 | A | 0.1 | 0.5 | 0.0 | 0.0 | 0.1 | 1.7 |
| 522.7 | A | 0.0 | 0.2 | 0.0 | 0.0 | 0.0 | 0.6 |
| 530.4 | A | 0.0 | 0.0 | 0.0 | 0.0 | 0.0 | 0.0 |
| 566.2 | A | 1.4 | 0.0 | 0.0 | 1.0 | 0.4 | 0.0 |
| 570.2 | A | 0.0 | 0.0 | 0.0 | 0.0 | 0.0 | 0.0 |
| 577.4 | A | 0.7 | 0.8 | 0.3 | 7.3 | 3.0 | 0.0 |
| 580.0 | A | 0.1 | 0.0 | 0.0 | 0.0 | 0.0 | 0.0 |
| 586.2 | A | 0.0 | 0.0 | 0.0 | 0.0 | 0.0 | 0.0 |
| 587.7 | A | 1.8 | 0.1 | 1.6 | 0.0 | 0.3 | 0.0 |

The polar modes' values are for transverse waves, and a geometry that makes a longitudinal or an oblique wave would shift them.

The Raman tensors are static ones, which hold for a laser well below the crystal's electronic transitions. On its k-mesh, r²SCAN+rVV10 gives 2.96 eV for both the gap and the smallest direct gap. The r²SCAN run for the field gives a gap of 2.94 eV on its own mesh. The laser's 2.33 eV is 0.61 eV below the smallest calculated gap, where the approach to resonance can already strengthen some lines more than others.

These gaps are only a guide to where absorption starts, since semilocal functionals tend to make gaps too small, a k-mesh can miss the band edges, and excitons are left out. The modes' frequencies and symmetries don't depend on the laser, but the strengths are those of scattering far from resonance, and a spectrum measured with this laser may have different ones.

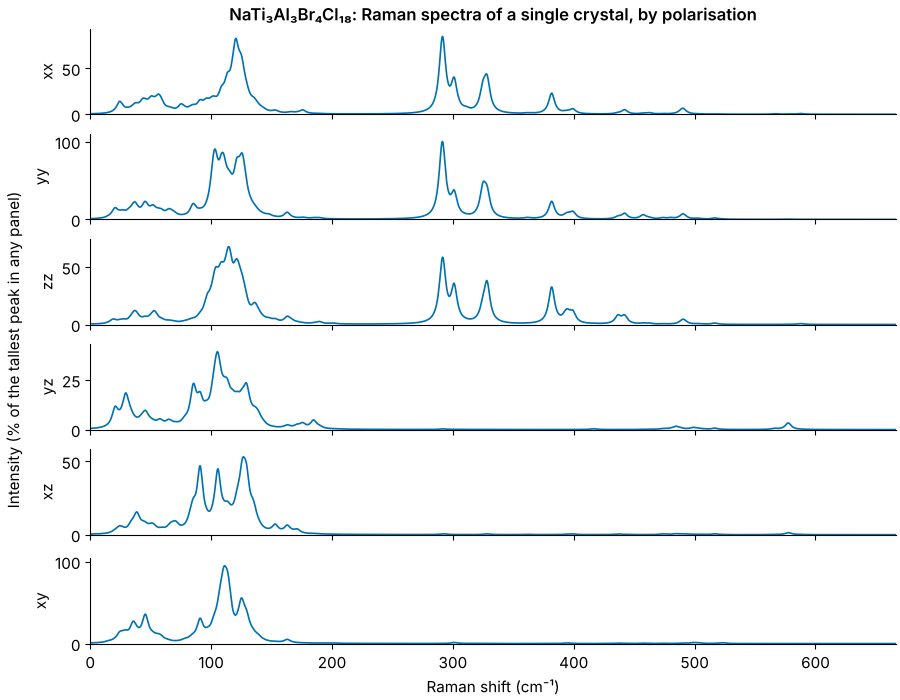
The Raman spectra of a single crystal of ordering F1-533 (P1) at 532 nm and 300 K, with resonance left out. Each panel's two letters are the Cartesian axes along which the incoming and the scattered light are polarised, and each has its own scale. Lines are drawn 6 cm⁻¹ wide.

### Ordering F1-216 (P1)

It stands for 15% of the polymorph at 300 K. Its modes are its own, so what follows isn't averaged with other orderings.

The modes are from r²SCAN+rVV10, and the response to a field from r²SCAN, in our DFT code.

A single crystal shows a mode's Raman tensor entry by entry. With the laser polarised along i and the analyser along j, a line's area goes as the square of the entry ij, summed over a degenerate mode's partners, times (ν₀ − ν)⁴ (n + 1)/ν, as in a powder. The tensors are those calculated for the Raman spectrum, in the Cartesian axes of the relaxed cell, and are printed in its log.

The largest area is that of the mode at 108 cm⁻¹ (A) in the geometry xz, where the squared entry is 1.5608 Å⁴/amu. With that as 100, at 532 nm and 300 K, the areas are:

| cm⁻¹ | Symmetry | xx | yy | zz | yz | xz | xy |
| --- | --- | --- | --- | --- | --- | --- | --- |
| 15.1 | A | 2.3 | 9.3 | 3.3 | 5.0 | 0.3 | 0.2 |
| 19.7 | A | 6.7 | 2.2 | 1.1 | 6.1 | 1.4 | 2.8 |
| 21.1 | A | 0.0 | 4.2 | 0.9 | 0.0 | 1.9 | 1.4 |
| 23.5 | A | 25.1 | 4.9 | 0.0 | 0.7 | 2.1 | 0.2 |
| 24.7 | A | 2.2 | 0.9 | 0.0 | 0.1 | 1.0 | 0.1 |
| 26.1 | A | 14.0 | 0.3 | 4.9 | 3.3 | 0.2 | 17.0 |
| 26.5 | A | 7.0 | 14.6 | 0.3 | 0.0 | 3.5 | 0.5 |
| 27.3 | A | 1.6 | 0.4 | 0.0 | 2.8 | 0.3 | 3.4 |
| 29.3 | A | 2.2 | 1.8 | 0.4 | 7.4 | 0.1 | 9.9 |
| 30.8 | A | 1.2 | 10.0 | 0.9 | 0.4 | 0.4 | 2.2 |
| 31.1 | A | 0.2 | 6.5 | 1.4 | 0.6 | 7.8 | 0.3 |
| 32.1 | A | 0.2 | 0.9 | 0.4 | 11.4 | 0.5 | 0.2 |
| 33.2 | A | 0.0 | 1.9 | 0.0 | 1.6 | 0.0 | 1.1 |
| 34.3 | A | 0.2 | 0.1 | 0.0 | 1.5 | 0.4 | 1.8 |
| 35.4 | A | 5.3 | 32.0 | 11.2 | 2.6 | 6.0 | 0.3 |
| 36.8 | A | 0.2 | 12.9 | 3.5 | 0.7 | 6.5 | 0.2 |
| 37.6 | A | 0.2 | 5.3 | 1.4 | 0.2 | 0.9 | 5.1 |
| 38.7 | A | 9.4 | 0.2 | 1.3 | 0.1 | 2.3 | 0.2 |
| 39.5 | A | 10.0 | 0.2 | 0.1 | 1.5 | 0.0 | 2.6 |
| 40.3 | A | 7.3 | 0.4 | 0.5 | 0.4 | 3.0 | 4.2 |
| 40.9 | A | 0.1 | 4.1 | 0.4 | 0.6 | 1.4 | 0.2 |
| 41.2 | A | 2.6 | 0.6 | 0.3 | 0.0 | 0.9 | 6.5 |
| 42.1 | A | 1.5 | 7.1 | 1.4 | 1.4 | 0.0 | 0.2 |
| 43.6 | A | 4.2 | 0.0 | 0.1 | 2.7 | 0.1 | 2.7 |
| 44.7 | A | 3.2 | 0.1 | 0.2 | 1.0 | 2.5 | 1.5 |
| 45.0 | A | 9.6 | 2.7 | 0.2 | 3.8 | 3.1 | 0.0 |
| 45.4 | A | 0.0 | 3.1 | 0.1 | 3.3 | 2.0 | 11.5 |
| 46.5 | A | 1.0 | 9.3 | 0.1 | 0.0 | 0.3 | 0.0 |
| 48.0 | A | 0.8 | 2.4 | 3.8 | 8.7 | 3.6 | 1.3 |
| 48.6 | A | 0.2 | 0.1 | 0.0 | 0.1 | 0.6 | 0.5 |
| 50.9 | A | 1.6 | 0.0 | 0.0 | 0.7 | 2.0 | 0.1 |
| 51.6 | A | 1.5 | 0.2 | 0.4 | 0.0 | 6.8 | 1.0 |
| 52.0 | A | 8.4 | 10.1 | 0.5 | 2.6 | 1.3 | 0.1 |
| 53.3 | A | 0.3 | 1.9 | 1.0 | 1.4 | 0.0 | 0.4 |
| 54.2 | A | 0.8 | 9.2 | 1.4 | 0.3 | 0.1 | 8.8 |
| 54.4 | A | 19.8 | 1.9 | 2.1 | 0.0 | 0.0 | 0.5 |
| 55.2 | A | 2.8 | 5.9 | 6.4 | 0.1 | 0.0 | 3.1 |
| 56.5 | A | 0.0 | 0.0 | 3.7 | 0.2 | 0.2 | 2.2 |
| 58.6 | A | 7.7 | 4.3 | 0.1 | 2.3 | 0.0 | 1.7 |
| 59.1 | A | 6.1 | 4.9 | 0.3 | 0.3 | 1.2 | 0.0 |
| 60.1 | A | 0.1 | 0.2 | 1.3 | 0.0 | 0.8 | 7.1 |
| 61.0 | A | 0.4 | 3.1 | 0.5 | 1.3 | 0.7 | 0.8 |
| 61.7 | A | 0.2 | 0.4 | 0.1 | 2.2 | 1.0 | 0.0 |
| 62.3 | A | 0.1 | 1.8 | 0.3 | 0.1 | 0.1 | 0.6 |
| 63.6 | A | 0.3 | 1.5 | 0.0 | 1.7 | 0.1 | 0.1 |
| 64.3 | A | 0.7 | 0.0 | 0.1 | 2.9 | 8.8 | 0.0 |
| 65.2 | A | 3.0 | 4.6 | 0.9 | 0.3 | 4.5 | 3.2 |
| 65.8 | A | 0.3 | 0.5 | 0.0 | 0.2 | 0.7 | 0.0 |
| 66.9 | A | 0.3 | 1.0 | 0.6 | 0.2 | 0.1 | 3.9 |
| 68.4 | A | 0.0 | 1.9 | 0.4 | 0.1 | 0.6 | 0.1 |
| 69.5 | A | 0.0 | 2.4 | 0.2 | 1.3 | 3.2 | 3.4 |
| 74.1 | A | 3.6 | 0.3 | 0.1 | 0.8 | 0.0 | 0.3 |
| 75.1 | A | 0.6 | 0.0 | 0.2 | 0.9 | 0.0 | 0.0 |
| 76.0 | A | 3.4 | 1.4 | 0.4 | 0.1 | 1.7 | 0.0 |
| 80.2 | A | 0.3 | 0.0 | 0.2 | 0.0 | 0.0 | 0.3 |
| 81.0 | A | 0.2 | 2.0 | 0.0 | 0.1 | 1.2 | 0.2 |
| 82.6 | A | 0.0 | 1.5 | 0.7 | 0.9 | 0.5 | 0.1 |
| 85.4 | A | 1.7 | 0.0 | 3.8 | 0.2 | 1.6 | 0.1 |
| 87.0 | A | 0.1 | 1.7 | 0.3 | 0.0 | 3.1 | 16.9 |
| 87.9 | A | 2.8 | 32.9 | 2.9 | 20.3 | 13.4 | 6.5 |
| 90.0 | A | 1.2 | 0.0 | 0.1 | 7.3 | 37.6 | 20.4 |
| 91.1 | A | 10.6 | 4.6 | 0.4 | 3.4 | 0.2 | 5.5 |
| 94.6 | A | 6.3 | 0.3 | 3.9 | 2.8 | 6.7 | 2.9 |
| 94.9 | A | 1.8 | 0.5 | 6.9 | 0.1 | 0.3 | 0.4 |
| 96.3 | A | 11.5 | 3.1 | 13.0 | 2.2 | 3.4 | 0.3 |
| 100.0 | A | 0.9 | 10.3 | 3.1 | 13.3 | 7.2 | 18.3 |
| 100.2 | A | 9.3 | 2.6 | 1.1 | 1.4 | 0.2 | 3.4 |
| 102.8 | A | 10.2 | 31.8 | 0.2 | 1.8 | 0.5 | 52.6 |
| 103.4 | A | 2.9 | 68.6 | 26.2 | 37.5 | 12.5 | 18.9 |
| 105.0 | A | 1.0 | 19.4 | 11.9 | 0.2 | 9.2 | 11.9 |
| 106.0 | A | 0.1 | 0.4 | 5.3 | 9.1 | 2.2 | 29.6 |
| 106.4 | A | 0.8 | 3.0 | 0.8 | 0.4 | 0.0 | 0.0 |
| 107.5 | A | 2.6 | 14.4 | 18.9 | 10.6 | 100.0 | 5.9 |
| 108.0 | A | 21.0 | 0.0 | 0.0 | 1.2 | 0.0 | 34.5 |
| 109.5 | A | 0.2 | 7.5 | 8.7 | 2.5 | 1.5 | 67.5 |
| 111.2 | A | 9.5 | 4.1 | 4.0 | 2.6 | 0.2 | 2.2 |
| 111.5 | A | 0.3 | 0.6 | 15.7 | 2.0 | 7.4 | 5.2 |
| 112.7 | A | 19.2 | 20.2 | 3.3 | 4.4 | 1.0 | 0.6 |
| 113.0 | A | 16.7 | 25.8 | 0.4 | 1.8 | 2.5 | 0.1 |
| 113.4 | A | 1.2 | 0.2 | 0.0 | 8.4 | 9.0 | 0.7 |
| 114.1 | A | 27.2 | 4.6 | 10.9 | 0.6 | 3.5 | 4.8 |
| 115.6 | A | 2.8 | 11.8 | 3.3 | 2.2 | 1.3 | 18.2 |
| 116.2 | A | 13.1 | 58.1 | 29.5 | 8.8 | 2.5 | 0.5 |
| 117.3 | A | 1.3 | 1.0 | 1.2 | 0.2 | 0.1 | 1.5 |
| 118.6 | A | 7.3 | 5.9 | 18.4 | 4.8 | 4.5 | 5.5 |
| 119.7 | A | 5.2 | 33.2 | 32.6 | 12.7 | 1.3 | 4.7 |
| 120.2 | A | 16.1 | 11.8 | 0.7 | 0.4 | 0.2 | 0.3 |
| 121.7 | A | 28.2 | 3.0 | 9.5 | 0.4 | 5.1 | 5.7 |
| 122.9 | A | 0.9 | 0.2 | 0.8 | 0.0 | 0.7 | 18.7 |
| 123.1 | A | 8.2 | 4.4 | 1.2 | 4.4 | 3.0 | 3.5 |
| 124.2 | A | 19.0 | 7.6 | 12.2 | 0.0 | 3.9 | 8.6 |
| 125.0 | A | 22.5 | 0.5 | 1.7 | 0.7 | 23.8 | 14.5 |
| 125.6 | A | 1.5 | 2.5 | 2.0 | 5.7 | 10.2 | 13.1 |
| 126.3 | A | 22.3 | 9.1 | 38.3 | 10.8 | 4.8 | 2.7 |
| 127.7 | A | 11.4 | 0.1 | 6.1 | 0.7 | 5.1 | 0.9 |
| 129.8 | A | 13.9 | 46.8 | 4.9 | 20.1 | 4.9 | 15.4 |
| 130.3 | A | 0.0 | 18.5 | 5.1 | 3.2 | 14.5 | 16.7 |
| 132.1 | A | 0.6 | 4.3 | 0.1 | 0.0 | 1.9 | 8.1 |
| 134.7 | A | 0.0 | 3.4 | 0.2 | 2.0 | 10.3 | 4.7 |
| 136.1 | A | 5.6 | 12.6 | 9.4 | 0.8 | 6.0 | 5.4 |
| 136.7 | A | 6.8 | 11.0 | 18.3 | 7.6 | 0.5 | 1.2 |
| 139.0 | A | 3.7 | 3.1 | 5.1 | 6.8 | 2.5 | 7.7 |
| 140.6 | A | 0.8 | 0.7 | 0.7 | 0.4 | 0.1 | 0.3 |
| 142.4 | A | 0.9 | 1.2 | 0.7 | 0.4 | 0.0 | 0.5 |
| 147.5 | A | 0.2 | 3.1 | 3.3 | 0.1 | 0.1 | 0.2 |
| 150.9 | A | 0.4 | 0.0 | 0.6 | 0.2 | 0.7 | 0.0 |
| 152.1 | A | 2.4 | 0.7 | 2.7 | 0.0 | 5.4 | 0.8 |
| 158.1 | A | 0.0 | 0.1 | 0.4 | 0.0 | 0.4 | 0.2 |
| 163.3 | A | 0.1 | 10.2 | 7.2 | 2.8 | 8.2 | 6.4 |
| 165.8 | A | 0.0 | 0.0 | 0.0 | 0.2 | 0.0 | 0.0 |
| 166.1 | A | 0.9 | 0.0 | 3.6 | 0.0 | 1.8 | 0.4 |
| 170.3 | A | 0.0 | 0.1 | 0.0 | 0.9 | 1.3 | 0.0 |
| 171.3 | A | 0.6 | 0.0 | 0.8 | 0.5 | 1.8 | 0.1 |
| 176.1 | A | 5.6 | 2.1 | 0.2 | 3.9 | 0.0 | 0.2 |
| 177.1 | A | 0.0 | 0.0 | 0.0 | 0.0 | 0.0 | 0.0 |
| 181.8 | A | 0.0 | 0.2 | 0.0 | 0.1 | 0.0 | 0.0 |
| 184.7 | A | 0.1 | 2.3 | 0.3 | 6.9 | 0.4 | 0.0 |
| 188.9 | A | 0.1 | 0.1 | 0.6 | 0.2 | 0.0 | 0.0 |
| 190.1 | A | 0.4 | 2.0 | 3.0 | 0.7 | 0.1 | 0.2 |
| 191.2 | A | 0.1 | 0.0 | 0.5 | 0.4 | 0.1 | 0.0 |
| 196.6 | A | 0.0 | 0.0 | 0.1 | 0.0 | 0.0 | 0.0 |
| 201.2 | A | 0.0 | 0.2 | 1.0 | 0.2 | 0.0 | 0.3 |
| 205.9 | A | 0.0 | 0.0 | 0.2 | 0.3 | 0.1 | 0.2 |
| 291.1 | A | 31.8 | 44.0 | 18.9 | 0.2 | 0.0 | 0.1 |
| 291.9 | A | 50.0 | 61.9 | 24.4 | 0.2 | 0.1 | 0.0 |
| 292.6 | A | 63.0 | 66.0 | 37.8 | 0.1 | 0.2 | 0.0 |
| 300.3 | A | 0.3 | 0.1 | 0.3 | 0.0 | 0.0 | 0.0 |
| 302.1 | A | 48.9 | 42.6 | 49.7 | 0.1 | 0.0 | 1.9 |
| 311.1 | A | 0.0 | 0.2 | 0.1 | 0.0 | 0.0 | 0.1 |
| 313.0 | A | 1.7 | 0.1 | 0.0 | 0.1 | 0.0 | 0.2 |
| 325.5 | A | 32.6 | 30.0 | 16.0 | 0.0 | 0.2 | 0.0 |
| 328.1 | A | 71.8 | 53.5 | 60.4 | 0.3 | 0.9 | 0.6 |
| 337.5 | A | 0.4 | 0.2 | 0.3 | 0.0 | 0.0 | 0.0 |
| 337.8 | A | 0.3 | 0.2 | 0.4 | 0.0 | 0.0 | 0.0 |
| 360.9 | A | 1.3 | 1.5 | 0.0 | 0.0 | 0.5 | 0.2 |
| 364.0 | A | 0.0 | 0.1 | 0.0 | 0.0 | 0.1 | 0.0 |
| 381.8 | A | 44.4 | 42.8 | 45.7 | 0.0 | 0.0 | 0.2 |
| 389.2 | A | 0.2 | 1.4 | 0.0 | 0.1 | 0.1 | 0.0 |
| 392.4 | A | 2.0 | 0.7 | 0.4 | 0.2 | 0.1 | 0.0 |
| 394.4 | A | 0.1 | 3.0 | 0.5 | 0.0 | 0.2 | 0.0 |
| 396.8 | A | 0.1 | 0.0 | 0.1 | 0.0 | 0.0 | 0.0 |
| 398.8 | A | 7.7 | 22.3 | 29.8 | 0.0 | 1.1 | 0.5 |
| 416.2 | A | 0.0 | 0.0 | 0.7 | 0.5 | 0.0 | 0.1 |
| 422.2 | A | 0.0 | 0.0 | 0.0 | 0.0 | 0.0 | 0.0 |
| 436.5 | A | 2.5 | 5.1 | 12.0 | 0.0 | 0.9 | 0.9 |
| 439.9 | A | 1.0 | 10.5 | 4.6 | 0.0 | 0.1 | 0.1 |
| 456.7 | A | 1.6 | 1.7 | 2.3 | 0.0 | 0.0 | 0.0 |
| 459.1 | A | 1.5 | 7.3 | 2.5 | 0.1 | 0.0 | 0.0 |
| 461.9 | A | 0.9 | 0.0 | 0.0 | 0.2 | 0.2 | 0.0 |
| 473.4 | A | 0.8 | 1.6 | 0.0 | 0.2 | 0.3 | 0.1 |
| 479.3 | A | 0.1 | 1.5 | 0.5 | 0.1 | 0.0 | 0.3 |
| 483.8 | A | 0.0 | 0.1 | 0.2 | 0.3 | 0.0 | 0.0 |
| 485.8 | A | 0.0 | 0.6 | 0.0 | 1.0 | 0.5 | 0.3 |
| 488.4 | A | 0.0 | 0.0 | 0.8 | 0.0 | 0.1 | 0.0 |
| 489.1 | A | 6.1 | 3.5 | 0.5 | 0.9 | 0.9 | 0.5 |
| 492.0 | A | 5.7 | 4.7 | 7.9 | 0.0 | 0.0 | 0.1 |
| 492.1 | A | 0.5 | 2.9 | 0.1 | 0.0 | 0.2 | 0.0 |
| 494.6 | A | 0.0 | 1.4 | 0.0 | 0.1 | 0.0 | 0.0 |
| 499.6 | A | 0.1 | 0.7 | 0.2 | 2.4 | 0.1 | 1.9 |
| 502.4 | A | 0.3 | 0.4 | 0.7 | 0.2 | 0.2 | 2.5 |
| 505.8 | A | 0.1 | 0.2 | 0.2 | 0.3 | 0.3 | 0.5 |
| 516.6 | A | 0.5 | 2.1 | 1.9 | 1.2 | 1.0 | 0.0 |
| 522.3 | A | 0.2 | 0.1 | 0.1 | 0.0 | 0.1 | 1.2 |
| 522.9 | A | 0.1 | 0.0 | 0.3 | 0.0 | 0.1 | 0.4 |
| 530.1 | A | 0.0 | 0.0 | 0.0 | 0.0 | 0.0 | 0.0 |
| 566.0 | A | 1.3 | 0.0 | 0.0 | 0.8 | 0.3 | 0.0 |
| 570.7 | A | 0.1 | 0.0 | 0.0 | 0.1 | 0.0 | 0.0 |
| 576.5 | A | 0.3 | 0.3 | 0.2 | 5.3 | 1.7 | 0.0 |
| 579.2 | A | 0.1 | 0.0 | 0.0 | 0.2 | 0.2 | 0.0 |
| 586.3 | A | 0.0 | 0.0 | 0.0 | 0.0 | 0.0 | 0.0 |
| 588.0 | A | 0.8 | 0.2 | 1.5 | 0.0 | 0.4 | 0.0 |

The polar modes' values are for transverse waves, and a geometry that makes a longitudinal or an oblique wave would shift them.

The Raman tensors are static ones, which hold for a laser well below the crystal's electronic transitions. On its k-mesh, r²SCAN+rVV10 gives a gap of 2.88 eV and a smallest direct gap of 2.89 eV. The r²SCAN run for the field gives a gap of 2.88 eV on its own mesh. The laser's 2.33 eV is 0.55 eV below the smallest calculated gap, where the approach to resonance can already strengthen some lines more than others.

These gaps are only a guide to where absorption starts, since semilocal functionals tend to make gaps too small, a k-mesh can miss the band edges, and excitons are left out. The modes' frequencies and symmetries don't depend on the laser, but the strengths are those of scattering far from resonance, and a spectrum measured with this laser may have different ones.

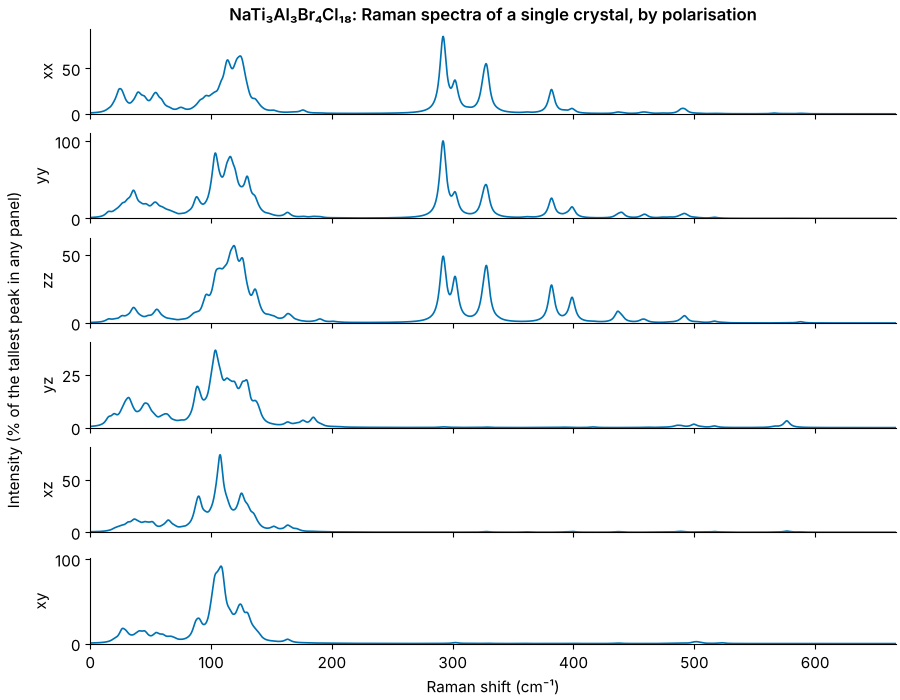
The Raman spectra of a single crystal of ordering F1-216 (P1) at 532 nm and 300 K, with resonance left out. Each panel's two letters are the Cartesian axes along which the incoming and the scattered light are polarised, and each has its own scale. Lines are drawn 6 cm⁻¹ wide.

## Isotope shifts of the vibrations: polymorph F1 of NaTi3Al3Br4Cl18

### Ordering F1-1070 (P1)

It stands for 47% of the polymorph at 300 K. Its modes are its own, so what follows isn't averaged with other orderings.

The modes are from r²SCAN+rVV10, in our DFT code.

Changing an isotope changes the masses and leaves the force constants alone, so the shifts show which atoms each line belongs to. The dynamical matrix was built again from the force constants that were calculated for the vibrations at Γ, with each of the elements below in turn given another mass, and modes were paired by the overlap of their eigenvectors. A star marks a pair whose squared overlap is under 0.7, where the new mass mixes neighbouring modes and the shift means little. The masses are physical constants.

| Element | Usual mass (amu) | Substituted mass (amu) |
| --- | --- | --- |
| Ti | 47.867 | 49.945 |
| Cl | 35.450 | 36.966 |
| Br | 79.904 | 80.916 |

| cm⁻¹ | Symmetry | Ti's share (%), and shift with ⁵⁰Ti (cm⁻¹) | Cl's share (%), and shift with ³⁷Cl (cm⁻¹) | Br's share (%), and shift with ⁸¹Br (cm⁻¹) |
| --- | --- | --- | --- | --- |
| 17.7 | A | 6, -0.02 | 50, -0.19 | 39, -0.04 |
| 21.1 | A | 6, -0.03 | 51, -0.22 | 38, -0.05 |
| 22.2 | A | 5, -0.03 | 49, -0.23 | 43, -0.06 |
| 24.5 | A | 5, -0.03 | 65, -0.33 | 25, -0.04 |
| 25.3 | A | 7, -0.04 | 57, -0.30 | 30, -0.05 |
| 26.2 | A | 12, -0.07 | 60, -0.33 | 24, -0.04 |
| 27.7 | A | 8, -0.05 | 45, -0.27 | 40, -0.07 |
| 28.9 | A | 9, -0.06 | 53, -0.32 | 31, -0.06 |
| 29.3 | A | 10, -0.06 | 54, -0.33 | 32, -0.06 |
| 30.4 | A | 7, -0.04 | 51, -0.32 | 37, -0.07 |
| 31.7 | A | 7, -0.05 | 61, -0.41 | 25, -0.05 |
| 33.7 | A | 5, -0.04 | 57, -0.41 | 33, -0.07 |
| 34.6 | A | 10, -0.07 | 40, -0.29 | 48, -0.10 |
| 35.3 | A | 9, -0.07 | 62, -0.45 | 24, -0.05 |
| 36.4 | A | 4, -0.03 | 81, -0.61 | 10, -0.02 |
| 37.9 | A | 10, -0.08 | 63, -0.51 | 24, -0.06 |
| 38.9 | A | 10, -0.08 | 55, -0.46 | 29, -0.07 |
| 39.2 | A | 12, -0.10 | 55, -0.46 | 31, -0.08 |
| 40.1 | A | 9, -0.08 | 56, -0.50 | 30, -0.08 |
| 40.4 | A | 4, -0.04 | 57, -0.46 | 34, -0.08 |
| 41.3 | A | 4, -0.04 | 66, -0.57 | 20, -0.05 |
| 43.0 | A | 6, -0.06 | 59, -0.54 | 24, -0.06 |
| 43.8 | A | 3, -0.03 | 59, -0.55 | 34, -0.09 |
| 44.6 | A | 7, -0.07 | 61, -0.58 | 26, -0.07 |
| 45.1 | A | 5, -0.05 | 67, -0.62 | 25, -0.07 |
| 46.2 | A | 4, -0.04 | 51, -0.49 | 42, -0.12 |
| 46.8 | A | 6, -0.06 | 60, -0.58 | 29, -0.09 |
| 47.5 | A | 8, -0.09 | 44, -0.44 | 46, -0.14 |
| 48.8 | A | 8, -0.09 | 67, -0.68 | 21, -0.06 |
| 49.1 | A | 5, -0.05 | 50, -0.52 | 42, -0.13 |
| 49.9 | A | 9, -0.10 | 52, -0.56 | 36, -0.11 |
| 50.3 | A | 7, -0.07 | 51, -0.53 | 40, -0.13 |
| 51.1 | A | 5, -0.05 | 61, -0.65 | 29, -0.09 |
| 52.1 | A | 10, -0.11 | 70, -0.79 | 18, -0.06 |
| 52.4 | A | 6, -0.06 | 59, -0.62 | 32, -0.10 |
| 53.6 | A | 8, -0.10 | 67, -0.74 | 20, -0.07 |
| 55.0 | A | 8, -0.09 | 65, -0.74 | 24, -0.08 |
| 55.9 | A | 8, -0.09 | 74, -0.86 | 16, -0.06 |
| 56.6 | A | 5, -0.07 | 65, -0.78 | 20, -0.07 |
| 58.0 | A | 8, -0.11 | 61, -0.75 | 23, -0.09 |
| 58.3 | A | 6, -0.07 | 62, -0.72 | 28, -0.10 |
| 59.9 | A | 8, -0.10 | 81, -1.01 | 8, -0.03 |
| 60.5 | A | 8, -0.11 | 57, -0.71 | 29, -0.11 |
| 61.3 | A | 6, -0.07 | 63, -0.81 | 26, -0.10 |
| 62.9 | A | 2, -0.03 | 77, -1.01 | 13, -0.05 |
| 63.8 | A | 4, -0.06 | 76, -1.01 | 10, -0.04 |
| 64.7 | A | 6, -0.09 | 72, -0.97 | 16, -0.06 |
| 65.4 | A | 5, -0.07 | 82, -1.11 | 7, -0.03 |
| 66.5 | A | 6, -0.09 | 74, -1.02 | 11, -0.04 |
| 67.6 | A | 11, -0.15 | 79, -1.11 | 6, -0.03 |
| 69.1 | A | 3, -0.04 | 81, -1.15 | 7, -0.03 |
| 73.9 | A | 1, -0.01 | 90, -1.38 | 2, -0.01 |
| 76.1 | A | 1, -0.01 | 88, -1.39 | 5, -0.02 |
| 78.5 | A | 2, -0.03 | 82, -1.34 | 9, -0.04 |
| 79.5 | A | 1, -0.02 | 86, -1.42 | 5, -0.03 |
| 81.7 | A | 1, -0.02 | 86, -1.47 | 7, -0.03 |
| 84.2 | A | 1, -0.02 | 81, -1.44 | 8, -0.05 |
| 85.8 | A | 6, -0.10 | 51, -1.06 | 40, -0.23 |
| 87.0 | A | 2, -0.04 | 73, -1.25 | 20, -0.10 |
| 89.0 | A | 3, -0.06 | 65, -1.19 | 24, -0.14 |
| 89.4 | A | 10, -0.19 | 24, -0.46 | 65, -0.36 |
| 90.8 | A | 6, -0.11 | 44, -0.76 | 47, -0.26 |
| 95.3 | A | 1, -0.02 | 73, -1.45 | 4, -0.03 |
| 95.5 | A | 1, -0.03 | 84, -1.65 | 4, -0.02 |
| 97.6 | A | 1, -0.02 | 73, -1.47 | 15, -0.09 |
| 99.0 | A | 1, -0.02 | 75, -1.55 | 15, -0.09 |
| 101.1 | A | 2, -0.05 | 75, -1.58 | 16, -0.10 |
| 101.4 | A | 1, -0.02 | 78, -1.63 | 15, -0.10 |
| 102.7 | A | 2, -0.04 | 80, -1.71 | 15, -0.09 |
| 103.3 | A | 4, -0.08 | 79, -1.67 | 10, -0.07 |
| 103.9 | A | 2, -0.05 | 74, -1.59 | 13, -0.08 |
| 105.7 | A | 3, -0.07 | 79, -1.73 | 13, -0.09 |
| 106.6 | A | 3, -0.07 | 79, -1.74 | 8, -0.05 |
| 107.7 | A | 2, -0.05 | 82, -1.85 | 6, -0.04 |
| 109.5 | A | 8, -0.19 | 72, -1.67 | 17, -0.12 |
| 110.5 | A | 6, -0.20 | 70, -1.63 | 17, -0.12 |
| 110.9 | A | 15, -0.32 | 61, -1.39 | 22, -0.15 |
| 111.8 | A | 7, -0.14 | 69, -1.59 | 19, -0.13 |
| 112.2 | A | 13, -0.32 | 63, -1.45 | 22, -0.15 |
| 113.2 | A | 6, -0.14 | 70, -1.63 | 21, -0.14 |
| 113.6 | A | 8, -0.21 | 69, -1.63 | 21, -0.15 |
| 114.9 | A | 17, -0.40 | 62, -1.49 | 19, -0.13 |
| 115.6 | A | 16, -0.38 | 63, -1.53 | 20, -0.14 |
| 117.9 | A | 5, -0.12 | 85, -2.07 | 8, -0.06 |
| 118.4 | A | 3, -0.08 | 87, -2.12 | 7, -0.05 |
| 118.8 | A | 4, -0.11 | 82, -2.01 | 8, -0.06 |
| 120.2 | A | 7, -0.18 | 72, -1.91 | 19, -0.15 |
| 120.8 | A | 4, -0.11 | 84, -1.96 | 10, -0.07 |
| 122.6 | A | 7, -0.18 | 81, -2.06 | 11, -0.08 |
| 123.5 | A | 6, -0.16 | 72, -1.85 | 19, -0.15 |
| 124.5 | A | 3, -0.07 | 85, -2.17 | 7, -0.05 |
| 125.5 | A | 5, -0.13 | 82, -2.12 | 9, -0.07 |
| 126.0 | A | 6, -0.16 | 77, -2.00 | 5, -0.04 |
| 127.6 | A | 16, -0.43 | 81, -2.14 | 3, -0.02 |
| 128.3 | A | 14, -0.39 | 80, -2.13 | 3, -0.02 |
| 129.4 | A | 5, -0.15 | 80, -2.15 | 3, -0.02 |
| 130.8 | A | 14, -0.37 | 77, -2.09 | 4, -0.03 |
| 132.3 | A | 17, -0.48 | 81, -2.22 | 1, -0.01 |
| 133.6 | A | 2, -0.08 | 69, -1.97 | 0, 0.00 |
| 134.7 | A | 18, -0.51 | 79, -2.19 | 1, -0.01 |
| 136.4 | A | 6, -0.19 | 77, -2.12 | 1, -0.01 |
| 137.0 | A | 16, -0.47 | 82, -2.34 | 1, 0.00 |
| 139.7 | A | 0, -0.01 | 69, -2.02 | 0, 0.00 |
| 141.9 | A | 1, -0.02 | 71, -2.10 | 0, 0.00 |
| 147.5 | A | 0, 0.00 | 80, -2.45 | 0, 0.00 |
| 151.0 | A | 1, -0.02 | 73, -2.28 | 0, 0.00 |
| 151.6 | A | 0, -0.01 | 78, -2.43 | 0, 0.00 |
| 157.6 | A | 0, 0.00 | 63, -2.06 | 1, -0.01 |
| 163.7 | A | 0, -0.01 | 80, -2.74 | 0, 0.00 |
| 165.1 | A | 0, 0.00 | 74, -2.54 | 0, 0.00 |
| 165.7 | A | 0, 0.00 | 76, -2.61 | 0, 0.00 |
| 170.6 | A | 0, 0.00 | 70, -2.50 | 0, 0.00 |
| 171.2 | A | 0, 0.00 | 74, -2.63 | 0, 0.00 |
| 174.6 | A | 0, 0.00 | 79, -2.88 | 0, 0.00 |
| 176.4 | A | 0, 0.00 | 80, -2.96 | 0, 0.00 |
| 181.5 | A | 0, 0.00 | 63, -2.37 | 0, 0.00 |
| 185.8 | A | 0, 0.00 | 63, -2.49 | 0, 0.00 |
| 188.4 | A | 0, 0.00 | 58, -2.31 | 0, 0.00 |
| 190.2 | A | 0, 0.00 | 61, -2.41 | 0, 0.00 |
| 190.9 | A | 0, 0.00 | 68, -2.59 | 0, 0.00 |
| 196.9 | A | 0, 0.00 | 74, -3.03 | 0, 0.00 |
| 199.7 | A | 0, 0.00 | 61, -2.48 | 0, 0.00 |
| 203.5 | A | 0, 0.00 | 48, -1.97 | 0, 0.00 |
| 289.1 | A | 17, -1.08 | 35, -2.12 | 48, -0.87 |
| 290.0 | A | 17, -1.08 | 34, -2.12 | 48, -0.88 |
| 291.0 | A | 17, -1.05 | 35, -2.19 | 48, -0.87 |
| 299.6 | A | 0, -0.01 | 76, -4.78 | 0, 0.00 |
| 301.8 | A | 0, -0.02 | 78, -4.91 | 0, 0.00 |
| 309.5 | A | 0, 0.00 | 73, -4.73 | 0, 0.00 |
| 312.9 | A | 12, -1.35 | 59, -4.46 | 14, -0.35 |
| 314.5 | A | 17, -0.61 | 53, -2.95 | 19, -0.31 |
| 326.4 | A | 19, -1.37 | 50, -3.52 | 30, -0.62 |
| 335.9 | A | 0, -0.02 | 89, -6.21 | 0, 0.00 |
| 337.1 | A | 0, -0.01 | 89, -6.27 | 0, 0.00 |
| 359.9 | A | 1, -0.07 | 59, -4.36 | 0, -0.01 |
| 363.9 | A | 1, -0.05 | 62, -4.70 | 0, 0.00 |
| 382.7 | A | 0, 0.00 | 100, -7.92 | 0, 0.00 |
| 388.3 | A | 69, -5.78 | 5, -0.67 | 24, -0.59 |
| 389.1 | A | 71, -5.79 | 3, -0.29 | 25, -0.61 |
| 391.1 | A | 65, -5.48 | 9, -1.26* | 23, -0.56 |
| 396.2 | A | 2, -0.07 | 65, -4.81 | 1, -0.01 |
| 400.8 | A | 11, -0.63 | 53, -3.90 | 4, -0.09 |
| 415.8 | A | 1, -0.12 | 47, -3.97 | 0, 0.00 |
| 422.0 | A | 1, -0.16 | 44, -3.78 | 0, 0.00 |
| 436.1 | A | 42, -3.79 | 52, -4.67 | 4, -0.10 |
| 440.6 | A | 49, -4.38 | 44, -3.88 | 6, -0.15 |
| 460.0 | A | 50, -4.76 | 47, -4.44 | 3, -0.07 |
| 461.1 | A | 50, -4.76 | 48, -4.49 | 2, -0.07 |
| 464.5 | A | 50, -4.85 | 47, -4.43 | 3, -0.08 |
| 477.2 | A | 50, -4.99 | 47, -4.65 | 0, -0.01 |
| 485.8 | A | 3, -0.06 | 40, -4.04 | 0, 0.00 |
| 487.1 | A | 51, -5.37 | 46, -4.65 | 0, 0.00 |
| 488.4 | A | 33, -3.88* | 44, -4.50 | 0, 0.00 |
| 488.9 | A | 41, -5.76* | 45, -4.45 | 0, 0.00 |
| 491.3 | A | 39, -0.73* | 44, -4.46 | 0, 0.00 |
| 493.2 | A | 48, -6.06* | 45, -4.59 | 0, 0.00 |
| 495.1 | A | 52, -5.64* | 46, -4.69 | 0, 0.00 |
| 497.0 | A | 53, -5.44 | 46, -4.69 | 0, 0.00 |
| 500.6 | A | 51, -5.38 | 46, -4.72 | 0, 0.00 |
| 503.7 | A | 51, -5.45 | 46, -4.73 | 0, 0.00 |
| 506.7 | A | 51, -5.41 | 46, -4.75 | 0, 0.00 |
| 515.8 | A | 2, -0.15 | 34, -3.64 | 0, 0.00 |
| 520.9 | A | 2, -0.20 | 35, -3.78 | 0, 0.00 |
| 524.0 | A | 3, -0.26 | 35, -3.77 | 0, 0.00 |
| 530.0 | A | 4, -0.42 | 35, -3.85 | 0, 0.00 |
| 566.9 | A | 0, -0.03 | 34, -3.91 | 0, 0.00 |
| 572.1 | A | 0, -0.03 | 33, -3.93 | 0, 0.00 |
| 576.3 | A | 0, -0.04 | 33, -3.87 | 0, 0.00 |
| 579.2 | A | 0, -0.03 | 32, -3.83 | 0, 0.00 |
| 587.1 | A | 0, -0.03 | 32, -3.86 | 0, 0.00 |
| 588.4 | A | 0, -0.03 | 32, -3.86 | 0, 0.00 |

For a small change of mass, or a mode that the element dominates, and unless the mode mixes with a near one of its own symmetry, a shift is close to ω[√(1 − s(1 − m/m′)) − 1], where m and m′ are the two masses and s is the element's share of the kinetic energy. That is exact for a diatomic molecule, and for any mode to first order in the change of mass. For the mode at 383 cm⁻¹ (A) with ³⁷Cl that is 382.7 × [√(1 − 0.999 × 0.0410) − 1] = -7.92 cm⁻¹, against -7.92 from the whole matrix. The shifts are harmonic, and leave out the change of volume and the disorder of a mixture of isotopes.

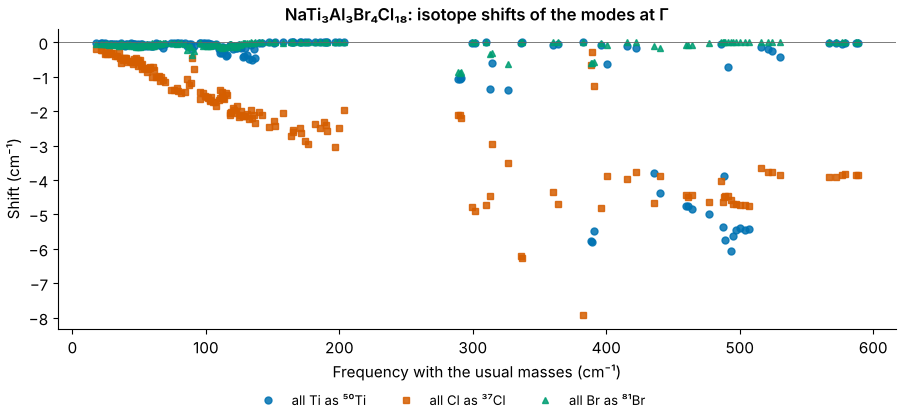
How far each real mode at Γ of ordering F1-1070 (P1) moves when all atoms of one element are given another isotope's mass.

### Ordering F1-533 (P1)

It stands for 15% of the polymorph at 300 K. Its modes are its own, so what follows isn't averaged with other orderings.

The modes are from r²SCAN+rVV10, in our DFT code.

Changing an isotope changes the masses and leaves the force constants alone, so the shifts show which atoms each line belongs to. The dynamical matrix was built again from the force constants that were calculated for the vibrations at Γ, with each of the elements below in turn given another mass, and modes were paired by the overlap of their eigenvectors. A star marks a pair whose squared overlap is under 0.7, where the new mass mixes neighbouring modes and the shift means little. The masses are physical constants.

| Element | Usual mass (amu) | Substituted mass (amu) |
| --- | --- | --- |
| Ti | 47.867 | 49.945 |
| Cl | 35.450 | 36.966 |
| Br | 79.904 | 80.916 |

| cm⁻¹ | Symmetry | Ti's share (%), and shift with ⁵⁰Ti (cm⁻¹) | Cl's share (%), and shift with ³⁷Cl (cm⁻¹) | Br's share (%), and shift with ⁸¹Br (cm⁻¹) |
| --- | --- | --- | --- | --- |
| 14.8 | A | 5, -0.01 | 82, -0.25 | 5, -0.01 |
| 18.5 | A | 8, -0.03 | 32, -0.13 | 59, -0.07 |
| 20.5 | A | 3, -0.01 | 78, -0.34 | 12, -0.02 |
| 23.9 | A | 10, -0.05 | 58, -0.29 | 26, -0.04 |
| 24.3 | A | 7, -0.04 | 61, -0.31 | 25, -0.04 |
| 26.7 | A | 8, -0.05 | 59, -0.34 | 23, -0.04 |
| 26.9 | A | 9, -0.05 | 48, -0.27 | 40, -0.07 |
| 27.3 | A | 8, -0.05 | 56, -0.32 | 27, -0.05 |
| 29.3 | A | 5, -0.03 | 52, -0.33 | 38, -0.07 |
| 30.9 | A | 10, -0.07 | 53, -0.35 | 35, -0.07 |
| 31.7 | A | 4, -0.03 | 62, -0.40 | 28, -0.06 |
| 32.0 | A | 4, -0.03 | 75, -0.49 | 15, -0.03 |
| 33.6 | A | 7, -0.05 | 68, -0.48 | 21, -0.04 |
| 35.0 | A | 9, -0.07 | 44, -0.33 | 44, -0.10 |
| 35.6 | A | 9, -0.07 | 50, -0.38 | 40, -0.09 |
| 35.9 | A | 9, -0.07 | 66, -0.50 | 23, -0.05 |
| 36.7 | A | 10, -0.08 | 50, -0.39 | 35, -0.08 |
| 37.7 | A | 12, -0.10 | 60, -0.48 | 26, -0.06 |
| 38.2 | A | 5, -0.04 | 56, -0.46 | 34, -0.08 |
| 38.6 | A | 8, -0.06 | 70, -0.54 | 16, -0.04 |
| 40.0 | A | 8, -0.07 | 64, -0.54 | 20, -0.05 |
| 41.0 | A | 7, -0.06 | 50, -0.43 | 38, -0.10 |
| 42.4 | A | 4, -0.04 | 69, -0.61 | 24, -0.06 |
| 43.5 | A | 9, -0.08 | 58, -0.53 | 29, -0.08 |
| 43.9 | A | 4, -0.04 | 65, -0.59 | 27, -0.07 |
| 45.1 | A | 1, -0.01 | 50, -0.50 | 44, -0.13 |
| 45.6 | A | 4, -0.04 | 58, -0.54 | 29, -0.08 |
| 46.3 | A | 5, -0.05 | 59, -0.57 | 30, -0.09 |
| 47.0 | A | 5, -0.05 | 55, -0.54 | 36, -0.10 |
| 48.6 | A | 6, -0.06 | 54, -0.54 | 34, -0.10 |
| 49.8 | A | 9, -0.10 | 56, -0.59 | 32, -0.10 |
| 50.0 | A | 7, -0.07 | 65, -0.68 | 24, -0.07 |
| 50.7 | A | 6, -0.06 | 65, -0.70 | 27, -0.09 |
| 51.7 | A | 10, -0.11 | 52, -0.56 | 35, -0.11 |
| 52.2 | A | 9, -0.10 | 53, -0.56 | 34, -0.11 |
| 53.4 | A | 4, -0.04 | 65, -0.70 | 29, -0.10 |
| 54.0 | A | 14, -0.16 | 40, -0.47 | 44, -0.15 |
| 55.5 | A | 9, -0.10 | 49, -0.57 | 40, -0.14 |
| 56.2 | A | 9, -0.10 | 46, -0.56 | 43, -0.16 |
| 57.4 | A | 11, -0.14 | 65, -0.76 | 21, -0.07 |
| 58.8 | A | 10, -0.13 | 71, -0.87 | 15, -0.06 |
| 59.2 | A | 5, -0.06 | 60, -0.75 | 24, -0.09 |
| 60.5 | A | 5, -0.07 | 75, -0.95 | 9, -0.04 |
| 61.4 | A | 6, -0.08 | 74, -0.94 | 8, -0.03 |
| 63.2 | A | 13, -0.17 | 64, -0.84 | 20, -0.08 |
| 63.9 | A | 4, -0.06 | 71, -0.96 | 16, -0.07 |
| 64.5 | A | 5, -0.08 | 61, -0.83 | 26, -0.10 |
| 65.1 | A | 5, -0.07 | 67, -0.89 | 19, -0.08 |
| 66.4 | A | 3, -0.05 | 64, -0.86 | 23, -0.09 |
| 68.9 | A | 2, -0.03 | 79, -1.12 | 9, -0.04 |
| 70.9 | A | 4, -0.06 | 85, -1.25 | 4, -0.02 |
| 75.0 | A | 1, -0.01 | 89, -1.39 | 2, -0.01 |
| 76.5 | A | 1, -0.02 | 91, -1.45 | 2, -0.01 |
| 78.1 | A | 3, -0.06 | 78, -1.27 | 12, -0.06 |
| 80.0 | A | 1, -0.01 | 88, -1.47 | 2, -0.01 |
| 82.6 | A | 2, -0.03 | 82, -1.44 | 10, -0.05 |
| 83.6 | A | 3, -0.06 | 78, -1.40 | 12, -0.07 |
| 84.9 | A | 2, -0.04 | 76, -1.39 | 15, -0.11 |
| 85.3 | A | 8, -0.15 | 31, -0.48 | 60, -0.28 |
| 87.9 | A | 6, -0.11 | 46, -1.15 | 44, -0.26 |
| 88.9 | A | 2, -0.04 | 70, -0.97 | 23, -0.11 |
| 90.9 | A | 5, -0.10 | 42, -0.76 | 49, -0.27 |
| 95.6 | A | 2, -0.05 | 67, -1.34 | 7, -0.04 |
| 96.2 | A | 1, -0.01 | 90, -1.78 | 2, -0.01 |
| 97.1 | A | 1, -0.01 | 79, -1.60 | 4, -0.02 |
| 100.3 | A | 2, -0.03 | 80, -1.67 | 4, -0.02 |
| 101.7 | A | 2, -0.04 | 76, -1.60 | 16, -0.10 |
| 102.4 | A | 1, -0.03 | 84, -1.78 | 9, -0.06 |
| 103.7 | A | 2, -0.05 | 81, -1.74 | 11, -0.07 |
| 104.1 | A | 2, -0.05 | 78, -1.68 | 16, -0.10 |
| 105.5 | A | 4, -0.08 | 77, -1.70 | 16, -0.11 |
| 105.8 | A | 1, -0.03 | 78, -1.71 | 2, -0.02 |
| 107.4 | A | 4, -0.09 | 78, -1.75 | 16, -0.11 |
| 108.5 | A | 2, -0.06 | 83, -1.87 | 9, -0.06 |
| 110.5 | A | 9, -0.23 | 72, -1.68 | 18, -0.12 |
| 111.4 | A | 1, -0.03 | 86, -1.99 | 4, -0.03 |
| 111.7 | A | 12, -0.28 | 66, -1.51 | 22, -0.15 |
| 113.3 | A | 13, -0.37 | 63, -1.47 | 23, -0.16 |
| 113.8 | A | 14, -0.33 | 65, -1.52 | 19, -0.13 |
| 114.4 | A | 16, -0.38 | 63, -1.51 | 20, -0.14 |
| 115.0 | A | 8, -0.19 | 72, -1.75 | 20, -0.14 |
| 115.4 | A | 15, -0.36 | 60, -1.43 | 24, -0.17 |
| 117.2 | A | 6, -0.14 | 84, -2.00 | 8, -0.06 |
| 118.0 | A | 4, -0.09 | 82, -2.00 | 9, -0.07 |
| 119.3 | A | 3, -0.08 | 84, -2.07 | 9, -0.06 |
| 120.2 | A | 6, -0.16 | 78, -1.96 | 12, -0.09 |
| 120.9 | A | 5, -0.13 | 82, -2.04 | 11, -0.08 |
| 121.8 | A | 5, -0.13 | 81, -2.03 | 12, -0.09 |
| 122.9 | A | 7, -0.19 | 82, -2.07 | 9, -0.07 |
| 123.8 | A | 5, -0.14 | 74, -1.92 | 10, -0.08 |
| 125.0 | A | 13, -0.35 | 78, -2.03 | 8, -0.06 |
| 125.5 | A | 7, -0.21 | 76, -2.00 | 14, -0.11 |
| 126.1 | A | 6, -0.16 | 83, -2.11 | 6, -0.04 |
| 127.0 | A | 13, -0.34 | 78, -2.05 | 7, -0.05 |
| 127.9 | A | 17, -0.46 | 79, -2.10 | 3, -0.03 |
| 128.7 | A | 7, -0.21 | 80, -2.12 | 1, -0.01 |
| 129.4 | A | 10, -0.27 | 84, -2.24 | 3, -0.03 |
| 132.3 | A | 16, -0.47 | 75, -2.07 | 1, 0.00 |
| 134.5 | A | 7, -0.20 | 68, -1.96 | 1, 0.00 |
| 135.4 | A | 12, -0.33 | 80, -2.21 | 2, -0.01 |
| 136.6 | A | 5, -0.14 | 81, -2.29 | 4, -0.03 |
| 138.9 | A | 4, -0.12 | 74, -2.17 | 1, -0.01 |
| 140.4 | A | 1, -0.04 | 73, -2.11 | 0, 0.00 |
| 143.2 | A | 5, -0.16 | 71, -2.10 | 1, -0.01 |
| 147.7 | A | 0, 0.00 | 80, -2.45 | 0, 0.00 |
| 150.9 | A | 0, -0.01 | 79, -2.46 | 0, 0.00 |
| 153.0 | A | 1, -0.04 | 74, -2.34 | 0, 0.00 |
| 158.8 | A | 0, -0.01 | 64, -2.11 | 0, 0.00 |
| 162.9 | A | 0, 0.00 | 82, -2.78 | 0, 0.00 |
| 165.4 | A | 0, -0.01 | 77, -2.66 | 0, 0.00 |
| 166.2 | A | 0, -0.01 | 72, -2.50 | 0, 0.00 |
| 170.7 | A | 0, -0.01 | 69, -2.47 | 0, 0.00 |
| 171.7 | A | 0, -0.01 | 68, -2.42 | 0, 0.00 |
| 175.7 | A | 0, -0.01 | 81, -2.95 | 0, 0.00 |
| 176.7 | A | 0, 0.00 | 80, -2.95 | 0, 0.00 |
| 181.0 | A | 0, 0.00 | 62, -2.29 | 0, 0.00 |
| 184.8 | A | 0, 0.00 | 61, -2.37 | 0, 0.00 |
| 189.0 | A | 0, 0.00 | 65, -2.58 | 0, 0.00 |
| 189.3 | A | 0, 0.00 | 51, -2.10* | 0, 0.00 |
| 190.3 | A | 0, 0.00 | 71, -2.67* | 0, 0.00 |
| 196.4 | A | 0, 0.00 | 74, -3.03 | 0, 0.00 |
| 200.1 | A | 0, 0.00 | 61, -2.51 | 0, 0.00 |
| 202.6 | A | 0, 0.00 | 50, -2.04 | 0, 0.00 |
| 290.6 | A | 17, -1.03 | 35, -2.16 | 49, -0.88 |
| 291.8 | A | 16, -1.00 | 36, -2.21 | 48, -0.88 |
| 291.9 | A | 16, -1.00 | 36, -2.22 | 48, -0.88 |
| 299.1 | A | 0, 0.00 | 76, -4.77 | 0, 0.00 |
| 301.1 | A | 0, 0.00 | 77, -4.85 | 0, 0.00 |
| 309.3 | A | 0, 0.00 | 74, -4.75 | 0, 0.00 |
| 311.0 | A | 0, -0.01 | 74, -4.80 | 0, 0.00 |
| 324.9 | A | 21, -1.50 | 48, -3.32 | 31, -0.63 |
| 328.3 | A | 19, -1.36 | 51, -3.58 | 30, -0.62 |
| 336.7 | A | 0, -0.01 | 89, -6.26 | 0, 0.00 |
| 337.4 | A | 0, -0.01 | 90, -6.28 | 0, 0.00 |
| 361.3 | A | 0, -0.03 | 61, -4.53 | 0, 0.00 |
| 364.5 | A | 1, -0.06 | 63, -4.72 | 0, 0.00 |
| 381.7 | A | 1, -0.11 | 99, -7.80 | 0, 0.00 |
| 393.1 | A | 59, -5.44 | 14, -2.74* | 20, -0.52 |
| 394.3 | A | 72, -5.99 | 2, -0.16* | 25, -0.63 |
| 395.1 | A | 64, -5.63 | 9, -0.68* | 23, -0.57 |
| 396.4 | A | 5, -0.15 | 62, -4.89* | 2, -0.03 |
| 399.3 | A | 19, -0.80 | 48, -2.51 | 7, -0.15 |
| 416.3 | A | 1, -0.10 | 47, -3.91 | 0, -0.01 |
| 422.6 | A | 1, -0.15 | 43, -3.71 | 0, 0.00 |
| 436.5 | A | 51, -4.54 | 42, -3.67 | 6, -0.17 |
| 442.0 | A | 50, -4.54 | 44, -3.92 | 6, -0.16 |
| 457.1 | A | 50, -4.77 | 47, -4.35 | 3, -0.07 |
| 458.1 | A | 51, -4.83 | 46, -4.32 | 3, -0.08 |
| 462.4 | A | 50, -4.84 | 47, -4.39 | 3, -0.08 |
| 473.7 | A | 50, -4.98 | 47, -4.60 | 0, -0.01 |
| 480.2 | A | 48, -4.98 | 47, -4.59 | 0, -0.01 |
| 484.4 | A | 51, -5.33 | 46, -4.57 | 0, 0.00 |
| 486.5 | A | 23, 0.67* | 43, -4.31 | 0, 0.00 |
| 488.0 | A | 38, -6.04* | 44, -4.41 | 0, 0.00 |
| 489.7 | A | 32, -5.16* | 44, -4.44 | 0, 0.00 |
| 490.9 | A | 27, -0.39* | 43, -4.27 | 0, 0.00 |
| 491.7 | A | 50, -5.98* | 46, -4.61 | 0, -0.01 |
| 494.1 | A | 49, -5.39* | 45, -4.61 | 0, 0.00 |
| 498.9 | A | 51, -5.31 | 46, -4.74 | 0, 0.00 |
| 502.9 | A | 51, -5.40 | 46, -4.73 | 0, 0.00 |
| 507.2 | A | 47, -5.13 | 45, -4.72 | 0, 0.00 |
| 516.7 | A | 2, -0.18 | 34, -3.66 | 0, 0.00 |
| 522.4 | A | 4, -0.32 | 35, -3.79 | 0, 0.00 |
| 522.7 | A | 2, -0.21 | 35, -3.75 | 0, 0.00 |
| 530.4 | A | 6, -0.55 | 35, -3.85 | 0, 0.00 |
| 566.2 | A | 0, -0.04 | 34, -3.92 | 0, 0.00 |
| 570.2 | A | 0, -0.03 | 33, -3.91 | 0, 0.00 |
| 577.4 | A | 0, -0.05 | 33, -3.89 | 0, 0.00 |
| 580.0 | A | 0, -0.03 | 32, -3.87 | 0, 0.00 |
| 586.2 | A | 0, -0.03 | 32, -3.84 | 0, 0.00 |
| 587.7 | A | 0, -0.02 | 32, -3.84 | 0, 0.00 |

For a small change of mass, or a mode that the element dominates, and unless the mode mixes with a near one of its own symmetry, a shift is close to ω[√(1 − s(1 − m/m′)) − 1], where m and m′ are the two masses and s is the element's share of the kinetic energy. That is exact for a diatomic molecule, and for any mode to first order in the change of mass. For the mode at 382 cm⁻¹ (A) with ³⁷Cl that is 381.7 × [√(1 − 0.985 × 0.0410) − 1] = -7.79 cm⁻¹, against -7.80 from the whole matrix. The shifts are harmonic, and leave out the change of volume and the disorder of a mixture of isotopes.

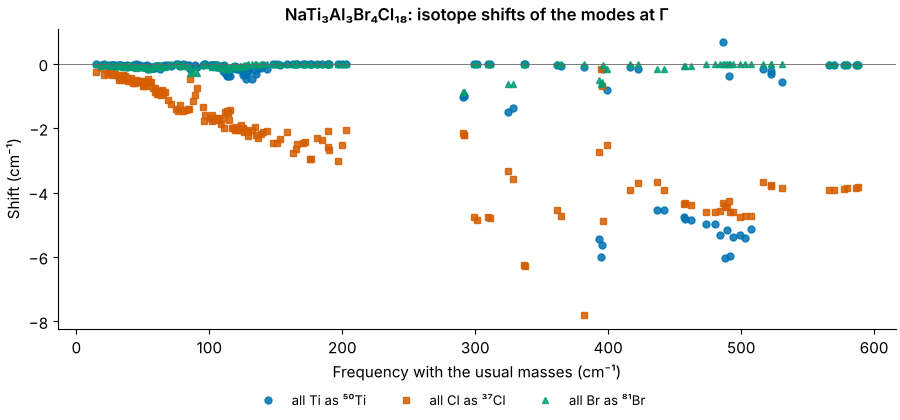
How far each real mode at Γ of ordering F1-533 (P1) moves when all atoms of one element are given another isotope's mass.

### Ordering F1-216 (P1)

It stands for 15% of the polymorph at 300 K. Its modes are its own, so what follows isn't averaged with other orderings.

The modes are from r²SCAN+rVV10, in our DFT code.

Changing an isotope changes the masses and leaves the force constants alone, so the shifts show which atoms each line belongs to. The dynamical matrix was built again from the force constants that were calculated for the vibrations at Γ, with each of the elements below in turn given another mass, and modes were paired by the overlap of their eigenvectors. A star marks a pair whose squared overlap is under 0.7, where the new mass mixes neighbouring modes and the shift means little. The masses are physical constants.

| Element | Usual mass (amu) | Substituted mass (amu) |
| --- | --- | --- |
| Ti | 47.867 | 49.945 |
| Cl | 35.450 | 36.966 |
| Br | 79.904 | 80.916 |

| cm⁻¹ | Symmetry | Ti's share (%), and shift with ⁵⁰Ti (cm⁻¹) | Cl's share (%), and shift with ³⁷Cl (cm⁻¹) | Br's share (%), and shift with ⁸¹Br (cm⁻¹) |
| --- | --- | --- | --- | --- |
| 15.1 | A | 5, -0.02 | 76, -0.24 | 12, -0.01 |
| 19.7 | A | 3, -0.01 | 79, -0.32 | 12, -0.02 |
| 21.1 | A | 6, -0.03 | 32, -0.14 | 61, -0.08 |
| 23.5 | A | 8, -0.04 | 61, -0.30 | 27, -0.04 |
| 24.7 | A | 10, -0.06 | 66, -0.34 | 16, -0.03 |
| 26.1 | A | 7, -0.04 | 43, -0.24 | 45, -0.07 |
| 26.5 | A | 6, -0.03 | 44, -0.25 | 42, -0.07 |
| 27.3 | A | 9, -0.06 | 62, -0.35 | 22, -0.04 |
| 29.3 | A | 7, -0.04 | 55, -0.35 | 35, -0.07 |
| 30.8 | A | 4, -0.02 | 69, -0.45 | 22, -0.04 |
| 31.1 | A | 5, -0.03 | 63, -0.41 | 28, -0.06 |
| 32.1 | A | 6, -0.04 | 42, -0.28 | 48, -0.10 |
| 33.2 | A | 9, -0.06 | 58, -0.41 | 27, -0.06 |
| 34.3 | A | 7, -0.05 | 48, -0.34 | 43, -0.09 |
| 35.4 | A | 5, -0.04 | 46, -0.34 | 43, -0.10 |
| 36.8 | A | 12, -0.10 | 37, -0.29 | 50, -0.12 |
| 37.6 | A | 10, -0.08 | 58, -0.46 | 31, -0.07 |
| 38.7 | A | 7, -0.06 | 66, -0.52 | 23, -0.06 |
| 39.5 | A | 7, -0.06 | 54, -0.45 | 34, -0.08 |
| 40.3 | A | 9, -0.08 | 68, -0.57 | 15, -0.04 |
| 40.9 | A | 8, -0.07 | 64, -0.55 | 24, -0.06 |
| 41.2 | A | 5, -0.04 | 67, -0.58 | 20, -0.05 |
| 42.1 | A | 11, -0.10 | 35, -0.31 | 51, -0.13 |
| 43.6 | A | 6, -0.05 | 69, -0.63 | 20, -0.05 |
| 44.7 | A | 8, -0.08 | 53, -0.50 | 34, -0.10 |
| 45.0 | A | 4, -0.04 | 46, -0.44 | 47, -0.13 |
| 45.4 | A | 8, -0.08 | 61, -0.58 | 27, -0.08 |
| 46.5 | A | 5, -0.05 | 66, -0.65 | 20, -0.06 |
| 48.0 | A | 5, -0.05 | 65, -0.64 | 28, -0.08 |
| 48.6 | A | 6, -0.06 | 63, -0.64 | 24, -0.07 |
| 50.9 | A | 2, -0.02 | 74, -0.81 | 19, -0.07 |
| 51.6 | A | 7, -0.08 | 54, -0.58 | 34, -0.11 |
| 52.0 | A | 13, -0.14 | 59, -0.64 | 26, -0.08 |
| 53.3 | A | 10, -0.12 | 68, -0.76 | 18, -0.06 |
| 54.2 | A | 8, -0.10 | 39, -0.32* | 52, -0.18 |
| 54.4 | A | 12, -0.14 | 57, -0.76* | 29, -0.09 |
| 55.2 | A | 13, -0.15 | 75, -0.85 | 8, -0.03 |
| 56.5 | A | 5, -0.06 | 59, -0.70 | 34, -0.12 |
| 58.6 | A | 8, -0.11 | 66, -0.81 | 24, -0.09 |
| 59.1 | A | 5, -0.06 | 62, -0.77 | 22, -0.08 |
| 60.1 | A | 7, -0.09 | 69, -0.86 | 18, -0.07 |
| 61.0 | A | 9, -0.12 | 71, -0.90 | 14, -0.06 |
| 61.7 | A | 3, -0.05 | 79, -1.01 | 11, -0.04 |
| 62.3 | A | 5, -0.06 | 66, -0.87 | 23, -0.09 |
| 63.6 | A | 9, -0.12 | 63, -0.81 | 23, -0.09 |
| 64.3 | A | 8, -0.11 | 74, -1.01 | 13, -0.05 |
| 65.2 | A | 5, -0.06 | 59, -0.78 | 32, -0.13 |
| 65.8 | A | 5, -0.06 | 78, -1.07 | 9, -0.04 |
| 66.9 | A | 6, -0.09 | 53, -0.72 | 36, -0.15 |
| 68.4 | A | 4, -0.06 | 87, -1.23 | 4, -0.02 |
| 69.5 | A | 2, -0.03 | 81, -1.17 | 7, -0.03 |
| 74.1 | A | 1, -0.01 | 90, -1.39 | 2, -0.01 |
| 75.1 | A | 1, -0.01 | 91, -1.43 | 1, -0.01 |
| 76.0 | A | 2, -0.03 | 83, -1.31 | 7, -0.03 |
| 80.2 | A | 1, -0.01 | 87, -1.46 | 2, -0.01 |
| 81.0 | A | 1, -0.01 | 89, -1.50 | 2, -0.01 |
| 82.6 | A | 1, -0.02 | 89, -1.52 | 4, -0.02 |
| 85.4 | A | 1, -0.02 | 84, -1.50 | 4, -0.02 |
| 87.0 | A | 3, -0.05 | 67, -1.32 | 24, -0.15 |
| 87.9 | A | 8, -0.15 | 28, -0.47 | 63, -0.34 |
| 90.0 | A | 6, -0.12 | 40, -0.70 | 49, -0.27 |
| 91.1 | A | 9, -0.17 | 23, -0.44 | 68, -0.39 |
| 94.6 | A | 2, -0.04 | 64, -1.26 | 9, -0.05 |
| 94.9 | A | 1, -0.01 | 88, -1.72 | 2, -0.01 |
| 96.3 | A | 1, -0.01 | 81, -1.62 | 2, -0.01 |
| 100.0 | A | 1, -0.03 | 76, -1.58 | 20, -0.13 |
| 100.2 | A | 2, -0.04 | 77, -1.60 | 6, -0.03 |
| 102.8 | A | 1, -0.03 | 76, -1.61 | 12, -0.08 |
| 103.4 | A | 2, -0.03 | 80, -1.71 | 16, -0.10 |
| 105.0 | A | 3, -0.08 | 78, -1.70 | 13, -0.09 |
| 106.0 | A | 1, -0.03 | 81, -1.79 | 14, -0.09 |
| 106.4 | A | 1, -0.03 | 80, -1.76 | 1, -0.01 |
| 107.5 | A | 5, -0.11 | 75, -1.68 | 18, -0.12 |
| 108.0 | A | 3, -0.08 | 78, -1.75 | 14, -0.09 |
| 109.5 | A | 6, -0.14 | 75, -1.71 | 17, -0.11 |
| 111.2 | A | 6, -0.16 | 72, -1.69 | 19, -0.14 |
| 111.5 | A | 8, -0.19 | 63, -1.44 | 26, -0.18 |
| 112.7 | A | 17, -0.46 | 63, -1.59* | 18, -0.13 |
| 113.0 | A | 9, -0.18 | 72, -1.55* | 15, -0.10 |
| 113.4 | A | 17, -0.40 | 59, -1.39 | 23, -0.16 |
| 114.1 | A | 11, -0.25 | 64, -1.52 | 24, -0.17 |
| 115.6 | A | 14, -0.35 | 66, -1.61 | 18, -0.13 |
| 116.2 | A | 1, -0.04 | 96, -2.31 | 2, -0.01 |
| 117.3 | A | 9, -0.23 | 74, -1.80 | 13, -0.09 |
| 118.6 | A | 4, -0.09 | 84, -2.05 | 7, -0.05 |
| 119.7 | A | 8, -0.20 | 76, -1.89 | 15, -0.11 |
| 120.2 | A | 5, -0.12 | 85, -2.12 | 6, -0.05 |
| 121.7 | A | 6, -0.16 | 80, -2.01 | 12, -0.09 |
| 122.9 | A | 9, -0.24 | 77, -1.97 | 13, -0.10 |
| 123.1 | A | 4, -0.09 | 78, -1.98 | 9, -0.07 |
| 124.2 | A | 10, -0.30 | 82, -2.12 | 4, -0.03 |
| 125.0 | A | 12, -0.30 | 78, -2.05 | 8, -0.06 |
| 125.6 | A | 5, -0.14 | 81, -2.09 | 8, -0.06 |
| 126.3 | A | 12, -0.32 | 79, -2.04 | 5, -0.04 |
| 127.7 | A | 10, -0.26 | 79, -2.07 | 3, -0.03 |
| 129.8 | A | 12, -0.35 | 81, -2.18 | 4, -0.03 |
| 130.3 | A | 9, -0.23 | 85, -2.31 | 2, -0.01 |
| 132.1 | A | 17, -0.49 | 76, -2.10 | 0, 0.00 |
| 134.7 | A | 6, -0.16 | 65, -1.87 | 1, 0.00 |
| 136.1 | A | 11, -0.33 | 82, -2.29 | 1, -0.01 |
| 136.7 | A | 7, -0.17 | 81, -2.29 | 4, -0.03 |
| 139.0 | A | 8, -0.23 | 81, -2.34 | 0, 0.00 |
| 140.6 | A | 1, -0.03 | 70, -2.04 | 0, 0.00 |
| 142.4 | A | 3, -0.10 | 68, -2.02 | 1, -0.01 |
| 147.5 | A | 0, -0.01 | 80, -2.47 | 0, 0.00 |
| 150.9 | A | 0, -0.01 | 78, -2.45 | 0, 0.00 |
| 152.1 | A | 1, -0.03 | 74, -2.32 | 0, 0.00 |
| 158.1 | A | 0, -0.01 | 65, -2.16 | 0, 0.00 |
| 163.3 | A | 0, 0.00 | 82, -2.77 | 0, 0.00 |
| 165.8 | A | 0, 0.00 | 78, -2.68 | 0, 0.00 |
| 166.1 | A | 0, 0.00 | 73, -2.52 | 0, 0.00 |
| 170.3 | A | 0, -0.01 | 70, -2.50 | 0, 0.00 |
| 171.3 | A | 0, -0.01 | 69, -2.45 | 0, 0.00 |
| 176.1 | A | 0, -0.01 | 80, -2.93 | 0, 0.00 |
| 177.1 | A | 0, 0.00 | 80, -2.93 | 0, 0.00 |
| 181.8 | A | 0, 0.00 | 62, -2.32 | 0, 0.00 |
| 184.7 | A | 0, 0.00 | 60, -2.34 | 0, 0.00 |
| 188.9 | A | 0, 0.00 | 66, -2.59 | 0, 0.00 |
| 190.1 | A | 0, 0.00 | 63, -2.61 | 0, 0.00 |
| 191.2 | A | 0, 0.00 | 64, -2.43 | 0, 0.00 |
| 196.6 | A | 0, 0.00 | 76, -3.10 | 0, 0.00 |
| 201.2 | A | 0, 0.00 | 58, -2.37 | 0, 0.00 |
| 205.9 | A | 0, 0.00 | 46, -1.93 | 0, 0.00 |
| 291.1 | A | 16, -1.00 | 36, -2.21 | 48, -0.88 |
| 291.9 | A | 16, -1.02 | 36, -2.21 | 48, -0.88 |
| 292.6 | A | 16, -0.98 | 37, -2.28 | 48, -0.87 |
| 300.3 | A | 0, 0.00 | 77, -4.84 | 0, 0.00 |
| 302.1 | A | 0, 0.00 | 78, -4.91 | 0, 0.00 |
| 311.1 | A | 0, 0.00 | 74, -4.80 | 0, 0.00 |
| 313.0 | A | 0, -0.01 | 75, -4.88 | 0, 0.00 |
| 325.5 | A | 21, -1.47 | 48, -3.38 | 31, -0.63 |
| 328.1 | A | 19, -1.37 | 51, -3.55 | 30, -0.62 |
| 337.5 | A | 0, 0.00 | 90, -6.29 | 0, 0.00 |
| 337.8 | A | 0, -0.01 | 89, -6.27 | 0, 0.00 |
| 360.9 | A | 0, -0.03 | 60, -4.46 | 0, 0.00 |
| 364.0 | A | 0, -0.02 | 62, -4.68 | 0, 0.00 |
| 381.8 | A | 1, -0.11 | 99, -7.81 | 0, 0.00 |
| 389.2 | A | 71, -5.84 | 3, -0.40 | 26, -0.63 |
| 392.4 | A | 72, -5.91 | 2, -0.31 | 26, -0.63 |
| 394.4 | A | 66, -5.84 | 7, 0.63* | 24, -0.60 |
| 396.8 | A | 6, -0.16 | 60, -5.55 | 2, -0.04 |
| 398.8 | A | 4, -0.20 | 60, -5.10* | 1, -0.03 |
| 416.2 | A | 1, -0.09 | 47, -3.95 | 0, 0.00 |
| 422.2 | A | 1, -0.09 | 44, -3.74 | 0, 0.00 |
| 436.5 | A | 51, -4.55 | 42, -3.67 | 6, -0.17 |
| 439.9 | A | 50, -4.52 | 44, -3.93 | 6, -0.16 |
| 456.7 | A | 51, -4.87 | 46, -4.26 | 3, -0.08 |
| 459.1 | A | 51, -4.84 | 46, -4.31 | 3, -0.08 |
| 461.9 | A | 51, -4.90 | 45, -4.27 | 3, -0.09 |
| 473.4 | A | 49, -4.92 | 47, -4.62 | 0, 0.00 |
| 479.3 | A | 48, -4.95 | 46, -4.57 | 0, -0.01 |
| 483.8 | A | 44, -4.92 | 45, -4.49 | 0, 0.00 |
| 485.8 | A | 53, -5.40 | 46, -4.62 | 0, 0.00 |
| 488.4 | A | 23, -0.27* | 42, -4.30 | 0, 0.00 |
| 489.1 | A | 32, -5.18* | 44, -4.32 | 0, 0.00 |
| 492.0 | A | 15, -0.75 | 41, -4.12 | 0, 0.00 |
| 492.1 | A | 51, -5.70 | 46, -4.62 | 0, 0.00 |
| 494.6 | A | 53, -5.34 | 46, -4.67 | 0, 0.00 |
| 499.6 | A | 51, -5.40 | 46, -4.73 | 0, 0.00 |
| 502.4 | A | 51, -5.38 | 46, -4.73 | 0, 0.00 |
| 505.8 | A | 49, -5.26 | 45, -4.74 | 0, 0.00 |
| 516.6 | A | 2, -0.21 | 35, -3.67 | 0, 0.00 |
| 522.3 | A | 3, -0.31 | 35, -3.79 | 0, 0.00 |
| 522.9 | A | 2, -0.23 | 35, -3.77 | 0, 0.00 |
| 530.1 | A | 5, -0.50 | 35, -3.84 | 0, 0.00 |
| 566.0 | A | 0, -0.04 | 34, -3.92 | 0, 0.00 |
| 570.7 | A | 0, -0.03 | 33, -3.91 | 0, 0.00 |
| 576.5 | A | 0, -0.04 | 33, -3.86 | 0, 0.00 |
| 579.2 | A | 0, -0.04 | 32, -3.84 | 0, 0.00 |
| 586.3 | A | 0, -0.02 | 32, -3.86 | 0, 0.00 |
| 588.0 | A | 0, -0.03 | 32, -3.85 | 0, 0.00 |

For a small change of mass, or a mode that the element dominates, and unless the mode mixes with a near one of its own symmetry, a shift is close to ω[√(1 − s(1 − m/m′)) − 1], where m and m′ are the two masses and s is the element's share of the kinetic energy. That is exact for a diatomic molecule, and for any mode to first order in the change of mass. For the mode at 382 cm⁻¹ (A) with ³⁷Cl that is 381.8 × [√(1 − 0.986 × 0.0410) − 1] = -7.80 cm⁻¹, against -7.81 from the whole matrix. The shifts are harmonic, and leave out the change of volume and the disorder of a mixture of isotopes.

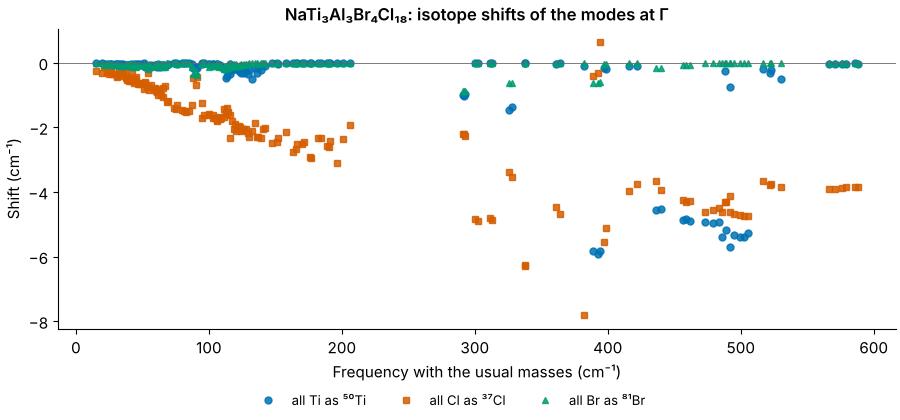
How far each real mode at Γ of ordering F1-216 (P1) moves when all atoms of one element are given another isotope's mass.
